# Simulated properties of Li4MgN2O8, polymorph F1 (part 1 of 3)

The nominal charges in Li4MgN2O8 are Li +1, Mg +2, N +5 and O -2. A structure search gave the polymorphs and their orderings their names. “The learned potential” is the interatomic potential of that search. PET-MAD and PET-OMat are open learned potentials, and are named wherever they're used. Our DFT code, like VASP, is a plane-wave DFT code. These logs supplement a report on the compound, whose other calculations supply the inputs that aren't derived here.

F1-1, one ordering of polymorph F1, as relaxed in r²SCAN+rVV10 with no U, in fractional coordinates:
P-1; a 6.153, b 8.280, c 11.294, α 84.5, β 82.1, γ 89.9
Li 2i 0.164 0.652 0.816
Li 2i 0.322 0.851 0.184
Li 2i 0.882 0.881 0.962
Li 2i 0.599 0.749 0.501
Li 2i 0.176 0.149 0.825
Li 2i 0.101 0.750 0.500
Li 2i 0.388 0.382 0.961
Li 2i 0.662 0.648 0.826
Mg 2i 0.383 0.881 0.958
Mg 2i 0.111 0.620 0.043
N 2i 0.377 0.549 0.335
N 2i 0.794 0.949 0.664
N 2i 0.295 0.953 0.664
N 2i 0.123 0.450 0.664
O 2i 0.371 0.628 0.424
O 2i 0.601 0.877 0.074
O 2i 0.331 0.870 0.577
O 2i 0.388 0.647 0.927
O 2i 0.194 0.892 0.763
O 2i 0.643 0.903 0.344
O 2i 0.068 0.595 0.656
O 2i 0.322 0.613 0.238
O 2i 0.168 0.133 0.423
O 2i 0.105 0.854 0.073
O 2i 0.693 0.888 0.762
O 2i 0.146 0.906 0.345
O 2i 0.108 0.377 0.073
O 2i 0.435 0.405 0.341
O 2i 0.871 0.631 0.424
O 2i 0.174 0.388 0.763
Li has 4 to 6 O at 1.90–2.32 Å (uncounted ones from 2.30); Mg has 4 O at 2.00 Å; N has 3 O at 1.24–1.26 Å.
By those neighbours, the Li polyhedra share corners and edges with one another and form a three-dimensional network; the Mg polyhedra share edges with one another and form chains; no two N share an anion. All the bonds between cations and anions together form a three-dimensional network.

F1-4, an ordering of polymorph F1, as relaxed in r²SCAN+rVV10 with no U, in fractional coordinates:
P1; a 6.158, b 8.286, c 11.293, α 95.5, β 98.1, γ 90.0
Li 0.829 0.362 0.826
Li 0.672 0.148 0.184
Li 0.405 0.251 0.499
Li 0.812 0.840 0.816
Li 0.173 0.146 0.184
Li 0.906 0.251 0.500
Li 0.878 0.405 0.038
Li 0.315 0.842 0.825
Li 0.156 0.651 0.175
Li 0.604 0.618 0.962
Li 0.109 0.749 0.501
Li 0.327 0.359 0.818
Li 0.656 0.652 0.175
Li 0.104 0.617 0.962
Li 0.609 0.750 0.501
Li 0.372 0.856 0.034
Mg 0.109 0.120 0.958
Mg 0.874 0.871 0.040
Mg 0.609 0.120 0.958
Mg 0.381 0.390 0.045
N 0.628 0.452 0.335
N 0.209 0.051 0.667
N 0.800 0.951 0.337
N 0.709 0.054 0.666
N 0.299 0.950 0.337
N 0.881 0.547 0.664
N 0.129 0.450 0.335
N 0.380 0.548 0.663
O 0.635 0.370 0.423
O 0.389 0.150 0.073
O 0.674 0.131 0.576
O 0.600 0.357 0.929
O 0.798 0.121 0.765
O 0.362 0.095 0.344
O 0.942 0.404 0.655
O 0.674 0.389 0.236
O 0.841 0.869 0.425
O 0.889 0.116 0.073
O 0.174 0.129 0.577
O 0.596 0.877 0.925
O 0.299 0.119 0.766
O 0.863 0.096 0.345
O 0.658 0.907 0.658
O 0.692 0.892 0.240
O 0.341 0.869 0.425
O 0.882 0.645 0.073
O 0.379 0.632 0.577
O 0.092 0.876 0.924
O 0.320 0.605 0.760
O 0.577 0.597 0.344
O 0.158 0.904 0.659
O 0.192 0.890 0.240
O 0.134 0.370 0.424
O 0.383 0.627 0.074
O 0.878 0.631 0.578
O 0.103 0.356 0.929
O 0.819 0.604 0.760
O 0.077 0.595 0.342
O 0.439 0.404 0.654
O 0.177 0.385 0.237
Li has 3 to 6 O at 1.90–2.27 Å (uncounted ones from 2.35); Mg has 4 O at 1.95–2.04 Å; N has 3 O at 1.24–1.26 Å.
By those neighbours, the Li polyhedra share corners and edges with one another and form a three-dimensional network; the Mg polyhedra share corners and edges with one another and form chains; no two N share an anion. All the bonds between cations and anions together form a three-dimensional network.

A calculation below may use another cell or other axes, or relax the structure again.

## Charges and bonding of Li4MgN2O8 in polymorph F1

Values are for ordering F1-1 (P-1) alone. It stands for 88% of this polymorph's weight at 300 K, which includes any orderings that have no DFT of their own.

Bader's analysis divides space at the surfaces across which the electron density has no gradient, so that each nucleus has a basin. The basins were found in the density of all electrons, rebuilt from the projector-augmented waves, with the weights of Yu and Trinkle in critic2. The smooth valence density was then added up in them, since a grid can't resolve the cusps at the nuclei.

The cell has 60 atoms, and these vectors in Å, which fix the axes x, y and z and all fractional coordinates: a₁ = (6.1530, -0.0001, 0.0029); a₂ = (0.0143, 8.2799, 0.0068); a₃ = (1.5427, 1.0803, 11.1358). The density is that of r²SCAN+rVV10 in VASP at 600 eV, on a 3×2×2 mesh of k-points, and is tabulated on a grid of 108×144×192 points.

```
       N       E                     dE             d eps       ncg     rms          rms(c)
DAV:   1    -0.426169664580E+03   -0.42617E+03   -0.86651E+00  4488   0.210E+01    0.435E+00
DAV:   2    -0.425976952748E+03    0.19271E+00   -0.99294E-01  4760   0.796E+00    0.241E+00
DAV:   3    -0.425942228215E+03    0.34725E-01   -0.15752E-01  4984   0.186E+00    0.119E+00
DAV:   4    -0.425920913250E+03    0.21315E-01   -0.40407E-02  4824   0.116E+00    0.334E-01
DAV:   5    -0.425916924586E+03    0.39887E-02   -0.84582E-03  5016   0.592E-01    0.181E-01
DAV:   6    -0.425915862895E+03    0.10617E-02   -0.24418E-03  4848   0.229E-01    0.721E-02
DAV:   7    -0.425915744640E+03    0.11826E-03   -0.77943E-04  4696   0.112E-01    0.326E-02
DAV:   8    -0.425915718883E+03    0.25757E-04   -0.12928E-04  3656   0.535E-02    0.155E-02
DAV:   9    -0.425915714132E+03    0.47511E-05   -0.21188E-05  2720   0.301E-02
   1 F= -.42591571E+03 E0= -.42591571E+03  d E =-.655309E-17
```

This is critic2's table, with the atoms in order of atomic number. Volumes are in bohr³, each of 0.14818 Å³. The last column has the valence electrons in each basin, and the columns cp, ncp and mult, which label the sites, aren't used. Nor are Pop and Lap, the sums of the whole density and its Laplacian, which the cusps spoil.

```
* Integrated atomic properties
# Integrable properties 1 to 4
# Id   cp   ncp   Name  Z   mult     Volume            Pop             Lap          electrons
  1    1    1      Li   3   --   2.06024831E+01  2.10726628E+00  9.39246279E-02  2.10722023E+00
  2    2    2      Li   3   --   2.03398994E+01  2.10734054E+00 -1.08536690E-02  2.10757795E+00
  3    3    3      Li   3   --   2.23017134E+01  2.10726775E+00  2.85540465E-02  2.10732711E+00
  4    4    4      Li   3   --   1.99832570E+01  2.08538968E+00  3.66060856E-03  2.08530775E+00
  5    5    3      Li   3   --   2.23017134E+01  2.10726775E+00  2.85540465E-02  2.10732711E+00
  6    6    5      Li   3   --   2.05857462E+01  2.10602259E+00 -2.29266047E-03  2.10635946E+00
  7    7    5      Li   3   --   2.05857462E+01  2.10602259E+00 -2.29266047E-03  2.10635946E+00
  8    8    6      Li   3   --   1.98849722E+01  2.08790398E+00  3.11097754E-03  2.08569618E+00
  9    9    2      Li   3   --   2.03398994E+01  2.10734054E+00 -1.08536690E-02  2.10757795E+00
  10   10   1      Li   3   --   2.06024831E+01  2.10726628E+00  9.39246279E-02  2.10722023E+00
  11   11   7      Li   3   --   2.23589130E+01  2.10701635E+00 -7.91703324E-03  2.10692462E+00
  12   12   6      Li   3   --   1.98849722E+01  2.08790398E+00  3.11097754E-03  2.08569618E+00
  13   13   7      Li   3   --   2.23589130E+01  2.10701635E+00 -7.91703324E-03  2.10692462E+00
  14   14   8      Li   3   --   2.06766329E+01  2.10634061E+00  1.15900640E-03  2.10695812E+00
  15   15   8      Li   3   --   2.06766329E+01  2.10634061E+00  1.15900640E-03  2.10695812E+00
  16   16   4      Li   3   --   1.99832570E+01  2.08538968E+00  3.66060856E-03  2.08530775E+00
  17   17   9      N    7   --   3.43486314E+01  6.00912338E+00 -5.11413920E-03  4.01228851E+00
  18   18   10     N    7   --   3.41860682E+01  5.99662383E+00 -2.12812676E-02  4.00998246E+00
  19   19   10     N    7   --   3.41860682E+01  5.99662383E+00 -2.12812676E-02  4.00998246E+00
  20   20   11     N    7   --   3.41771238E+01  6.01049101E+00 -2.02400927E-02  4.01450111E+00
  21   21   11     N    7   --   3.41771238E+01  6.01049101E+00 -2.02400927E-02  4.01450111E+00
  22   22   12     N    7   --   3.41437181E+01  6.00153253E+00 -1.02240257E-02  4.01255138E+00
  23   23   12     N    7   --   3.41437181E+01  6.00153253E+00 -1.02240257E-02  4.01255138E+00
  24   24   9      N    7   --   3.43486314E+01  6.00912338E+00 -5.11413920E-03  4.01228851E+00
  25   25   13     O    8   --   8.63961161E+01  8.62665057E+00 -3.77347870E-03  6.64780986E+00
  26   26   14     O    8   --   1.19351747E+02  9.70394537E+00  2.37830366E-02  7.66672991E+00
  27   27   15     O    8   --   8.65180578E+01  8.63771225E+00  7.37952677E-03  6.64650344E+00
  28   28   16     O    8   --   1.19068450E+02  9.76499069E+00 -2.99405198E-01  7.66381838E+00
  29   29   17     O    8   --   9.19783957E+01  8.65874281E+00 -1.02107866E-02  6.67962392E+00
  30   30   18     O    8   --   8.75899125E+01  8.62505595E+00 -5.02431767E-02  6.61904046E+00
  31   31   19     O    8   --   8.73294535E+01  8.61585645E+00 -2.13074845E-02  6.62580321E+00
  32   32   20     O    8   --   9.23020877E+01  8.68124761E+00 -4.34807523E-02  6.67396847E+00
  33   33   21     O    8   --   8.61279824E+01  8.65747711E+00  1.64376966E-03  6.64713129E+00
  34   34   22     O    8   --   1.19188524E+02  9.70855834E+00 -2.61822900E-01  7.66403315E+00
  35   35   21     O    8   --   8.61279824E+01  8.65747711E+00  1.64376967E-03  6.64713129E+00
  36   36   14     O    8   --   1.19351747E+02  9.70394537E+00  2.37830366E-02  7.66672991E+00
  37   37   23     O    8   --   9.22483920E+01  8.67624326E+00  2.80017643E-03  6.67153893E+00
  38   38   24     O    8   --   8.76635841E+01  8.61291114E+00  5.49871574E-02  6.62627685E+00
  39   39   18     O    8   --   8.75899125E+01  8.62505595E+00 -5.02431767E-02  6.61904046E+00
  40   40   23     O    8   --   9.22483920E+01  8.67624326E+00  2.80017643E-03  6.67153893E+00
  41   41   15     O    8   --   8.65180578E+01  8.63771225E+00  7.37952677E-03  6.64650344E+00
  42   42   25     O    8   --   1.19731388E+02  9.68595366E+00 -1.92699466E-01  7.66771261E+00
  43   43   13     O    8   --   8.63961161E+01  8.62665057E+00 -3.77347869E-03  6.64780986E+00
  44   44   22     O    8   --   1.19188524E+02  9.70855834E+00 -2.61822900E-01  7.66403315E+00
  45   45   20     O    8   --   9.23020877E+01  8.68124761E+00 -4.34807523E-02  6.67396847E+00
  46   46   26     O    8   --   8.79590988E+01  8.61122889E+00  1.81035249E-02  6.62314169E+00
  47   47   24     O    8   --   8.76635841E+01  8.61291114E+00  5.49871574E-02  6.62627685E+00
  48   48   17     O    8   --   9.19783957E+01  8.65874281E+00 -1.02107866E-02  6.67962392E+00
  49   49   27     O    8   --   8.61729924E+01  8.66715979E+00 -3.51462224E-03  6.64614733E+00
  50   50   16     O    8   --   1.19068450E+02  9.76499069E+00 -2.99405198E-01  7.66381838E+00
  51   51   27     O    8   --   8.61729924E+01  8.66715979E+00 -3.51462224E-03  6.64614733E+00
  52   52   25     O    8   --   1.19731388E+02  9.68595366E+00 -1.92699466E-01  7.66771261E+00
  53   53   28     O    8   --   9.20546252E+01  8.67589411E+00 -3.06272588E-02  6.67334768E+00
  54   54   19     O    8   --   8.73294535E+01  8.61585645E+00 -2.13074845E-02  6.62580321E+00
  55   55   26     O    8   --   8.79590988E+01  8.61122889E+00  1.81035249E-02  6.62314169E+00
  56   56   28     O    8   --   9.20546252E+01  8.67589411E+00 -3.06272588E-02  6.67334768E+00
  57   57   29     Mg   12  --   3.43576218E+01  1.03126046E+01  3.19465550E-01  3.47644683E-01
  58   58   30     Mg   12  --   3.43306306E+01  1.03341906E+01  4.36436003E-01  3.47032618E-01
  59   59   30     Mg   12  --   3.43306306E+01  1.03341906E+01  4.36436003E-01  3.47032618E-01
  60   60   29     Mg   12  --   3.43576218E+01  1.03126046E+01  3.19465550E-01  3.47644683E-01
------------------------------------------------------------------------------------------------
  Sum                            3.82791644E+03  4.08177483E+02 -2.96124236E-12  2.87999999E+02
```

critic2 took 14.5 s, reading the grids included, with 16 threads (AMD EPYC).

The basins hold 287.999 of the cell's 288 valence electrons, and fill 567.24 of its 567.24 Å³. An atom's charge is the valence count that the calculation gives it, less the electrons N in its basin. Its radius is that of a sphere of the basin's volume.

| Site | Atoms | Fractional position | Valence | N | Charge (e) | Volume (Å³) | Radius (Å) |
| --- | --- | --- | --- | --- | --- | --- | --- |
| Li1 | 2 | 0.164 0.652 0.816 | 3 | 2.107 | +0.893 | 3.05 | 0.90 |
| Li2 | 2 | 0.322 0.851 0.184 | 3 | 2.108 | +0.892 | 3.01 | 0.90 |
| Li3 | 2 | 0.882 0.881 0.962 | 3 | 2.107 | +0.893 | 3.30 | 0.92 |
| Li4 | 2 | 0.599 0.749 0.501 | 3 | 2.085 | +0.915 | 2.96 | 0.89 |
| Li5 | 2 | 0.176 0.149 0.825 | 3 | 2.106 | +0.894 | 3.05 | 0.90 |
| Li6 | 2 | 0.101 0.750 0.500 | 3 | 2.086 | +0.914 | 2.95 | 0.89 |
| Li7 | 2 | 0.388 0.382 0.961 | 3 | 2.107 | +0.893 | 3.31 | 0.92 |
| Li8 | 2 | 0.662 0.648 0.826 | 3 | 2.107 | +0.893 | 3.06 | 0.90 |
| Mg1 | 2 | 0.383 0.881 0.958 | 2 | 0.348 | +1.652 | 5.09 | 1.07 |
| Mg2 | 2 | 0.111 0.620 0.043 | 2 | 0.347 | +1.653 | 5.09 | 1.07 |
| N1 | 2 | 0.377 0.549 0.335 | 5 | 4.012 | +0.988 | 5.09 | 1.07 |
| N2 | 2 | 0.794 0.949 0.664 | 5 | 4.010 | +0.990 | 5.07 | 1.07 |
| N3 | 2 | 0.295 0.953 0.664 | 5 | 4.014 | +0.986 | 5.06 | 1.07 |
| N4 | 2 | 0.123 0.450 0.664 | 5 | 4.013 | +0.987 | 5.06 | 1.06 |
| O1 | 2 | 0.371 0.628 0.424 | 6 | 6.648 | -0.648 | 12.80 | 1.45 |
| O2 | 2 | 0.601 0.877 0.074 | 6 | 7.667 | -1.667 | 17.69 | 1.62 |
| O3 | 2 | 0.331 0.870 0.577 | 6 | 6.646 | -0.646 | 12.82 | 1.45 |
| O4 | 2 | 0.388 0.647 0.927 | 6 | 7.664 | -1.664 | 17.64 | 1.61 |
| O5 | 2 | 0.194 0.892 0.763 | 6 | 6.680 | -0.680 | 13.63 | 1.48 |
| O6 | 2 | 0.643 0.903 0.344 | 6 | 6.619 | -0.619 | 12.98 | 1.46 |
| O7 | 2 | 0.068 0.595 0.656 | 6 | 6.626 | -0.626 | 12.94 | 1.46 |
| O8 | 2 | 0.322 0.613 0.238 | 6 | 6.674 | -0.674 | 13.68 | 1.48 |
| O9 | 2 | 0.168 0.133 0.423 | 6 | 6.647 | -0.647 | 12.76 | 1.45 |
| O10 | 2 | 0.105 0.854 0.073 | 6 | 7.664 | -1.664 | 17.66 | 1.62 |
| O11 | 2 | 0.693 0.888 0.762 | 6 | 6.671 | -0.671 | 13.67 | 1.48 |
| O12 | 2 | 0.146 0.906 0.345 | 6 | 6.626 | -0.626 | 12.99 | 1.46 |
| O13 | 2 | 0.108 0.377 0.073 | 6 | 7.668 | -1.668 | 17.74 | 1.62 |
| O14 | 2 | 0.435 0.405 0.341 | 6 | 6.623 | -0.623 | 13.03 | 1.46 |
| O15 | 2 | 0.871 0.631 0.424 | 6 | 6.646 | -0.646 | 12.77 | 1.45 |
| O16 | 2 | 0.174 0.388 0.763 | 6 | 6.673 | -0.673 | 13.64 | 1.48 |

For an error bar the charges were found again in r²SCAN with lighter settings: 500 eV, a 2×2×1 mesh, a grid of 90×120×160 points and no rVV10.

```
* Integrated atomic properties
# Integrable properties 1 to 4
# Id   cp   ncp   Name  Z   mult     Volume            Pop             Lap          electrons
  1    1    1      Li   3   --   2.06982528E+01  2.10684550E+00  2.51010696E-02  2.10740054E+00
  2    2    2      Li   3   --   2.04493964E+01  2.10815753E+00 -5.93107812E-03  2.10794442E+00
  3    3    3      Li   3   --   2.24083228E+01  2.10710144E+00  2.69060525E-02  2.10734006E+00
  4    4    4      Li   3   --   2.01312258E+01  2.08777719E+00 -2.93770873E-03  2.08619394E+00
  5    5    3      Li   3   --   2.24083228E+01  2.10710144E+00  2.69060525E-02  2.10734006E+00
  6    6    5      Li   3   --   2.06922478E+01  2.10907835E+00  4.08182224E-03  2.10665394E+00
  7    7    5      Li   3   --   2.06922478E+01  2.10907835E+00  4.08182224E-03  2.10665394E+00
  8    8    6      Li   3   --   2.00266863E+01  2.09022802E+00  6.56441718E-03  2.08652552E+00
  9    9    2      Li   3   --   2.04493964E+01  2.10815753E+00 -5.93107812E-03  2.10794442E+00
  10   10   1      Li   3   --   2.06982528E+01  2.10684550E+00  2.51010696E-02  2.10740054E+00
  11   11   7      Li   3   --   2.24744165E+01  2.10878624E+00  4.07371087E-02  2.10710697E+00
  12   12   6      Li   3   --   2.00266863E+01  2.09022802E+00  6.56441718E-03  2.08652552E+00
  13   13   7      Li   3   --   2.24744165E+01  2.10878624E+00  4.07371087E-02  2.10710697E+00
  14   14   8      Li   3   --   2.07820223E+01  2.10727783E+00  1.68357547E-02  2.10724055E+00
  15   15   8      Li   3   --   2.07820223E+01  2.10727783E+00  1.68357547E-02  2.10724055E+00
  16   16   4      Li   3   --   2.01312258E+01  2.08777719E+00 -2.93770873E-03  2.08619394E+00
  17   17   9      N    7   --   3.43172307E+01  6.00930508E+00 -2.45423053E-02  4.00290438E+00
  18   18   10     N    7   --   3.41284242E+01  5.98378428E+00 -6.99717712E-02  3.99476186E+00
  19   19   10     N    7   --   3.41284242E+01  5.98378428E+00 -6.99717712E-02  3.99476186E+00
  20   20   11     N    7   --   3.41409170E+01  5.97777350E+00  1.40537028E-02  4.00356623E+00
  21   21   11     N    7   --   3.41409170E+01  5.97777350E+00  1.40537028E-02  4.00356623E+00
  22   22   12     N    7   --   3.41140465E+01  6.04285161E+00 -5.73801271E-02  4.00226909E+00
  23   23   12     N    7   --   3.41140465E+01  6.04285161E+00 -5.73801271E-02  4.00226909E+00
  24   24   9      N    7   --   3.43172307E+01  6.00930508E+00 -2.45423053E-02  4.00290438E+00
  25   25   13     O    8   --   8.63604498E+01  8.62263315E+00  3.12192952E-02  6.65046722E+00
  26   26   14     O    8   --   1.19111563E+02  9.73559572E+00  1.67323044E-01  7.66603721E+00
  27   27   15     O    8   --   8.64863588E+01  8.61579866E+00 -3.55889093E-02  6.64890167E+00
  28   28   16     O    8   --   1.18850658E+02  9.67119223E+00 -9.67065793E-02  7.66348398E+00
  29   29   17     O    8   --   9.19977430E+01  8.69976180E+00 -5.30136650E-02  6.68393181E+00
  30   30   18     O    8   --   8.76301506E+01  8.63356027E+00  5.17392853E-02  6.62259034E+00
  31   31   19     O    8   --   8.73408463E+01  8.63486759E+00 -5.12855886E-02  6.62894038E+00
  32   32   20     O    8   --   9.22865312E+01  8.68140791E+00 -1.73723969E-01  6.67735273E+00
  33   33   21     O    8   --   8.61085872E+01  8.71244577E+00 -7.43350237E-02  6.65248310E+00
  34   34   22     O    8   --   1.18919010E+02  9.63966827E+00  5.20908140E-02  7.66328192E+00
  35   35   21     O    8   --   8.61085872E+01  8.71244577E+00 -7.43350237E-02  6.65248310E+00
  36   36   14     O    8   --   1.19111563E+02  9.73559572E+00  1.67323044E-01  7.66603721E+00
  37   37   23     O    8   --   9.22308303E+01  8.64640183E+00 -2.59690875E-02  6.67563792E+00
  38   38   24     O    8   --   8.76761903E+01  8.67789330E+00  7.04467758E-03  6.63110710E+00
  39   39   18     O    8   --   8.76301506E+01  8.63356027E+00  5.17392853E-02  6.62259034E+00
  40   40   23     O    8   --   9.22308303E+01  8.64640183E+00 -2.59690875E-02  6.67563792E+00
  41   41   15     O    8   --   8.64863588E+01  8.61579866E+00 -3.55889093E-02  6.64890167E+00
  42   42   25     O    8   --   1.19521795E+02  9.67118375E+00  3.18712599E-01  7.66736965E+00
  43   43   13     O    8   --   8.63604498E+01  8.62263315E+00  3.12192952E-02  6.65046722E+00
  44   44   22     O    8   --   1.18919010E+02  9.63966827E+00  5.20908140E-02  7.66328192E+00
  45   45   20     O    8   --   9.22865312E+01  8.68140791E+00 -1.73723969E-01  6.67735273E+00
  46   46   26     O    8   --   8.79627842E+01  8.58617672E+00  1.77393082E-02  6.62544247E+00
  47   47   24     O    8   --   8.76761903E+01  8.67789330E+00  7.04467758E-03  6.63110710E+00
  48   48   17     O    8   --   9.19977430E+01  8.69976180E+00 -5.30136650E-02  6.68393181E+00
  49   49   27     O    8   --   8.61348398E+01  8.63297849E+00  6.21129040E-02  6.64940528E+00
  50   50   16     O    8   --   1.18850658E+02  9.67119223E+00 -9.67065793E-02  7.66348398E+00
  51   51   27     O    8   --   8.61348398E+01  8.63297849E+00  6.21129040E-02  6.64940528E+00
  52   52   25     O    8   --   1.19521795E+02  9.67118375E+00  3.18712599E-01  7.66736965E+00
  53   53   28     O    8   --   9.20416068E+01  8.65985852E+00 -4.41988685E-02  6.67629562E+00
  54   54   19     O    8   --   8.73408463E+01  8.63486759E+00 -5.12855886E-02  6.62894038E+00
  55   55   26     O    8   --   8.79627842E+01  8.58617672E+00  1.77393082E-02  6.62544247E+00
  56   56   28     O    8   --   9.20416068E+01  8.65985852E+00 -4.41988685E-02  6.67629562E+00
  57   57   29     Mg   12  --   3.44842146E+01  1.01438526E+01 -2.49846749E-02  3.48983398E-01
  58   58   30     Mg   12  --   3.44508705E+01  1.04049217E+01 -1.01692500E-01  3.48384673E-01
  59   59   30     Mg   12  --   3.44508705E+01  1.04049217E+01 -1.01692500E-01  3.48384673E-01
  60   60   29     Mg   12  --   3.44842146E+01  1.01438526E+01 -2.49846749E-02  3.48983398E-01
------------------------------------------------------------------------------------------------
  Sum                            3.82791644E+03  4.07818330E+02 -1.02844816E-13  2.88000008E+02
```

critic2 took 8.0 s, reading the grids included, with 16 threads (Intel(R) Xeon(R) Processor @ 2.80GHz).

Then they were found with those settings in the hybrid HSE06.

```
       N       E                     dE             d eps       ncg     rms          rms(c)
DAV:   1    -0.455961787343E+03   -0.45596E+03   -0.34550E+00  1500   0.941E+00    0.172E+00
DAV:   2    -0.456006885395E+03   -0.45098E-01   -0.25378E-01  1788   0.226E+00    0.134E+00
DAV:   3    -0.455999803688E+03    0.70817E-02   -0.30177E-02  1716   0.839E-01    0.899E-01
DAV:   4    -0.455997460696E+03    0.23430E-02   -0.70966E-03  1376   0.398E-01    0.627E-01
DAV:   5    -0.455996330423E+03    0.11303E-02   -0.13458E-03   748   0.183E-01    0.457E-01
DAV:   6    -0.455995564418E+03    0.76600E-03   -0.84842E-04   716   0.147E-01    0.339E-01
DAV:   7    -0.455995097209E+03    0.46721E-03   -0.51166E-04   672   0.122E-01    0.251E-01
DAV:   8    -0.455994809743E+03    0.28747E-03   -0.42135E-04   672   0.109E-01    0.191E-01
DAV:   9    -0.455994631489E+03    0.17825E-03   -0.33208E-04   688   0.987E-02    0.143E-01
DAV:  10    -0.455994518714E+03    0.11277E-03   -0.27923E-04   672   0.860E-02    0.112E-01
DAV:  11    -0.455994445977E+03    0.72737E-04   -0.20590E-04   672   0.776E-02    0.841E-02
DAV:  12    -0.455994398974E+03    0.47003E-04   -0.16580E-04   660   0.629E-02    0.667E-02
DAV:  13    -0.455994368060E+03    0.30914E-04   -0.11523E-04   660   0.577E-02    0.505E-02
DAV:  14    -0.455994347857E+03    0.20202E-04   -0.90508E-05   672   0.454E-02
   1 F= -.45599435E+03 E0= -.45599435E+03  d E =-.132341E-31
```

```
* Integrated atomic properties
# Integrable properties 1 to 4
# Id   cp   ncp   Name  Z   mult     Volume            Pop             Lap          electrons
  1    1    1      Li   3   --   2.08968174E+01  2.11017922E+00  4.46292818E-02  2.11062129E+00
  2    2    2      Li   3   --   2.06398839E+01  2.11147108E+00 -4.72999394E-03  2.11114510E+00
  3    3    3      Li   3   --   2.26725580E+01  2.11122228E+00  3.33250524E-02  2.11124601E+00
  4    4    4      Li   3   --   2.02434444E+01  2.08933851E+00 -3.48580141E-03  2.08788137E+00
  5    5    3      Li   3   --   2.26725581E+01  2.11122228E+00  3.33250483E-02  2.11124601E+00
  6    6    5      Li   3   --   2.08948010E+01  2.11241544E+00  5.77839361E-03  2.10988052E+00
  7    7    5      Li   3   --   2.08948011E+01  2.11241544E+00  5.77839431E-03  2.10988052E+00
  8    8    6      Li   3   --   2.01356077E+01  2.09169279E+00  7.89005453E-03  2.08812622E+00
  9    9    2      Li   3   --   2.06398838E+01  2.11147109E+00 -4.72998688E-03  2.11114510E+00
  10   10   1      Li   3   --   2.08968176E+01  2.11017921E+00  4.46292859E-02  2.11062129E+00
  11   11   7      Li   3   --   2.27399948E+01  2.11280729E+00  3.40559203E-02  2.11092147E+00
  12   12   6      Li   3   --   2.01356077E+01  2.09169279E+00  7.89005186E-03  2.08812622E+00
  13   13   7      Li   3   --   2.27399949E+01  2.11280729E+00  3.40559149E-02  2.11092147E+00
  14   14   8      Li   3   --   2.09837582E+01  2.11058013E+00  1.52068461E-02  2.11042718E+00
  15   15   8      Li   3   --   2.09837583E+01  2.11058013E+00  1.52068474E-02  2.11042718E+00
  16   16   4      Li   3   --   2.02434444E+01  2.08933851E+00 -3.48580183E-03  2.08788137E+00
  17   17   9      N    7   --   3.40414347E+01  5.99706752E+00 -1.93047845E-02  3.99091291E+00
  18   18   10     N    7   --   3.38406758E+01  5.97176738E+00 -6.87534806E-02  3.98298677E+00
  19   19   10     N    7   --   3.38406757E+01  5.97176737E+00 -6.87534846E-02  3.98298677E+00
  20   20   11     N    7   --   3.38515593E+01  5.96510272E+00  1.27255240E-02  3.99112629E+00
  21   21   11     N    7   --   3.38515593E+01  5.96510270E+00  1.27255238E-02  3.99112629E+00
  22   22   12     N    7   --   3.38433852E+01  6.03090521E+00 -4.77337810E-02  3.99058385E+00
  23   23   12     N    7   --   3.38433852E+01  6.03090520E+00 -4.77337819E-02  3.99058385E+00
  24   24   9      N    7   --   3.40414347E+01  5.99706752E+00 -1.93047881E-02  3.99091291E+00
  25   25   13     O    8   --   8.64229783E+01  8.62625413E+00  3.04591438E-02  6.65433095E+00
  26   26   14     O    8   --   1.18855870E+02  9.73497063E+00  1.63933091E-01  7.66475313E+00
  27   27   15     O    8   --   8.65473280E+01  8.61907391E+00 -3.96518582E-02  6.65242106E+00
  28   28   16     O    8   --   1.18608679E+02  9.67120567E+00 -1.00467029E-01  7.66279934E+00
  29   29   17     O    8   --   9.19697575E+01  8.69831763E+00 -6.15621204E-02  6.68288570E+00
  30   30   18     O    8   --   8.76698600E+01  8.63455149E+00  6.28007342E-02  6.62391325E+00
  31   31   19     O    8   --   8.73729950E+01  8.63540875E+00 -6.63558396E-02  6.62980644E+00
  32   32   20     O    8   --   9.22674488E+01  8.68022987E+00 -1.82977093E-01  6.67655264E+00
  33   33   21     O    8   --   8.61727428E+01  8.71558852E+00 -8.00663456E-02  6.65590593E+00
  34   34   22     O    8   --   1.18672119E+02  9.63946452E+00  5.42565596E-02  7.66236408E+00
  35   35   21     O    8   --   8.61727420E+01  8.71558850E+00 -8.00663168E-02  6.65590588E+00
  36   36   14     O    8   --   1.18855870E+02  9.73497059E+00  1.63933053E-01  7.66475310E+00
  37   37   23     O    8   --   9.22244646E+01  8.64530852E+00 -3.11115943E-02  6.67491414E+00
  38   38   24     O    8   --   8.77266865E+01  8.67915407E+00  9.41719470E-03  6.63272152E+00
  39   39   18     O    8   --   8.76698591E+01  8.63455150E+00  6.28007374E-02  6.62391322E+00
  40   40   23     O    8   --   9.22244653E+01  8.64530851E+00 -3.11115462E-02  6.67491417E+00
  41   41   15     O    8   --   8.65473288E+01  8.61907392E+00 -3.96518755E-02  6.65242111E+00
  42   42   25     O    8   --   1.19254748E+02  9.67019249E+00  3.17692629E-01  7.66569636E+00
  43   43   13     O    8   --   8.64229775E+01  8.62625411E+00  3.04591409E-02  6.65433091E+00
  44   44   22     O    8   --   1.18672119E+02  9.63946455E+00  5.42565038E-02  7.66236408E+00
  45   45   20     O    8   --   9.22674480E+01  8.68022988E+00 -1.82977119E-01  6.67655261E+00
  46   46   26     O    8   --   8.80039880E+01  8.58734091E+00  1.55675750E-02  6.62692136E+00
  47   47   24     O    8   --   8.77266859E+01  8.67915409E+00  9.41720812E-03  6.63272148E+00
  48   48   17     O    8   --   9.19697581E+01  8.69831762E+00 -6.15620788E-02  6.68288574E+00
  49   49   27     O    8   --   8.61888623E+01  8.63610745E+00  5.91381320E-02  6.65277875E+00
  50   50   16     O    8   --   1.18608678E+02  9.67120567E+00 -1.00467014E-01  7.66279936E+00
  51   51   27     O    8   --   8.61888615E+01  8.63610745E+00  5.91381695E-02  6.65277871E+00
  52   52   25     O    8   --   1.19254747E+02  9.67019249E+00  3.17692590E-01  7.66569634E+00
  53   53   28     O    8   --   9.20177244E+01  8.65840646E+00 -4.68116978E-02  6.67523392E+00
  54   54   19     O    8   --   8.73729953E+01  8.63540874E+00 -6.63558579E-02  6.62980645E+00
  55   55   26     O    8   --   8.80039875E+01  8.58734093E+00  1.55675810E-02  6.62692134E+00
  56   56   28     O    8   --   9.20177253E+01  8.65840645E+00 -4.68116568E-02  6.67523393E+00
  57   57   29     Mg   12  --   3.46146680E+01  1.01509930E+01 -2.13310291E-02  3.55365451E-01
  58   58   30     Mg   12  --   3.45833800E+01  1.04120832E+01 -9.25336976E-02  3.54781001E-01
  59   59   30     Mg   12  --   3.45833800E+01  1.04120832E+01 -9.25336969E-02  3.54781002E-01
  60   60   29     Mg   12  --   3.46146680E+01  1.01509930E+01 -2.13310314E-02  3.55365448E-01
------------------------------------------------------------------------------------------------
  Sum                            3.82791644E+03  4.07818402E+02 -3.34862346E-12  2.88000008E+02
```

The error bar is the root of the sum of the squares of the two changes in each element's mean. It covers the settings and the choice between these two functionals, and not the choice of how to divide space.

| Element | First run (e) | Lighter settings (e) | HSE06 (e) | ± |
| --- | --- | --- | --- | --- |
| Li | +0.898 | +0.898 | +0.895 | 0.003 |
| Mg | +1.653 | +1.651 | +1.645 | 0.007 |
| N | +0.988 | +0.999 | +1.011 | 0.017 |
| O | -0.903 | -0.905 | -0.906 | 0.003 |

Hirshfeld's rule divides space otherwise. It shares the density at each point among the atoms in proportion to their free, neutral densities, and usually gives smaller charges. Here it was applied to the smooth valence density of the first run.

```
* Integrated atomic properties
# Integrable properties 1 to 4
# Id   cp   ncp   Name  Z   mult     Volume            Pop             Lap          electrons
  1    1    1      Li   3   --   6.48520409E+01  2.85142484E+00  2.25148074E+00  2.81407350E+00
  2    2    2      Li   3   --   6.44989415E+01  2.85305337E+00  2.25156171E+00  2.81600119E+00
  3    3    3      Li   3   --   6.26783915E+01  2.83781165E+00  2.03324410E+00  2.79738293E+00
  4    4    4      Li   3   --   6.86399323E+01  2.86312828E+00  2.74888003E+00  2.85159299E+00
  5    5    3      Li   3   --   6.26783915E+01  2.83781165E+00  2.03324410E+00  2.79738293E+00
  6    6    5      Li   3   --   6.60834340E+01  2.85380527E+00  2.24848591E+00  2.82718904E+00
  7    7    5      Li   3   --   6.60834340E+01  2.85380527E+00  2.24848591E+00  2.82718904E+00
  8    8    6      Li   3   --   6.85429850E+01  2.86555660E+00  2.74440892E+00  2.85177694E+00
  9    9    2      Li   3   --   6.44989415E+01  2.85305337E+00  2.25156171E+00  2.81600119E+00
  10   10   1      Li   3   --   6.48520409E+01  2.85142484E+00  2.25148074E+00  2.81407350E+00
  11   11   7      Li   3   --   6.29555053E+01  2.83779514E+00  2.03464778E+00  2.79816902E+00
  12   12   6      Li   3   --   6.85429850E+01  2.86555660E+00  2.74440892E+00  2.85177694E+00
  13   13   7      Li   3   --   6.29555053E+01  2.83779514E+00  2.03464778E+00  2.79816902E+00
  14   14   8      Li   3   --   6.60928509E+01  2.85398143E+00  2.24693508E+00  2.82814844E+00
  15   15   8      Li   3   --   6.60928509E+01  2.85398143E+00  2.24693508E+00  2.82814844E+00
  16   16   4      Li   3   --   6.86399323E+01  2.86312828E+00  2.74888003E+00  2.85159299E+00
  17   17   9      N    7   --   5.04487005E+01  6.66436377E+00  1.85150814E+00  4.67497492E+00
  18   18   10     N    7   --   5.03804823E+01  6.65431332E+00  1.86058938E+00  4.67518151E+00
  19   19   10     N    7   --   5.03804823E+01  6.65431332E+00  1.86058938E+00  4.67518151E+00
  20   20   11     N    7   --   5.01868771E+01  6.66527157E+00  1.84669266E+00  4.67657062E+00
  21   21   11     N    7   --   5.01868771E+01  6.66527157E+00  1.84669266E+00  4.67657062E+00
  22   22   12     N    7   --   5.00906430E+01  6.65828673E+00  1.85554652E+00  4.67662058E+00
  23   23   12     N    7   --   5.00906430E+01  6.65828673E+00  1.85554652E+00  4.67662058E+00
  24   24   9      N    7   --   5.04487005E+01  6.66436377E+00  1.85150814E+00  4.67497492E+00
  25   25   13     O    8   --   6.37786349E+01  8.13135827E+00 -1.60418654E+00  6.15391794E+00
  26   26   14     O    8   --   6.02458114E+01  8.47666402E+00 -2.75730450E+00  6.44088929E+00
  27   27   15     O    8   --   6.38197386E+01  8.14297073E+00 -1.60418653E+00  6.15313703E+00
  28   28   16     O    8   --   6.02372476E+01  8.54020223E+00 -2.76348707E+00  6.44088579E+00
  29   29   17     O    8   --   6.07034209E+01  8.06123246E+00 -1.96339515E+00  6.08267092E+00
  30   30   18     O    8   --   6.39269096E+01  8.12705264E+00 -1.63608115E+00  6.12192326E+00
  31   31   19     O    8   --   6.37624038E+01  8.11709109E+00 -1.62801986E+00  6.12830810E+00
  32   32   20     O    8   --   6.08857150E+01  8.09088362E+00 -1.95108970E+00  6.08407447E+00
  33   33   21     O    8   --   6.36915405E+01  8.16282952E+00 -1.59751228E+00  6.15394728E+00
  34   34   22     O    8   --   6.02450022E+01  8.48314186E+00 -2.76055682E+00  6.44052970E+00
  35   35   21     O    8   --   6.36915405E+01  8.16282952E+00 -1.59751228E+00  6.15394728E+00
  36   36   14     O    8   --   6.02458114E+01  8.47666402E+00 -2.75730450E+00  6.44088929E+00
  37   37   23     O    8   --   6.09493207E+01  8.08529430E+00 -1.95677703E+00  6.08095335E+00
  38   38   24     O    8   --   6.39574581E+01  8.11426462E+00 -1.62789775E+00  6.12897309E+00
  39   39   18     O    8   --   6.39269096E+01  8.12705264E+00 -1.63608115E+00  6.12192326E+00
  40   40   23     O    8   --   6.09493207E+01  8.08529430E+00 -1.95677703E+00  6.08095335E+00
  41   41   15     O    8   --   6.38197386E+01  8.14297073E+00 -1.60418653E+00  6.15313703E+00
  42   42   25     O    8   --   6.03367308E+01  8.45769201E+00 -2.75922181E+00  6.44112810E+00
  43   43   13     O    8   --   6.37786349E+01  8.13135827E+00 -1.60418654E+00  6.15391794E+00
  44   44   22     O    8   --   6.02450022E+01  8.48314186E+00 -2.76055682E+00  6.44052970E+00
  45   45   20     O    8   --   6.08857150E+01  8.09088362E+00 -1.95108970E+00  6.08407447E+00
  46   46   26     O    8   --   6.39843841E+01  8.11050536E+00 -1.64076394E+00  6.12344488E+00
  47   47   24     O    8   --   6.39574581E+01  8.11426462E+00 -1.62789775E+00  6.12897309E+00
  48   48   17     O    8   --   6.07034209E+01  8.06123246E+00 -1.96339515E+00  6.08267092E+00
  49   49   27     O    8   --   6.37176106E+01  8.17212006E+00 -1.59902020E+00  6.15247575E+00
  50   50   16     O    8   --   6.02372476E+01  8.54020223E+00 -2.76348707E+00  6.44088579E+00
  51   51   27     O    8   --   6.37176106E+01  8.17212006E+00 -1.59902020E+00  6.15247575E+00
  52   52   25     O    8   --   6.03367308E+01  8.45769201E+00 -2.75922181E+00  6.44112810E+00
  53   53   28     O    8   --   6.08370727E+01  8.08120452E+00 -1.96404988E+00  6.07903724E+00
  54   54   19     O    8   --   6.37624038E+01  8.11709109E+00 -1.62801986E+00  6.12830810E+00
  55   55   26     O    8   --   6.39843841E+01  8.11050536E+00 -1.64076394E+00  6.12344488E+00
  56   56   28     O    8   --   6.08370727E+01  8.08120452E+00 -1.96404988E+00  6.07903724E+00
  57   57   29     Mg   12  --   9.66948122E+01  1.16272130E+01  2.92035734E+00  1.75418771E+00
  58   58   30     Mg   12  --   9.67336206E+01  1.16482295E+01  2.91921189E+00  1.75183379E+00
  59   59   30     Mg   12  --   9.67336206E+01  1.16482295E+01  2.91921189E+00  1.75183379E+00
  60   60   29     Mg   12  --   9.66948122E+01  1.16272130E+01  2.92035734E+00  1.75418771E+00
------------------------------------------------------------------------------------------------
  Sum                            3.82791644E+03  4.08177483E+02 -2.31534791E-11  2.87999999E+02
```

critic2 took 40.6 s, reading the grids included, with 16 threads (AMD EPYC).

| Element | Valence | Mean N | Hirshfeld charge (e) | Bader charge (e) |
| --- | --- | --- | --- | --- |
| Li | 3 | 2.823 | +0.177 | +0.898 |
| Mg | 2 | 1.753 | +0.247 | +1.653 |
| N | 5 | 4.676 | +0.324 | +0.988 |
| O | 6 | 6.200 | -0.200 | -0.903 |

The nominal charges are oxidation states that were assumed with the composition, and not calculated, so they need not be this structure's. Against them the mean Bader charges are Li +0.90 for +1 (90%), Mg +1.65 for +2 (83%), N +0.99 for +5 (20%) and O -0.90 for -2 (45%).

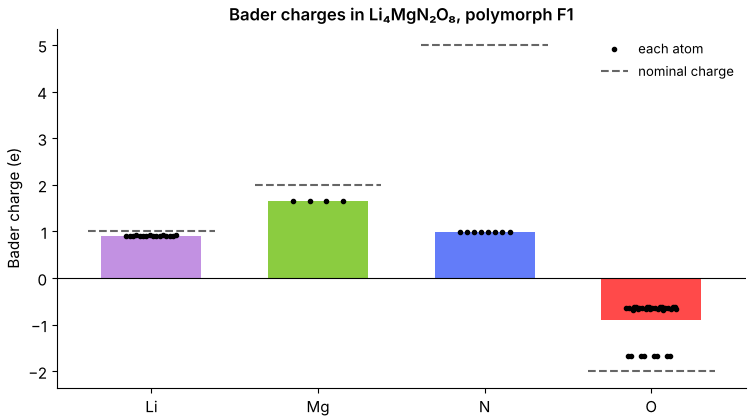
The Bader charge of each atom (dots) and each element's mean (bars), with the assumed nominal charges (dashed).

Neighbours are pairs with no third atom in the sphere that they span, and within 1.2 times either atom's nearest distance, with each distance scaled by the two covalent radii. A contact with under a fifth of the density of the densest one between the same elements is left out, as is one whose line dips twice. Along each pair's straight line the density of all electrons was interpolated, and its least value found. That lies close to the bond critical point of an unbent bond. It is low where closed shells touch, and higher where electrons are shared. Its place divides the distance into two radii.

| Pair | Distance (Å) | In the cell | Least density (e/Å³) | First radius (Å) | Second radius (Å) |
| --- | --- | --- | --- | --- | --- |
| N3–O6 | 1.244 | 2 | 3.356 | 0.58 | 0.66 |
| N1–O14 | 1.245 | 2 | 3.345 | 0.59 | 0.66 |
| N4–O15 | 1.246 | 2 | 3.320 | 0.59 | 0.66 |
| N4–O7 | 1.246 | 2 | 3.338 | 0.59 | 0.66 |
| N2–O12 | 1.247 | 2 | 3.333 | 0.59 | 0.66 |
| N2–O9 | 1.248 | 2 | 3.312 | 0.59 | 0.66 |
| N3–O3 | 1.248 | 2 | 3.311 | 0.59 | 0.66 |
| N1–O1 | 1.249 | 2 | 3.302 | 0.59 | 0.66 |
| N1–O8 | 1.256 | 2 | 3.251 | 0.59 | 0.67 |
| N2–O11 | 1.256 | 2 | 3.255 | 0.59 | 0.67 |
| N4–O16 | 1.258 | 2 | 3.240 | 0.59 | 0.67 |
| N3–O5 | 1.259 | 2 | 3.228 | 0.59 | 0.67 |
| Mg1–O2 | 1.998 | 2 | 0.348 | 0.86 | 1.14 |
| Mg1–O2 | 1.999 | 2 | 0.348 | 0.86 | 1.14 |
| Mg2–O13 | 2.000 | 2 | 0.347 | 0.86 | 1.14 |
| Mg2–O4 | 2.001 | 2 | 0.345 | 0.86 | 1.14 |
| Mg1–O10 | 2.002 | 2 | 0.345 | 0.86 | 1.14 |
| Mg1–O4 | 2.003 | 2 | 0.345 | 0.86 | 1.14 |
| Mg2–O13 | 2.003 | 2 | 0.344 | 0.86 | 1.14 |
| Mg2–O10 | 2.003 | 2 | 0.345 | 0.86 | 1.14 |
| Li5–O2 | 1.902 | 2 | 0.239 | 0.70 | 1.20 |
| Li8–O4 | 1.907 | 2 | 0.235 | 0.71 | 1.20 |
| Li8–O13 | 1.936 | 2 | 0.218 | 0.72 | 1.22 |
| Li1–O13 | 1.942 | 2 | 0.220 | 0.72 | 1.22 |
| Li5–O10 | 1.943 | 2 | 0.215 | 0.72 | 1.22 |
| Li2–O10 | 1.944 | 2 | 0.218 | 0.72 | 1.22 |
| Li2–O2 | 1.973 | 2 | 0.203 | 0.73 | 1.24 |
| Li1–O4 | 1.978 | 2 | 0.201 | 0.73 | 1.25 |
| Li3–O10 | 1.987 | 2 | 0.194 | 0.74 | 1.25 |
| Li7–O13 | 1.992 | 2 | 0.191 | 0.74 | 1.25 |
| Li7–O4 | 1.994 | 2 | 0.191 | 0.74 | 1.26 |
| Li3–O2 | 1.998 | 2 | 0.190 | 0.74 | 1.26 |
| Li2–O8 | 2.012 | 2 | 0.148 | 0.76 | 1.25 |
| Li1–O5 | 2.022 | 2 | 0.145 | 0.77 | 1.25 |
| Li5–O16 | 2.040 | 2 | 0.135 | 0.78 | 1.26 |
| Li8–O11 | 2.044 | 2 | 0.134 | 0.78 | 1.27 |
| Li6–O9 | 2.047 | 2 | 0.124 | 0.78 | 1.27 |
| Li6–O15 | 2.055 | 2 | 0.121 | 0.78 | 1.27 |
| Li4–O9 | 2.058 | 2 | 0.128 | 0.78 | 1.28 |
| Li4–O3 | 2.059 | 2 | 0.120 | 0.78 | 1.28 |
| Li4–O1 | 2.059 | 2 | 0.119 | 0.78 | 1.28 |
| Li6–O12 | 2.059 | 2 | 0.132 | 0.78 | 1.28 |
| Li6–O1 | 2.063 | 2 | 0.126 | 0.78 | 1.28 |
| Li4–O15 | 2.064 | 2 | 0.125 | 0.78 | 1.28 |
| Li6–O7 | 2.064 | 2 | 0.131 | 0.78 | 1.28 |
| Li6–O3 | 2.065 | 2 | 0.125 | 0.78 | 1.28 |
| Li4–O14 | 2.068 | 2 | 0.130 | 0.79 | 1.28 |
| Li4–O6 | 2.071 | 2 | 0.128 | 0.79 | 1.28 |
| Li2–O12 | 2.077 | 2 | 0.136 | 0.77 | 1.31 |
| Li1–O7 | 2.079 | 2 | 0.135 | 0.77 | 1.31 |
| Li8–O14 | 2.137 | 2 | 0.114 | 0.79 | 1.35 |
| Li5–O6 | 2.156 | 2 | 0.109 | 0.80 | 1.36 |
| Li7–O4 | 2.186 | 2 | 0.117 | 0.81 | 1.38 |
| Li3–O10 | 2.189 | 2 | 0.117 | 0.81 | 1.38 |
| Li3–O13 | 2.214 | 2 | 0.110 | 0.82 | 1.39 |
| Li7–O2 | 2.222 | 2 | 0.108 | 0.82 | 1.40 |
| Mg2–Mg2 | 2.732 | 1 | 0.144 | 1.37 | 1.37 |
| Mg1–Mg2 | 2.755 | 2 | 0.145 | 1.13 | 1.63 |
| Mg1–Mg1 | 2.762 | 1 | 0.147 | 1.38 | 1.38 |
| Li2–Mg1 | 2.516 | 2 | 0.105 | 0.93 | 1.59 |
| Li1–Mg2 | 2.524 | 2 | 0.105 | 0.93 | 1.59 |
| Li3–Mg1 | 2.702 | 2 | 0.088 | 0.92 | 1.78 |
| Li3–Mg2 | 2.733 | 2 | 0.088 | 0.93 | 1.80 |
| Li7–Mg1 | 2.743 | 2 | 0.087 | 0.93 | 1.81 |
| Li7–Mg2 | 2.745 | 2 | 0.089 | 0.91 | 1.84 |
| Li7–Li8 | 2.372 | 2 | 0.086 | 0.97 | 1.40 |
| Li3–Li5 | 2.376 | 2 | 0.086 | 0.97 | 1.40 |
| Li7–Li7 | 2.671 | 1 | 0.069 | 1.34 | 1.34 |

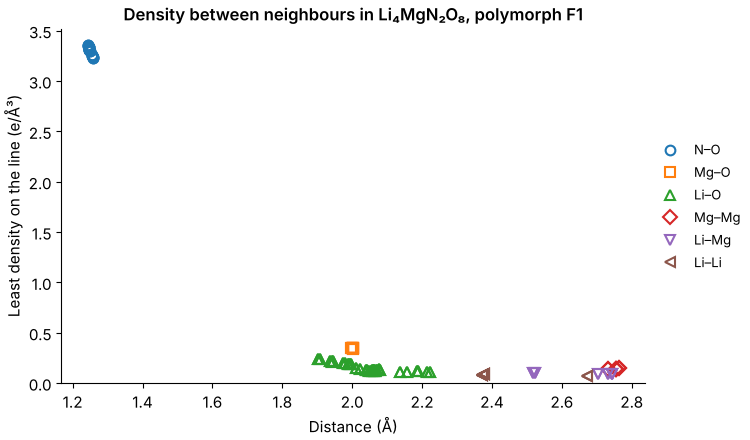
The least electron density on the straight line between each pair of neighbours, against their distance.

This is the density in e/Å³ along the densest contact of each pair of elements, against the share of the way from the first atom to the second.

| Share | N–O, 1.24 Å | Mg–O, 2.00 Å | Li–O, 1.90 Å | Mg–Mg, 2.76 Å | Li–Mg, 2.52 Å | Li–Li, 2.38 Å |
| --- | --- | --- | --- | --- | --- | --- |
| 0.15 | 14.7 | 18.1 | 4.37 | 6.63 | 1.74 | 2.14 |
| 0.20 | 6.15 | 7.57 | 1.72 | 1.87 | 0.55 | 0.702 |
| 0.25 | 4.39 | 3.05 | 0.733 | 0.574 | 0.212 | 0.262 |
| 0.30 | 3.9 | 1.26 | 0.366 | 0.238 | 0.122 | 0.128 |
| 0.35 | 3.64 | 0.594 | 0.249 | 0.16 | 0.105 | 0.0928 |
| 0.40 | 3.46 | 0.377 | 0.248 | 0.147 | 0.106 | 0.0863 |
| 0.45 | 3.37 | 0.355 | 0.314 | 0.148 | 0.111 | 0.087 |
| 0.50 | 3.37 | 0.434 | 0.437 | 0.149 | 0.115 | 0.0885 |
| 0.55 | 3.5 | 0.595 | 0.636 | 0.148 | 0.119 | 0.0891 |
| 0.60 | 3.74 | 0.866 | 0.955 | 0.147 | 0.131 | 0.0903 |
| 0.65 | 4.12 | 1.31 | 1.46 | 0.16 | 0.176 | 0.0979 |
| 0.70 | 4.61 | 1.99 | 2.23 | 0.238 | 0.345 | 0.133 |
| 0.75 | 5.25 | 3.04 | 3.38 | 0.574 | 0.931 | 0.267 |
| 0.80 | 6.62 | 4.54 | 4.95 | 1.87 | 2.89 | 0.706 |
| 0.85 | 13.6 | 6.43 | 6.94 | 6.63 | 9.16 | 2.15 |

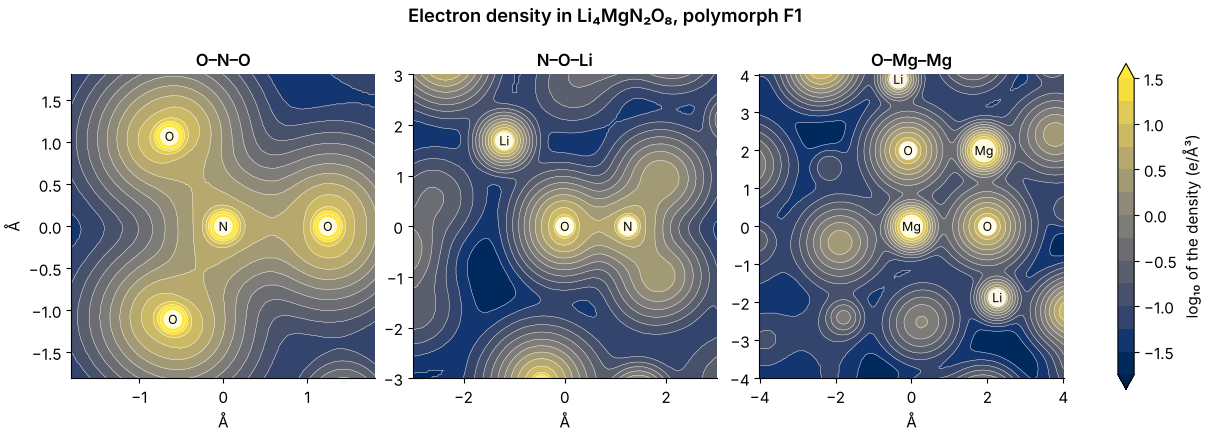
The density of all electrons in planes through O–N–O, N–O–Li and O–Mg–Mg, with contours a quarter of a decade apart. Atoms within 0.35 Å of a plane are labelled.

The electron localisation function, ELF, is near 1 where electrons pair, 0.5 in a uniform gas, and near 0 between closed shells. It was found from the smooth valence orbitals on a grid of 40×50×70 points, so it is only qualitative near a nucleus, and means nothing inside the cores. These are its values along the same lines.

| Share | N–O | Mg–O | Li–O | Mg–Mg | Li–Mg | Li–Li |
| --- | --- | --- | --- | --- | --- | --- |
| 0.25 | 0.57 | 0.07 | 0.49 | 0.02 | 0.02 | 0.10 |
| 0.30 | 0.72 | 0.18 | 0.11 | 0.04 | 0.01 | 0.00 |
| 0.35 | 0.82 | 0.33 | 0.02 | 0.07 | 0.04 | 0.03 |
| 0.40 | 0.86 | 0.48 | 0.09 | 0.09 | 0.05 | 0.03 |
| 0.45 | 0.86 | 0.61 | 0.30 | 0.09 | 0.07 | 0.04 |
| 0.50 | 0.85 | 0.70 | 0.59 | 0.10 | 0.07 | 0.05 |
| 0.55 | 0.81 | 0.76 | 0.76 | 0.09 | 0.07 | 0.04 |
| 0.60 | 0.75 | 0.80 | 0.82 | 0.09 | 0.06 | 0.04 |
| 0.65 | 0.66 | 0.83 | 0.85 | 0.07 | 0.04 | 0.02 |
| 0.70 | 0.55 | 0.84 | 0.85 | 0.04 | 0.02 | 0.00 |
| 0.75 | 0.43 | 0.81 | 0.82 | 0.02 | 0.01 | 0.19 |

| Pair | Mean ELF where the density is least |
| --- | --- |
| N–O | 0.86 |
| Mg–O | 0.57 |
| Li–O | 0.02 |
| Mg–Mg | 0.09 |
| Li–Mg | 0.03 |
| Li–Li | 0.03 |

Only the outer shell of Mg counts in this ELF, which raises it beside that element even where a bond is ionic. A high value there doesn't show covalent bonding.

Its maxima above 0.6 that lie over 0.45 Å from every nucleus mark bonding pairs, lone pairs, or the closed outer shell of an anion or a cation. One this close to a heavy atom can lie inside its core. In a void with almost no density the function is unreliable. Those over 0.5 Å beyond the nearest atom's covalent radius aren't listed. This is the highest beside each site.

| Nearest site | ELF | Fractional position | Distance (Å) | Next nearest | Its distance (Å) |
| --- | --- | --- | --- | --- | --- |
| O5 | 0.92 | 0.825 0.180 0.243 | 0.62 | Li1 | 1.48 |
| O6 | 0.92 | 0.400 0.120 0.600 | 0.66 | Li4 | 1.50 |
| O12 | 0.92 | 0.825 0.120 0.700 | 0.58 | Li2 | 1.53 |
| O16 | 0.92 | 0.200 0.320 0.757 | 0.59 | Li5 | 1.54 |
| O7 | 0.92 | 0.050 0.620 0.600 | 0.67 | Li6 | 1.49 |
| O11 | 0.92 | 0.325 0.180 0.243 | 0.58 | N2 | 1.53 |
| O14 | 0.92 | 0.575 0.620 0.714 | 0.69 | Li8 | 1.47 |
| O8 | 0.92 | 0.700 0.320 0.757 | 0.58 | Li2 | 1.51 |
| O1 | 0.92 | 0.400 0.580 0.457 | 0.57 | N1 | 1.45 |
| O3 | 0.92 | 0.375 0.920 0.529 | 0.67 | N3 | 1.59 |
| O15 | 0.92 | 0.900 0.580 0.457 | 0.59 | N4 | 1.44 |
| O9 | 0.92 | 0.100 0.100 0.457 | 0.58 | N2 | 1.52 |
| N3 | 0.86 | 0.675 0.980 0.343 | 0.58 | O6 | 0.66 |
| N1 | 0.85 | 0.400 0.480 0.343 | 0.59 | O14 | 0.66 |
| N4 | 0.85 | 0.100 0.520 0.657 | 0.60 | O7 | 0.65 |
| O2 | 0.85 | 0.675 0.840 0.100 | 0.64 | Li5 | 1.34 |
| O13 | 0.85 | 0.200 0.360 0.086 | 0.62 | Li8 | 1.40 |
| O4 | 0.85 | 0.475 0.620 0.900 | 0.63 | Li8 | 1.34 |
| O10 | 0.85 | 0.975 0.120 0.900 | 0.59 | Li5 | 1.41 |
| N2 | 0.85 | 0.825 0.020 0.657 | 0.61 | O12 | 0.63 |

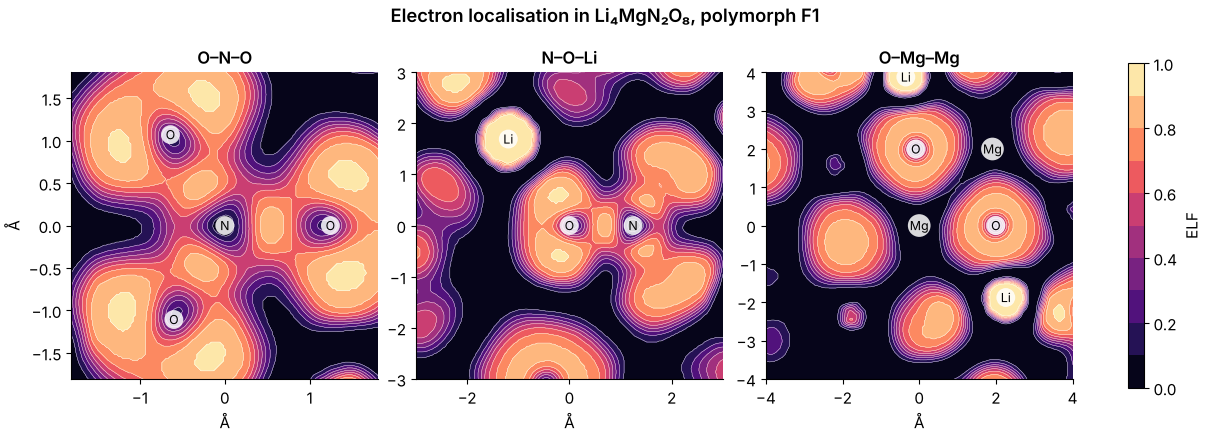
The electron localisation function of the valence electrons in planes through O–N–O, N–O–Li and O–Mg–Mg. Atoms within 0.35 Å of a plane are labelled, and values inside their cores mean nothing. Any specks or ragged edges where the density is low are numerical noise.

VASP averages an electron's electrostatic energy in the smooth density over a small sphere round each nucleus. Between atoms of one element, a lower energy tends to bind the core electrons more tightly. It isn't a core level, which also feels exchange and correlation, and the true shape of the atom's own shells inside its sphere. So calculated core levels can split by more or less. These are VASP's values in eV, with the atoms in order of atomic number.

```
 average (electrostatic) potential at core
       1 -40.5091       2 -40.4771       3 -40.2930       4 -41.9693       5 -40.2930
       6 -40.3574       7 -40.3574       8 -41.9387       9 -40.4771      10 -40.5091
      11 -40.2967      12 -41.9387      13 -40.2967      14 -40.3557      15 -40.3557
      16 -41.9693      17-131.0096      18-131.0218      19-131.0218      20-131.0099
      21-131.0099      22-131.0209      23-131.0209      24-131.0096      25-123.0857
      26-118.4454      27-123.1009      28-118.4676      29-123.1637      30-123.1565
      31-123.1668      32-123.1522      33-123.0937      34-118.4688      35-123.0937
      36-118.4454      37-123.1583      38-123.1514      39-123.1565      40-123.1583
      41-123.1009      42-118.4628      43-123.0857      44-118.4688      45-123.1522
      46-123.1439      47-123.1514      48-123.1637      49-123.1066      50-118.4676
      51-123.1066      52-118.4628      53-123.1653      54-123.1668      55-123.1439
      56-123.1653      57 -38.7309      58 -38.7507      59 -38.7507      60 -38.7309
```

| Site | Energy at the core (eV) | Below the element's mean (eV) | Madelung potential of the Bader charges (V) | Of the nominal charges (V) |
| --- | --- | --- | --- | --- |
| Li1 | -40.509 | -0.27 | -11.02 | -15.35 |
| Li2 | -40.477 | -0.30 | -11.04 | -15.40 |
| Li3 | -40.293 | -0.48 | -11.23 | -17.43 |
| Li4 | -41.969 | +1.19 | -10.50 | -15.30 |
| Li5 | -40.357 | -0.42 | -11.54 | -16.20 |
| Li6 | -41.939 | +1.16 | -10.53 | -15.47 |
| Li7 | -40.297 | -0.48 | -11.24 | -17.39 |
| Li8 | -40.356 | -0.42 | -11.51 | -16.20 |
| Mg1 | -38.731 | -0.01 | -18.13 | -26.29 |
| Mg2 | -38.751 | +0.01 | -18.11 | -26.23 |
| N1 | -131.010 | -0.01 | -16.08 | -62.88 |
| N2 | -131.022 | +0.01 | -16.07 | -62.84 |
| N3 | -131.010 | -0.01 | -15.98 | -62.74 |
| N4 | -131.021 | +0.01 | -16.00 | -62.78 |
| O1 | -123.086 | +1.12 | +9.55 | +37.51 |
| O2 | -118.445 | -3.52 | +19.89 | +19.62 |
| O3 | -123.101 | +1.13 | +9.56 | +37.61 |
| O4 | -118.468 | -3.50 | +19.87 | +19.56 |
| O5 | -123.164 | +1.20 | +10.25 | +37.17 |
| O6 | -123.156 | +1.19 | +9.19 | +37.82 |
| O7 | -123.167 | +1.20 | +9.38 | +37.81 |
| O8 | -123.152 | +1.18 | +10.15 | +37.23 |
| O9 | -123.094 | +1.13 | +9.54 | +37.49 |
| O10 | -118.469 | -3.50 | +19.86 | +19.52 |
| O11 | -123.158 | +1.19 | +10.11 | +37.16 |
| O12 | -123.151 | +1.18 | +9.36 | +37.79 |
| O13 | -118.463 | -3.51 | +19.90 | +19.64 |
| O14 | -123.144 | +1.18 | +9.23 | +37.71 |
| O15 | -123.107 | +1.14 | +9.52 | +37.54 |
| O16 | -123.165 | +1.20 | +10.13 | +37.13 |

The Madelung potentials are Ewald sums over point charges at the other nuclei. A higher one binds electrons more tightly, but it leaves out the atom's own charge and the shapes of its neighbours, so it need not follow small shifts. Their energy, E = ½ Σ qV, is -6.84 eV per atom with the Bader charges and -42.44 with the nominal ones.

## Elastic constants of Li4MgN2O8, polymorph F1

The elastic tensor says how hard the crystal is to deform in each way, and so whether it is mechanically stable, how stiff a polycrystal or a film of it would be, and how fast sound travels in it. It is found here by straining the cell a little, relaxing the atoms and reading the stress.

This polymorph has several orderings, and the values are for one of them: F1-1, 60 atoms in P-1, standing for 88% of the weight at 300 K.

### The set-up

The calculations are in VASP, with the projector augmented-wave method, plane waves up to 600 eV and r²SCAN+rVV10. The cell has 60 atoms, and its k-mesh is 3×3×2, centred on Γ. There is no spin polarisation or spin–orbit coupling. Every distorted cell keeps that mesh and the same Fourier grids, of which the finer is 160×216×288, so that the errors of the grids cancel between cells. VASP calculates one fixed geometry at a time, which is called a point, and a quasi-Newton optimiser outside it moves the atoms between points, with a first guess at the curvatures that it corrects as it goes. The first point of a run starts from rough orbitals in PBE.

These settings move the minimum a little, so the cell was relaxed again, from where an earlier relaxation had ended, and then the atoms alone. The points' volumes were 567.24, 555.97, 566.83, 567.11, 566.90, 566.91, 567.09, 566.95, 566.95, 566.95, 566.95, 566.95, 566.95, 566.95, 566.95, 566.95, 566.95 and 566.95 Å³. The second is a deliberate change, which tests the stress against the energy. A soft crystal's stress depends strongly on where its atoms sit, so the limit on forces is 3 meV/Å, or 6 after eight points. VASP's input for the last of these points was:

```
ENCUT = 600
PREC = Normal
LASPH = True
GGA_COMPAT = False
LMAXMIX = 6
LREAL = False
ISIF = 2
ALGO = Normal
EDIFF = 3e-06
NELM = 100
NELMIN = 14
NBANDS = 198
ISMEAR = 0
SIGMA = 0.03
NGXF = 160
NGYF = 216
NGZF = 288
NGX = 40
NGY = 54
NGZ = 72
AMIX = 0.4
AMIX_MAG = 0.6
BMIX_MAG = 0.3
AMIN = 0.1
METAGGA = R2SCAN
LUSE_VDW = True
IVDW_NL = 2
BPARAM = 11.95
CPARAM = 0.0093
```

At the first point the electrons settled in these cycles, whose columns are the step, the energy in eV, its change, the change of the band energy, the number of evaluations, and the residuals of the orbitals and of the density:

```
DAV:   1    -0.426169134277E+03   -0.42617E+03   -0.86664E+00  5592   0.210E+01    0.433E+00
DAV:   2    -0.425977744652E+03    0.19139E+00   -0.99189E-01  5944   0.795E+00    0.240E+00
DAV:   3    -0.425942895082E+03    0.34850E-01   -0.15768E-01  6224   0.187E+00    0.119E+00
DAV:   4    -0.425921558020E+03    0.21337E-01   -0.40208E-02  6040   0.116E+00    0.333E-01
DAV:   5    -0.425917570995E+03    0.39870E-02   -0.84500E-03  6296   0.590E-01    0.181E-01
DAV:   6    -0.425916514819E+03    0.10562E-02   -0.24366E-03  6040   0.229E-01    0.715E-02
DAV:   7    -0.425916400476E+03    0.11434E-03   -0.78559E-04  5840   0.112E-01    0.327E-02
DAV:   8    -0.425916372583E+03    0.27893E-04   -0.14075E-04  6016   0.536E-02    0.158E-02
DAV:   9    -0.425916365928E+03    0.66546E-05   -0.17146E-05  4888   0.243E-02    0.501E-03
DAV:  10    -0.425916374951E+03   -0.90232E-05   -0.16555E-06  3344   0.831E-03    0.279E-03
DAV:  11    -0.425916378264E+03   -0.33123E-05   -0.71463E-07  3064   0.613E-03    0.120E-03
DAV:  12    -0.425916382307E+03   -0.40433E-05   -0.31357E-07  2912   0.381E-03    0.510E-04
DAV:  13    -0.425916382673E+03   -0.36614E-06   -0.14326E-07  2720   0.261E-03
```

For each point the next listing has VASP's last cycle, its energy in eV and its stress, and then the largest force. The stress is in kbar, in the order xx, yy, zz, xy, yz, zx, and is positive in compression. Below, stresses are multiplied by −0.1, to be in GPa and positive in tension, and are put in the order xx, yy, zz, yz, xz, xy.

```
point 1
DAV:  13    -0.425916382673E+03   -0.36614E-06   -0.14326E-07  2720   0.261E-03
   1 F= -.42591638E+03 E0= -.42591638E+03  d E =-.254326E-14
  in kB      -4.30719    -4.17919    -3.86601     0.01678    -0.02103    -0.09460
  largest force 32.6 meV/Å
point 2
DAV:   8    -0.425875351772E+03   -0.20291E-05   -0.65225E-06  3768   0.177E-02
   1 F= -.42587535E+03 E0= -.42587535E+03  d E =-.912946E-16
  in kB       6.37288     6.70075     6.62496    -0.01723    -0.48710    -0.10248
  largest force 52.7 meV/Å
point 3
DAV:   9    -0.425906377671E+03    0.16554E-05   -0.63827E-06  3528   0.134E-02
   1 F= -.42590638E+03 E0= -.42590638E+03  d E =-.146764E-47
  in kB      -3.94899    -4.65098    -5.31278     0.27853     0.08409     0.55027
  largest force 79.8 meV/Å
point 4
DAV:   9    -0.425917349646E+03   -0.92289E-06   -0.63530E-06  3304   0.143E-02
   1 F= -.42591735E+03 E0= -.42591735E+03  d E =-.104413E-44
  in kB      -4.30589    -4.15278    -4.02833    -0.26086     0.04970     0.02181
  largest force 21.0 meV/Å
point 5
DAV:   8    -0.425917658931E+03    0.72087E-06   -0.67640E-06  3408   0.162E-02
   1 F= -.42591766E+03 E0= -.42591766E+03  d E =-.206039E-46
  in kB      -4.15205    -4.06504    -4.08810     0.36805    -0.01639     0.04225
  largest force 16.3 meV/Å
point 6
DAV:   8    -0.425918420042E+03    0.12602E-05   -0.10356E-05  3688   0.169E-02
   1 F= -.42591842E+03 E0= -.42591842E+03  d E =-.169454E-45
  in kB      -4.09775    -4.03396    -4.20525    -0.05384     0.02884    -0.02404
  largest force 20.2 meV/Å
point 7
DAV:   8    -0.425918389464E+03    0.14715E-05   -0.36601E-06  2912   0.122E-02
   1 F= -.42591839E+03 E0= -.42591839E+03  d E =-.102556E-43
  in kB      -4.40739    -4.45505    -4.32569     0.03434     0.02543     0.08020
  largest force 19.6 meV/Å
point 8
DAV:   6    -0.425918497894E+03    0.60555E-06   -0.52083E-06  3560   0.135E-02
   1 F= -.42591850E+03 E0= -.42591850E+03  d E =-.151593E-44
  in kB      -4.11645    -4.12884    -4.12519    -0.02402    -0.00028    -0.00591
  largest force 10.8 meV/Å
point 9
DAV:   5    -0.425918496046E+03    0.14994E-06   -0.14901E-07  2472   0.243E-03
   1 F= -.42591850E+03 E0= -.42591850E+03  d E =-.132262E-44
  in kB      -4.19532    -4.19449    -4.19042    -0.02338    -0.00284     0.00581
  largest force 10.5 meV/Å
point 10
DAV:   6    -0.425918084452E+03    0.22782E-05   -0.20751E-05  5136   0.226E-02
   1 F= -.42591808E+03 E0= -.42591808E+03  d E =-.209940E-44
  in kB      -4.27535    -4.42905    -4.16920    -0.02745     0.10571    -0.29143
  largest force 24.8 meV/Å
point 11
DAV:   8    -0.425918645667E+03    0.10879E-05   -0.19207E-06  2712   0.921E-03
   1 F= -.42591865E+03 E0= -.42591865E+03  d E =-.214838E-44
  in kB      -4.21911    -4.27615    -4.17797    -0.03307     0.04475    -0.06991
  largest force 3.9 meV/Å
point 12
DAV:   6    -0.425918511150E+03   -0.16098E-06   -0.30905E-06  3064   0.102E-02
   1 F= -.42591851E+03 E0= -.42591851E+03  d E =-.202694E-44
  in kB      -4.23628    -4.40937    -4.10839    -0.03572     0.06924    -0.15354
  largest force 9.6 meV/Å
point 13
DAV:  14    -0.425918642974E+03    0.51696E-08   -0.81556E-09  2240   0.519E-04
   1 F= -.42591864E+03 E0= -.42591864E+03  d E =-.577038E-44
  in kB      -4.20437    -4.26574    -4.17030    -0.02728     0.05605    -0.07789
  largest force 3.1 meV/Å
point 14
DAV:  14    -0.425918234621E+03   -0.13602E-07   -0.27218E-08  2376   0.954E-04
   1 F= -.42591823E+03 E0= -.42591823E+03  d E =-.227218E-45
  in kB      -4.22037    -4.35116    -4.08852    -0.03726    -0.00506    -0.01542
  largest force 19.3 meV/Å
point 15
DAV:  14    -0.425918614185E+03   -0.71555E-07   -0.19343E-08  2304   0.834E-04
   1 F= -.42591861E+03 E0= -.42591861E+03  d E =-.587858E-44
  in kB      -4.20016    -4.19187    -4.22104    -0.03077     0.03454    -0.05814
  largest force 3.5 meV/Å
point 16
DAV:  14    -0.425918625419E+03    0.80145E-08   -0.11672E-08  2240   0.596E-04
   1 F= -.42591863E+03 E0= -.42591863E+03  d E =-.406411E-44
  in kB      -4.20577    -4.28185    -4.15417    -0.03021     0.03880    -0.04616
  largest force 4.0 meV/Å
point 17
DAV:  14    -0.425918630745E+03   -0.32742E-10   -0.76516E-09  2240   0.518E-04
   1 F= -.42591863E+03 E0= -.42591863E+03  d E =-.475638E-44
  in kB      -4.20710    -4.23556    -4.17561    -0.03167     0.03475    -0.05448
  largest force 0.9 meV/Å
point 18
DAV:  14    -0.425918630727E+03    0.11205E-08   -0.13280E-10  2240   0.479E-05
   1 F= -.42591863E+03 E0= -.42591863E+03  d E =-.510186E-44
  in kB      -4.20712    -4.23549    -4.17562    -0.03160     0.03477    -0.05466
  largest force 0.9 meV/Å
```

The last point's cell, and its atoms' positions in Å and forces in eV/Å, follow. The atoms are in the order 16 Li, 8 N, 32 O and 4 Mg.

```
  volume of cell :      566.95
      direct lattice vectors                 reciprocal lattice vectors
     6.152291831  0.001751550  0.004235765     0.162556765 -0.000325074 -0.022684386
     0.016544271  8.278187169 -0.000072207    -0.000026254  0.120799344 -0.011818974
     1.555765056  1.089590659 11.133029518    -0.000061848  0.000000907  0.089831364

 POSITION                                       TOTAL-FORCE (eV/Angst)
 -----------------------------------------------------------------------------------
      2.28954      6.28053      9.08694        -0.000673     -0.000470     -0.000334
      2.27924      7.23713      2.04326        -0.000370     -0.000002      0.000147
      6.93799      8.34845     10.70757         0.000070     -0.000035     -0.000140
      4.48139      6.75047      5.57859        -0.000378     -0.000334      0.000352
      0.78661      1.02108      0.42962        -0.000070      0.000035      0.000140
      2.37229      2.12889      9.18448         0.000077      0.000547     -0.000070
      5.35232      7.24064      1.95272        -0.000077     -0.000547      0.000070
      1.41393      6.75872      5.55711         0.000142     -0.000262      0.000260
      5.44536      2.13240      9.09393         0.000370      0.000002     -0.000147
      5.43506      3.08900      2.05025         0.000673      0.000470      0.000334
      3.88853      4.21033     10.70723         0.000190      0.000289     -0.000265
      6.31067      2.61080      5.58009        -0.000142      0.000262     -0.000260
      3.83607      5.15920      0.42996        -0.000190     -0.000289      0.000265
      5.37131      6.25688      9.19175        -0.000173      0.000567     -0.000135
      2.35329      3.11264      1.94545         0.000173     -0.000567      0.000135
      3.24321      2.61906      5.55861         0.000378      0.000334     -0.000352
      2.84838      4.90839      3.73579         0.000060      0.000026      0.000259
      5.93277      8.57723      7.39720         0.000130      0.000040     -0.000021
      1.79183      0.79230      3.74000        -0.000130     -0.000040      0.000021
      2.86394      8.60932      7.39671        -0.000030     -0.000164     -0.000093
      4.86066      0.76021      3.74048         0.000030      0.000164      0.000093
      1.79857      4.45010      7.39230         0.000084      0.000176     -0.000031
      5.92603      4.91943      3.74489        -0.000084     -0.000176      0.000031
      4.87622      4.46114      7.40141        -0.000060     -0.000026     -0.000259
      2.95226      5.67250      4.71799         0.000077     -0.000079      0.000215
      3.82428      7.34309      0.82416        -0.000074      0.000003     -0.000026
      2.95208      7.83613      6.42104        -0.000130      0.000151     -0.000244
      3.83755      6.36217     10.31989        -0.000082      0.000186      0.000666
      2.39280      8.20872      8.49379         0.000230     -0.000160      0.000773
      4.50881      7.85346      3.83019         0.000063     -0.000173     -0.000018
      1.45183      5.64303      7.29416        -0.000144     -0.000043     -0.000304
      2.36514      5.31995      2.65134        -0.000317     -0.000017     -0.000547
      1.69092      1.55547      4.72191         0.000114      0.000113     -0.000122
      0.77606      7.15191      0.81516         0.000023     -0.000116     -0.000876
      6.03368      7.81406      6.41529        -0.000114     -0.000113      0.000122
      3.90033      2.02644     10.31304         0.000074     -0.000003      0.000026
      5.46525      8.16708      8.48709        -0.000030      0.000092     -0.000100
      1.45456      7.87778      3.82658         0.000051      0.000103      0.000212
      3.21579      1.51607      7.30700        -0.000063      0.000173      0.000018
      2.25935      1.20245      2.65011         0.000030     -0.000092      0.000100
      4.77252      1.53340      4.71615         0.000130     -0.000151      0.000244
      0.78214      3.20687      0.81892         0.000016      0.000141      0.000006
      4.77234      3.69703      6.41921        -0.000077      0.000079     -0.000215
      6.94854      2.21762     10.32203        -0.000023      0.000116      0.000876
      5.35947      4.04958      8.48585         0.000317      0.000017      0.000547
      3.21288      3.72069      3.81293         0.000106      0.000138      0.000087
      6.27004      1.49175      7.31062        -0.000051     -0.000103     -0.000212
      5.33180      1.16081      2.64340        -0.000230      0.000160     -0.000773
      6.03095      5.69388      4.71630        -0.000204      0.000381     -0.000015
      3.88705      3.00736      0.81730         0.000082     -0.000186     -0.000666
      1.69365      3.67565      6.42089         0.000204     -0.000381      0.000015
      6.94246      6.16266     10.31827        -0.000016     -0.000141     -0.000006
      2.26498      4.05017      8.49029         0.000088      0.000253     -0.000005
      6.27277      3.72650      3.84304         0.000144      0.000043      0.000304
      4.51172      5.64884      7.32427        -0.000106     -0.000138     -0.000087
      5.45962      5.31936      2.64690        -0.000088     -0.000253      0.000005
      3.86280      8.33605     10.65932         0.000065      0.000015     -0.000112
      0.75592      5.17747      0.47712        -0.000035     -0.000041     -0.000051
      6.96868      4.19206     10.66008         0.000035      0.000041      0.000051
      3.86180      1.03348      0.47788        -0.000065     -0.000015      0.000112
 -----------------------------------------------------------------------------------
    total drift:                               -0.000000      0.000000     -0.000000
```

This is the unstrained structure of polymorph F1. Reduced by its symmetry, with the conventional cell in Å and degrees and one atom of each site, it is:

```
P-1; a 6.152, b 8.278, c 11.294, α 84.4, β 82.0, γ 89.9
Li 2i 0.164 0.651 0.816
Li 2i 0.322 0.850 0.183
Li 2i 0.882 0.882 0.961
Li 2i 0.600 0.749 0.501
Li 2i 0.177 0.149 0.825
Li 2i 0.102 0.751 0.499
Li 2i 0.388 0.382 0.962
Li 2i 0.663 0.647 0.825
Mg 2i 0.383 0.881 0.957
Mg 2i 0.110 0.620 0.043
N 2i 0.377 0.549 0.335
N 2i 0.794 0.949 0.664
N 2i 0.295 0.953 0.664
N 2i 0.123 0.450 0.664
O 2i 0.371 0.629 0.424
O 2i 0.601 0.877 0.074
O 2i 0.332 0.871 0.577
O 2i 0.388 0.646 0.927
O 2i 0.194 0.891 0.763
O 2i 0.643 0.903 0.344
O 2i 0.069 0.595 0.655
O 2i 0.323 0.611 0.238
O 2i 0.167 0.132 0.424
O 2i 0.105 0.854 0.073
O 2i 0.693 0.886 0.762
O 2i 0.147 0.906 0.344
O 2i 0.108 0.378 0.074
O 2i 0.435 0.404 0.342
O 2i 0.872 0.632 0.423
O 2i 0.174 0.389 0.763
Li has 4 to 6 O at 1.90–2.32 Å; Mg has 4 O at 2.00 Å; N has 3 O at 1.24–1.26 Å.
```

Tensors and directions refer to the frame that has x along a and y along b. In it the conventional cell's vectors, in Å, are:

```
a = 6.1523 0.0018 0.0042
b = 0.0165 8.2782 -0.0001
c = 1.5558 1.0896 11.1330
```

### The strained cells

Hooke's law in Voigt's notation is σ = C ε, where the indices 1 to 6 stand for xx, yy, zz, yz, xz and xy, and a shear is the engineering strain, twice the tensor's entry. The symmetry of this cell leaves 21 independent constants. Each strain gives six stresses, and 6 strains fix them all. Each is taken with both signs, and half the difference of the two stresses is used, which cancels the stress at rest and the term of second order. In each run the first point has the atoms carried along by the strain, and the later ones relax them at a fixed cell. The last geometry is calculated again, from its own orbitals, since the stress settles later than the energy. The forces' change between such repeats is their noise, and can take them a little over the limit.

Strain 1 is ε₁ = 1%.

```
point 1
DAV:  13    -0.425895454784E+03   -0.62911E-06   -0.16477E-07  2760   0.279E-03
   1 F= -.42589545E+03 E0= -.42589545E+03  d E =-.313176E-45
  in kB     -17.06469    -9.00356    -8.42942    -0.22987     1.64787    -0.06296
  largest force 105.0 meV/Å
point 2
DAV:   9    -0.425897385872E+03    0.49593E-07   -0.17121E-06  2736   0.869E-03
   1 F= -.42589739E+03 E0= -.42589739E+03  d E =-.477535E-45
  in kB     -15.30523    -7.10031    -5.95914    -0.22150     0.15135    -0.33325
  largest force 22.4 meV/Å
point 3
DAV:   9    -0.425895939022E+03    0.46403E-06   -0.21352E-06  2912   0.989E-03
   1 F= -.42589594E+03 E0= -.42589594E+03  d E =-.254189E-45
  in kB     -14.67333    -7.62035    -3.77880    -0.03370    -0.35966    -0.08224
  largest force 76.5 meV/Å
point 4
DAV:   9    -0.425898157345E+03   -0.83922E-06   -0.38214E-06  2920   0.893E-03
   1 F= -.42589816E+03 E0= -.42589816E+03  d E =-.403952E-40
  in kB     -15.39377    -7.19821    -5.62116    -0.17241     0.13973    -0.21180
  largest force 8.3 meV/Å
point 5
DAV:  14    -0.425898215188E+03   -0.68598E-07   -0.20749E-08  2280   0.798E-04
   1 F= -.42589822E+03 E0= -.42589822E+03  d E =-.156133E-11
  in kB     -15.47232    -7.50731    -5.69903    -0.18521     0.29305    -0.31445
  largest force 10.4 meV/Å
point 6
DAV:  14    -0.425898313364E+03   -0.57644E-07   -0.13156E-08  2264   0.627E-04
   1 F= -.42589831E+03 E0= -.42589831E+03  d E =-.174134E-11
  in kB     -15.41659    -7.45541    -5.75940    -0.18236     0.20131    -0.24938
  largest force 7.0 meV/Å
point 7
DAV:  14    -0.425898090057E+03    0.34433E-07   -0.14006E-08  2264   0.725E-04
   1 F= -.42589809E+03 E0= -.42589809E+03  d E =-.710876E-12
  in kB     -15.38995    -7.28661    -5.62103    -0.15101     0.14258    -0.29930
  largest force 13.0 meV/Å
point 8
DAV:  14    -0.425898322822E+03   -0.11536E-07   -0.85742E-09  2240   0.467E-04
   1 F= -.42589832E+03 E0= -.42589832E+03  d E =-.200908E-11
  in kB     -15.39177    -7.37628    -5.65474    -0.17341     0.19720    -0.28369
  largest force 4.1 meV/Å
point 9
DAV:  14    -0.425898277953E+03   -0.96479E-08   -0.13257E-08  2240   0.604E-04
   1 F= -.42589828E+03 E0= -.42589828E+03  d E =-.189004E-11
  in kB     -15.41572    -7.33616    -5.70701    -0.17966     0.20113    -0.28395
  largest force 4.5 meV/Å
point 10
DAV:  14    -0.425898277919E+03   -0.81382E-08   -0.48505E-11  2240   0.366E-05
   1 F= -.42589828E+03 E0= -.42589828E+03  d E =-.203219E-11
  in kB     -15.41597    -7.33636    -5.70716    -0.17965     0.20109    -0.28401
  largest force 4.5 meV/Å
```

The last point's cell, positions and forces are:

```
  volume of cell :      572.62
      direct lattice vectors                 reciprocal lattice vectors
     6.213814700  0.001751600  0.004235800     0.160947293 -0.000325073 -0.022684387
     0.016709700  8.278187200 -0.000072200    -0.000025995  0.120799344 -0.011818975
     1.571322800  1.089590700 11.133029500    -0.000061236  0.000000907  0.089831365

 POSITION                                       TOTAL-FORCE (eV/Angst)
 -----------------------------------------------------------------------------------
      2.30965      6.28199      9.08562        -0.001406     -0.002235     -0.000268
      2.30306      7.23750      2.04543         0.000505     -0.000030      0.000248
      7.00680      8.34861     10.70703        -0.000411      0.000320      0.000276
      4.53145      6.74883      5.57931        -0.001184      0.001351      0.001228
      0.79505      1.02092      0.43017         0.000411     -0.000320     -0.000276
      2.39397      2.12268      9.18814         0.000473      0.001504      0.000257
      5.40788      7.24685      1.94905        -0.000473     -0.001504     -0.000257
      1.43347      6.75824      5.55723        -0.000880      0.000863     -0.002180
      5.49879      2.13203      9.09177        -0.000505      0.000030     -0.000248
      5.49220      3.08754      2.05157         0.001406      0.002235      0.000268
      3.92620      4.21125     10.70548         0.000814      0.001073     -0.000556
      6.36837      2.61129      5.57996         0.000880     -0.000863      0.002180
      3.87565      5.15828      0.43171        -0.000814     -0.001073      0.000556
      5.41952      6.25490      9.19601        -0.000530      0.001113      0.000136
      2.38233      3.11463      1.94118         0.000530     -0.001113     -0.000136
      3.27040      2.62070      5.55789         0.001184     -0.001351     -0.001228
      2.87676      4.90864      3.73652         0.000255      0.000140      0.000401
      5.99001      8.57515      7.39572         0.000245      0.000613     -0.000011
      1.81184      0.79438      3.74148        -0.000245     -0.000613      0.000011
      2.89159      8.60959      7.39472         0.000016     -0.000118     -0.000950
      4.91025      0.75994      3.74247        -0.000016      0.000118      0.000950
      1.81721      4.44803      7.39144         0.000662      0.000327      0.000018
      5.98463      4.92150      3.74575        -0.000662     -0.000327     -0.000018
      4.92509      4.46089      7.40067        -0.000255     -0.000140     -0.000401
      2.98354      5.67483      4.71700        -0.000534      0.000227     -0.000589
      3.86171      7.34333      0.82291        -0.000269      0.000169     -0.000195
      2.98400      7.83347      6.42155        -0.001074      0.000402      0.000137
      3.87354      6.36161     10.32297         0.000198     -0.000204     -0.002348
      2.41501      8.21231      8.49119         0.000456      0.000092      0.000115
      4.55758      7.85351      3.83286        -0.000349      0.000936     -0.000698
      1.47272      5.64189      7.29338        -0.000687      0.000114     -0.001607
      2.38867      5.31734      2.65273         0.000078     -0.000273      0.002048
      1.70550      1.55952      4.72153         0.000681      0.000823     -0.000316
      0.78685      7.15297      0.81322         0.000040      0.000240     -0.000073
      6.09634      7.81001      6.41566        -0.000681     -0.000823      0.000316
      3.94014      2.02620     10.31428         0.000269     -0.000169      0.000195
      5.51773      8.16704      8.48457        -0.000162      0.000723      0.000489
      1.47559      7.87936      3.82837        -0.000776      0.000280     -0.000060
      3.24426      1.51602      7.30433         0.000349     -0.000936      0.000698
      2.28412      1.20249      2.65262         0.000162     -0.000723     -0.000489
      4.81785      1.53606      4.71564         0.001074     -0.000402     -0.000137
      0.78840      3.20626      0.81752        -0.000219      0.000206     -0.004491
      4.81831      3.69470      6.42019         0.000534     -0.000227      0.000589
      7.01499      2.21656     10.32397        -0.000040     -0.000240      0.000073
      5.41317      4.05219      8.48447        -0.000078      0.000273     -0.002048
      3.24318      3.72138      3.81382         0.000485      0.000620     -0.000787
      6.32626      1.49017      7.30883         0.000776     -0.000280      0.000060
      5.38683      1.15722      2.64601        -0.000456     -0.000092     -0.000115
      6.09421      5.69679      4.71637        -0.000712      0.001132      0.000552
      3.92831      3.00792      0.81422        -0.000198      0.000204      0.002348
      1.70764      3.67274      6.42082         0.000712     -0.001132     -0.000552
      7.01345      6.16327     10.31967         0.000219     -0.000206      0.004491
      2.28601      4.04836      8.48859        -0.000403      0.001179      0.003338
      6.32913      3.72764      3.84382         0.000687     -0.000114      0.001607
      4.55867      5.64815      7.32337        -0.000485     -0.000620      0.000787
      5.51584      5.32117      2.64861         0.000403     -0.001179     -0.003338
      3.90248      8.33561     10.66624        -0.000085     -0.000203      0.000202
      0.76297      5.17780      0.47182         0.000250      0.000057     -0.000229
      7.03887      4.19173     10.66537        -0.000250     -0.000057      0.000229
      3.89937      1.03392      0.47095         0.000085      0.000203     -0.000202
 -----------------------------------------------------------------------------------
    total drift:                               -0.000000      0.000000      0.000000
```

Strain 1 reversed is ε₁ = −1%.

```
point 1
DAV:  11    -0.425895342017E+03   -0.10331E-05   -0.62247E-07  3048   0.587E-03
   1 F= -.42589534E+03 E0= -.42589534E+03  d E =-.643447E-31
  in kB       9.63942     0.62753     0.34958     0.14150    -1.62156    -0.04472
  largest force 106.6 meV/Å
point 2
DAV:   7    -0.425898184992E+03   -0.27733E-05   -0.42375E-06  3312   0.151E-02
   1 F= -.42589818E+03 E0= -.42589818E+03  d E =-.823489E-19
  in kB       7.84493    -1.19142    -2.40656     0.02152    -0.20734    -0.10689
  largest force 16.0 meV/Å
point 3
DAV:   9    -0.425896119613E+03    0.20137E-06   -0.17455E-06  2728   0.692E-03
   1 F= -.42589612E+03 E0= -.42589612E+03  d E =-.219943E-13
  in kB       7.54464    -0.45885    -3.89360    -0.02405     0.28796    -0.32540
  largest force 40.0 meV/Å
point 4
DAV:   8    -0.425898404912E+03   -0.84176E-06   -0.33984E-06  2968   0.120E-02
   1 F= -.42589840E+03 E0= -.42589840E+03  d E =-.576240E-13
  in kB       8.01039    -0.91067    -2.54594     0.00073    -0.05676    -0.19116
  largest force 7.8 meV/Å
point 5
DAV:  14    -0.425898313964E+03    0.38319E-07   -0.80151E-09  2264   0.581E-04
   1 F= -.42589831E+03 E0= -.42589831E+03  d E =-.718576E-12
  in kB       7.98150    -0.79760    -2.52652     0.03000    -0.13858    -0.12934
  largest force 5.8 meV/Å
point 6
DAV:  14    -0.425898382225E+03    0.83455E-08   -0.79004E-09  2240   0.471E-04
   1 F= -.42589838E+03 E0= -.42589838E+03  d E =-.253558E-11
  in kB       7.94063    -0.97996    -2.48736     0.05818    -0.12968    -0.21736
  largest force 7.5 meV/Å
point 7
DAV:  14    -0.425898470622E+03    0.27652E-07   -0.83233E-09  2240   0.503E-04
   1 F= -.42589847E+03 E0= -.42589847E+03  d E =-.114842E-10
  in kB       7.93429    -1.01926    -2.56590     0.01567    -0.08264    -0.16802
  largest force 3.7 meV/Å
point 8
DAV:  14    -0.425898430031E+03   -0.19056E-07   -0.12513E-08  2240   0.584E-04
   1 F= -.42589843E+03 E0= -.42589843E+03  d E =-.592246E-51
  in kB       7.95030    -0.95517    -2.51699     0.03447    -0.10552    -0.16419
  largest force 4.1 meV/Å
point 9
DAV:  14    -0.425898454406E+03   -0.18430E-07   -0.11170E-08  2240   0.534E-04
   1 F= -.42589845E+03 E0= -.42589845E+03  d E =-.472210E-50
  in kB       7.95533    -0.94325    -2.52610     0.03501    -0.11430    -0.16904
  largest force 2.1 meV/Å
point 10
DAV:  14    -0.425898454405E+03    0.32960E-08   -0.56527E-11  2240   0.369E-05
   1 F= -.42589845E+03 E0= -.42589845E+03  d E =-.105103E-49
  in kB       7.95480    -0.94360    -2.52644     0.03501    -0.11448    -0.16906
  largest force 2.1 meV/Å
```

The last point's cell, positions and forces are:

```
  volume of cell :      561.28
      direct lattice vectors                 reciprocal lattice vectors
     6.090768900  0.001751600  0.004235800     0.164198753 -0.000325075 -0.022684386
     0.016378900  8.278187200 -0.000072200    -0.000026520  0.120799344 -0.011818975
     1.540207400  1.089590700 11.133029500    -0.000062473  0.000000907  0.089831365

 POSITION                                       TOTAL-FORCE (eV/Angst)
 -----------------------------------------------------------------------------------
      2.26802      6.28028      9.08846        -0.000326     -0.001242     -0.000344
      2.25827      7.23746      2.04154        -0.000309     -0.000417      0.000026
      6.86691      8.34747     10.70784        -0.000361      0.001543     -0.000842
      4.43591      6.75096      5.57824         0.000342     -0.001553      0.001426
      0.78044      1.02206      0.42935         0.000361     -0.001543      0.000842
      2.34660      2.13127      9.18121         0.001032     -0.000081     -0.000530
      5.30076      7.23826      1.95598        -0.001032      0.000081      0.000530
      1.39764      6.75973      5.55687         0.000890      0.000649     -0.000157
      5.38909      2.13207      9.09566         0.000309      0.000417     -0.000026
      5.37933      3.08925      2.04874         0.000326      0.001242      0.000344
      3.84877      4.20978     10.70830         0.000208     -0.000846     -0.000247
      6.24971      2.60980      5.58033        -0.000890     -0.000649      0.000157
      3.79858      5.15975      0.42889        -0.000208      0.000846      0.000247
      5.31760      6.25654      9.18796        -0.000161     -0.000014     -0.000341
      2.32976      3.11299      1.94923         0.000161      0.000014      0.000341
      3.21144      2.61857      5.55895        -0.000342      0.001553     -0.001426
      2.82147      4.90850      3.73445         0.000083      0.000090      0.000493
      5.87511      8.57868      7.39890        -0.000410      0.000212      0.000431
      1.77224      0.79085      3.73830         0.000410     -0.000212     -0.000431
      2.83632      8.60940      7.39838         0.000262      0.000191      0.000407
      4.81104      0.76013      3.73881        -0.000262     -0.000191     -0.000407
      1.77898      4.45194      7.39308         0.000299      0.000479      0.000549
      5.86837      4.91759      3.74411        -0.000299     -0.000479     -0.000549
      4.82589      4.46103      7.40274        -0.000083     -0.000090     -0.000493
      2.92263      5.67081      4.71798         0.000462     -0.000963      0.000871
      3.78764      7.34335      0.82556        -0.000081      0.000029      0.000143
      2.92210      7.83885      6.42072         0.000176      0.000102      0.000643
      3.80054      6.36245     10.31818         0.000304     -0.000495     -0.001074
      2.37083      8.20531      8.49624        -0.000675     -0.000176     -0.001671
      4.46216      7.85246      3.82814        -0.000302      0.000138     -0.000087
      1.43279      5.64482      7.29591        -0.000752      0.000071     -0.000957
      2.34440      5.32264      2.64865        -0.000961      0.001091      0.000324
      1.67455      1.55143      4.72224         0.000119      0.000289      0.000152
      0.76621      7.15123      0.81672        -0.000412      0.000533      0.001508
      5.97280      7.81810      6.41495        -0.000119     -0.000289     -0.000152
      3.85971      2.02618     10.31164         0.000081     -0.000029     -0.000143
      5.41176      8.16549      8.48910         0.000299     -0.000091      0.000458
      1.43554      7.87626      3.82391        -0.000321     -0.000513      0.000413
      3.18519      1.51707      7.30906         0.000302     -0.000138      0.000087
      2.23559      1.20404      2.64810        -0.000299      0.000091     -0.000458
      4.72526      1.53068      4.71648        -0.000176     -0.000102     -0.000643
      0.77634      3.20758      0.82102         0.000002     -0.000045      0.000029
      4.72473      3.69872      6.41921        -0.000462      0.000963     -0.000871
      6.88114      2.21830     10.32047         0.000412     -0.000533     -0.001508
      5.30296      4.04689      8.48854         0.000961     -0.001091     -0.000324
      3.18288      3.71998      3.81227         0.000500      0.000252     -0.000876
      6.21182      1.49327      7.31329         0.000321      0.000513     -0.000413
      5.27652      1.16422      2.64095         0.000675      0.000176      0.001671
      5.97005      5.68975      4.71737         0.000126      0.000912     -0.000320
      3.84681      3.00708      0.81902        -0.000304      0.000495      0.001074
      1.67730      3.67978      6.41982        -0.000126     -0.000912      0.000320
      6.87102      6.16195     10.31617        -0.000002      0.000045     -0.000029
      2.24169      4.04936      8.49148         0.000675      0.000237     -0.000017
      6.21456      3.72471      3.84128         0.000752     -0.000071      0.000957
      4.46447      5.64955      7.32492        -0.000500     -0.000252      0.000876
      5.40566      5.32017      2.64571        -0.000675     -0.000237      0.000017
      3.82344      8.33613     10.65275        -0.000084     -0.000018     -0.000692
      0.74824      5.17737      0.48326         0.000029      0.000072      0.000414
      6.89912      4.19216     10.65393        -0.000029     -0.000072     -0.000414
      3.82392      1.03340      0.48445         0.000084      0.000018      0.000692
 -----------------------------------------------------------------------------------
    total drift:                               -0.000000      0.000000     -0.000000
```

Strain 2 is ε₂ = 1%.

```
point 1
DAV:   9    -0.425856378418E+03   -0.25193E-05   -0.15886E-05  4848   0.242E-02
   1 F= -.42585638E+03 E0= -.42585638E+03  d E =-.772423E-48
  in kB      -8.88103   -39.59580   -14.90668    -0.26850    -1.76875    -0.05148
  largest force 640.4 meV/Å
point 2
DAV:   9    -0.425897015620E+03    0.29789E-05   -0.70730E-06  3440   0.145E-02
   1 F= -.42589702E+03 E0= -.42589702E+03  d E =-.106812E-43
  in kB      -7.41430   -13.10966    -9.64736    -0.59060     0.16036    -0.34801
  largest force 81.8 meV/Å
point 3
DAV:   9    -0.425894070068E+03    0.16415E-05   -0.26968E-05  5280   0.250E-02
   1 F= -.42589407E+03 E0= -.42589407E+03  d E =-.365422E-12
  in kB      -6.83488    -8.19238    -5.66326    -0.47278     0.28344     0.30223
  largest force 195.1 meV/Å
point 4
DAV:   9    -0.425901893200E+03    0.27167E-05   -0.86674E-06  3496   0.130E-02
   1 F= -.42590189E+03 E0= -.42590189E+03  d E =-.131334E-39
  in kB      -7.24876   -12.40662    -8.16120    -0.54397     0.09155     0.02241
  largest force 23.8 meV/Å
point 5
DAV:  14    -0.425902637293E+03   -0.30650E-07   -0.78651E-08  2480   0.158E-03
   1 F= -.42590264E+03 E0= -.42590264E+03  d E =-.422132E-40
  in kB      -7.25873   -13.25080    -8.57050    -0.53220     0.12694    -0.22435
  largest force 37.9 meV/Å
point 6
DAV:  14    -0.425902746984E+03   -0.47930E-07   -0.41788E-08  2480   0.125E-03
   1 F= -.42590275E+03 E0= -.42590275E+03  d E =-.447264E-40
  in kB      -7.31502   -13.58650    -8.39314    -0.46875     0.33233    -0.04925
  largest force 22.7 meV/Å
point 7
DAV:  14    -0.425902933477E+03   -0.92488E-07   -0.41018E-08  2456   0.127E-03
   1 F= -.42590293E+03 E0= -.42590293E+03  d E =-.586055E-42
  in kB      -7.37268   -13.56406    -8.44696    -0.50770     0.08428    -0.03564
  largest force 20.4 meV/Å
point 8
DAV:  14    -0.425903296211E+03   -0.20967E-06   -0.20500E-08  2288   0.915E-04
   1 F= -.42590330E+03 E0= -.42590330E+03  d E =-.506483E-39
  in kB      -7.32742   -13.36982    -8.50494    -0.52599     0.10940    -0.07286
  largest force 8.8 meV/Å
point 9
DAV:  14    -0.425903353812E+03   -0.17819E-07   -0.69174E-09  2240   0.484E-04
   1 F= -.42590335E+03 E0= -.42590335E+03  d E =-.572744E-38
  in kB      -7.32269   -13.39020    -8.46025    -0.50732     0.18205    -0.12067
  largest force 6.7 meV/Å
point 10
DAV:  14    -0.425903346173E+03    0.70322E-08   -0.14254E-08  2240   0.623E-04
   1 F= -.42590335E+03 E0= -.42590335E+03  d E =-.456950E-38
  in kB      -7.35633   -13.41316    -8.48535    -0.51706     0.14362    -0.08094
  largest force 3.9 meV/Å
point 11
DAV:  14    -0.425903346207E+03    0.35907E-08   -0.68970E-11  2240   0.327E-05
   1 F= -.42590335E+03 E0= -.42590335E+03  d E =-.773128E-38
  in kB      -7.35615   -13.41300    -8.48513    -0.51693     0.14379    -0.08086
  largest force 3.9 meV/Å
```

The last point's cell, positions and forces are:

```
  volume of cell :      572.62
      direct lattice vectors                 reciprocal lattice vectors
     6.152291800  0.001769100  0.004235800     0.162556766 -0.000321856 -0.022684387
     0.016544300  8.360969100 -0.000072200    -0.000026255  0.119603310 -0.011818975
     1.555765100  1.100486600 11.133029500    -0.000061848  0.000000898  0.089831365

 POSITION                                       TOTAL-FORCE (eV/Angst)
 -----------------------------------------------------------------------------------
      2.28920      6.34449      9.08544         0.000384      0.000293     -0.000008
      2.28094      7.30387      2.04391        -0.000160     -0.000020      0.000238
      6.93745      8.43502     10.71150        -0.000118      0.000327      0.000053
      4.49565      6.81780      5.58249        -0.002547     -0.002466      0.000922
      0.78715      1.02820      0.42569         0.000118     -0.000327     -0.000053
      2.37050      2.15013      9.18255         0.001630      0.000669      0.000390
      5.35410      7.31310      1.95464        -0.001630     -0.000669     -0.000390
      1.43122      6.82853      5.55124        -0.001488     -0.000449     -0.001327
      5.44367      2.15936      9.09328         0.000160      0.000020     -0.000238
      5.43540      3.11874      2.05175        -0.000384     -0.000293      0.000008
      3.88760      4.25533     10.71088         0.000568      0.003458     -0.000347
      6.29338      2.63469      5.58595         0.001488      0.000449      0.001327
      3.83701      5.20790      0.42631        -0.000568     -0.003458      0.000347
      5.37257      6.32113      9.19050        -0.000780      0.001701     -0.000115
      2.35203      3.14209      1.94670         0.000780     -0.001701      0.000115
      3.22895      2.64542      5.55471         0.002547      0.002466     -0.000922
      2.84370      4.96363      3.73369         0.000903      0.000275      0.000949
      5.92815      8.65701      7.39947         0.000852      0.000529     -0.000347
      1.79645      0.80621      3.73772        -0.000852     -0.000529      0.000347
      2.85653      8.68869      7.39673         0.000482      0.000148     -0.000712
      4.86807      0.77453      3.74046        -0.000482     -0.000148      0.000712
      1.80566      4.48885      7.39123        -0.000060     -0.000056     -0.000282
      5.91895      4.97437      3.74597         0.000060      0.000056      0.000282
      4.88090      4.49960      7.40350        -0.000903     -0.000275     -0.000949
      2.96492      5.72872      4.71382        -0.000454     -0.000509      0.000141
      3.82727      7.42994      0.82392        -0.000114      0.000291     -0.000387
      2.96454      7.91344      6.42363        -0.000299      0.000251      0.000731
      3.84054      6.43686     10.32191         0.000628      0.000082      0.000173
      2.38691      8.28175      8.49218         0.000403      0.000304     -0.000641
      4.53734      7.94397      3.83183         0.000397      0.000486      0.000105
      1.47797      5.68739      7.29086         0.000356      0.000813     -0.000794
      2.36636      5.38270      2.64942        -0.000244      0.000783      0.000122
      1.67819      1.56939      4.71844         0.000368      0.000300     -0.000549
      0.77444      7.21217      0.81272        -0.000163      0.000649     -0.000495
      6.04641      7.89383      6.41875        -0.000368     -0.000300      0.000549
      3.89733      2.03328     10.31327         0.000114     -0.000291      0.000387
      5.46620      8.23879      8.48861        -0.000311      0.000104     -0.000244
      1.48145      7.96749      3.82525         0.000456     -0.000096     -0.000326
      3.18726      1.51925      7.30536        -0.000397     -0.000486     -0.000105
      2.25840      1.22444      2.64858         0.000311     -0.000104      0.000244
      4.76006      1.54979      4.71357         0.000299     -0.000251     -0.000731
      0.78367      3.25296      0.81904        -0.000084     -0.000376     -0.003903
      4.75968      3.73450      6.42337         0.000454      0.000509     -0.000141
      6.95016      2.25105     10.32447         0.000163     -0.000649      0.000495
      5.35824      4.08052      8.48778         0.000244     -0.000783     -0.000122
      3.18529      3.76883      3.81271        -0.000577     -0.000596     -0.000443
      6.24315      1.49573      7.31194        -0.000456      0.000096      0.000326
      5.33769      1.18148      2.64502        -0.000403     -0.000304      0.000641
      6.04241      5.75111      4.71443        -0.000515      0.000775     -0.000164
      3.88407      3.02637      0.81529        -0.000628     -0.000082     -0.000173
      1.68219      3.71211      6.42277         0.000515     -0.000775      0.000164
      6.94094      6.21026     10.31815         0.000084      0.000376      0.003903
      2.27116      4.08369      8.48777        -0.000461      0.000534      0.002559
      6.24663      3.77583      3.84633        -0.000356     -0.000813      0.000794
      4.53931      5.69440      7.32449         0.000577      0.000596      0.000443
      5.45344      5.37954      2.64942         0.000461     -0.000534     -0.002559
      3.86447      8.41871     10.66096         0.000004     -0.000333     -0.000119
      0.75572      5.22984      0.47442         0.000101      0.000035     -0.000001
      6.96888      4.23339     10.66277        -0.000101     -0.000035      0.000001
      3.86013      1.04452      0.47623        -0.000004      0.000333      0.000119
 -----------------------------------------------------------------------------------
    total drift:                                0.000000      0.000000     -0.000000
```

Strain 2 reversed is ε₂ = −1%.

```
point 1
DAV:  11    -0.425849949290E+03   -0.10308E-05   -0.81412E-07  3080   0.605E-03
   1 F= -.42584995E+03 E0= -.42584995E+03  d E =-.415755E-29
  in kB       0.76920    33.98286     7.20431     0.18286     1.98945    -0.04929
  largest force 699.8 meV/Å
point 2
DAV:  11    -0.425887910779E+03   -0.39153E-06   -0.10145E-06  2752   0.692E-03
   1 F= -.42588791E+03 E0= -.42588791E+03  d E =-.161563E-18
  in kB      -0.89199     2.67686     0.87113     0.61858    -0.29927    -0.01511
  largest force 93.6 meV/Å
point 3
DAV:  10    -0.425835890894E+03    0.28844E-05   -0.22459E-05  5376   0.207E-02
   1 F= -.42583589E+03 E0= -.42583589E+03  d E =-.744248E-49
  in kB      -1.03332    -5.38372    -4.55810     0.81368    -1.42112    -2.01657
  largest force 449.2 meV/Å
point 4
DAV:  10    -0.425896534408E+03   -0.12033E-05   -0.84133E-06  4064   0.206E-02
   1 F= -.42589653E+03 E0= -.42589653E+03  d E =-.204424E-15
  in kB      -0.40656     6.50302     0.78869     0.05395    -0.16830     0.11016
  largest force 65.8 meV/Å
point 5
DAV:  14    -0.425895442424E+03   -0.46279E-07   -0.77256E-08  2528   0.164E-03
   1 F= -.42589544E+03 E0= -.42589544E+03  d E =-.489274E-16
  in kB      -0.61973     6.93195     1.55825     0.22774     0.03217    -0.14769
  largest force 72.5 meV/Å
point 6
DAV:  14    -0.425898902577E+03   -0.15511E-06   -0.71617E-08  2512   0.140E-03
   1 F= -.42589890E+03 E0= -.42589890E+03  d E =-.539850E-14
  in kB      -0.57459     5.87407     0.76995     0.25881    -0.24588    -0.12041
  largest force 14.2 meV/Å
point 7
DAV:  14    -0.425898853172E+03   -0.13008E-06   -0.34166E-08  2480   0.107E-03
   1 F= -.42589885E+03 E0= -.42589885E+03  d E =-.454235E-14
  in kB      -0.73468     5.44807     0.49467     0.33747    -0.20716    -0.06435
  largest force 16.0 meV/Å
point 8
DAV:  14    -0.425898786699E+03   -0.10834E-07   -0.31169E-08  2440   0.106E-03
   1 F= -.42589879E+03 E0= -.42589879E+03  d E =-.128099E-13
  in kB      -0.72532     5.50383     0.46868     0.41149    -0.14165    -0.19740
  largest force 14.9 meV/Å
point 9
DAV:  14    -0.425898971926E+03   -0.19678E-07   -0.38794E-08  2448   0.122E-03
   1 F= -.42589897E+03 E0= -.42589897E+03  d E =-.117426E-13
  in kB      -0.61313     5.80665     0.70218     0.22940    -0.27805    -0.07135
  largest force 14.3 meV/Å
point 10
DAV:  14    -0.425899020277E+03   -0.40822E-07   -0.16540E-08  2392   0.769E-04
   1 F= -.42589902E+03 E0= -.42589902E+03  d E =-.467476E-14
  in kB      -0.67730     5.73943     0.67735     0.36123    -0.26889    -0.11609
  largest force 8.9 meV/Å
point 11
DAV:  14    -0.425899020478E+03   -0.13103E-06   -0.18691E-08  2424   0.880E-04
   1 F= -.42589902E+03 E0= -.42589902E+03  d E =-.170014E-13
  in kB      -0.74275     5.57679     0.43798     0.35223    -0.12773    -0.13611
  largest force 14.5 meV/Å
point 12
DAV:  14    -0.425899255681E+03    0.56483E-07   -0.11864E-08  2248   0.611E-04
   1 F= -.42589926E+03 E0= -.42589926E+03  d E =-.906739E-14
  in kB      -0.68781     5.63652     0.60725     0.28490    -0.24007    -0.11485
  largest force 9.2 meV/Å
point 13
DAV:  14    -0.425899007409E+03   -0.13788E-07   -0.14952E-08  2360   0.709E-04
   1 F= -.42589901E+03 E0= -.42589901E+03  d E =-.200499E-13
  in kB      -0.64000     5.82852     0.59331     0.36928    -0.26675    -0.08360
  largest force 13.4 meV/Å
point 14
DAV:  14    -0.425899283531E+03   -0.62169E-07   -0.12732E-08  2304   0.761E-04
   1 F= -.42589928E+03 E0= -.42589928E+03  d E =-.111463E-13
  in kB      -0.69571     5.69440     0.59297     0.31565    -0.21325    -0.11596
  largest force 4.0 meV/Å
point 15
DAV:  14    -0.425899283635E+03   -0.43765E-08   -0.71751E-11  2240   0.429E-05
   1 F= -.42589928E+03 E0= -.42589928E+03  d E =-.114520E-13
  in kB      -0.69547     5.69432     0.59317     0.31555    -0.21320    -0.11612
  largest force 4.0 meV/Å
```

The last point's cell, positions and forces are:

```
  volume of cell :      561.28
      direct lattice vectors                 reciprocal lattice vectors
     6.152291800  0.001734100  0.004235800     0.162556766 -0.000328358 -0.022684387
     0.016544300  8.195405300 -0.000072200    -0.000026255  0.122019540 -0.011818975
     1.555765100  1.078694800 11.133029500    -0.000061848  0.000000916  0.089831365

 POSITION                                       TOTAL-FORCE (eV/Angst)
 -----------------------------------------------------------------------------------
      2.28986      6.21360      9.08853         0.000064      0.000624     -0.000491
      2.27952      7.17053      2.04232        -0.001279      0.000712      0.000154
      6.93771      8.26029     10.70226         0.000411     -0.002112     -0.000738
      4.46928      6.68164      5.57999        -0.002014     -0.001451     -0.002694
      0.78689      1.01554      0.43493        -0.000411      0.002112      0.000738
      2.37276      2.10814      9.18771         0.000272      0.000294      0.000102
      5.35184      7.16769      1.94948        -0.000272     -0.000294     -0.000102
      1.40216      6.69289      5.55560        -0.000977      0.000436      0.003892
      5.44508      2.10531      9.09487         0.001279     -0.000712     -0.000154
      5.43474      3.06224      2.04866        -0.000064     -0.000624      0.000491
      3.88846      4.16425     10.70490        -0.000100     -0.000072     -0.000091
      6.32244      2.58294      5.58159         0.000977     -0.000436     -0.003892
      3.83614      5.11159      0.43230         0.000100      0.000072      0.000091
      5.36750      6.18812      9.19338        -0.000309      0.000265      0.000539
      2.35711      3.08772      1.94382         0.000309     -0.000265     -0.000539
      3.25532      2.59420      5.55721         0.002014      0.001451      0.002694
      2.85413      4.85443      3.73721        -0.000110     -0.000013     -0.000713
      5.93739      8.49468      7.39706        -0.000298     -0.000250      0.000552
      1.78721      0.78116      3.74013         0.000298      0.000250     -0.000552
      2.87171      8.52975      7.39704        -0.000093     -0.000608      0.000120
      4.85289      0.74609      3.74016         0.000093      0.000608     -0.000120
      1.79118      4.41088      7.39199        -0.000470     -0.000192      0.000196
      5.93342      4.86495      3.74520         0.000470      0.000192     -0.000196
      4.87047      4.42141      7.39998         0.000110      0.000013      0.000713
      2.94019      5.61642      4.72196         0.000002      0.000442     -0.000240
      3.82139      7.25634      0.82412         0.000019      0.000179     -0.000124
      2.94040      7.75946      6.41835         0.000270      0.000966     -0.000837
      3.83417      6.28702     10.31830        -0.000201      0.000425      0.000575
      2.40040      8.13419      8.49581        -0.000442     -0.000509      0.000692
      4.48140      7.76319      3.82840        -0.000343      0.000074     -0.000976
      1.42574      5.59772      7.29542         0.001335      0.000198     -0.000026
      2.36404      5.25842      2.65318         0.000400     -0.001048     -0.000352
      1.70217      1.54257      4.72401         0.001147      0.000723      0.000827
      0.77792      7.09116      0.81734         0.000019     -0.000055     -0.000932
      6.02244      7.73327      6.41318        -0.001147     -0.000723     -0.000827
      3.90321      2.01950     10.31308        -0.000019     -0.000179      0.000124
      5.46405      8.09118      8.48681         0.000116      0.000494      0.000101
      1.42872      7.79070      3.82435        -0.001193     -0.000661      0.000453
      3.24320      1.51265      7.30879         0.000343     -0.000074      0.000976
      2.26056      1.18465      2.65038        -0.000116     -0.000494     -0.000101
      4.78420      1.51638      4.71885        -0.000270     -0.000966      0.000837
      0.78065      3.16201      0.82004         0.000019      0.000252     -0.000027
      4.78441      3.65942      6.41524        -0.000002     -0.000442      0.000240
      6.94669      2.18467     10.31986        -0.000019      0.000055      0.000932
      5.36057      4.01741      8.48401        -0.000400      0.001048      0.000352
      3.24328      3.67481      3.81144        -0.000519      0.000334      0.000700
      6.29588      1.48514      7.31285         0.001193      0.000661     -0.000453
      5.32420      1.14164      2.64138         0.000442      0.000509     -0.000692
      6.02006      5.63742      4.71903         0.000515     -0.000438      0.000368
      3.89043      2.98882      0.81890         0.000201     -0.000425     -0.000575
      1.70454      3.63842      6.41816        -0.000515      0.000438     -0.000368
      6.94395      6.11383     10.31716        -0.000019     -0.000252      0.000027
      2.25853      4.01637      8.49162        -0.000456     -0.000296      0.000342
      6.29886      3.67812      3.84177        -0.001335     -0.000198      0.000026
      4.48132      5.60103      7.32576         0.000519     -0.000334     -0.000700
      5.46607      5.25946      2.64557         0.000456      0.000296     -0.000342
      3.86081      8.25324     10.65710         0.000085      0.000032      0.000006
      0.75592      5.12531      0.47960        -0.000003     -0.000116     -0.000056
      6.96868      4.15052     10.65760         0.000003      0.000116      0.000056
      3.86379      1.02259      0.48010        -0.000085     -0.000032     -0.000006
 -----------------------------------------------------------------------------------
    total drift:                               -0.000000      0.000000     -0.000000
```

Strain 3 is ε₃ = 1%.

```
point 1
DAV:  13    -0.425864503255E+03   -0.66054E-06   -0.16217E-07  2784   0.271E-03
   1 F= -.42586450E+03 E0= -.42586450E+03  d E =-.351309E-45
  in kB      -8.32153   -14.96686   -35.33136    -0.07230    -2.66794    -0.10758
  largest force 540.0 meV/Å
point 2
DAV:   9    -0.425897859509E+03    0.93623E-07   -0.54550E-06  3496   0.184E-02
   1 F= -.42589786E+03 E0= -.42589786E+03  d E =-.837895E-17
  in kB      -5.50538   -10.13450   -11.15422    -0.22062    -0.98037    -0.26585
  largest force 105.6 meV/Å
point 3
DAV:  13    -0.425855806389E+03    0.25935E-06   -0.25287E-06  2944   0.841E-03
   1 F= -.42585581E+03 E0= -.42585581E+03  d E =-.214957E-46
  in kB      -3.72340    -3.05116    -2.80936     0.02864     0.27968     1.64165
  largest force 297.8 meV/Å
point 4
DAV:  13    -0.425904313179E+03    0.75914E-07   -0.10213E-06  2768   0.554E-03
   1 F= -.42590431E+03 E0= -.42590431E+03  d E =-.109439E-46
  in kB      -5.48097    -7.37190   -12.19813     0.03297    -0.83002    -0.20873
  largest force 51.5 meV/Å
point 5
DAV:  14    -0.425903097833E+03    0.99091E-07   -0.12230E-07  2504   0.212E-03
   1 F= -.42590310E+03 E0= -.42590310E+03  d E =-.672265E-11
  in kB      -5.62994    -9.74180   -13.30239     0.08775    -0.75112     0.08576
  largest force 67.2 meV/Å
point 6
DAV:  14    -0.425905683499E+03   -0.20492E-06   -0.93808E-08  2504   0.212E-03
   1 F= -.42590568E+03 E0= -.42590568E+03  d E =-.252474E-42
  in kB      -5.64209    -8.19711   -12.52005    -0.00679    -0.67984    -0.02684
  largest force 12.4 meV/Å
point 7
DAV:  14    -0.425906031104E+03   -0.40785E-07   -0.23473E-08  2256   0.859E-04
   1 F= -.42590603E+03 E0= -.42590603E+03  d E =-.487586E-41
  in kB      -5.67487    -8.94353   -12.49690    -0.03837    -0.78400    -0.06124
  largest force 15.3 meV/Å
point 8
DAV:  14    -0.425906051910E+03   -0.36707E-07   -0.10188E-08  2240   0.550E-04
   1 F= -.42590605E+03 E0= -.42590605E+03  d E =-.417332E-41
  in kB      -5.66329    -8.58190   -12.44350     0.00701    -0.74034    -0.06991
  largest force 2.3 meV/Å
point 9
DAV:  14    -0.425906051741E+03    0.55115E-08   -0.44754E-11  2240   0.376E-05
   1 F= -.42590605E+03 E0= -.42590605E+03  d E =-.604810E-41
  in kB      -5.66349    -8.58185   -12.44360     0.00706    -0.74054    -0.06980
  largest force 2.3 meV/Å
```

The last point's cell, positions and forces are:

```
  volume of cell :      572.62
      direct lattice vectors                 reciprocal lattice vectors
     6.152291800  0.001751600  0.004278200     0.162556766 -0.000325074 -0.022459789
     0.016544300  8.278187200 -0.000072900    -0.000026255  0.120799344 -0.011701955
     1.555765100  1.089590700 11.244359800    -0.000061849  0.000000907  0.088941945

 POSITION                                       TOTAL-FORCE (eV/Angst)
 -----------------------------------------------------------------------------------
      2.28855      6.27748      9.17985         0.000977      0.000013      0.000210
      2.27724      7.24138      2.06311         0.000488     -0.000387      0.000165
      6.93743      8.34463     10.82570         0.001486     -0.000888     -0.000718
      4.47876      6.75120      5.63280        -0.000797      0.001694      0.001300
      0.78717      1.02490      0.42286        -0.001486      0.000888      0.000718
      2.37276      2.12634      9.27542         0.000095     -0.000957      0.000301
      5.35185      7.24319      1.97314        -0.000095      0.000957     -0.000301
      1.40897      6.75809      5.61215         0.000253     -0.001476     -0.000220
      5.44736      2.12814      9.18546        -0.000488      0.000387     -0.000165
      5.43606      3.09205      2.06872        -0.000977     -0.000013     -0.000210
      3.88843      4.20730     10.82492         0.000509     -0.000888     -0.000957
      6.31563      2.61144      5.63641        -0.000253      0.001476      0.000220
      3.83617      5.16222      0.42364        -0.000509      0.000888      0.000957
      5.36947      6.25370      9.28408        -0.000190     -0.000182     -0.000385
      2.35513      3.11583      1.96449         0.000190      0.000182      0.000385
      3.24585      2.61833      5.61577         0.000797     -0.001694     -0.001300
      2.85033      4.91198      3.77638         0.000119     -0.000046      0.000243
      5.93469      8.57395      7.46822         0.000123     -0.000135      0.000195
      1.78991      0.79558      3.78034        -0.000123      0.000135     -0.000195
      2.86556      8.60480      7.46876        -0.000063     -0.000066     -0.000013
      4.85904      0.76473      3.77980         0.000063      0.000066      0.000013
      1.79714      4.44696      7.46530        -0.000054      0.000111     -0.000084
      5.92746      4.92257      3.78326         0.000054     -0.000111      0.000084
      4.87427      4.45755      7.47218        -0.000119      0.000046     -0.000243
      2.94570      5.67452      4.76137         0.000215     -0.000032      0.000112
      3.82461      7.34593      0.83131         0.000009     -0.000116     -0.000064
      2.94615      7.83306      6.49064         0.000045      0.000326      0.000161
      3.83817      6.36494     10.42455         0.000185     -0.000102      0.000075
      2.39582      8.20494      8.56674         0.000059      0.000006      0.000200
      4.50115      7.85949      3.86936         0.000260     -0.000159      0.000240
      1.44485      5.63855      7.36789        -0.000045      0.000209      0.000195
      2.37092      5.32343      2.68993        -0.000115      0.000254     -0.000369
      1.69706      1.55634      4.76565        -0.000140     -0.000033     -0.000127
      0.77571      7.14923      0.82236         0.000068      0.000173      0.000111
      6.02754      7.81319      6.48292         0.000140      0.000033      0.000127
      3.90000      2.02360     10.41726        -0.000009      0.000116      0.000064
      5.47085      8.16295      8.55950         0.000055     -0.000175      0.000061
      1.44832      7.88196      3.86581         0.000168     -0.000306     -0.000046
      3.22345      1.51004      7.37920        -0.000260      0.000159     -0.000240
      2.25375      1.20658      2.68906        -0.000055      0.000175     -0.000061
      4.77845      1.53647      4.75793        -0.000045     -0.000326     -0.000161
      0.78235      3.20944      0.82528         0.000012     -0.000301      0.000117
      4.77890      3.69501      6.48719        -0.000215      0.000032     -0.000112
      6.94890      2.22030     10.42621        -0.000068     -0.000173     -0.000111
      5.35368      4.04610      8.55864         0.000115     -0.000254      0.000369
      3.21957      3.72553      3.85383         0.000263     -0.000277     -0.000196
      6.27628      1.48757      7.38276        -0.000168      0.000306      0.000046
      5.32879      1.16459      2.68182        -0.000059     -0.000006     -0.000200
      6.02542      5.69568      4.75731        -0.000128      0.000113      0.000065
      3.88643      3.00459      0.82402        -0.000185      0.000102     -0.000075
      1.69918      3.67385      6.49125         0.000128     -0.000113     -0.000065
      6.94225      6.16009     10.42328        -0.000012      0.000301     -0.000117
      2.26236      4.04712      8.56386         0.000019     -0.000066      0.000153
      6.27975      3.73098      3.88068         0.000045     -0.000209     -0.000195
      4.50503      5.64400      7.39474        -0.000263      0.000277      0.000196
      5.46224      5.32241      2.68470        -0.000019      0.000066     -0.000153
      3.86248      8.33602     10.77753        -0.000025      0.000087     -0.000038
      0.75674      5.17758      0.47096         0.000023     -0.000060      0.000046
      6.96786      4.19195     10.77760        -0.000023      0.000060     -0.000046
      3.86212      1.03351      0.47104         0.000025     -0.000087      0.000038
 -----------------------------------------------------------------------------------
    total drift:                               -0.000000     -0.000000     -0.000000
```

Strain 3 reversed is ε₃ = −1%.

```
point 1
DAV:  11    -0.425858773811E+03   -0.59345E-06   -0.65261E-07  3104   0.578E-03
   1 F= -.42585877E+03 E0= -.42585877E+03  d E =-.781224E-41
  in kB       0.39302     7.05646    29.17759     0.01409     2.94215     0.02708
  largest force 584.0 meV/Å
point 2
DAV:   9    -0.425891128154E+03   -0.13852E-05   -0.12021E-05  4392   0.160E-02
   1 F= -.42589113E+03 E0= -.42589113E+03  d E =-.302970E-48
  in kB      -2.07660     1.49669     4.22097    -0.06531     0.54082     0.26348
  largest force 115.8 meV/Å
point 3
DAV:  11    -0.425836727076E+03    0.74667E-06   -0.75490E-06  3576   0.129E-02
   1 F= -.42583673E+03 E0= -.42583673E+03  d E =-.334891E-48
  in kB      -4.68616    -8.69305    -7.62352    -0.65640     1.05903    -0.60009
  largest force 359.2 meV/Å
point 4
DAV:  11    -0.425899411192E+03    0.90566E-06   -0.27689E-06  3000   0.983E-03
   1 F= -.42589941E+03 E0= -.42589941E+03  d E =-.477390E-50
  in kB      -2.38523     1.54729     4.79217    -0.03739     0.42002     0.11466
  largest force 40.7 meV/Å
point 5
DAV:  14    -0.425895983278E+03   -0.88152E-07   -0.31265E-08  2504   0.895E-04
   1 F= -.42589598E+03 E0= -.42589598E+03  d E =-.755866E-11
  in kB      -2.35467     0.39181     4.89704    -0.23594     0.75565     0.04646
  largest force 50.8 meV/Å
point 6
DAV:  14    -0.425901018094E+03   -0.64956E-07   -0.32502E-08  2504   0.126E-03
   1 F= -.42590102E+03 E0= -.42590102E+03  d E =-.141031E-47
  in kB      -2.34867     0.79416     4.77590    -0.08143     0.63305    -0.05862
  largest force 15.2 meV/Å
point 7
DAV:  14    -0.425900590193E+03   -0.13166E-07   -0.29715E-08  2480   0.971E-04
   1 F= -.42590059E+03 E0= -.42590059E+03  d E =-.147498E-47
  in kB      -2.47211     0.25562     4.45931    -0.12602     0.71121     0.27833
  largest force 22.9 meV/Å
point 8
DAV:  14    -0.425901195457E+03   -0.89312E-08   -0.19693E-08  2432   0.810E-04
   1 F= -.42590120E+03 E0= -.42590120E+03  d E =-.715664E-48
  in kB      -2.45246     0.49927     4.53007    -0.09681     0.68767     0.03652
  largest force 7.2 meV/Å
point 9
DAV:  14    -0.425901011014E+03   -0.76619E-07   -0.14611E-08  2288   0.771E-04
   1 F= -.42590101E+03 E0= -.42590101E+03  d E =-.310184E-47
  in kB      -2.48887     0.37313     4.44535    -0.07990     0.71581     0.19925
  largest force 9.7 meV/Å
point 10
DAV:  14    -0.425901212041E+03    0.36416E-08   -0.11558E-08  2264   0.542E-04
   1 F= -.42590121E+03 E0= -.42590121E+03  d E =-.104561E-47
  in kB      -2.44869     0.54255     4.56244    -0.09023     0.69890     0.04352
  largest force 3.7 meV/Å
point 11
DAV:  14    -0.425901212106E+03   -0.67303E-09   -0.89336E-11  2240   0.462E-05
   1 F= -.42590121E+03 E0= -.42590121E+03  d E =-.107219E-47
  in kB      -2.44910     0.54253     4.56215    -0.09032     0.69888     0.04345
  largest force 3.7 meV/Å
```

The last point's cell, positions and forces are:

```
  volume of cell :      561.28
      direct lattice vectors                 reciprocal lattice vectors
     6.152291800  0.001751600  0.004193400     0.162556765 -0.000325074 -0.022913522
     0.016544300  8.278187200 -0.000071500    -0.000026255  0.120799344 -0.011938358
     1.555765100  1.089590700 11.021699200    -0.000061848  0.000000907  0.090738752

 POSITION                                       TOTAL-FORCE (eV/Angst)
 -----------------------------------------------------------------------------------
      2.29092      6.28246      8.99266        -0.000860     -0.000656      0.000478
      2.28034      7.23192      2.01980        -0.000389     -0.000315      0.000589
      6.93744      8.34771     10.58852         0.000464      0.000045     -0.000161
      4.48527      6.75019      5.52104         0.000342     -0.000301     -0.000277
      0.78717      1.02182      0.43730        -0.000464     -0.000045      0.000161
      2.37131      2.14453      9.09424        -0.000229      0.000298     -0.000162
      5.35329      7.22500      1.93158         0.000229     -0.000298      0.000162
      1.41999      6.76028      5.50105        -0.000639     -0.000868     -0.001590
      5.44426      2.13761      9.00602         0.000389      0.000315     -0.000589
      5.43368      3.08707      2.03316         0.000860      0.000656     -0.000478
      3.89021      4.20950     10.59123        -0.000131     -0.000246     -0.000332
      6.30462      2.60925      5.52478         0.000639      0.000868      0.001590
      3.83439      5.16003      0.43459         0.000131      0.000246      0.000332
      5.37291      6.25874      9.09968         0.000376      0.001019      0.001307
      2.35169      3.11079      1.92614        -0.000376     -0.001019     -0.001307
      3.23934      2.61934      5.50479        -0.000342      0.000301      0.000277
      2.84583      4.90481      3.69612        -0.000607      0.000245      0.000187
      5.93078      8.58026      7.32677        -0.000446     -0.000312     -0.000210
      1.79382      0.78927      3.69905         0.000446      0.000312      0.000210
      2.86236      8.61427      7.32662         0.000020      0.000558      0.000162
      4.86224      0.75526      3.69920        -0.000020     -0.000558     -0.000162
      1.79989      4.45549      7.31849        -0.001183      0.000709     -0.000209
      5.92471      4.91404      3.70733         0.001183     -0.000709      0.000209
      4.87877      4.46472      7.32970         0.000607     -0.000245     -0.000187
      2.95916      5.67075      4.67524        -0.000403      0.000625     -0.000513
      3.82323      7.33790      0.81563        -0.000024     -0.000197     -0.003535
      2.95847      7.84097      6.35232        -0.000158     -0.000739     -0.000237
      3.83750      6.35948     10.21412        -0.000090     -0.000022     -0.000113
      2.39177      8.21091      8.42272        -0.000789      0.000502      0.000102
      4.51828      7.84631      3.78820         0.000139      0.000656      0.000583
      1.45702      5.64886      7.21808         0.000115     -0.000374      0.000912
      2.35769      5.31642      2.61412         0.001002     -0.000932     -0.001090
      1.68452      1.55434      4.67781        -0.000200      0.000090      0.000708
      0.77596      7.15235      0.80682         0.000287     -0.000790     -0.000174
      6.04008      7.81519      6.34801         0.000200     -0.000090     -0.000708
      3.90137      2.03163     10.21019         0.000024      0.000197      0.003535
      5.45922      8.17028      8.41489         0.000470      0.000179      0.002448
      1.46082      7.87389      3.78595         0.000414      0.000177      0.000839
      3.20632      1.52322      7.23762        -0.000139     -0.000656     -0.000583
      2.26538      1.19925      2.61093        -0.000470     -0.000179     -0.002448
      4.76613      1.52856      4.67350         0.000158      0.000739      0.000237
      0.78190      3.20405      0.81220         0.000459      0.000144      0.003628
      4.76544      3.69878      6.35058         0.000403     -0.000625      0.000513
      6.94864      2.21718     10.21900        -0.000287      0.000790      0.000174
      5.36691      4.05311      8.41170        -0.001002      0.000932      0.001090
      3.20558      3.71605      3.77300         0.000069     -0.000341      0.001033
      6.26378      1.49564      7.23987        -0.000414     -0.000177     -0.000839
      5.33283      1.15862      2.60310         0.000789     -0.000502     -0.000102
      6.03711      5.69205      4.67402        -0.001147      0.000086     -0.000993
      3.88710      3.01005      0.81171         0.000090      0.000022      0.000113
      1.68749      3.67748      6.35180         0.001147     -0.000086      0.000993
      6.94270      6.16548     10.21362        -0.000459     -0.000144     -0.003628
      2.26980      4.05871      8.41628        -0.000364      0.000005     -0.002585
      6.26759      3.72067      3.80774        -0.000115      0.000374     -0.000912
      4.51902      5.65347      7.25282        -0.000069      0.000341     -0.001033
      5.45480      5.31082      2.60954         0.000364     -0.000005      0.002585
      3.86137      8.33750     10.53825        -0.000228      0.000055      0.000197
      0.75718      5.17600      0.48113        -0.000379     -0.000064      0.000513
      6.96742      4.19353     10.54469         0.000379      0.000064     -0.000513
      3.86323      1.03203      0.48757         0.000228     -0.000055     -0.000197
 -----------------------------------------------------------------------------------
    total drift:                                0.000000     -0.000000      0.000000
```

Strain 4 is ε₄ = 1.5%.

```
point 1
DAV:  12    -0.425858691825E+03   -0.28136E-05   -0.25335E-07  2896   0.320E-03
   1 F= -.42585869E+03 E0= -.42585869E+03  d E =-.339864E-24
  in kB      -1.56202    -6.60356    -8.06540    -0.05218   -22.62523    -0.15443
  largest force 497.6 meV/Å
point 2
DAV:   8    -0.425892290852E+03   -0.46512E-06   -0.19988E-05  4920   0.298E-02
   1 F= -.42589229E+03 E0= -.42589229E+03  d E =-.560830E-14
  in kB      -3.60495    -4.58085    -5.25204    -0.09365    -8.39371    -0.22885
  largest force 61.3 meV/Å
point 3
DAV:  11    -0.425872281418E+03    0.23683E-05   -0.10950E-06  2816   0.731E-03
   1 F= -.42587228E+03 E0= -.42587228E+03  d E =-.740055E-12
  in kB      -4.29753    -0.68024    -4.76933    -0.05694    -5.56856    -0.28082
  largest force 145.4 meV/Å
point 4
DAV:   9    -0.425895546784E+03   -0.12739E-05   -0.10141E-05  3912   0.181E-02
   1 F= -.42589555E+03 E0= -.42589555E+03  d E =-.676109E-11
  in kB      -3.73950    -3.26611    -4.56818    -0.02982    -8.76459     0.11402
  largest force 35.4 meV/Å
point 5
DAV:  14    -0.425894680749E+03   -0.58859E-07   -0.74505E-08  2480   0.182E-03
   1 F= -.42589468E+03 E0= -.42589468E+03  d E =-.117154E-48
  in kB      -3.73588    -3.24860    -4.99088    -0.04926    -8.82297    -0.49447
  largest force 21.8 meV/Å
point 6
DAV:  14    -0.425896066457E+03   -0.36140E-07   -0.54352E-08  2480   0.153E-03
   1 F= -.42589607E+03 E0= -.42589607E+03  d E =-.250922E-46
  in kB      -3.81460    -3.69675    -5.17125    -0.01524    -8.73318    -0.17674
  largest force 12.3 meV/Å
point 7
DAV:  14    -0.425896138799E+03   -0.29653E-07   -0.12530E-08  2328   0.671E-04
   1 F= -.42589614E+03 E0= -.42589614E+03  d E =-.373049E-46
  in kB      -3.85155    -4.04002    -5.19086    -0.00575    -8.63149    -0.25494
  largest force 16.4 meV/Å
point 8
DAV:  14    -0.425896244551E+03    0.49877E-08   -0.89477E-09  2240   0.468E-04
   1 F= -.42589624E+03 E0= -.42589624E+03  d E =-.408049E-46
  in kB      -3.85614    -3.69320    -5.09681    -0.00529    -8.65030    -0.12473
  largest force 6.9 meV/Å
point 9
DAV:  14    -0.425896211628E+03    0.67776E-08   -0.10122E-08  2264   0.507E-04
   1 F= -.42589621E+03 E0= -.42589621E+03  d E =-.397742E-45
  in kB      -3.82213    -3.65625    -5.10465    -0.01086    -8.67662    -0.17280
  largest force 5.0 meV/Å
point 10
DAV:  14    -0.425896211539E+03    0.35980E-08   -0.74107E-11  2240   0.362E-05
   1 F= -.42589621E+03 E0= -.42589621E+03  d E =-.544322E-45
  in kB      -3.82198    -3.65592    -5.10449    -0.01088    -8.67677    -0.17285
  largest force 5.0 meV/Å
```

The last point's cell, positions and forces are:

```
  volume of cell :      566.92
      direct lattice vectors                 reciprocal lattice vectors
     6.152291800  0.001783400  0.004248900     0.162556765 -0.000154950 -0.022683224
     0.016544300  8.278186700  0.062014200    -0.000026256  0.120894786 -0.012725685
     1.555765100  1.173088400 11.141201400    -0.000061848 -0.000672866  0.089836411

 POSITION                                       TOTAL-FORCE (eV/Angst)
 -----------------------------------------------------------------------------------
      2.28855      6.35161      9.12873         0.001867     -0.000887     -0.001338
      2.27511      7.25036      2.10018         0.003314      0.001109      0.000176
      6.93691      8.43382     10.77146         0.000063     -0.000293     -0.000426
      4.47851      6.79344      5.63175         0.001029      0.004079     -0.002714
      0.78769      1.01924      0.43600        -0.000063      0.000293      0.000426
      2.37237      2.20573      9.19752         0.000536      0.000541     -0.000176
      5.35223      7.24733      2.00994        -0.000536     -0.000541      0.000176
      1.40941      6.79915      5.60553         0.000183     -0.000830      0.002020
      5.44949      2.20270      9.10729        -0.003314     -0.001109     -0.000176
      5.43605      3.10145      2.07873        -0.001867      0.000887      0.001338
      3.88563      4.29654     10.74073        -0.000174      0.000302     -0.000714
      6.31519      2.65391      5.60194        -0.000183      0.000830     -0.002020
      3.83897      5.15652      0.46673         0.000174     -0.000302      0.000714
      5.36509      6.32767      9.23685         0.000054      0.000073      0.000176
      2.35951      3.12538      1.97061        -0.000054     -0.000073     -0.000176
      3.24609      2.65962      5.57571        -0.001029     -0.004079      0.002714
      2.84645      4.93570      3.77455        -0.000857      0.000388     -0.000970
      5.92959      8.63283      7.46106        -0.000067      0.000134     -0.000258
      1.79501      0.82023      3.74640         0.000067     -0.000134      0.000258
      2.86105      8.66740      7.45897         0.000227      0.001122      0.000457
      4.86356      0.78566      3.74849        -0.000227     -0.001122     -0.000457
      1.80082      4.50781      7.42351        -0.000224      0.000286      0.000749
      5.92378      4.94525      3.78395         0.000224     -0.000286     -0.000749
      4.87815      4.51736      7.43291         0.000857     -0.000388      0.000970
      2.94998      5.70111      4.75527         0.000216      0.000796      0.001176
      3.82382      7.34361      0.88290         0.000031     -0.000304     -0.000662
      2.94942      7.89203      6.48528         0.000080     -0.000981     -0.000561
      3.83736      6.44476     10.36924        -0.000086      0.000420      0.000564
      2.38547      8.27195      8.55557        -0.003537     -0.000765     -0.000002
      4.50619      7.88018      3.89961        -0.002476     -0.000085     -0.000560
      1.44883      5.69946      7.32629        -0.002553      0.000439      0.000291
      2.35413      5.34155      2.69245         0.001113      0.000710     -0.000415
      1.69273      1.58504      4.72640        -0.000387     -0.001295      0.000899
      0.77568      7.15204      0.86682         0.000224     -0.000057      0.000217
      6.03187      7.86802      6.48107         0.000387      0.001295     -0.000899
      3.90078      2.10945     10.32456        -0.000031      0.000304      0.000662
      5.45368      8.22762      8.54898        -0.000161     -0.002536      0.000266
      1.45016      7.90738      3.89216        -0.000402     -0.001300     -0.000908
      3.21841      1.57288      7.30785         0.002476      0.000085      0.000560
      2.27092      1.22544      2.65849         0.000161      0.002536     -0.000266
      4.77518      1.56103      4.72218        -0.000080      0.000981      0.000561
      0.78216      3.20814      0.84731         0.000042     -0.000305      0.000799
      4.77462      3.75195      6.45220        -0.000216     -0.000796     -0.001176
      6.94893      2.30102     10.34064        -0.000224      0.000057     -0.000217
      5.37047      4.11150      8.51501        -0.001113     -0.000710      0.000415
      3.22128      3.75044      3.84842        -0.000589     -0.002550      0.001366
      6.27444      1.54568      7.31530         0.000402      0.001300      0.000908
      5.33913      1.18111      2.65189         0.003537      0.000765      0.000002
      6.02895      5.72202      4.75308         0.000155      0.001552      0.000135
      3.88724      3.00830      0.83823         0.000086     -0.000420     -0.000564
      1.69565      3.73104      6.45439        -0.000155     -0.001552     -0.000135
      6.94244      6.24491     10.36015        -0.000042      0.000305     -0.000799
      2.27193      4.11324      8.52129         0.003095      0.000422     -0.001292
      6.27577      3.75360      3.88117         0.002553     -0.000439     -0.000291
      4.50332      5.70262      7.35904         0.000589      0.002550     -0.001366
      5.45267      5.33982      2.68618        -0.003095     -0.000422      0.001292
      3.86546      8.41770     10.72230        -0.000058      0.000161     -0.000123
      0.75358      5.17917      0.51425        -0.000087     -0.000033      0.000040
      6.97102      4.27389     10.69321         0.000087      0.000033     -0.000040
      3.85914      1.03536      0.48517         0.000058     -0.000161      0.000123
 -----------------------------------------------------------------------------------
    total drift:                               -0.000000      0.000000     -0.000000
```

Strain 4 reversed is ε₄ = −1.5%.

```
point 1
DAV:  13    -0.425857440882E+03   -0.38077E-06   -0.17826E-07  2784   0.288E-03
   1 F= -.42585744E+03 E0= -.42585744E+03  d E =-.147547E-15
  in kB      -6.48416    -0.94820     0.35434    -0.02620    22.92941     0.06281
  largest force 532.1 meV/Å
point 2
DAV:   9    -0.425892969112E+03    0.53683E-06   -0.17317E-06  2928   0.672E-03
   1 F= -.42589297E+03 E0= -.42589297E+03  d E =-.578211E-17
  in kB      -4.39864    -4.35124    -1.79314    -0.09414     8.99559     0.07570
  largest force 90.3 meV/Å
point 3
DAV:  10    -0.425876895224E+03    0.29764E-05   -0.25146E-06  3344   0.131E-02
   1 F= -.42587690E+03 E0= -.42587690E+03  d E =-.603740E-45
  in kB      -3.38032    -3.25058    -5.31254     0.06078     6.73207    -0.65732
  largest force 135.1 meV/Å
point 4
DAV:   9    -0.425894117797E+03   -0.24606E-05   -0.20591E-05  5384   0.231E-02
   1 F= -.42589412E+03 E0= -.42589412E+03  d E =-.367528E-12
  in kB      -4.07706    -4.26832    -2.48197     0.01232     8.29645    -0.31655
  largest force 28.7 meV/Å
point 5
DAV:  14    -0.425893849024E+03   -0.11967E-06   -0.59090E-08  2488   0.152E-03
   1 F= -.42589385E+03 E0= -.42589385E+03  d E =-.116578E-46
  in kB      -4.12220    -3.91960    -3.44861    -0.14278     8.43908    -0.02364
  largest force 44.2 meV/Å
point 6
DAV:  14    -0.425894912502E+03   -0.73669E-08   -0.41622E-08  2480   0.124E-03
   1 F= -.42589491E+03 E0= -.42589491E+03  d E =-.102210E-46
  in kB      -4.23117    -4.43279    -2.80192    -0.01899     8.65283    -0.20392
  largest force 7.2 meV/Å
point 7
DAV:  14    -0.425894986751E+03    0.79453E-08   -0.17922E-08  2288   0.775E-04
   1 F= -.42589499E+03 E0= -.42589499E+03  d E =-.464475E-45
  in kB      -4.22996    -4.33901    -2.88916    -0.08657     8.57413    -0.09453
  largest force 13.8 meV/Å
point 8
DAV:  14    -0.425895083305E+03    0.88585E-08   -0.96837E-09  2240   0.470E-04
   1 F= -.42589508E+03 E0= -.42589508E+03  d E =-.136486E-44
  in kB      -4.20443    -4.22584    -2.91094    -0.07420     8.46715    -0.18319
  largest force 8.0 meV/Å
point 9
DAV:  14    -0.425895164609E+03   -0.18572E-07   -0.63748E-09  2240   0.492E-04
   1 F= -.42589516E+03 E0= -.42589516E+03  d E =-.233598E-44
  in kB      -4.22199    -4.29125    -2.83007    -0.05883     8.48358    -0.24003
  largest force 7.3 meV/Å
point 10
DAV:  14    -0.425895224421E+03   -0.11045E-07   -0.10339E-08  2240   0.595E-04
   1 F= -.42589522E+03 E0= -.42589522E+03  d E =-.635670E-44
  in kB      -4.22763    -4.31015    -2.81922    -0.02909     8.50955    -0.25608
  largest force 3.3 meV/Å
point 11
DAV:  14    -0.425895224293E+03   -0.11423E-08   -0.30488E-11  2240   0.318E-05
   1 F= -.42589522E+03 E0= -.42589522E+03  d E =-.903495E-44
  in kB      -4.22772    -4.31003    -2.81946    -0.02908     8.50947    -0.25615
  largest force 3.4 meV/Å
```

The last point's cell, positions and forces are:

```
  volume of cell :      566.92
      direct lattice vectors                 reciprocal lattice vectors
     6.152291800  0.001719800  0.004222700     0.162556766 -0.000495235 -0.022688101
     0.016544300  8.278187700 -0.062158600    -0.000026254  0.120717492 -0.010913594
     1.555765100  1.006093000 11.124857600    -0.000061849  0.000674680  0.089836425

 POSITION                                       TOTAL-FORCE (eV/Angst)
 -----------------------------------------------------------------------------------
      2.29103      6.21055      9.04701         0.000254      0.001586      0.001038
      2.28313      7.23404      1.98471        -0.000770      0.001870     -0.002739
      6.93652      8.23948     10.64639         0.000163     -0.000326     -0.000990
      4.48624      6.70611      5.52879         0.000832      0.000103     -0.001193
      0.78808      1.04652      0.42053        -0.000163      0.000326      0.000990
      2.37131      2.05502      9.17156        -0.000412     -0.001925      0.000705
      5.35329      7.23098      1.89536         0.000412      0.001925     -0.000705
      1.41898      6.71699      5.50576         0.000092      0.000210      0.001580
      5.44148      2.05196      9.08222         0.000770     -0.001870      0.002739
      5.43357      3.07545      2.01991        -0.000254     -0.001586     -0.001038
      3.89290      4.12235     10.67369         0.000026      0.000140      0.001391
      6.30562      2.56901      5.56116        -0.000092     -0.000210     -0.001580
      3.83170      5.16365      0.39323        -0.000026     -0.000140     -0.001391
      5.37306      6.18555      9.14792        -0.001841      0.001695      0.000547
      2.35154      3.10045      1.91900         0.001841     -0.001695     -0.000547
      3.23836      2.57989      5.53813        -0.000832     -0.000103      0.001193
      2.85052      4.88349      3.69466        -0.000104      0.000332     -0.000397
      5.93705      8.52067      7.33313        -0.000682     -0.000695      0.000163
      1.78755      0.76533      3.73379         0.000682      0.000695     -0.000163
      2.86789      8.55212      7.33544        -0.000170     -0.000558      0.000750
      4.85671      0.73388      3.73149         0.000170      0.000558     -0.000750
      1.79565      4.39495      7.36205         0.000365      0.000460      0.000152
      5.92895      4.89105      3.70487        -0.000365     -0.000460     -0.000152
      4.87408      4.40251      7.37227         0.000104     -0.000332      0.000397
      2.95579      5.64504      4.67915        -0.000498     -0.000029      0.000002
      3.82394      7.34106      0.76424         0.000291      0.000378     -0.000528
      2.95506      7.78088      6.35790         0.001269      0.000611     -0.000037
      3.83717      6.27927     10.27188         0.000061      0.000359     -0.000082
      2.40380      8.14629      8.43402         0.000299     -0.000742     -0.000776
      4.51208      7.82546      3.76092         0.000525     -0.000231     -0.000841
      1.45462      5.58917      7.26238        -0.000588     -0.000619     -0.000157
      2.37503      5.30198      2.60915         0.000611     -0.000101     -0.000055
      1.68879      1.52865      4.71602        -0.000877     -0.000785     -0.000169
      0.77506      7.14816      0.76501         0.000325      0.000218      0.001140
      6.03581      7.75735      6.35090         0.000877      0.000785      0.000169
      3.90066      1.94495     10.30268        -0.000291     -0.000378      0.000528
      5.47550      8.10853      8.42520         0.000518     -0.000230      0.000015
      1.45506      7.85023      3.76218         0.000628     -0.000218     -0.000080
      3.21253      1.46054      7.30600        -0.000525      0.000231      0.000841
      2.24911      1.17747      2.64172        -0.000518      0.000230     -0.000015
      4.76954      1.50512      4.70902        -0.001269     -0.000611      0.000037
      0.78246      3.20270      0.78863        -0.000005      0.000250      0.000121
      4.76881      3.64096      6.38777         0.000498      0.000029     -0.000002
      6.94954      2.13784     10.30191        -0.000325     -0.000218     -0.001140
      5.34957      3.98402      8.45777        -0.000611      0.000101      0.000055
      3.20524      3.69330      3.77352         0.000199      0.000347     -0.000063
      6.26954      1.43577      7.30475        -0.000628      0.000218      0.000080
      5.32080      1.13971      2.63290        -0.000299      0.000742      0.000776
      6.03343      5.66350      4.67827        -0.000346      0.000769     -0.000330
      3.88743      3.00673      0.79504        -0.000061     -0.000359      0.000082
      1.69118      3.62250      6.38865         0.000346     -0.000769      0.000330
      6.94214      6.08330     10.27829         0.000005     -0.000250     -0.000121
      2.25654      3.99016      8.46068        -0.000373      0.000376     -0.000269
      6.26998      3.69684      3.80454         0.000588      0.000619      0.000157
      4.51937      5.59270      7.29341        -0.000199     -0.000347      0.000063
      5.46806      5.29584      2.60624         0.000373     -0.000376      0.000269
      3.85545      8.25606     10.59811        -0.000119     -0.000138     -0.000383
      0.76064      5.17321      0.44316        -0.000099      0.000012     -0.000171
      6.96396      4.11279     10.62376         0.000099     -0.000012      0.000171
      3.86915      1.02994      0.46881         0.000119      0.000138      0.000383
 -----------------------------------------------------------------------------------
    total drift:                                0.000000      0.000000      0.000000
```

Strain 5 is ε₅ = 1.5%.

```
point 1
DAV:  11    -0.425892050728E+03   -0.28141E-05   -0.67713E-07  3072   0.605E-03
   1 F= -.42589205E+03 E0= -.42589205E+03  d E =-.263723E-16
  in kB      -4.01563    -4.13884    -3.94735     1.96110    -0.12671   -10.02605
  largest force 351.7 meV/Å
point 2
DAV:  11    -0.425901881146E+03    0.19602E-05   -0.29882E-06  3112   0.859E-03
   1 F= -.42590188E+03 E0= -.42590188E+03  d E =-.346679E-16
  in kB      -4.22359    -5.05122    -3.97351     0.81394    -0.19347    -1.13894
  largest force 110.9 meV/Å
point 3
DAV:  10    -0.425884269588E+03    0.25477E-05   -0.73929E-06  3792   0.184E-02
   1 F= -.42588427E+03 E0= -.42588427E+03  d E =-.148830E-42
  in kB      -3.71068    -2.77786    -4.57457    -0.33874     0.08541     1.67516
  largest force 210.5 meV/Å
point 4
DAV:  11    -0.425910463304E+03    0.24483E-05   -0.80603E-06  3928   0.124E-02
   1 F= -.42591046E+03 E0= -.42591046E+03  d E =-.146576E-11
  in kB      -4.08366    -4.02384    -3.62705     0.62445     0.07143    -2.12693
  largest force 33.7 meV/Å
point 5
DAV:  14    -0.425909877357E+03   -0.58939E-07   -0.74586E-08  2504   0.173E-03
   1 F= -.42590988E+03 E0= -.42590988E+03  d E =-.238502E-47
  in kB      -4.11897    -3.78339    -4.39569     0.50082     0.14624    -2.56863
  largest force 51.2 meV/Å
point 6
DAV:  14    -0.425911324965E+03   -0.34936E-07   -0.41647E-08  2504   0.125E-03
   1 F= -.42591132E+03 E0= -.42591132E+03  d E =-.136185E-49
  in kB      -4.08059    -4.16477    -4.02654     0.68768     0.09965    -2.19780
  largest force 7.6 meV/Å
point 7
DAV:  14    -0.425911292753E+03   -0.36347E-07   -0.22653E-08  2280   0.882E-04
   1 F= -.42591129E+03 E0= -.42591129E+03  d E =-.842910E-48
  in kB      -4.10344    -3.95997    -4.19210     0.63104     0.08623    -2.28378
  largest force 8.5 meV/Å
point 8
DAV:  14    -0.425911497926E+03   -0.80967E-07   -0.15071E-08  2240   0.637E-04
   1 F= -.42591150E+03 E0= -.42591150E+03  d E =-.135805E-45
  in kB      -4.11085    -4.17810    -4.19700     0.69364     0.09684    -2.28248
  largest force 7.2 meV/Å
point 9
DAV:  14    -0.425911450377E+03   -0.28413E-08   -0.12046E-08  2240   0.593E-04
   1 F= -.42591145E+03 E0= -.42591145E+03  d E =-.590613E-46
  in kB      -4.08329    -4.02611    -4.09288     0.67030     0.09241    -2.22480
  largest force 8.4 meV/Å
point 10
DAV:  14    -0.425911522606E+03    0.21391E-08   -0.88153E-09  2240   0.523E-04
   1 F= -.42591152E+03 E0= -.42591152E+03  d E =-.851485E-46
  in kB      -4.08960    -4.06279    -4.11859     0.68418     0.09487    -2.24011
  largest force 4.3 meV/Å
point 11
DAV:  14    -0.425911522592E+03   -0.40018E-09   -0.59316E-11  2240   0.350E-05
   1 F= -.42591152E+03 E0= -.42591152E+03  d E =-.132162E-45
  in kB      -4.08959    -4.06287    -4.11865     0.68426     0.09502    -2.23997
  largest force 4.2 meV/Å
```

The last point's cell, positions and forces are:

```
  volume of cell :      566.92
      direct lattice vectors                 reciprocal lattice vectors
     6.152323600  0.001751600  0.050378000     0.162736052 -0.000325075 -0.023904907
     0.016543800  8.278187200  0.000051900     0.000062391  0.120799344 -0.011819443
     1.639262800  1.089590700 11.144697700    -0.000735625  0.000000907  0.089836882

 POSITION                                       TOTAL-FORCE (eV/Angst)
 -----------------------------------------------------------------------------------
      2.38303      6.27385      9.10013         0.001782      0.001129     -0.000580
      2.26448      7.22529      2.05509         0.002044      0.000083      0.000170
      7.02378      8.34686     10.75695         0.000143      0.003927     -0.001564
      4.52225      6.75173      5.61189        -0.000567     -0.001235      0.000878
      0.78435      1.02267      0.43818        -0.000143     -0.003927      0.001564
      2.47026      2.14757      9.20647         0.000758      0.000031     -0.000629
      5.33787      7.22196      1.98866        -0.000758     -0.000031      0.000629
      1.45372      6.76051      5.56471         0.000177      0.000018     -0.000044
      5.54365      2.14424      9.14004        -0.002044     -0.000083     -0.000170
      5.42510      3.09568      2.09500        -0.001782     -0.001129      0.000580
      3.97730      4.20953     10.74001        -0.000515      0.000876      0.000468
      6.35441      2.60902      5.63041        -0.000177     -0.000018      0.000044
      3.83083      5.16000      0.45512         0.000515     -0.000876     -0.000468
      5.45690      6.24724      9.23210         0.001929      0.000649     -0.000910
      2.35123      3.12229      1.96303        -0.001929     -0.000649      0.000910
      3.28588      2.61780      5.58324         0.000567      0.001235     -0.000878
      2.88001      4.90592      3.75893         0.000371      0.000033     -0.000050
      5.98509      8.57321      7.44360         0.000271     -0.000122     -0.000002
      1.82304      0.79632      3.75153        -0.000271      0.000122      0.000002
      2.91665      8.60870      7.42215         0.000395     -0.000294      0.000013
      4.89148      0.76083      3.77298        -0.000395      0.000294     -0.000013
      1.85126      4.45582      7.40350        -0.000044      0.000179     -0.000294
      5.95687      4.91371      3.79163         0.000044     -0.000179      0.000294
      4.92812      4.46361      7.43620        -0.000371     -0.000033      0.000050
      2.99065      5.67565      4.73590         0.000025     -0.000213      0.000098
      3.81845      7.33982      0.85157         0.000192      0.000242     -0.000191
      2.99390      7.84068      6.44115        -0.000315     -0.000064     -0.000406
      3.92309      6.36032     10.34889         0.000204      0.000114      0.000744
      2.46385      8.20120      8.52365         0.001142     -0.000139      0.001061
      4.54543      7.85196      3.86285         0.000426     -0.000529      0.000306
      1.49991      5.64687      7.30462        -0.000127     -0.000151     -0.000106
      2.38261      5.30938      2.67746        -0.000149      0.000201     -0.001135
      1.73339      1.55407      4.73877         0.000271      0.000257      0.000177
      0.77167      7.14881      0.82102        -0.000261      0.000008      0.000202
      6.07474      7.81546      6.45635        -0.000271     -0.000257     -0.000177
      3.98968      2.02971     10.34356        -0.000192     -0.000242      0.000191
      5.53297      8.15643      8.53694         0.000472      0.000258     -0.000040
      1.48846      7.88074      3.83715         0.000053     -0.000419      0.000409
      3.26270      1.51757      7.33228        -0.000426      0.000529     -0.000306
      2.27516      1.21310      2.65819        -0.000472     -0.000258      0.000040
      4.81423      1.52885      4.75398         0.000315      0.000064      0.000406
      0.78101      3.20808      0.82389        -0.000150     -0.000043     -0.000134
      4.81748      3.69388      6.45922        -0.000025      0.000213     -0.000098
      7.03646      2.22072     10.37411         0.000261     -0.000008     -0.000202
      5.42552      4.06015      8.51766         0.000149     -0.000201      0.001135
      3.25142      3.72056      3.83797        -0.000164      0.000006     -0.000059
      6.31968      1.48879      7.35798        -0.000053      0.000419     -0.000409
      5.34428      1.16833      2.67147        -0.001142      0.000139     -0.001061
      6.07085      5.69360      4.75743        -0.000273      0.000007      0.000161
      3.88504      3.00921      0.84624        -0.000204     -0.000114     -0.000744
      1.73728      3.67593      6.43770         0.000273     -0.000007     -0.000161
      7.02712      6.16145     10.37123         0.000150      0.000043      0.000134
      2.33297      4.06260      8.49812        -0.000027      0.000112      0.000652
      6.30822      3.72266      3.89051         0.000127      0.000151      0.000106
      4.55671      5.64897      7.35716         0.000164     -0.000006      0.000059
      5.47516      5.30693      2.69700         0.000027     -0.000112     -0.000652
      3.94994      8.33653     10.68274        -0.000076     -0.000156      0.000096
      0.75081      5.17669      0.47824         0.000030      0.000081      0.000089
      7.05732      4.19284     10.71689        -0.000030     -0.000081     -0.000089
      3.85819      1.03300      0.51239         0.000076      0.000156     -0.000096
 -----------------------------------------------------------------------------------
    total drift:                               -0.000000     -0.000000     -0.000000
```

Strain 5 reversed is ε₅ = −1.5%.

```
point 1
DAV:  13    -0.425892707297E+03   -0.30552E-06   -0.14024E-07  2736   0.259E-03
   1 F= -.42589271E+03 E0= -.42589271E+03  d E =-.181746E-11
  in kB      -3.96758    -4.12447    -3.73246    -2.02696     0.09377     9.95211
  largest force 358.8 meV/Å
point 2
DAV:   9    -0.425907598058E+03   -0.53187E-08   -0.13904E-05  4472   0.162E-02
   1 F= -.42590760E+03 E0= -.42590760E+03  d E =-.214588E-47
  in kB      -4.14757    -4.08426    -4.85960    -0.66188    -0.12907     1.06258
  largest force 78.3 meV/Å
point 3
DAV:  11    -0.425886916694E+03    0.19809E-07   -0.16030E-05  4424   0.123E-02
   1 F= -.42588692E+03 E0= -.42588692E+03  d E =-.413468E-13
  in kB      -4.17434    -5.93941    -2.76628     0.09765     0.49687    -1.18161
  largest force 223.2 meV/Å
point 4
DAV:  11    -0.425912542722E+03    0.92187E-06   -0.38811E-06  3280   0.109E-02
   1 F= -.42591254E+03 E0= -.42591254E+03  d E =-.737347E-47
  in kB      -4.08629    -3.76675    -3.83617    -0.69068    -0.12128     1.72486
  largest force 40.0 meV/Å
point 5
DAV:  14    -0.425912878823E+03   -0.59059E-07   -0.42282E-08  2456   0.137E-03
   1 F= -.42591288E+03 E0= -.42591288E+03  d E =-.147713E-47
  in kB      -4.32788    -4.24114    -3.62298    -0.84006     0.02541     2.09045
  largest force 34.1 meV/Å
point 6
DAV:  14    -0.425913418142E+03   -0.10473E-06   -0.38723E-08  2480   0.106E-03
   1 F= -.42591342E+03 E0= -.42591342E+03  d E =-.344183E-44
  in kB      -4.25038    -4.37123    -4.02434    -0.81137     0.00804     1.83849
  largest force 13.2 meV/Å
point 7
DAV:  14    -0.425912941891E+03   -0.15596E-07   -0.21976E-08  2408   0.768E-04
   1 F= -.42591294E+03 E0= -.42591294E+03  d E =-.241692E-43
  in kB      -4.16111    -3.92567    -4.25626    -0.65492     0.00253     1.80400
  largest force 20.0 meV/Å
point 8
DAV:  14    -0.425913637121E+03   -0.56971E-07   -0.22857E-08  2344   0.853E-04
   1 F= -.42591364E+03 E0= -.42591364E+03  d E =-.914480E-44
  in kB      -4.25478    -4.36534    -3.93891    -0.80128    -0.02215     1.95525
  largest force 5.8 meV/Å
point 9
DAV:  14    -0.425913563920E+03   -0.11678E-08   -0.96489E-09  2240   0.513E-04
   1 F= -.42591356E+03 E0= -.42591356E+03  d E =-.148368E-43
  in kB      -4.25432    -4.16214    -3.98793    -0.72680     0.00761     1.98245
  largest force 8.1 meV/Å
point 10
DAV:  14    -0.425913611042E+03   -0.19572E-08   -0.70487E-09  2240   0.412E-04
   1 F= -.42591361E+03 E0= -.42591361E+03  d E =-.262721E-43
  in kB      -4.25283    -4.24098    -3.97009    -0.74878     0.00625     1.96716
  largest force 1.8 meV/Å
point 11
DAV:  14    -0.425913611029E+03    0.25357E-08   -0.70503E-11  2240   0.362E-05
   1 F= -.42591361E+03 E0= -.42591361E+03  d E =-.335575E-43
  in kB      -4.25298    -4.24118    -3.97030    -0.74882     0.00633     1.96704
  largest force 1.8 meV/Å
```

The last point's cell, positions and forces are:

```
  volume of cell :      566.92
      direct lattice vectors                 reciprocal lattice vectors
     6.152260000  0.001751600 -0.041906400     0.162395768 -0.000325074 -0.021466419
     0.016544800  8.278187200 -0.000196300    -0.000114904  0.120799344 -0.011819836
     1.472267400  1.089590700 11.121361300     0.000611921  0.000000907  0.089835954

 POSITION                                       TOTAL-FORCE (eV/Angst)
 -----------------------------------------------------------------------------------
      2.19721      6.28966      9.07758         0.000894     -0.001256     -0.000292
      2.28002      7.25827      2.02935        -0.000063     -0.000808      0.000336
      6.84686      8.34361     10.65929         0.000115     -0.000146     -0.000311
      4.43895      6.74943      5.54545        -0.000344     -0.000304     -0.000649
      0.79421      1.02592      0.41997        -0.000115      0.000146      0.000311
      2.27757      2.12311      9.16849        -0.000094     -0.000014      0.000043
      5.36350      7.24642      1.91077         0.000094      0.000014     -0.000043
      1.37105      6.75838      5.54782         0.000419     -0.000082      0.001680
      5.36106      2.11126      9.04990         0.000063      0.000808     -0.000336
      5.44386      3.07987      2.00168        -0.000894      0.001256      0.000292
      3.79914      4.20841     10.67600        -0.000506     -0.000103      0.000332
      6.27002      2.61115      5.53143        -0.000419      0.000082     -0.001680
      3.84193      5.16112      0.40326         0.000506      0.000103     -0.000332
      5.27554      6.26365      9.15390        -0.000740     -0.001071     -0.000578
      2.36553      3.10587      1.92536         0.000740      0.001071      0.000578
      3.20212      2.62010      5.53381         0.000344      0.000304      0.000649
      2.81559      4.91479      3.71206         0.000073      0.000179      0.000554
      5.88183      8.57845      7.35053         0.000295      0.000121      0.000008
      1.75924      0.79108      3.72873        -0.000295     -0.000121     -0.000008
      2.81243      8.61190      7.37425        -0.000151     -0.000201     -0.000245
      4.82865      0.75763      3.70501         0.000151      0.000201      0.000245
      1.74573      4.44762      7.38224        -0.000009      0.000521      0.000703
      5.89534      4.92191      3.69702         0.000009     -0.000521     -0.000703
      4.82548      4.45474      7.36720        -0.000073     -0.000179     -0.000554
      2.91090      5.67180      4.70074        -0.000681      0.000522      0.001355
      3.82578      7.34475      0.79597        -0.000014      0.000078     -0.000274
      2.90870      7.83391      6.40316        -0.000036      0.000821      0.000269
      3.75036      6.36361     10.29283         0.000172      0.000576      0.000096
      2.32770      8.21685      8.46812         0.000177     -0.000216     -0.000306
      4.47257      7.85268      3.79554        -0.000346      0.000518     -0.001029
      1.40440      5.64225      7.28382        -0.000741     -0.000326     -0.000938
      2.34727      5.33573      2.62517        -0.000073      0.000610     -0.001032
      1.65174      1.55954      4.70550        -0.000053     -0.000352     -0.000333
      0.77648      7.15408      0.80676         0.000372      0.000368     -0.000069
      5.98933      7.80999      6.37376         0.000053      0.000352      0.000333
      3.81529      2.02478     10.28329         0.000014     -0.000078      0.000274
      5.40030      8.17615      8.43789        -0.000008      0.000076     -0.000311
      1.41551      7.87874      3.81660         0.000097      0.000245     -0.000646
      3.16850      1.51685      7.28372         0.000346     -0.000518      0.001029
      2.24077      1.19338      2.64137         0.000008     -0.000076      0.000311
      4.73238      1.53562      4.67610         0.000036     -0.000821     -0.000269
      0.78476      3.20449      0.81321        -0.000304     -0.000323     -0.000834
      4.73017      3.69773      6.37852         0.000681     -0.000522     -0.001355
      6.86459      2.21545     10.27250        -0.000372     -0.000368      0.000069
      5.29380      4.03380      8.45409         0.000073     -0.000610      0.001032
      3.17499      3.72502      3.78611         0.000014     -0.001011      0.000830
      6.22557      1.49079      7.26266        -0.000097     -0.000245      0.000646
      5.31337      1.15268      2.61114        -0.000177      0.000216      0.000306
      5.98954      5.69174      4.67338        -0.000497      0.001655     -0.000459
      3.89071      3.00592      0.78643        -0.000172     -0.000576     -0.000096
      1.65153      3.67779      6.40588         0.000497     -0.001655      0.000459
      6.85632      6.16504     10.26605         0.000304      0.000323      0.000834
      2.19465      4.04157      8.48474         0.000649      0.001637      0.000025
      6.23668      3.72728      3.79544         0.000741      0.000326      0.000938
      4.46608      5.64451      7.29315        -0.000014      0.001011     -0.000830
      5.44643      5.32796      2.59451        -0.000649     -0.001637     -0.000025
      3.77229      8.33671     10.63435        -0.000556     -0.000092      0.000066
      0.76141      5.17680      0.47756         0.000087     -0.000060      0.000102
      6.87967      4.19273     10.60170        -0.000087      0.000060     -0.000102
      3.86879      1.03282      0.44491         0.000556      0.000092     -0.000066
 -----------------------------------------------------------------------------------
    total drift:                               -0.000000     -0.000000     -0.000000
```

Strain 6 is ε₆ = 1.5%.

```
point 1
DAV:  13    -0.425889458755E+03   -0.27608E-06   -0.13238E-07  2736   0.253E-03
   1 F= -.42588946E+03 E0= -.42588946E+03  d E =-.112841E-50
  in kB      -4.51411    -4.35303    -4.09621   -11.01288    -0.05817     1.94414
  largest force 341.9 meV/Å
point 2
DAV:   9    -0.425899274159E+03   -0.14806E-05   -0.19961E-06  2912   0.117E-02
   1 F= -.42589927E+03 E0= -.42589927E+03  d E =-.297321E-12
  in kB      -4.37012    -5.32802    -4.29924    -5.68076    -0.43760     0.58372
  largest force 48.8 meV/Å
point 3
DAV:   9    -0.425898091924E+03   -0.16747E-05   -0.61765E-06  3216   0.144E-02
   1 F= -.42589809E+03 E0= -.42589809E+03  d E =-.310149E-44
  in kB      -4.23053    -3.99877    -3.80040    -5.38419     0.02565    -0.24170
  largest force 106.3 meV/Å
point 4
DAV:   9    -0.425901951326E+03   -0.81271E-06   -0.39477E-06  2968   0.102E-02
   1 F= -.42590195E+03 E0= -.42590195E+03  d E =-.608140E-12
  in kB      -4.39314    -4.68543    -3.85632    -6.16633     0.09516     0.40895
  largest force 12.3 meV/Å
point 5
DAV:  14    -0.425900987342E+03   -0.50080E-07   -0.39114E-08  2464   0.116E-03
   1 F= -.42590099E+03 E0= -.42590099E+03  d E =-.194434E-39
  in kB      -4.35687    -4.56626    -3.98695    -6.38439    -0.00379     0.21495
  largest force 25.5 meV/Å
point 6
DAV:  14    -0.425902166088E+03   -0.65480E-07   -0.38703E-08  2440   0.126E-03
   1 F= -.42590217E+03 E0= -.42590217E+03  d E =-.100741E-11
  in kB      -4.41739    -4.91944    -3.97034    -6.24231    -0.01214     0.45084
  largest force 5.9 meV/Å
point 7
DAV:  14    -0.425901996558E+03    0.39436E-08   -0.21660E-08  2264   0.782E-04
   1 F= -.42590200E+03 E0= -.42590200E+03  d E =-.438740E-12
  in kB      -4.37692    -4.79228    -4.11483    -6.26008    -0.06570     0.40101
  largest force 15.4 meV/Å
point 8
DAV:  14    -0.425902138443E+03    0.30705E-08   -0.87140E-09  2240   0.466E-04
   1 F= -.42590214E+03 E0= -.42590214E+03  d E =-.635844E-12
  in kB      -4.37863    -4.78050    -4.03114    -6.23333     0.00253     0.44703
  largest force 4.5 meV/Å
point 9
DAV:  14    -0.425902189715E+03   -0.43379E-07   -0.98621E-09  2240   0.570E-04
   1 F= -.42590219E+03 E0= -.42590219E+03  d E =-.586457E-12
  in kB      -4.41021    -4.81598    -3.98963    -6.23949    -0.02627     0.44426
  largest force 5.3 meV/Å
point 10
DAV:  14    -0.425902189837E+03   -0.47658E-08   -0.55457E-11  2240   0.353E-05
   1 F= -.42590219E+03 E0= -.42590219E+03  d E =-.602560E-12
  in kB      -4.41014    -4.81593    -3.98954    -6.23950    -0.02629     0.44435
  largest force 5.2 meV/Å
```

The last point's cell, positions and forces are:

```
  volume of cell :      566.92
      direct lattice vectors                 reciprocal lattice vectors
     6.152304900  0.047893800  0.004235800     0.162568349 -0.001544337 -0.022684386
     0.078630700  8.278311300 -0.000072200    -0.000932303  0.120806336 -0.011818974
     1.563937000  1.101258900 11.133029500    -0.000061859  0.000001371  0.089831365

 POSITION                                       TOTAL-FORCE (eV/Angst)
 -----------------------------------------------------------------------------------
      2.33735      6.29727      9.08532        -0.000402      0.002887     -0.000770
      2.33398      7.25492      2.04111        -0.004890     -0.000659      0.001751
      7.00052      8.39885     10.70410        -0.000673     -0.000504      0.000910
      4.53228      6.78901      5.57365        -0.000456     -0.002076     -0.001120
      0.79436      1.02862      0.43310         0.000673      0.000504     -0.000910
      2.38769      2.14408      9.18532         0.001362      0.000452     -0.000163
      5.40718      7.28338      1.95188        -0.001362     -0.000452      0.000163
      1.46192      6.77061      5.55451         0.000308     -0.000451      0.000472
      5.46089      2.17254      9.09608         0.004890      0.000659     -0.001751
      5.45753      3.13020      2.05188         0.000402     -0.002887      0.000770
      3.92033      4.23988     10.70660         0.000371      0.001542     -0.000244
      6.33295      2.65686      5.58269        -0.000308      0.000451     -0.000472
      3.87454      5.18758      0.43059        -0.000371     -0.001542      0.000244
      5.41896      6.29878      9.18886        -0.000507      0.000439     -0.000258
      2.37591      3.12869      1.94833         0.000507     -0.000439      0.000258
      3.26259      2.63846      5.56354         0.000456      0.002076      0.001120
      2.88482      4.92638      3.73508        -0.000135      0.000549      0.000340
      5.99741      8.61918      7.39674        -0.000156      0.000240     -0.000146
      1.79747      0.80828      3.74045         0.000156     -0.000240      0.000146
      2.92880      8.62686      7.39665        -0.000662     -0.000293     -0.000522
      4.86607      0.80061      3.74055         0.000662      0.000293      0.000522
      1.83282      4.46502      7.39284        -0.000382     -0.000552      0.001765
      5.96206      4.96244      3.74435         0.000382      0.000552     -0.001765
      4.91005      4.50108      7.40211         0.000135     -0.000549     -0.000340
      3.00530      5.69370      4.71303         0.000322     -0.000653      0.002028
      3.87976      7.36928      0.82252        -0.000312      0.000540      0.000223
      2.99847      7.85544      6.41845         0.000209     -0.000742     -0.000451
      3.88658      6.38849     10.31834        -0.000074      0.000420      0.003574
      2.46258      8.22885      8.49686        -0.000890      0.000711     -0.000591
      4.56205      7.89836      3.83015        -0.000433     -0.000800     -0.000038
      1.49928      5.66154      7.29397         0.001442      0.001955     -0.000857
      2.39781      5.33868      2.65254        -0.000513      0.000585     -0.002342
      1.71412      1.56916      4.72562         0.000045      0.001038      0.000479
      0.82887      7.15790      0.81384         0.000316     -0.000337     -0.000420
      6.08076      7.85831      6.41157        -0.000045     -0.001038     -0.000479
      3.91511      2.05818     10.31467         0.000312     -0.000540     -0.000223
      5.53451      8.21060      8.48914        -0.000754     -0.000320      0.000428
      1.50847      7.89790      3.82594         0.000267     -0.000277      0.000133
      3.23283      1.52911      7.30705         0.000433      0.000800      0.000038
      2.26037      1.21686      2.64805         0.000754      0.000320     -0.000428
      4.79641      1.57202      4.71874        -0.000209      0.000742      0.000451
      0.80589      3.21249      0.82075         0.000051     -0.000243     -0.000999
      4.78957      3.73376      6.42417        -0.000322      0.000653     -0.002028
      6.96600      2.26956     10.32335        -0.000316      0.000337      0.000420
      5.39707      4.08878      8.48466         0.000513     -0.000585      0.002342
      3.23568      3.73486      3.81471         0.000149     -0.000985      0.000205
      6.28641      1.52956      7.31125        -0.000267      0.000277     -0.000133
      5.33229      1.19862      2.64033         0.000890     -0.000711      0.000591
      6.08344      5.73804      4.71324         0.000069      0.001361      0.000524
      3.90830      3.03898      0.81886         0.000074     -0.000420     -0.003574
      1.71143      3.68942      6.42395        -0.000069     -0.001361     -0.000524
      6.98898      6.21497     10.31644        -0.000051      0.000243      0.000999
      2.30316      4.06282      8.48812        -0.001140      0.000013      0.000600
      6.29559      3.76592      3.84322        -0.001442     -0.001955      0.000857
      4.55919      5.69261      7.32248        -0.000149      0.000985     -0.000205
      5.49171      5.36465      2.64908         0.001140     -0.000013     -0.000600
      3.92502      8.36521     10.66014         0.000075     -0.000088      0.000012
      0.79552      5.18315      0.47306        -0.000051     -0.000320     -0.000281
      6.99936      4.24432     10.66413         0.000051      0.000320      0.000281
      3.86985      1.06225      0.47705        -0.000075      0.000088     -0.000012
 -----------------------------------------------------------------------------------
    total drift:                               -0.000000      0.000000      0.000000
```

Strain 6 reversed is ε₆ = −1.5%.

```
point 1
DAV:  13    -0.425889999102E+03   -0.27928E-06   -0.12661E-07  2768   0.245E-03
   1 F= -.42589000E+03 E0= -.42589000E+03  d E =-.456541E-16
  in kB      -3.98131    -3.68491    -3.95487    10.89096    -0.02038    -2.04237
  largest force 343.4 meV/Å
point 2
DAV:   9    -0.425900253775E+03   -0.26214E-05   -0.25419E-06  2928   0.828E-03
   1 F= -.42590025E+03 E0= -.42590025E+03  d E =-.370865E-12
  in kB      -4.00836    -3.18208    -4.49136     5.47069    -0.44681    -0.77534
  largest force 31.1 meV/Å
point 3
DAV:   9    -0.425899520781E+03   -0.22263E-06   -0.39033E-06  3208   0.193E-02
   1 F= -.42589952E+03 E0= -.42589952E+03  d E =-.966672E-51
  in kB      -4.07041    -4.78655    -3.72719     5.29096     0.14842    -0.53293
  largest force 71.3 meV/Å
point 4
DAV:   9    -0.425902437582E+03   -0.21178E-05   -0.24649E-06  2864   0.106E-02
   1 F= -.42590244E+03 E0= -.42590244E+03  d E =-.224256E-50
  in kB      -4.02121    -2.84689    -4.03829     6.04156     0.02989    -0.62289
  largest force 19.6 meV/Å
point 5
DAV:  14    -0.425902778950E+03   -0.42197E-07   -0.22127E-08  2384   0.867E-04
   1 F= -.42590278E+03 E0= -.42590278E+03  d E =-.456841E-48
  in kB      -4.11099    -3.52903    -4.04299     6.17497     0.00480    -0.79717
  largest force 11.8 meV/Å
point 6
DAV:  14    -0.425902883377E+03   -0.52401E-07   -0.15897E-08  2304   0.651E-04
   1 F= -.42590288E+03 E0= -.42590288E+03  d E =-.272350E-45
  in kB      -4.10027    -3.57563    -4.19895     6.06771    -0.09236    -0.81872
  largest force 7.6 meV/Å
point 7
DAV:  14    -0.425902829486E+03    0.52714E-07   -0.11706E-08  2240   0.715E-04
   1 F= -.42590283E+03 E0= -.42590283E+03  d E =-.197301E-44
  in kB      -4.10494    -3.47549    -4.19590     6.00509    -0.08812    -0.70324
  largest force 6.3 meV/Å
point 8
DAV:  14    -0.425902872383E+03    0.95315E-08   -0.72970E-09  2240   0.481E-04
   1 F= -.42590287E+03 E0= -.42590287E+03  d E =-.200045E-43
  in kB      -4.10829    -3.46410    -4.11744     6.05100    -0.04667    -0.75699
  largest force 5.0 meV/Å
point 9
DAV:  14    -0.425902923348E+03    0.40483E-07   -0.91412E-09  2240   0.482E-04
   1 F= -.42590292E+03 E0= -.42590292E+03  d E =-.223519E-42
  in kB      -4.10716    -3.57033    -4.16268     6.07748    -0.06668    -0.74774
  largest force 4.8 meV/Å
point 10
DAV:  14    -0.425902923665E+03    0.11023E-08   -0.83377E-11  2240   0.399E-05
   1 F= -.42590292E+03 E0= -.42590292E+03  d E =-.507806E-42
  in kB      -4.10751    -3.57067    -4.16304     6.07761    -0.06675    -0.74764
  largest force 4.8 meV/Å
```

The last point's cell, positions and forces are:

```
  volume of cell :      566.92
      direct lattice vectors                 reciprocal lattice vectors
     6.152278700 -0.044390600  0.004235800     0.162563471  0.000894152 -0.022684387
    -0.045542100  8.278063100 -0.000072200     0.000879790  0.120805942 -0.011818975
     1.547593200  1.077922500 11.133029500    -0.000061845  0.000000443  0.089831365

 POSITION                                       TOTAL-FORCE (eV/Angst)
 -----------------------------------------------------------------------------------
      2.24010      6.26349      9.08902         0.001054      0.000621      0.000236
      2.22653      7.22163      2.04474         0.000795      0.000299      0.001259
      6.87368      8.29468     10.71004        -0.000101      0.001355      0.000965
      4.43116      6.70905      5.58067        -0.000935      0.001739      0.000395
      0.78065      1.01691      0.42716         0.000101     -0.001355     -0.000965
      2.35620      2.11356      9.18472        -0.000415     -0.000349     -0.000241
      5.29813      7.19803      1.95247         0.000415      0.000349      0.000241
      1.36451      6.74687      5.55775         0.000063     -0.003464      0.003271
      5.42780      2.08996      9.09246        -0.000795     -0.000299     -0.001259
      5.41423      3.04810      2.04818        -0.001054     -0.000621     -0.000236
      3.85565      4.17966     10.70887         0.000103      0.001009      0.000234
      6.28982      2.56473      5.57945        -0.000063      0.003464     -0.003271
      3.79868      5.13193      0.42832        -0.000103     -0.001009     -0.000234
      5.31998      6.21344      9.19406        -0.000816      0.004355      0.001336
      2.33435      3.09815      1.94313         0.000816     -0.004355     -0.001336
      3.22317      2.60255      5.55653         0.000935     -0.001739     -0.000395
      2.81157      4.89140      3.73624        -0.000263      0.000777     -0.000403
      5.86807      8.53416      7.39781        -0.000028      0.000121      0.001602
      1.78626      0.77743      3.73938         0.000028     -0.000121     -0.001602
      2.79923      8.59070      7.39771         0.000509     -0.000148     -0.000440
      4.85510      0.72089      3.73948        -0.000509      0.000148      0.000440
      1.76425      4.43539      7.39204         0.000347      0.000191      0.000684
      5.89008      4.87621      3.74515        -0.000347     -0.000191     -0.000684
      4.84276      4.42019      7.40095         0.000263     -0.000777      0.000403
      2.89754      5.65303      4.72204         0.001078     -0.001947     -0.000789
      3.76873      7.31637      0.82504        -0.000095      0.000329      0.000561
      2.90472      7.81557      6.42508         0.000292      0.000386     -0.000670
      3.78773      6.33564     10.32118         0.000114     -0.000528     -0.001522
      2.32505      8.18791      8.49270        -0.000846     -0.001773      0.000198
      4.45597      7.80967      3.83027        -0.000144     -0.001371     -0.000280
      1.40280      5.62392      7.29381         0.000745     -0.001227      0.000898
      2.33338      5.30144      2.64913         0.001151     -0.000360      0.002135
      1.66876      1.54214      4.71825        -0.000240      0.001892     -0.000138
      0.72320      7.14563      0.81643        -0.000107     -0.000431      0.000822
      5.98557      7.76945      6.41894         0.000240     -0.001892      0.000138
      3.88560      1.99523     10.31216         0.000095     -0.000329     -0.000561
      5.39646      8.12218      8.48536         0.000112      0.000243     -0.000389
      1.40031      7.85902      3.82664         0.000559     -0.002071      0.002078
      3.19836      1.50192      7.30692         0.000144      0.001371      0.000280
      2.25787      1.18942      2.65183        -0.000112     -0.000243      0.000389
      4.74961      1.49602      4.71211        -0.000292     -0.000386      0.000670
      0.75900      3.20129      0.81740        -0.000246     -0.000103      0.000012
      4.75679      3.65857      6.41515        -0.001078      0.001947      0.000789
      6.93113      2.16597     10.32076         0.000107      0.000431     -0.000822
      5.32095      4.01015      8.48807        -0.001151      0.000360     -0.002135
      3.18997      3.70790      3.81260        -0.001164      0.001484     -0.000617
      6.25402      1.45258      7.31055        -0.000559      0.002071     -0.002078
      5.32928      1.12368      2.64449         0.000846      0.001773     -0.000198
      5.97744      5.65000      4.71864         0.000551     -0.000953      0.000275
      3.86660      2.97596      0.81601        -0.000114      0.000528      0.001522
      1.67689      3.66160      6.41855        -0.000551      0.000953     -0.000275
      6.89533      6.11031     10.31979         0.000246      0.000103     -0.000012
      2.22706      4.03854      8.49284        -0.000621     -0.000130     -0.000017
      6.25153      3.68767      3.84338        -0.000745      0.001227     -0.000898
      4.46436      5.60370      7.32459         0.001164     -0.001484      0.000617
      5.42727      5.27305      2.64435         0.000621      0.000130      0.000017
      3.79958      8.30700     10.65781        -0.000064     -0.000214      0.000423
      0.71655      5.17169      0.48157         0.000130      0.000160      0.000255
      6.93778      4.13990     10.65563        -0.000130     -0.000160     -0.000255
      3.85475      1.00459      0.47939         0.000064      0.000214     -0.000423
 -----------------------------------------------------------------------------------
    total drift:                                0.000000     -0.000000     -0.000000
```

### From the stresses to their changes

With a finite basis, VASP's normal stresses carry an offset, which its energies don't, and which falls as one over the volume. It can be read from any strain that changes the volume, provided that both its cells settled and stayed in the same state. Between the two signs, Simpson's rule gives the work per volume as (σ₊ + 4σ₀ + σ₋)·ε/3, and the excess of that over the rise in energy per volume, divided by the change in relative volume, is the offset.

| strain | work (MPa) | rise in energy (MPa) | change in relative volume | offset (GPa) |
| --- | --- | --- | --- | --- |
| 1 | 8.10 | 0.05 | 0.020 | 0.402 |
| 2 | 8.22 | -1.15 | 0.020 | 0.468 |
| 3 | 8.19 | -1.37 | 0.020 | 0.478 |

Their median, 0.468 GPa, times the unstrained volume over the cell's own, is taken off every normal stress from here on. The values span 0.076 GPa. That leaves the unstrained cell with a stress of -0.048 -0.045 -0.051 -0.003 0.005 0.003 GPa.

Strain 1. Less the offset, the relaxed stress is 1.078 0.270 0.107 -0.020 0.028 0.018 GPa, and the opposite strain's -1.269 -0.379 -0.221 0.011 0.017 -0.004. Half their difference is 1.173 0.324 0.164 -0.016 0.006 0.011 GPa. From the first points, with the atoms clamped, it is 1.340 0.486 0.444 -0.163 0.001 0.019 GPa. The atoms relaxed away from where the strain put them. Taking half the difference between the two signs, the root mean square and the largest shift of each element are, in mÅ: Li 3.4 and 5.5; N 2.3 and 3.0; O 3.7 and 6.1; Mg 6.3 and 6.8.

Strain 2. Less the offset, the relaxed stress is 0.272 0.878 0.385 -0.014 0.008 0.052 GPa, and the opposite strain's -0.404 -1.043 -0.532 0.021 0.012 -0.032. Half their difference is 0.338 0.960 0.459 -0.018 -0.002 0.042 GPa. From the first points, with the atoms clamped, it is 0.487 3.684 1.110 0.188 0.000 0.023 GPa. The atoms relaxed away from where the strain put them. Taking half the difference between the two signs, the root mean square and the largest shift of each element are, in mÅ: Li 8.1 and 14.7; N 8.5 and 10.1; O 17.8 and 30.6; Mg 2.7 and 2.7.

Strain 3. Less the offset, the relaxed stress is 0.103 0.394 0.781 0.074 0.007 -0.001 GPa, and the opposite strain's -0.228 -0.527 -0.929 -0.070 -0.004 0.009. Half their difference is 0.165 0.461 0.855 0.072 0.006 -0.005 GPa. From the first points, with the atoms clamped, it is 0.440 1.106 3.230 0.281 0.007 0.004 GPa. The atoms relaxed away from where the strain put them. Taking half the difference between the two signs, the root mean square and the largest shift of each element are, in mÅ: Li 7.2 and 11.6; N 5.1 and 5.8; O 9.3 and 14.3; Mg 11.6 and 13.1.

Strain 4. Less the offset, the relaxed stress is -0.086 -0.103 0.042 0.868 0.017 0.001 GPa, and the opposite strain's -0.046 -0.037 -0.186 -0.851 0.026 0.003. Half their difference is -0.020 -0.033 0.114 0.859 -0.004 -0.001 GPa. From the first points, with the atoms clamped, it is -0.246 0.283 0.421 2.278 0.011 0.001 GPa. The atoms relaxed away from where the strain put them. Taking half the difference between the two signs, the root mean square and the largest shift of each element are, in mÅ: Li 8.6 and 16.9; N 4.2 and 4.9; O 9.0 and 12.5; Mg 5.0 and 5.1.

Strain 5. Less the offset, the relaxed stress is -0.059 -0.062 -0.057 -0.010 0.224 -0.068 GPa, and the opposite strain's -0.043 -0.044 -0.071 -0.001 -0.197 0.075. Half their difference is -0.008 -0.009 0.007 -0.004 0.210 -0.072 GPa. From the first points, with the atoms clamped, it is 0.002 0.001 0.011 0.011 0.999 -0.199 GPa. The atoms relaxed away from where the strain put them. Taking half the difference between the two signs, the root mean square and the largest shift of each element are, in mÅ: Li 19.9 and 30.1; N 5.5 and 6.4; O 10.2 and 15.8; Mg 10.2 and 10.4.

Strain 6. Less the offset, the relaxed stress is -0.027 0.013 -0.069 0.003 -0.044 0.624 GPa, and the opposite strain's -0.058 -0.111 -0.052 0.007 0.075 -0.608. Half their difference is 0.015 0.062 -0.009 -0.002 -0.060 0.616 GPa. From the first points, with the atoms clamped, it is 0.027 0.033 0.007 0.002 -0.199 1.095 GPa. The atoms relaxed away from where the strain put them. Taking half the difference between the two signs, the root mean square and the largest shift of each element are, in mÅ: Li 3.7 and 7.3; N 2.9 and 3.9; O 9.2 and 12.5; Mg 3.2 and 4.3.

### Checks

The energies give a second estimate of each strain's stiffness, ε·Cε/|ε|², which owes nothing to the stresses. It can be much noisier, since the number of plane waves changes in steps with the cell, and so is only a check against gross errors. The sag is the work done on a cell, by the trapezoid rule, less its rise in energy, as a mean over the two signs. It is near zero if the response is linear, and large if the atoms or electrons fell into another state.

| strain | stiffness from the stresses (GPa) | from the energies (GPa) | mean sag (meV/atom) | largest shift of an atom (mÅ) | largest stress that the fit misses (GPa) |
| --- | --- | --- | --- | --- | --- |
| 1 | 117.3 | 114.5 | 0.008 | 7.5 | 0.008 |
| 2 | 96.0 | 97.9 | -0.005 | 31.6 | 0.007 |
| 3 | 85.5 | 84.8 | 0.002 | 15.8 | 0.003 |
| 4 | 57.3 | 57.6 | -0.002 | 28.7 | 0.002 |
| 5 | 14.0 | 15.2 | -0.008 | 34.8 | 0.006 |
| 6 | 41.1 | 40.4 | 0.005 | 13.1 | 0.006 |

To test the k-mesh, strain 1's relaxed cells were calculated again on a 5×3×3 mesh, without relaxing further. Less the offset, the stress came out, in GPa, as:

```
strain 1          1.0769 0.2691 0.1059 -0.0199 0.0284 0.0181
strain 1 reversed -1.2683 -0.3786 -0.2211 0.0113 0.0170 -0.0034
```

Divided by the strain's smallest component, 1%, the change in half their difference moves a constant by at most 0.06 GPa.

To test the strain's size, strain 6 was repeated at half of it.

For ε₆ = 0.75%, the points were:

```
point 1
DAV:  13    -0.425911376727E+03   -0.30738E-06   -0.13654E-07  2736   0.254E-03
   1 F= -.42591138E+03 E0= -.42591138E+03  d E =-.614391E-20
  in kB      -4.35533    -4.35562    -4.17533    -5.52120     0.01226     0.94518
  largest force 169.6 meV/Å
point 2
DAV:   8    -0.425914063986E+03    0.84893E-06   -0.24911E-06  3016   0.104E-02
   1 F= -.42591406E+03 E0= -.42591406E+03  d E =-.155326E-11
  in kB      -4.29657    -4.85047    -4.16109    -2.88239    -0.06501     0.27368
  largest force 19.6 meV/Å
point 3
DAV:   9    -0.425913261719E+03   -0.52270E-07   -0.19949E-06  2720   0.800E-03
   1 F= -.42591326E+03 E0= -.42591326E+03  d E =-.922126E-50
  in kB      -4.18637    -4.04909    -4.14931    -2.70971    -0.00028    -0.09679
  largest force 45.7 meV/Å
point 4
DAV:   8    -0.425914619498E+03   -0.58314E-06   -0.46304E-06  3224   0.155E-02
   1 F= -.42591462E+03 E0= -.42591462E+03  d E =-.624540E-45
  in kB      -4.28926    -4.62662    -4.04100    -3.08571     0.07233     0.16041
  largest force 6.3 meV/Å
point 5
DAV:  14    -0.425914333845E+03    0.31152E-07   -0.20188E-08  2272   0.846E-04
   1 F= -.42591433E+03 E0= -.42591433E+03  d E =-.511283E-44
  in kB      -4.26948    -4.37784    -4.10305    -3.18813     0.06896     0.21368
  largest force 11.8 meV/Å
point 6
DAV:  14    -0.425914638193E+03   -0.13426E-06   -0.13154E-08  2240   0.817E-04
   1 F= -.42591464E+03 E0= -.42591464E+03  d E =-.241774E-42
  in kB      -4.30255    -4.63117    -4.08906    -3.11921     0.04855     0.18507
  largest force 1.8 meV/Å
point 7
DAV:  14    -0.425914638312E+03   -0.32960E-08   -0.51179E-11  2240   0.331E-05
   1 F= -.42591464E+03 E0= -.42591464E+03  d E =-.650984E-42
  in kB      -4.30207    -4.63087    -4.08875    -3.11926     0.04871     0.18512
  largest force 1.8 meV/Å
```

For ε₆ = −0.75%, the points were:

```
point 1
DAV:  13    -0.425911188336E+03   -0.28213E-06   -0.13268E-07  2720   0.252E-03
   1 F= -.42591119E+03 E0= -.42591119E+03  d E =-.175276E-14
  in kB      -4.08015    -4.01033    -4.10536     5.43989     0.01951    -1.05171
  largest force 170.5 meV/Å
point 2
DAV:   8    -0.425913720022E+03    0.18150E-05   -0.37036E-06  3080   0.119E-02
   1 F= -.42591372E+03 E0= -.42591372E+03  d E =-.368726E-12
  in kB      -4.05054    -3.61002    -4.33147     2.73507    -0.11245    -0.43352
  largest force 14.4 meV/Å
point 3
DAV:   8    -0.425913771808E+03   -0.45689E-06   -0.56382E-06  3296   0.144E-02
   1 F= -.42591377E+03 E0= -.42591377E+03  d E =-.813704E-11
  in kB      -4.15380    -4.49401    -3.96906     2.67125     0.06675    -0.15483
  largest force 35.9 meV/Å
point 4
DAV:   9    -0.425914125090E+03   -0.32657E-06   -0.15388E-06  2720   0.634E-03
   1 F= -.42591413E+03 E0= -.42591413E+03  d E =-.104432E-10
  in kB      -4.11703    -3.62228    -4.23365     3.14558     0.02501    -0.38037
  largest force 10.8 meV/Å
point 5
DAV:  14    -0.425914242787E+03   -0.21904E-07   -0.11610E-08  2304   0.693E-04
   1 F= -.42591424E+03 E0= -.42591424E+03  d E =-.552266E-50
  in kB      -4.11472    -3.87687    -4.18820     3.08760    -0.03954    -0.42027
  largest force 14.6 meV/Å
point 6
DAV:  14    -0.425914406216E+03   -0.78009E-07   -0.11563E-08  2240   0.677E-04
   1 F= -.42591441E+03 E0= -.42591441E+03  d E =-.449678E-48
  in kB      -4.12546    -3.88506    -4.21833     2.98966    -0.00103    -0.43044
  largest force 4.2 meV/Å
point 7
DAV:  14    -0.425914268117E+03   -0.24917E-07   -0.11369E-08  2240   0.591E-04
   1 F= -.42591427E+03 E0= -.42591427E+03  d E =-.320527E-47
  in kB      -4.12749    -3.80869    -4.24376     2.98075    -0.00911    -0.27859
  largest force 9.4 meV/Å
point 8
DAV:  14    -0.425914389500E+03    0.18401E-07   -0.76373E-09  2240   0.444E-04
   1 F= -.42591439E+03 E0= -.42591439E+03  d E =-.975558E-47
  in kB      -4.12013    -3.83930    -4.19704     3.01743    -0.01809    -0.37764
  largest force 2.7 meV/Å
point 9
DAV:  14    -0.425914389470E+03   -0.36380E-09   -0.61375E-11  2240   0.330E-05
   1 F= -.42591439E+03 E0= -.42591439E+03  d E =-.299819E-46
  in kB      -4.12018    -3.83936    -4.19703     3.01732    -0.01804    -0.37778
  largest force 2.7 meV/Å
```

Less the offset, the relaxed stress is -0.038 -0.005 -0.060 -0.005 -0.019 0.312 GPa, and the opposite strain's -0.056 -0.084 -0.049 0.002 0.038 -0.302. Half their difference is 0.009 0.040 -0.005 -0.003 -0.028 0.307 GPa. Doubled, that is 0.018 0.079 -0.011 -0.007 -0.056 0.614 GPa, against the whole strain's 0.015 0.062 -0.009 -0.002 -0.060 0.616. The difference has a part of 0.0059 GPa that is common to the three normal stresses, and at most 0.0110 GPa besides. The first is read as noise in the pressure, which any strain would have, and over a normal strain of 1% it is 0.59 GPa in a constant. The second holds noise as well as any curvature, and over the whole strain's smallest component, 1.5%, it is 0.73 GPa.

### The tensor

A least-squares fit of a tensor with the crystal's symmetry to all these stresses has 15 to spare. It leaves at most 0.77 GPa unexplained in a constant, and a standard deviation of 0.39 GPa. With the atoms relaxed it is, in GPa:

```
   117.3     33.1     16.5     -1.4     -0.2      1.0
    33.1     96.0     46.0     -2.1     -0.5      4.2
    16.5     46.0     85.5      7.5      0.5     -0.6
    -1.4     -2.1      7.5     57.3     -0.3     -0.1
    -0.2     -0.5      0.5     -0.3     14.0     -4.4
     1.0      4.2     -0.6     -0.1     -4.4     41.1
```

With the atoms clamped it is:

```
   134.0     48.7     44.2    -16.4      0.1      1.8
    48.7    368.4    110.8     18.8      0.0      2.2
    44.2    110.8    323.0     28.1      0.7      0.5
   -16.4     18.8     28.1    151.8      0.7      0.1
     0.1      0.0      0.7      0.7     66.6    -13.3
     1.8      2.2      0.5      0.1    -13.3     73.0
```

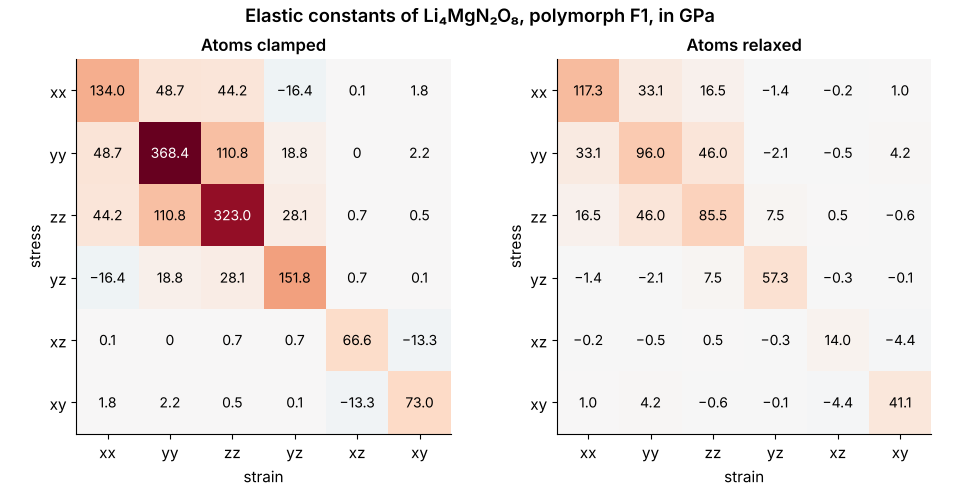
The elastic constants of polymorph F1 in GPa, with the atoms carried along by the strain (left) and after they relax (right). The atoms' own relaxation lowers the six diagonal constants by 12 to 79%.

The error bar of a constant is taken as the root of the summed squares of the fit's scatter, the change with the mesh and the change with the size of the strain, which is √(0.39² + 0.06² + 0.73²) = 0.83 GPa. A constant with an index of 1, 2 or 3 also has the noise in the pressure, which makes √(0.83² + 0.59²) = 1.02 GPa. It covers those alone, as far as the runs here test them. It leaves out the cutoff, the Fourier grids, the limit on forces, the stress left in the unstrained cell, the functional's error and the effect of temperature.

A crystal is mechanically stable if every strain costs energy, which needs all six eigenvalues to be positive in Kelvin's form, where each shear's row and column is multiplied by √2. They are 26.7, 41.3, 83.7, 90.1, 117.1 and 164.8 GPa. It is mechanically stable, since the tensor's least eigenvalue is 26.7 GPa, for a strain in the proportions ε₅ = 1, ε₆ = 0.16. This tests uniform strains only. The atoms relax within each strained cell's own size and symmetry, so an unstable vibration need not show.

### A polycrystal's moduli

The compliance is the tensor's inverse. In 1/TPa it is:

```
    9.44    -3.21    -0.10     0.13     0.06     0.09
   -3.21    15.35    -7.78     1.49     0.30    -1.54
   -0.10    -7.78    16.12    -2.39    -0.61     0.93
    0.13     1.49    -2.39    17.83     0.47    -0.09
    0.06     0.30    -0.61     0.47    73.79     7.82
    0.09    -1.54     0.93    -0.09     7.82    25.36
```

Voigt's bound gives every grain the same strain. With A = C₁₁ + C₂₂ + C₃₃ = 298.8, B = C₁₂ + C₁₃ + C₂₃ = 95.5 and D = C₄₄ + C₅₅ + C₆₆ = 112.4 GPa, the bulk modulus is (A + 2B)/9 = 54.4 GPa and the shear modulus (A − B + 3D)/15 = 36.0 GPa. Reuss's bound gives every grain the same stress. The same sums of the compliance are A′ = 40.91, B′ = -11.09 and D′ = 116.98 per TPa, so the bulk modulus is 1/(A′ + 2B′) = 53.4 GPa and the shear modulus 15/(4A′ − 4B′ + 3D′) = 26.8 GPa.

Hill's means of the two bounds are K = 53.9 GPa and G = 31.4 GPa. Young's modulus is then 9KG/(3K + G) = 79.0 GPa, and Poisson's ratio (3K − 2G)/(6K + 2G) = 0.256. The universal index of anisotropy comes from the ratios of the bounds, as 5 × 36.026/26.838 + 54.432/53.389 − 6 = 1.73, where an isotropic solid has 0.

Pugh's ratio K/G is 1.72. The larger it is, the more easily the crystal shears for its resistance to compression.

### How it depends on direction

Written with four indices, C_ijkl is the entry of Voigt's matrix, and S_ijkl is that of the compliance above, halved for each of its two pairs of indices that is a shear. Along a unit vector n, Young's modulus is 1/(S_ijkl n_i n_j n_k n_l), and the linear compressibility, by which a pressure shortens that direction, is S_ijkk n_i n_j. The shear modulus and Poisson's ratio also depend on a second direction at right angles, so the table has their ranges. The squares of the three sound speeds are the eigenvalues of C_ijkl n_j n_l over the density. The directions are those of the conventional cell.

| direction | Young's modulus (GPa) | linear compressibility (1/TPa) | shear modulus (GPa) | Poisson's ratio | sound speeds (km/s) |
| --- | --- | --- | --- | --- | --- |
| [1 0 0] | 105.9 | 6.13 | 13.3 to 41.5 | 0.01 to 0.34 | 2.34, 4.14, 6.94 |
| [0 1 0] | 65.2 | 4.36 | 39.4 to 56.1 | 0.21 to 0.51 | 4.09, 4.84, 6.29 |
| [0 0 1] | 62.2 | 8.05 | 14.0 to 49.5 | 0.05 to 0.45 | 2.49, 4.50, 6.19 |
| [1 1 0] | 91.1 | 4.75 | 26.1 to 31.6 | 0.10 to 0.46 | 3.83, 4.12, 6.84 |
| [1 −1 0] | 77.9 | 5.24 | 26.8 to 33.6 | 0.14 to 0.45 | 3.91, 4.15, 6.49 |
| [1 0 1] | 41.6 | 7.35 | 30.3 to 50.5 | 0.22 to 0.48 | 3.91, 4.53, 5.56 |
| [1 0 −1] | 47.7 | 7.94 | 19.9 to 47.8 | 0.26 to 0.36 | 3.28, 4.44, 5.90 |
| [0 1 1] | 118.9 | 6.19 | 16.5 to 21.8 | -0.03 to 0.29 | 2.79, 3.21, 7.30 |
| [0 1 −1] | 89.3 | 7.44 | 19.6 to 25.2 | 0.07 to 0.27 | 3.31, 3.38, 6.78 |
| [1 1 1] | 65.2 | 6.01 | 21.1 to 34.4 | -0.04 to 0.65 | 2.99, 4.10, 6.81 |
| [1 1 −1] | 71.4 | 7.28 | 22.2 to 29.2 | 0.05 to 0.43 | 3.23, 3.79, 6.67 |
| [1 −1 1] | 63.2 | 7.15 | 23.3 to 33.4 | 0.01 to 0.53 | 3.22, 4.03, 6.45 |
| [1 −1 −1] | 86.9 | 6.39 | 18.6 to 23.9 | -0.09 to 0.54 | 2.82, 3.51, 7.08 |

Over all directions, given as Cartesian unit vectors, Young's modulus runs from 39.4 GPa along (-0.65, 0.02, 0.76) to 126.5 GPa along (0.00, 0.67, 0.74), and the linear compressibility runs from 4.29 per TPa along (0.14, 0.98, 0.10) to 8.28 per TPa along (-0.05, -0.09, 0.99). The shear modulus runs from 13.3 to 57.7 GPa, and Poisson's ratio from -0.18 to 0.77. For some directions of pull it widens sideways, with a negative Poisson's ratio.

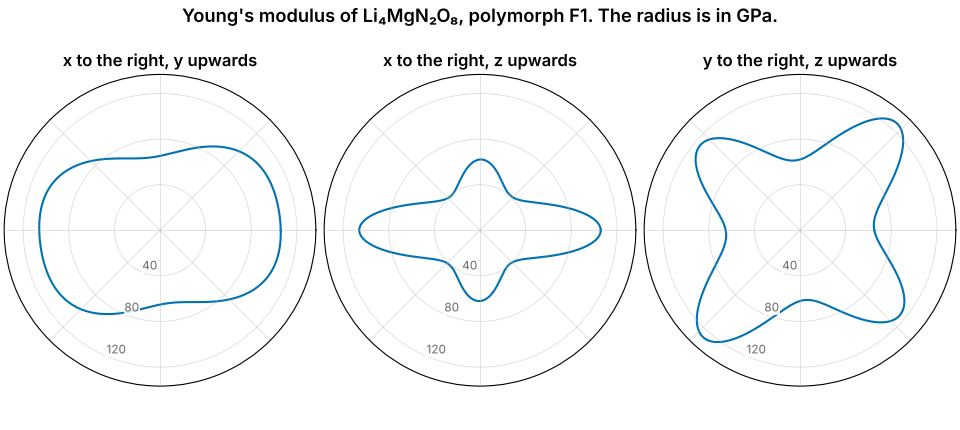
Young's modulus of polymorph F1 along each direction in the three Cartesian planes. An isotropic solid would give three equal circles. Over all directions, in these planes or not, it runs from 39.4 to 126.5 GPa.

### Sound and the Debye temperature

With the standard atomic masses, the cell's 832.28 u in 566.95 Å³ make a density ρ of 2.438 g/cm³. In a polycrystal the longitudinal speed is √((K + 4G/3)/ρ) = 6.270 km/s and the transverse √(G/ρ) = 3.591 km/s. With these as v_l and v_t, Debye's mean speed is v = [(2/v_t³ + 1/v_l³)/3]^(−1/3) = 3.989 km/s. Averaging the single crystal's own 1/v³ over directions gives 3.894 km/s instead. With 60 atoms in the cell, Debye's wave number is k_D = (6π² N/V)^(1/3) = 1.8437 per Å, and the Debye temperature is ħ k_D v/k_B = 562 K. It governs the lattice's heat capacity at low temperatures, and ignores the optical branches.

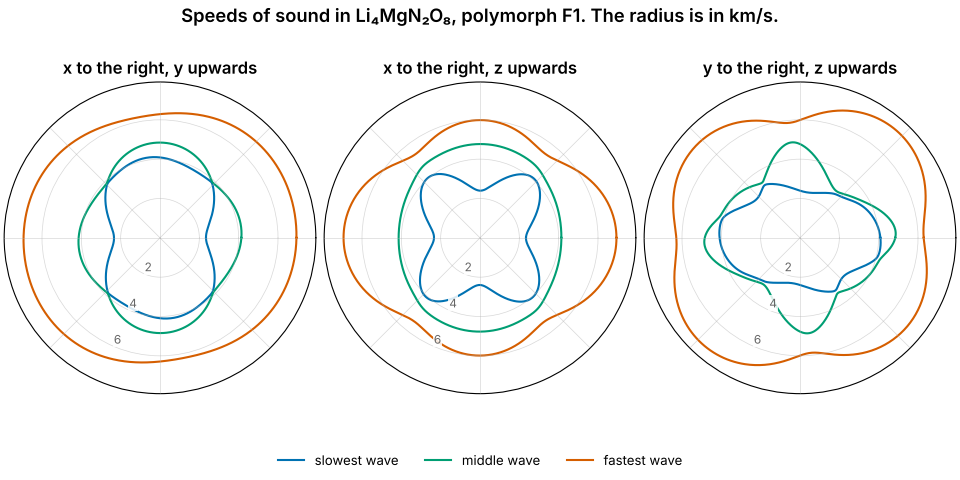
The phase speeds of the three sound waves of polymorph F1 along each direction in the three Cartesian planes. In these planes the slowest falls to 2.34 km/s, and the fastest reaches 7.34 km/s.

For error bars, the working above was repeated on 1,000 tensors. In each, every independent constant was shifted by a Gaussian draw with a standard deviation of 0.83 GPa. The noise in the pressure, 0.59 GPa, was drawn once for all the constants whose indices are both at most 3, and separately for each that has one such index. Half the range that holds the middle 68% of the results gives K = 53.9 ± 0.7 GPa, G = 31.4 ± 0.5 GPa, a Young's modulus of 79.0 ± 1.0 GPa, a Poisson's ratio of 0.256 ± 0.004, a longitudinal speed of 6.27 ± 0.03 km/s, a transverse speed of 3.59 ± 0.03 km/s and a Debye temperature of 562 ± 4 K. These leave out the uncertainty of Hill's mean itself, which the bounds put within ±0.5 GPa for K and ±4.6 GPa for G.

### Films

A film that is held to a substrate has an equal strain e in its plane and no stress on its faces. Its energy per volume is M e², where M is the plane's biaxial modulus, and its strain along the normal is proportional to e. The tensor gives these for the low-index planes:

| plane | biaxial modulus (GPa) | normal strain over e | energy at a misfit of 2% (meV/atom) |
| --- | --- | --- | --- |
| (1 0 0) | 119.6 | -0.52 | 2.8 |
| (0 1 0) | 86.3 | -0.81 | 2.0 |
| (0 0 1) | 116.2 | -0.74 | 2.7 |
| (1 1 0) | 118.6 | -0.45 | 2.8 |
| (1 0 1) | 92.6 | -0.89 | 2.2 |
| (1 0 −1) | 78.3 | -1.11 | 1.8 |
| (1 −1 0) | 115.4 | -0.56 | 2.7 |
| (0 1 1) | 110.2 | -0.51 | 2.6 |
| (0 1 −1) | 136.8 | -0.31 | 3.2 |
| (1 1 1) | 105.3 | -0.62 | 2.5 |
| (1 1 −1) | 110.0 | -0.68 | 2.6 |
| (1 −1 1) | 124.2 | -0.50 | 2.9 |
| (1 −1 −1) | 105.9 | -0.71 | 2.5 |

### How far to trust it

These are the constants of a perfect crystal at 0 K without vibrations. Warming usually softens a crystal, and pores soften a polycrystal much more. No error bar here covers the functional's own error.

Further known sources of error: the PAW files or their frozen cores.

## Compression and biaxial strain of Li4MgN2O8, polymorph F1

The elastic constants hold for small strains. These calculations go further, to see how the crystal stiffens under pressure, which of its bonds give way, and what it would cost to hold it to a substrate. They also follow its gap.

This polymorph has several orderings, and the values are for one of them: F1-1, 60 atoms in P-1, standing for 88% of the weight at 300 K.

### The set-up

The settings and the unstrained structure are those of the elastic constants: VASP with plane waves up to 600 eV and r²SCAN+rVV10, in a cell of 60 atoms with a 3×3×2 k-mesh. There is no spin polarisation or spin–orbit coupling. Normal stresses first have the finite basis's offset taken off, which the strained cells put at 0.468 GPa, with tension positive, times the unstrained volume over the cell's own. The unstrained cell keeps a stress of -0.048 -0.045 -0.051 -0.003 0.005 0.003 GPa, with tension positive and in the order xx, yy, zz, yz, xz, xy. All pressures, stresses and energies here are counted from the unstrained cell's. A gap is the least over the k-mesh and the two k-points at which an earlier k-mesh had its band edges, so an edge that moved elsewhere, or to another k-point that was equivalent before the strain, would be missed. The k-points are in the calculated cell's reciprocal vectors. A relaxation starts from a guess in the open learned potential PET-OMat, as far as that stays near the start, and DFT takes it to forces under 10 meV/Å, or 20 after eight points. One that doesn't get there may end by repeating its best geometry. For each point the listings have VASP's last cycle, its energy in eV and its stress, and then the largest force. The stress is in kbar, in the order xx, yy, zz, xy, yz, zx, and is positive in compression, so a tenth of the mean of the first three is a pressure in GPa. The unstrained cell's last point was:

```
DAV:  14    -0.425918630727E+03    0.11205E-08   -0.13280E-10  2240   0.479E-05
   1 F= -.42591863E+03 E0= -.42591863E+03  d E =-.510186E-44
  in kB      -4.20712    -4.23549    -4.17562    -0.03160     0.03477    -0.05466
```

The levels, in eV, are:

```
on the mesh  k = 0.0000 0.0000 0.0000  highest filled 2.3682  lowest empty 4.2973
on the mesh  k = 0.0000 0.0000 0.5000  highest filled 2.3673  lowest empty 4.2967
at an edge   k = 0.0000 0.0000 0.0000  highest filled 2.3682  lowest empty 4.2973
```

The gap is 4.2967 − 2.3682 = 1.9285 eV.

### Under pressure

At each pressure the cell and the atoms relax to the least enthalpy, E + PV. The cell keeps its atoms and whatever symmetry it has, so a transition that needs a larger or less symmetric one would not show. Space groups are those found within 0.01 Å.

At a target of 3.00 GPa the points were:

```
point 1
DAV:  11    -0.424445442646E+03    0.46319E-06   -0.72617E-07  2960   0.567E-03
   1 F= -.42444544E+03 E0= -.42444544E+03  d E =-.108897E-10
  in kB      15.84805    25.51118    21.17078    -0.37731     2.63545    -0.70263
  largest force 565.8 meV/Å
point 2
DAV:  10    -0.425047852021E+03   -0.14196E-05   -0.92945E-06  4144   0.175E-02
   1 F= -.42504785E+03 E0= -.42504785E+03  d E =-.179055E-14
  in kB      17.37895    14.22253    16.44254    -0.15959    -6.13845    -0.18239
  largest force 645.5 meV/Å
point 3
DAV:  10    -0.425265260914E+03   -0.11968E-06   -0.17565E-05  5248   0.167E-02
   1 F= -.42526526E+03 E0= -.42526526E+03  d E =-.481803E-12
  in kB      15.59299    -0.28748    -1.99189     0.20561    -5.47967    -0.02698
  largest force 1144.9 meV/Å
point 4
DAV:  13    -0.425434740798E+03    0.26470E-05   -0.58698E-07  2928   0.504E-03
   1 F= -.42543474E+03 E0= -.42543474E+03  d E =-.578958E-38
  in kB      28.44650    13.29764    19.35882     0.63128    -9.23232     0.06774
  largest force 1259.8 meV/Å
point 5
DAV:  11    -0.425299984869E+03    0.99685E-06   -0.17376E-06  2984   0.101E-02
   1 F= -.42529998E+03 E0= -.42529998E+03  d E =-.220663E-45
  in kB      31.83728    50.13769    41.32366     1.70559     1.43237     0.55564
  largest force 2358.9 meV/Å
point 6
DAV:  11    -0.425565532643E+03   -0.26288E-06   -0.17192E-06  3200   0.118E-02
   1 F= -.42556553E+03 E0= -.42556553E+03  d E =-.824484E-18
  in kB      25.03587    34.45976    27.70360    -0.28940     6.75533    -0.56772
  largest force 443.4 meV/Å
point 7
DAV:  10    -0.425605011022E+03   -0.19159E-05   -0.31105E-06  3080   0.745E-03
   1 F= -.42560501E+03 E0= -.42560501E+03  d E =-.170439E-14
  in kB      24.52104    20.33932    16.24317     0.62737     0.12962    -0.76394
  largest force 670.6 meV/Å
point 8
DAV:  12    -0.425543804435E+03    0.16818E-05   -0.75579E-07  2872   0.431E-03
   1 F= -.42554380E+03 E0= -.42554380E+03  d E =-.887847E-32
  in kB      23.35372    15.37672    13.94410    -2.71865    -4.23024     2.67474
  largest force 1240.8 meV/Å
point 9
DAV:  11    -0.425637279448E+03   -0.13996E-05   -0.17863E-06  2912   0.107E-02
   1 F= -.42563728E+03 E0= -.42563728E+03  d E =-.174140E-25
  in kB      25.50225    31.66269    26.70257     0.27212     1.22858    -0.50367
  largest force 239.6 meV/Å
point 10
DAV:   9    -0.425648270784E+03   -0.48406E-06   -0.28061E-06  2968   0.917E-03
   1 F= -.42564827E+03 E0= -.42564827E+03  d E =-.521232E-19
  in kB      25.30832    25.58836    25.60990    -0.23037     1.41075    -0.13548
  largest force 135.2 meV/Å
point 11
DAV:   9    -0.425654797496E+03   -0.28569E-05   -0.11949E-05  4136   0.197E-02
   1 F= -.42565480E+03 E0= -.42565480E+03  d E =-.233801E-22
  in kB      24.82183    22.14763    21.37053     1.70230    -2.09773    -1.48321
  largest force 314.9 meV/Å
point 12
DAV:  11    -0.425590260002E+03   -0.41815E-07   -0.63982E-07  2888   0.638E-03
   1 F= -.42559026E+03 E0= -.42559026E+03  d E =-.958857E-22
  in kB      24.96378    21.17055    20.48663    -3.84300    -3.84585     6.38428
  largest force 745.5 meV/Å
point 13
DAV:  10    -0.425665568823E+03   -0.23162E-05   -0.14735E-06  2960   0.883E-03
   1 F= -.42566557E+03 E0= -.42566557E+03  d E =-.473624E-22
  in kB      25.51859    26.57197    27.76545    -0.48021     1.40026    -0.38147
  largest force 188.6 meV/Å
point 14
DAV:   8    -0.425667794225E+03    0.22598E-05   -0.73446E-06  3472   0.217E-02
   1 F= -.42566779E+03 E0= -.42566779E+03  d E =-.781791E-21
  in kB      25.76163    25.79829    27.28323    -0.34317     0.85437     0.66870
  largest force 121.8 meV/Å
point 15
DAV:   9    -0.425664869088E+03   -0.23965E-05   -0.48352E-06  3144   0.120E-02
   1 F= -.42566487E+03 E0= -.42566487E+03  d E =-.186156E-20
  in kB      25.73438    22.76063    23.66014     1.26818    -1.68020     0.31708
  largest force 266.4 meV/Å
point 16
DAV:   9    -0.425672773118E+03   -0.23586E-05   -0.40126E-06  2944   0.111E-02
   1 F= -.42567277E+03 E0= -.42567277E+03  d E =-.125727E-20
  in kB      25.50665    25.38568    24.87848    -0.33350    -0.21484    -0.28013
  largest force 68.7 meV/Å
point 17
DAV:   7    -0.425672686769E+03    0.21355E-06   -0.72574E-06  3840   0.195E-02
   1 F= -.42567269E+03 E0= -.42567269E+03  d E =-.141902E-19
  in kB      25.83299    24.97280    26.02523     0.14894    -0.02315    -0.30240
  largest force 70.8 meV/Å
point 18
DAV:   8    -0.425673217483E+03    0.15036E-06   -0.13478E-06  2752   0.796E-03
   1 F= -.42567322E+03 E0= -.42567322E+03  d E =-.965909E-20
  in kB      25.63794    24.97089    25.67933     0.15901     0.20445    -0.07303
  largest force 42.8 meV/Å
point 19
DAV:   8    -0.425674298587E+03    0.83381E-06   -0.13283E-06  2720   0.817E-03
   1 F= -.42567430E+03 E0= -.42567430E+03  d E =-.149719E-19
  in kB      25.55088    26.10250    25.48615    -0.42652    -0.33845    -0.09110
  largest force 59.9 meV/Å
point 20
DAV:   6    -0.425674249507E+03   -0.20488E-05   -0.35802E-06  3208   0.108E-02
   1 F= -.42567425E+03 E0= -.42567425E+03  d E =-.309065E-19
  in kB      25.69221    25.54815    25.75039    -0.00620    -0.03171    -0.07289
  largest force 21.1 meV/Å
point 21
DAV:   6    -0.425674520542E+03    0.24762E-05   -0.19914E-06  2936   0.861E-03
   1 F= -.42567452E+03 E0= -.42567452E+03  d E =-.486444E-19
  in kB      25.59749    25.59489    25.59253    -0.14485     0.08376    -0.10872
  largest force 25.9 meV/Å
point 22
DAV:   5    -0.425674577366E+03   -0.20402E-05   -0.79369E-06  3680   0.207E-02
   1 F= -.42567458E+03 E0= -.42567458E+03  d E =-.849099E-19
  in kB      25.68029    25.70098    25.71454    -0.09305     0.02682    -0.08843
  largest force 11.1 meV/Å
```

The last point's cell, positions and forces are:

```
  volume of cell :      539.75
      direct lattice vectors                 reciprocal lattice vectors
     6.051693896  0.006081979  0.004208197     0.165259524 -0.000424733 -0.023161585
     0.021853073  8.180007766  0.005919589    -0.000114410  0.122258383 -0.012167015
     1.531184340  1.086703913 10.905179242    -0.000063710 -0.000066201  0.091715090

 POSITION                                       TOTAL-FORCE (eV/Angst)
 -----------------------------------------------------------------------------------
      2.26356      6.21576      8.90552        -0.000912     -0.000334     -0.000040
      2.24995      7.15272      1.99947         0.000267      0.000045      0.000126
      6.82342      8.25588     10.46305         0.000143     -0.000075      0.000084
      4.40666      6.67597      5.46567         0.000395     -0.001498     -0.000968
      0.78131      1.01692      0.45226        -0.000143      0.000075     -0.000084
      2.33146      2.12084      8.99758        -0.002340     -0.000334      0.001096
      5.27327      7.15195      1.91773         0.002340      0.000334     -0.001096
      1.39058      6.68641      5.44833         0.001059      0.003350      0.000981
      5.35479      2.12007      8.91584        -0.000267     -0.000045     -0.000126
      5.34117      3.05703      2.00979         0.000912      0.000334      0.000040
      3.82829      4.16710     10.47159        -0.000141     -0.000187      0.000002
      6.21415      2.58639      5.46697        -0.001059     -0.003350     -0.000981
      3.77644      5.10569      0.44371         0.000141      0.000187     -0.000002
      5.28843      6.19372      9.00084        -0.000343     -0.000651      0.000193
      2.31630      3.07907      1.91447         0.000343      0.000651     -0.000193
      3.19807      2.59683      5.44964        -0.000395      0.001498      0.000968
      2.80890      4.84212      3.65462        -0.000795      0.005982     -0.001634
      5.84663      8.49871      7.26118        -0.000988      0.001838      0.000863
      1.75810      0.77409      3.65413         0.000988     -0.001838     -0.000863
      2.83049      8.52980      7.25904         0.002211     -0.000865     -0.004874
      4.77424      0.74299      3.65626        -0.002211      0.000865      0.004874
      1.76524      4.41912      7.24829         0.000025      0.004333      0.001849
      5.83949      4.85367      3.66702        -0.000025     -0.004333     -0.001849
      4.79583      4.43068      7.26069         0.000795     -0.005982      0.001634
      2.90826      5.60436      4.63562        -0.001780      0.006117      0.000949
      3.76465      7.23616      0.81454        -0.000048      0.000119      0.000442
      2.90512      7.76166      6.28146         0.001801      0.008364      0.007018
      3.77789      6.28009     10.10527         0.000209      0.000067      0.000360
      2.36305      8.12929      8.35694         0.000338     -0.004216      0.001107
      4.41685      7.74264      3.74780         0.003125      0.004430      0.003083
      1.40729      5.60709      7.15333         0.000788      0.000941      0.002531
      2.31776      5.24950      2.57370         0.000367      0.000348      0.001198
      1.66810      1.53558      4.63503        -0.000754     -0.001150      0.002074
      0.76593      7.08352      0.80782        -0.000415     -0.000207      0.000063
      5.93663      7.73721      6.28027         0.000754      0.001150     -0.002074
      3.84008      2.03663     10.10076         0.000048     -0.000119     -0.000442
      5.37255      8.09340      8.34921        -0.000652      0.000140      0.001732
      1.40815      7.76848      3.74392        -0.001772      0.001518      0.000037
      3.18789      1.53016      7.16751        -0.003125     -0.004430     -0.003083
      2.23218      1.17939      2.56609         0.000652     -0.000140     -0.001732
      4.69961      1.51113      4.63385        -0.001801     -0.008364     -0.007018
      0.77213      3.14998      0.81254        -0.000365     -0.000523     -0.000522
      4.69647      3.66843      6.27969         0.001780     -0.006117     -0.000949
      6.83881      2.18927     10.10749         0.000415      0.000207     -0.000063
      5.28697      4.02329      8.34160        -0.000367     -0.000348     -0.001198
      3.18659      3.65992      3.72870         0.001725     -0.010782     -0.000282
      6.19658      1.50431      7.17139         0.001772     -0.001518     -0.000037
      5.24168      1.14350      2.55836        -0.000338      0.004216     -0.001107
      5.93484      5.62485      4.63842         0.001795      0.003563      0.006098
      3.82684      2.99270      0.81004        -0.000209     -0.000067     -0.000360
      1.66990      3.64795      6.27688        -0.001795     -0.003563     -0.006098
      6.83260      6.12281     10.10277         0.000365      0.000523      0.000522
      2.23310      4.02142      8.34582         0.001236      0.000981      0.000802
      6.19744      3.66570      3.76198        -0.000788     -0.000941     -0.002531
      4.41814      5.61287      7.18661        -0.001725      0.010782      0.000282
      5.37163      5.25138      2.56949        -0.001236     -0.000981     -0.000802
      3.80084      8.25087     10.40875         0.000207     -0.000076      0.000147
      0.74678      5.11505      0.50461        -0.000348      0.000022      0.000161
      6.85795      4.15774     10.41070         0.000348     -0.000022     -0.000161
      3.80389      1.02192      0.50656        -0.000207      0.000076     -0.000147
 -----------------------------------------------------------------------------------
    total drift:                                0.000000      0.000000     -0.000000
```

The levels, in eV, are:

```
on the mesh  k = 0.0000 0.0000 0.0000  highest filled 2.8879  lowest empty 4.6025
on the mesh  k = 0.0000 0.0000 0.5000  highest filled 2.8867  lowest empty 4.6013
at an edge   k = 0.0000 0.0000 0.0000  highest filled 2.8878  lowest empty 4.6026
```

The gap is 4.6013 − 2.8879 = 1.7134 eV.

At a target of 7.00 GPa the points were:

```
point 1
DAV:   9    -0.423606326812E+03    0.12519E-06   -0.53861E-06  3512   0.194E-02
   1 F= -.42360633E+03 E0= -.42360633E+03  d E =-.282245E-43
  in kB      53.80854    60.46070    54.30080     1.48978     0.28800    -1.37611
  largest force 685.5 meV/Å
point 2
DAV:  10    -0.424184563697E+03   -0.14891E-05   -0.69334E-06  3696   0.175E-02
   1 F= -.42418456E+03 E0= -.42418456E+03  d E =-.374234E-34
  in kB      57.06221    54.67501    58.63327     0.76023    -6.36327     0.09004
  largest force 642.9 meV/Å
point 3
DAV:  11    -0.424411825410E+03    0.26017E-05   -0.10811E-06  3016   0.118E-02
   1 F= -.42441183E+03 E0= -.42441183E+03  d E =-.205964E-31
  in kB      55.84356    41.96253    44.29128     0.81667    -6.29444     0.35279
  largest force 1165.7 meV/Å
point 4
DAV:   9    -0.424591016292E+03   -0.98963E-06   -0.28596E-05  5784   0.348E-02
   1 F= -.42459102E+03 E0= -.42459102E+03  d E =-.129287E-21
  in kB      68.90579    56.45382    64.24941     1.56275    -7.25893     0.07535
  largest force 921.6 meV/Å
point 5
DAV:  11    -0.424655131557E+03    0.91857E-06   -0.12056E-06  2960   0.109E-02
   1 F= -.42465513E+03 E0= -.42465513E+03  d E =-.342108E-22
  in kB      67.53517    79.70161    73.93431    -1.02896     2.98948     2.48947
  largest force 1213.6 meV/Å
point 6
DAV:  11    -0.424612603932E+03   -0.79628E-06   -0.17659E-06  3200   0.136E-02
   1 F= -.42461260E+03 E0= -.42461260E+03  d E =-.750067E-43
  in kB      58.76260    66.87370    55.28541     1.68508    11.53180    -0.99269
  largest force 760.5 meV/Å
point 7
DAV:  11    -0.424803716332E+03    0.19856E-05   -0.19925E-06  3104   0.160E-02
   1 F= -.42480372E+03 E0= -.42480372E+03  d E =-.171317E-11
  in kB      64.55257    62.34368    59.44131     1.35654    -1.98602    -0.11303
  largest force 383.3 meV/Å
point 8
DAV:  11    -0.424802419861E+03   -0.97003E-07   -0.71262E-07  2872   0.625E-03
   1 F= -.42480242E+03 E0= -.42480242E+03  d E =-.235874E-36
  in kB      63.41220    68.81668    64.18710    -2.42466     2.67054     1.58650
  largest force 742.7 meV/Å
point 9
DAV:   9    -0.424757161026E+03   -0.20818E-05   -0.11117E-05  4688   0.264E-02
   1 F= -.42475716E+03 E0= -.42475716E+03  d E =-.250000E-39
  in kB      63.95388    69.98038    64.30718     3.27524     4.48675    -3.13382
  largest force 706.6 meV/Å
point 10
DAV:  10    -0.424828731232E+03   -0.11772E-05   -0.20045E-06  2984   0.874E-03
   1 F= -.42482873E+03 E0= -.42482873E+03  d E =-.511604E-30
  in kB      64.41952    63.82101    62.24851    -0.19280    -1.17878     0.98315
  largest force 148.6 meV/Å
point 11
DAV:   8    -0.424828705476E+03   -0.24652E-05   -0.20776E-05  5224   0.303E-02
   1 F= -.42482871E+03 E0= -.42482871E+03  d E =-.997506E-35
  in kB      64.84124    66.51487    64.85342     1.33011     0.84033    -1.26387
  largest force 230.9 meV/Å
point 12
DAV:   9    -0.424808695704E+03   -0.67644E-06   -0.57261E-06  3288   0.141E-02
   1 F= -.42480870E+03 E0= -.42480870E+03  d E =-.347115E-28
  in kB      65.69917    61.76709    63.57735    -1.03009     0.78092     0.79368
  largest force 395.1 meV/Å
point 13
DAV:   9    -0.424841755236E+03   -0.59552E-06   -0.38439E-06  3024   0.107E-02
   1 F= -.42484176E+03 E0= -.42484176E+03  d E =-.336231E-33
  in kB      65.14507    67.90439    65.48485     0.42847     0.43387     0.10891
  largest force 93.5 meV/Å
point 14
DAV:   8    -0.424844306546E+03   -0.24965E-06   -0.37736E-06  3152   0.121E-02
   1 F= -.42484431E+03 E0= -.42484431E+03  d E =-.197532E-30
  in kB      65.30843    62.81890    63.04280    -0.19154    -0.60532     0.57870
  largest force 150.5 meV/Å
point 15
DAV:   9    -0.424844168705E+03   -0.50637E-07   -0.11982E-06  2808   0.613E-03
   1 F= -.42484417E+03 E0= -.42484417E+03  d E =-.771893E-32
  in kB      65.52269    65.04343    65.82118     0.13223    -0.07965     0.20818
  largest force 64.4 meV/Å
point 16
DAV:   9    -0.424850492428E+03   -0.35605E-06   -0.15381E-06  2720   0.837E-03
   1 F= -.42485049E+03 E0= -.42485049E+03  d E =-.157916E-33
  in kB      65.35605    65.54287    65.78855     0.26994     0.04198    -0.07898
  largest force 82.0 meV/Å
point 17
DAV:   6    -0.424849904324E+03   -0.23190E-05   -0.53924E-06  3680   0.132E-02
   1 F= -.42484990E+03 E0= -.42484990E+03  d E =-.266584E-32
  in kB      65.69786    64.81947    65.65208    -0.09713    -0.01776    -0.22326
  largest force 42.7 meV/Å
point 18
DAV:   6    -0.424849671265E+03   -0.43929E-06   -0.12952E-05  4808   0.182E-02
   1 F= -.42484967E+03 E0= -.42484967E+03  d E =-.184143E-31
  in kB      65.63138    65.83694    66.15565     0.10516     0.22961     0.16561
  largest force 124.7 meV/Å
point 19
DAV:   8    -0.424850781967E+03    0.19719E-06   -0.99032E-07  2752   0.740E-03
   1 F= -.42485078E+03 E0= -.42485078E+03  d E =-.231441E-32
  in kB      65.50095    65.56732    65.41822    -0.04390    -0.00668    -0.09048
  largest force 23.1 meV/Å
point 20
DAV:   6    -0.424850821790E+03   -0.88037E-06   -0.24333E-06  3016   0.959E-03
   1 F= -.42485082E+03 E0= -.42485082E+03  d E =-.850270E-32
  in kB      65.56836    65.44267    65.76636     0.15775     0.01164    -0.02530
  largest force 23.4 meV/Å
point 21
DAV:   5    -0.424851065258E+03    0.26922E-05   -0.16635E-05  4912   0.284E-02
   1 F= -.42485107E+03 E0= -.42485107E+03  d E =-.477185E-32
  in kB      65.56147    65.44304    65.70194     0.02913     0.05033    -0.08781
  largest force 11.8 meV/Å
```

The last point's cell, positions and forces are:

```
  volume of cell :      512.75
      direct lattice vectors                 reciprocal lattice vectors
     5.942909299  0.009516799  0.002275131     0.168277601 -0.000512749 -0.023576588
     0.026320496  8.073632576  0.012274927    -0.000193584  0.123879652 -0.012521529
     1.500847784  1.082743073 10.688734566    -0.000035596 -0.000142154  0.093575842

 POSITION                                       TOTAL-FORCE (eV/Angst)
 -----------------------------------------------------------------------------------
      2.23564      6.14046      8.73501         0.002497      0.001154     -0.000525
      2.22613      7.06051      1.96768         0.000504      0.000727      0.000086
      6.70393      8.15976     10.23754        -0.000440      0.000191     -0.000323
      4.32373      6.59862      5.36056         0.000435     -0.000783      0.000114
      0.76615      1.00613      0.46575         0.000440     -0.000191      0.000323
      2.27603      2.09979      8.81095         0.000229      0.000276      0.001002
      5.19404      7.06610      1.89233        -0.000229     -0.000276     -0.001002
      1.36344      6.60768      5.34462         0.000650     -0.000449     -0.001005
      5.24395      2.10539      8.73560        -0.000504     -0.000727     -0.000086
      5.23444      3.02543      1.96827        -0.002497     -0.001154      0.000525
      3.75379      4.12328     10.23832        -0.000010     -0.000146     -0.000100
      6.10664      2.55822      5.35866        -0.000650      0.000449      0.001005
      3.71629      5.04262      0.46496         0.000010      0.000146      0.000100
      5.20230      6.13190      8.81976        -0.001378      0.001304     -0.002652
      2.26778      3.03399      1.88352         0.001378     -0.001304      0.002652
      3.14635      2.56727      5.34272        -0.000435      0.000783     -0.000114
      2.76613      4.76946      3.57452        -0.001032     -0.010564     -0.004860
      5.75186      8.41212      7.13205         0.000347      0.000255     -0.003671
      1.71822      0.75377      3.57124        -0.000347     -0.000255      0.003671
      2.78926      8.43754      7.12451        -0.001427      0.000501      0.000096
      4.68082      0.72835      3.57878         0.001427     -0.000501     -0.000096
      1.72799      4.38141      7.11102        -0.001466      0.005425     -0.000282
      5.74209      4.78448      3.59227         0.001466     -0.005425      0.000282
      4.70394      4.39644      7.12877         0.001032      0.010564      0.004860
      2.85660      5.52919      4.55441        -0.000241      0.006431      0.009928
      3.70647      7.12598      0.80753        -0.000161     -0.000250      0.000184
      2.85074      7.67873      6.14281         0.000921      0.001639      0.001673
      3.71499      6.19194      9.90602        -0.000133     -0.000640      0.001044
      2.32269      8.03433      8.22028         0.000232      0.001986     -0.002727
      4.31527      7.62686      3.66903        -0.000783      0.001330     -0.001214
      1.35708      5.56380      7.02283         0.002878     -0.002374     -0.000267
      2.27017      5.17316      2.49621         0.000258     -0.002376      0.000924
      1.64053      1.51415      4.55020        -0.000317     -0.004495     -0.001512
      0.75941      7.00900      0.80422         0.000262      0.000032      0.000234
      5.82954      7.65174      6.15308         0.000317      0.004495      0.001512
      3.76360      2.03991      9.89576         0.000161      0.000250     -0.000184
      5.26963      8.01441      8.21756        -0.002707     -0.005482      0.007763
      1.35150      7.65050      3.66528        -0.001873     -0.001127      0.004115
      3.15481      1.53903      7.03425         0.000783     -0.001330      0.001214
      2.20044      1.15148      2.48573         0.002707      0.005482     -0.007763
      4.61933      1.48716      4.56048        -0.000921     -0.001639     -0.001673
      0.75654      3.08926      0.80339        -0.000194      0.000418     -0.000106
      4.61348      3.63670      6.14888         0.000241     -0.006431     -0.009928
      6.71067      2.15689      9.89907        -0.000262     -0.000032     -0.000234
      5.19990      3.99273      8.20708        -0.000258      0.002376     -0.000924
      3.15840      3.59325      3.64558        -0.000811      0.004806     -0.002934
      6.11858      1.51539      7.03800         0.001873      0.001127     -0.004115
      5.14738      1.13157      2.48300        -0.000232     -0.001986      0.002727
      5.82596      5.54937      4.56568         0.003892      0.002775      0.006858
      3.75509      2.97395      0.79726         0.000133      0.000640     -0.001044
      1.64412      3.61652      6.13761        -0.003892     -0.002775     -0.006858
      6.71354      6.07663      9.89990         0.000194     -0.000418      0.000106
      2.19721      3.98303      8.20676         0.003517     -0.001530      0.008369
      6.11300      3.60210      3.68045        -0.002878      0.002374      0.000267
      4.31168      5.57264      7.05771         0.000811     -0.004806      0.002934
      5.27287      5.18286      2.49653        -0.003517      0.001530     -0.008369
      3.73530      8.15516     10.17747        -0.000084      0.000110      0.000098
      0.73946      5.04791      0.53256         0.000074      0.000233     -0.000032
      6.73062      4.11798     10.17073        -0.000074     -0.000233      0.000032
      3.73478      1.01073      0.52582         0.000084     -0.000110     -0.000098
 -----------------------------------------------------------------------------------
    total drift:                               -0.000000      0.000000     -0.000000
```

The levels, in eV, are:

```
on the mesh  k = 0.0000 0.0000 0.0000  highest filled 3.4636  lowest empty 4.9528
on the mesh  k = 0.0000 0.0000 0.5000  highest filled 3.4621  lowest empty 4.9504
at an edge   k = 0.0000 0.0000 0.0000  highest filled 3.4635  lowest empty 4.9527
```

The gap is 4.9504 − 3.4636 = 1.4868 eV.

At a target of 15.00 GPa the points were:

```
point 1
DAV:  10    -0.421689379510E+03   -0.15687E-05   -0.16484E-06  2992   0.561E-03
   1 F= -.42168938E+03 E0= -.42168938E+03  d E =-.350388E-21
  in kB     138.76481   135.64286   129.80713     1.22980     0.68473    -0.20972
  largest force 390.6 meV/Å
point 2
DAV:  10    -0.422009537955E+03    0.14449E-05   -0.52720E-06  3256   0.157E-02
   1 F= -.42200954E+03 E0= -.42200954E+03  d E =-.231286E-35
  in kB     144.31461   130.38013   134.56369     1.70860    -3.16845     0.06548
  largest force 483.2 meV/Å
point 3
DAV:  10    -0.422083159347E+03   -0.79732E-06   -0.49910E-06  3216   0.108E-02
   1 F= -.42208316E+03 E0= -.42208316E+03  d E =-.336473E-11
  in kB     146.24041   121.76341   120.14348     0.10412   -14.11745    -0.02149
  largest force 1048.7 meV/Å
point 4
DAV:   9    -0.422203379104E+03    0.15689E-06   -0.80023E-06  3640   0.135E-02
   1 F= -.42220338E+03 E0= -.42220338E+03  d E =-.866701E-12
  in kB     144.04690   147.11520   142.46776     0.21238    -2.81110    -0.22336
  largest force 311.5 meV/Å
point 5
DAV:   9    -0.422186359411E+03   -0.24821E-05   -0.15220E-05  4584   0.246E-02
   1 F= -.42218636E+03 E0= -.42218636E+03  d E =-.270779E-39
  in kB     144.04710   157.48269   161.07132    -1.22604     6.66144     1.06510
  largest force 751.0 meV/Å
point 6
DAV:   9    -0.422254070566E+03   -0.20011E-05   -0.16852E-05  4512   0.295E-02
   1 F= -.42225407E+03 E0= -.42225407E+03  d E =-.309587E-26
  in kB     143.55053   149.61999   143.44698     0.03942     0.17681    -0.02851
  largest force 94.1 meV/Å
point 7
DAV:   9    -0.422280686855E+03   -0.81162E-06   -0.16294E-06  2808   0.672E-03
   1 F= -.42228069E+03 E0= -.42228069E+03  d E =-.577616E-20
  in kB     144.23076   146.97032   143.51059     0.23354     0.03318     0.16736
  largest force 62.8 meV/Å
point 8
DAV:   9    -0.422289110702E+03    0.16455E-06   -0.22812E-06  2952   0.864E-03
   1 F= -.42228911E+03 E0= -.42228911E+03  d E =-.174924E-17
  in kB     145.31485   144.35752   144.03710    -0.28672    -0.51884     0.25685
  largest force 106.1 meV/Å
point 9
DAV:   9    -0.422299241281E+03   -0.48436E-06   -0.13422E-06  2928   0.682E-03
   1 F= -.42229924E+03 E0= -.42229924E+03  d E =-.263500E-16
  in kB     145.37145   144.55668   144.83160     0.71580    -0.62734    -1.05352
  largest force 194.3 meV/Å
point 10
DAV:   8    -0.422298201585E+03    0.16324E-05   -0.23707E-06  2984   0.116E-02
   1 F= -.42229820E+03 E0= -.42229820E+03  d E =-.452819E-17
  in kB     145.36983   146.36555   145.26303    -0.02856     0.28057     0.09976
  largest force 56.6 meV/Å
point 11
DAV:   6    -0.422304446434E+03    0.13242E-06   -0.12696E-05  4376   0.165E-02
   1 F= -.42230445E+03 E0= -.42230445E+03  d E =-.768405E-17
  in kB     145.34526   145.53117   145.40617     0.00638     0.03463    -0.26060
  largest force 25.8 meV/Å
point 12
DAV:   6    -0.422307030673E+03    0.13748E-05   -0.12919E-05  4376   0.175E-02
   1 F= -.42230703E+03 E0= -.42230703E+03  d E =-.332398E-17
  in kB     145.39953   144.66949   145.11301    -0.06263    -0.51036     0.00552
  largest force 61.0 meV/Å
point 13
DAV:   7    -0.422304206977E+03    0.29543E-05   -0.91281E-06  3624   0.120E-02
   1 F= -.42230421E+03 E0= -.42230421E+03  d E =-.436724E-16
  in kB     145.42722   145.50931   145.23332    -0.08062     0.03855    -0.14588
  largest force 8.6 meV/Å
```

The last point's cell, positions and forces are:

```
  volume of cell :      474.61
      direct lattice vectors                 reciprocal lattice vectors
     5.777472527  0.017361543  0.009527721     0.173128591 -0.000740746 -0.024435586
     0.036568942  7.895217339  0.019757233    -0.000359325  0.126693084 -0.012972158
     1.473864925  1.070068813 10.410043224    -0.000157773 -0.000239773  0.096108065

 POSITION                                       TOTAL-FORCE (eV/Angst)
 -----------------------------------------------------------------------------------
      2.21277      6.00915      8.50229        -0.005346      0.002715      0.000846
      2.18088      6.91002      1.92970         0.003700     -0.002065     -0.001947
      6.54552      7.99374      9.96210        -0.000043      0.000262     -0.000093
      4.21134      6.46115      5.23617         0.004974     -0.000660      0.001344
      0.74239      0.98890      0.47723         0.000043     -0.000262      0.000093
      2.21964      2.05932      8.56739        -0.002141      0.000869      0.000620
      5.06827      6.92333      1.87194         0.002141     -0.000869     -0.000620
      1.33301      6.47016      5.20408         0.003672     -0.002205     -0.002465
      5.10702      2.07262      8.50963        -0.003700      0.002065      0.001947
      5.07513      2.97350      1.93704         0.005346     -0.002715     -0.000846
      3.66891      4.04311      9.95094         0.000075      0.000950     -0.000430
      5.95490      2.51249      5.23525        -0.003672      0.002205      0.002465
      3.61900      4.93954      0.48839        -0.000075     -0.000950      0.000430
      5.09113      6.01145      8.58631        -0.002792      0.003762     -0.002680
      2.19678      2.97120      1.85301         0.002792     -0.003762      0.002680
      3.07657      2.52149      5.20316        -0.004974      0.000660     -0.001344
      2.71354      4.65246      3.47549        -0.000258      0.002307      0.001557
      5.62803      8.25735      6.97393        -0.000441      0.002307      0.000506
      1.65988      0.72529      3.46540         0.000441     -0.002307     -0.000506
      2.74526      8.27540      6.95064        -0.000530      0.001194      0.000554
      4.54265      0.70724      3.48868         0.000530     -0.001194     -0.000554
      1.68267      4.31031      6.93163         0.000900     -0.000733     -0.004794
      5.60523      4.67233      3.50770        -0.000900      0.000733      0.004794
      4.57436      4.33019      6.96384         0.000258     -0.002307     -0.001557
      2.78774      5.40482      4.45636        -0.003435     -0.002445     -0.005382
      3.61871      6.94578      0.80342         0.000097     -0.000353      0.000276
      2.77516      7.53156      5.96308         0.000121     -0.003930     -0.003873
      3.64062      6.04213      9.65079         0.000196      0.000659      0.000456
      2.28220      7.87097      8.04450        -0.000369      0.000648      0.000794
      4.15953      7.43899      3.57642        -0.001891     -0.001109     -0.002192
      1.28734      5.48239      6.85583        -0.000605     -0.002525      0.001279
      2.20920      5.05104      2.40303         0.000900      0.001291      0.001447
      1.61396      1.47619      4.44671         0.000327      0.001193      0.001652
      0.74995      6.87962      0.79664        -0.001032      0.000232     -0.000195
      5.67395      7.50646      5.99262        -0.000327     -0.001193     -0.001652
      3.66920      2.03687      9.63591        -0.000097      0.000353     -0.000276
      5.14419      7.86604      8.05767        -0.000815     -0.000092      0.000200
      1.26800      7.45827      3.56134        -0.002212      0.001495      0.000679
      3.12838      1.54366      6.86291         0.001891      0.001109      0.002192
      2.14372      1.11660      2.38166         0.000815      0.000092     -0.000200
      4.51274      1.45108      4.47625        -0.000121      0.003930      0.003873
      0.73464      2.99480      0.79421        -0.000114     -0.000069      0.000045
      4.50016      3.57782      5.98296         0.003435      0.002445      0.005382
      6.53796      2.10303      9.64268         0.001032     -0.000232      0.000195
      5.07871      3.93160      8.03630        -0.000900     -0.001291     -0.001447
      3.13213      3.48751      3.53912         0.001359     -0.000216      0.000016
      6.01990      1.52438      6.87798         0.002212     -0.001495     -0.000679
      5.00571      1.11168      2.39483         0.000369     -0.000648     -0.000794
      5.67156      5.42470      4.48579        -0.003672     -0.003763     -0.006860
      3.64729      2.94052      0.78854        -0.000196     -0.000659     -0.000456
      1.61635      3.55795      5.95354         0.003672      0.003763      0.006860
      6.55327      5.98785      9.64512         0.000114      0.000069     -0.000045
      2.15991      3.91084      8.02127        -0.003920      0.000528     -0.004318
      6.00056      3.50026      3.58350         0.000605      0.002525     -0.001279
      4.15578      5.49514      6.90021        -0.001359      0.000216     -0.000016
      5.12800      5.07181      2.41806         0.003920     -0.000528      0.004318
      3.66029      7.98924      9.88197        -0.000049      0.000074     -0.000057
      0.72864      4.93602      0.56177         0.000044      0.000127      0.000394
      6.55927      4.04663      9.87756        -0.000044     -0.000127     -0.000394
      3.62762      0.99341      0.55736         0.000049     -0.000074      0.000057
 -----------------------------------------------------------------------------------
    total drift:                                0.000000      0.000000      0.000000
```

The levels, in eV, are:

```
on the mesh  k = 0.0000 0.0000 0.0000  highest filled 4.3650  lowest empty 5.5530
on the mesh  k = 0.0000 0.0000 0.5000  highest filled 4.3629  lowest empty 5.5488
at an edge   k = 0.0000 0.0000 0.0000  highest filled 4.3651  lowest empty 5.5529
```

The gap is 5.5488 − 4.3651 = 1.1837 eV.

Together, the points are:

| pressure (GPa) | volume (Å³/atom) | energy (meV/atom) | a, b, c (Å) | space group | gap (eV) | Li–O (Å) | Mg–O (Å) | N–O (Å) |
| --- | --- | --- | --- | --- | --- | --- | --- | --- |
| 0.000 | 9.449 | 0.00 | 6.1523, 8.2782, 11.2939 | P-1 | 1.929 | 2.0582 | 2.0013 | 1.2502 |
| 3.014 | 8.996 | 4.07 | 6.0517, 8.1800, 11.0656 | P-1 | 1.713 | 2.0220 | 1.9910 | 1.2485 |
| 7.027 | 8.546 | 17.79 | 5.9429, 8.0737, 10.8478 | P-1 | 1.487 | 1.9856 | 1.9784 | 1.2465 |
| 15.051 | 7.910 | 60.24 | 5.7775, 7.8953, 10.5682 | P-1 | 1.184 | 1.9326 | 1.9561 | 1.2430 |

By 15.05 GPa the crystal's lengths have changed by -5.75% on average, and its mean bond lengths by -6.11% for Li–O, -2.26% for Mg–O and -0.58% for N–O. The columns of bonds follow the same pairs of atoms at every pressure, those that at rest are within 1.2 times an atom's nearest distance and under 1 Å longer than the sum of the covalent radii, or else under 1.1 times that sum, counting only a cation's distances to anions.

The Birch–Murnaghan equation of third order is P = (3K/2)(x⁷ − x⁵)[1 + (3/4)(K′ − 4)(x² − 1)], with x = (V₀/V)^(1/3). With V₀ held at 9.449 Å³/atom, a fit to 4 points gives K = 54.5 ± 0.2 GPa and K′ = 4.94 ± 0.04, where the error bars are the standard errors of the fit. It returns the pressures 0.000 3.024 7.020 15.052 GPa, and misses none by more than 0.010. A single crystal under pressure has the same stress everywhere, so K should equal Reuss's bound from the elastic tensor, which is 53.4 GPa.

The parabola through the three points nearest to zero pressure gives the gap a slope of -77.8 ± 2.9 meV/GPa. Against the logarithm of the volume the slope, which is the gap's deformation potential, is +4.35 ± 0.25 eV. The error bar is the largest change as further points join the fit.

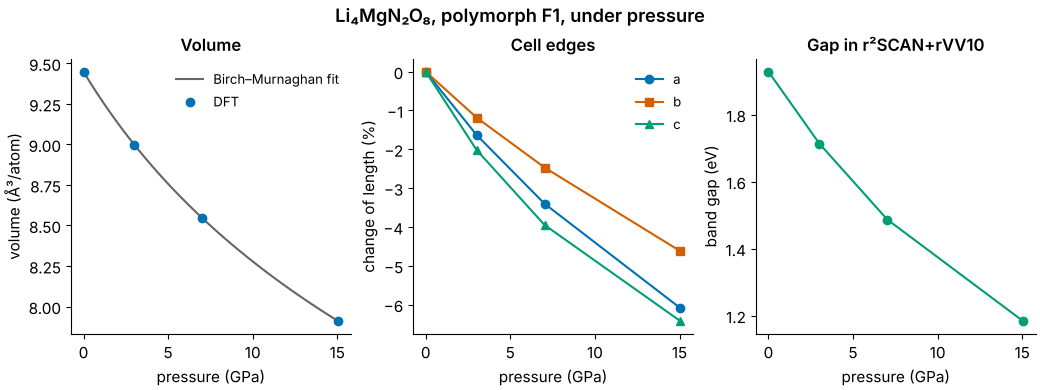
The volume of polymorph F1 against pressure (left), and the change in its cell's edges (middle) and its gap in DFT (right). That is the conventional P-1 cell of these runs, whose a, b and c at rest are 6.15, 8.28 and 11.29 Å. At 15.05 GPa the volume is 16.3% smaller than at rest.

### As a strained film

The (0 0 1) planes are the lattice's most widely spaced, with the normal (0.00, 0.00, 1.00), and are the one orientation tried for a film. That plane is stretched or squeezed equally in all directions, as a substrate would hold it, with a positive misfit for a stretch, while the atoms, the thickness and the tilt of the cell's third axis relax. The cell is bulk crystal, with no surface or interface.

At a misfit of -2.0% the points were:

```
point 1
DAV:  11    -0.425470746432E+03    0.17776E-05   -0.71350E-07  3080   0.574E-03
   1 F= -.42547075E+03 E0= -.42547075E+03  d E =-.141309E-23
  in kB      35.51008    88.11596    30.08149     0.75446     0.47886     0.05916
  largest force 1602.5 meV/Å
point 2
DAV:  10    -0.425732724496E+03   -0.10911E-05   -0.16603E-06  3168   0.129E-02
   1 F= -.42573272E+03 E0= -.42573272E+03  d E =-.207401E-38
  in kB      27.15234    26.50556     1.21930     0.95024    -0.89310    -0.21425
  largest force 229.0 meV/Å
point 3
DAV:  11    -0.425734164593E+03    0.15530E-05   -0.92438E-07  2824   0.678E-03
   1 F= -.42573416E+03 E0= -.42573416E+03  d E =-.411306E-29
  in kB      25.41742    14.33081    -5.54648     1.04361     0.16892    -0.02649
  largest force 130.3 meV/Å
point 4
DAV:   9    -0.425741358506E+03   -0.44483E-06   -0.71217E-06  3536   0.209E-02
   1 F= -.42574136E+03 E0= -.42574136E+03  d E =-.260762E-28
  in kB      26.17007    19.68366    -1.03093     0.95274    -0.21978    -0.11770
  largest force 28.6 meV/Å
point 5
DAV:   7    -0.425746867427E+03    0.23612E-05   -0.31301E-06  3224   0.104E-02
   1 F= -.42574687E+03 E0= -.42574687E+03  d E =-.136551E-25
  in kB      25.61442    17.18770    -2.79900     1.02109    -0.28305    -0.06048
  largest force 22.3 meV/Å
point 6
DAV:   9    -0.425748377739E+03   -0.26183E-05   -0.20250E-06  2976   0.840E-03
   1 F= -.42574838E+03 E0= -.42574838E+03  d E =-.729258E-26
  in kB      24.81620    13.86319    -4.60009     1.07658    -0.26599    -0.02032
  largest force 66.4 meV/Å
point 7
DAV:   9    -0.425746188600E+03   -0.24220E-05   -0.44650E-06  3064   0.995E-03
   1 F= -.42574619E+03 E0= -.42574619E+03  d E =-.239153E-19
  in kB      24.50892    12.46684    -7.06085     0.99419     0.12912    -0.05144
  largest force 51.9 meV/Å
point 8
DAV:   8    -0.425750625716E+03    0.61079E-06   -0.42856E-06  3168   0.131E-02
   1 F= -.42575063E+03 E0= -.42575063E+03  d E =-.377466E-24
  in kB      24.98267    15.24965    -4.40454     0.97969     0.01928    -0.07441
  largest force 13.7 meV/Å
point 9
DAV:   8    -0.425750422740E+03    0.28096E-06   -0.27374E-06  2856   0.116E-02
   1 F= -.42575042E+03 E0= -.42575042E+03  d E =-.254469E-22
  in kB      25.03973    14.97463    -4.29172     0.92799    -0.05102    -0.02450
  largest force 21.6 meV/Å
point 10
DAV:   8    -0.425750876200E+03    0.31330E-06   -0.18552E-06  2752   0.956E-03
   1 F= -.42575088E+03 E0= -.42575088E+03  d E =-.674207E-23
  in kB      25.00108    15.07791    -4.43972     0.96994     0.02884    -0.05650
  largest force 6.4 meV/Å
```

The last point's cell, positions and forces are:

```
  volume of cell :      553.26
      direct lattice vectors                 reciprocal lattice vectors
     6.029247958  0.001716571  0.001307844     0.165863095 -0.000370838 -0.022244887
     0.016223183  8.112623357 -0.014279435    -0.000032612  0.123244655 -0.011419571
     1.519130935  1.048316577 11.309520371    -0.000019222  0.000155652  0.088409234

 POSITION                                       TOTAL-FORCE (eV/Angst)
 -----------------------------------------------------------------------------------
      2.23459      6.12342      9.22971        -0.000514     -0.000007      0.000371
      2.22599      7.10891      2.05690        -0.000948      0.000502     -0.000005
      6.78728      8.14543     10.87113        -0.000522     -0.000568      0.000207
      4.35004      6.60320      5.65001        -0.001741     -0.000207     -0.000140
      0.77732      1.01722      0.42542         0.000522      0.000568     -0.000207
      2.32156      2.06445      9.32189        -0.001413     -0.003071      0.003127
      5.24304      7.09820      1.97466         0.001413      0.003071     -0.003127
      1.34483      6.61972      5.63836         0.001346     -0.000238      0.000699
      5.33861      2.05374      9.23965         0.000948     -0.000502      0.000005
      5.33001      3.03924      2.06683         0.000514      0.000007     -0.000371
      3.80603      4.09587     10.88069        -0.000336      0.000300      0.000836
      6.21977      2.54293      5.65819        -0.001346      0.000238     -0.000699
      3.75858      5.06679      0.41585         0.000336     -0.000300     -0.000836
      5.25012      6.09822      9.31954        -0.000461     -0.000538      0.000814
      2.31448      3.06443      1.97701         0.000461      0.000538     -0.000814
      3.21456      2.55946      5.64654         0.001741      0.000207      0.000140
      2.80676      4.79997      3.79195         0.000013     -0.001763     -0.000111
      5.82870      8.39823      7.49547        -0.000358      0.002451     -0.002039
      1.73591      0.76443      3.80108         0.000358     -0.002451      0.002039
      2.82520      8.42902      7.50077        -0.001775      0.000175     -0.001393
      4.73940      0.73364      3.79578         0.001775     -0.000175      0.001393
      1.73838      4.35454      7.50287        -0.000877      0.001015     -0.000218
      5.82623      4.80811      3.79368         0.000877     -0.001015      0.000218
      4.75785      4.36269      7.50460        -0.000013      0.001763      0.000111
      2.85322      5.54913      4.78892        -0.002149      0.003518     -0.004857
      3.74349      7.17583      0.82598        -0.000962     -0.000647      0.001005
      2.85647      7.67017      6.51184        -0.004199      0.000817     -0.002213
      3.75157      6.19707     10.46700        -0.000989      0.000370     -0.000138
      2.36721      8.03229      8.60401        -0.003714     -0.000578     -0.002317
      4.34430      7.67597      3.86853        -0.004420      0.000202     -0.004179
      1.34596      5.53271      7.41099         0.004101     -0.001275     -0.000823
      2.33420      5.20654      2.70189        -0.000977     -0.002024     -0.002576
      1.69184      1.51388      4.79664         0.001968      0.000807     -0.001874
      0.75678      7.02620      0.82177         0.000006     -0.000268      0.000471
      5.87276      7.64878      6.49991        -0.001968     -0.000807      0.001874
      3.82111      1.98682     10.47057         0.000962      0.000647     -0.001005
      5.37091      7.99316      8.59073        -0.001880     -0.000818     -0.000995
      1.35177      7.69965      3.86864        -0.002756      0.004161     -0.002854
      3.22030      1.48669      7.42802         0.004420     -0.000202      0.004179
      2.19369      1.16949      2.70582         0.001880      0.000818      0.000995
      4.70813      1.49248      4.78471         0.004199     -0.000817      0.002213
      0.76974      3.12339      0.82905         0.000565     -0.000348     -0.000227
      4.71138      3.61353      6.50763         0.002149     -0.003518      0.004857
      6.80783      2.13646     10.47478        -0.000006      0.000268     -0.000471
      5.23040      3.95611      8.59466         0.000977      0.002024      0.002576
      3.21835      3.62806      3.86440         0.001863      0.002540      0.003607
      6.21283      1.46301      7.42791         0.002756     -0.004161      0.002854
      5.19739      1.13037      2.69254         0.003714      0.000578      0.002317
      5.87351      5.56884      4.77887        -0.002222     -0.002235     -0.000130
      3.81304      2.96559      0.82955         0.000989     -0.000370      0.000138
      1.69109      3.59382      6.51768         0.002222      0.002235      0.000130
      6.79486      6.03927     10.46750        -0.000565      0.000348      0.000227
      2.19407      3.95826      8.60641        -0.002394     -0.002204     -0.000636
      6.21864      3.62995      3.88556        -0.004101      0.001275      0.000823
      4.34626      5.53460      7.43215        -0.001863     -0.002540     -0.003607
      5.37053      5.20439      2.69014         0.002394      0.002204      0.000636
      3.77326      8.15103     10.81572        -0.000387      0.000217     -0.000297
      0.74151      5.07361      0.47526        -0.000131     -0.000170      0.000013
      6.82309      4.08904     10.82129         0.000131      0.000170     -0.000013
      3.79134      1.01162      0.48083         0.000387     -0.000217      0.000297
 -----------------------------------------------------------------------------------
    total drift:                                0.000000     -0.000000      0.000000
```

The levels, in eV, are:

```
on the mesh  k = 0.0000 0.0000 0.0000  highest filled 2.6122  lowest empty 4.5109
on the mesh  k = 0.0000 0.0000 0.5000  highest filled 2.6114  lowest empty 4.5102
at an edge   k = 0.0000 0.0000 0.0000  highest filled 2.6123  lowest empty 4.5108
```

The gap is 4.5102 − 2.6123 = 1.8979 eV.

At a misfit of +2.0% the points were:

```
point 1
DAV:  13    -0.425519270941E+03   -0.80276E-06   -0.19627E-07  2720   0.304E-03
   1 F= -.42551927E+03 E0= -.42551927E+03  d E =-.184742E-48
  in kB     -37.24391   -79.01113   -32.00322    -0.76703    -0.54870    -0.14973
  largest force 1324.8 meV/Å
point 2
DAV:  11    -0.425749564675E+03    0.65334E-06   -0.23238E-06  2912   0.748E-03
   1 F= -.42574956E+03 E0= -.42574956E+03  d E =-.465304E-24
  in kB     -30.42640   -24.72085    -7.50647    -1.26932     0.37087     0.02277
  largest force 106.4 meV/Å
point 3
DAV:  11    -0.425755570715E+03    0.21405E-05   -0.54151E-07  2720   0.436E-03
   1 F= -.42575557E+03 E0= -.42575557E+03  d E =-.346658E-31
  in kB     -30.08878   -22.77394    -4.96345    -1.22950    -0.77098    -0.04717
  largest force 74.6 meV/Å
point 4
DAV:   7    -0.425757211763E+03   -0.20304E-05   -0.18162E-05  5296   0.257E-02
   1 F= -.42575721E+03 E0= -.42575721E+03  d E =-.935828E-27
  in kB     -29.86209   -22.96347    -3.90067    -1.21770    -0.38158     0.16625
  largest force 40.1 meV/Å
point 5
DAV:   8    -0.425758010727E+03    0.40912E-06   -0.56154E-06  3200   0.173E-02
   1 F= -.42575801E+03 E0= -.42575801E+03  d E =-.911601E-26
  in kB     -30.03473   -22.23555    -4.22553    -1.28306     0.30875    -0.02135
  largest force 26.2 meV/Å
point 6
DAV:   7    -0.425758359583E+03    0.59538E-06   -0.31230E-06  3400   0.186E-02
   1 F= -.42575836E+03 E0= -.42575836E+03  d E =-.111849E-24
  in kB     -30.08347   -22.05822    -4.25688    -1.25946     0.26024    -0.03000
  largest force 16.3 meV/Å
point 7
DAV:   6    -0.425758598585E+03   -0.36980E-06   -0.12911E-05  4264   0.157E-02
   1 F= -.42575860E+03 E0= -.42575860E+03  d E =-.142841E-23
  in kB     -29.91199   -22.18715    -4.18642    -1.26386    -0.12457    -0.01762
  largest force 8.3 meV/Å
```

The last point's cell, positions and forces are:

```
  volume of cell :      581.77
      direct lattice vectors                 reciprocal lattice vectors
     6.275340801  0.001786553 -0.000329279     0.159352776 -0.000286642 -0.022883117
     0.016867101  8.443751019  0.011689138    -0.000034359  0.118447667 -0.012150642
     1.578885695  1.126902873 10.980881682     0.000004815 -0.000126096  0.091079617

 POSITION                                       TOTAL-FORCE (eV/Angst)
 -----------------------------------------------------------------------------------
      2.32535      6.43885      8.96371        -0.002776     -0.002442      0.001638
      2.32483      7.36899      2.03386         0.001703     -0.001900     -0.003856
      7.06839      8.53622     10.56053        -0.002469      0.002801      0.000067
      4.60260      6.88709      5.50320        -0.002783      0.001101      0.007771
      0.80271      1.03622      0.43171         0.002469     -0.002801     -0.000067
      2.40838      2.20660      9.06334        -0.006630      0.002636      0.000136
      5.46271      7.36584      1.92890         0.006630     -0.002636     -0.000136
      1.47758      6.90984      5.49310         0.002136     -0.000916      0.001579
      5.54627      2.20345      8.95838        -0.001703      0.001900      0.003856
      5.54574      3.13359      2.02853         0.002776      0.002442     -0.001638
      3.95397      4.31411     10.55672        -0.000023     -0.001679      0.002325
      6.39352      2.66260      5.49914        -0.002136      0.000916     -0.001579
      3.91712      5.25833      0.43552         0.000023      0.001679     -0.002325
      5.46574      6.40561      9.07328        -0.001834      0.000000      0.001851
      2.40536      3.16683      1.91897         0.001834     -0.000000     -0.001851
      3.26850      2.68535      5.48904         0.002783     -0.001101     -0.007771
      2.88556      5.01968      3.68714         0.000415      0.001988      0.002692
      6.02905      8.74921      7.30414         0.000759     -0.001646     -0.000614
      1.84204      0.82323      3.68810        -0.000759      0.001646      0.000614
      2.89559      8.78836      7.30842         0.000380     -0.000959     -0.002107
      4.97551      0.78408      3.68382        -0.000380      0.000959      0.002107
      1.84786      4.54633      7.29761         0.000963     -0.002780     -0.001540
      6.02324      5.02611      3.69463        -0.000963      0.002780      0.001540
      4.98554      4.55276      7.30511        -0.000415     -0.001988     -0.002692
      3.03829      5.79180      4.65780        -0.000105     -0.004995     -0.003333
      3.90221      7.50961      0.81895         0.001438      0.000239     -0.001089
      3.04031      8.00514      6.34590        -0.002416      0.003647      0.005121
      3.90771      6.52471     10.19065         0.000011     -0.001110     -0.001849
      2.41312      8.38096      8.39853         0.001529      0.001244     -0.000773
      4.66834      8.02956      3.78868         0.001144      0.000923      0.001246
      1.54378      5.75098      7.19143        -0.000623      0.000667     -0.001954
      2.40046      5.44057      2.60659        -0.000997      0.000952      0.000657
      1.69033      1.59425      4.65840         0.000648     -0.003834     -0.004344
      0.79256      7.27456      0.80794         0.000016     -0.002138      0.000933
      6.18076      7.97819      6.33384        -0.000648      0.003834      0.004344
      3.96888      2.06283     10.17330        -0.001438     -0.000239      0.001089
      5.55714      8.33133      8.38931         0.001191     -0.001663      0.002556
      1.55073      8.06084      3.79192         0.002107      0.001639      0.002477
      3.20276      1.54288      7.20356        -0.001144     -0.000923     -0.001246
      2.31395      1.24111      2.60294        -0.001191      0.001663     -0.002556
      4.83078      1.56730      4.64634         0.002416     -0.003647     -0.005121
      0.79732      3.29026      0.80896        -0.000585      0.002261      0.001575
      4.83281      3.78064      6.33444         0.000105      0.004995      0.003333
      7.07853      2.29788     10.18430        -0.000016      0.002138     -0.000933
      5.47064      4.13187      8.38565         0.000997     -0.000952     -0.000657
      3.20316      3.81814      3.76888        -0.001004      0.001631      0.002193
      6.32036      1.51160      7.20032        -0.002107     -0.001639     -0.002477
      5.45797      1.19148      2.59371        -0.001529     -0.001244      0.000773
      6.17909      5.81177      4.65124        -0.001111     -0.002729     -0.003331
      3.96338      3.04773      0.80159        -0.000011      0.001110      0.001849
      1.69200      3.76067      6.34100         0.001111      0.002729      0.003331
      7.07378      6.28218     10.18328         0.000585     -0.002261     -0.001575
      2.32140      4.14348      8.39211         0.000711      0.000742     -0.001604
      6.32731      3.82146      3.80081         0.000623     -0.000667      0.001954
      4.66793      5.75430      7.22336         0.001004     -0.001631     -0.002193
      5.54969      5.42896      2.60013        -0.000711     -0.000742      0.001604
      3.93344      8.51931     10.52333        -0.000002     -0.000201     -0.000732
      0.77293      5.27914      0.47698         0.000121      0.000015      0.000453
      7.09817      4.29330     10.51527        -0.000121     -0.000015     -0.000453
      3.93765      1.05313      0.46891         0.000002      0.000201      0.000732
 -----------------------------------------------------------------------------------
    total drift:                                0.000000      0.000000      0.000000
```

The levels, in eV, are:

```
on the mesh  k = 0.0000 0.0000 0.0000  highest filled 2.1370  lowest empty 4.0920
on the mesh  k = 0.0000 0.0000 0.5000  highest filled 2.1360  lowest empty 4.0900
at an edge   k = 0.0000 0.0000 0.0000  highest filled 2.1369  lowest empty 4.0922
```

The gap is 4.0900 − 2.1370 = 1.9530 eV.

The stress that the unstrained cell keeps does work on any strain, which would favour one sign. So the strain energy is the energy less V₀ σ₀:ε, where ε is the whole strain of the relaxed cell. Together, the points are:

| misfit (%) | energy (meV/atom) | strain energy (meV/atom) | from the elastic tensor (meV/atom) | mean tension in the plane (GPa) | strain along the normal (%) | space group | gap (eV) |
| --- | --- | --- | --- | --- | --- | --- | --- |
| -2.0 | 2.80 | 2.73 | 2.74 | -2.438 | 1.61 | P-1 | 1.898 |
| 0.0 | 0.00 | 0.00 | 0.00 | 0.000 | 0.00 | P-1 | 1.929 |
| 2.0 | 2.67 | 2.74 | 2.74 | 2.195 | -1.37 | P-1 | 1.953 |

The elastic tensor gives this plane a biaxial modulus M of 116.2 GPa, an energy of M e² per volume, and a strain along the normal of -0.74 e. The strain energies depart from that as the response stops being linear.

A strain can split a band edge or change which band it is, so the gap's slope is given for each side, from the unstrained point and the nearest other. For each 1% by which the misfit rises it is +15 meV when squeezed and +12 meV when stretched.

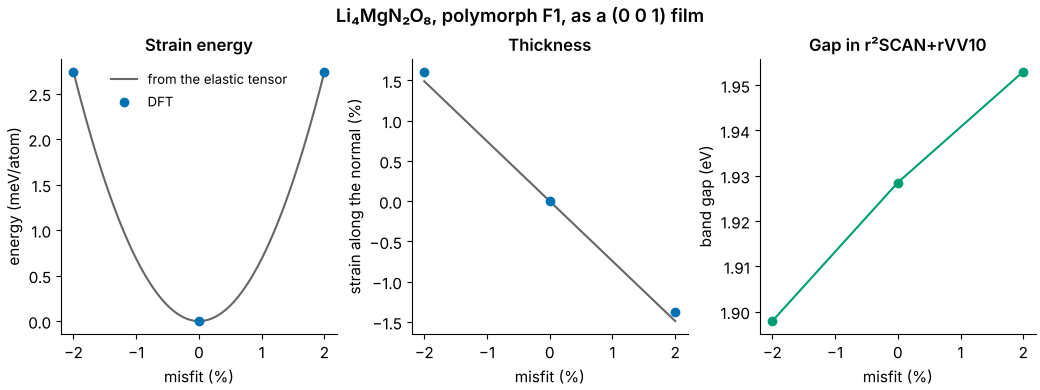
The strain energy of polymorph F1 when its (0 0 1) plane is stretched or squeezed equally in all directions (left), and its strain along the normal (middle) and its gap in DFT (right). The grey lines are what the elastic tensor predicts.

### How far to trust it

The error bars are those of the fits, and leave out the functional's error and the effect of temperature. These runs follow this polymorph alone, in its own cell and symmetry, so they would miss most transitions. These gaps are those of r²SCAN+rVV10, which are usually too small, so their changes mean more than their sizes.

## Ideal strength of Li4MgN2O8, polymorph F1

The ideal strength is the highest stress that a perfect crystal bears before it gives way. A real one fails at its flaws far sooner, but the ideal strength sets the limit, and shows which bonds go first and whether shear or tension is the easier way to fail.

This polymorph has several orderings, and the values are for one of them: F1-1, 60 atoms in P-1, standing for 88% of the weight at 300 K.

The settings and the unstrained structure are those of the elastic constants: VASP with plane waves up to 600 eV and r²SCAN+rVV10, in a cell of 60 atoms with a 3×3×2 k-mesh. There is no spin polarisation or spin–orbit coupling. A load is applied in steps, each to the last one's relaxed cell. One strain is imposed, and the other five and the atoms relax until those stresses match the unstrained cell's, to forces under 10 meV/Å, or 20 after eight points. A relaxation starts from a guess in the open learned potential PET-OMat, where that stays near the start. That guess could break a bond too soon, so where the stress falls by over 3% straight after its highest, the step is done again without it. A load ends once its stress has fallen by about 2% from its highest, or after twelve steps, or at a step that doesn't settle. So only the first peak is found, which may be a slip or a change of structure rather than a fracture. The first pull is across the most widely spaced planes. The shear slides the most widely spaced planes along their shortest repeat, in one sense only. The cell keeps whatever symmetry the load leaves it, so a weaker way of failing that breaks that symmetry, or needs a larger cell, would be missed. The numbers of k-points and of points in the Fourier grids stay as they were, so along a stretch the k-mesh gets finer and the grids coarser.

For each point the listings have VASP's last cycle, its energy in eV and its stress, and then the largest force. The stress is in kbar, in the order xx, yy, zz, xy, yz, zx, and is positive in compression. In the tables it is multiplied by −0.1 and resolved on the load. It is the true stress, and the strain is the engineering one. Normal stresses first have the finite basis's offset taken off, which is 0.468 GPa, with tension positive, times the unstrained volume over the cell's own. The unstrained cell keeps a stress of -0.048 -0.045 -0.051 -0.003 0.005 0.003 GPa, with tension positive and in the order xx, yy, zz, yz, xz, xy. Indices are the conventional cell's, and Cartesian directions refer to the frame that has x along a and y along b. The unstrained cell's last point was:

```
DAV:  14    -0.425918630727E+03    0.11205E-08   -0.13280E-10  2240   0.479E-05
   1 F= -.42591863E+03 E0= -.42591863E+03  d E =-.510186E-44
  in kB      -4.20712    -4.23549    -4.17562    -0.03160     0.03477    -0.05466
```

Gaps are followed on the k-mesh alone, whose points are in the calculated cell's reciprocal vectors, so the true one may be smaller.

The levels, in eV, are:

```
on the mesh  k = 0.0000 0.0000 0.0000  highest filled 2.3682  lowest empty 4.2973
on the mesh  k = 0.0000 0.0000 0.5000  highest filled 2.3673  lowest empty 4.2967
```

The gap is 4.2967 − 2.3682 = 1.9285 eV.

### The pull across (0 0 1)

In Cartesian axes the pull is along (0.00, 0.00, 1.00). Each step adds a strain of 4% to the last cell. Step 5, where the stress falls, started without a guess.

Step 1:

```
point 1
DAV:  12    -0.425091475604E+03   -0.24180E-05   -0.34516E-07  2928   0.452E-03
   1 F= -.42509148E+03 E0= -.42509148E+03  d E =-.472183E-21
  in kB     -18.16937   -44.03984  -116.23609    -0.20502    -9.74051    -0.24382
  largest force 1924.0 meV/Å
point 2
DAV:  10    -0.425732999493E+03   -0.79469E-06   -0.52634E-06  3616   0.155E-02
   1 F= -.42573300E+03 E0= -.42573300E+03  d E =-.422150E-23
  in kB      -3.55464    -8.10688   -21.60304     0.13640    -2.11075     0.10833
  largest force 322.0 meV/Å
point 3
DAV:  12    -0.425759866371E+03    0.21687E-05   -0.70494E-07  2744   0.521E-03
   1 F= -.42575987E+03 E0= -.42575987E+03  d E =-.197480E-12
  in kB      -5.05553   -10.17510   -28.92401    -0.10727    -0.51222    -0.11432
  largest force 174.0 meV/Å
point 4
DAV:   9    -0.425762256444E+03    0.91943E-06   -0.30941E-06  2872   0.924E-03
   1 F= -.42576226E+03 E0= -.42576226E+03  d E =-.694370E-12
  in kB      -4.14709    -0.91746   -27.63677     0.00337     1.06866    -0.06658
  largest force 78.5 meV/Å
point 5
DAV:   7    -0.425766476143E+03   -0.20144E-05   -0.27166E-05  5472   0.273E-02
   1 F= -.42576648E+03 E0= -.42576648E+03  d E =-.129495E-13
  in kB      -4.15899    -4.30473   -25.53426    -0.03693    -0.25709     0.01163
  largest force 24.1 meV/Å
point 6
DAV:   9    -0.425766670571E+03    0.24778E-07   -0.15574E-06  2672   0.845E-03
   1 F= -.42576667E+03 E0= -.42576667E+03  d E =-.311137E-13
  in kB      -4.23321    -5.11837   -25.27573    -0.09556    -0.13009    -0.09099
  largest force 26.1 meV/Å
point 7
DAV:   6    -0.425767140544E+03    0.15728E-05   -0.43440E-06  3072   0.104E-02
   1 F= -.42576714E+03 E0= -.42576714E+03  d E =-.142675E-12
  in kB      -4.30235    -4.41128   -25.64406    -0.02335     0.11345    -0.07032
  largest force 8.6 meV/Å
```

The last point's cell, positions and forces are:

```
  volume of cell :      578.66
      direct lattice vectors                 reciprocal lattice vectors
     6.157876178  0.009105075  0.001084787     0.162398373 -0.000604244 -0.021726601
     0.026518590  8.116969135 -0.027526473    -0.000180178  0.123162128 -0.010956209
     1.552262133  1.031856798 11.573893046    -0.000015650  0.000292976  0.086377330

 POSITION                                       TOTAL-FORCE (eV/Angst)
 -----------------------------------------------------------------------------------
      2.28399      6.10752      9.44193        -0.001428      0.001798     -0.000343
      2.27590      7.13143      2.09472         0.003731     -0.000931      0.000683
      6.94772      8.13781     11.13294        -0.004697     -0.001170     -0.004686
      4.43861      6.59911      5.76856        -0.006840     -0.000347     -0.005206
      0.78894      1.02012      0.41452         0.004697      0.001170      0.004686
      2.37537      2.03369      9.55577        -0.002306     -0.005863     -0.000086
      5.36129      7.12424      1.99168         0.002306      0.005863      0.000086
      1.37069      6.61223      5.76103        -0.000102      0.004717     -0.002037
      5.46076      2.02650      9.45273        -0.003731      0.000931     -0.000683
      5.45266      3.05041      2.10552         0.001428     -0.001798      0.000343
      3.88909      4.07971     11.14725        -0.000276     -0.005173     -0.003211
      6.36597      2.54570      5.78642         0.000102     -0.004717      0.002037
      3.84757      5.07822      0.40020         0.000276      0.005173      0.003211
      5.35948      6.08265      9.54698        -0.000483     -0.000622      0.001286
      2.37718      3.07528      2.00047         0.000483      0.000622     -0.001286
      3.29805      2.55882      5.77889         0.006840      0.000347      0.005206
      2.87417      4.81262      3.87797         0.002038     -0.000940     -0.004680
      5.96178      8.37839      7.64911         0.000726      0.000885      0.005389
      1.77488      0.77954      3.89834        -0.000726     -0.000885     -0.005389
      2.89538      8.41066      7.65595         0.002079      0.000138      0.004216
      4.84128      0.74727      3.89150        -0.002079     -0.000138     -0.004216
      1.78188      4.32949      7.67220        -0.001993      0.000512      0.004826
      5.95478      4.82844      3.87525         0.001993     -0.000512     -0.004826
      4.86249      4.34531      7.66948        -0.002038      0.000940      0.004680
      2.90311      5.56401      4.87677         0.001963     -0.001075      0.001616
      3.83164      7.19288      0.82547         0.000433     -0.000628      0.000163
      2.90617      7.65002      6.66533         0.003691     -0.000035     -0.001111
      3.83623      6.19110     10.71407         0.000499     -0.000370      0.000378
      2.42958      8.02409      8.76118         0.002071      0.002261     -0.001323
      4.42816      7.70411      3.95230         0.005351      0.001103     -0.000313
      1.37777      5.50426      7.57945         0.005288     -0.005123     -0.001179
      2.39750      5.21133      2.78484         0.003520     -0.001199      0.001593
      1.74872      1.53083      4.89542        -0.002592      0.002382      0.003641
      0.78689      7.02876      0.82219         0.000255     -0.000169     -0.000284
      5.98794      7.62710      6.65203         0.002592     -0.002382     -0.003641
      3.90502      1.96505     10.72198        -0.000433      0.000628     -0.000163
      5.50373      7.98047      8.74869         0.001371      0.001408     -0.000540
      1.38327      7.72498      3.95483         0.003494     -0.002452     -0.000072
      3.30850      1.45382      7.59515        -0.005351     -0.001103      0.000313
      2.23292      1.17747      2.79876        -0.001371     -0.001408      0.000540
      4.83049      1.50791      4.88212        -0.003691      0.000035      0.001111
      0.78578      3.13095      0.83265        -0.000593     -0.000161     -0.000440
      4.83354      3.59392      6.67068        -0.001963      0.001075     -0.001616
      6.94977      2.12917     10.72526        -0.000255      0.000169      0.000284
      5.33915      3.94660      8.76262        -0.003520      0.001199     -0.001593
      3.30759      3.64860      3.95309        -0.004911      0.002130      0.001400
      6.35338      1.43295      7.59263        -0.003494      0.002452      0.000072
      5.30708      1.13384      2.78627        -0.002071     -0.002261      0.001323
      5.99150      5.58980      4.86354         0.002581     -0.001996      0.000758
      3.90043      2.96683      0.83339        -0.000499      0.000370     -0.000378
      1.74515      3.56813      6.68391        -0.002581      0.001996     -0.000758
      6.95087      6.02698     10.71480         0.000593      0.000161      0.000440
      2.23904      3.93598      8.77704        -0.003365      0.001929     -0.002565
      6.35888      3.65367      3.96800        -0.005288      0.005123      0.001179
      4.42907      5.50933      7.59436         0.004911     -0.002130     -0.001400
      5.49762      5.22195      2.77041         0.003365     -0.001929      0.002565
      3.86615      8.13980     11.10006        -0.000408     -0.000046     -0.000185
      0.76538      5.07822      0.44113         0.000086      0.000198      0.000290
      6.97128      4.07971     11.10632        -0.000086     -0.000198     -0.000290
      3.87051      1.01813      0.44739         0.000408      0.000046      0.000185
 -----------------------------------------------------------------------------------
    total drift:                                0.000000      0.000000      0.000000
```

The levels, in eV, are:

```
on the mesh  k = 0.0000 0.0000 0.0000  highest filled 2.0916  lowest empty 4.2967
on the mesh  k = 0.0000 0.0000 0.5000  highest filled 2.0910  lowest empty 4.2957
```

The gap is 4.2957 − 2.0916 = 2.2041 eV.

Step 2:

```
point 1
DAV:  10    -0.424644937639E+03    0.20689E-06   -0.22956E-06  3264   0.862E-03
   1 F= -.42464494E+03 E0= -.42464494E+03  d E =-.496774E-12
  in kB     -16.70410   -43.78685  -133.02224    -0.16948   -10.21294    -0.24188
  largest force 1929.9 meV/Å
point 2
DAV:  10    -0.425306557328E+03   -0.91746E-06   -0.55545E-06  3720   0.143E-02
   1 F= -.42530656E+03 E0= -.42530656E+03  d E =-.423122E-41
  in kB      -3.59375    -8.81226   -40.73364     0.18574    -1.74328    -0.07875
  largest force 239.2 meV/Å
point 3
DAV:  11    -0.425321589114E+03    0.14348E-05   -0.10854E-06  2800   0.657E-03
   1 F= -.42532159E+03 E0= -.42532159E+03  d E =-.115727E-40
  in kB      -5.02851   -11.43215   -46.37995    -0.40778    -1.22286    -0.00441
  largest force 261.6 meV/Å
point 4
DAV:   9    -0.425322507005E+03    0.11300E-05   -0.98259E-06  3848   0.209E-02
   1 F= -.42532251E+03 E0= -.42532251E+03  d E =-.400328E-33
  in kB      -3.84288     1.09478   -46.25325     0.64904     1.64109     0.04073
  largest force 152.0 meV/Å
point 5
DAV:   9    -0.425332678461E+03   -0.29451E-05   -0.24465E-06  2856   0.879E-03
   1 F= -.42533268E+03 E0= -.42533268E+03  d E =-.798918E-32
  in kB      -3.97483    -3.96233   -42.30461    -0.34429    -0.04694    -0.04092
  largest force 46.8 meV/Å
point 6
DAV:   6    -0.425333123468E+03    0.25633E-06   -0.22372E-05  5072   0.222E-02
   1 F= -.42533312E+03 E0= -.42533312E+03  d E =-.183355E-32
  in kB      -4.03581    -4.72459   -42.77196     0.33681    -0.12283    -0.03311
  largest force 44.8 meV/Å
point 7
DAV:   6    -0.425332905447E+03   -0.24447E-05   -0.15985E-05  4712   0.168E-02
   1 F= -.42533291E+03 E0= -.42533291E+03  d E =-.202397E-31
  in kB      -4.29708    -4.70359   -43.03804     0.04619     0.05846     0.00393
  largest force 40.2 meV/Å
point 8
DAV:   6    -0.425333006136E+03   -0.43448E-06   -0.39663E-06  3208   0.102E-02
   1 F= -.42533301E+03 E0= -.42533301E+03  d E =-.151491E-30
  in kB      -4.31541    -4.14142   -42.86673    -0.38331     0.20381    -0.05059
  largest force 25.1 meV/Å
point 9
DAV:   8    -0.425333431726E+03    0.10118E-05   -0.29379E-06  2688   0.105E-02
   1 F= -.42533343E+03 E0= -.42533343E+03  d E =-.617950E-30
  in kB      -4.02146    -3.58002   -42.28199    -0.08667     0.22618    -0.06349
  largest force 35.1 meV/Å
point 10
DAV:   6    -0.425333504671E+03   -0.11833E-05   -0.40018E-06  3120   0.113E-02
   1 F= -.42533350E+03 E0= -.42533350E+03  d E =-.790257E-31
  in kB      -3.99102    -4.11576   -42.39209     0.08388     0.05908    -0.05359
  largest force 9.3 meV/Å
```

The last point's cell, positions and forces are:

```
  volume of cell :      591.49
      direct lattice vectors                 reciprocal lattice vectors
     6.170046489  0.015864771  0.006232965     0.162096846 -0.000882343 -0.021029673
     0.035690790  7.962398585 -0.058973982    -0.000312569  0.125517151 -0.010064932
     1.566546590  0.968903794 12.034298263    -0.000085487  0.000615553  0.083057399

 POSITION                                       TOTAL-FORCE (eV/Angst)
 -----------------------------------------------------------------------------------
      2.28777      5.93193      9.79912        -0.002497      0.000668      0.000015
      2.27187      7.00833      2.14572         0.004828      0.001556      0.003777
      6.98270      7.94806     11.58498        -0.000966     -0.000056     -0.001676
      4.38912      6.46073      5.97513         0.005112      0.001666      0.004305
      0.78959      0.99910      0.39657         0.000966      0.000056      0.001676
      2.40117      1.93472      9.94893        -0.000705     -0.002105     -0.000769
      5.37111      7.01245      2.03263         0.000705      0.002105      0.000769
      1.32149      6.46926      5.95559         0.000090      0.001304      0.000659
      5.50041      1.93883      9.83584        -0.004828     -0.001556     -0.003777
      5.48451      3.01523      2.18244         0.002497     -0.000668     -0.000015
      3.90514      3.96181     11.61530        -0.001150     -0.000387      0.000145
      6.45079      2.47790      6.02597        -0.000090     -0.001304     -0.000659
      3.86715      4.98536      0.36626         0.001150      0.000387     -0.000145
      5.38218      5.90962      9.92242        -0.002067     -0.000859     -0.001431
      2.39010      3.03755      2.05914         0.002067      0.000859      0.001431
      3.38317      2.48644      6.00643        -0.005112     -0.001666     -0.004305
      2.91066      4.71853      4.02826         0.002970     -0.000703      0.006618
      6.00338      8.17414      7.92652        -0.000577     -0.000680     -0.004161
      1.76890      0.77303      4.05504         0.000577      0.000680      0.004161
      2.93492      8.20980      7.92431        -0.001827     -0.000944     -0.003801
      4.83736      0.73737      4.05724         0.001827      0.000944      0.003801
      1.78048      4.19585      7.96243        -0.002690      0.000238     -0.006777
      5.99181      4.75131      4.01912         0.002690     -0.000238      0.006777
      4.86163      4.22864      7.95330        -0.002970      0.000703     -0.006618
      2.85938      5.45808      5.03726         0.000916     -0.003601      0.000135
      3.84339      7.05145      0.82898        -0.000077     -0.000037     -0.000505
      2.86136      7.46585      6.92190        -0.000776     -0.004840     -0.004797
      3.85757      6.01600     11.12533         0.000059     -0.000016      0.000226
      2.48032      7.83789      9.04012        -0.003058     -0.003516      0.007757
      4.36090      7.57172      4.09073        -0.004415     -0.008145      0.000297
      1.32235      5.34911      7.87072         0.002045     -0.002868     -0.000141
      2.44027      5.09841      2.92421        -0.002264     -0.001667     -0.005616
      1.81780      1.50816      5.06513        -0.000130      0.001713      0.002982
      0.80036      6.91180      0.82234         0.000089     -0.000620     -0.000760
      5.95448      7.43901      6.91643         0.000130     -0.001713     -0.002982
      3.92889      1.89571     11.15257         0.000077      0.000037      0.000505
      5.56419      7.78281      9.03709        -0.002683     -0.002014      0.007236
      1.33140      7.58629      4.08098        -0.002373     -0.005100      0.000425
      3.41139      1.37545      7.89082         0.004415      0.008145     -0.000297
      2.20809      1.16435      2.94446         0.002683      0.002014     -0.007236
      4.91092      1.48132      5.05966         0.000776      0.004840      0.004797
      0.78718      3.06461      0.84963         0.000415      0.000467      0.000194
      4.91290      3.48909      6.94430        -0.000916      0.003601     -0.000135
      6.97193      2.03537     11.15922        -0.000089      0.000620      0.000760
      5.33202      3.84876      9.05735         0.002264      0.001667      0.005616
      3.41759      3.58682      4.10917        -0.003077      0.004613     -0.000489
      6.44088      1.36087      7.90057         0.002373      0.005100     -0.000425
      5.29196      1.10927      2.94143         0.003058      0.003516     -0.007757
      5.95867      5.49765      5.02121         0.001199     -0.002960      0.001263
      3.91471      2.93117      0.85623        -0.000059      0.000016     -0.000226
      1.81361      3.44952      6.96034        -0.001199      0.002960     -0.001263
      6.98511      5.88255     11.13193        -0.000415     -0.000467     -0.000194
      2.22390      3.80760      9.07544         0.002575      0.000988      0.006203
      6.44994      3.59806      4.11083        -0.002045      0.002868      0.000141
      4.35470      5.36035      7.87239         0.003077     -0.004613      0.000489
      5.54839      5.13957      2.90612        -0.002575     -0.000988     -0.006203
      3.89794      7.94079     11.55614        -0.000043     -0.000343      0.000044
      0.77361      4.98563      0.39483         0.000400      0.000270     -0.000264
      6.99867      3.96154     11.58672        -0.000400     -0.000270      0.000264
      3.87435      1.00638      0.42542         0.000043      0.000343     -0.000044
 -----------------------------------------------------------------------------------
    total drift:                                0.000000      0.000000     -0.000000
```

The levels, in eV, are:

```
on the mesh  k = 0.0000 0.0000 0.0000  highest filled 1.7851  lowest empty 4.3064
on the mesh  k = 0.0000 0.0000 0.5000  highest filled 1.7848  lowest empty 4.3060
```

The gap is 4.3060 − 1.7851 = 2.5209 eV.

Step 3:

```
point 1
DAV:  10    -0.423955248293E+03   -0.12153E-05   -0.23947E-06  3296   0.936E-03
   1 F= -.42395525E+03 E0= -.42395525E+03  d E =-.315353E-47
  in kB     -15.48969   -42.66400  -146.67945     0.03047   -10.18418    -0.36870
  largest force 1927.1 meV/Å
point 2
DAV:  10    -0.424611980937E+03   -0.28952E-05   -0.63296E-06  3736   0.197E-02
   1 F= -.42461198E+03 E0= -.42461198E+03  d E =-.306109E-45
  in kB      -3.14856    -8.41901   -58.57099     0.53044    -1.70781    -0.04720
  largest force 176.2 meV/Å
point 3
DAV:  10    -0.424638219649E+03    0.52849E-06   -0.25759E-06  2896   0.113E-02
   1 F= -.42463822E+03 E0= -.42463822E+03  d E =-.571391E-11
  in kB      -4.79326    -6.65818   -60.77423     0.18524    -1.07895    -0.14970
  largest force 143.8 meV/Å
point 4
DAV:   9    -0.424640197170E+03   -0.31797E-06   -0.31968E-06  2856   0.109E-02
   1 F= -.42464020E+03 E0= -.42464020E+03  d E =-.129697E-11
  in kB      -3.83507    -3.31934   -59.31840    -0.09959     0.50258     0.01422
  largest force 50.5 meV/Å
point 5
DAV:   9    -0.424641401018E+03    0.25786E-05   -0.31456E-06  2736   0.709E-03
   1 F= -.42464140E+03 E0= -.42464140E+03  d E =-.131441E-49
  in kB      -3.95935    -3.35696   -58.00095    -0.05650     0.29092     0.03371
  largest force 28.9 meV/Å
point 6
DAV:   9    -0.424641517504E+03   -0.62638E-06   -0.11608E-06  2552   0.660E-03
   1 F= -.42464152E+03 E0= -.42464152E+03  d E =-.449703E-45
  in kB      -4.18737    -4.51039   -58.14100     0.06129     0.09248    -0.03060
  largest force 16.8 meV/Å
point 7
DAV:   8    -0.424641811415E+03   -0.85292E-06   -0.16522E-06  2664   0.922E-03
   1 F= -.42464181E+03 E0= -.42464181E+03  d E =-.180276E-45
  in kB      -4.09525    -4.27669   -58.43019    -0.00350     0.14649    -0.04036
  largest force 8.3 meV/Å
```

The last point's cell, positions and forces are:

```
  volume of cell :      605.73
      direct lattice vectors                 reciprocal lattice vectors
     6.186135221  0.023187244  0.007845788     0.161682037 -0.001205461 -0.020264838
     0.045624954  7.820686700 -0.101199591    -0.000467384  0.127751785 -0.009037929
     1.574764665  0.890878086 12.511189863    -0.000105172  0.001034105  0.079868052

 POSITION                                       TOTAL-FORCE (eV/Angst)
 -----------------------------------------------------------------------------------
      2.29923      5.75762     10.17440         0.005394     -0.003396     -0.000023
      2.28102      6.90236      2.19086        -0.000647     -0.000113     -0.005758
      7.01583      7.74425     12.03431        -0.001117      0.001400     -0.000826
      4.36324      6.30927      6.19576        -0.002360      0.000293      0.001483
      0.79069      0.99050      0.38353         0.001117     -0.001400      0.000826
      2.41300      1.82490     10.35550         0.005344     -0.000315      0.004886
      5.39352      6.90985      2.06233        -0.005344      0.000315     -0.004886
      1.29350      6.33448      6.15994        -0.005946      0.002810     -0.000818
      5.52551      1.83240     10.22697         0.000647      0.000113      0.005758
      5.50730      2.97713      2.24344        -0.005394      0.003396      0.000023
      3.91886      3.83211     12.08012         0.004185     -0.000351     -0.001274
      6.51302      2.40027      6.25790         0.005946     -0.002810      0.000818
      3.88766      4.90264      0.33772        -0.004185      0.000351      0.001274
      5.40447      5.73305     10.31346         0.007425     -0.002237     -0.000061
      2.40205      3.00170      2.10437        -0.007425      0.002237      0.000061
      3.44329      2.42548      6.22208         0.002360     -0.000293     -0.001483
      2.94575      4.63208      4.17550         0.000212      0.000427     -0.004614
      6.04072      7.96236      8.20410         0.003654     -0.002378     -0.001102
      1.76581      0.77239      4.21373        -0.003654      0.002378      0.001102
      2.97161      8.01090      8.19204         0.001864      0.001565      0.000626
      4.83492      0.72385      4.22580        -0.001864     -0.001565     -0.000626
      1.77961      4.05001      8.26573        -0.001106     -0.002304      0.003204
      6.02692      4.68474      4.15211         0.001106      0.002304     -0.003204
      4.86077      4.10268      8.24234        -0.000212     -0.000427      0.004614
      2.82703      5.35307      5.19479        -0.000456     -0.001784     -0.002279
      3.86179      6.92552      0.81966        -0.000201     -0.000670     -0.000788
      2.82694      7.28497      7.18100         0.000493      0.001360     -0.000674
      3.87647      5.83617     11.55115         0.001291     -0.001237     -0.000605
      2.52518      7.65025      9.31701        -0.000854      0.003384     -0.000036
      4.30550      7.45025      4.22220         0.005118      0.003860      0.000911
      1.28653      5.18622      8.17656         0.003990     -0.003274     -0.002241
      2.48269      5.00119      3.06272         0.004263     -0.001238      0.006974
      1.87166      1.49365      5.23221        -0.000832     -0.004935     -0.003841
      0.81720      6.80478      0.81523         0.000345     -0.000115      0.000609
      5.93486      7.24110      7.18562         0.000832      0.004935      0.003841
      3.94473      1.80923     11.59818         0.000201      0.000670      0.000788
      5.62020      7.57276      9.32447        -0.004160      0.001886      0.003227
      1.30133      7.46255      4.20112         0.003590      0.004248      0.001349
      3.50103      1.28450      8.19564        -0.005118     -0.003860     -0.000911
      2.18632      1.16199      3.09337         0.004160     -0.001886     -0.003227
      4.97959      1.44978      5.23683        -0.000493     -0.001360      0.000674
      0.78731      3.00419      0.85818        -0.000570      0.001512      0.001069
      4.97949      3.38169      7.22305         0.000456      0.001784      0.002279
      6.98932      1.92997     11.60260        -0.000345      0.000115     -0.000609
      5.32384      3.73356      9.35511        -0.004263      0.001238     -0.006974
      3.51347      3.53198      4.25928        -0.003799      0.003546      0.001027
      6.50519      1.27220      8.21671        -0.003590     -0.004248     -0.001349
      5.28134      1.08451      3.10082         0.000854     -0.003384      0.000036
      5.94245      5.41544      5.16551        -0.001762     -0.001860     -0.003164
      3.93006      2.89858      0.86669        -0.001291      0.001237      0.000605
      1.86407      3.31931      7.25233         0.001762      0.001860      0.003164
      7.01921      5.73057     11.55966         0.000570     -0.001512     -0.001069
      2.20854      3.65981      9.38572        -0.001465      0.000996     -0.007015
      6.52000      3.54854      4.24128        -0.003990      0.003274      0.002241
      4.29305      5.20277      8.15856         0.003799     -0.003546     -0.001027
      5.59798      5.07494      3.03211         0.001465     -0.000996      0.007015
      3.92304      7.73969     12.02284         0.003775      0.001199     -0.002747
      0.78462      4.89968      0.34816        -0.002684      0.000196     -0.001301
      7.02190      3.83507     12.06968         0.002684     -0.000196      0.001301
      3.88349      0.99506      0.39500        -0.003775     -0.001199      0.002747
 -----------------------------------------------------------------------------------
    total drift:                               -0.000000      0.000000      0.000000
```

The levels, in eV, are:

```
on the mesh  k = 0.0000 0.0000 0.0000  highest filled 1.4606  lowest empty 4.3050
```

The gap is 4.3050 − 1.4606 = 2.8444 eV.

Step 4:

```
point 1
DAV:  10    -0.423006404853E+03   -0.86817E-06   -0.21816E-06  3360   0.959E-03
   1 F= -.42300640E+03 E0= -.42300640E+03  d E =-.313616E-26
  in kB     -14.62691   -41.03371  -158.32720    -0.03126    -9.68514    -0.34476
  largest force 1928.9 meV/Å
point 2
DAV:   9    -0.423671029997E+03    0.40601E-06   -0.19992E-05  4984   0.206E-02
   1 F= -.42367103E+03 E0= -.42367103E+03  d E =-.194356E-49
  in kB      -3.70492    -8.00517   -72.18795     0.29009    -1.43485     0.15878
  largest force 154.8 meV/Å
point 3
DAV:  10    -0.423702085455E+03   -0.88720E-06   -0.38915E-06  3272   0.162E-02
   1 F= -.42370209E+03 E0= -.42370209E+03  d E =-.793025E-11
  in kB      -4.95766    -6.61143   -73.43239    -0.09598    -0.31440     0.21471
  largest force 148.4 meV/Å
point 4
DAV:   9    -0.423707699230E+03    0.11357E-05   -0.28582E-06  2928   0.115E-02
   1 F= -.42370770E+03 E0= -.42370770E+03  d E =-.288562E-42
  in kB      -3.55266    -3.02597   -71.90180    -0.37101     0.60443     0.09912
  largest force 55.2 meV/Å
point 5
DAV:  11    -0.423706303347E+03    0.13526E-05   -0.91898E-07  2760   0.555E-03
   1 F= -.42370630E+03 E0= -.42370630E+03  d E =-.390802E-43
  in kB      -3.87624    -0.45084   -69.76620     0.06771     0.14858     0.09461
  largest force 156.2 meV/Å
point 6
DAV:  12    -0.423713827369E+03    0.29338E-05   -0.94931E-07  2800   0.518E-03
   1 F= -.42371383E+03 E0= -.42371383E+03  d E =-.855026E-42
  in kB      -4.32683    -1.35090   -67.27804     0.38085    -0.55419     0.16063
  largest force 141.4 meV/Å
point 7
DAV:  10    -0.423693666724E+03   -0.26401E-05   -0.67881E-06  3928   0.215E-02
   1 F= -.42369367E+03 E0= -.42369367E+03  d E =-.370056E-24
  in kB      -4.89241    -9.34594   -65.83974     0.75130    -0.87449     0.02758
  largest force 201.2 meV/Å
point 8
DAV:  12    -0.423730517726E+03   -0.13318E-05   -0.23197E-06  3064   0.770E-03
   1 F= -.42373052E+03 E0= -.42373052E+03  d E =-.272849E-36
  in kB      -4.33835    -3.91000   -68.55280    -0.05402    -0.09420     0.23472
  largest force 54.5 meV/Å
point 9
DAV:  12    -0.423733779710E+03    0.62105E-06   -0.11535E-06  2736   0.624E-03
   1 F= -.42373378E+03 E0= -.42373378E+03  d E =-.469030E-30
  in kB      -4.24246    -3.90502   -67.82539     0.14354     0.39465    -0.13315
  largest force 70.2 meV/Å
point 10
DAV:  12    -0.423733470001E+03    0.22626E-05   -0.15058E-06  2800   0.668E-03
   1 F= -.42373347E+03 E0= -.42373347E+03  d E =-.424857E-25
  in kB      -3.84327    -3.89558   -65.99616     0.19043     0.66675    -0.34908
  largest force 107.9 meV/Å
point 11
DAV:  13    -0.423735517200E+03    0.14754E-05   -0.76312E-07  2744   0.578E-03
   1 F= -.42373552E+03 E0= -.42373552E+03  d E =-.963639E-19
  in kB      -3.31525    -2.78062   -62.52680     0.02053     0.59504    -0.55266
  largest force 148.9 meV/Å
point 12
DAV:  12    -0.423740498478E+03   -0.49448E-06   -0.10685E-06  2744   0.553E-03
   1 F= -.42374050E+03 E0= -.42374050E+03  d E =-.620785E-16
  in kB      -3.59005    -3.95966   -64.80397    -0.15282     0.70328    -0.11330
  largest force 78.9 meV/Å
point 13
DAV:  13    -0.423746447575E+03    0.29313E-06   -0.15022E-06  2744   0.726E-03
   1 F= -.42374645E+03 E0= -.42374645E+03  d E =-.671542E-13
  in kB      -4.12876    -2.60770   -62.28751    -0.22785     0.37610    -0.20413
  largest force 60.7 meV/Å
point 14
DAV:  12    -0.423749962959E+03    0.10929E-05   -0.11819E-06  2760   0.733E-03
   1 F= -.42374996E+03 E0= -.42374996E+03  d E =-.661212E-46
  in kB      -4.02230    -3.04825   -62.37954     0.02402     0.54255    -0.17663
  largest force 57.0 meV/Å
point 15
DAV:   8    -0.423751024497E+03   -0.11342E-05   -0.67903E-06  3320   0.186E-02
   1 F= -.42375102E+03 E0= -.42375102E+03  d E =-.746804E-43
  in kB      -3.81911    -3.86866   -63.18777     0.28360     0.83988    -0.22720
  largest force 24.3 meV/Å
point 16
DAV:   9    -0.423751485843E+03    0.89253E-06   -0.16749E-06  2648   0.669E-03
   1 F= -.42375149E+03 E0= -.42375149E+03  d E =-.914406E-44
  in kB      -4.10313    -4.17978   -63.15267    -0.09148     0.71901    -0.12795
  largest force 16.6 meV/Å
```

The last point's cell, positions and forces are:

```
  volume of cell :      623.44
      direct lattice vectors                 reciprocal lattice vectors
     6.156790705  0.027675708  0.038309191     0.162556973 -0.001816100 -0.020334441
     0.050945003  7.783580371 -0.287900383    -0.000541194  0.128268727 -0.005688159
     1.632540949  0.583324241 12.998711685    -0.000491067  0.002846297  0.076864646

 POSITION                                       TOTAL-FORCE (eV/Angst)
 -----------------------------------------------------------------------------------
      2.35739      5.40841     10.53486         0.002814     -0.007753     -0.005982
      2.30097      6.92389      2.07313         0.008039     -0.000177     -0.004289
      7.05587      7.40102     12.39642        -0.001684     -0.000050      0.005577
      4.33490      5.86754      6.59840        -0.002435      0.000369     -0.009872
      0.78441      0.99356      0.35270         0.001684      0.000050     -0.005577
      2.47588      1.45473     10.80783         0.002744      0.003492      0.003340
      5.36439      6.93986      1.94129        -0.002744     -0.003492     -0.003340
      1.27137      6.42592      5.92887         0.014627      0.002817     -0.001644
      5.53931      1.47069     10.67600        -0.008039      0.000177      0.004289
      5.48288      2.98617      2.21426        -0.002814      0.007753      0.005982
      3.96447      3.50064     12.50762         0.004731     -0.001294     -0.000093
      6.56891      1.96866      6.82025        -0.014627     -0.002817      0.001644
      3.87580      4.89394      0.24150        -0.004731      0.001294      0.000093
      5.47899      5.36502     10.67968        -0.006297      0.000516     -0.003122
      2.36129      3.02956      2.06944         0.006297     -0.000516      0.003122
      3.50538      2.52704      6.15072         0.002435     -0.000369      0.009872
      2.97678      4.64660      4.21129        -0.001186      0.003614     -0.000435
      6.08495      7.55569      8.40891        -0.004514      0.000925      0.002778
      1.75533      0.83889      4.34021         0.004514     -0.000925     -0.002778
      3.02752      7.64751      8.48870         0.001437      0.002046      0.002287
      4.81275      0.74707      4.26042        -0.001437     -0.002046     -0.002287
      1.81915      3.68071      8.72472        -0.005913      0.001509     -0.002302
      6.02113      4.71387      4.02440         0.005913     -0.001509      0.002302
      4.86350      3.74798      8.53783         0.001186     -0.003614      0.000435
      2.81265      5.32002      5.26361         0.003022     -0.000344     -0.001833
      3.84202      6.91858      0.68562        -0.001577      0.001464     -0.001224
      2.82197      6.94650      7.46254         0.001582      0.011202      0.005224
      3.93385      5.48757     11.92147         0.000452      0.000727      0.001010
      2.56917      7.28157      9.61413         0.003823      0.002682     -0.004447
      4.23110      7.47533      4.04861         0.008756      0.008123      0.003218
      1.30663      4.80417      8.68650         0.004454      0.001341      0.006574
      2.53519      5.04188      3.10796         0.002353     -0.005095      0.000484
      1.88814      1.52792      5.38368         0.008342     -0.000554     -0.004527
      0.82352      6.80154      0.67111         0.000970     -0.001138     -0.000407
      5.95214      6.86666      7.36544        -0.008342      0.000554      0.004527
      3.99826      1.47600     12.06350         0.001577     -0.001464      0.001224
      5.69372      7.14297      9.52222         0.005135      0.001791     -0.013915
      1.29414      7.48846      4.12964         0.002065      0.001591      0.001260
      3.60918      0.91925      8.70051        -0.008756     -0.008123     -0.003218
      2.14656      1.25161      3.22690        -0.005135     -0.001791      0.013915
      5.01831      1.44808      5.28658        -0.001582     -0.011202     -0.005224
      0.78813      3.00022      0.78272        -0.000746     -0.001682     -0.001884
      5.02763      3.07456      7.48551        -0.003022      0.000344      0.001833
      7.01676      1.59304     12.07801        -0.000970      0.001138      0.000407
      5.30508      3.35270      9.64116        -0.002353      0.005095     -0.000484
      3.57584      3.55930      4.28025         0.002370      0.002152     -0.002586
      6.54614      0.90612      8.61948        -0.002065     -0.001591     -0.001260
      5.27111      1.11301      3.13499        -0.003823     -0.002682      0.004447
      5.90759      5.40452      5.06901        -0.002993      0.004009      0.015802
      3.90642      2.90701      0.82765        -0.000452     -0.000727     -0.001010
      1.93269      2.99006      7.68011         0.002993     -0.004009     -0.015802
      7.05215      5.39436     11.96640         0.000746      0.001682      0.001884
      2.25228      3.24637      9.83136         0.004404     -0.002807      0.012075
      6.53364      3.59041      4.06262        -0.004454     -0.001341     -0.006574
      4.26444      4.83528      8.46887        -0.002370     -0.002152      0.002586
      5.58799      5.14821      2.91776        -0.004404      0.002807     -0.012075
      3.97620      7.39189     12.36586        -0.001256     -0.000197     -0.000554
      0.77919      4.88755      0.24139         0.000728     -0.000093     -0.000887
      7.06109      3.50703     12.50773        -0.000728      0.000093      0.000887
      3.86408      1.00269      0.38326         0.001256      0.000197      0.000554
 -----------------------------------------------------------------------------------
    total drift:                                0.000000      0.000000     -0.000000
```

The levels, in eV, are:

```
on the mesh  k = 0.0000 0.0000 0.5000  highest filled 1.2354  lowest empty 4.1341
on the mesh  k = 0.3333 0.3333 0.5000  highest filled 0.9319  lowest empty 4.1276
```

The gap is 4.1276 − 1.2354 = 2.8922 eV.

Step 5:

```
point 1
DAV:  11    -0.421999711272E+03   -0.11913E-05   -0.11837E-06  3088   0.624E-03
   1 F= -.42199971E+03 E0= -.42199971E+03  d E =-.263851E-35
  in kB     -13.76301   -38.61389  -161.87864    -0.04210    -7.12771    -0.45119
  largest force 2004.6 meV/Å
point 2
DAV:  12    -0.422691022369E+03   -0.10921E-05   -0.13291E-06  2960   0.756E-03
   1 F= -.42269102E+03 E0= -.42269102E+03  d E =-.496280E-14
  in kB      -3.00364    -6.09423   -74.42666    -0.07019    -0.68995     0.07749
  largest force 220.6 meV/Å
point 3
DAV:  13    -0.422745519244E+03    0.20128E-05   -0.26537E-06  3008   0.105E-02
   1 F= -.42274552E+03 E0= -.42274552E+03  d E =-.337593E-11
  in kB      -3.69296    -4.47521   -73.89678    -0.46819    -0.46997     0.33126
  largest force 136.0 meV/Å
point 4
DAV:  13    -0.422745189129E+03    0.36013E-06   -0.20509E-06  3000   0.102E-02
   1 F= -.42274519E+03 E0= -.42274519E+03  d E =-.117482E-46
  in kB      -3.79201    -0.70483   -69.37206     0.27272     0.15927    -0.66112
  largest force 161.6 meV/Å
point 5
DAV:  12    -0.422788951172E+03   -0.49415E-06   -0.57445E-06  3856   0.149E-02
   1 F= -.42278895E+03 E0= -.42278895E+03  d E =-.476149E-12
  in kB      -4.64227    -0.15883   -67.11039     0.94110     0.81954    -0.51442
  largest force 249.8 meV/Å
point 6
DAV:  10    -0.422801618442E+03    0.86990E-06   -0.27855E-05  5824   0.325E-02
   1 F= -.42280162E+03 E0= -.42280162E+03  d E =-.203905E-22
  in kB      -4.75999    -4.18024   -62.79427    -0.09469     1.02058     0.00111
  largest force 151.9 meV/Å
point 7
DAV:  12    -0.422814735534E+03   -0.11077E-05   -0.10134E-06  2704   0.652E-03
   1 F= -.42281474E+03 E0= -.42281474E+03  d E =-.277675E-19
  in kB      -4.09499    -5.39012   -60.07627    -0.60000     0.72155     0.03078
  largest force 125.8 meV/Å
point 8
DAV:  14    -0.422803871106E+03    0.27536E-05   -0.56852E-07  2752   0.445E-03
   1 F= -.42280387E+03 E0= -.42280387E+03  d E =-.866404E-20
  in kB      -3.73968    -3.29244   -53.73539    -0.26324     0.04348     0.59598
  largest force 250.3 meV/Å
point 9
DAV:  11    -0.422826214502E+03    0.17370E-05   -0.10326E-05  3848   0.175E-02
   1 F= -.42282621E+03 E0= -.42282621E+03  d E =-.936749E-20
  in kB      -3.57304    -3.76051   -61.74313     0.22360     0.43158     0.36356
  largest force 56.8 meV/Å
point 10
DAV:  12    -0.422834518015E+03    0.98345E-06   -0.24165E-06  2984   0.953E-03
   1 F= -.42283452E+03 E0= -.42283452E+03  d E =-.372893E-17
  in kB      -3.81202    -3.31009   -59.75393     0.20012     0.27171     0.17878
  largest force 40.3 meV/Å
point 11
DAV:  14    -0.422833700411E+03    0.11027E-05   -0.49791E-07  2688   0.478E-03
   1 F= -.42283370E+03 E0= -.42283370E+03  d E =-.249562E-49
  in kB      -4.01319    -3.76564   -54.96972    -0.22747    -0.00642     0.35195
  largest force 67.5 meV/Å
point 12
DAV:  10    -0.422838478046E+03    0.59987E-06   -0.27859E-06  2936   0.114E-02
   1 F= -.42283848E+03 E0= -.42283848E+03  d E =-.148466E-11
  in kB      -3.97178    -3.91585   -56.03353    -0.04015     0.33810     0.19302
  largest force 30.7 meV/Å
point 13
DAV:  10    -0.422839684340E+03    0.25912E-05   -0.16116E-06  3224   0.111E-02
   1 F= -.42283968E+03 E0= -.42283968E+03  d E =-.718309E-14
  in kB      -3.85263    -4.04961   -57.62464    -0.42049     0.46538    -0.12811
  largest force 64.7 meV/Å
point 14
DAV:  11    -0.422840656498E+03    0.32039E-06   -0.26975E-06  3344   0.784E-03
   1 F= -.42284066E+03 E0= -.42284066E+03  d E =-.240511E-12
  in kB      -3.95829    -3.86041   -56.50622    -0.01176     0.29823     0.08713
  largest force 14.5 meV/Å
```

The last point's cell, positions and forces are:

```
  volume of cell :      652.23
      direct lattice vectors                 reciprocal lattice vectors
     6.128342107  0.019449521  0.020914097     0.163246980 -0.001768563 -0.019075294
     0.041335439  7.869736597 -0.375891293    -0.000388221  0.126869217 -0.004226566
     1.583321047  0.454853319 13.507941172    -0.000263555  0.003533183  0.073942446

 POSITION                                       TOTAL-FORCE (eV/Angst)
 -----------------------------------------------------------------------------------
      2.28764      5.32365     11.08149        -0.009017      0.001803      0.005584
      2.38638      7.03905      2.00721         0.001279     -0.001588     -0.002599
      6.97641      7.34388     12.81671        -0.000945      0.000834     -0.001237
      4.04760      5.74245      7.14486         0.005302      0.001413     -0.003081
      0.77659      1.00016      0.33626         0.000945     -0.000834      0.001237
      2.42864      1.33864     11.35878        -0.002421      0.008671     -0.006982
      5.32436      7.00540      1.79419         0.002421     -0.008671      0.006982
      0.98875      6.50703      5.79580         0.007082      0.006434     -0.008211
      5.36662      1.30499     11.14576        -0.001279      0.001588      0.002599
      5.46536      3.02039      2.07148         0.009017     -0.001803     -0.005584
      3.90414      3.40059     12.98877         0.001385      0.000524      0.001101
      6.76425      1.83701      7.35716        -0.007082     -0.006434      0.008211
      3.84886      4.94345      0.16419        -0.001385     -0.000524     -0.001101
      5.43789      5.29576     11.13168        -0.007633      0.003759     -0.001070
      2.31510      3.04828      2.02128         0.007633     -0.003759      0.001070
      3.70539      2.60159      6.00810        -0.005302     -0.001413      0.003081
      2.94030      4.91796      4.41207        -0.000700      0.000826      0.000077
      6.02615      7.29010      8.52928        -0.001554     -0.001356     -0.000494
      1.72685      1.05394      4.62368         0.001554      0.001356      0.000494
      3.00744      7.55467      9.17204        -0.000184      0.000204     -0.000731
      4.74555      0.78937      3.98092         0.000184     -0.000204      0.000731
      1.75048      3.55799      9.41998        -0.000264     -0.007312     -0.002846
      6.00252      4.78605      3.73298         0.000264      0.007312      0.002846
      4.81270      3.42608      8.74090         0.000700     -0.000826     -0.000077
      2.73348      5.54828      5.49825        -0.001887     -0.003470     -0.003548
      3.81315      7.00297      0.57419         0.000491      0.001109     -0.000127
      2.84392      6.84387      8.16243        -0.006519     -0.006348      0.004203
      3.87433      5.40563     12.38507         0.001866      0.000465      0.003646
      2.53392      7.18562     10.29501         0.001566     -0.003126     -0.002966
      4.19568      7.57439      3.66828         0.000186     -0.002562      0.006359
      1.26374      4.69212      9.33146        -0.006668      0.012776      0.001485
      2.49860      5.34082      3.32930         0.002175      0.004210     -0.000235
      1.91059      1.71838      5.69314         0.001639      0.000612      0.002672
      0.82492      6.88734      0.60050        -0.000232      0.000076      0.000586
      5.84240      6.62566      7.45982        -0.001639     -0.000612     -0.002672
      3.93985      1.34107     12.57877        -0.000491     -0.001109      0.000127
      5.62215      6.86688      9.62545        -0.000775      0.002341      0.001508
      1.19485      7.82272      4.30952        -0.003519     -0.006083      0.004867
      3.55732      0.76965      9.48469        -0.000186      0.002562     -0.006359
      2.13085      1.47716      3.52752         0.000775     -0.002341     -0.001508
      4.90908      1.50017      4.99053         0.006519      0.006348     -0.004203
      0.79743      3.03091      0.71054        -0.002479     -0.000332     -0.003961
      5.01951      2.79576      7.65471         0.001887      0.003470      0.003548
      6.92808      1.45670     12.55247         0.000232     -0.000076     -0.000586
      5.25440      3.00322      9.82367        -0.002175     -0.004210      0.000235
      3.57826      3.85235      4.44700         0.000264     -0.000657     -0.001038
      6.55815      0.52132      8.84344         0.003519      0.006083     -0.004867
      5.21908      1.15842      2.85795        -0.001566      0.003126      0.002966
      5.88324      5.52397      4.72669         0.002160     -0.003152     -0.003914
      3.87867      2.93841      0.76789        -0.001866     -0.000465     -0.003646
      1.86976      2.82007      8.42627        -0.002160      0.003152      0.003914
      6.95557      5.31313     12.44243         0.002479      0.000332      0.003961
      2.16467      3.16772     10.55928         0.005244     -0.002496      0.006199
      6.48926      3.65192      3.82150         0.006668     -0.012776     -0.001485
      4.17474      4.49169      8.70597        -0.000264      0.000657      0.001038
      5.58833      5.17632      2.59368        -0.005244      0.002496     -0.006199
      3.89152      7.33191     12.78672        -0.000303     -0.000951     -0.000573
      0.75763      4.94825      0.23148         0.000186     -0.000112      0.000177
      6.99536      3.39579     12.92149        -0.000186      0.000112     -0.000177
      3.86148      1.01213      0.36624         0.000303      0.000951      0.000573
 -----------------------------------------------------------------------------------
    total drift:                                0.000000     -0.000000      0.000000
```

The levels, in eV, are:

```
on the mesh  k = 0.0000 0.0000 0.5000  highest filled 1.0032  lowest empty 3.8457
on the mesh  k = -0.3333 0.3333 0.5000  highest filled 0.6227  lowest empty 3.7901
```

The gap is 3.7901 − 1.0032 = 2.7869 eV.

The table follows the longest of each kind of bond that the unstrained crystal has, which are the contacts within 1.2 times an atom's nearest distance and under 1 Å longer than the sum of the covalent radii, or else under 1.1 times that sum, counting only a cation's distances to anions. Together, the steps are:

| strain (%) | stress (GPa) | energy (meV/atom) | volume (Å³/atom) | space group | gap on the mesh (eV) | longest Li–O (Å) | longest Mg–O (Å) | longest N–O (Å) |
| --- | --- | --- | --- | --- | --- | --- | --- | --- |
| 0.00 | -0.051 | 0.00 | 9.449 | P-1 | 1.929 | 2.324 | 2.004 | 1.259 |
| 4.00 | 2.105 | 2.52 | 9.644 | P-1 | 2.204 | 2.271 | 2.007 | 1.260 |
| 8.16 | 3.790 | 9.75 | 9.858 | P-1 | 2.521 | 2.360 | 2.010 | 1.261 |
| 12.49 | 5.405 | 21.28 | 10.096 | P-1 | 2.844 | 2.482 | 2.012 | 1.263 |
| 17.02 | 5.889 | 36.12 | 10.391 | P-1 | 2.892 | 3.199 | 2.014 | 1.269 |
| 21.74 | 5.243 | 51.30 | 10.871 | P-1 | 2.787 | 3.984 | 2.046 | 1.274 |

In the relaxed steps the other five stresses stay within 0.068 GPa of the unstrained cell's. The first step's rise in stress over its strain is 53.9 GPa, where the elastic tensor, calculated separately, gives 62.0 for a very small one. The work of a step is the mean of stress times volume at its two ends, times its logarithmic strain, summed over the components. Up to step 4 that comes to 35.0 meV per atom, against a rise in energy of 36.1.

The highest stress is 5.89 GPa, at step 4, so the peak lies at a strain between 12.5 and 21.7%. If the curve bends downwards, no step rises by more than the one before it, so the peak is at most 2 × 5.405 − 3.790 = 7.02 GPa. The strength is then 5.89 to 7.02 GPa. At step 5 the bond that has stretched most in proportion, which need not be the longest, is Li–O, from 2.06 Å at rest to 3.98.

### The shear on (0 0 −1) along [1 0 0]

In Cartesian axes the plane's normal is (0.00, 0.00, -1.00), and the side that it faces slides along (1.00, 0.00, 0.00). Each step adds a strain of 5.3% to the last cell.

Step 1:

```
point 1
DAV:  11    -0.425586355404E+03   -0.28750E-05   -0.68113E-07  3088   0.619E-03
   1 F= -.42558636E+03 E0= -.42558636E+03  d E =-.132231E-14
  in kB      -3.17335    -3.70795    -0.83445    -6.95018    -0.79018    35.38116
  largest force 1280.5 meV/Å
point 2
DAV:  11    -0.425778891275E+03   -0.15279E-05   -0.30548E-06  3136   0.132E-02
   1 F= -.42577889E+03 E0= -.42577889E+03  d E =-.241663E-17
  in kB      -0.94113    -5.60644   -10.09795     0.34785     0.67968     3.24311
  largest force 453.4 meV/Å
point 3
DAV:  10    -0.425816461922E+03   -0.12683E-05   -0.25768E-05  5336   0.175E-02
   1 F= -.42581646E+03 E0= -.42581646E+03  d E =-.336255E-49
  in kB      -2.59791    -1.48765     0.58607     1.13995     0.18589     2.16338
  largest force 393.5 meV/Å
point 4
DAV:   9    -0.425835361830E+03    0.22759E-05   -0.20447E-05  5400   0.319E-02
   1 F= -.42583536E+03 E0= -.42583536E+03  d E =-.988134E-44
  in kB      -5.43148    -3.17299    -2.83076    -0.10480    -0.12743    10.47989
  largest force 248.5 meV/Å
point 5
DAV:  10    -0.425831034429E+03    0.14850E-05   -0.65324E-06  3744   0.116E-02
   1 F= -.42583103E+03 E0= -.42583103E+03  d E =-.105471E-10
  in kB      -4.22686    -5.50539    -9.17922    -1.04239     0.12498     9.17710
  largest force 215.5 meV/Å
point 6
DAV:   9    -0.425849439455E+03   -0.36733E-06   -0.15546E-05  4880   0.247E-02
   1 F= -.42584944E+03 E0= -.42584944E+03  d E =-.105572E-46
  in kB      -4.26227    -3.20503    -3.41204     0.20811    -0.36358     7.20902
  largest force 82.7 meV/Å
point 7
DAV:  10    -0.425845114967E+03   -0.21554E-05   -0.24204E-06  3176   0.106E-02
   1 F= -.42584511E+03 E0= -.42584511E+03  d E =-.834560E-11
  in kB      -3.74424    -4.47931    -4.90678     0.15733     0.60556     6.34387
  largest force 114.9 meV/Å
point 8
DAV:   9    -0.425851706873E+03   -0.38698E-06   -0.68754E-06  3456   0.137E-02
   1 F= -.42585171E+03 E0= -.42585171E+03  d E =-.784039E-41
  in kB      -4.23257    -4.06860    -4.60486    -0.06675    -0.03503     7.54346
  largest force 28.1 meV/Å
point 9
DAV:   8    -0.425850936699E+03    0.10808E-05   -0.51451E-06  3272   0.131E-02
   1 F= -.42585094E+03 E0= -.42585094E+03  d E =-.123696E-39
  in kB      -4.34262    -4.35249    -4.83881     0.02089     0.22893     7.42624
  largest force 52.8 meV/Å
point 10
DAV:   8    -0.425852057051E+03    0.14817E-05   -0.48478E-06  3104   0.113E-02
   1 F= -.42585206E+03 E0= -.42585206E+03  d E =-.419727E-40
  in kB      -4.27408    -4.09463    -4.45179    -0.03913     0.03941     7.26473
  largest force 11.5 meV/Å
```

The last point's cell, positions and forces are:

```
  volume of cell :      567.29
      direct lattice vectors                 reciprocal lattice vectors
     6.152164280 -0.015386733  0.004235885     0.162554379  0.000122234 -0.014013928
    -0.006515414  8.282450214 -0.003333458     0.000310060  0.120732725 -0.011770095
     0.959007119  1.082923128 11.133436610    -0.000061753  0.000036102  0.089821334

 POSITION                                       TOTAL-FORCE (eV/Angst)
 -----------------------------------------------------------------------------------
      1.70810      6.31187      9.10410        -0.001406      0.000966      0.004541
      2.23187      7.28783      2.05833         0.000253      0.001052      0.000564
      6.31729      8.32494     10.72320         0.001071      0.000365      0.002888
      4.16598      6.73585      5.58468         0.000847      0.000530      0.003981
      0.78737      1.02504      0.41114        -0.001071     -0.000365     -0.002888
      1.79411      2.10074      9.17038         0.001223     -0.000788      0.000405
      5.31055      7.24924      1.96396        -0.001223      0.000788     -0.000405
      1.09842      6.75119      5.57083         0.000236     -0.000144      0.000953
      4.87279      2.06216      9.07601        -0.000253     -0.001052     -0.000564
      5.39655      3.03812      2.03023         0.001406     -0.000966     -0.004541
      3.27569      4.19230     10.69175         0.001803      0.000447     -0.003644
      6.00624      2.59880      5.56351        -0.000236      0.000144     -0.000953
      3.82896      5.15768      0.44258        -0.001803     -0.000447      0.003644
      4.78363      6.28560      9.20264         0.000211      0.000832      0.001485
      2.32103      3.06438      1.93170        -0.000211     -0.000832     -0.001485
      2.93868      2.61414      5.54966        -0.000847     -0.000530     -0.003981
      2.62224      4.91508      3.72707         0.000654      0.001133     -0.005366
      5.53191      8.57820      7.38698         0.001250     -0.000519     -0.000660
      1.57275      0.77178      3.74736        -0.001250      0.000519      0.000660
      2.46263      8.61414      7.38574        -0.000055     -0.003065     -0.001769
      4.64203      0.73585      3.74860         0.000055      0.003065      0.001769
      1.40152      4.43424      7.40070        -0.001015      0.002307      0.002112
      5.70314      4.91574      3.73364         0.001015     -0.002307     -0.002112
      4.48242      4.43491      7.40727        -0.000654     -0.001133      0.005366
      2.65913      5.65181      4.73520         0.002240      0.000276     -0.004598
      3.79258      7.34490      0.82489        -0.000040      0.000178      0.000446
      2.60918      7.82459      6.43051         0.001496      0.000592      0.002594
      3.23804      6.36226     10.32438         0.000963     -0.000971     -0.003372
      1.91493      8.23198      8.45522        -0.000155      0.002287     -0.003071
      4.25306      7.83819      3.82826         0.001839     -0.002440     -0.001637
      1.06928      5.63141      7.29219         0.003514      0.003198      0.001936
      2.23718      5.36324      2.61953        -0.000730     -0.005596      0.009644
      1.41358      1.55404      4.70606        -0.002420      0.000905      0.002157
      0.73998      7.15981      0.81187        -0.003631      0.002975      0.010552
      5.69107      7.79594      6.42828         0.002420     -0.000905     -0.002157
      3.31208      2.00509     10.30945         0.000040     -0.000178     -0.000446
      4.99092      8.19084      8.45285         0.000624     -0.000458      0.002300
      1.20175      7.86532      3.82796         0.000098     -0.000841     -0.000175
      2.85160      1.51180      7.30608        -0.001839      0.002440      0.001637
      2.11374      1.15914      2.68149        -0.000624      0.000458     -0.002300
      4.49548      1.52539      4.70383        -0.001496     -0.000592     -0.002594
      0.75736      3.19867      0.81764        -0.000402     -0.001211      0.004432
      4.44553      3.69818      6.39914        -0.002240     -0.000276      0.004598
      6.36467      2.19018     10.32247         0.003631     -0.002975     -0.010552
      4.86748      3.98674      8.51480         0.000730      0.005596     -0.009644
      2.96175      3.71875      3.80355        -0.000331      0.006236     -0.002678
      5.90291      1.48466      7.30638        -0.000098      0.000841      0.000175
      5.18972      1.11801      2.67912         0.000155     -0.002287      0.003071
      5.73758      5.67493      4.72237        -0.002249     -0.000991      0.000663
      3.86661      2.98773      0.80996        -0.000963      0.000971      0.003372
      1.36707      3.67506      6.41197         0.002249      0.000991     -0.000663
      6.34730      6.15132     10.31670         0.000402      0.001211     -0.004432
      1.77628      4.01600      8.52452        -0.007640     -0.004190      0.001953
      6.03538      3.71857      3.84215        -0.003514     -0.003198     -0.001936
      4.14290      5.63123      7.33079         0.000331     -0.006236      0.002678
      5.32837      5.33398      2.60982         0.007640      0.004190     -0.001953
      3.23522      8.32990     10.67603         0.001808      0.000214     -0.004332
      0.74873      5.17566      0.49636        -0.000846     -0.000363      0.000976
      6.35592      4.17432     10.63798         0.000846      0.000363     -0.000976
      3.86944      1.02008      0.45831        -0.001808     -0.000214      0.004332
 -----------------------------------------------------------------------------------
    total drift:                                0.000000      0.000000      0.000000
```

The levels, in eV, are:

```
on the mesh  k = 0.0000 0.0000 0.0000  highest filled 2.3680  lowest empty 4.2658
on the mesh  k = 0.0000 0.0000 0.5000  highest filled 2.3671  lowest empty 4.2584
```

The gap is 4.2584 − 2.3680 = 1.8904 eV.

Step 2:

```
point 1
DAV:   9    -0.425385954406E+03   -0.27885E-05   -0.16451E-05  4984   0.233E-02
   1 F= -.42538595E+03 E0= -.42538595E+03  d E =-.881110E-16
  in kB      -5.21194    -4.74572    -5.97539    -6.17214    -2.42296    42.24038
  largest force 1308.9 meV/Å
point 2
DAV:  12    -0.425583158851E+03   -0.24838E-06   -0.11767E-06  2840   0.638E-03
   1 F= -.42558316E+03 E0= -.42558316E+03  d E =-.957040E-11
  in kB      -1.85117    -5.31381    -8.23911     2.48198    -2.43854    10.10501
  largest force 373.9 meV/Å
point 3
DAV:  12    -0.425619628835E+03    0.29847E-05   -0.31615E-06  2968   0.139E-02
   1 F= -.42561963E+03 E0= -.42561963E+03  d E =-.222321E-14
  in kB      -2.22134    -3.19705     1.03477     0.69563     2.05336     8.84419
  largest force 488.9 meV/Å
point 4
DAV:  10    -0.425609742164E+03    0.28331E-05   -0.96010E-06  4432   0.194E-02
   1 F= -.42560974E+03 E0= -.42560974E+03  d E =-.526512E-12
  in kB      -4.96173    -4.75586    -2.87398     0.86618     0.89231    16.25759
  largest force 240.2 meV/Å
point 5
DAV:  10    -0.425644537794E+03   -0.21633E-06   -0.20887E-05  5424   0.171E-02
   1 F= -.42564454E+03 E0= -.42564454E+03  d E =-.632423E-46
  in kB      -5.00578    -4.43141    -7.48272    -1.49437    -0.23698    16.64804
  largest force 313.1 meV/Å
point 6
DAV:   9    -0.425651024460E+03   -0.20067E-05   -0.23855E-06  3024   0.137E-02
   1 F= -.42565102E+03 E0= -.42565102E+03  d E =-.146653E-47
  in kB      -4.01643    -4.24082    -5.05682    -0.33153     0.14855    13.80141
  largest force 153.8 meV/Å
point 7
DAV:  10    -0.425639296888E+03   -0.15461E-05   -0.12678E-06  2920   0.110E-02
   1 F= -.42563930E+03 E0= -.42563930E+03  d E =-.422982E-12
  in kB      -4.11221    -3.69144     0.47271     1.69531    -0.31160    11.66727
  largest force 241.9 meV/Å
point 8
DAV:   9    -0.425654647456E+03   -0.10368E-05   -0.11860E-05  4160   0.178E-02
   1 F= -.42565465E+03 E0= -.42565465E+03  d E =-.216774E-47
  in kB      -4.30996    -4.03481    -4.36246    -0.11301     0.06343    13.59492
  largest force 17.6 meV/Å
point 9
DAV:   6    -0.425655163360E+03   -0.27102E-06   -0.19313E-05  5048   0.192E-02
   1 F= -.42565516E+03 E0= -.42565516E+03  d E =-.588931E-48
  in kB      -4.29594    -4.39714    -4.50881     0.00811     0.07967    13.26772
  largest force 30.5 meV/Å
point 10
DAV:   6    -0.425654686320E+03   -0.11406E-05   -0.21906E-05  5128   0.195E-02
   1 F= -.42565469E+03 E0= -.42565469E+03  d E =-.230535E-48
  in kB      -4.12290    -4.43978    -4.43768     0.10071     0.15138    13.13840
  largest force 35.7 meV/Å
point 11
DAV:   6    -0.425654970589E+03    0.17146E-05   -0.31283E-06  3120   0.105E-02
   1 F= -.42565497E+03 E0= -.42565497E+03  d E =-.245642E-48
  in kB      -4.22386    -4.27850    -4.14123     0.07785     0.07241    13.23401
  largest force 15.2 meV/Å
```

The last point's cell, positions and forces are:

```
  volume of cell :      567.77
      direct lattice vectors                 reciprocal lattice vectors
     6.151346458 -0.026623413  0.004255528     0.162571515  0.000411839 -0.005345821
    -0.021436740  8.292704205 -0.013045793     0.000529873  0.120571025 -0.011613704
     0.363239996  1.070370614 11.128935061    -0.000061544  0.000141181  0.089844287

 POSITION                                       TOTAL-FORCE (eV/Angst)
 -----------------------------------------------------------------------------------
      1.11340      6.34323      9.10884        -0.000939      0.000934     -0.001058
      2.19113      7.32839      2.06378         0.000200     -0.003294      0.000038
      5.69899      8.29643     10.72790        -0.001475      0.001774      0.001845
      3.85087      6.71512      5.58230         0.002259      0.001154     -0.000680
      0.79416      1.04002      0.39224         0.001475     -0.001774     -0.001845
      1.20246      2.05624      9.15769         0.000682     -0.001229     -0.000351
      5.29069      7.28021      1.96246        -0.000682      0.001229      0.000351
      0.78159      6.75177      5.56355        -0.000843     -0.000430     -0.000908
      4.30202      2.00806      9.05636        -0.000200      0.003294     -0.000038
      5.37975      2.99322      2.01131         0.000939     -0.000934      0.001058
      2.67398      4.18300     10.66020         0.000438      0.000360      0.001042
      5.71156      2.58468      5.55659         0.000843      0.000430      0.000908
      3.81917      5.15345      0.45995        -0.000438     -0.000360     -0.001042
      4.20035      6.31689      9.20984         0.000201      0.002069     -0.002243
      2.29280      3.01956      1.91030        -0.000201     -0.002069      0.002243
      2.64228      2.62133      5.53785        -0.002259     -0.001154      0.000680
      2.42470      4.91926      3.70355        -0.007739      0.002651     -0.007364
      5.14308      8.58523      7.37234         0.000000     -0.000091     -0.004226
      1.35007      0.75122      3.74780        -0.000000      0.000091      0.004226
      2.07384      8.62000      7.36143         0.000053      0.000849     -0.003582
      4.41931      0.71646      3.75872        -0.000053     -0.000849      0.003582
      0.98745      4.41953      7.40482         0.001810      0.003009     -0.000093
      5.50570      4.91692      3.71532        -0.001810     -0.003009      0.000093
      4.06845      4.41720      7.41659         0.007739     -0.002651      0.007364
      2.37186      5.63294      4.72793        -0.001717     -0.000737      0.000974
      3.77063      7.35507      0.81828         0.000142     -0.000955      0.000288
      2.26634      7.81940      6.42375        -0.001879      0.001165      0.003545
      2.63906      6.35884     10.31715         0.000072      0.001065      0.000677
      1.46629      8.24911      8.40356        -0.003499      0.003879      0.003375
      4.00263      7.83309      3.82005        -0.004590     -0.000445     -0.004171
      0.69835      5.62798      7.28503         0.009392     -0.007858      0.003081
      2.18275      5.40342      2.57180        -0.011070     -0.005161      0.009075
      1.14688      1.54276      4.69039         0.000226      0.000332      0.000204
      0.71424      7.17227      0.79903        -0.000777      0.003229      0.001622
      5.34627      7.79369      6.42976        -0.000226     -0.000332     -0.000204
      2.72252      1.98138     10.30186        -0.000142      0.000955     -0.000288
      4.54932      8.20860      8.41461        -0.001669      0.000182      0.003127
      0.95539      7.85676      3.81089         0.000872      0.001384     -0.000255
      2.49052      1.50336      7.30009         0.004590      0.000445      0.004171
      1.94383      1.12785      2.70554         0.001669     -0.000182     -0.003127
      4.22681      1.51705      4.69640         0.001879     -0.001165     -0.003545
      0.74181      3.19627      0.81160        -0.001283     -0.003484     -0.000911
      4.12129      3.70352      6.39221         0.001717      0.000737     -0.000974
      5.77891      2.16418     10.32112         0.000777     -0.003229     -0.001622
      4.31040      3.93303      8.54834         0.011070      0.005161     -0.009075
      2.71702      3.71041      3.78931         0.004651      0.002191      0.003439
      5.53776      1.47969      7.30925        -0.000872     -0.001384      0.000255
      5.02686      1.08734      2.71659         0.003499     -0.003879     -0.003375
      5.44719      5.65383      4.72083        -0.003034      0.000753     -0.001483
      3.85409      2.97761      0.80300        -0.000072     -0.001065     -0.000677
      1.04596      3.68262      6.39931         0.003034     -0.000753      0.001483
      5.75134      6.14019     10.30854         0.001283      0.003484      0.000911
      1.21921      3.96716      8.55193        -0.006858      0.005024     -0.005438
      5.79480      3.70847      3.83511        -0.009392      0.007858     -0.003081
      3.77613      5.62604      7.33084        -0.004651     -0.002191     -0.003439
      5.27394      5.36929      2.56822         0.006858     -0.005024      0.005438
      2.61896      8.32440     10.67720         0.001253     -0.000325     -0.000728
      0.74306      5.17916      0.50878        -0.000314     -0.000395      0.001879
      5.75009      4.15729     10.61137         0.000314      0.000395     -0.001879
      3.87419      1.01205      0.44295        -0.001253      0.000325      0.000728
 -----------------------------------------------------------------------------------
    total drift:                                0.000000      0.000000      0.000000
```

The levels, in eV, are:

```
on the mesh  k = 0.0000 0.0000 0.0000  highest filled 2.3761  lowest empty 4.2033
on the mesh  k = 0.0000 0.0000 0.5000  highest filled 2.3749  lowest empty 4.1990
```

The gap is 4.1990 − 2.3761 = 1.8229 eV.

Step 3:

```
point 1
DAV:   9    -0.425086398933E+03   -0.25483E-05   -0.15988E-05  4976   0.234E-02
   1 F= -.42508640E+03 E0= -.42508640E+03  d E =-.888808E-18
  in kB      -7.01463    -6.70676   -13.19411    -4.31886    -3.13075    47.29302
  largest force 1393.9 meV/Å
point 2
DAV:  12    -0.425340010348E+03   -0.53321E-06   -0.79894E-07  2800   0.430E-03
   1 F= -.42534001E+03 E0= -.42534001E+03  d E =-.197294E-20
  in kB      -1.09564    -5.26623    -8.19999     0.37053     0.52839    17.23239
  largest force 355.6 meV/Å
point 3
DAV:  10    -0.425332702745E+03    0.14589E-05   -0.25541E-06  3088   0.922E-03
   1 F= -.42533270E+03 E0= -.42533270E+03  d E =-.633757E-21
  in kB      -3.32489    -3.59970    -0.32205     0.55130     0.08414    16.79456
  largest force 276.8 meV/Å
point 4
DAV:   9    -0.425355920466E+03   -0.20676E-06   -0.15596E-05  4896   0.286E-02
   1 F= -.42535592E+03 E0= -.42535592E+03  d E =-.313496E-13
  in kB      -3.66339    -3.70531    -3.44885     0.00138     0.52500    18.26770
  largest force 107.1 meV/Å
point 5
DAV:   9    -0.425357079173E+03   -0.16694E-05   -0.27916E-06  3048   0.123E-02
   1 F= -.42535708E+03 E0= -.42535708E+03  d E =-.114560E-13
  in kB      -4.67656    -4.12622    -4.96118     0.09301     0.65654    18.00005
  largest force 114.0 meV/Å
point 6
DAV:   9    -0.425357288457E+03   -0.27561E-06   -0.33969E-06  3072   0.129E-02
   1 F= -.42535729E+03 E0= -.42535729E+03  d E =-.637131E-14
  in kB      -4.60704    -5.80119    -6.37431     0.52027     0.90838    17.04814
  largest force 160.2 meV/Å
point 7
DAV:   9    -0.425355036287E+03   -0.69844E-06   -0.50142E-06  3408   0.191E-02
   1 F= -.42535504E+03 E0= -.42535504E+03  d E =-.321390E-16
  in kB      -4.32245    -4.60820    -1.98140     0.90828    -0.34167    17.08283
  largest force 94.3 meV/Å
point 8
DAV:   9    -0.425360853411E+03   -0.66561E-06   -0.22799E-06  2968   0.135E-02
   1 F= -.42536085E+03 E0= -.42536085E+03  d E =-.398874E-13
  in kB      -4.27870    -3.77284    -4.39979    -0.01407     0.15336    17.69296
  largest force 31.3 meV/Å
point 9
DAV:   9    -0.425361336692E+03   -0.30281E-06   -0.16945E-06  2720   0.740E-03
   1 F= -.42536134E+03 E0= -.42536134E+03  d E =-.383465E-13
  in kB      -4.37180    -4.71601    -4.04124     0.28811     0.29029    17.44076
  largest force 48.2 meV/Å
point 10
DAV:   6    -0.425361732780E+03   -0.35957E-06   -0.41506E-06  3424   0.112E-02
   1 F= -.42536173E+03 E0= -.42536173E+03  d E =-.188688E-12
  in kB      -4.19449    -4.69252    -4.27325     0.23453     0.24555    17.22996
  largest force 41.5 meV/Å
point 11
DAV:   9    -0.425361447528E+03   -0.31021E-07   -0.10846E-06  2720   0.624E-03
   1 F= -.42536145E+03 E0= -.42536145E+03  d E =-.451478E-12
  in kB      -4.14277    -4.71062    -4.92624     0.06294     0.14170    16.96216
  largest force 68.7 meV/Å
point 12
DAV:   5    -0.425362013657E+03   -0.89327E-06   -0.29277E-05  5736   0.320E-02
   1 F= -.42536201E+03 E0= -.42536201E+03  d E =-.398517E-12
  in kB      -4.21890    -4.33611    -4.40482    -0.04077     0.00120    17.08401
  largest force 17.8 meV/Å
```

The last point's cell, positions and forces are:

```
  volume of cell :      568.56
      direct lattice vectors                 reciprocal lattice vectors
     6.153021321 -0.012222050  0.004282546     0.162519531  0.000032372  0.003329634
    -0.001233657  8.315432310 -0.020630208     0.000246817  0.120229854 -0.011492375
    -0.227819050  1.062390448 11.109524382    -0.000062190  0.000223252  0.089990230

 POSITION                                       TOTAL-FORCE (eV/Angst)
 -----------------------------------------------------------------------------------
      0.56922      6.37745      9.09164         0.000060      0.002123      0.001685
      2.21060      7.36165      2.06706        -0.002795     -0.004410      0.001485
      5.13159      8.32003     10.70540        -0.001786      0.001150      0.000173
      3.57837      6.75124      5.56623         0.003359      0.002464     -0.005789
      0.79238      1.04557      0.38778         0.001786     -0.001150     -0.000173
      0.60553      2.03237      9.13852         0.000106     -0.001310     -0.002706
      5.31844      7.33323      1.95466        -0.000106      0.001310      0.002706
      0.50867      6.77145      5.54904         0.004560     -0.005359      0.004083
      3.71337      2.00395      9.02612         0.002795      0.004410     -0.001485
      5.35475      2.98815      2.00154        -0.000060     -0.002123     -0.001685
      2.08481      4.18450     10.62951        -0.001314      0.000937      0.001866
      5.41530      2.59415      5.54414        -0.004560      0.005359     -0.004083
      3.83916      5.18111      0.46367         0.001314     -0.000937     -0.001866
      3.65588      6.35985      9.19214         0.004305     -0.000692     -0.000350
      2.26809      3.00575      1.90104        -0.004305      0.000692      0.000350
      2.34560      2.61436      5.52694        -0.003359     -0.002464      0.005789
      2.25643      4.93117      3.68981         0.001107      0.002444      0.001102
      4.80284      8.63087      7.35535         0.003193     -0.001419     -0.001975
      1.12113      0.73473      3.73782        -0.003193      0.001419      0.001975
      1.73545      8.65000      7.33519         0.003019      0.000341     -0.001449
      4.18851      0.71560      3.75799        -0.003019     -0.000341      0.001449
      0.58891      4.41640      7.38716        -0.000549      0.005516      0.001389
      5.33506      4.94920      3.70601         0.000549     -0.005516     -0.001389
      3.66754      4.43443      7.40336        -0.001107     -0.002444     -0.001102
      2.12395      5.63968      4.71095         0.001911     -0.001355     -0.011211
      3.79402      7.38552      0.80329         0.000925     -0.000950     -0.002100
      1.95967      7.84943      6.40498         0.000487      0.001790      0.000483
      2.07717      6.37269     10.29374        -0.001242      0.000535      0.003196
      1.08473      8.27980      8.35064        -0.000708     -0.001426      0.002532
      3.77477      7.85896      3.79621        -0.001638      0.000143      0.000693
      0.42674      5.64801      7.26099         0.001274     -0.012812      0.005668
      2.21726      5.44020      2.54304        -0.004185      0.003313      0.010377
      0.88239      1.52657      4.67270         0.001894      0.000102     -0.002659
      0.73191      7.19286      0.78228         0.000589     -0.000466     -0.002253
      5.04158      7.83903      6.42048        -0.001894     -0.000102      0.002659
      2.12995      1.98008     10.28989        -0.000925      0.000950      0.002100
      4.17220      8.25270      8.37476        -0.001031     -0.000266      0.002509
      0.73903      7.86373      3.78068        -0.001377     -0.000339      0.000946
      2.14920      1.50664      7.29697         0.001638     -0.000143     -0.000693
      1.75177      1.11290      2.71841         0.001031      0.000266     -0.002509
      3.96429      1.51617      4.68819        -0.000487     -0.001790     -0.000483
      0.73273      3.20859      0.81344         0.002538      0.002684      0.002993
      3.80002      3.72592      6.38222        -0.001911      0.001355      0.011211
      5.19206      2.17274     10.31090        -0.000589      0.000466      0.002253
      3.70671      3.92540      8.55014         0.004185     -0.003313     -0.010377
      2.43102      3.70112      3.79246        -0.007833     -0.005470     -0.006221
      5.18494      1.50187      7.31250         0.001377      0.000339     -0.000946
      4.83924      1.08580      2.74254         0.000708      0.001426     -0.002532
      5.19555      5.67127      4.71568         0.005181     -0.001387     -0.006880
      3.84680      2.99291      0.79944         0.001242     -0.000535     -0.003196
      0.72842      3.69433      6.37750        -0.005181      0.001387      0.006880
      5.19124      6.15701     10.27974        -0.002538     -0.002684     -0.002993
      0.60962      3.92625      8.54074         0.006550      0.006119     -0.015404
      5.49723      3.71759      3.83219        -0.001274      0.012812     -0.005668
      3.49295      5.66448      7.30071         0.007833      0.005470      0.006221
      5.31435      5.43935      2.55244        -0.006550     -0.006119      0.015404
      2.04877      8.34294     10.65697        -0.000748      0.000075     -0.000996
      0.76302      5.19361      0.50959        -0.002322     -0.000535      0.001291
      5.16095      4.17199     10.58359         0.002322      0.000535     -0.001291
      3.87520      1.02267      0.43621         0.000748     -0.000075      0.000996
 -----------------------------------------------------------------------------------
    total drift:                                0.000000     -0.000000     -0.000000
```

The levels, in eV, are:

```
on the mesh  k = 0.0000 0.0000 0.0000  highest filled 2.3772  lowest empty 4.1840
on the mesh  k = 0.0000 0.3333 0.0000  highest filled 2.3470  lowest empty 4.1762
```

The gap is 4.1762 − 2.3772 = 1.7990 eV.

Step 4:

```
point 1
DAV:   9    -0.424720931371E+03   -0.28793E-05   -0.15219E-05  4816   0.226E-02
   1 F= -.42472093E+03 E0= -.42472093E+03  d E =-.776990E-49
  in kB      -7.82414    -9.15561   -23.58153    -2.65713    -1.23197    51.38891
  largest force 1463.4 meV/Å
point 2
DAV:  12    -0.424999945056E+03   -0.49462E-06   -0.11898E-06  2856   0.638E-03
   1 F= -.42499995E+03 E0= -.42499995E+03  d E =-.177239E-16
  in kB      -2.69200    -6.42752    -8.10669    -0.01469     1.92537    19.65651
  largest force 387.4 meV/Å
point 3
DAV:  10    -0.424994800101E+03    0.24376E-05   -0.70455E-06  3800   0.231E-02
   1 F= -.42499480E+03 E0= -.42499480E+03  d E =-.994951E-14
  in kB      -2.02406    -3.96480     3.30294     2.14338    -0.37799    16.74306
  largest force 333.0 meV/Å
point 4
DAV:  10    -0.425026772950E+03   -0.38562E-06   -0.30393E-06  3280   0.890E-03
   1 F= -.42502677E+03 E0= -.42502677E+03  d E =-.633186E-46
  in kB      -4.63952    -6.58095    -6.81882     0.07119     1.69506    19.81170
  largest force 261.1 meV/Å
point 5
DAV:  10    -0.425019841705E+03    0.15637E-06   -0.33666E-06  2952   0.827E-03
   1 F= -.42501984E+03 E0= -.42501984E+03  d E =-.255553E-49
  in kB      -5.16882    -5.36022    -7.88663    -0.36768     1.41758    19.71657
  largest force 411.8 meV/Å
point 6
DAV:   9    -0.425033015707E+03   -0.17094E-05   -0.57758E-06  3464   0.150E-02
   1 F= -.42503302E+03 E0= -.42503302E+03  d E =-.748175E-51
  in kB      -4.22319    -3.63851    -3.89835     0.32301    -0.07614    18.39760
  largest force 67.1 meV/Å
point 7
DAV:   9    -0.425036249330E+03   -0.20837E-06   -0.17772E-06  2728   0.829E-03
   1 F= -.42503625E+03 E0= -.42503625E+03  d E =-.314430E-47
  in kB      -4.15243    -5.49036    -4.96096     0.37516     0.60702    18.09075
  largest force 120.3 meV/Å
point 8
DAV:   9    -0.425037862836E+03    0.20369E-06   -0.23551E-06  2720   0.974E-03
   1 F= -.42503786E+03 E0= -.42503786E+03  d E =-.231049E-43
  in kB      -4.21088    -6.63547    -4.91791     0.18202     1.02363    17.77535
  largest force 178.2 meV/Å
point 9
DAV:   8    -0.425041234559E+03    0.22659E-05   -0.11366E-05  4416   0.216E-02
   1 F= -.42504123E+03 E0= -.42504123E+03  d E =-.491175E-40
  in kB      -4.63995    -6.34617    -5.15616     0.01908     0.82759    17.72100
  largest force 165.1 meV/Å
point 10
DAV:   7    -0.425043178385E+03   -0.13079E-05   -0.11931E-05  4592   0.204E-02
   1 F= -.42504318E+03 E0= -.42504318E+03  d E =-.761287E-40
  in kB      -4.28173    -4.53218    -4.25912     0.13038    -0.11683    17.33623
  largest force 52.0 meV/Å
point 11
DAV:   9    -0.425044587306E+03   -0.18236E-05   -0.34798E-06  2944   0.125E-02
   1 F= -.42504459E+03 E0= -.42504459E+03  d E =-.114888E-10
  in kB      -3.81100    -5.72798    -3.99941     0.12716    -0.33327    16.93168
  largest force 110.9 meV/Å
point 12
DAV:   8    -0.425045226177E+03    0.15829E-05   -0.64994E-06  3136   0.153E-02
   1 F= -.42504523E+03 E0= -.42504523E+03  d E =-.519327E-11
  in kB      -3.90320    -3.62694    -3.56927     0.23283    -0.40592    16.83117
  largest force 79.0 meV/Å
point 13
DAV:   9    -0.425045508274E+03    0.40246E-06   -0.13669E-06  2704   0.686E-03
   1 F= -.42504551E+03 E0= -.42504551E+03  d E =-.142702E-42
  in kB      -4.50007    -4.56454    -3.91626    -0.06420     0.33364    16.98439
  largest force 32.0 meV/Å
point 14
DAV:   8    -0.425046074459E+03   -0.15865E-05   -0.14730E-06  2720   0.896E-03
   1 F= -.42504607E+03 E0= -.42504607E+03  d E =-.386205E-42
  in kB      -4.36103    -4.24927    -4.36128    -0.03222     0.43332    17.15702
  largest force 22.9 meV/Å
point 15
DAV:   6    -0.425046214637E+03    0.49336E-06   -0.58191E-06  3616   0.121E-02
   1 F= -.42504621E+03 E0= -.42504621E+03  d E =-.369377E-42
  in kB      -4.18767    -4.59886    -3.98732     0.01207    -0.12312    17.16280
  largest force 22.2 meV/Å
point 16
DAV:   8    -0.425045790112E+03    0.45126E-06   -0.41277E-06  3104   0.155E-02
   1 F= -.42504579E+03 E0= -.42504579E+03  d E =-.210947E-41
  in kB      -4.12822    -5.17687    -4.21160    -0.08585    -0.11341    17.18916
  largest force 56.1 meV/Å
point 17
DAV:   8    -0.425046377115E+03    0.24120E-05   -0.63145E-06  3248   0.146E-02
   1 F= -.42504638E+03 E0= -.42504638E+03  d E =-.649305E-42
  in kB      -4.16136    -4.02208    -4.13798     0.01951     0.11241    17.18288
  largest force 20.2 meV/Å
point 18
DAV:   7    -0.425046214718E+03    0.25291E-05   -0.29511E-06  2784   0.102E-02
   1 F= -.42504621E+03 E0= -.42504621E+03  d E =-.650623E-41
  in kB      -4.27561    -4.30498    -4.24035    -0.05196     0.22417    17.20930
  largest force 12.8 meV/Å
```

The last point's cell, positions and forces are:

```
  volume of cell :      569.04
      direct lattice vectors                 reciprocal lattice vectors
     6.140460829  0.045568442  0.004246681     0.162857146 -0.001513965  0.012023644
     0.078032527  8.356100726 -0.004766544    -0.000879996  0.119674571 -0.011728150
    -0.808698897  1.080849260 11.089713260    -0.000062743  0.000052018  0.090164012

 POSITION                                       TOTAL-FORCE (eV/Angst)
 -----------------------------------------------------------------------------------
      0.07388      6.41653      9.06730        -0.002631      0.000778      0.002369
      2.30625      7.39123      2.07909        -0.003810      0.003539      0.001578
      4.61093      8.42178     10.69416        -0.001421      0.000581      0.000899
      3.40808      6.83334      5.56304        -0.004735      0.001893     -0.000875
      0.79887      1.06073      0.39503         0.001421     -0.000581     -0.000899
      0.00173      2.08330      9.11669         0.000380     -0.000418     -0.000521
      5.40807      7.39922      1.97250        -0.000380      0.000418      0.000521
      0.34015      6.82620      5.53434        -0.001426     -0.001544     -0.000755
      3.10354      2.09129      9.01010         0.003810     -0.003539     -0.001578
      5.33592      3.06599      2.02190         0.002631     -0.000778     -0.002369
      1.53456      4.24187     10.62610        -0.002111      0.000579      0.001373
      5.06964      2.65632      5.55485         0.001426      0.001544      0.000755
      3.87523      5.24065      0.46309         0.002111     -0.000579     -0.001373
      3.15003      6.43649      9.16662         0.002935      0.002067     -0.002924
      2.25976      3.04603      1.92257        -0.002935     -0.002067      0.002924
      2.00172      2.64918      5.52615         0.004735     -0.001893      0.000875
      2.13343      4.97890      3.70517         0.000730     -0.001868     -0.001360
      4.52568      8.74140      7.36885         0.001168      0.000139      0.000443
      0.88412      0.74112      3.72035        -0.001168     -0.000139     -0.000443
      1.46633      8.72204      7.32978         0.000718     -0.000057      0.000857
      3.94346      0.76048      3.75941        -0.000718      0.000057     -0.000857
      0.21176      4.45181      7.34646        -0.001424      0.000390      0.004176
      5.19804      5.03071      3.74274         0.001424     -0.000390     -0.004176
      3.27637      4.50362      7.38402        -0.000730      0.001868      0.001360
      1.97955      5.70491      4.71008        -0.003265      0.000543     -0.000394
      3.87166      7.45122      0.80747         0.000282      0.001334     -0.000392
      1.73535      7.93665      6.39884        -0.001125     -0.001482     -0.002568
      1.56042      6.43330     10.28363        -0.000400      0.000197      0.000003
      0.80403      8.32490      8.32456         0.001233     -0.000959      0.000851
      3.62989      7.93434      3.79602        -0.003108      0.000278     -0.000765
      0.33675      5.68993      7.25323        -0.005810     -0.008252      0.002599
      2.39027      5.47682      2.58155        -0.001994     -0.002972      0.003207
      0.60323      1.52811      4.64809         0.000534      0.000888      0.002124
      0.81019      7.21566      0.78773        -0.000127      0.001899     -0.000494
      4.80657      7.95441      6.44110        -0.000534     -0.000888     -0.002124
      1.53814      2.03130     10.28173        -0.000282     -0.001334      0.000392
      3.87159      8.35214      8.36709        -0.000519     -0.000790      0.002199
      0.58631      7.90674      3.76692        -0.002961      0.001125     -0.001183
      1.77990      1.54818      7.29318         0.003108     -0.000278      0.000765
      1.53821      1.13038      2.72211         0.000519      0.000790     -0.002199
      3.67444      1.54587      4.69035         0.001125      0.001482      0.002568
      0.75111      3.24243      0.82571        -0.000381      0.001132      0.000673
      3.43025      3.77760      6.37911         0.003265     -0.000543      0.000394
      4.59960      2.26686     10.30146         0.000127     -0.001899      0.000494
      3.01952      4.00570      8.50765         0.001994      0.002972     -0.003207
      2.02966      3.74014      3.79949         0.003145      0.004794     -0.001125
      4.82349      1.57578      7.32228         0.002961     -0.001125      0.001183
      4.60577      1.15762      2.76463        -0.001233      0.000959     -0.000851
      5.03776      5.75357      4.74891        -0.003192     -0.000326     -0.002114
      3.84937      3.04922      0.80556         0.000400     -0.000197     -0.000003
      0.37203      3.72895      6.34028         0.003192      0.000326      0.002114
      4.65868      6.24008     10.26348         0.000381     -0.001132     -0.000673
     -0.07337      3.95392      8.45959         0.006126      0.007850     -0.008004
      5.07305      3.79259      3.83596         0.005810      0.008252     -0.002599
      3.38014      5.74238      7.28971        -0.003145     -0.004794      0.001125
      5.48317      5.52860      2.62961        -0.006126     -0.007850      0.008004
      1.54044      8.41838     10.64384        -0.000043      0.000022      0.000048
      0.81990      5.22227      0.50056        -0.000276     -0.000727     -0.000567
      4.58989      4.26025     10.58864         0.000276      0.000727      0.000567
      3.86936      1.06414      0.44536         0.000043     -0.000022     -0.000048
 -----------------------------------------------------------------------------------
    total drift:                               -0.000000      0.000000      0.000000
```

The levels, in eV, are:

```
on the mesh  k = 0.0000 0.0000 0.0000  highest filled 2.3731  lowest empty 4.1883
on the mesh  k = 0.0000 0.3333 0.5000  highest filled 2.3439  lowest empty 4.1356
```

The gap is 4.1356 − 2.3731 = 1.7625 eV.

Step 5:

```
point 1
DAV:  10    -0.424360494178E+03   -0.23968E-05   -0.17317E-06  3256   0.754E-03
   1 F= -.42436049E+03 E0= -.42436049E+03  d E =-.142642E-37
  in kB      -9.04054   -12.81525   -34.35098    -3.67941     3.88258    56.19093
  largest force 1525.5 meV/Å
point 2
DAV:  10    -0.424708150009E+03   -0.26546E-05   -0.62381E-06  3520   0.159E-02
   1 F= -.42470815E+03 E0= -.42470815E+03  d E =-.167384E-44
  in kB      -2.18231    -6.03737    -3.58503    -1.46835    -0.63828    19.55772
  largest force 182.5 meV/Å
point 3
DAV:  10    -0.424734817030E+03   -0.15442E-05   -0.31239E-06  3320   0.139E-02
   1 F= -.42473482E+03 E0= -.42473482E+03  d E =-.550684E-38
  in kB      -3.14448    -3.24528    -1.77385     0.75764    -3.26697    15.29881
  largest force 219.8 meV/Å
point 4
DAV:  11    -0.424771314623E+03    0.24618E-05   -0.22955E-06  2880   0.971E-03
   1 F= -.42477131E+03 E0= -.42477131E+03  d E =-.580538E-27
  in kB      -4.89141    -4.71361    -6.65975     0.02832    -2.19212    11.41205
  largest force 245.1 meV/Å
point 5
DAV:  10    -0.424800776154E+03    0.16947E-05   -0.11435E-05  4768   0.204E-02
   1 F= -.42480078E+03 E0= -.42480078E+03  d E =-.232740E-33
  in kB      -6.24988    -7.20123   -11.05884    -0.22405    -0.23178     7.01541
  largest force 337.9 meV/Å
point 6
DAV:  10    -0.424831603115E+03   -0.16897E-05   -0.23925E-06  2936   0.970E-03
   1 F= -.42483160E+03 E0= -.42483160E+03  d E =-.178327E-11
  in kB      -6.14259    -7.40253    -7.75597     0.74314     1.41293     3.01920
  largest force 307.6 meV/Å
point 7
DAV:  11    -0.424869732293E+03    0.21907E-05   -0.94864E-07  2792   0.795E-03
   1 F= -.42486973E+03 E0= -.42486973E+03  d E =-.125535E-10
  in kB      -3.81556    -9.49596    -6.35674     0.39315    -1.82447    -2.88105
  largest force 436.6 meV/Å
point 8
DAV:  10    -0.424910378132E+03    0.80086E-06   -0.17879E-05  5128   0.168E-02
   1 F= -.42491038E+03 E0= -.42491038E+03  d E =-.803895E-36
  in kB      -2.43355    -2.54194     3.18506     0.37628     2.11010    -6.98844
  largest force 246.3 meV/Å
point 9
DAV:  11    -0.424956999024E+03    0.20964E-05   -0.10267E-06  2848   0.778E-03
   1 F= -.42495700E+03 E0= -.42495700E+03  d E =-.976494E-19
  in kB      -1.74893    -6.10547   -10.96967    -2.01268    -1.95250    -8.51452
  largest force 566.2 meV/Å
point 10
DAV:  12    -0.424847782422E+03    0.20577E-05   -0.10602E-06  2760   0.698E-03
   1 F= -.42484778E+03 E0= -.42484778E+03  d E =-.112555E-10
  in kB      -9.26075    -5.64004   -11.25872    -0.23770    -8.55955   -10.51897
  largest force 1363.2 meV/Å
point 11
DAV:  11    -0.425004171720E+03    0.21524E-05   -0.46260E-06  3056   0.112E-02
   1 F= -.42500417E+03 E0= -.42500417E+03  d E =-.294868E-17
  in kB      -3.82528    -4.93879    -5.11677    -1.01771    -0.95128   -10.17532
  largest force 186.4 meV/Å
point 12
DAV:   9    -0.425024569042E+03   -0.26104E-05   -0.41612E-06  3280   0.105E-02
   1 F= -.42502457E+03 E0= -.42502457E+03  d E =-.286237E-17
  in kB      -4.34583    -4.85928    -4.88066    -0.69585     0.87675   -10.58248
  largest force 306.6 meV/Å
point 13
DAV:  10    -0.425052522663E+03    0.29679E-05   -0.11700E-06  2816   0.546E-03
   1 F= -.42505252E+03 E0= -.42505252E+03  d E =-.185227E-18
  in kB      -5.27061    -5.40443    -7.25501    -0.96104     0.48000   -11.40622
  largest force 247.2 meV/Å
point 14
DAV:  10    -0.425088733953E+03    0.28727E-05   -0.71984E-06  3904   0.113E-02
   1 F= -.42508873E+03 E0= -.42508873E+03  d E =-.484398E-19
  in kB      -5.06810    -6.11979   -10.02162    -1.88776     0.70194   -12.64480
  largest force 296.3 meV/Å
point 15
DAV:  10    -0.425143446466E+03   -0.42873E-06   -0.79992E-06  4120   0.119E-02
   1 F= -.42514345E+03 E0= -.42514345E+03  d E =-.321042E-26
  in kB      -4.61066    -3.85332    -6.36535    -0.90527    -0.01048   -12.86428
  largest force 262.5 meV/Å
point 16
DAV:  11    -0.425203713121E+03    0.26614E-05   -0.90367E-07  2896   0.819E-03
   1 F= -.42520371E+03 E0= -.42520371E+03  d E =-.165824E-32
  in kB      -3.95885    -5.09520    -7.11618    -1.81686     3.84951   -11.81915
  largest force 403.1 meV/Å
point 17
DAV:  10    -0.425257910107E+03   -0.96473E-06   -0.84083E-06  4128   0.122E-02
   1 F= -.42525791E+03 E0= -.42525791E+03  d E =-.800087E-37
  in kB      -4.53299    -2.66602     2.84855    -2.23474     2.86140    -9.51034
  largest force 846.2 meV/Å
point 18
DAV:  10    -0.425343410128E+03   -0.33378E-07   -0.11052E-05  4584   0.124E-02
   1 F= -.42534341E+03 E0= -.42534341E+03  d E =-.874294E-25
  in kB      -4.38327   -10.10224   -13.12164    -2.94132     9.60772    -9.57399
  largest force 893.0 meV/Å
```

The last point's cell, positions and forces are:

```
  volume of cell :      574.11
      direct lattice vectors                 reciprocal lattice vectors
     6.133710335  0.080311162  0.003929957     0.163050349 -0.002292362  0.020481405
     0.125531084  8.354515750 -0.064268524    -0.001559517  0.119636021 -0.010810079
    -1.392526783  0.993584033 11.196967725    -0.000066179  0.000687493  0.089240657

 POSITION                                       TOTAL-FORCE (eV/Angst)
 -----------------------------------------------------------------------------------
     -0.56603      6.18531      9.14178        -0.075855      0.104900     -0.083488
      2.45176      7.21905      1.97443         0.024870      0.081637      0.006465
      4.10574      8.41236     10.69273        -0.009556     -0.026797     -0.043878
      3.19612      6.84994      5.49616         0.022151     -0.041095      0.026712
      0.76097      1.01605      0.44390         0.009556      0.026797      0.043878
     -0.63092      2.10516      9.26485        -0.019529     -0.049700     -0.161409
      5.49763      7.32325      1.87178         0.019529      0.049700      0.161409
      0.12860      6.80230      5.49945        -0.004211     -0.030903      0.029676
      2.41496      2.20936      9.16220        -0.024870     -0.081637     -0.006465
      5.43275      3.24310      1.99485         0.075855     -0.104900      0.083488
      0.95374      4.21980     10.75764        -0.023409     -0.035458     -0.024136
      4.73811      2.62611      5.63718         0.004211      0.030903     -0.029676
      3.91298      5.20861      0.37899         0.023409      0.035458      0.024136
      2.49599      6.21242      9.22713         0.036548      0.034336     -0.067784
      2.37072      3.21599      1.90950        -0.036548     -0.034336      0.067784
      1.67060      2.57847      5.64047        -0.022151      0.041095     -0.026712
      1.89132      4.90666      3.73402        -0.036948      0.072323      0.085143
      4.97957      8.63765      7.41800         0.174069      0.334327      0.525483
     -0.11285      0.79076      3.71863        -0.174069     -0.334327     -0.525483
      1.90675      8.59038      7.38203         0.074908      0.042090      0.412191
      2.95996      0.83803      3.75460        -0.074908     -0.042090     -0.412191
     -0.09298      4.45473      7.39986         0.036839      0.006314     -0.014853
      4.95970      4.97368      3.73677        -0.036839     -0.006314      0.014853
      2.97539      4.52175      7.40261         0.036948     -0.072323     -0.085143
      1.70631      5.69365      4.68478         0.018417      0.039848      0.045908
      3.95868      7.47586      0.75669        -0.027670     -0.013750      0.074170
      1.59727      7.93932      6.36329         0.159831     -0.062617      0.172648
      0.96026      6.31650     10.35665         0.004458     -0.028329      0.117929
      2.04870      8.02234      8.50418         0.009464      0.537699     -0.712968
      2.90105      7.95156      3.77951         0.157034      0.456502     -0.199145
      0.16590      5.67017      7.29877        -0.037182     -0.084880      0.038580
      2.35821      5.32161      2.63765         0.015956     -0.033209     -0.046515
      0.16984      1.49220      4.70085         0.081042      0.284560      0.306052
      0.91231      7.20695      0.77917         0.019456     -0.031614     -0.099273
      4.69688      7.93621      6.43578        -0.081042     -0.284560     -0.306052
      0.90804      1.95256     10.37994         0.027670      0.013750     -0.074170
      5.11099      8.12870      8.56445         0.144848      0.341303     -0.409071
     -0.16292      7.90802      3.79590         0.112216      0.341950     -0.325838
      1.96567      1.47685      7.35712        -0.157034     -0.456502      0.199145
     -0.24428      1.29971      2.57218        -0.144848     -0.341303      0.409071
      3.26944      1.48909      4.77334        -0.159831      0.062617     -0.172648
      0.82013      3.27140      0.77931         0.015134      0.004179     -0.005981
      3.16041      3.73476      6.45185        -0.018417     -0.039848     -0.045908
      3.95440      2.22146     10.35746        -0.019456      0.031614      0.099273
      2.50850      4.10680      8.49898        -0.015956      0.033209      0.046515
      1.61990      3.70083      3.84355         0.026169     -0.039737     -0.016104
      5.02963      1.52039      7.34073        -0.112216     -0.341950      0.325838
      2.81801      1.40607      2.63245        -0.009464     -0.537699      0.712968
      4.76485      5.74236      4.69973         0.008899      0.037456      0.037672
      3.90645      3.11191      0.77998        -0.004458      0.028329     -0.117929
      0.10186      3.68605      6.43690        -0.008899     -0.037456     -0.037672
      4.04658      6.15701     10.35732        -0.015134     -0.004179      0.005981
     -0.55473      4.02241      8.48850         0.042561      0.059842     -0.023707
      4.70081      3.75825      3.83786         0.037182      0.084880     -0.038580
      3.24682      5.72758      7.29308        -0.026169      0.039737      0.016104
      5.42144      5.40600      2.64813        -0.042561     -0.059842      0.023707
      1.04641      8.31614     10.65549        -0.018855      0.041528     -0.028216
      0.83348      5.23099      0.43320         0.012267      0.044992     -0.018084
      4.03324      4.19742     10.70343        -0.012267     -0.044992      0.018084
      3.82030      1.11228      0.48113         0.018855     -0.041528      0.028216
 -----------------------------------------------------------------------------------
    total drift:                                0.000000      0.000000      0.000000
```

The levels, in eV, are:

```
on the mesh  k = 0.0000 0.0000 0.5000  highest filled 2.2405  lowest empty 4.0682
on the mesh  k = 0.0000 0.3333 0.5000  highest filled 2.2130  lowest empty 4.0209
```

The gap is 4.0209 − 2.2405 = 1.7804 eV.

The table follows the longest of each kind of bond that the unstrained crystal has, which are the contacts within 1.2 times an atom's nearest distance and under 1 Å longer than the sum of the covalent radii, or else under 1.1 times that sum, counting only a cation's distances to anions. Together, the steps are:

| strain (%) | stress (GPa) | energy (meV/atom) | volume (Å³/atom) | space group | gap on the mesh (eV) | longest Li–O (Å) | longest Mg–O (Å) | longest N–O (Å) |
| --- | --- | --- | --- | --- | --- | --- | --- | --- |
| 0.00 | -0.005 | 0.00 | 9.449 | P-1 | 1.929 | 2.324 | 2.004 | 1.259 |
| 5.33 | 0.726 | 1.11 | 9.455 | P-1 | 1.890 | 2.369 | 2.014 | 1.261 |
| 10.67 | 1.323 | 4.39 | 9.463 | P-1 | 1.823 | 2.443 | 2.026 | 1.262 |
| 16.00 | 1.708 | 9.28 | 9.476 | P-1 | 1.799 | 2.513 | 2.037 | 1.262 |
| 21.29 | 1.721 | 14.54 | 9.484 | P-1 | 1.762 | 2.603 | 2.031 | 1.259 |
| 26.57 | -0.958 | 9.59 | 9.569 | P-1 | 1.780 | 3.581 | 2.024 | 1.266 |

At step 5 the atoms were still moving when the relaxation stopped, with a force of 893 meV/Å, so that row is no relaxed state. In the relaxed steps the other five stresses stay within 0.029 GPa of the unstrained cell's. The first step's rise in stress over its strain is 13.7 GPa, where the elastic tensor, calculated separately, gives 13.6 for a very small one. The work of a step is the mean of stress times volume at its two ends, times its logarithmic strain, summed over the components. Up to step 4 that comes to 14.6 meV per atom, against a rise in energy of 14.5.

The stress was at its highest in the last relaxed step, and the next step did not settle, so that stress, 1.72 GPa at a strain of 21.3%, is only a lower bound on this path's strength. By the last relaxed step a new bond has formed, Li–O, from 2.92 Å at rest to 2.23, so the structure is rearranging and not only stretching. A contact that was no bond at rest counts as a new one once it comes from beyond 1.25 to within 1.15 times its atom's nearest distance at rest, or from beyond 1.5 to within 1.2, if it is then under 1 Å longer than the sum of the covalent radii.

### All the loads

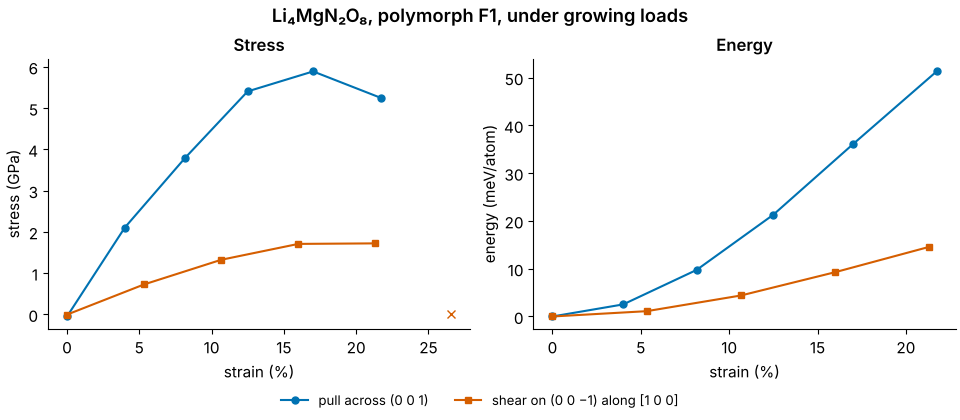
The stress (left) and the energy (right) of polymorph F1 along each load, with the other strains and the atoms relaxed at every step. A curve's peak, which lies near its highest point, is its ideal strength. A curve that ends without a peak gives only a lower bound on its strength. A cross at zero stress marks the strain of a further step, which isn't drawn since its atoms didn't settle.

In the shear on (0 0 −1) along [1 0 0], the atoms were still moving when the last step stopped, with a force of 893 meV/Å. By then one Li–O contact had come from 2.92 Å at rest to a bond's 2.00, so the structure may have been changing into another. These strengths are for a perfect crystal at 0 K, with its symmetry kept, and along these loads alone. The weakest direction may be another, and vibrations and flaws would lower them all. Their ranges come from the steps' size alone, and leave out the k-mesh and the functional's error.

## Vibrations at the zone centre, in DFT: polymorph F1 of Li4MgN2O8

Polymorph F1 of Li4MgN2O8 has several orderings, and each that is calculated stands for those nearest to it. At 300 K, ordering F1-1 (P-1) stands for 88% and ordering F1-4 (P1) stands for 11% of the polymorph. Orderings that stand for the other 1% weren't taken further.

### Ordering F1-1 (P-1)

#### The relaxed cell

Frequencies are curvatures of the energy at its minimum, and a low one moves a lot with a small error in the structure. So the cell and the atoms were relaxed again with the settings that give the forces: r²SCAN+rVV10 in our DFT code, with projector-augmented waves up to 500 eV and a mesh of 5×4×3 k-points through Γ. All the runs here are without spin polarisation or spin–orbit coupling. Our DFT code's steps follow, between which the energy can also shift slightly as the basis follows the cell. The aim was forces under 0.004 eV/Å and stresses under 0.01 GPa.

| Step | Energy above the lowest (meV/atom) | Largest force component (eV/Å) | Pressure (GPa) |
| --- | --- | --- | --- |
| 1 | 0.082 | 0.0371 | 0.007 |
| 2 | 0.031 | 0.0334 | -0.037 |
| 3 | 0.008 | 0.0136 | 0.074 |
| 4 | 0.000 | 0.0043 | 0.002 |
| 5 | 0.000 | 0.0014 | 0.000 |

The volume went from 9.454 to 9.444 Å³ per atom. The total energy at rest is -537.4893 eV per atom, which compares only with runs of the same build and settings. The space group is P-1 and the point group -1. The gap on this mesh is 1.93 eV. The primitive cell that it returned, averaged over that symmetry, has these vectors, as rows in Å. They fix the Cartesian axes x, y and z of every tensor below:

```
 6.1410   0.0008  -0.0011
 0.0152   8.2979   0.0015
 1.5431   1.0941  11.1193
```

| Atom | Fractional coordinates in the primitive cell |
| --- | --- |
| Li1 | 0.16329 0.65159 0.81696 |
| Li2 | 0.32157 0.85033 0.18283 |
| Li3 | 0.88153 0.88070 0.96194 |
| Li4 | 0.60013 0.74908 0.50064 |
| Li5 | 0.11847 0.11930 0.03806 |
| Li6 | 0.17613 0.14922 0.82532 |
| Li7 | 0.82387 0.85078 0.17468 |
| Li8 | 0.10185 0.75113 0.49925 |
| Li9 | 0.67843 0.14967 0.81717 |
| Li10 | 0.83671 0.34841 0.18304 |
| Li11 | 0.38731 0.38140 0.96213 |
| Li12 | 0.89815 0.24887 0.50075 |
| Li13 | 0.61269 0.61860 0.03787 |
| Li14 | 0.66122 0.64745 0.82575 |
| Li15 | 0.33878 0.35255 0.17425 |
| Li16 | 0.39987 0.25092 0.49936 |
| N1 | 0.37610 0.54917 0.33516 |
| N2 | 0.79351 0.94836 0.66435 |
| N3 | 0.20649 0.05164 0.33565 |
| N4 | 0.29486 0.95244 0.66459 |
| N5 | 0.70514 0.04756 0.33541 |
| N6 | 0.12338 0.45024 0.66423 |
| N7 | 0.87662 0.54976 0.33577 |
| N8 | 0.62390 0.45083 0.66484 |
| O1 | 0.37118 0.62952 0.42350 |
| O2 | 0.60079 0.87691 0.07370 |
| O3 | 0.33219 0.87081 0.57691 |
| O4 | 0.38758 0.64639 0.92698 |
| O5 | 0.19392 0.89088 0.76327 |
| O6 | 0.64463 0.90346 0.34356 |
| O7 | 0.06965 0.59532 0.65531 |
| O8 | 0.32202 0.61197 0.23767 |
| O9 | 0.16697 0.13213 0.42380 |
| O10 | 0.10506 0.85428 0.07311 |
| O11 | 0.83303 0.86787 0.57620 |
| O12 | 0.39921 0.12309 0.92630 |
| O13 | 0.69247 0.88606 0.76226 |
| O14 | 0.14757 0.90684 0.34348 |
| O15 | 0.35537 0.09654 0.65644 |
| O16 | 0.30753 0.11394 0.23774 |
| O17 | 0.66781 0.12919 0.42309 |
| O18 | 0.10794 0.37732 0.07344 |
| O19 | 0.62882 0.37048 0.57650 |
| O20 | 0.89494 0.14572 0.92689 |
| O21 | 0.67798 0.38803 0.76233 |
| O22 | 0.43329 0.40495 0.34210 |
| O23 | 0.85243 0.09316 0.65652 |
| O24 | 0.80608 0.10912 0.23673 |
| O25 | 0.87175 0.63157 0.42310 |
| O26 | 0.61242 0.35361 0.07302 |
| O27 | 0.12825 0.36843 0.57690 |
| O28 | 0.89206 0.62268 0.92656 |
| O29 | 0.17393 0.38877 0.76310 |
| O30 | 0.93035 0.40468 0.34469 |
| O31 | 0.56671 0.59505 0.65790 |
| O32 | 0.82607 0.61123 0.23690 |
| Mg1 | 0.38300 0.88118 0.95660 |
| Mg2 | 0.11053 0.61944 0.04374 |
| Mg3 | 0.88947 0.38056 0.95626 |
| Mg4 | 0.61700 0.11882 0.04340 |

#### Displaced cells and force constants

Each atom that symmetry doesn't relate to an earlier one was moved by 0.015 Å, in as many directions as its site's symmetry needs, and in both senses unless symmetry turns one into the other. That takes 180 cells, where there would be 360 without symmetry. Our DFT code returned these energies in eV (at zero smearing) and forces along x, y and z in eV/Å, with the shifts in Å:

```
at rest; energy -32249.359812
Li1 0.00013 0.00009 0.00011
Li2 0.00009 0.00015 0.00005
Li3 0.00005 -0.00013 0.00007
Li4 -0.00009 -0.00001 -0.00003
Li5 -0.00005 0.00013 -0.00007
Li6 0.00013 0.00021 0.00001
Li7 -0.00013 -0.00021 -0.00001
Li8 -0.00020 -0.00008 0.00021
Li9 -0.00009 -0.00015 -0.00005
Li10 -0.00013 -0.00009 -0.00011
Li11 -0.00002 -0.00003 0.00027
Li12 0.00020 0.00008 -0.00021
Li13 0.00002 0.00003 -0.00027
Li14 0.00016 -0.00002 0.00012
Li15 -0.00016 0.00002 -0.00012
Li16 0.00009 0.00001 0.00003
N1 -0.00063 0.00017 -0.00082
N2 -0.00044 0.00089 0.00006
N3 0.00044 -0.00089 -0.00006
N4 0.00002 0.00037 -0.00136
N5 -0.00002 -0.00037 0.00136
N6 -0.00007 -0.00014 -0.00042
N7 0.00007 0.00014 0.00042
N8 0.00063 -0.00017 0.00082
O1 0.00024 0.00060 0.00029
O2 -0.00009 0.00061 -0.00040
O3 -0.00012 0.00012 0.00059
O4 -0.00013 0.00052 0.00002
O5 -0.00022 -0.00035 0.00044
O6 -0.00010 -0.00013 0.00024
O7 0.00034 0.00018 -0.00030
O8 0.00019 0.00010 0.00041
O9 0.00003 0.00068 0.00035
O10 0.00006 0.00029 0.00005
O11 -0.00003 -0.00068 -0.00035
O12 0.00009 -0.00061 0.00040
O13 -0.00017 -0.00036 0.00047
O14 -0.00018 -0.00010 0.00008
O15 0.00010 0.00013 -0.00024
O16 0.00017 0.00036 -0.00047
O17 0.00012 -0.00012 -0.00059
O18 -0.00012 0.00030 0.00014
O19 -0.00024 -0.00060 -0.00029
O20 -0.00006 -0.00029 -0.00005
O21 -0.00019 -0.00010 -0.00041
O22 0.00027 -0.00033 0.00015
O23 0.00018 0.00010 -0.00008
O24 0.00022 0.00035 -0.00044
O25 -0.00020 -0.00038 -0.00044
O26 0.00013 -0.00052 -0.00002
O27 0.00020 0.00038 0.00044
O28 0.00012 -0.00030 -0.00014
O29 0.00014 -0.00018 -0.00001
O30 -0.00034 -0.00018 0.00030
O31 -0.00027 0.00033 -0.00015
O32 -0.00014 0.00018 0.00001
Mg1 0.00018 -0.00023 0.00000
Mg2 0.00055 -0.00028 -0.00040
Mg3 -0.00055 0.00028 0.00040
Mg4 -0.00018 0.00023 0.00000

Li1 moved by 0.01500 0.00000 0.00000; energy -32249.359394
Li1 -0.05586 -0.01065 -0.00167
Li2 0.00008 0.00049 0.00038
Li3 0.00088 -0.00419 -0.00245
Li4 0.00050 0.00021 -0.00090
Li5 -0.00030 0.00024 -0.00007
Li6 -0.00051 0.00080 0.00008
Li7 -0.00012 -0.00065 -0.00036
Li8 -0.00076 -0.00072 0.00106
Li9 0.00054 -0.00056 0.00011
Li10 -0.00013 0.00032 -0.00051
Li11 0.00080 -0.00373 0.00273
Li12 0.00092 0.00011 -0.00014
Li13 0.00416 -0.00007 -0.00036
Li14 0.01494 0.00025 0.00047
Li15 -0.00015 -0.00037 0.00014
Li16 -0.00063 0.00021 -0.00016
N1 -0.00029 -0.00015 -0.00050
N2 -0.00096 -0.00107 0.00083
N3 0.00051 -0.00083 -0.00023
N4 0.00304 0.00519 -0.00337
N5 0.00004 -0.00037 0.00117
N6 -0.00545 0.01380 -0.00093
N7 -0.00026 0.00047 0.00004
N8 0.00356 -0.00982 0.00218
O1 0.00038 0.00060 0.00007
O2 -0.00226 0.00047 -0.00058
O3 0.00048 -0.00006 0.00139
O4 0.01573 0.00107 0.00386
O5 0.00347 -0.00185 0.00149
O6 -0.00016 -0.00010 0.00033
O7 0.00750 -0.00349 0.00179
O8 0.00006 0.00034 0.00003
O9 0.00012 0.00066 0.00042
O10 0.00331 0.00003 -0.00027
O11 -0.00044 -0.00046 -0.00041
O12 0.00005 -0.00089 -0.00020
O13 -0.00201 0.00029 -0.00005
O14 -0.00019 -0.00025 0.00010
O15 -0.00179 -0.00096 -0.00106
O16 0.00013 0.00038 -0.00042
O17 0.00002 -0.00007 -0.00046
O18 0.00309 -0.00004 0.00045
O19 0.00043 0.00266 0.00112
O20 -0.00030 -0.00067 0.00034
O21 -0.00299 0.00146 -0.00260
O22 0.00023 -0.00013 0.00011
O23 0.00078 0.00061 0.00016
O24 0.00018 0.00028 -0.00031
O25 -0.00035 -0.00033 -0.00020
O26 -0.00203 -0.00107 0.00032
O27 -0.00095 -0.00457 -0.00093
O28 0.01911 0.00043 -0.00628
O29 0.00662 -0.00285 0.00202
O30 -0.00035 -0.00037 0.00040
O31 -0.00485 0.00528 0.00093
O32 0.00004 -0.00004 0.00047
Mg1 0.00215 0.00700 0.00436
Mg2 -0.01129 -0.00058 -0.00018
Mg3 0.00122 0.00790 -0.00379
Mg4 0.00031 0.00035 0.00003

Li1 moved by -0.01500 0.00000 0.00000; energy -32249.359388
Li1 0.05649 0.01106 -0.00069
Li2 0.00010 -0.00020 -0.00029
Li3 -0.00076 0.00396 0.00261
Li4 -0.00070 -0.00022 0.00083
Li5 0.00019 0.00002 -0.00007
Li6 0.00077 -0.00038 -0.00007
Li7 -0.00014 0.00023 0.00035
Li8 0.00038 0.00057 -0.00061
Li9 -0.00072 0.00026 -0.00020
Li10 -0.00013 -0.00051 0.00028
Li11 -0.00085 0.00365 -0.00217
Li12 -0.00051 0.00004 -0.00030
Li13 -0.00413 0.00012 -0.00015
Li14 -0.01462 -0.00030 -0.00015
Li15 -0.00017 0.00042 -0.00038
Li16 0.00080 -0.00019 0.00022
N1 -0.00097 0.00050 -0.00114
N2 0.00011 0.00291 -0.00081
N3 0.00037 -0.00095 0.00010
N4 -0.00308 -0.00447 0.00074
N5 -0.00008 -0.00037 0.00155
N6 0.00537 -0.01392 0.00025
N7 0.00039 -0.00019 0.00079
N8 -0.00228 0.00930 -0.00058
O1 0.00010 0.00060 0.00050
O2 0.00209 0.00077 -0.00022
O3 -0.00070 0.00028 -0.00025
O4 -0.01451 0.00007 -0.00262
O5 -0.00391 0.00099 -0.00057
O6 -0.00003 -0.00017 0.00014
O7 -0.00698 0.00373 -0.00261
O8 0.00032 -0.00014 0.00080
O9 -0.00006 0.00070 0.00028
O10 -0.00318 0.00054 0.00038
O11 0.00037 -0.00089 -0.00026
O12 0.00014 -0.00033 0.00099
O13 0.00166 -0.00108 0.00104
O14 -0.00018 0.00004 0.00007
O15 0.00202 0.00127 0.00054
O16 0.00022 0.00035 -0.00051
O17 0.00022 -0.00016 -0.00072
O18 -0.00334 0.00064 -0.00017
O19 -0.00089 -0.00379 -0.00164
O20 0.00016 0.00010 -0.00044
O21 0.00260 -0.00163 0.00177
O22 0.00031 -0.00054 0.00019
O23 -0.00043 -0.00043 -0.00031
O24 0.00026 0.00043 -0.00057
O25 -0.00005 -0.00042 -0.00067
O26 0.00229 0.00002 -0.00037
O27 0.00137 0.00528 0.00175
O28 -0.02055 -0.00120 0.00743
O29 -0.00636 0.00243 -0.00205
O30 -0.00033 0.00000 0.00021
O31 0.00424 -0.00452 -0.00117
O32 -0.00031 0.00040 -0.00044
Mg1 -0.00182 -0.00743 -0.00432
Mg2 0.01238 0.00003 -0.00091
Mg3 -0.00227 -0.00737 0.00464
Mg4 -0.00067 0.00010 -0.00002

Li1 moved by 0.00003 0.01500 0.00000; energy -32249.359369
Li1 -0.01085 -0.05947 -0.00219
Li2 0.00048 -0.00008 0.00021
Li3 -0.00356 0.00176 0.00413
Li4 0.00085 -0.00209 -0.00065
Li5 -0.00021 0.00116 -0.00011
Li6 -0.00044 0.00573 0.00052
Li7 -0.00049 -0.00050 0.00011
Li8 -0.00110 -0.00298 0.00021
Li9 0.00034 0.00149 0.00034
Li10 0.00028 0.00021 -0.00034
Li11 -0.00342 0.00179 -0.00342
Li12 0.00095 0.00197 0.00027
Li13 0.00038 0.00026 -0.00026
Li14 0.00047 -0.00280 -0.00008
Li15 -0.00054 0.00024 -0.00029
Li16 -0.00057 0.00259 -0.00031
N1 -0.00032 0.00004 0.00002
N2 -0.00038 0.00243 -0.00319
N3 0.00089 -0.00042 -0.00112
N4 0.01025 0.01052 -0.02331
N5 0.00031 -0.00013 0.00044
N6 0.00980 0.00718 0.03102
N7 0.00043 -0.00024 0.00129
N8 -0.00021 0.00203 0.00401
O1 0.00048 0.00079 -0.00020
O2 -0.00027 0.00119 -0.00022
O3 -0.00179 0.00275 0.00812
O4 -0.00093 0.01404 -0.00095
O5 -0.00207 0.01881 0.00418
O6 -0.00037 -0.00037 0.00065
O7 0.00059 0.00579 -0.00231
O8 -0.00004 0.00033 0.00001
O9 0.00033 0.00040 0.00087
O10 0.00010 0.00030 -0.00279
O11 -0.00009 -0.00040 0.00008
O12 -0.00029 -0.00369 -0.00050
O13 -0.00102 -0.00111 0.00224
O14 -0.00036 -0.00054 0.00033
O15 -0.00466 -0.00972 0.00506
O16 -0.00014 0.00008 0.00003
O17 -0.00011 -0.00017 -0.00003
O18 -0.00003 -0.00029 0.00293
O19 -0.00060 -0.00167 -0.00117
O20 -0.00034 -0.00347 0.00025
O21 -0.00101 -0.00016 -0.00144
O22 0.00023 -0.00007 -0.00012
O23 0.00030 -0.00076 0.00056
O24 0.00008 0.00009 0.00012
O25 -0.00037 -0.00026 -0.00094
O26 -0.00005 -0.00057 -0.00006
O27 -0.00132 -0.00344 -0.00776
O28 -0.00001 0.01383 0.00039
O29 -0.00424 -0.00500 -0.01138
O30 -0.00072 0.00014 0.00003
O31 0.00134 0.00004 -0.00139
O32 -0.00030 0.00044 -0.00048
Mg1 0.00728 0.00398 0.00757
Mg2 -0.00007 -0.00838 -0.00088
Mg3 0.00700 0.00583 -0.00793
Mg4 0.00013 0.00058 -0.00014

Li1 moved by -0.00003 -0.01500 0.00000; energy -32249.359376
Li1 0.01105 0.05785 0.00376
Li2 -0.00030 0.00037 -0.00012
Li3 0.00360 -0.00202 -0.00394
Li4 -0.00103 0.00205 0.00060
Li5 0.00010 -0.00091 -0.00001
Li6 0.00070 -0.00531 -0.00050
Li7 0.00023 0.00007 -0.00013
Li8 0.00070 0.00282 0.00022
Li9 -0.00051 -0.00179 -0.00043
Li10 -0.00055 -0.00039 0.00011
Li11 0.00345 -0.00184 0.00401
Li12 -0.00056 -0.00182 -0.00070
Li13 -0.00035 -0.00020 -0.00030
Li14 -0.00015 0.00275 0.00034
Li15 0.00023 -0.00019 0.00004
Li16 0.00076 -0.00256 0.00035
N1 -0.00094 0.00031 -0.00167
N2 -0.00052 -0.00067 0.00332
N3 -0.00001 -0.00136 0.00098
N4 -0.01019 -0.00962 0.02054
N5 -0.00035 -0.00060 0.00228
N6 -0.01013 -0.00725 -0.03230
N7 -0.00029 0.00054 -0.00046
N8 0.00147 -0.00229 -0.00238
O1 0.00000 0.00041 0.00078
O2 0.00010 0.00007 -0.00056
O3 0.00152 -0.00249 -0.00687
O4 0.00059 -0.01298 0.00091
O5 0.00179 -0.01753 -0.00412
O6 0.00017 0.00010 -0.00017
O7 0.00009 -0.00552 0.00169
O8 0.00042 -0.00013 0.00082
O9 -0.00027 0.00095 -0.00016
O10 0.00001 0.00031 0.00287
O11 0.00003 -0.00095 -0.00079
O12 0.00045 0.00247 0.00127
O13 0.00068 0.00039 -0.00131
O14 -0.00001 0.00034 -0.00016
O15 0.00486 0.00997 -0.00554
O16 0.00048 0.00065 -0.00096
O17 0.00035 -0.00006 -0.00115
O18 -0.00021 0.00085 -0.00268
O19 0.00012 0.00044 0.00058
O20 0.00024 0.00289 -0.00037
O21 0.00064 -0.00007 0.00064
O22 0.00031 -0.00061 0.00042
O23 0.00008 0.00099 -0.00073
O24 0.00037 0.00062 -0.00099
O25 -0.00002 -0.00049 0.00006
O26 0.00031 -0.00050 0.00002
O27 0.00176 0.00413 0.00867
O28 0.00034 -0.01442 -0.00076
O29 0.00455 0.00427 0.01148
O30 0.00005 -0.00051 0.00058
O31 -0.00186 0.00058 0.00109
O32 0.00003 -0.00009 0.00051
Mg1 -0.00680 -0.00445 -0.00746
Mg2 0.00116 0.00783 -0.00022
Mg3 -0.00824 -0.00528 0.00887
Mg4 -0.00050 -0.00012 0.00015

Li1 moved by 0.00205 0.00145 0.01479; energy -32249.359117
Li1 -0.00901 -0.00957 -0.09217
Li2 0.00055 0.00032 0.00151
Li3 -0.00202 0.00389 0.00018
Li4 -0.00077 -0.00020 0.00188
Li5 -0.00010 0.00030 -0.00070
Li6 -0.00008 0.00132 -0.00241
Li7 -0.00054 -0.00007 0.00132
Li8 0.00056 -0.00124 0.00414
Li9 -0.00007 0.00034 -0.00143
Li10 -0.00049 -0.00023 0.00113
Li11 0.00127 -0.00439 -0.00016
Li12 0.00108 0.00136 0.00154
Li13 0.00061 -0.00004 0.00260
Li14 0.00242 -0.00050 -0.00642
Li15 0.00018 -0.00026 0.00130
Li16 -0.00079 0.00113 0.00199
N1 0.00089 0.00063 0.00405
N2 0.00111 -0.00016 -0.00293
N3 -0.00062 -0.00039 0.00336
N4 -0.00032 -0.00865 0.00046
N5 -0.00100 -0.00014 0.00443
N6 -0.00409 0.03269 0.00731
N7 0.00150 0.00054 0.00481
N8 -0.00155 0.00590 -0.00168
O1 0.00017 -0.00084 -0.00287
O2 -0.00051 -0.00200 -0.00213
O3 -0.00027 0.00326 0.00090
O4 0.00237 0.00155 0.01569
O5 0.00044 0.00057 0.00461
O6 0.00018 0.00024 -0.00065
O7 0.00625 -0.00778 0.01102
O8 -0.00102 0.00067 -0.00246
O9 0.00026 -0.00062 -0.00191
O10 0.00051 -0.00381 -0.00425
O11 -0.00117 0.00104 0.00114
O12 0.00023 -0.00148 0.00325
O13 -0.00092 -0.00064 0.00280
O14 -0.00015 0.00009 -0.00097
O15 0.00029 0.00098 -0.00051
O16 0.00079 0.00059 -0.00235
O17 0.00047 -0.00116 -0.00249
O18 0.00028 0.00420 -0.00320
O19 0.00029 -0.00131 -0.00002
O20 -0.00053 -0.00083 0.00319
O21 0.00018 -0.00125 0.00270
O22 0.00011 -0.00013 -0.00115
O23 -0.00030 -0.00108 0.00057
O24 0.00079 0.00054 -0.00218
O25 -0.00093 -0.00180 -0.00326
O26 -0.00009 0.00201 -0.00166
O27 0.00197 -0.00753 -0.00464
O28 -0.00205 0.00144 0.01885
O29 0.00182 -0.00639 0.00628
O30 -0.00072 0.00015 -0.00092
O31 0.00248 -0.00343 0.00029
O32 -0.00068 0.00069 -0.00270
Mg1 0.00449 0.00947 0.00061
Mg2 -0.00102 -0.00160 0.03721
Mg3 -0.00272 -0.00670 -0.00221
Mg4 -0.00001 0.00034 -0.00069

Li1 moved by -0.00205 -0.00145 -0.01479; energy -32249.359117
Li1 0.00950 0.01061 0.09149
Li2 -0.00036 -0.00003 -0.00141
Li3 0.00209 -0.00413 -0.00007
Li4 0.00059 0.00018 -0.00192
Li5 -0.00001 -0.00005 0.00055
Li6 0.00035 -0.00091 0.00241
Li7 0.00027 -0.00035 -0.00133
Li8 -0.00097 0.00110 -0.00373
Li9 -0.00011 -0.00064 0.00133
Li10 0.00021 0.00004 -0.00135
Li11 -0.00129 0.00433 0.00068
Li12 -0.00068 -0.00121 -0.00196
Li13 -0.00057 0.00009 -0.00314
Li14 -0.00211 0.00045 0.00667
Li15 -0.00049 0.00030 -0.00154
Li16 0.00098 -0.00112 -0.00193
N1 -0.00214 -0.00029 -0.00569
N2 -0.00201 0.00196 0.00311
N3 0.00150 -0.00138 -0.00347
N4 0.00032 0.00951 -0.00297
N5 0.00096 -0.00059 -0.00169
N6 0.00397 -0.03330 -0.00814
N7 -0.00136 -0.00026 -0.00396
N8 0.00281 -0.00627 0.00334
O1 0.00031 0.00204 0.00344
O2 0.00034 0.00323 0.00134
O3 0.00003 -0.00312 0.00021
O4 -0.00153 -0.00044 -0.01461
O5 -0.00089 -0.00142 -0.00379
O6 -0.00037 -0.00051 0.00112
O7 -0.00629 0.00768 -0.01305
O8 0.00139 -0.00046 0.00327
O9 -0.00020 0.00197 0.00260
O10 -0.00039 0.00433 0.00430
O11 0.00112 -0.00241 -0.00186
O12 -0.00006 0.00026 -0.00243
O13 0.00058 -0.00009 -0.00189
O14 -0.00022 -0.00030 0.00113
O15 -0.00004 -0.00066 -0.00003
O16 -0.00044 0.00014 0.00141
O17 -0.00023 0.00093 0.00130
O18 -0.00051 -0.00357 0.00346
O19 -0.00077 0.00010 -0.00056
O20 0.00041 0.00025 -0.00328
O21 -0.00056 0.00105 -0.00353
O22 0.00043 -0.00054 0.00145
O23 0.00067 0.00129 -0.00074
O24 -0.00034 0.00017 0.00130
O25 0.00054 0.00104 0.00237
O26 0.00035 -0.00305 0.00162
O27 -0.00158 0.00828 0.00548
O28 0.00173 -0.00209 -0.01860
O29 -0.00160 0.00603 -0.00637
O30 0.00004 -0.00051 0.00152
O31 -0.00304 0.00412 -0.00060
O32 0.00041 -0.00033 0.00271
Mg1 -0.00404 -0.00986 -0.00064
Mg2 0.00208 0.00098 -0.03698
Mg3 0.00161 0.00727 0.00295
Mg4 -0.00036 0.00012 0.00069

Li2 moved by 0.01500 0.00000 0.00000; energy -32249.359385
Li1 0.00013 0.00049 0.00054
Li2 -0.05697 -0.00053 0.00272
Li3 0.00421 -0.00026 0.00013
Li4 0.00038 -0.00029 0.00081
Li5 0.00082 -0.00389 0.00244
Li6 0.00009 -0.00021 0.00032
Li7 0.01465 -0.00048 -0.00036
Li8 -0.00065 0.00052 -0.00066
Li9 -0.00006 0.00020 -0.00038
Li10 0.00049 0.00033 -0.00023
Li11 -0.00028 0.00006 0.00026
Li12 0.00090 0.00012 -0.00036
Li13 0.00093 -0.00372 -0.00268
Li14 0.00016 -0.00038 -0.00014
Li15 -0.00079 -0.00052 -0.00014
Li16 -0.00060 -0.00017 0.00023
N1 0.00216 -0.00487 0.00107
N2 -0.00019 0.00108 -0.00027
N3 -0.00537 -0.01495 0.00079
N4 -0.00028 0.00004 -0.00097
N5 0.00281 0.00895 0.00011
N6 -0.00012 -0.00009 -0.00042
N7 -0.00060 0.00203 -0.00026
N8 0.00071 -0.00015 0.00104
O1 0.00085 0.00087 -0.00032
O2 0.01652 0.00136 -0.00477
O3 0.00023 -0.00003 0.00027
O4 0.00316 0.00006 -0.00030
O5 -0.00010 -0.00008 -0.00018
O6 -0.00459 -0.00492 -0.00076
O7 0.00041 0.00011 -0.00029
O8 0.00393 0.00141 -0.00014
O9 -0.00105 0.00557 0.00154
O10 0.01889 0.00118 0.00602
O11 -0.00041 -0.00052 -0.00002
O12 0.00327 -0.00104 0.00077
O13 -0.00024 -0.00057 0.00099
O14 0.00735 0.00343 -0.00260
O15 0.00029 0.00033 -0.00036
O16 0.00692 0.00262 -0.00306
O17 0.00082 -0.00341 -0.00210
O18 -0.00027 0.00003 -0.00023
O19 -0.00033 -0.00072 -0.00048
O20 -0.00224 -0.00035 0.00018
O21 -0.00024 -0.00012 -0.00056
O22 -0.00139 0.00046 0.00112
O23 0.00003 0.00000 0.00001
O24 -0.00240 -0.00113 0.00134
O25 -0.00055 -0.00047 -0.00020
O26 0.00017 -0.00088 0.00056
O27 0.00028 0.00046 0.00049
O28 -0.00207 -0.00074 -0.00047
O29 0.00013 -0.00017 0.00003
O30 0.00032 -0.00085 0.00009
O31 -0.00031 0.00035 -0.00024
O32 -0.00186 -0.00041 0.00060
Mg1 -0.01175 -0.00049 -0.00036
Mg2 0.00220 0.00746 0.00385
Mg3 -0.00005 0.00048 0.00035
Mg4 0.00153 0.00739 -0.00439

Li2 moved by -0.01500 0.00000 0.00000; energy -32249.359381
Li1 0.00014 -0.00030 -0.00031
Li2 0.05748 0.00065 -0.00001
Li3 -0.00411 0.00001 -0.00002
Li4 -0.00058 0.00026 -0.00085
Li5 -0.00091 0.00417 -0.00259
Li6 0.00017 0.00063 -0.00030
Li7 -0.01492 0.00006 0.00026
Li8 0.00027 -0.00066 0.00108
Li9 -0.00012 -0.00050 0.00029
Li10 -0.00076 -0.00052 0.00000
Li11 0.00024 -0.00011 0.00028
Li12 -0.00048 0.00003 -0.00007
Li13 -0.00092 0.00375 0.00211
Li14 0.00015 0.00034 0.00038
Li15 0.00047 0.00056 -0.00009
Li16 0.00077 0.00020 -0.00018
N1 -0.00351 0.00524 -0.00282
N2 -0.00070 0.00071 0.00040
N3 0.00630 0.01300 -0.00108
N4 0.00032 0.00070 -0.00175
N5 -0.00282 -0.00952 0.00266
N6 -0.00002 -0.00020 -0.00042
N7 0.00077 -0.00180 0.00119
N8 0.00055 -0.00019 0.00062
O1 -0.00035 0.00034 0.00094
O2 -0.01517 -0.00002 0.00275
O3 -0.00047 0.00026 0.00091
O4 -0.00342 0.00098 0.00035
O5 -0.00034 -0.00063 0.00105
O6 0.00433 0.00456 0.00117
O7 0.00027 0.00026 -0.00032
O8 -0.00355 -0.00105 0.00092
O9 0.00114 -0.00418 -0.00078
O10 -0.02047 -0.00072 -0.00735
O11 0.00034 -0.00084 -0.00069
O12 -0.00309 -0.00019 0.00002
O13 -0.00010 -0.00016 -0.00006
O14 -0.00788 -0.00351 0.00300
O15 -0.00009 -0.00006 -0.00011
O16 -0.00658 -0.00184 0.00214
O17 -0.00057 0.00311 0.00086
O18 0.00001 0.00056 0.00051
O19 -0.00014 -0.00049 -0.00010
O20 0.00212 -0.00021 -0.00028
O21 -0.00014 -0.00008 -0.00027
O22 0.00197 -0.00118 -0.00079
O23 0.00034 0.00021 -0.00018
O24 0.00284 0.00180 -0.00222
O25 0.00015 -0.00028 -0.00071
O26 0.00011 -0.00016 -0.00060
O27 0.00011 0.00029 0.00039
O28 0.00231 0.00014 0.00020
O29 0.00014 -0.00019 -0.00005
O30 -0.00101 0.00052 0.00050
O31 -0.00023 0.00032 -0.00006
O32 0.00157 0.00082 -0.00064
Mg1 0.01211 0.00003 0.00064
Mg2 -0.00107 -0.00804 -0.00470
Mg3 -0.00105 0.00008 0.00045
Mg4 -0.00193 -0.00689 0.00434

Li2 moved by 0.00003 0.01500 0.00000; energy -32249.359376
Li1 0.00048 -0.00013 0.00027
Li2 -0.00060 -0.05804 -0.00502
Li3 0.00026 0.00014 0.00014
Li4 -0.00106 -0.00206 -0.00066
Li5 -0.00383 0.00236 -0.00444
Li6 -0.00030 0.00042 -0.00017
Li7 -0.00033 -0.00298 -0.00026
Li8 0.00071 -0.00300 0.00022
Li9 0.00026 0.00013 -0.00025
Li10 -0.00054 0.00154 0.00028
Li11 -0.00003 0.00099 0.00020
Li12 -0.00059 0.00195 0.00031
Li13 -0.00321 0.00166 0.00338
Li14 -0.00027 -0.00028 0.00025
Li15 0.00041 0.00549 0.00039
Li16 0.00078 0.00261 -0.00032
N1 -0.01168 0.01035 -0.02277
N2 -0.00067 0.00075 0.00085
N3 -0.00997 0.00629 0.03218
N4 -0.00045 -0.00005 -0.00040
N5 0.00088 0.00159 0.00449
N6 -0.00039 0.00008 -0.00136
N7 0.00006 0.00175 -0.00261
N8 0.00017 0.00033 -0.00019
O1 0.00220 0.00334 0.00784
O2 -0.00010 0.01414 -0.00037
O3 -0.00040 0.00036 0.00009
O4 -0.00029 0.00047 -0.00269
O5 0.00005 -0.00007 -0.00003
O6 -0.00166 -0.00031 -0.00096
O7 0.00034 -0.00013 0.00002
O8 0.00251 0.01759 0.00493
O9 0.00178 -0.00314 -0.00792
O10 0.00002 0.01459 0.00006
O11 0.00019 -0.00061 -0.00086
O12 -0.00015 -0.00113 0.00324
O13 -0.00004 -0.00013 0.00001
O14 -0.00059 0.00584 -0.00117
O15 0.00032 0.00058 -0.00044
O16 0.00408 -0.00423 -0.01227
O17 0.00045 -0.00109 -0.00141
O18 -0.00036 -0.00283 -0.00018
O19 -0.00005 -0.00073 0.00026
O20 -0.00009 -0.00022 -0.00014
O21 0.00003 -0.00043 0.00021
O22 0.00518 -0.01034 0.00525
O23 0.00040 0.00028 -0.00044
O24 0.00109 0.00038 -0.00144
O25 -0.00021 -0.00019 -0.00005
O26 -0.00007 -0.00358 -0.00020
O27 -0.00005 0.00017 0.00095
O28 0.00011 0.00019 0.00004
O29 0.00036 -0.00040 0.00041
O30 -0.00041 -0.00110 0.00094
O31 0.00015 -0.00003 0.00018
O32 0.00074 -0.00054 0.00162
Mg1 -0.00016 -0.00841 -0.00006
Mg2 0.00783 0.00455 0.00737
Mg3 -0.00050 0.00059 0.00024
Mg4 0.00717 0.00483 -0.00750

Li2 moved by -0.00003 -0.01500 0.00000; energy -32249.359362
Li1 -0.00022 0.00032 -0.00004
Li2 0.00074 0.06025 0.00372
Li3 -0.00015 -0.00039 0.00003
Li4 0.00088 0.00205 0.00061
Li5 0.00366 -0.00210 0.00424
Li6 0.00056 -0.00001 0.00019
Li7 0.00007 0.00256 0.00022
Li8 -0.00111 0.00286 0.00021
Li9 -0.00043 -0.00043 0.00016
Li10 0.00027 -0.00174 -0.00050
Li11 0.00000 -0.00104 0.00033
Li12 0.00098 -0.00180 -0.00074
Li13 0.00329 -0.00160 -0.00396
Li14 0.00059 0.00024 -0.00001
Li15 -0.00073 -0.00545 -0.00064
Li16 -0.00059 -0.00260 0.00038
N1 0.01044 -0.01017 0.02117
N2 -0.00022 0.00103 -0.00071
N3 0.01064 -0.00830 -0.03185
N4 0.00048 0.00078 -0.00232
N5 -0.00091 -0.00241 -0.00175
N6 0.00026 -0.00036 0.00054
N7 0.00005 -0.00145 0.00344
N8 0.00109 -0.00067 0.00184
O1 -0.00176 -0.00217 -0.00734
O2 -0.00014 -0.01292 -0.00035
O3 0.00016 -0.00013 0.00109
O4 0.00003 0.00053 0.00277
O5 -0.00049 -0.00063 0.00090
O6 0.00149 0.00009 0.00144
O7 0.00033 0.00050 -0.00063
O8 -0.00201 -0.01941 -0.00326
O9 -0.00167 0.00455 0.00858
O10 0.00019 -0.01403 0.00014
O11 -0.00025 -0.00075 0.00015
O12 0.00031 -0.00006 -0.00241
O13 -0.00031 -0.00059 0.00091
O14 0.00023 -0.00596 0.00137
O15 -0.00012 -0.00031 -0.00004
O16 -0.00368 0.00531 0.01121
O17 -0.00021 0.00089 0.00025
O18 0.00013 0.00342 0.00047
O19 -0.00043 -0.00047 -0.00084
O20 -0.00002 -0.00032 0.00003
O21 -0.00042 0.00023 -0.00104
O22 -0.00463 0.00968 -0.00495
O23 -0.00003 -0.00007 0.00027
O24 -0.00064 0.00035 0.00055
O25 -0.00018 -0.00056 -0.00082
O26 0.00032 0.00255 0.00017
O27 0.00045 0.00058 -0.00008
O28 0.00014 -0.00082 -0.00033
O29 -0.00009 0.00004 -0.00044
O30 -0.00025 0.00072 -0.00033
O31 -0.00070 0.00070 -0.00048
O32 -0.00101 0.00089 -0.00159
Mg1 0.00052 0.00794 0.00036
Mg2 -0.00687 -0.00510 -0.00830
Mg3 -0.00060 -0.00003 0.00056
Mg4 -0.00740 -0.00438 0.00740

Li2 moved by 0.00205 0.00145 0.01479; energy -32249.359111
Li1 0.00049 0.00029 0.00158
Li2 -0.00558 -0.01025 -0.09286
Li3 0.00061 -0.00012 0.00299
Li4 0.00073 -0.00026 0.00210
Li5 0.00132 -0.00463 -0.00042
Li6 0.00047 -0.00009 0.00144
Li7 0.00163 -0.00072 -0.00666
Li8 -0.00113 -0.00109 0.00397
Li9 -0.00037 -0.00027 0.00125
Li10 0.00007 0.00051 -0.00153
Li11 -0.00009 0.00011 -0.00036
Li12 -0.00055 0.00140 0.00149
Li13 -0.00168 0.00385 -0.00038
Li14 -0.00030 0.00012 0.00144
Li15 -0.00015 0.00099 -0.00261
Li16 0.00085 0.00106 0.00210
N1 0.00092 -0.01020 0.00186
N2 -0.00166 0.00114 0.00436
N3 0.00274 0.02846 0.00821
N4 -0.00170 0.00097 0.00366
N5 0.00330 0.00819 -0.00174
N6 0.00104 0.00017 0.00306
N7 -0.00205 -0.00029 -0.00307
N8 0.00162 0.00022 0.00391
O1 0.00045 0.00355 0.00021
O2 0.00186 0.00253 0.01401
O3 0.00009 -0.00155 -0.00268
O4 0.00018 -0.00353 -0.00416
O5 0.00059 0.00018 -0.00256
O6 -0.00418 -0.00528 0.00046
O7 0.00021 0.00051 -0.00130
O8 0.00106 0.00117 0.00422
O9 -0.00190 -0.00602 -0.00459
O10 0.00643 0.00193 0.01988
O11 0.00053 -0.00191 -0.00309
O12 0.00060 0.00327 -0.00299
O13 0.00077 0.00016 -0.00214
O14 -0.00525 -0.00610 0.01319
O15 0.00029 0.00039 -0.00159
O16 -0.00049 -0.00527 0.00500
O17 -0.00038 -0.00156 -0.00060
O18 0.00018 -0.00077 0.00304
O19 -0.00066 -0.00174 -0.00227
O20 -0.00020 0.00236 -0.00173
O21 -0.00069 0.00013 -0.00216
O22 -0.00063 0.00100 0.00012
O23 0.00053 0.00041 -0.00129
O24 -0.00044 -0.00112 0.00342
O25 0.00096 0.00148 0.00123
O26 -0.00006 -0.00080 0.00314
O27 0.00002 -0.00084 -0.00179
O28 -0.00029 -0.00294 -0.00189
O29 -0.00056 0.00002 -0.00195
O30 0.00050 -0.00175 0.00091
O31 -0.00046 0.00060 -0.00111
O32 -0.00017 -0.00031 0.00268
Mg1 -0.00157 -0.00121 0.03693
Mg2 0.00501 0.00959 0.00054
Mg3 -0.00049 0.00035 -0.00026
Mg4 -0.00234 -0.00637 -0.00260

Li2 moved by -0.00205 -0.00145 -0.01479; energy -32249.359101
Li1 -0.00024 -0.00010 -0.00137
Li2 0.00752 0.00993 0.09435
Li3 -0.00052 -0.00013 -0.00286
Li4 -0.00091 0.00023 -0.00215
Li5 -0.00144 0.00491 0.00030
Li6 -0.00022 0.00051 -0.00142
Li7 -0.00189 0.00029 0.00664
Li8 0.00072 0.00093 -0.00352
Li9 0.00020 -0.00002 -0.00134
Li10 -0.00033 -0.00069 0.00131
Li11 0.00006 -0.00017 0.00091
Li12 0.00096 -0.00125 -0.00193
Li13 0.00174 -0.00381 -0.00013
Li14 0.00063 -0.00016 -0.00121
Li15 -0.00016 -0.00093 0.00238
Li16 -0.00067 -0.00103 -0.00206
N1 -0.00225 0.01038 -0.00374
N2 0.00077 0.00064 -0.00424
N3 -0.00189 -0.03000 -0.00837
N4 0.00174 -0.00022 -0.00639
N5 -0.00331 -0.00882 0.00444
N6 -0.00117 -0.00046 -0.00391
N7 0.00219 0.00057 0.00387
N8 -0.00037 -0.00058 -0.00228
O1 0.00004 -0.00224 0.00043
O2 -0.00160 -0.00127 -0.01529
O3 -0.00033 0.00178 0.00387
O4 -0.00045 0.00461 0.00426
O5 -0.00103 -0.00089 0.00344
O6 0.00393 0.00495 0.00001
O7 0.00046 -0.00014 0.00070
O8 -0.00068 -0.00087 -0.00332
O9 0.00195 0.00740 0.00534
O10 -0.00773 -0.00144 -0.02100
O11 -0.00059 0.00055 0.00239
O12 -0.00045 -0.00454 0.00380
O13 -0.00112 -0.00089 0.00308
O14 0.00426 0.00628 -0.01187
O15 -0.00009 -0.00013 0.00112
O16 0.00081 0.00602 -0.00587
O17 0.00062 0.00131 -0.00059
O18 -0.00042 0.00136 -0.00278
O19 0.00019 0.00055 0.00170
O20 0.00009 -0.00292 0.00162
O21 0.00031 -0.00033 0.00134
O22 0.00122 -0.00172 0.00024
O23 -0.00016 -0.00021 0.00113
O24 0.00087 0.00180 -0.00427
O25 -0.00135 -0.00222 -0.00209
O26 0.00032 -0.00024 -0.00321
O27 0.00038 0.00159 0.00268
O28 0.00054 0.00233 0.00160
O29 0.00084 -0.00038 0.00194
O30 -0.00118 0.00137 -0.00029
O31 -0.00009 0.00007 0.00082
O32 -0.00010 0.00067 -0.00266
Mg1 0.00201 0.00082 -0.03798
Mg2 -0.00401 -0.01022 -0.00133
Mg3 -0.00061 0.00020 0.00107
Mg4 0.00198 0.00680 0.00266

Li3 moved by 0.01500 0.00000 0.00000; energy -32249.359256
Li1 0.00093 -0.00350 -0.00175
Li2 0.00425 0.00034 0.00003
Li3 -0.07429 0.01045 -0.00096
Li4 0.00043 0.00014 -0.00004
Li5 0.00250 0.00723 0.00174
Li6 0.00118 0.00416 -0.00174
Li7 -0.00770 0.00003 -0.00024
Li8 -0.00074 -0.00001 0.00033
Li9 0.00080 -0.00388 0.00159
Li10 -0.00038 -0.00025 -0.00011
Li11 -0.00012 -0.00015 0.00027
Li12 0.00005 -0.00028 0.00016
Li13 0.00233 0.00708 -0.00198
Li14 0.00128 0.00373 0.00189
Li15 0.00010 -0.00002 -0.00013
Li16 0.00024 0.00019 -0.00028
N1 -0.00150 0.00042 -0.00121
N2 -0.00511 -0.00245 0.00640
N3 0.00055 0.00049 -0.00058
N4 0.00244 0.00367 -0.00651
N5 0.00008 -0.00158 0.00137
N6 0.00020 -0.00038 -0.00030
N7 0.00121 -0.00025 0.00135
N8 0.00049 0.00003 0.00074
O1 0.00036 0.00086 0.00045
O2 0.00992 0.00037 -0.00012
O3 -0.00083 0.00099 0.00378
O4 -0.00597 0.00082 0.00042
O5 -0.00224 -0.00274 0.00451
O6 0.00046 0.00032 0.00060
O7 0.00036 0.00050 -0.00030
O8 -0.00052 -0.00005 0.00051
O9 0.00057 0.00015 0.00039
O10 0.01305 -0.00002 0.00176
O11 0.00139 -0.00195 -0.00357
O12 -0.00577 -0.00011 -0.00011
O13 0.00077 0.00201 -0.00548
O14 -0.00074 -0.00072 -0.00018
O15 -0.00102 -0.00186 0.00096
O16 -0.00104 0.00029 -0.00003
O17 -0.00048 0.00059 -0.00037
O18 0.00001 0.00065 0.00080
O19 -0.00030 -0.00056 -0.00024
O20 0.01090 0.00000 -0.00019
O21 -0.00007 -0.00001 -0.00018
O22 0.00064 -0.00047 -0.00001
O23 0.00143 0.00237 -0.00120
O24 0.00128 0.00053 -0.00031
O25 -0.00040 -0.00087 -0.00096
O26 0.00031 -0.00015 -0.00077
O27 0.00023 0.00034 0.00037
O28 0.01082 0.00055 0.00014
O29 0.00020 -0.00027 -0.00024
O30 -0.00083 0.00034 0.00029
O31 -0.00036 0.00009 -0.00013
O32 0.00042 0.00051 -0.00066
Mg1 0.02951 -0.00020 0.00010
Mg2 0.00475 -0.01386 0.00358
Mg3 -0.00006 0.00028 0.00042
Mg4 0.00399 -0.01393 -0.00410

Li3 moved by -0.01500 0.00000 0.00000; energy -32249.359254
Li1 -0.00071 0.00366 0.00194
Li2 -0.00407 -0.00005 0.00008
Li3 0.07433 -0.01069 -0.00121
Li4 -0.00061 -0.00016 -0.00002
Li5 -0.00264 -0.00690 -0.00183
Li6 -0.00096 -0.00370 0.00173
Li7 0.00744 -0.00045 0.00002
Li8 0.00034 -0.00015 0.00009
Li9 -0.00093 0.00361 -0.00170
Li10 0.00011 0.00006 -0.00011
Li11 0.00009 0.00010 0.00028
Li12 0.00035 0.00043 -0.00059
Li13 -0.00226 -0.00710 0.00149
Li14 -0.00092 -0.00381 -0.00168
Li15 -0.00041 0.00006 -0.00011
Li16 -0.00006 -0.00017 0.00033
N1 0.00024 -0.00008 -0.00044
N2 0.00425 0.00427 -0.00626
N3 0.00033 -0.00228 0.00044
N4 -0.00236 -0.00291 0.00376
N5 -0.00012 0.00084 0.00135
N6 -0.00033 0.00010 -0.00053
N7 -0.00108 0.00053 -0.00052
N8 0.00076 -0.00038 0.00090
O1 0.00011 0.00034 0.00013
O2 -0.01149 0.00095 0.00035
O3 0.00057 -0.00074 -0.00257
O4 0.00572 0.00031 -0.00038
O5 0.00179 0.00200 -0.00359
O6 -0.00065 -0.00059 -0.00012
O7 0.00032 -0.00013 -0.00031
O8 0.00090 0.00026 0.00031
O9 -0.00051 0.00122 0.00032
O10 -0.01148 0.00049 -0.00058
O11 -0.00145 0.00059 0.00289
O12 0.00594 -0.00121 0.00089
O13 -0.00118 -0.00277 0.00642
O14 0.00037 0.00051 0.00034
O15 0.00120 0.00212 -0.00143
O16 0.00138 0.00044 -0.00090
O17 0.00072 -0.00082 -0.00081
O18 -0.00023 -0.00006 -0.00052
O19 -0.00017 -0.00064 -0.00033
O20 -0.01101 -0.00052 0.00009
O21 -0.00032 -0.00020 -0.00064
O22 -0.00009 -0.00020 0.00031
O23 -0.00107 -0.00218 0.00104
O24 -0.00084 0.00018 -0.00057
O25 0.00001 0.00012 0.00009
O26 -0.00008 -0.00089 0.00072
O27 0.00016 0.00040 0.00050
O28 -0.01057 -0.00120 -0.00042
O29 0.00008 -0.00009 0.00021
O30 0.00015 -0.00071 0.00032
O31 -0.00018 0.00059 -0.00017
O32 -0.00069 -0.00014 0.00068
Mg1 -0.02915 -0.00026 0.00000
Mg2 -0.00372 0.01318 -0.00429
Mg3 -0.00104 0.00027 0.00038
Mg4 -0.00428 0.01452 0.00420

Li3 moved by 0.00003 0.01500 0.00000; energy -32249.359546
Li1 -0.00392 0.00198 0.00453
Li2 -0.00004 0.00041 0.00004
Li3 0.01050 -0.03542 0.00024
Li4 -0.00002 -0.00018 0.00004
Li5 0.00709 0.00496 0.00499
Li6 0.00428 0.00241 -0.00428
Li7 -0.00006 -0.00582 -0.00037
Li8 -0.00029 -0.00019 0.00026
Li9 -0.00414 0.00209 -0.00457
Li10 -0.00002 0.00094 -0.00004
Li11 -0.00004 0.00221 0.00020
Li12 0.00025 0.00026 -0.00034
Li13 0.00707 0.00520 -0.00531
Li14 0.00432 0.00201 0.00450
Li15 -0.00028 0.00017 -0.00011
Li16 0.00003 0.00012 0.00003
N1 -0.00053 0.00035 -0.00087
N2 -0.00214 -0.00218 0.00051
N3 0.00050 -0.00107 -0.00010
N4 -0.00001 -0.00011 -0.00154
N5 -0.00063 -0.00110 0.00241
N6 -0.00130 0.00248 -0.00098
N7 -0.00058 0.00075 -0.00061
N8 0.00051 0.00062 0.00101
O1 0.00022 0.00042 0.00012
O2 0.00112 0.01547 -0.00100
O3 -0.00001 0.00040 0.00104
O4 -0.00005 0.00049 0.00083
O5 -0.00080 0.00047 0.00055
O6 0.00004 0.00021 -0.00001
O7 0.00175 -0.00191 -0.00062
O8 0.00021 -0.00002 0.00048
O9 0.00000 0.00088 0.00057
O10 0.00104 0.01504 0.00046
O11 -0.00019 -0.00002 -0.00009
O12 0.00036 -0.00074 -0.00048
O13 0.00067 0.00184 -0.00018
O14 -0.00015 -0.00017 0.00010
O15 0.00040 0.00128 -0.00036
O16 0.00018 0.00059 -0.00049
O17 0.00030 -0.00022 -0.00109
O18 0.00031 -0.00523 0.00063
O19 -0.00015 -0.00094 -0.00065
O20 -0.00049 -0.01348 0.00375
O21 -0.00031 -0.00114 -0.00025
O22 0.00019 -0.00016 0.00014
O23 0.00161 0.00227 0.00032
O24 0.00051 0.00081 -0.00146
O25 -0.00003 -0.00025 0.00003
O26 0.00061 -0.00620 -0.00059
O27 0.00002 -0.00021 0.00026
O28 0.00024 -0.01508 -0.00413
O29 0.00052 -0.00160 0.00046
O30 -0.00016 -0.00056 0.00054
O31 -0.00006 -0.00068 -0.00010
O32 0.00016 -0.00024 0.00090
Mg1 0.00037 -0.00684 0.00022
Mg2 -0.01340 0.01021 -0.01079
Mg3 -0.00052 0.01273 0.00021
Mg4 -0.01505 0.01167 0.01105

Li3 moved by -0.00003 -0.01500 0.00000; energy -32249.359551
Li1 0.00423 -0.00180 -0.00435
Li2 0.00022 -0.00012 0.00005
Li3 -0.01037 0.03500 0.00007
Li4 -0.00017 0.00016 -0.00009
Li5 -0.00706 -0.00465 -0.00505
Li6 -0.00397 -0.00199 0.00425
Li7 -0.00020 0.00541 0.00018
Li8 -0.00011 0.00005 0.00017
Li9 0.00392 -0.00237 0.00442
Li10 -0.00024 -0.00113 -0.00016
Li11 0.00001 -0.00227 0.00034
Li12 0.00015 -0.00012 -0.00009
Li13 -0.00717 -0.00522 0.00485
Li14 -0.00405 -0.00207 -0.00431
Li15 -0.00004 -0.00013 -0.00012
Li16 0.00015 -0.00011 0.00002
N1 -0.00073 0.00001 -0.00078
N2 0.00123 0.00392 -0.00033
N3 0.00038 -0.00072 -0.00003
N4 0.00005 0.00081 -0.00116
N5 0.00058 0.00034 0.00033
N6 0.00116 -0.00277 0.00011
N7 0.00071 -0.00047 0.00145
N8 0.00073 -0.00096 0.00060
O1 0.00025 0.00078 0.00045
O2 -0.00119 -0.01423 0.00010
O3 -0.00023 -0.00017 0.00013
O4 -0.00021 0.00050 -0.00079
O5 0.00036 -0.00114 0.00032
O6 -0.00023 -0.00046 0.00048
O7 -0.00108 0.00229 0.00003
O8 0.00017 0.00022 0.00035
O9 0.00006 0.00049 0.00014
O10 -0.00104 -0.01448 -0.00048
O11 0.00014 -0.00134 -0.00063
O12 -0.00019 -0.00044 0.00127
O13 -0.00101 -0.00254 0.00108
O14 -0.00021 -0.00003 0.00006
O15 -0.00021 -0.00100 -0.00012
O16 0.00017 0.00015 -0.00044
O17 -0.00006 -0.00001 -0.00010
O18 -0.00058 0.00582 -0.00038
O19 -0.00032 -0.00025 0.00009
O20 0.00037 0.01379 -0.00389
O21 -0.00006 0.00093 -0.00055
O22 0.00036 -0.00052 0.00016
O23 -0.00124 -0.00204 -0.00049
O24 -0.00006 -0.00008 0.00057
O25 -0.00037 -0.00050 -0.00092
O26 -0.00032 0.00517 0.00051
O27 0.00037 0.00096 0.00063
O28 0.00001 0.01369 0.00382
O29 -0.00025 0.00124 -0.00045
O30 -0.00051 0.00019 0.00007
O31 -0.00047 0.00135 -0.00019
O32 -0.00044 0.00060 -0.00088
Mg1 -0.00001 0.00639 -0.00019
Mg2 0.01478 -0.01090 0.01015
Mg3 -0.00058 -0.01217 0.00059
Mg4 0.01439 -0.01106 -0.01086

Li3 moved by 0.00205 0.00145 0.01479; energy -32249.359338
Li1 -0.00263 0.00375 0.00039
Li2 0.00072 0.00025 0.00295
Li3 -0.00928 -0.00195 -0.06307
Li4 0.00010 0.00129 0.00224
Li5 0.00275 0.00652 -0.00171
Li6 -0.00186 -0.00284 -0.00112
Li7 -0.00151 -0.00096 0.02459
Li8 -0.00043 0.00127 0.00251
Li9 0.00211 -0.00470 -0.00051
Li10 -0.00015 -0.00006 -0.00073
Li11 -0.00002 0.00011 -0.00031
Li12 0.00021 -0.00047 0.00200
Li13 -0.00073 -0.00349 -0.00330
Li14 0.00317 0.00440 0.00054
Li15 -0.00012 -0.00004 -0.00054
Li16 0.00003 -0.00028 0.00192
N1 0.00049 -0.00017 0.00244
N2 -0.00634 -0.00264 0.01506
N3 -0.00034 0.00049 0.00381
N4 -0.00141 -0.00268 0.00700
N5 -0.00120 0.00073 0.00632
N6 -0.00044 0.00104 -0.00025
N7 0.00198 -0.00044 0.00486
N8 0.00039 0.00065 0.00122
O1 0.00003 -0.00028 -0.00163
O2 0.00190 0.00162 0.01399
O3 0.00000 -0.00098 -0.00337
O4 -0.00120 0.00223 0.00554
O5 0.00338 0.00158 -0.00437
O6 0.00001 -0.00055 -0.00133
O7 0.00056 -0.00106 -0.00052
O8 -0.00064 0.00083 -0.00157
O9 0.00034 -0.00068 -0.00231
O10 0.00309 0.00194 0.01581
O11 0.00184 -0.00337 -0.00587
O12 -0.00051 -0.00213 0.00588
O13 -0.00074 0.00264 -0.00962
O14 -0.00042 -0.00065 -0.00125
O15 0.00080 0.00236 -0.00220
O16 0.00084 0.00009 -0.00246
O17 0.00034 -0.00158 -0.00369
O18 0.00071 0.00009 0.00221
O19 -0.00010 -0.00056 -0.00099
O20 0.00117 -0.00005 0.01276
O21 -0.00028 -0.00013 -0.00027
O22 -0.00020 0.00054 -0.00072
O23 0.00143 0.00308 -0.00244
O24 0.00123 -0.00003 -0.00307
O25 -0.00055 -0.00154 -0.00277
O26 -0.00058 -0.00107 0.00178
O27 0.00035 0.00025 -0.00026
O28 0.00179 -0.00310 0.01137
O29 0.00021 -0.00039 0.00020
O30 -0.00116 0.00108 -0.00075
O31 -0.00035 -0.00068 -0.00034
O32 -0.00089 0.00123 -0.00262
Mg1 0.00419 -0.00068 -0.01246
Mg2 0.00357 -0.01116 -0.00476
Mg3 -0.00048 0.00132 -0.00058
Mg4 -0.00518 0.00998 -0.00361

Li3 moved by -0.00205 -0.00145 -0.01479; energy -32249.359346
Li1 0.00291 -0.00360 -0.00013
Li2 -0.00053 0.00004 -0.00286
Li3 0.00879 0.00180 0.06132
Li4 -0.00029 -0.00133 -0.00230
Li5 -0.00284 -0.00624 0.00152
Li6 0.00212 0.00327 0.00120
Li7 0.00119 0.00050 -0.02391
Li8 0.00004 -0.00144 -0.00210
Li9 -0.00230 0.00446 0.00047
Li10 -0.00011 -0.00012 0.00050
Li11 -0.00001 -0.00016 0.00086
Li12 0.00019 0.00063 -0.00245
Li13 0.00080 0.00359 0.00271
Li14 -0.00288 -0.00452 -0.00026
Li15 -0.00020 0.00009 0.00029
Li16 0.00015 0.00031 -0.00188
N1 -0.00176 0.00051 -0.00411
N2 0.00554 0.00449 -0.01519
N3 0.00124 -0.00227 -0.00397
N4 0.00145 0.00344 -0.00981
N5 0.00117 -0.00147 -0.00359
N6 0.00033 -0.00134 -0.00054
N7 -0.00184 0.00071 -0.00402
N8 0.00088 -0.00100 0.00046
O1 0.00044 0.00150 0.00222
O2 -0.00252 -0.00035 -0.01428
O3 -0.00024 0.00122 0.00458
O4 0.00094 -0.00118 -0.00552
O5 -0.00388 -0.00230 0.00530
O6 -0.00020 0.00028 0.00180
O7 0.00011 0.00145 -0.00010
O8 0.00102 -0.00062 0.00241
O9 -0.00029 0.00205 0.00304
O10 -0.00190 -0.00144 -0.01471
O11 -0.00193 0.00204 0.00523
O12 0.00069 0.00090 -0.00511
O13 0.00042 -0.00342 0.01068
O14 0.00005 0.00043 0.00143
O15 -0.00061 -0.00213 0.00174
O16 -0.00050 0.00064 0.00155
O17 -0.00010 0.00135 0.00252
O18 -0.00094 0.00050 -0.00191
O19 -0.00037 -0.00065 0.00041
O20 -0.00127 -0.00043 -0.01290
O21 -0.00012 -0.00007 -0.00058
O22 0.00074 -0.00122 0.00103
O23 -0.00109 -0.00293 0.00230
O24 -0.00078 0.00073 0.00220
O25 0.00016 0.00080 0.00190
O26 0.00083 0.00004 -0.00180
O27 0.00003 0.00048 0.00112
O28 -0.00155 0.00233 -0.01176
O29 0.00006 0.00004 -0.00026
O30 0.00048 -0.00144 0.00136
O31 -0.00020 0.00137 0.00003
O32 0.00062 -0.00086 0.00264
Mg1 -0.00385 0.00022 0.01252
Mg2 -0.00251 0.01063 0.00384
Mg3 -0.00061 -0.00076 0.00139
Mg4 0.00482 -0.00957 0.00348

Li4 moved by 0.01500 0.00000 0.00000; energy -32249.359432
Li1 0.00074 0.00104 -0.00075
Li2 0.00057 -0.00082 0.00090
Li3 0.00058 -0.00005 0.00019
Li4 -0.05068 -0.00044 -0.00031
Li5 0.00009 0.00007 -0.00015
Li6 0.00076 -0.00053 -0.00076
Li7 -0.00055 0.00066 -0.00085
Li8 0.01419 -0.00011 0.00017
Li9 -0.00078 0.00054 0.00075
Li10 -0.00085 -0.00076 -0.00085
Li11 0.00005 0.00007 0.00032
Li12 0.00080 0.00009 -0.00024
Li13 -0.00076 -0.00002 -0.00005
Li14 -0.00039 -0.00091 0.00103
Li15 0.00050 0.00078 0.00066
Li16 -0.00049 0.00005 0.00000
N1 -0.00046 0.01059 0.01437
N2 -0.00418 0.01241 0.01562
N3 0.00031 -0.00152 0.00062
N4 0.00003 -0.01019 -0.01642
N5 0.00123 0.00152 -0.00057
N6 -0.00019 0.00044 -0.00115
N7 -0.00385 -0.01143 -0.01492
N8 0.00184 -0.00212 0.00269
O1 0.00805 0.00111 -0.00161
O2 0.00054 0.00083 -0.00083
O3 0.00741 -0.00012 0.00275
O4 0.00042 0.00030 0.00014
O5 -0.00251 0.00006 0.00836
O6 0.00231 -0.00130 0.00136
O7 -0.00122 -0.00036 -0.00003
O8 -0.00259 -0.00017 -0.00756
O9 -0.00094 0.00066 0.00030
O10 -0.00074 0.00013 0.00055
O11 0.01048 0.00101 -0.00390
O12 0.00065 -0.00052 0.00080
O13 0.00313 -0.00075 -0.00662
O14 -0.00168 0.00047 -0.00017
O15 0.00238 0.00721 0.00252
O16 0.00048 0.00000 -0.00052
O17 0.00132 -0.00025 -0.00071
O18 -0.00087 0.00034 0.00049
O19 0.00097 -0.00046 -0.00013
O20 -0.00041 -0.00036 -0.00044
O21 -0.00111 -0.00099 -0.00046
O22 0.00253 -0.00750 -0.00274
O23 -0.00066 -0.00796 -0.00279
O24 -0.00066 0.00123 -0.00037
O25 0.01007 -0.00170 0.00310
O26 0.00077 -0.00065 -0.00039
O27 -0.00076 0.00044 0.00054
O28 -0.00032 -0.00014 -0.00014
O29 0.00042 0.00017 0.00007
O30 -0.00107 0.00779 0.00289
O31 0.00224 0.00155 -0.00124
O32 0.00280 0.00067 0.00710
Mg1 -0.00098 -0.00039 -0.00027
Mg2 0.00215 -0.00016 -0.00080
Mg3 -0.00063 0.00017 0.00038
Mg4 -0.00050 0.00031 0.00006

Li4 moved by -0.01500 0.00000 0.00000; energy -32249.359435
Li1 -0.00047 -0.00085 0.00098
Li2 -0.00039 0.00112 -0.00082
Li3 -0.00047 -0.00020 -0.00005
Li4 0.05037 0.00039 0.00026
Li5 -0.00020 0.00019 0.00001
Li6 -0.00050 0.00095 0.00078
Li7 0.00027 -0.00107 0.00085
Li8 -0.01460 -0.00004 0.00026
Li9 0.00060 -0.00083 -0.00085
Li10 0.00058 0.00056 0.00063
Li11 -0.00007 -0.00012 0.00021
Li12 -0.00042 0.00006 -0.00019
Li13 0.00079 0.00007 -0.00049
Li14 0.00069 0.00085 -0.00081
Li15 -0.00081 -0.00074 -0.00090
Li16 0.00070 -0.00003 0.00005
N1 -0.00087 -0.01024 -0.01599
N2 0.00333 -0.01065 -0.01551
N3 0.00060 -0.00019 -0.00077
N4 -0.00006 0.01092 0.01367
N5 -0.00134 -0.00240 0.00332
N6 0.00008 -0.00081 0.00034
N7 0.00402 0.01174 0.01577
N8 -0.00066 0.00192 -0.00107
O1 -0.00819 -0.00050 0.00173
O2 -0.00072 0.00039 0.00002
O3 -0.00825 0.00094 -0.00113
O4 -0.00069 0.00073 -0.00008
O5 0.00209 -0.00079 -0.00748
O6 -0.00250 0.00099 -0.00077
O7 0.00189 0.00078 -0.00061
O8 0.00299 0.00040 0.00839
O9 0.00100 0.00068 0.00040
O10 0.00086 0.00044 -0.00044
O11 -0.00985 -0.00182 0.00369
O12 -0.00048 -0.00071 0.00000
O13 -0.00346 0.00001 0.00751
O14 0.00131 -0.00072 0.00036
O15 -0.00218 -0.00698 -0.00302
O16 -0.00016 0.00071 -0.00038
O17 -0.00108 0.00008 -0.00046
O18 0.00062 0.00025 -0.00021
O19 -0.00145 -0.00079 -0.00046
O20 0.00029 -0.00021 0.00034
O21 0.00078 0.00073 -0.00031
O22 -0.00199 0.00687 0.00306
O23 0.00100 0.00816 0.00260
O24 0.00115 -0.00047 -0.00056
O25 -0.00978 0.00042 -0.00447
O26 -0.00051 -0.00038 0.00034
O27 0.00115 0.00034 0.00034
O28 0.00058 -0.00045 -0.00014
O29 -0.00016 -0.00051 -0.00012
O30 0.00037 -0.00815 -0.00226
O31 -0.00277 -0.00083 0.00082
O32 -0.00306 -0.00030 -0.00704
Mg1 0.00135 -0.00007 0.00028
Mg2 -0.00106 -0.00039 -0.00002
Mg3 -0.00048 0.00038 0.00043
Mg4 0.00014 0.00015 -0.00005

Li4 moved by 0.00003 0.01500 0.00000; energy -32249.359505
Li1 0.00035 -0.00197 0.00009
Li2 -0.00018 -0.00191 0.00004
Li3 0.00021 -0.00030 0.00139
Li4 -0.00065 -0.04102 -0.00343
Li5 0.00012 0.00024 -0.00040
Li6 0.00010 0.00201 0.00113
Li7 0.00050 -0.00296 -0.00081
Li8 -0.00015 -0.00609 -0.00153
Li9 -0.00027 0.00246 0.00079
Li10 0.00007 0.00248 0.00075
Li11 0.00010 0.00011 -0.00023
Li12 0.00019 0.00468 -0.00104
Li13 0.00000 -0.00013 0.00108
Li14 -0.00042 -0.00279 -0.00073
Li15 -0.00014 0.00182 0.00105
Li16 0.00012 0.00521 -0.00081
N1 0.00091 0.01068 0.01237
N2 -0.00082 0.01362 0.01417
N3 0.00067 0.00033 -0.00216
N4 -0.00166 0.01114 0.01193
N5 0.00610 0.01571 -0.00884
N6 -0.00036 0.00108 -0.00255
N7 0.00080 0.01289 0.01437
N8 -0.00544 0.01603 -0.00924
O1 0.00308 -0.00075 -0.00142
O2 0.00030 0.00221 -0.00052
O3 -0.00299 -0.00130 -0.00116
O4 -0.00034 0.00230 -0.00064
O5 0.00041 -0.00030 -0.00652
O6 -0.00155 -0.00111 -0.00211
O7 0.00097 -0.00018 0.00039
O8 -0.00083 0.00027 -0.00655
O9 0.00004 0.00028 0.00182
O10 0.00003 0.00191 -0.00101
O11 0.00355 -0.00032 -0.00417
O12 -0.00012 -0.00220 -0.00075
O13 0.00174 -0.00012 -0.00459
O14 -0.00081 -0.00040 0.00078
O15 0.00006 -0.00415 -0.00141
O16 0.00016 -0.00022 0.00021
O17 -0.00036 -0.00468 0.00034
O18 -0.00031 -0.00113 -0.00115
O19 0.00020 -0.00524 0.00062
O20 0.00006 -0.00189 -0.00068
O21 0.00349 -0.00439 0.00514
O22 0.00036 -0.00468 -0.00110
O23 0.00012 -0.00536 -0.00093
O24 -0.00311 -0.00375 0.00514
O25 -0.00332 -0.00061 -0.00454
O26 0.00046 -0.00228 -0.00051
O27 0.00023 0.00004 0.00192
O28 0.00020 0.00117 -0.00070
O29 0.00012 -0.00073 0.00070
O30 -0.00035 -0.00550 -0.00051
O31 0.00113 -0.00078 -0.00212
O32 -0.00182 0.00033 -0.00508
Mg1 0.00005 -0.00051 0.00288
Mg2 0.00044 -0.00053 0.00244
Mg3 -0.00079 0.00065 -0.00048
Mg4 -0.00064 0.00061 -0.00112

Li4 moved by -0.00003 -0.01500 0.00000; energy -32249.359505
Li1 -0.00009 0.00217 0.00013
Li2 0.00036 0.00220 0.00005
Li3 -0.00010 0.00004 -0.00126
Li4 0.00035 0.04097 0.00336
Li5 -0.00023 0.00001 0.00027
Li6 0.00016 -0.00160 -0.00112
Li7 -0.00076 0.00253 0.00080
Li8 -0.00026 0.00594 0.00196
Li9 0.00010 -0.00276 -0.00088
Li10 -0.00033 -0.00267 -0.00097
Li11 -0.00014 -0.00016 0.00077
Li12 0.00023 -0.00453 0.00061
Li13 0.00003 0.00018 -0.00161
Li14 0.00074 0.00275 0.00097
Li15 -0.00018 -0.00177 -0.00129
Li16 0.00005 -0.00519 0.00086
N1 -0.00228 -0.01031 -0.01404
N2 0.00003 -0.01183 -0.01400
N3 0.00021 -0.00214 0.00201
N4 0.00159 -0.01041 -0.01463
N5 -0.00612 -0.01650 0.01123
N6 0.00022 -0.00134 0.00173
N7 -0.00057 -0.01261 -0.01358
N8 0.00672 -0.01632 0.01123
O1 -0.00287 0.00178 0.00178
O2 -0.00047 -0.00098 -0.00027
O3 0.00249 0.00171 0.00255
O4 0.00008 -0.00128 0.00069
O5 -0.00084 -0.00041 0.00740
O6 0.00135 0.00113 0.00228
O7 -0.00030 0.00053 -0.00100
O8 0.00122 -0.00007 0.00737
O9 0.00002 0.00108 -0.00111
O10 0.00009 -0.00133 0.00111
O11 -0.00334 -0.00091 0.00369
O12 0.00029 0.00098 0.00155
O13 -0.00208 -0.00061 0.00553
O14 0.00045 0.00021 -0.00061
O15 0.00017 0.00446 0.00094
O16 0.00019 0.00096 -0.00114
O17 0.00058 0.00447 -0.00140
O18 0.00006 0.00172 0.00142
O19 -0.00069 0.00402 -0.00131
O20 -0.00018 0.00132 0.00058
O21 -0.00385 0.00413 -0.00598
O22 0.00022 0.00397 0.00139
O23 0.00023 0.00562 0.00078
O24 0.00357 0.00451 -0.00601
O25 0.00318 -0.00027 0.00345
O26 -0.00019 0.00125 0.00046
O27 0.00017 0.00070 -0.00106
O28 0.00005 -0.00176 0.00042
O29 0.00015 0.00036 -0.00072
O30 -0.00035 0.00508 0.00111
O31 -0.00167 0.00116 0.00213
O32 0.00156 0.00003 0.00509
Mg1 0.00032 0.00005 -0.00289
Mg2 0.00066 -0.00003 -0.00325
Mg3 -0.00031 -0.00009 0.00129
Mg4 0.00028 -0.00015 0.00112

Li4 moved by 0.00205 0.00145 0.01479; energy -32249.359436
Li1 -0.00062 -0.00059 0.00207
Li2 0.00094 -0.00081 0.00223
Li3 0.00013 -0.00007 0.00247
Li4 -0.00738 -0.00735 -0.04916
Li5 -0.00032 0.00013 0.00183
Li6 0.00009 0.00075 0.00170
Li7 -0.00087 -0.00032 0.00345
Li8 0.00181 -0.00238 -0.00650
Li9 0.00000 -0.00015 0.00222
Li10 -0.00039 -0.00026 0.00189
Li11 -0.00025 -0.00007 0.00239
Li12 0.00031 -0.00031 -0.00525
Li13 -0.00001 0.00008 0.00223
Li14 0.00081 -0.00035 0.00389
Li15 0.00004 0.00079 0.00179
Li16 -0.00002 -0.00030 -0.00515
N1 0.00118 0.01096 0.01326
N2 0.00156 0.01405 0.01090
N3 0.00057 -0.00453 -0.00269
N4 -0.00191 0.00854 0.00851
N5 -0.00603 -0.02016 -0.00122
N6 -0.00011 -0.00366 -0.00315
N7 -0.00231 0.01015 0.00743
N8 0.00678 -0.02082 -0.00152
O1 0.00169 -0.00021 -0.00086
O2 -0.00053 0.00101 -0.00491
O3 0.00068 -0.00099 -0.00019
O4 0.00027 0.00066 -0.00458
O5 0.00002 -0.00016 -0.00240
O6 0.00153 0.00243 0.01324
O7 -0.00022 0.00248 0.00052
O8 -0.00103 0.00031 -0.00469
O9 0.00008 0.00165 0.00302
O10 0.00056 0.00047 -0.00381
O11 0.00344 -0.00034 -0.00092
O12 0.00018 -0.00056 -0.00342
O13 -0.00052 -0.00137 -0.00290
O14 -0.00008 0.00231 0.00084
O15 -0.00099 -0.00301 -0.00047
O16 -0.00042 0.00076 -0.00007
O17 0.00104 0.00658 0.00605
O18 -0.00015 0.00019 -0.00351
O19 -0.00070 0.00625 0.00662
O20 -0.00013 -0.00056 -0.00389
O21 -0.00419 0.00556 -0.00526
O22 0.00202 -0.00555 -0.00095
O23 -0.00016 -0.00583 -0.00055
O24 0.00358 0.00610 -0.00537
O25 -0.00091 -0.00069 -0.00043
O26 -0.00003 -0.00063 -0.00408
O27 -0.00017 0.00134 0.00308
O28 -0.00043 0.00011 -0.00393
O29 0.00089 0.00034 0.00032
O30 -0.00035 -0.00399 0.00057
O31 -0.00109 0.00262 0.01348
O32 0.00117 -0.00062 -0.00167
Mg1 0.00014 -0.00008 0.00474
Mg2 0.00046 -0.00025 0.00424
Mg3 -0.00012 0.00020 0.00430
Mg4 0.00048 0.00013 0.00418

Li4 moved by -0.00205 -0.00145 -0.01479; energy -32249.359437
Li1 0.00088 0.00078 -0.00185
Li2 -0.00077 0.00111 -0.00214
Li3 -0.00002 -0.00019 -0.00234
Li4 0.00709 0.00735 0.04908
Li5 0.00021 0.00012 -0.00197
Li6 0.00018 -0.00034 -0.00169
Li7 0.00062 -0.00010 -0.00349
Li8 -0.00220 0.00223 0.00693
Li9 -0.00018 -0.00015 -0.00232
Li10 0.00013 0.00007 -0.00211
Li11 0.00021 0.00002 -0.00185
Li12 0.00010 0.00047 0.00482
Li13 0.00004 -0.00003 -0.00277
Li14 -0.00049 0.00030 -0.00362
Li15 -0.00036 -0.00074 -0.00203
Li16 0.00019 0.00032 0.00520
N1 -0.00256 -0.01071 -0.01494
N2 -0.00226 -0.01215 -0.01085
N3 0.00030 0.00275 0.00258
N4 0.00187 -0.00778 -0.01130
N5 0.00599 0.01941 0.00395
N6 -0.00003 0.00338 0.00229
N7 0.00260 -0.00989 -0.00644
N8 -0.00551 0.02045 0.00316
O1 -0.00151 0.00113 0.00128
O2 0.00036 0.00022 0.00412
O3 -0.00096 0.00129 0.00141
O4 -0.00052 0.00037 0.00462
O5 -0.00046 -0.00056 0.00336
O6 -0.00169 -0.00200 -0.01359
O7 0.00089 -0.00212 -0.00112
O8 0.00142 -0.00010 0.00546
O9 -0.00002 -0.00030 -0.00233
O10 -0.00044 0.00010 0.00391
O11 -0.00319 -0.00077 0.00045
O12 0.00000 -0.00066 0.00423
O13 0.00012 0.00061 0.00388
O14 -0.00029 -0.00252 -0.00068
O15 0.00119 0.00332 0.00001
O16 0.00077 -0.00003 -0.00087
O17 -0.00081 -0.00686 -0.00728
O18 -0.00009 0.00040 0.00379
O19 0.00021 -0.00740 -0.00714
O20 0.00001 -0.00001 0.00379
O21 0.00381 -0.00576 0.00443
O22 -0.00148 0.00488 0.00124
O23 0.00051 0.00606 0.00040
O24 -0.00313 -0.00540 0.00449
O25 0.00057 -0.00013 -0.00057
O26 0.00029 -0.00040 0.00403
O27 0.00057 -0.00059 -0.00220
O28 0.00067 -0.00071 0.00365
O29 -0.00061 -0.00070 -0.00033
O30 -0.00033 0.00358 0.00001
O31 0.00055 -0.00264 -0.01294
O32 -0.00150 0.00100 0.00162
Mg1 0.00021 -0.00038 -0.00475
Mg2 0.00064 -0.00030 -0.00504
Mg3 -0.00097 0.00035 -0.00349
Mg4 -0.00085 0.00033 -0.00418

Li6 moved by 0.01500 0.00000 0.00000; energy -32249.359279
Li1 -0.00051 -0.00047 0.00003
Li2 0.00005 -0.00028 0.00044
Li3 0.00113 0.00398 -0.00249
Li4 0.00053 -0.00004 -0.00016
Li5 -0.00762 0.00021 -0.00049
Li6 -0.07139 0.01116 -0.00510
Li7 -0.00007 0.00018 -0.00030
Li8 -0.00082 -0.00032 0.00042
Li9 0.01470 -0.00038 -0.00026
Li10 -0.00012 -0.00045 -0.00049
Li11 0.00094 0.00436 0.00290
Li12 0.00065 -0.00010 0.00055
Li13 0.00029 -0.00007 -0.00028
Li14 0.00079 0.00029 -0.00001
Li15 -0.00015 0.00046 0.00024
Li16 -0.00033 0.00064 -0.00073
N1 -0.00063 0.00016 -0.00078
N2 0.00204 0.00921 -0.00115
N3 0.00012 -0.00117 0.00033
N4 -0.00542 -0.01281 -0.00060
N5 0.00027 -0.00008 0.00096
N6 0.00313 -0.00451 0.00186
N7 0.00019 0.00009 0.00066
N8 -0.00002 0.00160 0.00004
O1 0.00032 0.00069 0.00032
O2 -0.00333 0.00121 -0.00090
O3 -0.00114 0.00475 0.00172
O4 -0.00018 0.00095 -0.00041
O5 0.00635 0.00208 -0.00149
O6 -0.00029 -0.00030 0.00035
O7 -0.00151 0.00127 0.00038
O8 0.00019 0.00015 0.00044
O9 0.00038 0.00050 0.00001
O10 0.00254 0.00052 -0.00010
O11 0.00063 -0.00346 -0.00148
O12 0.02689 -0.00195 0.01311
O13 -0.00281 -0.00166 0.00236
O14 -0.00003 0.00006 -0.00003
O15 0.00623 0.00452 -0.00005
O16 0.00028 0.00060 -0.00107
O17 -0.00022 0.00001 -0.00024
O18 0.00235 0.00058 0.00037
O19 -0.00055 -0.00073 -0.00018
O20 0.01860 -0.00097 -0.00641
O21 -0.00195 -0.00072 0.00007
O22 0.00028 -0.00034 0.00016
O23 -0.00375 -0.00415 -0.00104
O24 0.00010 0.00008 0.00017
O25 -0.00028 -0.00048 -0.00063
O26 -0.00317 -0.00027 0.00031
O27 0.00065 0.00039 -0.00042
O28 0.00019 0.00003 0.00042
O29 0.00369 0.00157 -0.00123
O30 -0.00042 -0.00008 0.00021
O31 0.00032 -0.00012 -0.00040
O32 -0.00017 0.00018 -0.00015
Mg1 0.00203 -0.00873 0.00469
Mg2 0.00002 -0.00044 -0.00038
Mg3 0.00162 -0.00789 -0.00417
Mg4 0.00838 0.00049 0.00014

Li6 moved by -0.01500 0.00000 0.00000; energy -32249.359277
Li1 0.00077 0.00066 0.00018
Li2 0.00013 0.00058 -0.00035
Li3 -0.00101 -0.00427 0.00265
Li4 -0.00073 0.00002 0.00010
Li5 0.00752 0.00004 0.00017
Li6 0.07123 -0.01057 0.00178
Li7 -0.00019 -0.00060 0.00029
Li8 0.00044 0.00017 0.00001
Li9 -0.01488 0.00008 0.00022
Li10 -0.00014 0.00027 0.00027
Li11 -0.00099 -0.00438 -0.00233
Li12 -0.00023 0.00026 -0.00099
Li13 -0.00026 0.00012 -0.00026
Li14 -0.00048 -0.00034 0.00026
Li15 -0.00017 -0.00041 -0.00048
Li16 0.00050 -0.00062 0.00079
N1 -0.00062 0.00019 -0.00086
N2 -0.00294 -0.00757 0.00124
N3 0.00076 -0.00061 -0.00045
N4 0.00540 0.01368 -0.00196
N5 -0.00031 -0.00065 0.00176
N6 -0.00319 0.00421 -0.00260
N7 -0.00006 0.00019 0.00017
N8 0.00124 -0.00189 0.00152
O1 0.00016 0.00051 0.00025
O2 0.00317 0.00000 0.00010
O3 0.00088 -0.00454 -0.00060
O4 -0.00007 0.00008 0.00046
O5 -0.00678 -0.00284 0.00235
O6 0.00010 0.00003 0.00013
O7 0.00214 -0.00086 -0.00103
O8 0.00019 0.00006 0.00039
O9 -0.00033 0.00086 0.00068
O10 -0.00242 0.00005 0.00021
O11 -0.00071 0.00217 0.00082
O12 -0.02452 0.00054 -0.01055
O13 0.00247 0.00096 -0.00143
O14 -0.00034 -0.00026 0.00020
O15 -0.00587 -0.00434 -0.00057
O16 0.00007 0.00012 0.00014
O17 0.00047 -0.00024 -0.00094
O18 -0.00260 0.00001 -0.00008
O19 0.00009 -0.00047 -0.00036
O20 -0.02063 0.00052 0.00777
O21 0.00157 0.00046 -0.00084
O22 0.00026 -0.00033 0.00014
O23 0.00417 0.00444 0.00093
O24 0.00034 0.00063 -0.00104
O25 -0.00011 -0.00027 -0.00024
O26 0.00343 -0.00075 -0.00037
O27 -0.00028 0.00035 0.00126
O28 0.00004 -0.00062 -0.00070
O29 -0.00342 -0.00207 0.00125
O30 -0.00025 -0.00028 0.00040
O31 -0.00084 0.00076 0.00012
O32 -0.00010 0.00018 0.00018
Mg1 -0.00172 0.00823 -0.00466
Mg2 0.00107 -0.00012 -0.00043
Mg3 -0.00268 0.00849 0.00502
Mg4 -0.00874 -0.00003 -0.00008

Li6 moved by 0.00003 0.01500 0.00000; energy -32249.359389
Li1 0.00072 0.00562 0.00062
Li2 -0.00033 0.00036 -0.00022
Li3 0.00395 0.00207 -0.00377
Li4 -0.00083 0.00180 0.00045
Li5 0.00017 -0.00549 -0.00039
Li6 0.01090 -0.05697 -0.00043
Li7 0.00026 -0.00002 -0.00023
Li8 0.00045 0.00242 -0.00013
Li9 -0.00033 -0.00292 -0.00024
Li10 -0.00058 -0.00038 0.00011
Li11 0.00408 0.00230 0.00442
Li12 -0.00071 -0.00190 -0.00080
Li13 -0.00017 0.00019 -0.00033
Li14 -0.00022 0.00148 0.00048
Li15 0.00026 -0.00027 0.00004
Li16 0.00096 -0.00274 0.00006
N1 -0.00093 0.00030 -0.00175
N2 0.00026 0.00283 0.00313
N3 0.00009 -0.00128 0.00074
N4 -0.00954 0.00541 0.02877
N5 -0.00031 -0.00054 0.00219
N6 -0.00988 0.00852 -0.02171
N7 -0.00039 0.00068 -0.00053
N8 0.00051 0.00133 -0.00224
O1 0.00000 0.00043 0.00082
O2 0.00012 0.00092 -0.00062
O3 0.00142 -0.00350 -0.00758
O4 0.00006 -0.00284 0.00032
O5 0.00408 -0.00457 -0.01128
O6 0.00014 0.00007 -0.00011
O7 0.00485 -0.00942 0.00501
O8 0.00043 -0.00015 0.00084
O9 -0.00026 0.00098 -0.00001
O10 -0.00001 -0.00130 0.00305
O11 0.00031 -0.00168 -0.00117
O12 0.00031 0.01298 0.00068
O13 0.00059 -0.00037 -0.00060
O14 -0.00003 0.00028 -0.00010
O15 0.00092 0.00539 -0.00395
O16 0.00042 0.00060 -0.00081
O17 0.00035 -0.00010 -0.00115
O18 -0.00011 -0.00075 -0.00275
O19 -0.00015 -0.00037 0.00011
O20 0.00089 0.01292 -0.00080
O21 0.00065 -0.00083 0.00124
O22 0.00028 -0.00061 0.00046
O23 -0.00118 -0.00013 -0.00121
O24 0.00035 0.00060 -0.00096
O25 -0.00003 -0.00051 0.00006
O26 0.00035 0.00038 0.00024
O27 0.00184 0.00319 0.00790
O28 0.00039 -0.00352 -0.00098
O29 0.00218 0.01567 0.00424
O30 0.00012 -0.00060 0.00061
O31 -0.00040 -0.00050 0.00047
O32 0.00006 -0.00016 0.00058
Mg1 -0.00859 0.00627 -0.00882
Mg2 0.00088 0.00202 -0.00054
Mg3 -0.00885 0.00547 0.00837
Mg4 -0.00077 0.00049 0.00005

Li6 moved by -0.00003 -0.01500 0.00000; energy -32249.359391
Li1 -0.00045 -0.00542 -0.00039
Li2 0.00052 -0.00006 0.00031
Li3 -0.00391 -0.00232 0.00396
Li4 0.00065 -0.00182 -0.00050
Li5 -0.00028 0.00574 0.00005
Li6 -0.01055 0.05563 0.00157
Li7 -0.00053 -0.00039 0.00021
Li8 -0.00086 -0.00256 0.00055
Li9 0.00016 0.00262 0.00017
Li10 0.00030 0.00019 -0.00034
Li11 -0.00404 -0.00235 -0.00382
Li12 0.00111 0.00204 0.00038
Li13 0.00020 -0.00014 -0.00020
Li14 0.00054 -0.00152 -0.00024
Li15 -0.00057 0.00031 -0.00029
Li16 -0.00077 0.00275 -0.00001
N1 -0.00033 0.00004 0.00009
N2 -0.00114 -0.00097 -0.00302
N3 0.00080 -0.00049 -0.00088
N4 0.00974 -0.00448 -0.03185
N5 0.00028 -0.00019 0.00052
N6 0.00971 -0.00866 0.02083
N7 0.00053 -0.00039 0.00137
N8 0.00076 -0.00170 0.00389
O1 0.00047 0.00078 -0.00024
O2 -0.00028 0.00026 -0.00015
O3 -0.00170 0.00368 0.00879
O4 -0.00034 0.00387 -0.00028
O5 -0.00455 0.00325 0.01216
O6 -0.00034 -0.00034 0.00059
O7 -0.00418 0.00977 -0.00562
O8 -0.00005 0.00035 -0.00001
O9 0.00032 0.00038 0.00072
O10 0.00012 0.00186 -0.00299
O11 -0.00036 0.00029 0.00045
O12 -0.00031 -0.01420 -0.00003
O13 -0.00094 -0.00039 0.00154
O14 -0.00034 -0.00049 0.00026
O15 -0.00075 -0.00523 0.00349
O16 -0.00008 0.00013 -0.00011
O17 -0.00011 -0.00013 -0.00003
O18 -0.00014 0.00136 0.00299
O19 -0.00033 -0.00083 -0.00069
O20 -0.00086 -0.01348 0.00057
O21 -0.00104 0.00063 -0.00207
O22 0.00026 -0.00006 -0.00017
O23 0.00153 0.00029 0.00104
O24 0.00009 0.00011 0.00009
O25 -0.00036 -0.00025 -0.00094
O26 -0.00009 -0.00137 -0.00027
O27 -0.00141 -0.00241 -0.00695
O28 -0.00013 0.00292 0.00069
O29 -0.00205 -0.01439 -0.00503
O30 -0.00079 0.00023 0.00000
O31 -0.00015 0.00119 -0.00077
O32 -0.00033 0.00053 -0.00056
Mg1 0.00913 -0.00675 0.00896
Mg2 0.00022 -0.00258 -0.00025
Mg3 0.00761 -0.00491 -0.00744
Mg4 0.00040 -0.00003 -0.00010

Li6 moved by 0.00205 0.00145 0.01479; energy -32249.359188
Li1 0.00017 0.00105 -0.00233
Li2 0.00035 -0.00007 0.00148
Li3 -0.00113 -0.00355 -0.00119
Li4 -0.00084 0.00127 0.00170
Li5 -0.00122 -0.00071 0.02451
Li6 -0.01275 -0.00453 -0.08248
Li7 -0.00038 -0.00035 0.00128
Li8 0.00055 0.00095 0.00230
Li9 0.00160 -0.00068 -0.00667
Li10 -0.00053 -0.00005 0.00122
Li11 0.00253 0.00534 0.00096
Li12 0.00096 -0.00013 0.00188
Li13 -0.00003 0.00005 -0.00071
Li14 0.00030 0.00050 -0.00133
Li15 0.00020 0.00023 0.00136
Li16 -0.00072 -0.00096 0.00358
N1 0.00040 0.00049 0.00264
N2 0.00228 0.00888 -0.00269
N3 -0.00114 -0.00039 0.00486
N4 0.00265 0.02827 0.00778
N5 -0.00131 -0.00003 0.00563
N6 0.00148 -0.00948 0.00345
N7 0.00122 0.00048 0.00370
N8 -0.00108 -0.00057 -0.00215
O1 0.00009 -0.00058 -0.00197
O2 -0.00056 0.00330 -0.00274
O3 -0.00222 -0.00636 -0.00438
O4 0.00008 0.00007 0.00330
O5 0.00009 -0.00592 0.00543
O6 0.00027 0.00018 -0.00096
O7 -0.00065 0.00171 -0.00077
O8 -0.00071 0.00032 -0.00152
O9 0.00019 -0.00083 -0.00281
O10 0.00043 0.00446 -0.00271
O11 -0.00038 -0.00203 -0.00030
O12 0.01485 0.00030 0.02518
O13 -0.00120 -0.00174 0.00392
O14 -0.00004 0.00009 -0.00124
O15 -0.00146 -0.00839 0.00513
O16 0.00115 0.00093 -0.00337
O17 0.00072 -0.00143 -0.00334
O18 0.00020 -0.00413 -0.00333
O19 0.00078 0.00099 0.00114
O20 -0.00241 0.00087 0.01697
O21 0.00007 -0.00053 0.00199
O22 0.00018 -0.00005 -0.00087
O23 -0.00342 -0.00467 0.00001
O24 0.00096 0.00084 -0.00301
O25 -0.00067 -0.00159 -0.00250
O26 -0.00018 -0.00299 -0.00230
O27 0.00044 0.00290 0.00007
O28 0.00015 -0.00106 0.00303
O29 0.00043 0.00084 0.00312
O30 -0.00058 0.00019 -0.00066
O31 0.00043 -0.00102 0.00040
O32 -0.00048 0.00040 -0.00192
Mg1 0.00336 -0.00994 -0.00155
Mg2 0.00055 0.00003 -0.00153
Mg3 -0.00494 0.00844 -0.00042
Mg4 0.00093 0.00018 0.00565

Li6 moved by -0.00205 -0.00145 -0.01479; energy -32249.359193
Li1 0.00009 -0.00087 0.00254
Li2 -0.00016 0.00036 -0.00138
Li3 0.00123 0.00331 0.00129
Li4 0.00065 -0.00129 -0.00174
Li5 0.00105 0.00091 -0.02394
Li6 0.01145 0.00546 0.08131
Li7 0.00011 -0.00007 -0.00130
Li8 -0.00095 -0.00110 -0.00186
Li9 -0.00178 0.00039 0.00660
Li10 0.00025 -0.00014 -0.00144
Li11 -0.00252 -0.00535 -0.00043
Li12 -0.00056 0.00030 -0.00231
Li13 0.00006 0.00000 0.00017
Li14 0.00002 -0.00056 0.00157
Li15 -0.00051 -0.00019 -0.00159
Li16 0.00091 0.00099 -0.00354
N1 -0.00166 -0.00014 -0.00428
N2 -0.00319 -0.00719 0.00284
N3 0.00201 -0.00140 -0.00498
N4 -0.00260 -0.02784 -0.01048
N5 0.00127 -0.00071 -0.00290
N6 -0.00155 0.00936 -0.00407
N7 -0.00108 -0.00019 -0.00285
N8 0.00234 0.00023 0.00383
O1 0.00039 0.00178 0.00253
O2 0.00039 -0.00210 0.00197
O3 0.00200 0.00658 0.00552
O4 -0.00035 0.00096 -0.00324
O5 -0.00049 0.00512 -0.00466
O6 -0.00047 -0.00045 0.00143
O7 0.00128 -0.00130 0.00010
O8 0.00108 -0.00012 0.00234
O9 -0.00013 0.00219 0.00351
O10 -0.00030 -0.00384 0.00280
O11 0.00032 0.00070 -0.00040
O12 -0.01306 -0.00167 -0.02327
O13 0.00086 0.00104 -0.00301
O14 -0.00032 -0.00030 0.00140
O15 0.00205 0.00847 -0.00642
O16 -0.00081 -0.00020 0.00243
O17 -0.00047 0.00120 0.00215
O18 -0.00044 0.00466 0.00357
O19 -0.00125 -0.00221 -0.00172
O20 0.00178 -0.00141 -0.01665
O21 -0.00045 0.00033 -0.00282
O22 0.00037 -0.00062 0.00116
O23 0.00384 0.00494 -0.00018
O24 -0.00052 -0.00013 0.00213
O25 0.00028 0.00084 0.00161
O26 0.00043 0.00198 0.00227
O27 -0.00006 -0.00225 0.00074
O28 0.00011 0.00047 -0.00329
O29 -0.00016 -0.00125 -0.00324
O30 -0.00009 -0.00056 0.00127
O31 -0.00097 0.00169 -0.00071
O32 0.00021 -0.00004 0.00193
Mg1 -0.00296 0.00946 0.00149
Mg2 0.00054 -0.00057 0.00071
Mg3 0.00378 -0.00788 0.00116
Mg4 -0.00126 0.00027 -0.00566

Li8 moved by 0.01500 0.00000 0.00000; energy -32249.359425
Li1 -0.00044 -0.00081 0.00105
Li2 -0.00038 0.00107 -0.00091
Li3 -0.00048 -0.00021 -0.00008
Li4 0.01430 0.00002 0.00001
Li5 -0.00020 0.00018 -0.00004
Li6 -0.00050 0.00087 0.00079
Li7 0.00031 -0.00112 0.00078
Li8 -0.05139 0.00060 0.00078
Li9 0.00060 -0.00094 -0.00083
Li10 0.00058 0.00066 0.00060
Li11 -0.00009 -0.00010 0.00027
Li12 -0.00037 0.00004 -0.00018
Li13 0.00077 0.00009 -0.00046
Li14 0.00071 0.00092 -0.00072
Li15 -0.00081 -0.00065 -0.00091
Li16 0.00069 -0.00001 0.00005
N1 -0.00438 -0.01102 -0.01615
N2 -0.00028 -0.00979 -0.01529
N3 0.00177 0.00115 -0.00185
N4 -0.00365 0.01163 0.01377
N5 -0.00010 -0.00086 0.00213
N6 0.00126 -0.00203 0.00133
N7 0.00029 0.01084 0.01552
N8 0.00054 0.00031 0.00015
O1 0.01052 -0.00100 0.00393
O2 -0.00069 0.00048 0.00004
O3 0.00996 0.00142 -0.00301
O4 -0.00067 0.00066 -0.00007
O5 0.00269 -0.00088 -0.00654
O6 -0.00163 0.00033 0.00000
O7 0.00272 0.00137 -0.00137
O8 0.00349 0.00049 0.00735
O9 0.00124 0.00047 0.00014
O10 0.00088 0.00051 -0.00047
O11 0.00855 -0.00165 0.00102
O12 -0.00046 -0.00063 0.00002
O13 -0.00292 -0.00007 0.00861
O14 0.00224 -0.00138 0.00112
O15 -0.00084 -0.00771 -0.00290
O16 -0.00079 0.00121 -0.00039
O17 -0.00085 -0.00019 -0.00072
O18 0.00062 0.00017 -0.00024
O19 -0.00120 -0.00053 -0.00021
O20 0.00029 -0.00014 0.00035
O21 0.00008 0.00029 -0.00039
O22 -0.00066 0.00759 0.00291
O23 0.00238 0.00740 0.00276
O24 0.00050 -0.00004 -0.00048
O25 0.00763 0.00014 -0.00227
O26 -0.00050 -0.00045 0.00034
O27 0.00137 0.00054 0.00060
O28 0.00058 -0.00054 -0.00013
O29 -0.00077 -0.00099 -0.00010
O30 0.00177 -0.00740 -0.00243
O31 -0.00178 -0.00012 0.00008
O32 -0.00243 -0.00023 -0.00801
Mg1 0.00132 -0.00010 0.00021
Mg2 -0.00107 -0.00036 0.00006
Mg3 -0.00046 0.00041 0.00054
Mg4 0.00012 0.00013 -0.00017

Li8 moved by -0.01500 0.00000 0.00000; energy -32249.359431
Li1 0.00069 0.00099 -0.00084
Li2 0.00054 -0.00076 0.00102
Li3 0.00059 -0.00004 0.00022
Li4 -0.01448 -0.00004 -0.00006
Li5 0.00009 0.00008 -0.00009
Li6 0.00076 -0.00044 -0.00078
Li7 -0.00057 0.00070 -0.00081
Li8 0.05105 -0.00075 -0.00039
Li9 -0.00078 0.00064 0.00074
Li10 -0.00085 -0.00085 -0.00083
Li11 0.00005 0.00005 0.00027
Li12 0.00080 0.00011 -0.00024
Li13 -0.00074 -0.00003 -0.00009
Li14 -0.00039 -0.00097 0.00097
Li15 0.00049 0.00068 0.00068
Li16 -0.00053 0.00003 0.00000
N1 0.00316 0.01139 0.01453
N2 -0.00068 0.01157 0.01539
N3 -0.00096 -0.00307 0.00176
N4 0.00373 -0.01092 -0.01651
N5 0.00009 0.00021 0.00056
N6 -0.00147 0.00189 -0.00220
N7 -0.00022 -0.01055 -0.01466
N8 0.00074 -0.00073 0.00153
O1 -0.00938 0.00166 -0.00384
O2 0.00053 0.00075 -0.00083
O3 -0.00953 -0.00065 0.00469
O4 0.00041 0.00038 0.00011
O5 -0.00312 0.00016 0.00739
O6 0.00143 -0.00065 0.00050
O7 -0.00204 -0.00095 0.00063
O8 -0.00310 -0.00027 -0.00649
O9 -0.00117 0.00094 0.00058
O10 -0.00076 0.00006 0.00057
O11 -0.00927 0.00092 -0.00123
O12 0.00064 -0.00060 0.00077
O13 0.00260 -0.00068 -0.00769
O14 -0.00261 0.00113 -0.00082
O15 0.00102 0.00797 0.00241
O16 0.00119 -0.00043 -0.00059
O17 0.00109 -0.00006 -0.00047
O18 -0.00088 0.00042 0.00052
O19 0.00072 -0.00065 -0.00036
O20 -0.00042 -0.00044 -0.00045
O21 -0.00048 -0.00048 -0.00046
O22 0.00118 -0.00826 -0.00260
O23 -0.00202 -0.00723 -0.00295
O24 -0.00008 0.00073 -0.00037
O25 -0.00866 -0.00149 0.00093
O26 0.00076 -0.00058 -0.00039
O27 -0.00097 0.00016 0.00026
O28 -0.00034 -0.00005 -0.00014
O29 0.00109 0.00058 0.00013
O30 -0.00244 0.00707 0.00306
O31 0.00123 0.00084 -0.00040
O32 0.00218 0.00061 0.00804
Mg1 -0.00096 -0.00036 -0.00020
Mg2 0.00216 -0.00019 -0.00087
Mg3 -0.00063 0.00015 0.00026
Mg4 -0.00049 0.00033 0.00017

Li8 moved by 0.00003 0.01500 0.00000; energy -32249.359501
Li1 -0.00051 -0.00280 -0.00070
Li2 0.00068 -0.00279 -0.00077
Li3 0.00013 -0.00025 0.00145
Li4 -0.00010 -0.00603 -0.00177
Li5 -0.00041 0.00032 -0.00060
Li6 -0.00012 0.00270 0.00084
Li7 -0.00031 -0.00218 0.00000
Li8 0.00033 -0.04149 -0.00310
Li9 -0.00004 0.00173 0.00110
Li10 -0.00010 0.00180 0.00100
Li11 -0.00027 0.00012 -0.00009
Li12 0.00015 0.00524 -0.00103
Li13 0.00012 -0.00010 0.00111
Li14 0.00039 -0.00197 0.00013
Li15 0.00001 0.00254 0.00072
Li16 0.00012 0.00461 -0.00082
N1 -0.00003 0.01305 0.01323
N2 -0.00221 0.01126 0.01322
N3 0.00639 0.01561 -0.01012
N4 -0.00062 0.01326 0.01263
N5 0.00023 0.00067 -0.00082
N6 -0.00591 0.01628 -0.00995
N7 0.00180 0.01090 0.01360
N8 0.00040 0.00088 -0.00129
O1 -0.00298 0.00085 -0.00388
O2 -0.00034 0.00210 -0.00095
O3 0.00315 0.00009 -0.00337
O4 0.00000 0.00217 -0.00105
O5 0.00146 -0.00025 -0.00470
O6 -0.00081 -0.00039 0.00091
O7 0.00167 -0.00105 -0.00260
O8 -0.00171 0.00034 -0.00468
O9 -0.00041 -0.00404 0.00114
O10 0.00052 0.00207 -0.00062
O11 -0.00347 -0.00164 -0.00151
O12 0.00011 -0.00202 -0.00074
O13 0.00078 -0.00019 -0.00644
O14 -0.00152 -0.00080 -0.00264
O15 0.00007 -0.00529 -0.00109
O16 -0.00344 -0.00399 0.00516
O17 0.00013 -0.00041 0.00097
O18 0.00012 -0.00126 -0.00088
O19 -0.00025 -0.00095 0.00123
O20 -0.00036 -0.00201 -0.00068
O21 -0.00021 -0.00067 0.00028
O22 0.00032 -0.00599 -0.00076
O23 0.00019 -0.00410 -0.00126
O24 0.00026 -0.00017 0.00027
O25 0.00255 -0.00189 -0.00216
O26 -0.00009 -0.00211 -0.00081
O27 0.00062 -0.00429 0.00107
O28 -0.00021 0.00129 -0.00025
O29 0.00346 -0.00446 0.00562
O30 -0.00030 -0.00452 -0.00083
O31 0.00040 0.00010 0.00053
O32 -0.00076 0.00023 -0.00696
Mg1 0.00018 -0.00054 0.00275
Mg2 0.00021 -0.00066 0.00244
Mg3 0.00005 0.00058 -0.00067
Mg4 0.00048 0.00050 -0.00083

Li8 moved by -0.00003 -0.01500 0.00000; energy -32249.359503
Li1 0.00078 0.00300 0.00092
Li2 -0.00050 0.00308 0.00087
Li3 -0.00002 0.00000 -0.00131
Li4 -0.00009 0.00601 0.00171
Li5 0.00030 -0.00006 0.00046
Li6 0.00038 -0.00228 -0.00082
Li7 0.00005 0.00176 -0.00001
Li8 -0.00083 0.04135 0.00354
Li9 -0.00014 -0.00203 -0.00120
Li10 -0.00017 -0.00199 -0.00123
Li11 0.00023 -0.00017 0.00063
Li12 0.00023 -0.00509 0.00060
Li13 -0.00008 0.00015 -0.00165
Li14 -0.00007 0.00193 0.00011
Li15 -0.00033 -0.00249 -0.00096
Li16 0.00008 -0.00459 0.00088
N1 -0.00114 -0.01272 -0.01492
N2 0.00122 -0.00950 -0.01308
N3 -0.00549 -0.01745 0.00965
N4 0.00074 -0.01251 -0.01531
N5 -0.00028 -0.00143 0.00352
N6 0.00580 -0.01652 0.00945
N7 -0.00177 -0.01060 -0.01278
N8 0.00085 -0.00120 0.00296
O1 0.00373 0.00021 0.00423
O2 0.00017 -0.00088 0.00015
O3 -0.00313 0.00028 0.00477
O4 -0.00026 -0.00114 0.00110
O5 -0.00189 -0.00045 0.00558
O6 0.00061 0.00014 -0.00043
O7 -0.00099 0.00113 0.00230
O8 0.00210 -0.00013 0.00550
O9 0.00046 0.00542 -0.00032
O10 -0.00040 -0.00149 0.00072
O11 0.00315 0.00045 0.00102
O12 0.00006 0.00080 0.00153
O13 -0.00112 -0.00054 0.00737
O14 0.00116 0.00090 0.00248
O15 0.00011 0.00562 0.00063
O16 0.00381 0.00477 -0.00608
O17 0.00011 0.00019 -0.00214
O18 -0.00037 0.00185 0.00115
O19 -0.00022 -0.00026 -0.00182
O20 0.00024 0.00144 0.00058
O21 -0.00017 0.00045 -0.00110
O22 0.00021 0.00527 0.00104
O23 0.00022 0.00435 0.00110
O24 0.00018 0.00088 -0.00115
O25 -0.00321 0.00097 0.00108
O26 0.00035 0.00107 0.00076
O27 -0.00025 0.00501 -0.00030
O28 0.00046 -0.00188 -0.00003
O29 -0.00317 0.00406 -0.00565
O30 -0.00033 0.00410 0.00143
O31 -0.00094 0.00055 -0.00083
O32 0.00049 0.00013 0.00697
Mg1 0.00018 0.00009 -0.00276
Mg2 0.00088 0.00011 -0.00324
Mg3 -0.00114 -0.00003 0.00149
Mg4 -0.00085 -0.00004 0.00083

Li8 moved by 0.00205 0.00145 0.01479; energy -32249.359435
Li1 0.00082 -0.00032 0.00400
Li2 -0.00076 0.00000 0.00369
Li3 0.00010 -0.00010 0.00246
Li4 0.00183 -0.00231 -0.00673
Li5 0.00026 0.00003 0.00207
Li6 0.00022 0.00021 0.00227
Li7 0.00067 -0.00111 0.00214
Li8 -0.00660 -0.00727 -0.04954
Li9 -0.00013 0.00044 0.00163
Li10 0.00004 0.00067 0.00179
Li11 0.00016 -0.00008 0.00222
Li12 0.00014 -0.00023 -0.00538
Li13 0.00000 0.00004 0.00205
Li14 -0.00047 -0.00069 0.00201
Li15 -0.00036 -0.00015 0.00197
Li16 0.00016 -0.00036 -0.00501
N1 -0.00340 0.01003 0.00586
N2 -0.00240 0.00903 0.01011
N3 -0.00510 -0.02064 -0.00290
N4 0.00149 0.01333 0.00969
N5 -0.00006 -0.00409 -0.00116
N6 0.00583 -0.02024 -0.00253
N7 0.00208 0.01121 0.01443
N8 0.00048 -0.00370 -0.00204
O1 -0.00015 0.00033 0.00062
O2 0.00014 0.00098 -0.00415
O3 0.00328 0.00019 -0.00026
O4 -0.00033 0.00075 -0.00393
O5 -0.00078 -0.00134 -0.00317
O6 0.00012 0.00231 0.00098
O7 -0.00037 0.00215 0.01339
O8 0.00136 -0.00081 -0.00116
O9 0.00081 0.00741 0.00710
O10 0.00013 0.00047 -0.00460
O11 0.00021 -0.00129 -0.00083
O12 -0.00025 -0.00076 -0.00351
O13 0.00028 -0.00010 -0.00238
O14 0.00119 0.00216 0.01351
O15 -0.00022 -0.00577 -0.00076
O16 0.00377 0.00620 -0.00530
O17 0.00024 0.00083 0.00204
O18 -0.00051 0.00027 -0.00396
O19 -0.00054 0.00039 0.00245
O20 0.00047 -0.00041 -0.00381
O21 0.00049 0.00041 -0.00002
O22 0.00040 -0.00409 0.00034
O23 -0.00094 -0.00317 -0.00033
O24 -0.00043 0.00079 -0.00015
O25 0.00119 -0.00128 -0.00171
O26 0.00048 -0.00079 -0.00360
O27 -0.00031 0.00718 0.00712
O28 0.00020 0.00003 -0.00461
O29 -0.00331 0.00536 -0.00501
O30 0.00132 -0.00539 -0.00068
O31 -0.00086 0.00260 0.00068
O32 -0.00099 0.00028 -0.00511
Mg1 0.00027 -0.00010 0.00480
Mg2 0.00041 -0.00003 0.00456
Mg3 -0.00106 0.00028 0.00454
Mg4 -0.00074 0.00027 0.00379

Li8 moved by -0.00205 -0.00145 -0.01479; energy -32249.359430
Li1 -0.00055 0.00050 -0.00375
Li2 0.00096 0.00031 -0.00362
Li3 0.00000 -0.00015 -0.00233
Li4 -0.00201 0.00229 0.00667
Li5 -0.00037 0.00022 -0.00220
Li6 0.00004 0.00021 -0.00226
Li7 -0.00094 0.00069 -0.00217
Li8 0.00615 0.00710 0.04995
Li9 -0.00004 -0.00074 -0.00173
Li10 -0.00031 -0.00086 -0.00201
Li11 -0.00019 0.00003 -0.00168
Li12 0.00025 0.00038 0.00495
Li13 0.00003 0.00001 -0.00259
Li14 0.00078 0.00065 -0.00177
Li15 0.00005 0.00021 -0.00220
Li16 0.00003 0.00038 0.00506
N1 0.00230 -0.00972 -0.00734
N2 0.00143 -0.00722 -0.01005
N3 0.00597 0.01885 0.00278
N4 -0.00127 -0.01249 -0.01249
N5 0.00001 0.00336 0.00391
N6 -0.00595 0.01994 0.00170
N7 -0.00206 -0.01101 -0.01362
N8 0.00077 0.00336 0.00367
O1 0.00067 0.00081 -0.00017
O2 -0.00032 0.00025 0.00336
O3 -0.00321 0.00030 0.00169
O4 0.00006 0.00028 0.00397
O5 0.00029 0.00060 0.00410
O6 -0.00031 -0.00258 -0.00051
O7 0.00105 -0.00248 -0.01320
O8 -0.00104 0.00105 0.00191
O9 -0.00076 -0.00610 -0.00644
O10 -0.00001 0.00011 0.00471
O11 -0.00032 0.00001 0.00017
O12 0.00042 -0.00047 0.00431
O13 -0.00064 -0.00063 0.00339
O14 -0.00152 -0.00164 -0.01417
O15 0.00039 0.00605 0.00030
O16 -0.00341 -0.00548 0.00437
O17 0.00000 -0.00107 -0.00323
O18 0.00026 0.00032 0.00423
O19 0.00007 -0.00159 -0.00301
O20 -0.00059 -0.00016 0.00371
O21 -0.00087 -0.00062 -0.00079
O22 0.00013 0.00338 -0.00008
O23 0.00132 0.00342 0.00019
O24 0.00088 -0.00008 -0.00074
O25 -0.00188 0.00026 0.00068
O26 -0.00022 -0.00024 0.00355
O27 0.00069 -0.00637 -0.00619
O28 0.00005 -0.00062 0.00433
O29 0.00358 -0.00572 0.00499
O30 -0.00200 0.00502 0.00129
O31 0.00031 -0.00193 -0.00097
O32 0.00073 0.00009 0.00509
Mg1 0.00010 -0.00036 -0.00481
Mg2 0.00069 -0.00053 -0.00537
Mg3 -0.00004 0.00027 -0.00373
Mg4 0.00038 0.00019 -0.00379

Li11 moved by 0.01500 0.00000 0.00000; energy -32249.359252
Li1 0.00098 -0.00333 0.00162
Li2 -0.00017 0.00014 0.00001
Li3 -0.00005 -0.00015 0.00008
Li4 -0.00003 0.00011 -0.00028
Li5 0.00226 0.00720 -0.00184
Li6 0.00112 0.00424 0.00202
Li7 0.00015 -0.00040 -0.00007
Li8 -0.00027 -0.00032 0.00042
Li9 0.00081 -0.00341 -0.00160
Li10 0.00401 0.00026 -0.00011
Li11 -0.07472 0.00698 -0.00138
Li12 0.00095 0.00017 -0.00035
Li13 0.00239 0.00773 0.00181
Li14 0.00119 0.00436 -0.00185
Li15 -0.00780 0.00017 -0.00006
Li16 -0.00068 0.00000 0.00011
N1 -0.00074 0.00166 -0.00122
N2 -0.00061 0.00064 0.00024
N3 0.00127 -0.00056 -0.00038
N4 0.00024 0.00059 -0.00137
N5 -0.00122 -0.00084 0.00204
N6 0.00223 -0.00332 0.00463
N7 -0.00022 -0.00110 0.00002
N8 -0.00413 0.00328 -0.00551
O1 0.00004 0.00006 0.00024
O2 0.00012 0.00098 0.00038
O3 -0.00004 0.00012 0.00058
O4 0.01082 0.00164 -0.00043
O5 -0.00015 -0.00024 0.00060
O6 0.00051 0.00058 0.00031
O7 -0.00066 0.00214 -0.00147
O8 0.00129 -0.00005 0.00086
O9 -0.00009 0.00083 0.00042
O10 0.00014 0.00067 -0.00059
O11 -0.00016 -0.00069 -0.00043
O12 0.01075 -0.00018 0.00068
O13 -0.00002 -0.00045 0.00020
O14 -0.00056 -0.00033 -0.00008
O15 0.00018 -0.00014 -0.00028
O16 0.00087 0.00016 -0.00034
O17 0.00033 -0.00055 -0.00098
O18 0.01126 0.00016 -0.00046
O19 0.00114 0.00061 0.00291
O20 -0.00583 -0.00004 0.00035
O21 0.00080 -0.00245 0.00558
O22 0.00102 -0.00099 -0.00010
O23 0.00012 0.00042 -0.00012
O24 -0.00041 0.00059 -0.00087
O25 0.00017 0.00044 0.00008
O26 0.01208 -0.00054 0.00117
O27 -0.00045 -0.00050 -0.00266
O28 -0.00585 -0.00033 -0.00046
O29 -0.00185 0.00217 -0.00398
O30 -0.00107 0.00019 0.00064
O31 0.00101 -0.00196 0.00095
O32 -0.00110 0.00034 0.00031
Mg1 0.00065 -0.00034 -0.00001
Mg2 0.00527 -0.01355 -0.00413
Mg3 0.02876 0.00022 0.00044
Mg4 0.00393 -0.01307 0.00371

Li11 moved by -0.01500 0.00000 0.00000; energy -32249.359252
Li1 -0.00067 0.00355 -0.00142
Li2 0.00035 0.00016 0.00008
Li3 0.00016 -0.00010 0.00006
Li4 -0.00015 -0.00013 0.00023
Li5 -0.00233 -0.00703 0.00175
Li6 -0.00081 -0.00387 -0.00204
Li7 -0.00041 -0.00002 0.00006
Li8 -0.00013 0.00018 0.00000
Li9 -0.00103 0.00309 0.00148
Li10 -0.00427 -0.00045 -0.00009
Li11 0.07469 -0.00700 -0.00040
Li12 -0.00056 -0.00003 -0.00009
Li13 -0.00240 -0.00760 -0.00230
Li14 -0.00093 -0.00436 0.00207
Li15 0.00748 -0.00012 -0.00038
Li16 0.00087 0.00002 -0.00006
N1 -0.00052 -0.00132 -0.00043
N2 -0.00027 0.00113 -0.00012
N3 -0.00038 -0.00122 0.00025
N4 -0.00021 0.00015 -0.00135
N5 0.00119 0.00010 0.00068
N6 -0.00241 0.00306 -0.00550
N7 0.00035 0.00138 0.00081
N8 0.00536 -0.00359 0.00717
O1 0.00044 0.00114 0.00034
O2 -0.00026 0.00025 -0.00117
O3 -0.00020 0.00010 0.00060
O4 -0.01110 -0.00056 0.00048
O5 -0.00030 -0.00046 0.00027
O6 -0.00072 -0.00085 0.00016
O7 0.00134 -0.00179 0.00087
O8 -0.00091 0.00026 -0.00004
O9 0.00015 0.00053 0.00028
O10 -0.00005 -0.00009 0.00069
O11 0.00010 -0.00066 -0.00027
O12 -0.01057 -0.00110 0.00012
O13 -0.00031 -0.00027 0.00073
O14 0.00019 0.00012 0.00025
O15 0.00002 0.00041 -0.00019
O16 -0.00053 0.00057 -0.00059
O17 -0.00009 0.00033 -0.00020
O18 -0.01295 0.00053 0.00181
O19 -0.00161 -0.00182 -0.00346
O20 0.00572 -0.00045 -0.00046
O21 -0.00112 0.00222 -0.00638
O22 -0.00048 0.00032 0.00040
O23 0.00025 -0.00021 -0.00004
O24 0.00085 0.00013 -0.00001
O25 -0.00056 -0.00119 -0.00095
O26 -0.01039 -0.00061 -0.00018
O27 0.00086 0.00126 0.00357
O28 0.00608 -0.00035 0.00017
O29 0.00213 -0.00256 0.00401
O30 0.00039 -0.00056 -0.00003
O31 -0.00154 0.00261 -0.00124
O32 0.00083 0.00002 -0.00029
Mg1 -0.00028 -0.00012 0.00000
Mg2 -0.00411 0.01313 0.00342
Mg3 -0.02986 0.00032 0.00047
Mg4 -0.00437 0.01341 -0.00362

Li11 moved by 0.00003 0.01500 0.00000; energy -32249.359556
Li1 -0.00358 0.00191 -0.00400
Li2 0.00018 0.00117 0.00009
Li3 -0.00007 0.00211 0.00000
Li4 0.00000 0.00012 -0.00010
Li5 0.00697 0.00530 -0.00512
Li6 0.00448 0.00253 0.00457
Li7 -0.00022 -0.00004 0.00002
Li8 -0.00028 0.00007 0.00016
Li9 -0.00380 0.00148 0.00417
Li10 -0.00022 0.00014 -0.00020
Li11 0.00682 -0.03419 0.00067
Li12 0.00026 -0.00005 -0.00020
Li13 0.00776 0.00577 0.00522
Li14 0.00464 0.00268 -0.00465
Li15 -0.00007 -0.00568 -0.00033
Li16 0.00005 -0.00014 0.00011
N1 0.00006 -0.00073 0.00027
N2 -0.00035 0.00166 0.00029
N3 0.00114 -0.00022 -0.00115
N4 0.00144 0.00303 -0.00199
N5 -0.00012 -0.00024 0.00133
N6 -0.00001 -0.00070 -0.00043
N7 -0.00003 0.00011 0.00032
N8 0.00229 -0.00327 0.00114
O1 0.00008 0.00059 -0.00015
O2 0.00036 -0.00504 0.00023
O3 0.00002 -0.00037 0.00052
O4 0.00099 -0.01269 0.00381
O5 -0.00060 -0.00176 0.00090
O6 0.00000 0.00006 0.00025
O7 0.00007 0.00139 -0.00045
O8 -0.00012 0.00055 -0.00068
O9 -0.00015 0.00077 0.00083
O10 0.00056 -0.00524 -0.00064
O11 -0.00015 -0.00104 -0.00077
O12 0.00071 -0.01553 -0.00365
O13 0.00001 -0.00139 0.00060
O14 -0.00038 -0.00050 0.00031
O15 -0.00140 -0.00209 -0.00058
O16 -0.00019 -0.00008 0.00049
O17 0.00014 -0.00027 -0.00074
O18 0.00102 0.01501 -0.00042
O19 -0.00011 0.00007 0.00001
O20 0.00010 -0.00036 0.00073
O21 -0.00102 0.00213 -0.00094
O22 0.00003 0.00009 -0.00003
O23 0.00000 -0.00086 -0.00004
O24 0.00022 0.00021 -0.00038
O25 -0.00019 -0.00025 -0.00027
O26 0.00115 0.01429 0.00044
O27 0.00013 0.00065 0.00082
O28 0.00010 -0.00038 -0.00101
O29 0.00064 0.00067 -0.00004
O30 -0.00029 -0.00031 0.00028
O31 -0.00173 0.00247 0.00029
O32 -0.00012 0.00042 0.00007
Mg1 0.00046 0.01215 -0.00020
Mg2 -0.01330 0.00950 0.00977
Mg3 -0.00046 -0.00633 0.00064
Mg4 -0.01394 0.01066 -0.01018

Li11 moved by -0.00003 -0.01500 0.00000; energy -32249.359558
Li1 0.00380 -0.00172 0.00418
Li2 0.00000 -0.00087 0.00002
Li3 0.00018 -0.00237 0.00013
Li4 -0.00018 -0.00015 0.00005
Li5 -0.00722 -0.00512 0.00506
Li6 -0.00427 -0.00212 -0.00461
Li7 -0.00004 -0.00038 -0.00002
Li8 -0.00012 -0.00022 0.00027
Li9 0.00367 -0.00178 -0.00431
Li10 -0.00004 -0.00033 -0.00004
Li11 -0.00689 0.03399 0.00007
Li12 0.00014 0.00021 -0.00023
Li13 -0.00758 -0.00564 -0.00567
Li14 -0.00427 -0.00272 0.00483
Li15 -0.00025 0.00573 -0.00009
Li16 0.00014 0.00017 -0.00006
N1 -0.00130 0.00105 -0.00191
N2 -0.00052 0.00012 -0.00019
N3 -0.00026 -0.00156 0.00103
N4 -0.00140 -0.00231 -0.00076
N5 0.00009 -0.00049 0.00139
N6 -0.00012 0.00038 -0.00038
N7 0.00017 0.00016 0.00052
N8 -0.00101 0.00287 0.00056
O1 0.00040 0.00062 0.00072
O2 -0.00055 0.00627 -0.00105
O3 -0.00026 0.00061 0.00067
O4 -0.00126 0.01460 -0.00381
O5 0.00016 0.00104 0.00001
O6 -0.00020 -0.00034 0.00022
O7 0.00060 -0.00100 -0.00016
O8 0.00049 -0.00033 0.00149
O9 0.00021 0.00058 -0.00013
O10 -0.00042 0.00582 0.00072
O11 0.00009 -0.00031 0.00008
O12 -0.00053 0.01354 0.00441
O13 -0.00036 0.00066 0.00036
O14 0.00001 0.00029 -0.00014
O15 0.00160 0.00237 0.00013
O16 0.00054 0.00081 -0.00143
O17 0.00011 0.00004 -0.00044
O18 -0.00115 -0.01440 0.00058
O19 -0.00038 -0.00127 -0.00060
O20 -0.00022 -0.00026 -0.00084
O21 0.00063 -0.00230 0.00009
O22 0.00050 -0.00074 0.00033
O23 0.00037 0.00106 -0.00012
O24 0.00022 0.00050 -0.00050
O25 -0.00020 -0.00049 -0.00060
O26 -0.00099 -0.01534 -0.00060
O27 0.00026 0.00009 0.00004
O28 0.00014 -0.00017 0.00073
O29 -0.00037 -0.00100 0.00001
O30 -0.00039 -0.00005 0.00033
O31 0.00117 -0.00178 -0.00059
O32 -0.00016 -0.00005 -0.00005
Mg1 -0.00010 -0.01261 0.00020
Mg2 0.01413 -0.00993 -0.01042
Mg3 -0.00064 0.00689 0.00019
Mg4 0.01385 -0.01033 0.01035

Li11 moved by 0.00205 0.00145 0.01479; energy -32249.359335
Li1 0.00230 -0.00384 -0.00045
Li2 0.00005 0.00018 -0.00059
Li3 0.00002 0.00002 -0.00051
Li4 -0.00002 -0.00047 0.00208
Li5 -0.00075 -0.00338 -0.00310
Li6 0.00325 0.00501 0.00068
Li7 -0.00011 -0.00028 -0.00046
Li8 -0.00022 -0.00045 0.00221
Li9 -0.00268 0.00317 0.00002
Li10 0.00033 -0.00001 0.00276
Li11 -0.01034 -0.00201 -0.06353
Li12 0.00013 0.00142 0.00197
Li13 0.00312 0.00700 -0.00192
Li14 -0.00199 -0.00367 -0.00093
Li15 -0.00080 -0.00069 0.02488
Li16 0.00020 0.00131 0.00238
N1 0.00054 0.00161 0.00402
N2 -0.00027 0.00157 0.00050
N3 -0.00110 -0.00138 0.00409
N4 0.00051 0.00168 -0.00118
N5 -0.00164 -0.00081 0.00491
N6 0.00199 -0.00400 0.00935
N7 0.00092 0.00121 0.00430
N8 0.00526 -0.00283 0.01404
O1 -0.00014 -0.00099 -0.00284
O2 0.00077 0.00032 0.00175
O3 -0.00029 -0.00002 -0.00014
O4 0.00114 0.00094 0.01281
O5 -0.00028 -0.00055 0.00070
O6 0.00064 0.00100 -0.00060
O7 -0.00061 0.00294 -0.00258
O8 -0.00062 -0.00032 -0.00212
O9 0.00030 -0.00030 -0.00182
O10 -0.00067 -0.00017 0.00186
O11 -0.00016 -0.00062 -0.00105
O12 0.00194 -0.00360 0.01180
O13 -0.00003 -0.00040 0.00051
O14 0.00044 0.00097 -0.00097
O15 -0.00014 -0.00121 -0.00046
O16 0.00119 0.00141 -0.00298
O17 0.00043 -0.00125 -0.00270
O18 0.00080 0.00126 0.01528
O19 -0.00177 -0.00293 -0.00489
O20 -0.00115 0.00141 0.00544
O21 0.00067 0.00222 -0.00884
O22 0.00029 -0.00091 -0.00154
O23 0.00025 -0.00080 -0.00030
O24 0.00073 0.00106 -0.00249
O25 -0.00041 -0.00160 -0.00300
O26 0.00207 0.00147 0.01514
O27 -0.00007 -0.00099 -0.00440
O28 -0.00025 -0.00188 0.00535
O29 -0.00402 0.00241 -0.00592
O30 -0.00023 -0.00059 -0.00090
O31 -0.00120 0.00264 -0.00217
O32 -0.00086 -0.00008 -0.00207
Mg1 0.00028 0.00078 -0.00099
Mg2 -0.00390 0.00862 -0.00396
Mg3 0.00344 -0.00017 -0.01204
Mg4 0.00275 -0.01044 -0.00440

Li11 moved by -0.00205 -0.00145 -0.01479; energy -32249.359337
Li1 -0.00204 0.00409 0.00072
Li2 0.00012 0.00012 0.00067
Li3 0.00009 -0.00027 0.00065
Li4 -0.00016 0.00046 -0.00215
Li5 0.00067 0.00368 0.00292
Li6 -0.00302 -0.00467 -0.00064
Li7 -0.00015 -0.00014 0.00043
Li8 -0.00018 0.00031 -0.00180
Li9 0.00251 -0.00350 -0.00007
Li10 -0.00058 -0.00019 -0.00298
Li11 0.00975 0.00208 0.06219
Li12 0.00027 -0.00129 -0.00242
Li13 -0.00307 -0.00692 0.00131
Li14 0.00231 0.00365 0.00123
Li15 0.00046 0.00069 -0.02441
Li16 -0.00001 -0.00131 -0.00234
N1 -0.00180 -0.00126 -0.00567
N2 -0.00063 0.00020 -0.00034
N3 0.00198 -0.00041 -0.00421
N4 -0.00050 -0.00096 -0.00151
N5 0.00162 0.00007 -0.00221
N6 -0.00215 0.00378 -0.01033
N7 -0.00080 -0.00093 -0.00351
N8 -0.00403 0.00251 -0.01257
O1 0.00062 0.00219 0.00342
O2 -0.00092 0.00090 -0.00251
O3 0.00006 0.00024 0.00130
O4 -0.00140 0.00020 -0.01279
O5 -0.00015 -0.00015 0.00015
O6 -0.00084 -0.00128 0.00109
O7 0.00130 -0.00262 0.00201
O8 0.00101 0.00051 0.00294
O9 -0.00024 0.00167 0.00253
O10 0.00078 0.00075 -0.00173
O11 0.00011 -0.00074 0.00034
O12 -0.00177 0.00221 -0.01112
O13 -0.00031 -0.00033 0.00040
O14 -0.00081 -0.00117 0.00114
O15 0.00034 0.00150 -0.00003
O16 -0.00084 -0.00067 0.00204
O17 -0.00019 0.00104 0.00154
O18 -0.00153 -0.00062 -0.01448
O19 0.00131 0.00175 0.00434
O20 0.00104 -0.00197 -0.00556
O21 -0.00109 -0.00245 0.00809
O22 0.00025 0.00024 0.00183
O23 0.00012 0.00103 0.00012
O24 -0.00029 -0.00035 0.00162
O25 0.00002 0.00086 0.00215
O26 -0.00078 -0.00258 -0.01423
O27 0.00046 0.00176 0.00534
O28 0.00050 0.00128 -0.00565
O29 0.00437 -0.00280 0.00599
O30 -0.00045 0.00022 0.00152
O31 0.00066 -0.00199 0.00189
O32 0.00059 0.00044 0.00211
Mg1 0.00009 -0.00124 0.00099
Mg2 0.00501 -0.00922 0.00304
Mg3 -0.00455 0.00073 0.01291
Mg4 -0.00315 0.01092 0.00429

Li14 moved by 0.01500 0.00000 0.00000; energy -32249.359275
Li1 0.01491 0.00038 0.00035
Li2 0.00009 -0.00028 -0.00038
Li3 0.00115 0.00407 0.00258
Li4 -0.00062 -0.00059 0.00077
Li5 0.00020 0.00001 -0.00005
Li6 0.00077 -0.00018 0.00010
Li7 -0.00012 0.00021 0.00031
Li8 0.00034 0.00016 -0.00052
Li9 -0.00072 0.00042 -0.00001
Li10 -0.00012 -0.00048 0.00027
Li11 0.00106 0.00442 -0.00248
Li12 -0.00046 0.00024 -0.00035
Li13 -0.00763 0.00013 0.00004
Li14 -0.07170 0.00366 0.00136
Li15 -0.00017 0.00050 -0.00045
Li16 0.00075 0.00003 0.00014
N1 -0.00102 0.00059 -0.00119
N2 0.00263 0.00544 -0.00223
N3 0.00043 -0.00097 -0.00014
N4 -0.00085 -0.00134 -0.00063
N5 0.00001 -0.00037 0.00129
N6 0.00222 -0.00838 0.00048
N7 0.00037 -0.00013 0.00081
N8 -0.00497 0.01348 0.00016
O1 0.00012 0.00063 0.00050
O2 0.00240 0.00095 -0.00023
O3 -0.00037 0.00008 0.00028
O4 0.02415 -0.00084 -0.01074
O5 -0.00185 0.00017 -0.00012
O6 -0.00006 -0.00020 0.00023
O7 -0.00357 0.00437 0.00066
O8 0.00035 -0.00017 0.00088
O9 -0.00006 0.00071 0.00042
O10 -0.00325 0.00074 0.00053
O11 0.00044 -0.00073 0.00037
O12 0.00009 -0.00037 0.00082
O13 0.00341 -0.00191 0.00119
O14 -0.00019 0.00003 0.00014
O15 0.00079 0.00083 -0.00003
O16 0.00017 0.00032 -0.00040
O17 0.00020 -0.00013 -0.00056
O18 -0.00339 0.00042 -0.00022
O19 -0.00119 -0.00529 -0.00140
O20 0.00010 0.00006 -0.00059
O21 0.00658 -0.00222 0.00205
O22 0.00032 -0.00059 0.00021
O23 -0.00151 -0.00078 -0.00089
O24 0.00022 0.00041 -0.00043
O25 -0.00008 -0.00042 -0.00072
O26 0.00259 -0.00009 -0.00031
O27 0.00092 0.00330 0.00180
O28 0.02120 -0.00134 0.00795
O29 -0.00233 0.00112 -0.00142
O30 -0.00034 -0.00003 0.00022
O31 0.00604 -0.00410 -0.00014
O32 -0.00031 0.00040 -0.00045
Mg1 0.00193 -0.00862 -0.00448
Mg2 0.00915 0.00006 -0.00041
Mg3 0.00147 -0.00789 0.00505
Mg4 -0.00068 0.00011 0.00000

Li14 moved by -0.01500 0.00000 0.00000; energy -32249.359269
Li1 -0.01465 -0.00018 -0.00009
Li2 0.00009 0.00058 0.00047
Li3 -0.00106 -0.00429 -0.00243
Li4 0.00045 0.00057 -0.00081
Li5 -0.00031 0.00025 -0.00008
Li6 -0.00051 0.00059 -0.00008
Li7 -0.00014 -0.00063 -0.00032
Li8 -0.00076 -0.00030 0.00094
Li9 0.00054 -0.00072 -0.00009
Li10 -0.00015 0.00029 -0.00049
Li11 -0.00106 -0.00449 0.00305
Li12 0.00085 -0.00010 -0.00008
Li13 0.00766 -0.00008 -0.00077
Li14 0.07238 -0.00363 -0.00445
Li15 -0.00015 -0.00046 0.00021
Li16 -0.00055 -0.00001 -0.00009
N1 -0.00024 -0.00025 -0.00046
N2 -0.00359 -0.00367 0.00246
N3 0.00045 -0.00082 0.00000
N4 0.00092 0.00212 -0.00219
N5 -0.00005 -0.00036 0.00144
N6 -0.00233 0.00794 -0.00136
N7 -0.00024 0.00042 0.00003
N8 0.00628 -0.01368 0.00164
O1 0.00035 0.00057 0.00007
O2 -0.00258 0.00027 -0.00056
O3 0.00012 0.00016 0.00093
O4 -0.02659 0.00204 0.01253
O5 0.00140 -0.00092 0.00105
O6 -0.00014 -0.00007 0.00025
O7 0.00419 -0.00392 -0.00121
O8 0.00004 0.00038 -0.00006
O9 0.00012 0.00064 0.00028
O10 0.00336 -0.00015 -0.00043
O11 -0.00048 -0.00064 -0.00112
O12 0.00007 -0.00086 -0.00002
O13 -0.00376 0.00105 -0.00023
O14 -0.00018 -0.00023 0.00002
O15 -0.00062 -0.00059 -0.00043
O16 0.00017 0.00041 -0.00052
O17 0.00004 -0.00010 -0.00063
O18 0.00314 0.00016 0.00049
O19 0.00074 0.00406 0.00077
O20 -0.00020 -0.00063 0.00049
O21 -0.00696 0.00197 -0.00288
O22 0.00022 -0.00008 0.00008
O23 0.00192 0.00104 0.00068
O24 0.00023 0.00030 -0.00044
O25 -0.00031 -0.00034 -0.00016
O26 -0.00232 -0.00094 0.00027
O27 -0.00051 -0.00249 -0.00088
O28 -0.01901 0.00061 -0.00675
O29 0.00260 -0.00145 0.00140
O30 -0.00033 -0.00033 0.00039
O31 -0.00674 0.00468 -0.00032
O32 0.00003 -0.00003 0.00047
Mg1 -0.00152 0.00819 0.00452
Mg2 -0.00806 -0.00061 -0.00034
Mg3 -0.00260 0.00840 -0.00419
Mg4 0.00032 0.00035 0.00000

Li14 moved by 0.00003 0.01500 0.00000; energy -32249.359388
Li1 0.00044 -0.00269 -0.00012
Li2 -0.00027 -0.00012 0.00026
Li3 0.00386 0.00191 0.00390
Li4 -0.00098 -0.00279 0.00004
Li5 -0.00009 0.00028 -0.00014
Li6 0.00045 0.00171 0.00035
Li7 0.00031 -0.00050 0.00017
Li8 0.00075 -0.00203 -0.00041
Li9 -0.00063 0.00532 0.00046
Li10 -0.00052 0.00012 -0.00036
Li11 0.00430 0.00267 -0.00428
Li12 -0.00046 0.00259 -0.00056
Li13 0.00015 -0.00568 -0.00053
Li14 0.00364 -0.05681 -0.00164
Li15 0.00032 0.00018 -0.00035
Li16 0.00085 0.00181 0.00052
N1 -0.00022 -0.00026 0.00010
N2 0.01006 0.00965 -0.02128
N3 0.00071 -0.00067 -0.00087
N4 0.00005 0.00184 -0.00424
N5 0.00050 0.00010 0.00029
N6 -0.00082 0.00155 0.00261
N7 0.00032 -0.00002 0.00115
N8 0.01067 0.00498 0.03106
O1 0.00004 0.00070 -0.00027
O2 0.00009 -0.00044 -0.00320
O3 -0.00017 0.00031 0.00095
O4 -0.00008 0.01427 0.00020
O5 -0.00108 -0.00103 0.00195
O6 -0.00034 -0.00062 0.00047
O7 0.00162 0.00006 -0.00138
O8 -0.00003 0.00041 -0.00019
O9 -0.00019 0.00059 0.00083
O10 0.00012 0.00112 0.00034
O11 -0.00192 0.00228 0.00722
O12 0.00029 -0.00393 0.00009
O13 -0.00234 0.01556 0.00471
O14 -0.00042 -0.00034 0.00048
O15 0.00023 -0.00071 0.00038
O16 0.00003 0.00008 0.00003
O17 0.00041 -0.00033 -0.00003
O18 -0.00004 0.00070 -0.00011
O19 -0.00204 -0.00428 -0.00842
O20 0.00011 -0.00351 -0.00024
O21 -0.00407 -0.00434 -0.01229
O22 -0.00011 0.00000 -0.00014
O23 -0.00452 -0.00961 0.00505
O24 -0.00006 0.00005 0.00007
O25 0.00005 -0.00015 -0.00082
O26 0.00040 -0.00213 0.00301
O27 -0.00009 -0.00052 -0.00033
O28 0.00025 0.01292 -0.00020
O29 -0.00068 -0.00011 -0.00104
O30 -0.00035 0.00010 0.00006
O31 -0.00099 0.00572 -0.00337
O32 -0.00032 0.00036 -0.00028
Mg1 -0.00830 0.00560 0.00820
Mg2 0.00014 0.00002 -0.00030
Mg3 -0.00890 0.00578 -0.00736
Mg4 -0.00012 0.00250 -0.00014

Li14 moved by -0.00003 -0.01500 0.00000; energy -32249.359395
Li1 -0.00017 0.00287 0.00037
Li2 0.00044 0.00041 -0.00017
Li3 -0.00368 -0.00217 -0.00371
Li4 0.00079 0.00276 -0.00009
Li5 -0.00001 -0.00002 0.00001
Li6 -0.00019 -0.00129 -0.00034
Li7 -0.00056 0.00008 -0.00019
Li8 -0.00114 0.00187 0.00084
Li9 0.00045 -0.00562 -0.00055
Li10 0.00027 -0.00030 0.00013
Li11 -0.00441 -0.00273 0.00489
Li12 0.00087 -0.00244 0.00012
Li13 -0.00012 0.00573 -0.00022
Li14 -0.00340 0.05544 0.00319
Li15 -0.00064 -0.00013 0.00010
Li16 -0.00067 -0.00179 -0.00047
N1 -0.00104 0.00061 -0.00176
N2 -0.01091 -0.00772 0.02137
N3 0.00018 -0.00112 0.00074
N4 -0.00003 -0.00112 0.00152
N5 -0.00054 -0.00084 0.00243
N6 0.00068 -0.00176 -0.00345
N7 -0.00019 0.00032 -0.00033
N8 -0.00961 -0.00507 -0.02982
O1 0.00044 0.00050 0.00084
O2 -0.00026 0.00169 0.00236
O3 -0.00007 -0.00008 0.00023
O4 -0.00001 -0.01324 -0.00030
O5 0.00064 0.00034 -0.00108
O6 0.00015 0.00035 0.00001
O7 -0.00092 0.00026 0.00077
O8 0.00041 -0.00021 0.00102
O9 0.00025 0.00077 -0.00012
O10 -0.00001 -0.00050 -0.00022
O11 0.00182 -0.00360 -0.00785
O12 -0.00010 0.00270 0.00069
O13 0.00210 -0.01463 -0.00458
O14 0.00005 0.00013 -0.00031
O15 -0.00003 0.00099 -0.00086
O16 0.00031 0.00065 -0.00096
O17 -0.00016 0.00010 -0.00114
O18 -0.00020 -0.00015 0.00040
O19 0.00161 0.00302 0.00789
O20 -0.00025 0.00294 0.00012
O21 0.00375 0.00385 0.01162
O22 0.00065 -0.00067 0.00044
O23 0.00489 0.00981 -0.00521
O24 0.00050 0.00066 -0.00095
O25 -0.00044 -0.00060 -0.00005
O26 -0.00015 0.00108 -0.00310
O27 0.00048 0.00124 0.00119
O28 -0.00015 -0.01350 -0.00020
O29 0.00096 -0.00027 0.00103
O30 -0.00033 -0.00047 0.00056
O31 0.00047 -0.00517 0.00307
O32 0.00005 0.00000 0.00031
Mg1 0.00851 -0.00605 -0.00806
Mg2 0.00096 -0.00057 -0.00056
Mg3 0.00796 -0.00522 0.00828
Mg4 -0.00024 -0.00204 0.00015

Li14 moved by 0.00205 0.00145 0.01479; energy -32249.359193
Li1 0.00248 -0.00034 -0.00644
Li2 -0.00020 0.00019 0.00136
Li3 0.00235 0.00500 0.00050
Li4 0.00065 -0.00119 0.00379
Li5 -0.00003 0.00013 -0.00049
Li6 0.00011 0.00065 -0.00141
Li7 0.00027 -0.00002 0.00146
Li8 -0.00086 -0.00022 0.00206
Li9 -0.00025 0.00097 -0.00254
Li10 0.00009 -0.00029 0.00132
Li11 -0.00138 -0.00381 -0.00093
Li12 -0.00073 0.00117 0.00185
Li13 -0.00087 -0.00066 0.02476
Li14 -0.00654 -0.00697 -0.08241
Li15 -0.00044 -0.00012 0.00121
Li16 0.00102 0.00133 0.00179
N1 0.00070 0.00055 0.00351
N2 -0.00166 -0.00709 0.00384
N3 -0.00047 -0.00070 0.00306
N4 0.00195 -0.00044 -0.00439
N5 -0.00126 0.00009 0.00497
N6 -0.00251 0.00556 -0.00304
N7 0.00163 0.00061 0.00530
N8 -0.00301 0.03135 0.01008
O1 -0.00045 -0.00073 -0.00249
O2 0.00034 -0.00375 -0.00381
O3 -0.00130 0.00194 0.00212
O4 -0.00717 0.00213 0.02122
O5 -0.00062 -0.00062 0.00281
O6 0.00001 0.00018 -0.00082
O7 0.00293 -0.00352 0.00007
O8 -0.00056 0.00062 -0.00222
O9 0.00037 -0.00036 -0.00162
O10 -0.00024 -0.00211 -0.00216
O11 -0.00003 0.00153 -0.00072
O12 -0.00006 -0.00163 0.00357
O13 0.00004 -0.00002 0.00354
O14 0.00006 0.00026 -0.00083
O15 -0.00064 -0.00131 0.00038
O16 0.00092 0.00058 -0.00226
O17 0.00039 -0.00149 -0.00293
O18 -0.00067 0.00294 -0.00221
O19 0.00134 -0.00854 -0.00583
O20 -0.00004 -0.00048 0.00312
O21 0.00200 -0.00640 0.00496
O22 -0.00008 -0.00009 -0.00107
O23 0.00096 0.00160 -0.00080
O24 0.00070 0.00057 -0.00250
O25 -0.00029 -0.00187 -0.00358
O26 0.00032 0.00374 -0.00287
O27 0.00092 -0.00007 0.00090
O28 0.00867 0.00103 0.01934
O29 0.00000 -0.00116 0.00322
O30 -0.00048 0.00007 -0.00101
O31 0.00318 -0.00900 0.00589
O32 -0.00113 0.00071 -0.00285
Mg1 -0.00445 0.00794 -0.00050
Mg2 0.00170 -0.00019 0.00525
Mg3 0.00251 -0.00870 -0.00132
Mg4 -0.00015 0.00050 -0.00112

Li14 moved by -0.00205 -0.00145 -0.01479; energy -32249.359192
Li1 -0.00223 0.00053 0.00668
Li2 0.00037 0.00010 -0.00126
Li3 -0.00220 -0.00521 -0.00038
Li4 -0.00084 0.00118 -0.00386
Li5 -0.00008 0.00013 0.00035
Li6 0.00015 -0.00024 0.00142
Li7 -0.00052 -0.00040 -0.00147
Li8 0.00047 0.00007 -0.00163
Li9 0.00008 -0.00127 0.00243
Li10 -0.00035 0.00010 -0.00154
Li11 0.00134 0.00377 0.00143
Li12 0.00114 -0.00102 -0.00227
Li13 0.00087 0.00066 -0.02458
Li14 0.00680 0.00765 0.08193
Li15 0.00012 0.00016 -0.00145
Li16 -0.00084 -0.00132 -0.00173
N1 -0.00195 -0.00021 -0.00514
N2 0.00073 0.00900 -0.00352
N3 0.00135 -0.00109 -0.00318
N4 -0.00192 0.00119 0.00170
N5 0.00122 -0.00082 -0.00223
N6 0.00238 -0.00588 0.00222
N7 -0.00149 -0.00033 -0.00446
N8 0.00430 -0.03206 -0.00843
O1 0.00092 0.00192 0.00306
O2 -0.00050 0.00491 0.00298
O3 0.00107 -0.00173 -0.00095
O4 0.00625 -0.00107 -0.02073
O5 0.00019 -0.00009 -0.00194
O6 -0.00021 -0.00045 0.00129
O7 -0.00227 0.00390 -0.00068
O8 0.00094 -0.00042 0.00304
O9 -0.00030 0.00172 0.00231
O10 0.00035 0.00270 0.00228
O11 -0.00002 -0.00297 -0.00005
O12 0.00024 0.00040 -0.00275
O13 -0.00039 -0.00079 -0.00269
O14 -0.00043 -0.00047 0.00100
O15 0.00084 0.00158 -0.00086
O16 -0.00056 0.00015 0.00132
O17 -0.00014 0.00126 0.00174
O18 0.00042 -0.00237 0.00251
O19 -0.00183 0.00736 0.00523
O20 -0.00008 -0.00010 -0.00320
O21 -0.00243 0.00620 -0.00587
O22 0.00062 -0.00058 0.00136
O23 -0.00055 -0.00134 0.00059
O24 -0.00026 0.00014 0.00161
O25 -0.00011 0.00112 0.00270
O26 -0.00006 -0.00472 0.00281
O27 -0.00053 0.00082 -0.00003
O28 -0.00713 -0.00172 -0.01865
O29 0.00027 0.00081 -0.00324
O30 -0.00019 -0.00044 0.00162
O31 -0.00424 0.00940 -0.00727
O32 0.00085 -0.00035 0.00287
Mg1 0.00475 -0.00839 0.00043
Mg2 -0.00059 -0.00038 -0.00606
Mg3 -0.00358 0.00924 0.00207
Mg4 -0.00022 -0.00003 0.00110

N1 moved by 0.01500 0.00000 0.00000; energy -32249.355924
Li1 0.00047 0.00040 0.00155
Li2 0.00297 -0.01098 0.00237
Li3 -0.00081 -0.00004 0.00130
Li4 0.00004 0.00162 0.00171
Li5 -0.00018 0.00002 -0.00028
Li6 0.00013 -0.00009 0.00106
Li7 -0.00077 -0.00030 -0.00163
Li8 -0.00389 0.00049 -0.00217
Li9 -0.00002 -0.00061 0.00098
Li10 0.00278 -0.00097 -0.00266
Li11 -0.00013 0.00067 0.00139
Li12 0.00012 -0.00016 -0.00030
Li13 -0.00478 0.00169 0.00497
Li14 -0.00024 0.00039 0.00147
Li15 -0.00573 0.01021 -0.00398
Li16 0.00130 -0.00604 0.00662
N1 -0.51724 0.17691 -0.19773
N2 -0.00109 0.00043 0.00193
N3 -0.00082 -0.00997 -0.00381
N4 -0.00142 -0.00006 0.00120
N5 0.00087 -0.00303 -0.00144
N6 0.00183 0.00080 0.00440
N7 0.02006 -0.00043 0.00017
N8 0.00120 0.00341 0.00597
O1 0.14758 0.00394 0.04253
O2 0.00328 0.00694 -0.00462
O3 -0.00005 -0.00091 -0.00114
O4 -0.00081 0.00008 -0.00470
O5 0.00028 0.00004 -0.00129
O6 0.00014 0.00097 0.00093
O7 0.00090 0.00058 -0.00209
O8 0.18182 -0.05581 0.12291
O9 0.00329 0.00828 0.00286
O10 -0.00187 0.00133 -0.00081
O11 0.00053 -0.00120 -0.00120
O12 -0.00058 0.00044 -0.00131
O13 0.00026 0.00001 -0.00090
O14 0.00060 0.00497 0.00119
O15 0.00037 0.00073 -0.00111
O16 0.00080 0.00413 0.00182
O17 -0.00050 0.00085 0.00166
O18 -0.00224 -0.00262 -0.00146
O19 -0.00189 -0.00289 -0.00443
O20 0.00057 0.00060 -0.00202
O21 -0.00075 -0.00032 -0.00307
O22 0.16873 -0.12652 0.02934
O23 0.00037 0.00077 -0.00062
O24 -0.00002 0.00078 0.00116
O25 -0.00290 0.00030 0.00008
O26 0.00148 -0.00296 0.00218
O27 0.00171 -0.00097 -0.00388
O28 0.00032 -0.00106 -0.00199
O29 -0.00117 0.00012 -0.00263
O30 -0.00232 -0.00010 0.00037
O31 0.00017 -0.00092 -0.00037
O32 -0.00074 -0.00006 0.00058
Mg1 0.00185 -0.00154 0.00339
Mg2 0.00647 -0.00042 0.00415
Mg3 -0.00044 0.00024 0.00210
Mg4 0.00012 -0.00212 -0.00070

N1 moved by -0.01500 0.00000 0.00000; energy -32249.355929
Li1 -0.00020 -0.00021 -0.00136
Li2 -0.00270 0.01114 -0.00223
Li3 0.00092 -0.00024 -0.00120
Li4 -0.00037 -0.00156 -0.00171
Li5 0.00008 0.00023 0.00017
Li6 0.00014 0.00051 -0.00109
Li7 0.00049 -0.00006 0.00164
Li8 0.00365 -0.00062 0.00266
Li9 -0.00017 0.00031 -0.00111
Li10 -0.00306 0.00071 0.00240
Li11 0.00010 -0.00069 -0.00088
Li12 0.00031 0.00028 -0.00008
Li13 0.00470 -0.00163 -0.00544
Li14 0.00055 -0.00044 -0.00125
Li15 0.00553 -0.01007 0.00387
Li16 -0.00120 0.00612 -0.00669
N1 0.51892 -0.17438 0.20538
N2 0.00022 0.00135 -0.00184
N3 0.00168 0.00820 0.00371
N4 0.00149 0.00077 -0.00404
N5 -0.00093 0.00227 0.00424
N6 -0.00203 -0.00107 -0.00540
N7 -0.01984 0.00082 0.00107
N8 0.00003 -0.00368 -0.00436
O1 -0.14799 -0.00364 -0.04257
O2 -0.00338 -0.00568 0.00377
O3 -0.00020 0.00123 0.00243
O4 0.00053 0.00096 0.00472
O5 -0.00075 -0.00075 0.00224
O6 -0.00029 -0.00119 -0.00048
O7 -0.00024 -0.00024 0.00152
O8 -0.18205 0.06039 -0.13227
O9 -0.00330 -0.00698 -0.00216
O10 0.00190 -0.00075 0.00095
O11 -0.00060 -0.00014 0.00052
O12 0.00077 -0.00167 0.00216
O13 -0.00061 -0.00074 0.00185
O14 -0.00100 -0.00518 -0.00103
O15 -0.00016 -0.00044 0.00068
O16 -0.00046 -0.00344 -0.00283
O17 0.00078 -0.00107 -0.00288
O18 0.00195 0.00323 0.00178
O19 0.00146 0.00169 0.00384
O20 -0.00070 -0.00118 0.00198
O21 0.00037 0.00009 0.00229
O22 -0.16964 0.12002 -0.02779
O23 -0.00001 -0.00057 0.00047
O24 0.00047 -0.00003 -0.00210
O25 0.00244 -0.00116 -0.00112
O26 -0.00117 0.00190 -0.00226
O27 -0.00136 0.00173 0.00486
O28 -0.00007 0.00047 0.00177
O29 0.00149 -0.00050 0.00269
O30 0.00150 -0.00028 0.00018
O31 -0.00066 0.00155 0.00009
O32 0.00051 0.00044 -0.00069
Mg1 -0.00149 0.00102 -0.00343
Mg2 -0.00519 -0.00011 -0.00503
Mg3 -0.00064 0.00035 -0.00136
Mg4 -0.00051 0.00260 0.00076

N1 moved by 0.00003 0.01500 0.00000; energy -32249.351545
Li1 -0.00019 -0.00004 0.00064
Li2 -0.00500 0.01043 -0.01084
Li3 0.00030 0.00004 -0.00032
Li4 0.01039 0.01046 0.00856
Li5 0.00015 0.00091 0.00064
Li6 0.00012 0.00034 0.00033
Li7 0.00161 0.00127 -0.00083
Li8 -0.01146 0.01279 0.01061
Li9 -0.00006 0.00035 0.00032
Li10 -0.00966 0.00211 0.00716
Li11 0.00147 -0.00091 0.00161
Li12 0.00071 0.00114 -0.00396
Li13 0.00340 -0.00303 -0.00308
Li14 0.00057 -0.00046 0.00050
Li15 0.01327 0.00501 0.02931
Li16 -0.00189 0.01599 -0.02197
N1 0.16410 -1.09481 -0.08892
N2 -0.00002 0.00375 0.00114
N3 0.00942 0.02993 0.00237
N4 0.00052 0.00614 0.00209
N5 0.00280 0.02137 0.00603
N6 0.00100 -0.01361 -0.00056
N7 -0.00083 -0.04103 -0.01281
N8 0.00418 -0.01385 -0.00185
O1 0.00786 0.32537 0.20224
O2 -0.00126 -0.00331 0.00300
O3 0.00019 -0.00340 -0.00229
O4 -0.00031 0.00173 0.00213
O5 -0.00023 -0.00142 -0.00058
O6 -0.00531 -0.01294 0.00025
O7 0.00083 0.00781 -0.00309
O8 -0.05605 0.22788 -0.09510
O9 -0.00431 -0.01524 -0.00583
O10 0.00082 -0.00137 0.00094
O11 0.00007 -0.00256 -0.00178
O12 -0.00041 -0.00271 -0.00044
O13 -0.00040 -0.00089 0.00032
O14 -0.00188 -0.02027 0.00163
O15 -0.00068 -0.00372 0.00008
O16 -0.00414 -0.01048 0.00232
O17 0.00349 -0.01129 -0.00648
O18 0.00110 0.00554 -0.00136
O19 0.00049 0.00728 0.00634
O20 0.00098 -0.00227 -0.00097
O21 -0.00019 0.00267 0.00081
O22 -0.11172 0.50419 -0.02367
O23 -0.00016 -0.00152 0.00020
O24 -0.00054 -0.00563 0.00139
O25 0.00063 0.01249 0.01193
O26 0.00178 -0.00144 -0.01400
O27 -0.00043 0.00809 0.00505
O28 0.00072 0.00163 -0.00089
O29 -0.00065 0.00184 0.00044
O30 -0.00279 0.01895 -0.00037
O31 -0.00442 0.00625 -0.00320
O32 0.00275 0.00885 -0.00119
Mg1 -0.00025 0.00112 -0.00106
Mg2 -0.00657 -0.00103 -0.00783
Mg3 -0.00331 -0.00014 0.00288
Mg4 -0.00056 0.00565 0.00196

N1 moved by -0.00003 -0.01500 0.00000; energy -32249.351288
Li1 0.00046 0.00022 -0.00041
Li2 0.00511 -0.01007 0.01065
Li3 -0.00020 -0.00029 0.00047
Li4 -0.01045 -0.01050 -0.00848
Li5 -0.00027 -0.00067 -0.00082
Li6 0.00014 0.00009 -0.00030
Li7 -0.00187 -0.00175 0.00077
Li8 0.01097 -0.01303 -0.00999
Li9 -0.00011 -0.00065 -0.00039
Li10 0.00944 -0.00225 -0.00740
Li11 -0.00151 0.00088 -0.00108
Li12 -0.00033 -0.00094 0.00356
Li13 -0.00344 0.00311 0.00266
Li14 -0.00026 0.00041 -0.00025
Li15 -0.01388 -0.00503 -0.03026
Li16 0.00215 -0.01635 0.02252
N1 -0.18652 1.14563 0.06568
N2 -0.00088 -0.00198 -0.00097
N3 -0.00851 -0.03176 -0.00254
N4 -0.00051 -0.00542 -0.00476
N5 -0.00279 -0.02203 -0.00336
N6 -0.00119 0.01344 -0.00020
N7 0.00102 0.04152 0.01349
N8 -0.00292 0.01364 0.00359
O1 -0.00630 -0.30764 -0.17797
O2 0.00109 0.00465 -0.00378
O3 -0.00043 0.00363 0.00345
O4 0.00004 -0.00070 -0.00218
O5 -0.00019 0.00073 0.00142
O6 0.00502 0.01254 0.00025
O7 -0.00016 -0.00750 0.00249
O8 0.05263 -0.22601 0.08946
O9 0.00444 0.01674 0.00653
O10 -0.00073 0.00207 -0.00087
O11 -0.00013 0.00121 0.00105
O12 0.00058 0.00150 0.00122
O13 0.00006 0.00017 0.00058
O14 0.00160 0.01992 -0.00143
O15 0.00089 0.00403 -0.00058
O16 0.00452 0.01135 -0.00320
O17 -0.00328 0.01107 0.00535
O18 -0.00133 -0.00506 0.00165
O19 -0.00101 -0.00859 -0.00703
O20 -0.00110 0.00172 0.00085
O21 -0.00021 -0.00289 -0.00167
O22 0.13609 -0.57314 0.02822
O23 0.00053 0.00175 -0.00038
O24 0.00098 0.00632 -0.00222
O25 -0.00101 -0.01326 -0.01281
O26 -0.00157 0.00034 0.01411
O27 0.00086 -0.00743 -0.00430
O28 -0.00048 -0.00224 0.00059
O29 0.00096 -0.00223 -0.00045
O30 0.00212 -0.01944 0.00103
O31 0.00391 -0.00563 0.00290
O32 -0.00297 -0.00857 0.00132
Mg1 0.00062 -0.00162 0.00111
Mg2 0.00783 0.00052 0.00725
Mg3 0.00224 0.00069 -0.00208
Mg4 0.00022 -0.00525 -0.00204

N1 moved by 0.00205 0.00145 0.01479; energy -32249.351461
Li1 0.00046 0.00096 0.00511
Li2 0.00188 -0.02189 0.00391
Li3 -0.00041 -0.00014 0.00354
Li4 0.01601 0.01435 0.01180
Li5 -0.00013 0.00038 0.00036
Li6 0.00017 -0.00074 0.00373
Li7 -0.00077 -0.00310 -0.00288
Li8 -0.01707 0.01528 0.00827
Li9 0.00013 -0.00117 0.00330
Li10 0.00067 0.00316 -0.00270
Li11 -0.00028 0.00105 0.00535
Li12 -0.00044 -0.00196 -0.00320
Li13 -0.00650 0.00027 0.01424
Li14 -0.00021 0.00092 0.00463
Li15 -0.00038 0.03162 0.00864
Li16 0.00190 -0.00942 -0.00290
N1 -0.24505 -0.18789 -1.07623
N2 -0.00220 0.00224 0.00639
N3 0.00496 0.00381 -0.00531
N4 -0.00292 0.00440 0.00858
N5 0.00334 0.00632 -0.00299
N6 0.00539 -0.00196 0.01973
N7 0.00229 -0.01702 -0.04433
N8 0.00619 -0.00377 0.01375
O1 0.06622 0.23030 0.44258
O2 0.00448 0.01085 -0.00865
O3 0.00093 -0.00616 -0.00645
O4 -0.00069 0.00029 -0.01089
O5 0.00125 -0.00016 -0.00597
O6 -0.00381 -0.00807 0.00217
O7 0.00091 0.00364 -0.00589
O8 0.13212 -0.06937 0.40567
O9 -0.00090 0.00161 0.00331
O10 -0.00436 0.00633 -0.00748
O11 0.00074 -0.00396 -0.00416
O12 -0.00059 0.00053 -0.00576
O13 0.00087 0.00017 -0.00350
O14 0.00058 -0.00413 0.00439
O15 0.00004 -0.00141 -0.00228
O16 -0.00225 -0.00036 0.00650
O17 0.00008 -0.00179 0.00136
O18 -0.00611 -0.00734 -0.00868
O19 -0.00467 0.00006 -0.00639
O20 0.00080 0.00016 -0.00685
O21 -0.00222 0.00229 -0.00762
O22 0.03802 0.00903 0.19371
O23 0.00041 0.00061 -0.00129
O24 -0.00194 -0.00321 0.00601
O25 0.00096 0.01259 0.02002
O26 0.00470 -0.01000 -0.00518
O27 0.00309 -0.00001 -0.01055
O28 0.00009 -0.00092 -0.00773
O29 -0.00406 0.00176 -0.00900
O30 -0.00376 0.00400 0.00771
O31 -0.00347 0.00313 -0.00511
O32 0.00321 -0.00248 0.01905
Mg1 0.00127 -0.00219 0.00875
Mg2 0.01156 -0.00105 0.01834
Mg3 -0.00030 0.00032 0.00884
Mg4 -0.00025 -0.00082 0.00024

N1 moved by -0.00205 -0.00145 -0.01479; energy -32249.351476
Li1 -0.00020 -0.00076 -0.00488
Li2 -0.00176 0.02249 -0.00397
Li3 0.00052 -0.00011 -0.00339
Li4 -0.01600 -0.01410 -0.01181
Li5 0.00002 -0.00014 -0.00047
Li6 0.00009 0.00114 -0.00371
Li7 0.00052 0.00268 0.00290
Li8 0.01640 -0.01519 -0.00773
Li9 -0.00031 0.00086 -0.00339
Li10 -0.00099 -0.00332 0.00260
Li11 0.00025 -0.00112 -0.00481
Li12 0.00085 0.00209 0.00267
Li13 0.00664 -0.00019 -0.01492
Li14 0.00054 -0.00095 -0.00438
Li15 -0.00001 -0.03216 -0.00887
Li16 -0.00176 0.00929 0.00280
N1 0.26143 0.13260 1.08003
N2 0.00133 -0.00045 -0.00630
N3 -0.00405 -0.00528 0.00526
N4 0.00297 -0.00361 -0.01129
N5 -0.00335 -0.00689 0.00582
N6 -0.00555 0.00154 -0.02039
N7 -0.00213 0.01701 0.04493
N8 -0.00485 0.00332 -0.01200
O1 -0.05995 -0.19400 -0.39937
O2 -0.00468 -0.00968 0.00783
O3 -0.00116 0.00636 0.00762
O4 0.00045 0.00072 0.01096
O5 -0.00170 -0.00057 0.00688
O6 0.00358 0.00768 -0.00169
O7 -0.00021 -0.00318 0.00521
O8 -0.15462 0.08847 -0.45269
O9 0.00092 -0.00041 -0.00260
O10 0.00448 -0.00572 0.00750
O11 -0.00080 0.00260 0.00348
O12 0.00076 -0.00174 0.00653
O13 -0.00123 -0.00092 0.00446
O14 -0.00093 0.00356 -0.00420
O15 0.00015 0.00167 0.00182
O16 0.00260 0.00102 -0.00753
O17 0.00021 0.00147 -0.00255
O18 0.00596 0.00800 0.00896
O19 0.00410 -0.00120 0.00578
O20 -0.00091 -0.00071 0.00674
O21 0.00182 -0.00246 0.00676
O22 -0.03772 -0.00818 -0.19358
O23 -0.00005 -0.00040 0.00114
O24 0.00237 0.00391 -0.00694
O25 -0.00144 -0.01325 -0.02074
O26 -0.00453 0.00909 0.00511
O27 -0.00264 0.00084 0.01138
O28 0.00015 0.00031 0.00743
O29 0.00433 -0.00211 0.00899
O30 0.00303 -0.00424 -0.00709
O31 0.00284 -0.00241 0.00475
O32 -0.00342 0.00292 -0.01904
Mg1 -0.00091 0.00175 -0.00873
Mg2 -0.01054 0.00057 -0.01910
Mg3 -0.00080 0.00023 -0.00802
Mg4 -0.00012 0.00127 -0.00017

N2 moved by 0.01500 0.00000 0.00000; energy -32249.355963
Li1 -0.00042 0.00014 0.00175
Li2 0.00035 -0.00008 -0.00119
Li3 -0.00468 -0.00181 -0.00518
Li4 -0.00377 -0.00044 0.00245
Li5 0.00005 0.00017 -0.00087
Li6 0.00262 0.00094 0.00238
Li7 -0.00045 -0.00056 -0.00151
Li8 -0.00007 -0.00183 -0.00161
Li9 -0.00586 -0.01049 0.00405
Li10 -0.00006 0.00035 -0.00122
Li11 -0.00018 0.00006 0.00046
Li12 0.00152 0.00599 -0.00654
Li13 0.00084 0.00074 -0.00201
Li14 0.00330 0.01053 -0.00258
Li15 -0.00017 0.00029 -0.00105
Li16 -0.00003 0.00025 0.00014
N1 -0.00128 0.00061 -0.00254
N2 -0.51217 -0.16817 0.19691
N3 0.00114 -0.00407 -0.00532
N4 0.01999 0.00113 -0.00103
N5 0.00178 -0.00167 -0.00336
N6 0.00085 0.00235 0.00227
N7 -0.00131 0.00052 -0.00208
N8 -0.00063 0.00879 0.00467
O1 0.00076 0.00109 0.00103
O2 -0.00052 0.00161 0.00414
O3 -0.00294 -0.00063 0.00004
O4 -0.00185 -0.00039 0.00082
O5 -0.00071 -0.00017 -0.00014
O6 0.00054 -0.00033 0.00197
O7 0.00056 -0.00085 -0.00098
O8 0.00052 -0.00023 0.00161
O9 -0.00159 0.00279 0.00446
O10 0.00030 0.00097 0.00190
O11 0.14727 -0.00431 -0.04224
O12 -0.00184 0.00234 0.00194
O13 0.17985 0.05517 -0.12184
O14 0.00011 0.00095 0.00028
O15 -0.00141 -0.00005 -0.00030
O16 -0.00050 0.00053 0.00228
O17 0.00161 0.00131 0.00376
O18 0.00066 -0.00073 0.00220
O19 0.00287 -0.00818 -0.00285
O20 0.00127 0.00224 -0.00207
O21 0.00030 -0.00366 -0.00266
O22 0.00049 -0.00096 0.00062
O23 0.16554 0.12036 -0.02992
O24 -0.00095 0.00014 0.00207
O25 -0.00015 0.00065 0.00133
O26 -0.00020 -0.00132 0.00156
O27 -0.00037 -0.00045 -0.00173
O28 0.00387 -0.00630 0.00404
O29 -0.00010 -0.00055 -0.00158
O30 -0.00013 -0.00068 0.00118
O31 0.00051 -0.00464 -0.00134
O32 0.00044 -0.00021 0.00177
Mg1 0.00591 -0.00016 -0.00439
Mg2 -0.00093 -0.00048 -0.00282
Mg3 -0.00015 0.00251 0.00103
Mg4 -0.00042 -0.00109 -0.00218

N2 moved by -0.01500 0.00000 0.00000; energy -32249.355963
Li1 0.00065 -0.00001 -0.00155
Li2 -0.00016 0.00038 0.00130
Li3 0.00468 0.00154 0.00524
Li4 0.00374 0.00040 -0.00256
Li5 -0.00016 0.00006 0.00077
Li6 -0.00237 -0.00046 -0.00234
Li7 0.00018 0.00015 0.00153
Li8 -0.00047 0.00160 0.00199
Li9 0.00581 0.01010 -0.00430
Li10 -0.00021 -0.00055 0.00104
Li11 0.00016 -0.00011 0.00006
Li12 -0.00121 -0.00590 0.00624
Li13 -0.00081 -0.00065 0.00148
Li14 -0.00291 -0.01043 0.00277
Li15 -0.00015 -0.00024 0.00085
Li16 0.00025 -0.00020 -0.00013
N1 0.00003 -0.00026 0.00094
N2 0.51402 0.16783 -0.20581
N3 -0.00029 0.00222 0.00524
N4 -0.01988 -0.00049 -0.00211
N5 -0.00188 0.00091 0.00625
N6 -0.00101 -0.00260 -0.00319
N7 0.00148 -0.00021 0.00303
N8 0.00187 -0.00915 -0.00305
O1 -0.00030 0.00010 -0.00048
O2 0.00033 -0.00036 -0.00490
O3 0.00263 0.00097 0.00131
O4 0.00151 0.00142 -0.00080
O5 0.00030 -0.00056 0.00115
O6 -0.00075 0.00009 -0.00154
O7 0.00016 0.00117 0.00039
O8 -0.00014 0.00044 -0.00082
O9 0.00170 -0.00143 -0.00374
O10 -0.00017 -0.00039 -0.00185
O11 -0.14823 0.00391 0.04224
O12 0.00195 -0.00358 -0.00119
O13 -0.18058 -0.06006 0.13261
O14 -0.00043 -0.00112 -0.00014
O15 0.00147 0.00033 -0.00011
O16 0.00085 0.00022 -0.00325
O17 -0.00141 -0.00155 -0.00505
O18 -0.00092 0.00132 -0.00200
O19 -0.00341 0.00703 0.00228
O20 -0.00133 -0.00280 0.00199
O21 -0.00069 0.00350 0.00192
O22 0.00005 0.00030 -0.00033
O23 -0.16664 -0.11462 0.02851
O24 0.00144 0.00059 -0.00303
O25 -0.00026 -0.00149 -0.00232
O26 0.00046 0.00028 -0.00167
O27 0.00081 0.00119 0.00265
O28 -0.00355 0.00567 -0.00427
O29 0.00038 0.00016 0.00162
O30 -0.00054 0.00029 -0.00061
O31 -0.00109 0.00531 0.00106
O32 -0.00074 0.00058 -0.00183
Mg1 -0.00536 -0.00033 0.00445
Mg2 0.00202 -0.00003 0.00208
Mg3 -0.00097 -0.00197 -0.00028
Mg4 0.00006 0.00150 0.00224

N2 moved by 0.00003 0.01500 0.00000; energy -32249.351314
Li1 -0.00186 0.00168 -0.00081
Li2 0.00028 0.00001 0.00028
Li3 -0.00335 -0.00319 -0.00285
Li4 0.01139 0.01274 0.01033
Li5 0.00134 -0.00005 0.00116
Li6 0.00855 0.00207 0.00682
Li7 -0.00042 -0.00060 0.00057
Li8 -0.01082 0.01033 0.00885
Li9 -0.01423 0.00721 0.03120
Li10 -0.00007 0.00037 0.00033
Li11 -0.00027 0.00075 0.00094
Li12 0.00235 0.01681 -0.02242
Li13 0.00035 0.00071 -0.00089
Li14 0.00469 0.00865 -0.00939
Li15 -0.00023 0.00025 0.00006
Li16 -0.00059 0.00122 -0.00371
N1 -0.00110 0.00305 0.00029
N2 -0.18000 -1.14255 -0.06568
N3 -0.00270 -0.01478 -0.00366
N4 0.00090 -0.04061 -0.01454
N5 -0.00135 -0.01423 0.00118
N6 -0.00242 0.02173 0.00430
N7 -0.00025 0.00613 0.00412
N8 -0.00846 0.03071 0.00369
O1 0.00015 -0.00132 -0.00120
O2 0.00017 0.00259 0.00156
O3 -0.00076 0.01305 0.01287
O4 -0.00098 -0.00118 0.00101
O5 -0.00313 0.00850 -0.00083
O6 -0.00026 0.00773 -0.00236
O7 0.00530 -0.01270 -0.00034
O8 0.00034 -0.00044 0.00021
O9 -0.00110 0.00857 0.00776
O10 -0.00014 0.00194 -0.00041
O11 -0.00663 0.31074 0.18039
O12 -0.00067 0.00477 -0.00121
O13 0.05215 0.22633 -0.09191
O14 0.00391 0.00585 -0.00298
O15 0.00386 0.01913 -0.00090
O16 -0.00008 0.00305 0.00131
O17 0.00088 0.00790 0.00420
O18 -0.00054 -0.00171 -0.00039
O19 0.00393 -0.01664 -0.00670
O20 -0.00079 -0.00103 -0.01395
O21 0.00416 -0.01089 0.00224
O22 0.00065 -0.00196 0.00039
O23 0.13110 0.56596 -0.03097
O24 0.00117 0.00251 -0.00009
O25 -0.00053 -0.00397 -0.00342
O26 0.00093 -0.00254 -0.00115
O27 -0.00341 -0.01087 -0.00552
O28 0.00142 -0.00414 0.00324
O29 0.00079 -0.00612 0.00185
O30 0.00035 -0.00420 0.00061
O31 0.00161 -0.01950 0.00133
O32 -0.00010 -0.00087 -0.00106
Mg1 0.00728 -0.00115 -0.00746
Mg2 -0.00004 0.00005 -0.00109
Mg3 -0.00004 0.00566 0.00230
Mg4 -0.00270 -0.00146 0.00252

N2 moved by -0.00003 -0.01500 0.00000; energy -32249.351538
Li1 0.00213 -0.00143 0.00108
Li2 -0.00009 0.00029 -0.00020
Li3 0.00339 0.00291 0.00286
Li4 -0.01167 -0.01267 -0.01056
Li5 -0.00144 0.00030 -0.00129
Li6 -0.00825 -0.00170 -0.00679
Li7 0.00015 0.00019 -0.00060
Li8 0.01055 -0.01047 -0.00855
Li9 0.01374 -0.00740 -0.03056
Li10 -0.00019 -0.00057 -0.00057
Li11 0.00022 -0.00079 -0.00036
Li12 -0.00187 -0.01628 0.02152
Li13 -0.00031 -0.00064 0.00032
Li14 -0.00443 -0.00874 0.00991
Li15 -0.00009 -0.00020 -0.00032
Li16 0.00074 -0.00125 0.00373
N1 -0.00018 -0.00269 -0.00199
N2 0.15857 1.09412 0.08818
N3 0.00359 0.01287 0.00343
N4 -0.00082 0.04114 0.01196
N5 0.00125 0.01338 0.00146
N6 0.00232 -0.02211 -0.00509
N7 0.00036 -0.00584 -0.00334
N8 0.00974 -0.03105 -0.00199
O1 0.00033 0.00252 0.00180
O2 -0.00034 -0.00134 -0.00227
O3 0.00054 -0.01280 -0.01168
O4 0.00068 0.00208 -0.00094
O5 0.00274 -0.00913 0.00160
O6 0.00006 -0.00795 0.00284
O7 -0.00472 0.01320 -0.00028
O8 0.00005 0.00064 0.00064
O9 0.00112 -0.00712 -0.00693
O10 0.00026 -0.00135 0.00054
O11 0.00767 -0.32873 -0.20493
O12 0.00086 -0.00587 0.00199
O13 -0.05615 -0.22867 0.09926
O14 -0.00425 -0.00601 0.00316
O15 -0.00365 -0.01873 0.00036
O16 0.00041 -0.00230 -0.00220
O17 -0.00060 -0.00804 -0.00525
O18 0.00030 0.00228 0.00069
O19 -0.00434 0.01530 0.00612
O20 0.00063 0.00053 0.01369
O21 -0.00452 0.01056 -0.00311
O22 -0.00009 0.00127 -0.00007
O23 -0.10766 -0.49774 0.02591
O24 -0.00069 -0.00177 -0.00079
O25 0.00014 0.00322 0.00257
O26 -0.00067 0.00150 0.00111
O27 0.00378 0.01161 0.00636
O28 -0.00117 0.00345 -0.00354
O29 -0.00052 0.00578 -0.00192
O30 -0.00101 0.00379 0.00002
O31 -0.00206 0.02034 -0.00166
O32 -0.00016 0.00122 0.00112
Mg1 -0.00676 0.00065 0.00723
Mg2 0.00113 -0.00060 0.00024
Mg3 -0.00104 -0.00505 -0.00142
Mg4 0.00232 0.00188 -0.00252

N2 moved by 0.00205 0.00145 0.01479; energy -32249.352167
Li1 0.00069 -0.00295 -0.00260
Li2 -0.00019 0.00087 0.00417
Li3 0.00540 -0.00026 0.01339
Li4 0.01569 0.01486 0.00866
Li5 -0.00040 0.00008 0.00390
Li6 0.00011 0.00352 -0.00196
Li7 0.00019 0.00049 0.00462
Li8 -0.01628 0.01360 0.01172
Li9 -0.00141 0.03094 0.00851
Li10 -0.00027 -0.00101 0.00332
Li11 0.00011 0.00031 0.00071
Li12 -0.00118 -0.00718 -0.00478
Li13 -0.00016 -0.00090 0.00373
Li14 -0.00134 -0.01889 0.00493
Li15 -0.00024 -0.00071 0.00297
Li16 0.00069 -0.00189 -0.00280
N1 0.00110 0.00154 0.00506
N2 0.11821 -0.18182 -1.03144
N3 -0.00494 -0.00610 0.01135
N4 0.00315 -0.01638 -0.04602
N5 -0.00487 -0.00177 0.02002
N6 -0.00297 0.00716 -0.00443
N7 0.00259 0.00459 0.00970
N8 -0.00412 0.00634 -0.00341
O1 -0.00038 -0.00255 -0.00333
O2 -0.00013 0.00003 -0.01020
O3 -0.00181 0.01297 0.02087
O4 0.00438 0.00613 -0.00707
O5 -0.00398 -0.00306 0.01938
O6 -0.00054 0.00293 -0.00476
O7 0.00395 -0.00792 0.00149
O8 -0.00072 0.00060 -0.00324
O9 0.00371 0.00196 -0.00437
O10 0.00043 -0.00008 -0.00687
O11 -0.01867 0.19612 0.39163
O12 0.00477 -0.00783 -0.00800
O13 -0.10348 -0.07361 0.41991
O14 0.00329 0.00334 -0.00481
O15 0.00321 0.00417 0.00728
O16 0.00212 0.00291 -0.00704
O17 -0.00231 -0.00028 -0.01043
O18 -0.00055 0.00100 -0.00597
O19 0.00134 -0.00137 0.00200
O20 -0.00403 -0.00940 -0.00590
O21 0.00253 -0.00177 0.00597
O22 0.00001 0.00000 -0.00093
O23 0.00695 0.03833 0.18589
O24 0.00395 0.00204 -0.00859
O25 -0.00120 -0.00635 -0.00702
O26 0.00016 -0.00023 -0.00589
O27 0.00018 -0.00136 0.00185
O28 -0.00403 0.00818 -0.00735
O29 0.00214 -0.00391 0.00626
O30 -0.00016 -0.00212 -0.00151
O31 -0.00062 -0.00433 0.00400
O32 -0.00156 0.00024 -0.00607
Mg1 -0.00928 -0.00082 0.01741
Mg2 0.00062 -0.00031 0.00597
Mg3 -0.00056 -0.00011 0.00075
Mg4 0.00067 0.00203 0.00937

N2 moved by -0.00205 -0.00145 -0.01479; energy -32249.352119
Li1 -0.00039 0.00315 0.00277
Li2 0.00036 -0.00058 -0.00408
Li3 -0.00517 -0.00001 -0.01307
Li4 -0.01621 -0.01521 -0.00882
Li5 0.00031 0.00017 -0.00404
Li6 0.00016 -0.00311 0.00187
Li7 -0.00044 -0.00093 -0.00465
Li8 0.01599 -0.01393 -0.01128
Li9 0.00106 -0.03077 -0.00873
Li10 0.00001 0.00084 -0.00354
Li11 -0.00014 -0.00034 -0.00020
Li12 0.00160 0.00746 0.00450
Li13 0.00017 0.00094 -0.00428
Li14 0.00155 0.01862 -0.00460
Li15 -0.00008 0.00077 -0.00322
Li16 -0.00051 0.00193 0.00295
N1 -0.00234 -0.00120 -0.00666
N2 -0.10656 0.23310 1.03411
N3 0.00588 0.00442 -0.01150
N4 -0.00307 0.01741 0.04346
N5 0.00484 0.00120 -0.01752
N6 0.00284 -0.00758 0.00348
N7 -0.00246 -0.00436 -0.00889
N8 0.00541 -0.00697 0.00501
O1 0.00087 0.00376 0.00388
O2 0.00000 0.00121 0.00940
O3 0.00154 -0.01281 -0.01979
O4 -0.00467 -0.00517 0.00724
O5 0.00354 0.00229 -0.01848
O6 0.00038 -0.00330 0.00534
O7 -0.00330 0.00839 -0.00211
O8 0.00110 -0.00038 0.00404
O9 -0.00371 -0.00067 0.00506
O10 -0.00034 0.00068 0.00700
O11 0.02642 -0.23132 -0.43215
O12 -0.00455 0.00659 0.00885
O13 0.08355 0.05847 -0.38153
O14 -0.00373 -0.00359 0.00501
O15 -0.00310 -0.00405 -0.00776
O16 -0.00177 -0.00220 0.00610
O17 0.00262 -0.00004 0.00931
O18 0.00028 -0.00043 0.00626
O19 -0.00185 0.00029 -0.00261
O20 0.00383 0.00867 0.00578
O21 -0.00291 0.00164 -0.00671
O22 0.00053 -0.00067 0.00121
O23 -0.00693 -0.03926 -0.18610
O24 -0.00354 -0.00136 0.00773
O25 0.00081 0.00563 0.00616
O26 0.00012 -0.00082 0.00586
O27 0.00027 0.00220 -0.00095
O28 0.00423 -0.00867 0.00708
O29 -0.00188 0.00354 -0.00621
O30 -0.00052 0.00176 0.00211
O31 0.00010 0.00533 -0.00433
O32 0.00128 0.00014 0.00606
Mg1 0.00962 0.00029 -0.01759
Mg2 0.00051 -0.00025 -0.00680
Mg3 -0.00054 0.00067 -0.00001
Mg4 -0.00107 -0.00155 -0.00938

N4 moved by 0.01500 0.00000 0.00000; energy -32249.356002
Li1 0.00323 0.01038 -0.00168
Li2 -0.00022 -0.00032 -0.00159
Li3 0.00249 -0.00016 -0.00170
Li4 -0.00013 -0.00167 -0.00181
Li5 0.00004 -0.00050 -0.00121
Li6 -0.00522 -0.00948 0.00430
Li7 0.00016 -0.00050 -0.00131
Li8 -0.00381 -0.00076 0.00217
Li9 0.00273 0.00078 0.00284
Li10 -0.00007 0.00023 -0.00112
Li11 0.00020 0.00139 0.00060
Li12 0.00013 0.00035 -0.00029
Li13 -0.00118 -0.00007 -0.00172
Li14 -0.00073 -0.00001 0.00219
Li15 -0.00013 0.00054 -0.00141
Li16 0.00133 0.00609 -0.00678
N1 -0.00207 0.00070 -0.00359
N2 0.01956 0.00166 0.00015
N3 0.00224 -0.00221 -0.00503
N4 -0.50756 -0.17767 0.18267
N5 0.00076 -0.00390 -0.00423
N6 -0.00087 0.00882 0.00373
N7 -0.00077 0.00058 -0.00168
N8 0.00152 0.00264 0.00378
O1 0.00033 0.00160 0.00215
O2 0.00044 0.00165 0.00159
O3 0.14501 0.00041 -0.03624
O4 0.00448 -0.00623 0.00633
O5 0.17913 0.05489 -0.11350
O6 0.00022 0.00097 0.00044
O7 0.00102 -0.00459 -0.00144
O8 0.00100 -0.00040 0.00237
O9 0.00153 0.00215 0.00490
O10 -0.00065 0.00099 0.00467
O11 -0.00272 -0.00141 -0.00080
O12 0.00272 0.00310 -0.00100
O13 -0.00021 -0.00024 -0.00001
O14 0.00046 -0.00022 0.00191
O15 0.16736 0.12695 -0.03055
O16 -0.00123 0.00005 0.00215
O17 -0.00156 0.00232 0.00383
O18 -0.00075 -0.00079 0.00181
O19 -0.00089 -0.00165 -0.00261
O20 -0.00118 0.00204 0.00050
O21 -0.00058 -0.00054 -0.00202
O22 0.00049 -0.00095 0.00113
O23 -0.00184 -0.00002 -0.00013
O24 -0.00030 0.00058 0.00250
O25 0.00039 0.00026 0.00052
O26 0.00075 -0.00140 0.00201
O27 0.00343 -0.00745 -0.00213
O28 -0.00120 -0.00156 0.00034
O29 0.00080 -0.00371 -0.00256
O30 -0.00007 -0.00091 0.00087
O31 0.00002 -0.00077 -0.00093
O32 0.00012 -0.00019 0.00146
Mg1 -0.00951 -0.00393 -0.01022
Mg2 0.00274 0.00096 -0.00399
Mg3 -0.00082 0.00080 0.00120
Mg4 -0.00052 0.00033 -0.00181

N4 moved by -0.01500 0.00000 0.00000; energy -32249.355989
Li1 -0.00289 -0.01005 0.00184
Li2 0.00039 0.00061 0.00172
Li3 -0.00230 -0.00010 0.00186
Li4 -0.00021 0.00158 0.00172
Li5 -0.00016 0.00072 0.00110
Li6 0.00559 0.00980 -0.00443
Li7 -0.00041 0.00009 0.00132
Li8 0.00358 0.00059 -0.00179
Li9 -0.00291 -0.00100 -0.00291
Li10 -0.00019 -0.00042 0.00094
Li11 -0.00024 -0.00146 -0.00008
Li12 0.00031 -0.00017 -0.00019
Li13 0.00124 0.00014 0.00123
Li14 0.00104 -0.00009 -0.00198
Li15 -0.00018 -0.00050 0.00122
Li16 -0.00123 -0.00614 0.00697
N1 0.00085 -0.00033 0.00207
N2 -0.02031 0.00001 -0.00047
N3 -0.00142 0.00040 0.00508
N4 0.51005 0.17571 -0.19420
N5 -0.00083 0.00310 0.00700
N6 0.00072 -0.00912 -0.00460
N7 0.00091 -0.00029 0.00256
N8 -0.00028 -0.00295 -0.00221
O1 0.00013 -0.00049 -0.00170
O2 -0.00061 -0.00042 -0.00245
O3 -0.14593 0.00078 0.03820
O4 -0.00465 0.00717 -0.00626
O5 -0.17984 -0.05955 0.12398
O6 -0.00037 -0.00120 0.00001
O7 -0.00038 0.00495 0.00084
O8 -0.00065 0.00061 -0.00162
O9 -0.00152 -0.00081 -0.00430
O10 0.00077 -0.00043 -0.00454
O11 0.00259 0.00018 0.00029
O12 -0.00248 -0.00428 0.00181
O13 -0.00010 -0.00051 0.00109
O14 -0.00084 0.00005 -0.00179
O15 -0.16859 -0.12080 0.02881
O16 0.00164 0.00070 -0.00318
O17 0.00185 -0.00256 -0.00501
O18 0.00050 0.00140 -0.00160
O19 0.00046 0.00044 0.00208
O20 0.00102 -0.00264 -0.00062
O21 0.00022 0.00030 0.00126
O22 0.00006 0.00026 -0.00088
O23 0.00206 0.00024 0.00004
O24 0.00074 0.00016 -0.00343
O25 -0.00079 -0.00102 -0.00142
O26 -0.00050 0.00038 -0.00213
O27 -0.00311 0.00825 0.00302
O28 0.00139 0.00099 -0.00062
O29 -0.00053 0.00339 0.00262
O30 -0.00061 0.00055 -0.00027
O31 -0.00052 0.00140 0.00066
O32 -0.00039 0.00056 -0.00147
Mg1 0.00964 0.00347 0.01010
Mg2 -0.00168 -0.00145 0.00324
Mg3 -0.00025 -0.00024 -0.00044
Mg4 0.00018 0.00010 0.00189

N4 moved by 0.00003 0.01500 0.00000; energy -32249.351260
Li1 0.00493 0.01014 -0.01061
Li2 -0.00024 -0.00026 0.00073
Li3 0.00338 -0.00060 -0.00351
Li4 -0.01059 0.01079 0.00859
Li5 -0.00127 -0.00060 0.00129
Li6 -0.01327 0.00518 0.03019
Li7 0.00016 -0.00038 0.00030
Li8 0.01103 0.01283 0.01039
Li9 0.00918 0.00181 0.00712
Li10 -0.00013 0.00014 0.00008
Li11 0.00021 0.00266 0.00134
Li12 -0.00035 0.00110 -0.00404
Li13 -0.00046 0.00015 -0.00068
Li14 -0.00158 0.00149 -0.00058
Li15 -0.00016 0.00049 0.00029
Li16 0.00208 0.01632 -0.02217
N1 -0.00106 0.00596 0.00269
N2 0.00043 -0.04008 -0.01309
N3 -0.00088 -0.01476 -0.00008
N4 -0.18865 -1.14911 -0.06828
N5 -0.00352 -0.01421 -0.00162
N6 -0.00856 0.03080 0.00220
N7 -0.00038 0.00304 0.00146
N8 -0.00200 0.02150 0.00579
O1 -0.00008 -0.00298 -0.00262
O2 -0.00063 0.00298 -0.00131
O3 -0.00391 0.31253 0.18085
O4 0.00118 -0.00294 0.00429
O5 0.05459 0.22348 -0.08463
O6 0.00407 0.00575 -0.00296
O7 0.00190 -0.01975 0.00132
O8 0.00024 -0.00094 -0.00055
O9 0.00077 0.00857 0.00495
O10 0.00034 0.00177 0.00214
O11 -0.00070 0.01188 0.01194
O12 -0.00050 0.00190 -0.01381
O13 -0.00206 0.00846 -0.00075
O14 -0.00050 0.00782 -0.00264
O15 0.13826 0.57605 -0.03370
O16 0.00121 0.00253 -0.00030
O17 -0.00079 0.00793 0.00646
O18 -0.00001 -0.00162 -0.00059
O19 -0.00370 -0.01170 -0.00632
O20 -0.00004 0.00299 -0.00273
O21 0.00050 -0.00618 0.00140
O22 0.00100 -0.00427 0.00047
O23 0.00243 0.01946 -0.00077
O24 0.00012 0.00306 0.00110
O25 -0.00030 -0.00228 -0.00189
O26 -0.00034 -0.00232 -0.00074
O27 0.00449 -0.01598 -0.00595
O28 -0.00053 -0.00224 0.00055
O29 0.00452 -0.01090 0.00250
O30 0.00002 -0.00180 0.00059
O31 0.00477 -0.01233 -0.00034
O32 0.00001 -0.00037 -0.00016
Mg1 -0.00703 -0.00647 -0.00656
Mg2 0.00142 0.00099 -0.00152
Mg3 -0.00100 0.00230 0.00202
Mg4 0.00195 0.00017 0.00246

N4 moved by -0.00003 -0.01500 0.00000; energy -32249.351499
Li1 -0.00474 -0.01001 0.01113
Li2 0.00041 0.00057 -0.00065
Li3 -0.00320 0.00033 0.00353
Li4 0.01053 -0.01080 -0.00878
Li5 0.00115 0.00084 -0.00142
Li6 0.01324 -0.00470 -0.02946
Li7 -0.00041 -0.00003 -0.00034
Li8 -0.01152 -0.01290 -0.01015
Li9 -0.00931 -0.00216 -0.00719
Li10 -0.00013 -0.00033 -0.00033
Li11 -0.00023 -0.00268 -0.00076
Li12 0.00072 -0.00100 0.00358
Li13 0.00048 -0.00010 0.00011
Li14 0.00189 -0.00148 0.00088
Li15 -0.00015 -0.00045 -0.00055
Li16 -0.00182 -0.01592 0.02172
N1 -0.00023 -0.00560 -0.00440
N2 -0.00126 0.04168 0.01338
N3 0.00170 0.01285 -0.00013
N4 0.16734 1.09984 0.08896
N5 0.00349 0.01334 0.00424
N6 0.00845 -0.03104 -0.00298
N7 0.00049 -0.00273 -0.00068
N8 0.00330 -0.02192 -0.00409
O1 0.00056 0.00417 0.00322
O2 0.00046 -0.00173 0.00054
O3 0.00446 -0.32961 -0.20397
O4 -0.00143 0.00385 -0.00422
O5 -0.05846 -0.22579 0.09165
O6 -0.00424 -0.00598 0.00344
O7 -0.00114 0.02027 -0.00196
O8 0.00016 0.00113 0.00142
O9 -0.00067 -0.00713 -0.00410
O10 -0.00022 -0.00119 -0.00194
O11 0.00066 -0.01323 -0.01264
O12 0.00064 -0.00300 0.01446
O13 0.00178 -0.00912 0.00156
O14 0.00013 -0.00797 0.00280
O15 -0.11406 -0.50730 0.02809
O16 -0.00082 -0.00178 -0.00064
O17 0.00099 -0.00805 -0.00751
O18 -0.00024 0.00219 0.00088
O19 0.00319 0.01049 0.00570
O20 -0.00005 -0.00347 0.00259
O21 -0.00089 0.00599 -0.00227
O22 -0.00045 0.00356 -0.00015
O23 -0.00207 -0.01913 0.00054
O24 0.00030 -0.00233 -0.00194
O25 -0.00008 0.00153 0.00104
O26 0.00061 0.00127 0.00071
O27 -0.00403 0.01658 0.00682
O28 0.00076 0.00153 -0.00084
O29 -0.00421 0.01041 -0.00258
O30 -0.00069 0.00142 0.00004
O31 -0.00540 0.01313 0.00003
O32 -0.00027 0.00072 0.00022
Mg1 0.00725 0.00595 0.00631
Mg2 -0.00030 -0.00150 0.00065
Mg3 -0.00012 -0.00172 -0.00113
Mg4 -0.00231 0.00028 -0.00245

N4 moved by 0.00205 0.00145 0.01479; energy -32249.352181
Li1 -0.00105 -0.01926 0.00299
Li2 0.00041 0.00098 0.00476
Li3 -0.00436 -0.00037 0.00856
Li4 -0.01589 0.01385 0.01125
Li5 -0.00016 0.00101 0.00476
Li6 -0.00131 0.02949 0.00956
Li7 -0.00046 0.00055 0.00408
Li8 0.01516 0.01467 0.00909
Li9 -0.00006 0.00324 -0.00224
Li10 -0.00031 -0.00093 0.00294
Li11 0.00002 -0.00017 0.00063
Li12 0.00091 -0.00192 -0.00298
Li13 0.00049 -0.00001 0.00296
Li14 0.00065 -0.00271 -0.00257
Li15 -0.00023 -0.00091 0.00346
Li16 -0.00145 -0.00741 -0.00431
N1 0.00172 0.00416 0.00838
N2 0.00290 -0.01586 -0.04463
N3 -0.00416 -0.00246 0.01858
N4 0.10571 -0.18594 -1.02602
N5 -0.00576 -0.00502 0.01325
N6 -0.00524 0.00683 -0.00500
N7 0.00203 0.00156 0.00649
N8 -0.00230 0.00688 -0.00282
O1 -0.00076 -0.00514 -0.00623
O2 -0.00063 0.00017 -0.00748
O3 -0.01501 0.19788 0.39143
O4 -0.00473 0.00956 -0.00980
O5 -0.09915 -0.06606 0.41120
O6 0.00343 0.00323 -0.00466
O7 -0.00022 -0.00519 0.00379
O8 -0.00172 0.00030 -0.00553
O9 -0.00249 0.00063 -0.00951
O10 0.00070 0.00002 -0.00953
O11 -0.00229 0.01196 0.01988
O12 -0.00621 -0.01052 -0.00843
O13 -0.00495 -0.00314 0.01946
O14 -0.00075 0.00279 -0.00492
O15 0.00789 0.03720 0.18592
O16 0.00450 0.00225 -0.00861
O17 0.00403 0.00087 -0.00571
O18 -0.00024 0.00117 -0.00547
O19 -0.00031 -0.00233 0.00109
O20 0.00379 -0.00715 -0.00607
O21 0.00226 -0.00386 0.00552
O22 0.00053 -0.00214 -0.00177
O23 0.00328 0.00411 0.00754
O24 0.00172 0.00274 -0.00719
O25 -0.00090 -0.00363 -0.00414
O26 0.00009 -0.00040 -0.00639
O27 0.00211 -0.00064 0.00253
O28 0.00333 0.00564 -0.00539
O29 0.00258 -0.00184 0.00674
O30 -0.00068 0.00029 -0.00078
O31 0.00328 -0.00756 0.00156
O32 -0.00071 0.00066 -0.00379
Mg1 0.01170 -0.00099 0.02740
Mg2 -0.00045 -0.00189 0.00747
Mg3 -0.00052 0.00061 0.00073
Mg4 0.00023 0.00018 0.00795

N4 moved by -0.00205 -0.00145 -0.01479; energy -32249.352178
Li1 0.00122 0.01923 -0.00268
Li2 -0.00021 -0.00070 -0.00468
Li3 0.00448 0.00009 -0.00853
Li4 0.01582 -0.01404 -0.01129
Li5 0.00003 -0.00074 -0.00490
Li6 0.00140 -0.02862 -0.00962
Li7 0.00019 -0.00098 -0.00410
Li8 -0.01587 -0.01514 -0.00878
Li9 -0.00011 -0.00354 0.00203
Li10 0.00004 0.00075 -0.00316
Li11 -0.00006 0.00013 -0.00012
Li12 -0.00051 0.00209 0.00265
Li13 -0.00043 0.00006 -0.00350
Li14 -0.00031 0.00268 0.00275
Li15 -0.00009 0.00097 -0.00370
Li16 0.00165 0.00756 0.00451
N1 -0.00297 -0.00385 -0.01003
N2 -0.00377 0.01795 0.04491
N3 0.00505 0.00084 -0.01893
N4 -0.09300 0.23583 1.02537
N5 0.00578 0.00438 -0.01056
N6 0.00513 -0.00740 0.00411
N7 -0.00188 -0.00128 -0.00561
N8 0.00357 -0.00736 0.00435
O1 0.00124 0.00636 0.00680
O2 0.00043 0.00107 0.00671
O3 0.02189 -0.23159 -0.42948
O4 0.00441 -0.00842 0.00983
O5 0.07966 0.05152 -0.37326
O6 -0.00370 -0.00354 0.00517
O7 0.00091 0.00587 -0.00444
O8 0.00208 -0.00008 0.00632
O9 0.00261 0.00063 0.01027
O10 -0.00056 0.00058 0.00963
O11 0.00221 -0.01339 -0.02069
O12 0.00625 0.00913 0.00916
O13 0.00461 0.00234 -0.01851
O14 0.00041 -0.00310 0.00519
O15 -0.00809 -0.03823 -0.18641
O16 -0.00418 -0.00155 0.00769
O17 -0.00385 -0.00117 0.00452
O18 0.00002 -0.00060 0.00577
O19 -0.00011 0.00123 -0.00164
O20 -0.00388 0.00656 0.00604
O21 -0.00264 0.00365 -0.00627
O22 0.00000 0.00148 0.00205
O23 -0.00299 -0.00405 -0.00772
O24 -0.00127 -0.00205 0.00631
O25 0.00052 0.00288 0.00323
O26 0.00015 -0.00065 0.00635
O27 -0.00175 0.00152 -0.00168
O28 -0.00310 -0.00629 0.00521
O29 -0.00231 0.00155 -0.00667
O30 0.00000 -0.00067 0.00137
O31 -0.00384 0.00833 -0.00185
O32 0.00043 -0.00028 0.00379
Mg1 -0.01110 0.00047 -0.02703
Mg2 0.00151 0.00132 -0.00830
Mg3 -0.00057 -0.00004 0.00001
Mg4 -0.00055 0.00028 -0.00797

N6 moved by 0.01500 0.00000 0.00000; energy -32249.356032
Li1 -0.00534 0.01002 -0.00428
Li2 0.00003 -0.00018 0.00123
Li3 0.00033 -0.00136 -0.00025
Li4 -0.00025 -0.00029 -0.00004
Li5 0.00110 -0.00050 0.00178
Li6 0.00325 -0.00952 0.00204
Li7 0.00000 -0.00067 0.00120
Li8 0.00121 -0.00597 0.00664
Li9 -0.00077 -0.00017 -0.00212
Li10 -0.00045 0.00027 0.00136
Li11 0.00226 0.00002 0.00205
Li12 0.00053 0.00182 0.00165
Li13 -0.00028 -0.00009 0.00067
Li14 0.00243 -0.00074 -0.00259
Li15 0.00014 0.00028 0.00141
Li16 -0.00393 0.00070 -0.00201
N1 0.00134 0.00125 0.00443
N2 0.00050 -0.00146 -0.00281
N3 -0.00097 -0.00118 0.00278
N4 -0.00076 -0.00814 -0.00569
N5 -0.00087 -0.00080 0.00353
N6 -0.50436 0.15993 -0.19609
N7 0.00098 0.00349 0.00600
N8 0.02051 -0.00118 0.00018
O1 0.00180 -0.00080 -0.00440
O2 0.00087 0.00163 -0.00253
O3 0.00303 0.00783 0.00318
O4 -0.00116 -0.00185 -0.00055
O5 0.00026 0.00290 0.00307
O6 0.00015 0.00057 -0.00037
O7 0.16410 -0.11158 0.02917
O8 -0.00141 0.00045 -0.00237
O9 0.00006 -0.00050 -0.00165
O10 -0.00042 0.00103 -0.00168
O11 -0.00058 0.00008 0.00191
O12 -0.00096 0.00055 -0.00009
O13 -0.00058 -0.00006 0.00214
O14 0.00002 0.00032 -0.00087
O15 0.00087 0.00458 0.00105
O16 0.00089 0.00076 -0.00233
O17 0.00074 -0.00079 -0.00164
O18 -0.00078 -0.00083 -0.00429
O19 -0.00294 0.00031 0.00042
O20 0.00527 0.00596 -0.00611
O21 -0.00008 -0.00023 0.00027
O22 0.00079 -0.00005 -0.00163
O23 0.00031 0.00089 0.00070
O24 0.00058 0.00076 -0.00201
O25 -0.00200 -0.00268 -0.00472
O26 0.00091 -0.00145 -0.00220
O27 0.14672 0.00486 0.04138
O28 0.00243 -0.00417 0.00085
O29 0.17834 -0.05779 0.12251
O30 -0.00005 -0.00124 -0.00003
O31 -0.00180 0.00056 -0.00002
O32 -0.00056 0.00004 -0.00295
Mg1 -0.00018 -0.00070 -0.00074
Mg2 0.00101 0.00085 0.00202
Mg3 -0.00991 0.00383 0.01063
Mg4 -0.00237 0.00044 0.00285

N6 moved by -0.01500 0.00000 0.00000; energy -32249.356047
Li1 0.00548 -0.00993 0.00435
Li2 0.00014 0.00047 -0.00109
Li3 -0.00021 0.00110 0.00036
Li4 0.00003 0.00030 -0.00005
Li5 -0.00119 0.00079 -0.00190
Li6 -0.00307 0.01008 -0.00208
Li7 -0.00025 0.00025 -0.00118
Li8 -0.00152 0.00574 -0.00608
Li9 0.00061 -0.00019 0.00199
Li10 0.00019 -0.00045 -0.00156
Li11 -0.00238 -0.00008 -0.00149
Li12 0.00002 -0.00174 -0.00213
Li13 0.00029 0.00012 -0.00117
Li14 -0.00211 0.00077 0.00285
Li15 -0.00047 -0.00023 -0.00162
Li16 0.00395 -0.00069 0.00201
N1 -0.00253 -0.00093 -0.00590
N2 -0.00136 0.00328 0.00286
N3 0.00182 -0.00058 -0.00278
N4 0.00083 0.00886 0.00292
N5 0.00081 0.00007 -0.00075
N6 0.50166 -0.16227 0.18671
N7 -0.00082 -0.00327 -0.00511
N8 -0.01939 0.00075 0.00101
O1 -0.00127 0.00199 0.00487
O2 -0.00103 -0.00040 0.00166
O3 -0.00320 -0.00754 -0.00199
O4 0.00093 0.00285 0.00059
O5 -0.00069 -0.00358 -0.00212
O6 -0.00034 -0.00082 0.00083
O7 -0.16189 0.11705 -0.03099
O8 0.00174 -0.00022 0.00311
O9 0.00002 0.00177 0.00223
O10 0.00053 -0.00046 0.00172
O11 0.00048 -0.00145 -0.00257
O12 0.00120 -0.00176 0.00088
O13 0.00021 -0.00070 -0.00114
O14 -0.00040 -0.00055 0.00099
O15 -0.00064 -0.00432 -0.00152
O16 -0.00052 -0.00003 0.00132
O17 -0.00049 0.00054 0.00043
O18 0.00052 0.00144 0.00460
O19 0.00255 -0.00139 -0.00081
O20 -0.00547 -0.00663 0.00604
O21 -0.00033 -0.00001 -0.00093
O22 -0.00023 -0.00059 0.00188
O23 0.00001 -0.00072 -0.00083
O24 -0.00013 -0.00005 0.00110
O25 0.00156 0.00193 0.00385
O26 -0.00064 0.00041 0.00209
O27 -0.14551 -0.00316 -0.03979
O28 -0.00226 0.00362 -0.00112
O29 -0.17793 0.05364 -0.11314
O30 -0.00067 0.00091 0.00062
O31 0.00141 0.00011 -0.00020
O32 0.00029 0.00035 0.00292
Mg1 0.00052 0.00024 0.00069
Mg2 0.00013 -0.00146 -0.00276
Mg3 0.00906 -0.00330 -0.00995
Mg4 0.00196 0.00006 -0.00277

N6 moved by 0.00003 0.01500 0.00000; energy -32249.351246
Li1 0.01415 0.00736 0.03132
Li2 0.00014 0.00037 0.00033
Li3 -0.00019 0.00251 0.00107
Li4 0.00055 0.00118 -0.00382
Li5 -0.00045 0.00074 -0.00067
Li6 -0.00419 0.00877 -0.00964
Li7 -0.00018 0.00033 0.00028
Li8 -0.00220 0.01651 -0.02174
Li9 0.00182 0.00148 -0.00088
Li10 0.00020 -0.00048 0.00028
Li11 -0.00324 -0.00057 -0.00323
Li12 0.01084 0.01082 0.00845
Li13 -0.00123 0.00001 0.00099
Li14 -0.00802 0.00162 0.00690
Li15 -0.00043 -0.00014 0.00041
Li16 -0.01146 0.01283 0.01045
N1 0.00034 -0.01340 -0.00143
N2 0.00202 0.02276 0.00506
N3 0.00082 0.00509 0.00381
N4 0.00897 0.03126 0.00160
N5 0.00042 0.00253 0.00244
N6 0.17092 -1.15108 -0.06796
N7 0.00345 -0.01428 -0.00258
N8 0.00003 -0.04155 -0.01222
O1 -0.00053 0.00861 0.00536
O2 0.00015 -0.00118 -0.00082
O3 -0.00432 -0.01615 -0.00603
O4 -0.00037 0.00369 -0.00281
O5 -0.00466 -0.01084 0.00292
O6 -0.00043 -0.00175 0.00053
O7 -0.12788 0.57188 -0.03594
O8 -0.00053 0.00209 0.00114
O9 0.00035 -0.00300 -0.00278
O10 -0.00048 -0.00156 -0.00093
O11 0.00357 -0.01189 -0.00641
O12 0.00064 -0.00248 0.00110
O13 -0.00073 -0.00638 0.00228
O14 -0.00094 -0.00415 0.00031
O15 -0.00174 -0.01968 0.00135
O16 0.00028 -0.00067 -0.00163
O17 0.00022 -0.00205 -0.00204
O18 -0.00087 0.00263 0.00190
O19 0.00049 0.01217 0.01201
O20 -0.00171 -0.00361 0.00424
O21 0.00159 0.00899 -0.00176
O22 0.00060 0.00743 -0.00237
O23 -0.00480 -0.01270 -0.00027
O24 -0.00003 -0.00018 -0.00058
O25 0.00095 0.00765 0.00668
O26 0.00046 0.00145 -0.00053
O27 0.00869 0.31673 0.18312
O28 -0.00031 0.00242 -0.01408
O29 -0.05265 0.22441 -0.08746
O30 -0.00460 0.00599 -0.00290
O31 -0.00385 0.01968 -0.00078
O32 -0.00018 0.00306 0.00133
Mg1 0.00062 0.00178 0.00150
Mg2 0.00290 -0.00161 0.00209
Mg3 0.00650 -0.00595 -0.00620
Mg4 0.00053 0.00049 -0.00076

N6 moved by -0.00003 -0.01500 0.00000; energy -32249.351501
Li1 -0.01357 -0.00706 -0.03035
Li2 0.00004 -0.00008 -0.00026
Li3 0.00029 -0.00273 -0.00090
Li4 -0.00070 -0.00124 0.00374
Li5 0.00033 -0.00048 0.00050
Li6 0.00452 -0.00839 0.00994
Li7 -0.00009 -0.00074 -0.00032
Li8 0.00172 -0.01629 0.02169
Li9 -0.00200 -0.00172 0.00084
Li10 -0.00046 0.00029 -0.00052
Li11 0.00313 0.00050 0.00366
Li12 -0.01057 -0.01066 -0.00902
Li13 0.00126 0.00005 -0.00153
Li14 0.00829 -0.00172 -0.00663
Li15 0.00011 0.00020 -0.00066
Li16 0.01174 -0.01272 -0.01058
N1 -0.00155 0.01364 -0.00031
N2 -0.00294 -0.02106 -0.00489
N3 0.00009 -0.00687 -0.00400
N4 -0.00897 -0.03052 -0.00425
N5 -0.00044 -0.00324 0.00023
N6 -0.15062 1.10072 0.09131
N7 -0.00332 0.01443 0.00331
N8 0.00119 0.04100 0.01402
O1 0.00096 -0.00732 -0.00465
O2 -0.00033 0.00238 0.00004
O3 0.00402 0.01624 0.00720
O4 0.00008 -0.00257 0.00282
O5 0.00419 0.01002 -0.00210
O6 0.00022 0.00147 -0.00003
O7 0.10596 -0.50284 0.02964
O8 0.00087 -0.00186 -0.00032
O9 -0.00029 0.00436 0.00351
O10 0.00060 0.00212 0.00104
O11 -0.00361 0.01052 0.00567
O12 -0.00046 0.00114 -0.00031
O13 0.00040 0.00567 -0.00140
O14 0.00056 0.00390 -0.00012
O15 0.00184 0.02012 -0.00187
O16 0.00005 0.00138 0.00075
O17 0.00002 0.00182 0.00089
O18 0.00062 -0.00201 -0.00153
O19 -0.00098 -0.01336 -0.01258
O20 0.00156 0.00292 -0.00432
O21 -0.00204 -0.00912 0.00082
O22 -0.00006 -0.00805 0.00267
O23 0.00526 0.01304 0.00008
O24 0.00046 0.00088 -0.00026
O25 -0.00130 -0.00830 -0.00743
O26 -0.00020 -0.00246 0.00051
O27 -0.00950 -0.33348 -0.20673
O28 0.00058 -0.00290 0.01367
O29 0.05624 -0.22635 0.09350
O30 0.00391 -0.00632 0.00352
O31 0.00329 -0.01888 0.00042
O32 -0.00008 -0.00268 -0.00127
Mg1 -0.00023 -0.00222 -0.00142
Mg2 -0.00179 0.00102 -0.00289
Mg3 -0.00745 0.00644 0.00675
Mg4 -0.00086 -0.00003 0.00071

N6 moved by 0.00205 0.00145 0.01479; energy -32249.351417
Li1 0.00019 0.03367 0.00722
Li2 0.00009 -0.00081 0.00381
Li3 0.00018 -0.00057 0.00029
Li4 -0.00079 -0.00203 -0.00275
Li5 0.00099 -0.00092 0.00453
Li6 0.00237 -0.02142 0.00495
Li7 0.00012 -0.00115 0.00351
Li8 0.00155 -0.00878 -0.00237
Li9 -0.00072 -0.00296 -0.00351
Li10 -0.00052 0.00077 0.00447
Li11 0.00500 -0.00013 0.00932
Li12 0.01606 0.01420 0.01156
Li13 -0.00053 -0.00009 0.00395
Li14 0.00061 0.00301 -0.00270
Li15 0.00025 0.00076 0.00489
Li16 -0.01657 0.01503 0.00839
N1 0.00458 -0.00112 0.01915
N2 0.00260 0.00723 -0.00468
N3 -0.00224 0.00330 0.00997
N4 0.00488 0.00459 -0.00708
N5 -0.00219 0.00091 0.00801
N6 -0.25104 -0.13751 -1.08792
N7 0.00596 -0.00365 0.01374
N8 0.00284 -0.01712 -0.04368
O1 0.00315 0.00023 -0.01075
O2 0.00058 0.00166 -0.00700
O3 -0.00094 0.00147 0.00346
O4 -0.00379 -0.00718 -0.00615
O5 -0.00262 -0.00105 0.00780
O6 0.00029 0.00052 -0.00105
O7 0.03893 0.00249 0.19432
O8 -0.00468 0.00204 -0.00840
O9 0.00090 -0.00540 -0.00669
O10 -0.00011 0.00070 -0.00630
O11 -0.00014 -0.00210 0.00172
O12 -0.00366 0.00555 -0.00505
O13 -0.00264 -0.00399 0.00693
O14 -0.00036 -0.00194 -0.00203
O15 0.00063 -0.00363 0.00435
O16 0.00219 0.00059 -0.00691
O17 0.00101 -0.00357 -0.00461
O18 -0.00119 -0.00068 -0.01081
O19 0.00113 0.01228 0.02010
O20 0.00691 0.01027 -0.01140
O21 0.00477 -0.00294 0.01873
O22 0.00086 0.00266 -0.00524
O23 -0.00322 -0.00746 0.00190
O24 0.00098 0.00095 -0.00471
O25 -0.00456 -0.00010 -0.00665
O26 0.00123 -0.00129 -0.00755
O27 0.05962 0.20049 0.40222
O28 0.00621 -0.01150 -0.00876
O29 0.14945 -0.08676 0.45264
O30 -0.00366 0.00288 -0.00471
O31 -0.00394 0.00450 0.00752
O32 -0.00162 0.00258 -0.00761
Mg1 -0.00011 -0.00010 0.00018
Mg2 0.00132 0.00169 0.00961
Mg3 -0.01459 0.00069 0.03072
Mg4 -0.00197 0.00026 0.00716

N6 moved by -0.00205 -0.00145 -0.01479; energy -32249.351450
Li1 0.00015 -0.03289 -0.00705
Li2 0.00009 0.00112 -0.00372
Li3 -0.00007 0.00033 -0.00018
Li4 0.00060 0.00203 0.00280
Li5 -0.00110 0.00116 -0.00468
Li6 -0.00206 0.02156 -0.00475
Li7 -0.00038 0.00075 -0.00353
Li8 -0.00192 0.00877 0.00294
Li9 0.00054 0.00268 0.00338
Li10 0.00024 -0.00098 -0.00471
Li11 -0.00501 0.00004 -0.00880
Li12 -0.01585 -0.01432 -0.01203
Li13 0.00056 0.00014 -0.00449
Li14 -0.00024 -0.00308 0.00282
Li15 -0.00055 -0.00073 -0.00514
Li16 0.01702 -0.01524 -0.00845
N1 -0.00581 0.00159 -0.02097
N2 -0.00351 -0.00561 0.00470
N3 0.00311 -0.00514 -0.01012
N4 -0.00486 -0.00418 0.00428
N5 0.00214 -0.00165 -0.00525
N6 0.23411 0.19273 1.07980
N7 -0.00591 0.00405 -0.01300
N8 -0.00159 0.01706 0.04556
O1 -0.00274 0.00089 0.01136
O2 -0.00076 -0.00047 0.00622
O3 0.00073 -0.00109 -0.00229
O4 0.00346 0.00814 0.00621
O5 0.00218 0.00041 -0.00683
O6 -0.00048 -0.00079 0.00151
O7 -0.03807 -0.00355 -0.19475
O8 0.00506 -0.00185 0.00921
O9 -0.00085 0.00680 0.00741
O10 0.00022 -0.00014 0.00643
O11 0.00002 0.00083 -0.00241
O12 0.00382 -0.00679 0.00590
O13 0.00230 0.00327 -0.00595
O14 0.00000 0.00174 0.00218
O15 -0.00046 0.00428 -0.00485
O16 -0.00183 0.00015 0.00595
O17 -0.00077 0.00335 0.00341
O18 0.00094 0.00129 0.01109
O19 -0.00153 -0.01357 -0.02083
O20 -0.00699 -0.01079 0.01131
O21 -0.00520 0.00265 -0.01953
O22 -0.00034 -0.00341 0.00560
O23 0.00362 0.00780 -0.00207
O24 -0.00053 -0.00023 0.00381
O25 0.00425 -0.00072 0.00580
O26 -0.00096 0.00028 0.00753
O27 -0.06485 -0.23525 -0.44335
O28 -0.00583 0.01076 0.00847
O29 -0.12717 0.06791 -0.40373
O30 0.00308 -0.00330 0.00539
O31 0.00346 -0.00395 -0.00782
O32 0.00136 -0.00225 0.00766
Mg1 0.00047 -0.00034 -0.00024
Mg2 -0.00022 -0.00222 -0.01043
Mg3 0.01327 -0.00022 -0.02961
Mg4 0.00161 0.00019 -0.00717

O1 moved by 0.01500 0.00000 0.00000; energy -32249.358914
Li1 0.00027 0.00033 -0.00002
Li2 0.00069 0.00215 -0.00002
Li3 0.00018 -0.00015 -0.00016
Li4 0.00827 0.00323 0.00036
Li5 -0.00012 0.00021 0.00007
Li6 0.00021 -0.00002 -0.00015
Li7 -0.00045 -0.00013 0.00108
Li8 0.00949 -0.00322 -0.00105
Li9 -0.00018 0.00005 -0.00050
Li10 0.00054 -0.00046 0.00038
Li11 -0.00022 -0.00019 -0.00009
Li12 -0.00076 0.00008 -0.00039
Li13 0.00140 0.00017 -0.00205
Li14 0.00005 -0.00022 -0.00055
Li15 -0.00115 -0.00184 0.00176
Li16 0.00130 0.00044 -0.00061
N1 0.14767 0.00866 0.04382
N2 0.00009 0.00079 -0.00066
N3 0.00356 0.00321 0.00073
N4 0.00012 0.00004 -0.00239
N5 -0.00070 -0.00386 0.00170
N6 0.00144 -0.00087 0.00239
N7 -0.00265 0.00106 0.00223
N8 -0.00106 0.00059 -0.00350
O1 -0.12027 -0.00148 -0.08226
O2 -0.00078 -0.00064 -0.00033
O3 -0.00068 0.00107 0.00167
O4 -0.00001 0.00039 0.00148
O5 -0.00039 -0.00045 0.00129
O6 0.00276 0.00626 -0.00045
O7 0.00141 0.00079 -0.00250
O8 -0.02394 0.01694 0.05633
O9 -0.00074 -0.00166 -0.00086
O10 0.00070 -0.00015 0.00022
O11 0.00075 -0.00050 0.00018
O12 0.00026 -0.00058 0.00091
O13 -0.00035 -0.00037 0.00085
O14 0.00079 -0.00725 0.00149
O15 0.00000 0.00036 0.00005
O16 -0.00129 -0.00156 0.00026
O17 0.00035 0.00121 -0.00022
O18 0.00015 0.00063 -0.00040
O19 0.00151 -0.00192 0.00282
O20 -0.00032 -0.00013 0.00040
O21 0.00086 -0.00077 0.00182
O22 -0.04211 -0.02491 -0.01974
O23 0.00019 0.00005 0.00012
O24 0.00109 0.00223 -0.00264
O25 0.01330 -0.00052 -0.00221
O26 -0.00061 0.00118 0.00103
O27 0.00171 0.00267 -0.00251
O28 0.00009 -0.00034 0.00019
O29 -0.00122 0.00020 -0.00126
O30 -0.00118 -0.00061 0.00012
O31 0.00096 0.00006 0.00325
O32 0.00053 -0.00021 -0.00002
Mg1 -0.00008 0.00012 -0.00068
Mg2 -0.00118 -0.00045 -0.00120
Mg3 -0.00018 0.00034 0.00000
Mg4 -0.00006 -0.00001 0.00042

O1 moved by -0.01500 0.00000 0.00000; energy -32249.358915
Li1 -0.00001 -0.00015 0.00021
Li2 -0.00051 -0.00180 0.00011
Li3 -0.00007 -0.00011 0.00028
Li4 -0.00798 -0.00271 -0.00006
Li5 0.00001 0.00004 -0.00020
Li6 0.00005 0.00044 0.00014
Li7 0.00019 -0.00031 -0.00105
Li8 -0.01041 0.00352 0.00188
Li9 0.00000 -0.00034 0.00038
Li10 -0.00077 0.00027 -0.00059
Li11 0.00018 0.00013 0.00059
Li12 0.00116 0.00010 -0.00003
Li13 -0.00134 -0.00010 0.00148
Li14 0.00027 0.00018 0.00077
Li15 0.00078 0.00180 -0.00208
Li16 -0.00112 -0.00044 0.00074
N1 -0.14797 -0.00489 -0.04154
N2 -0.00097 0.00097 0.00074
N3 -0.00272 -0.00504 -0.00082
N4 -0.00007 0.00068 -0.00040
N5 0.00064 0.00303 0.00104
N6 -0.00163 0.00064 -0.00332
N7 0.00284 -0.00042 -0.00107
N8 0.00229 -0.00092 0.00507
O1 0.11925 -0.00278 0.07754
O2 0.00059 0.00184 -0.00045
O3 0.00042 -0.00077 -0.00042
O4 -0.00025 0.00064 -0.00138
O5 -0.00006 -0.00026 -0.00037
O6 -0.00289 -0.00636 0.00089
O7 -0.00076 -0.00047 0.00197
O8 0.02529 -0.01651 -0.05572
O9 0.00082 0.00304 0.00154
O10 -0.00055 0.00071 -0.00011
O11 -0.00082 -0.00083 -0.00085
O12 -0.00008 -0.00064 -0.00008
O13 0.00000 -0.00036 0.00010
O14 -0.00114 0.00715 -0.00135
O15 0.00020 -0.00007 -0.00051
O16 0.00167 0.00235 -0.00122
O17 -0.00011 -0.00140 -0.00096
O18 -0.00036 -0.00001 0.00072
O19 -0.00197 0.00067 -0.00333
O20 0.00018 -0.00043 -0.00045
O21 -0.00123 0.00055 -0.00260
O22 0.04220 0.02475 0.02068
O23 0.00018 0.00016 -0.00028
O24 -0.00063 -0.00147 0.00170
O25 -0.01372 -0.00038 0.00112
O26 0.00083 -0.00217 -0.00100
O27 -0.00132 -0.00198 0.00348
O28 0.00016 -0.00026 -0.00043
O29 0.00153 -0.00058 0.00130
O30 0.00053 0.00011 0.00047
O31 -0.00149 0.00060 -0.00351
O32 -0.00078 0.00056 -0.00009
Mg1 0.00044 -0.00057 0.00064
Mg2 0.00221 -0.00008 0.00033
Mg3 -0.00090 0.00023 0.00075
Mg4 -0.00030 0.00044 -0.00042

O1 moved by 0.00003 0.01500 0.00000; energy -32249.356678
Li1 0.00013 0.00029 -0.00137
Li2 0.00036 0.00294 0.00269
Li3 0.00032 -0.00031 -0.00086
Li4 0.00093 -0.00117 -0.00056
Li5 -0.00001 -0.00022 0.00002
Li6 0.00022 0.00003 -0.00118
Li7 -0.00026 0.00004 0.00163
Li8 -0.00170 0.00029 0.00026
Li9 -0.00021 -0.00029 -0.00118
Li10 0.00306 -0.00116 -0.00114
Li11 -0.00056 -0.00004 -0.00126
Li12 0.00026 -0.00029 0.00080
Li13 0.00124 0.00069 -0.00289
Li14 0.00019 0.00008 -0.00124
Li15 -0.00481 -0.00366 -0.00712
Li16 0.00026 -0.00465 0.00733
N1 0.00253 0.30914 0.17137
N2 0.00006 -0.00104 -0.00304
N3 -0.00721 -0.01686 0.00171
N4 0.00107 -0.00320 -0.00701
N5 -0.00104 -0.01144 0.00080
N6 -0.00147 0.00787 -0.00129
N7 0.00090 0.01285 0.01212
N8 -0.00165 0.00777 0.00104
O1 0.00100 -0.41539 -0.29459
O2 -0.00100 -0.00147 0.00038
O3 -0.00097 0.00702 0.00803
O4 0.00022 -0.00011 0.00272
O5 -0.00089 -0.00005 0.00338
O6 0.00591 0.01166 -0.00096
O7 -0.00030 -0.00429 0.00259
O8 0.01070 -0.04282 0.02570
O9 0.00250 0.00673 0.00224
O10 0.00078 -0.00071 0.00072
O11 -0.00021 0.00142 0.00211
O12 0.00066 -0.00010 0.00235
O13 -0.00048 -0.00036 0.00201
O14 -0.00357 0.01664 -0.00441
O15 0.00046 0.00264 0.00075
O16 0.00464 0.00629 -0.00464
O17 -0.00111 0.00449 0.00084
O18 0.00102 0.00104 0.00195
O19 -0.00154 -0.00224 -0.00304
O20 -0.00082 0.00043 0.00207
O21 0.00055 -0.00211 0.00066
O22 -0.01305 0.12587 0.09489
O23 0.00020 0.00089 0.00036
O24 0.00104 0.00441 -0.00404
O25 -0.00027 -0.00677 -0.00762
O26 -0.00150 0.00196 0.00568
O27 0.00259 0.00044 -0.00301
O28 -0.00016 -0.00094 0.00186
O29 0.00076 -0.00149 0.00131
O30 -0.00051 -0.00561 -0.00109
O31 0.00257 -0.00380 0.00290
O32 -0.00039 -0.00115 -0.00423
Mg1 -0.00039 -0.00007 -0.00213
Mg2 -0.00138 0.00037 -0.00320
Mg3 0.00051 0.00062 -0.00224
Mg4 -0.00018 -0.00112 0.00004

O1 moved by -0.00003 -0.01500 0.00000; energy -32249.356566
Li1 0.00013 -0.00009 0.00159
Li2 -0.00017 -0.00258 -0.00255
Li3 -0.00020 0.00006 0.00098
Li4 -0.00072 0.00134 0.00078
Li5 -0.00009 0.00047 -0.00013
Li6 0.00004 0.00038 0.00119
Li7 0.00000 -0.00043 -0.00161
Li8 0.00092 -0.00034 0.00044
Li9 0.00003 -0.00002 0.00108
Li10 -0.00339 0.00096 0.00097
Li11 0.00053 -0.00001 0.00181
Li12 0.00014 0.00040 -0.00126
Li13 -0.00119 -0.00065 0.00233
Li14 0.00013 -0.00012 0.00148
Li15 0.00455 0.00362 0.00698
Li16 -0.00008 0.00461 -0.00738
N1 -0.00567 -0.32390 -0.19519
N2 -0.00093 0.00281 0.00312
N3 0.00800 0.01504 -0.00186
N4 -0.00102 0.00395 0.00424
N5 0.00104 0.01076 0.00194
N6 0.00131 -0.00806 0.00056
N7 -0.00079 -0.01268 -0.01136
N8 0.00294 -0.00811 0.00070
O1 0.00022 0.43529 0.32044
O2 0.00082 0.00266 -0.00119
O3 0.00072 -0.00664 -0.00670
O4 -0.00048 0.00113 -0.00264
O5 0.00044 -0.00066 -0.00247
O6 -0.00595 -0.01178 0.00140
O7 0.00097 0.00460 -0.00319
O8 -0.00998 0.04418 -0.02363
O9 -0.00243 -0.00535 -0.00147
O10 -0.00065 0.00125 -0.00063
O11 0.00015 -0.00276 -0.00278
O12 -0.00048 -0.00113 -0.00155
O13 0.00013 -0.00037 -0.00106
O14 0.00301 -0.01661 0.00449
O15 -0.00026 -0.00236 -0.00121
O16 -0.00426 -0.00558 0.00363
O17 0.00136 -0.00473 -0.00203
O18 -0.00125 -0.00039 -0.00168
O19 0.00104 0.00105 0.00243
O20 0.00070 -0.00100 -0.00217
O21 -0.00094 0.00190 -0.00150
O22 0.01449 -0.13202 -0.09951
O23 0.00017 -0.00067 -0.00051
O24 -0.00060 -0.00368 0.00311
O25 -0.00017 0.00604 0.00680
O26 0.00175 -0.00297 -0.00581
O27 -0.00222 0.00026 0.00388
O28 0.00041 0.00034 -0.00214
O29 -0.00049 0.00112 -0.00133
O30 -0.00014 0.00530 0.00170
O31 -0.00313 0.00443 -0.00325
O32 0.00015 0.00154 0.00425
Mg1 0.00074 -0.00038 0.00211
Mg2 0.00242 -0.00093 0.00232
Mg3 -0.00161 -0.00006 0.00306
Mg4 -0.00019 0.00160 0.00001

O1 moved by 0.00205 0.00145 0.01479; energy -32249.355297
Li1 -0.00006 -0.00034 -0.00312
Li2 -0.00043 0.00809 -0.00051
Li3 0.00026 -0.00031 -0.00198
Li4 -0.00026 -0.00106 -0.00066
Li5 -0.00001 -0.00026 -0.00072
Li6 0.00019 0.00069 -0.00243
Li7 -0.00009 0.00022 0.00165
Li8 0.00474 -0.00439 0.00038
Li9 -0.00030 0.00041 -0.00223
Li10 0.00163 -0.00111 0.00002
Li11 -0.00015 -0.00047 -0.00300
Li12 0.00015 0.00155 0.00244
Li13 0.00342 0.00040 -0.00579
Li14 0.00035 -0.00058 -0.00284
Li15 -0.00183 -0.00853 -0.00513
Li16 0.00044 0.00058 0.00739
N1 0.05968 0.20195 0.39855
N2 0.00042 -0.00079 -0.00387
N3 -0.00234 -0.00807 0.00350
N4 0.00202 -0.00287 -0.00846
N5 -0.00252 -0.00777 0.00362
N6 -0.00460 0.00544 -0.01098
N7 0.00040 0.01348 0.02082
N8 -0.00389 0.00728 -0.00591
O1 -0.09179 -0.32485 -0.55797
O2 -0.00199 -0.00314 0.00262
O3 -0.00129 0.00837 0.00948
O4 0.00016 0.00023 0.00680
O5 -0.00118 -0.00022 0.00494
O6 0.00213 0.00519 -0.00124
O7 -0.00144 -0.00484 0.00571
O8 0.04542 0.04145 0.14844
O9 0.00145 0.00281 -0.00166
O10 0.00214 -0.00228 0.00326
O11 -0.00045 0.00194 0.00229
O12 0.00057 -0.00078 0.00444
O13 -0.00068 -0.00051 0.00281
O14 0.00093 0.00247 -0.00204
O15 0.00035 0.00264 0.00126
O16 0.00273 0.00374 -0.00360
O17 -0.00032 0.00193 -0.00141
O18 0.00326 0.00373 0.00504
O19 0.00292 -0.00365 0.00167
O20 -0.00074 -0.00008 0.00441
O21 0.00102 -0.00283 0.00404
O22 -0.01878 0.07821 -0.00061
O23 0.00019 0.00030 0.00048
O24 0.00159 0.00318 -0.00432
O25 0.00007 -0.00809 -0.01194
O26 -0.00225 0.00322 0.00546
O27 -0.00232 -0.00253 0.00617
O28 0.00014 -0.00041 0.00439
O29 0.00323 -0.00200 0.00525
O30 -0.00003 -0.00533 -0.00283
O31 0.00527 -0.00323 0.00675
O32 -0.00044 0.00016 -0.00767
Mg1 -0.00036 0.00064 -0.00473
Mg2 -0.00646 0.00079 -0.01001
Mg3 -0.00015 0.00062 -0.00531
Mg4 -0.00010 -0.00040 -0.00113

O1 moved by -0.00205 -0.00145 -0.01479; energy -32249.355029
Li1 0.00033 0.00053 0.00336
Li2 0.00059 -0.00796 0.00052
Li3 -0.00014 0.00005 0.00212
Li4 0.00065 0.00152 0.00079
Li5 -0.00010 0.00051 0.00058
Li6 0.00007 -0.00027 0.00245
Li7 -0.00015 -0.00065 -0.00171
Li8 -0.00541 0.00448 0.00029
Li9 0.00013 -0.00071 0.00214
Li10 -0.00190 0.00094 -0.00025
Li11 0.00011 0.00044 0.00356
Li12 0.00025 -0.00139 -0.00286
Li13 -0.00347 -0.00035 0.00536
Li14 -0.00004 0.00054 0.00310
Li15 0.00148 0.00875 0.00490
Li16 -0.00025 -0.00054 -0.00737
N1 -0.06563 -0.23661 -0.44211
N2 -0.00131 0.00258 0.00404
N3 0.00334 0.00652 -0.00362
N4 -0.00200 0.00367 0.00588
N5 0.00249 0.00716 -0.00090
N6 0.00439 -0.00579 0.01023
N7 -0.00022 -0.01343 -0.02029
N8 0.00516 -0.00765 0.00756
O1 0.09872 0.36404 0.60597
O2 0.00185 0.00444 -0.00343
O3 0.00107 -0.00805 -0.00830
O4 -0.00042 0.00081 -0.00685
O5 0.00075 -0.00049 -0.00408
O6 -0.00240 -0.00561 0.00173
O7 0.00207 0.00521 -0.00626
O8 -0.04740 -0.04389 -0.15517
O9 -0.00142 -0.00154 0.00232
O10 -0.00206 0.00294 -0.00319
O11 0.00040 -0.00331 -0.00301
O12 -0.00039 -0.00044 -0.00366
O13 0.00034 -0.00022 -0.00190
O14 -0.00126 -0.00293 0.00228
O15 -0.00015 -0.00237 -0.00174
O16 -0.00243 -0.00308 0.00275
O17 0.00057 -0.00222 0.00020
O18 -0.00357 -0.00325 -0.00482
O19 -0.00336 0.00243 -0.00223
O20 0.00061 -0.00050 -0.00453
O21 -0.00142 0.00263 -0.00487
O22 0.01955 -0.07972 0.00198
O23 0.00018 -0.00009 -0.00065
O24 -0.00116 -0.00252 0.00349
O25 -0.00038 0.00745 0.01119
O26 0.00255 -0.00433 -0.00552
O27 0.00267 0.00327 -0.00529
O28 0.00011 -0.00018 -0.00470
O29 -0.00294 0.00165 -0.00528
O30 -0.00069 0.00504 0.00347
O31 -0.00575 0.00394 -0.00694
O32 0.00012 0.00021 0.00782
Mg1 0.00071 -0.00114 0.00476
Mg2 0.00775 -0.00136 0.00942
Mg3 -0.00093 -0.00006 0.00614
Mg4 -0.00026 0.00086 0.00111

O2 moved by 0.01500 0.00000 0.00000; energy -32249.358412
Li1 -0.00204 -0.00008 0.00000
Li2 0.01520 0.00008 0.00017
Li3 0.01144 0.00096 0.00017
Li4 0.00054 0.00037 -0.00060
Li5 -0.00591 0.00037 0.00013
Li6 -0.00312 0.00041 -0.00004
Li7 0.02665 -0.00004 0.01145
Li8 -0.00081 -0.00033 0.00055
Li9 0.00310 -0.00037 0.00005
Li10 -0.00017 -0.00046 0.00008
Li11 0.00017 0.00043 0.00105
Li12 -0.00035 0.00010 -0.00048
Li13 0.01068 0.00056 0.00007
Li14 0.00265 0.00014 0.00017
Li15 -0.00015 0.00022 -0.00029
Li16 0.00065 -0.00019 0.00006
N1 0.00270 -0.00102 0.00349
N2 -0.00086 0.00116 0.00002
N3 -0.00146 -0.00168 0.00500
N4 0.00054 -0.00018 -0.00192
N5 0.00259 -0.00091 -0.00526
N6 0.00088 0.00009 0.00010
N7 -0.00102 0.00070 -0.00328
N8 -0.00004 -0.00066 0.00028
O1 -0.00045 -0.00030 -0.00147
O2 -0.18651 -0.00156 -0.04170
O3 -0.00061 0.00070 0.00099
O4 0.00424 0.00910 0.00646
O5 0.00061 -0.00037 0.00095
O6 -0.00095 -0.00014 0.00295
O7 0.00027 0.00040 -0.00035
O8 0.00016 0.00281 -0.00394
O9 0.00046 -0.00046 -0.00252
O10 0.04644 0.00087 -0.00015
O11 0.00042 -0.00093 -0.00030
O12 0.00541 -0.01418 0.01271
O13 -0.00107 -0.00028 0.00020
O14 0.00116 0.00001 -0.00153
O15 0.00018 0.00021 0.00004
O16 0.00295 -0.00132 -0.00505
O17 -0.00105 0.00188 0.00265
O18 0.00235 0.00037 0.00011
O19 -0.00007 -0.00003 0.00012
O20 0.00454 0.01066 -0.00835
O21 -0.00099 -0.00019 -0.00026
O22 -0.00124 0.00154 -0.00066
O23 0.00014 0.00001 -0.00012
O24 0.00151 0.00287 0.00591
O25 0.00021 0.00008 0.00107
O26 -0.00255 -0.00029 -0.00004
O27 -0.00007 -0.00023 0.00001
O28 0.00347 -0.00725 -0.00482
O29 0.00112 -0.00005 -0.00044
O30 0.00051 -0.00164 0.00150
O31 -0.00033 0.00041 -0.00002
O32 0.00154 -0.00134 0.00330
Mg1 0.04280 -0.00062 0.02178
Mg2 -0.00749 -0.00042 0.00004
Mg3 -0.00061 -0.00045 -0.00037
Mg4 0.02165 0.00046 0.00035

O2 moved by -0.01500 0.00000 0.00000; energy -32249.358408
Li1 0.00230 0.00028 0.00023
Li2 -0.01650 0.00009 0.00108
Li3 -0.00996 -0.00130 -0.00109
Li4 -0.00072 -0.00040 0.00054
Li5 0.00579 -0.00020 -0.00022
Li6 0.00338 0.00000 0.00005
Li7 -0.02476 -0.00055 -0.00968
Li8 0.00041 0.00018 -0.00013
Li9 -0.00327 0.00010 -0.00018
Li10 -0.00008 0.00028 -0.00029
Li11 -0.00021 -0.00047 -0.00052
Li12 0.00075 0.00005 0.00004
Li13 -0.01065 -0.00064 -0.00061
Li14 -0.00233 -0.00021 0.00005
Li15 -0.00017 -0.00017 0.00006
Li16 -0.00047 0.00022 -0.00001
N1 -0.00396 0.00135 -0.00512
N2 0.00000 0.00065 0.00007
N3 0.00233 -0.00015 -0.00512
N4 -0.00051 0.00091 -0.00080
N5 -0.00261 0.00023 0.00798
N6 -0.00102 -0.00038 -0.00095
N7 0.00114 -0.00041 0.00410
N8 0.00130 0.00032 0.00136
O1 0.00093 0.00151 0.00206
O2 0.18758 0.00392 0.04224
O3 0.00037 -0.00046 0.00019
O4 -0.00441 -0.00811 -0.00648
O5 -0.00104 -0.00033 -0.00008
O6 0.00071 -0.00016 -0.00250
O7 0.00041 -0.00003 -0.00026
O8 0.00024 -0.00259 0.00476
O9 -0.00040 0.00183 0.00323
O10 -0.04642 -0.00037 0.00023
O11 -0.00049 -0.00041 -0.00038
O12 -0.00511 0.01301 -0.01200
O13 0.00071 -0.00047 0.00077
O14 -0.00152 -0.00018 0.00171
O15 0.00002 0.00006 -0.00052
O16 -0.00257 0.00208 0.00413
O17 0.00130 -0.00213 -0.00383
O18 -0.00260 0.00021 0.00014
O19 -0.00041 -0.00117 -0.00069
O20 -0.00473 -0.01118 0.00818
O21 0.00061 -0.00002 -0.00055
O22 0.00179 -0.00222 0.00096
O23 0.00022 0.00019 -0.00003
O24 -0.00110 -0.00214 -0.00675
O25 -0.00060 -0.00083 -0.00193
O26 0.00281 -0.00077 -0.00002
O27 0.00046 0.00097 0.00087
O28 -0.00328 0.00662 0.00450
O29 -0.00085 -0.00031 0.00043
O30 -0.00117 0.00126 -0.00088
O31 -0.00021 0.00026 -0.00028
O32 -0.00182 0.00169 -0.00326
Mg1 -0.04570 -0.00010 -0.02495
Mg2 0.00857 0.00001 -0.00080
Mg3 -0.00048 0.00101 0.00117
Mg4 -0.02203 -0.00039 -0.00023

O2 moved by 0.00003 0.01500 0.00000; energy -32249.358658
Li1 -0.00003 0.00065 -0.00258
Li2 0.00084 0.01369 0.00057
Li3 -0.00021 0.01473 -0.00037
Li4 0.00013 0.00158 0.00019
Li5 0.00048 0.00000 -0.00165
Li6 0.00073 0.00055 0.00262
Li7 -0.00141 0.01339 -0.00016
Li8 -0.00033 0.00141 0.00046
Li9 -0.00051 -0.00068 0.00402
Li10 -0.00042 -0.00317 -0.00066
Li11 0.00036 -0.00568 0.00049
Li12 0.00019 -0.00133 -0.00022
Li13 0.00050 -0.01495 -0.00192
Li14 0.00050 -0.00110 -0.00421
Li15 0.00010 -0.00329 -0.00086
Li16 0.00019 -0.00158 0.00022
N1 0.00567 -0.00382 0.00910
N2 0.00056 0.00287 -0.00089
N3 0.00340 0.00446 -0.00831
N4 0.00106 0.00273 -0.00221
N5 0.00371 0.00213 -0.00939
N6 0.00095 -0.00193 0.00069
N7 0.00124 -0.00167 0.00669
N8 0.00168 -0.00228 0.00203
O1 -0.00099 -0.00144 -0.00317
O2 -0.00333 -0.15579 0.01913
O3 -0.00003 -0.00061 0.00057
O4 0.01112 0.01077 0.01147
O5 -0.00054 -0.00166 0.00117
O6 0.00001 -0.00279 0.00270
O7 -0.00064 0.00200 -0.00049
O8 0.00102 0.00471 -0.00874
O9 -0.00025 0.00148 0.00397
O10 0.00067 -0.01167 0.00010
O11 -0.00009 -0.00121 -0.00023
O12 -0.01356 0.01094 -0.01573
O13 -0.00051 -0.00175 0.00147
O14 -0.00099 -0.00302 0.00112
O15 -0.00101 -0.00169 -0.00033
O16 -0.00577 0.00040 0.00728
O17 -0.00167 0.00156 0.00277
O18 -0.00002 0.00675 0.00012
O19 -0.00021 -0.00008 -0.00051
O20 0.00856 0.00991 -0.00966
O21 -0.00050 0.00119 -0.00139
O22 -0.00211 0.00391 -0.00129
O23 -0.00059 -0.00147 0.00001
O24 0.00272 0.00145 0.00951
O25 -0.00052 -0.00130 -0.00277
O26 0.00041 0.01277 0.00030
O27 0.00030 0.00077 0.00020
O28 -0.00656 0.00989 0.00750
O29 -0.00017 0.00122 -0.00082
O30 -0.00090 0.00287 -0.00164
O31 -0.00128 0.00208 -0.00021
O32 -0.00338 0.00189 -0.00550
Mg1 0.00247 0.02649 0.00063
Mg2 0.00031 -0.00316 0.00183
Mg3 -0.00119 -0.00930 0.00098
Mg4 -0.00013 0.06720 -0.01397

O2 moved by -0.00003 -0.01500 0.00000; energy -32249.358675
Li1 0.00028 -0.00047 0.00279
Li2 -0.00060 -0.01338 -0.00043
Li3 0.00033 -0.01498 0.00046
Li4 -0.00032 -0.00161 -0.00024
Li5 -0.00059 0.00030 0.00153
Li6 -0.00048 -0.00012 -0.00262
Li7 0.00099 -0.01379 0.00011
Li8 -0.00006 -0.00157 -0.00003
Li9 0.00033 0.00040 -0.00412
Li10 0.00014 0.00299 0.00043
Li11 -0.00037 0.00564 0.00006
Li12 0.00021 0.00149 -0.00021
Li13 -0.00047 0.01413 0.00122
Li14 -0.00019 0.00103 0.00446
Li15 -0.00040 0.00334 0.00062
Li16 0.00000 0.00161 -0.00017
N1 -0.00698 0.00416 -0.01077
N2 -0.00141 -0.00106 0.00097
N3 -0.00252 -0.00617 0.00817
N4 -0.00101 -0.00198 -0.00054
N5 -0.00368 -0.00276 0.01207
N6 -0.00108 0.00164 -0.00154
N7 -0.00107 0.00194 -0.00584
N8 -0.00042 0.00193 -0.00039
O1 0.00149 0.00268 0.00378
O2 0.00282 0.14992 -0.01803
O3 -0.00021 0.00084 0.00062
O4 -0.01150 -0.00975 -0.01156
O5 0.00009 0.00095 -0.00027
O6 -0.00023 0.00244 -0.00227
O7 0.00132 -0.00163 -0.00012
O8 -0.00067 -0.00452 0.00962
O9 0.00032 -0.00014 -0.00325
O10 -0.00051 0.01233 -0.00001
O11 0.00002 -0.00013 -0.00044
O12 0.01362 -0.01218 0.01636
O13 0.00015 0.00100 -0.00049
O14 0.00062 0.00277 -0.00097
O15 0.00121 0.00196 -0.00014
O16 0.00607 0.00031 -0.00816
O17 0.00189 -0.00180 -0.00394
O18 -0.00023 -0.00617 0.00014
O19 -0.00027 -0.00112 -0.00006
O20 -0.00860 -0.01051 0.00947
O21 0.00012 -0.00140 0.00058
O22 0.00267 -0.00460 0.00159
O23 0.00095 0.00167 -0.00017
O24 -0.00223 -0.00075 -0.01030
O25 0.00012 0.00055 0.00190
O26 -0.00014 -0.01377 -0.00037
O27 0.00009 -0.00003 0.00068
O28 0.00689 -0.01048 -0.00786
O29 0.00044 -0.00159 0.00081
O30 0.00021 -0.00324 0.00225
O31 0.00075 -0.00140 -0.00008
O32 0.00314 -0.00152 0.00553
Mg1 -0.00185 -0.02693 -0.00047
Mg2 0.00078 0.00253 -0.00262
Mg3 0.00007 0.00987 -0.00015
Mg4 0.00000 -0.05887 0.01241

O2 moved by 0.00205 0.00145 0.01479; energy -32249.358656
Li1 -0.00035 0.00029 -0.00190
Li2 -0.00171 0.00142 0.01543
Li3 0.00156 0.00090 0.01410
Li4 -0.00040 0.00008 -0.00453
Li5 -0.00129 -0.00069 0.00545
Li6 -0.00075 0.00004 -0.00202
Li7 0.01583 0.00139 0.02454
Li8 0.00013 -0.00051 -0.00348
Li9 0.00067 0.00253 -0.00336
Li10 -0.00075 -0.00132 0.00288
Li11 0.00080 0.00012 0.00236
Li12 -0.00025 -0.00118 -0.00401
Li13 0.00179 -0.00537 0.01139
Li14 0.00069 -0.00282 -0.00343
Li15 0.00028 -0.00057 0.00292
Li16 0.00058 -0.00131 -0.00372
N1 -0.00369 0.00298 -0.00724
N2 0.00403 0.00297 -0.01062
N3 0.00200 -0.00207 -0.00865
N4 0.00219 -0.00039 -0.00881
N5 -0.00070 -0.01424 -0.00781
N6 -0.00191 -0.00070 -0.00653
N7 -0.00044 0.00074 -0.00494
N8 -0.00108 -0.00125 -0.00497
O1 0.00008 0.00105 0.00263
O2 -0.06639 0.00425 -0.14695
O3 -0.00083 0.00235 0.00509
O4 0.01004 0.01254 0.00289
O5 -0.00124 -0.00101 0.00463
O6 0.00621 0.00743 0.00912
O7 0.00070 -0.00036 0.00143
O8 -0.00154 -0.00404 0.00490
O9 0.00057 0.00244 0.00512
O10 0.00652 -0.00128 -0.01328
O11 -0.00106 0.00185 0.00609
O12 0.01162 -0.01712 0.00438
O13 -0.00307 -0.00317 0.00838
O14 -0.00084 0.00097 0.00201
O15 -0.00026 -0.00029 0.00189
O16 -0.00564 0.00324 0.00444
O17 -0.00170 0.00684 0.00614
O18 0.00020 0.00093 -0.00671
O19 0.00028 0.00145 0.00355
O20 -0.00482 -0.00851 -0.00151
O21 0.00076 -0.00053 0.00267
O22 0.00197 -0.00199 0.00114
O23 -0.00078 -0.00164 0.00262
O24 0.00414 0.00555 0.00499
O25 -0.00020 -0.00019 0.00181
O26 -0.00028 0.00091 -0.00697
O27 0.00058 0.00232 0.00433
O28 -0.00447 0.00727 -0.00033
O29 0.00137 -0.00049 0.00358
O30 0.00029 -0.00141 0.00208
O31 0.00000 0.00031 0.00158
O32 0.00304 -0.00187 0.00349
Mg1 0.02674 0.00209 0.04378
Mg2 -0.00102 0.00078 0.00826
Mg3 -0.00169 -0.00004 0.00340
Mg4 0.00349 -0.00168 0.02631

O2 moved by -0.00205 -0.00145 -0.01479; energy -32249.358659
Li1 0.00062 -0.00010 0.00211
Li2 0.00121 -0.00119 -0.01487
Li3 -0.00087 -0.00120 -0.01443
Li4 0.00022 -0.00009 0.00447
Li5 0.00118 0.00098 -0.00558
Li6 0.00101 0.00038 0.00201
Li7 -0.01428 -0.00197 -0.02347
Li8 -0.00053 0.00036 0.00390
Li9 -0.00085 -0.00288 0.00326
Li10 0.00049 0.00112 -0.00308
Li11 -0.00084 -0.00016 -0.00182
Li12 0.00064 0.00132 0.00357
Li13 -0.00177 0.00525 -0.01202
Li14 -0.00038 0.00283 0.00369
Li15 -0.00060 0.00062 -0.00315
Li16 -0.00038 0.00132 0.00377
N1 0.00245 -0.00262 0.00565
N2 -0.00495 -0.00124 0.01077
N3 -0.00113 0.00026 0.00853
N4 -0.00214 0.00112 0.00606
N5 0.00064 0.01331 0.01055
N6 0.00176 0.00041 0.00567
N7 0.00060 -0.00046 0.00581
N8 0.00233 0.00092 0.00659
O1 0.00039 0.00014 -0.00208
O2 0.06814 -0.00216 0.14731
O3 0.00058 -0.00211 -0.00389
O4 -0.01042 -0.01164 -0.00281
O5 0.00080 0.00030 -0.00373
O6 -0.00628 -0.00759 -0.00847
O7 -0.00003 0.00072 -0.00203
O8 0.00189 0.00424 -0.00413
O9 -0.00049 -0.00108 -0.00442
O10 -0.00637 0.00189 0.01339
O11 0.00102 -0.00321 -0.00682
O12 -0.01155 0.01603 -0.00349
O13 0.00274 0.00248 -0.00753
O14 0.00048 -0.00117 -0.00186
O15 0.00045 0.00056 -0.00236
O16 0.00596 -0.00247 -0.00540
O17 0.00191 -0.00698 -0.00727
O18 -0.00045 -0.00034 0.00698
O19 -0.00075 -0.00264 -0.00411
O20 0.00471 0.00791 0.00151
O21 -0.00113 0.00032 -0.00347
O22 -0.00143 0.00132 -0.00086
O23 0.00116 0.00187 -0.00280
O24 -0.00363 -0.00476 -0.00588
O25 -0.00020 -0.00057 -0.00270
O26 0.00054 -0.00197 0.00690
O27 -0.00019 -0.00156 -0.00344
O28 0.00476 -0.00788 0.00012
O29 -0.00110 0.00012 -0.00357
O30 -0.00097 0.00105 -0.00147
O31 -0.00054 0.00035 -0.00186
O32 -0.00330 0.00223 -0.00349
Mg1 -0.03001 -0.00274 -0.04642
Mg2 0.00213 -0.00140 -0.00909
Mg3 0.00061 0.00062 -0.00260
Mg4 -0.00384 0.00186 -0.02617

O3 moved by 0.01500 0.00000 0.00000; energy -32249.358934
Li1 0.00072 -0.00159 0.00004
Li2 0.00044 -0.00013 0.00026
Li3 -0.00066 -0.00002 0.00029
Li4 0.00797 -0.00303 -0.00018
Li5 -0.00066 0.00031 0.00024
Li6 -0.00091 0.00182 -0.00211
Li7 -0.00047 0.00003 0.00063
Li8 0.00929 0.00283 0.00165
Li9 0.00063 0.00018 -0.00069
Li10 -0.00023 -0.00033 0.00029
Li11 0.00006 0.00012 0.00007
Li12 -0.00077 0.00007 0.00004
Li13 0.00023 0.00004 0.00002
Li14 -0.00009 -0.00006 -0.00106
Li15 -0.00008 0.00031 0.00012
Li16 0.00129 -0.00045 0.00080
N1 -0.00055 0.00049 0.00023
N2 -0.00320 0.00007 -0.00135
N3 0.00192 -0.00018 -0.00279
N4 0.14592 -0.00584 -0.04178
N5 -0.00174 -0.00126 0.00572
N6 0.00303 -0.00429 -0.00131
N7 0.00069 0.00025 0.00125
N8 -0.00003 0.00326 0.00050
O1 -0.00032 -0.00027 -0.00078
O2 -0.00058 0.00071 -0.00107
O3 -0.11725 -0.00232 0.07498
O4 -0.00111 0.00192 -0.00037
O5 -0.02666 -0.01667 -0.05264
O6 0.00128 0.00021 -0.00331
O7 0.00146 0.00755 -0.00181
O8 -0.00008 0.00023 -0.00046
O9 0.00158 -0.00177 0.00328
O10 0.00043 0.00050 -0.00108
O11 0.01353 -0.00064 0.00128
O12 -0.00111 -0.00240 -0.00114
O13 0.00048 0.00009 0.00054
O14 0.00084 -0.00071 0.00211
O15 -0.04157 0.02621 0.02029
O16 -0.00125 0.00001 0.00069
O17 0.00183 0.00111 -0.00361
O18 0.00027 0.00024 -0.00025
O19 -0.00001 -0.00186 -0.00065
O20 0.00006 -0.00046 0.00050
O21 0.00080 -0.00199 0.00173
O22 0.00019 -0.00057 -0.00017
O23 -0.00069 0.00060 0.00004
O24 0.00116 0.00101 -0.00270
O25 0.00054 -0.00062 -0.00105
O26 -0.00045 -0.00059 -0.00055
O27 -0.00062 0.00288 0.00168
O28 0.00061 0.00007 -0.00010
O29 -0.00129 0.00171 -0.00071
O30 -0.00037 -0.00009 0.00009
O31 0.00239 -0.00582 0.00046
O32 -0.00026 0.00020 -0.00045
Mg1 0.00296 -0.00072 0.00328
Mg2 0.00015 -0.00061 0.00028
Mg3 -0.00079 0.00008 0.00009
Mg4 0.00106 0.00023 0.00066

O3 moved by -0.01500 0.00000 0.00000; energy -32249.358944
Li1 -0.00046 0.00173 0.00018
Li2 -0.00026 0.00043 -0.00013
Li3 0.00074 -0.00024 -0.00013
Li4 -0.00769 0.00249 -0.00020
Li5 0.00054 -0.00005 -0.00034
Li6 0.00111 -0.00131 0.00220
Li7 0.00021 -0.00044 -0.00062
Li8 -0.01019 -0.00341 -0.00162
Li9 -0.00077 -0.00048 0.00058
Li10 -0.00003 0.00014 -0.00049
Li11 -0.00009 -0.00016 0.00047
Li12 0.00117 0.00005 -0.00047
Li13 -0.00019 0.00001 -0.00054
Li14 0.00041 0.00004 0.00126
Li15 -0.00024 -0.00026 -0.00034
Li16 -0.00111 0.00050 -0.00083
N1 -0.00070 -0.00013 -0.00181
N2 0.00237 0.00137 0.00115
N3 -0.00110 -0.00166 0.00277
N4 -0.14509 0.00298 0.03493
N5 0.00167 0.00051 -0.00292
N6 -0.00321 0.00406 0.00043
N7 -0.00054 0.00005 -0.00037
N8 0.00126 -0.00350 0.00113
O1 0.00078 0.00141 0.00129
O2 0.00040 0.00053 0.00024
O3 0.11572 0.00816 -0.06828
O4 0.00082 -0.00087 0.00039
O5 0.02715 0.01570 0.05366
O6 -0.00146 -0.00046 0.00374
O7 -0.00077 -0.00730 0.00124
O8 0.00045 -0.00002 0.00123
O9 -0.00152 0.00318 -0.00268
O10 -0.00031 0.00008 0.00112
O11 -0.01362 -0.00057 -0.00177
O12 0.00123 0.00115 0.00184
O13 -0.00081 -0.00080 0.00052
O14 -0.00123 0.00055 -0.00202
O15 0.04130 -0.02642 -0.02138
O16 0.00164 0.00074 -0.00169
O17 -0.00157 -0.00130 0.00236
O18 -0.00052 0.00035 0.00049
O19 -0.00047 0.00061 0.00007
O20 -0.00015 -0.00014 -0.00063
O21 -0.00115 0.00173 -0.00250
O22 0.00036 -0.00013 0.00044
O23 0.00107 -0.00026 -0.00019
O24 -0.00070 -0.00029 0.00178
O25 -0.00094 -0.00016 0.00013
O26 0.00070 -0.00045 0.00045
O27 0.00104 -0.00215 -0.00079
O28 -0.00034 -0.00065 -0.00019
O29 0.00160 -0.00213 0.00073
O30 -0.00031 -0.00027 0.00051
O31 -0.00287 0.00632 -0.00073
O32 -0.00002 0.00017 0.00044
Mg1 -0.00254 0.00024 -0.00322
Mg2 0.00093 0.00005 -0.00104
Mg3 -0.00030 0.00049 0.00072
Mg4 -0.00140 0.00022 -0.00060

O3 moved by 0.00003 0.01500 0.00000; energy -32249.356528
Li1 -0.00003 0.00268 0.00309
Li2 -0.00005 0.00039 -0.00164
Li3 0.00090 0.00016 -0.00118
Li4 -0.00041 -0.00161 -0.00109
Li5 0.00065 0.00002 -0.00165
Li6 0.00480 -0.00334 -0.00690
Li7 -0.00001 -0.00019 -0.00136
Li8 0.00066 -0.00022 -0.00010
Li9 -0.00338 -0.00112 -0.00099
Li10 -0.00008 -0.00015 -0.00117
Li11 -0.00001 -0.00052 0.00017
Li12 0.00013 -0.00020 0.00080
Li13 -0.00042 -0.00013 -0.00135
Li14 0.00012 0.00016 0.00195
Li15 -0.00017 -0.00019 -0.00149
Li16 -0.00007 -0.00454 0.00737
N1 -0.00170 -0.00334 -0.00665
N2 -0.00125 0.01387 0.01201
N3 0.00186 0.00703 -0.00123
N4 -0.00076 0.32939 0.19595
N5 0.00243 0.00761 0.00123
N6 0.00758 -0.01634 0.00142
N7 -0.00059 -0.00178 -0.00278
N8 0.00161 -0.01138 0.00013
O1 0.00116 0.00735 0.00774
O2 0.00050 -0.00011 0.00186
O3 -0.00532 -0.44126 -0.32238
O4 0.00118 -0.00182 0.00177
O5 -0.01023 -0.04316 0.02595
O6 -0.00310 -0.00433 0.00345
O7 0.00384 0.01718 -0.00489
O8 0.00112 0.00031 0.00343
O9 -0.00243 0.00089 -0.00294
O10 -0.00043 -0.00027 0.00277
O11 0.00007 -0.00708 -0.00769
O12 0.00208 0.00104 0.00700
O13 0.00018 -0.00171 -0.00390
O14 0.00044 -0.00453 0.00304
O15 0.01554 0.13292 0.09768
O16 -0.00063 -0.00100 0.00101
O17 0.00131 -0.00180 -0.00317
O18 -0.00048 0.00066 0.00200
O19 0.00108 0.00401 0.00119
O20 -0.00092 0.00090 0.00129
O21 -0.00116 0.00404 -0.00394
O22 -0.00012 0.00224 0.00122
O23 0.00044 -0.00547 -0.00156
O24 -0.00045 -0.00162 0.00077
O25 0.00003 0.00179 0.00206
O26 0.00066 0.00006 0.00212
O27 -0.00238 0.00665 0.00241
O28 -0.00037 -0.00122 0.00003
O29 -0.00417 0.00562 -0.00423
O30 -0.00029 0.00051 0.00074
O31 -0.00588 0.01179 -0.00120
O32 0.00006 0.00019 0.00165
Mg1 -0.00235 0.00104 -0.00508
Mg2 0.00133 -0.00006 -0.00268
Mg3 -0.00057 -0.00036 0.00070
Mg4 -0.00157 0.00037 -0.00272

O3 moved by -0.00003 -0.01500 0.00000; energy -32249.356622
Li1 0.00030 -0.00255 -0.00292
Li2 0.00023 -0.00010 0.00174
Li3 -0.00082 -0.00041 0.00134
Li4 0.00062 0.00140 0.00077
Li5 -0.00076 0.00023 0.00151
Li6 -0.00448 0.00385 0.00681
Li7 -0.00025 -0.00023 0.00135
Li8 -0.00143 -0.00003 0.00026
Li9 0.00314 0.00084 0.00083
Li10 -0.00018 -0.00003 0.00095
Li11 -0.00003 0.00046 0.00034
Li12 0.00027 0.00039 -0.00120
Li13 0.00046 0.00018 0.00082
Li14 0.00020 -0.00023 -0.00174
Li15 -0.00014 0.00024 0.00125
Li16 0.00025 0.00461 -0.00720
N1 0.00045 0.00368 0.00505
N2 0.00036 -0.01196 -0.01181
N3 -0.00100 -0.00890 0.00100
N4 -0.00082 -0.31277 -0.17592
N5 -0.00244 -0.00835 0.00140
N6 -0.00781 0.01609 -0.00223
N7 0.00074 0.00208 0.00367
N8 -0.00031 0.01097 0.00150
O1 -0.00068 -0.00630 -0.00731
O2 -0.00067 0.00134 -0.00265
O3 0.00552 0.42195 0.29769
O4 -0.00145 0.00289 -0.00172
O5 0.01007 0.04127 -0.02626
O6 0.00287 0.00410 -0.00292
O7 -0.00336 -0.01706 0.00437
O8 -0.00075 -0.00010 -0.00264
O9 0.00247 0.00051 0.00366
O10 0.00055 0.00084 -0.00270
O11 -0.00017 0.00571 0.00693
O12 -0.00192 -0.00230 -0.00613
O13 -0.00050 0.00095 0.00483
O14 -0.00082 0.00437 -0.00288
O15 -0.01436 -0.12706 -0.09327
O16 0.00098 0.00175 -0.00193
O17 -0.00109 0.00156 0.00202
O18 0.00023 -0.00006 -0.00173
O19 -0.00154 -0.00520 -0.00176
O20 0.00080 -0.00151 -0.00137
O21 0.00078 -0.00427 0.00317
O22 0.00066 -0.00292 -0.00094
O23 -0.00004 0.00561 0.00139
O24 0.00089 0.00233 -0.00163
O25 -0.00042 -0.00257 -0.00298
O26 -0.00041 -0.00109 -0.00217
O27 0.00278 -0.00592 -0.00160
O28 0.00062 0.00066 -0.00028
O29 0.00448 -0.00596 0.00429
O30 -0.00039 -0.00088 -0.00015
O31 0.00548 -0.01127 0.00094
O32 -0.00033 0.00017 -0.00165
Mg1 0.00276 -0.00148 0.00513
Mg2 -0.00026 -0.00051 0.00190
Mg3 -0.00052 0.00091 0.00006
Mg4 0.00121 0.00009 0.00271

O3 moved by 0.00205 0.00145 0.01479; energy -32249.355384
Li1 0.00099 0.00758 -0.00007
Li2 -0.00019 -0.00036 -0.00328
Li3 0.00321 0.00037 -0.00453
Li4 0.00295 -0.00246 -0.00104
Li5 0.00015 -0.00036 -0.00327
Li6 0.00157 -0.00807 -0.00527
Li7 0.00019 -0.00073 -0.00280
Li8 -0.00288 -0.00391 0.00021
Li9 -0.00177 -0.00102 0.00006
Li10 -0.00001 0.00042 -0.00213
Li11 -0.00002 -0.00013 -0.00047
Li12 -0.00006 0.00158 0.00242
Li13 -0.00038 -0.00013 -0.00239
Li14 -0.00019 0.00035 0.00170
Li15 -0.00012 0.00059 -0.00262
Li16 0.00011 0.00035 0.00746
N1 -0.00249 -0.00298 -0.00782
N2 -0.00151 0.01428 0.02039
N3 0.00508 0.00468 -0.01151
N4 -0.01964 0.23761 0.42756
N5 0.00435 0.00717 -0.00446
N6 0.00371 -0.00892 0.00279
N7 -0.00094 -0.00147 -0.00353
N8 0.00288 -0.00669 0.00293
O1 0.00129 0.00837 0.00891
O2 0.00030 0.00053 0.00418
O3 0.05859 -0.36669 -0.57936
O4 0.00233 -0.00323 0.00433
O5 -0.04898 0.04192 0.13979
O6 -0.00559 -0.00387 0.00628
O7 -0.00044 0.00520 -0.00292
O8 0.00154 0.00019 0.00469
O9 0.00297 -0.00298 0.00703
O10 -0.00027 0.00014 0.00659
O11 0.00347 -0.00839 -0.01156
O12 0.00334 0.00264 0.00678
O13 0.00072 -0.00017 -0.00734
O14 0.00183 -0.00505 0.00642
O15 0.00790 0.08503 0.00145
O16 -0.00360 -0.00160 0.00505
O17 -0.00247 -0.00267 0.00054
O18 -0.00010 0.00000 0.00396
O19 0.00029 0.00112 -0.00117
O20 -0.00238 0.00326 0.00371
O21 -0.00146 0.00231 -0.00370
O22 -0.00010 0.00222 0.00167
O23 -0.00036 -0.00506 -0.00332
O24 -0.00051 -0.00218 0.00357
O25 0.00051 0.00230 0.00215
O26 0.00024 -0.00043 0.00439
O27 -0.00152 0.00342 -0.00103
O28 -0.00124 -0.00272 0.00211
O29 -0.00283 0.00365 -0.00352
O30 -0.00021 -0.00010 0.00081
O31 -0.00175 0.00404 -0.00147
O32 0.00008 0.00001 0.00241
Mg1 -0.00661 0.00039 -0.01051
Mg2 0.00130 0.00060 -0.00507
Mg3 -0.00055 -0.00038 -0.00065
Mg4 -0.00073 0.00044 -0.00555

O3 moved by -0.00205 -0.00145 -0.01479; energy -32249.355589
Li1 -0.00075 -0.00725 0.00036
Li2 0.00037 0.00066 0.00336
Li3 -0.00302 -0.00061 0.00457
Li4 -0.00292 0.00224 0.00091
Li5 -0.00026 0.00059 0.00312
Li6 -0.00134 0.00835 0.00527
Li7 -0.00044 0.00031 0.00277
Li8 0.00186 0.00328 -0.00010
Li9 0.00159 0.00071 -0.00015
Li10 -0.00025 -0.00061 0.00191
Li11 -0.00001 0.00007 0.00102
Li12 0.00046 -0.00143 -0.00285
Li13 0.00042 0.00018 0.00185
Li14 0.00052 -0.00039 -0.00143
Li15 -0.00020 -0.00055 0.00237
Li16 0.00006 -0.00035 -0.00737
N1 0.00122 0.00326 0.00604
N2 0.00067 -0.01224 -0.02003
N3 -0.00429 -0.00638 0.01133
N4 0.01417 -0.20346 -0.39179
N5 -0.00436 -0.00789 0.00716
N6 -0.00373 0.00841 -0.00364
N7 0.00106 0.00176 0.00434
N8 -0.00161 0.00622 -0.00129
O1 -0.00080 -0.00724 -0.00833
O2 -0.00047 0.00070 -0.00496
O3 -0.04999 0.33038 0.53776
O4 -0.00255 0.00418 -0.00426
O5 0.04595 -0.04027 -0.13281
O6 0.00546 0.00358 -0.00588
O7 0.00116 -0.00456 0.00224
O8 -0.00115 0.00002 -0.00385
O9 -0.00297 0.00436 -0.00638
O10 0.00039 0.00042 -0.00641
O11 -0.00350 0.00694 0.01076
O12 -0.00312 -0.00380 -0.00596
O13 -0.00111 -0.00057 0.00819
O14 -0.00225 0.00484 -0.00634
O15 -0.00789 -0.08358 -0.00287
O16 0.00398 0.00233 -0.00600
O17 0.00272 0.00243 -0.00171
O18 -0.00015 0.00060 -0.00367
O19 -0.00076 -0.00227 0.00063
O20 0.00222 -0.00375 -0.00377
O21 0.00107 -0.00247 0.00283
O22 0.00064 -0.00289 -0.00136
O23 0.00068 0.00518 0.00313
O24 0.00094 0.00288 -0.00445
O25 -0.00090 -0.00304 -0.00302
O26 0.00002 -0.00060 -0.00443
O27 0.00187 -0.00258 0.00195
O28 0.00146 0.00206 -0.00237
O29 0.00306 -0.00395 0.00344
O30 -0.00046 -0.00027 -0.00019
O31 0.00115 -0.00325 0.00117
O32 -0.00035 0.00035 -0.00237
Mg1 0.00683 -0.00084 0.01035
Mg2 -0.00021 -0.00113 0.00424
Mg3 -0.00054 0.00093 0.00147
Mg4 0.00037 0.00001 0.00553

O4 moved by 0.01500 0.00000 0.00000; energy -32249.358411
Li1 0.01453 -0.00072 -0.00049
Li2 0.00338 0.00000 -0.00006
Li3 -0.00579 -0.00007 -0.00024
Li4 0.00047 -0.00022 0.00032
Li5 0.00014 0.00059 -0.00086
Li6 0.00007 0.00041 0.00021
Li7 -0.00343 0.00001 0.00012
Li8 -0.00074 0.00006 0.00009
Li9 -0.00006 -0.00035 -0.00023
Li10 -0.00229 -0.00026 -0.00001
Li11 0.01095 0.00101 -0.00007
Li12 -0.00043 -0.00015 0.00026
Li13 0.01195 0.00103 0.00005
Li14 0.02659 -0.00018 -0.01110
Li15 0.00230 0.00028 -0.00029
Li16 0.00073 0.00033 -0.00026
N1 -0.00129 -0.00001 -0.00127
N2 -0.00213 0.00007 0.00496
N3 0.00011 -0.00009 -0.00007
N4 0.00459 0.00168 -0.00678
N5 0.00060 -0.00084 0.00130
N6 -0.00112 -0.00035 -0.00392
N7 0.00084 0.00047 0.00139
N8 0.00197 0.00148 0.00516
O1 0.00036 0.00095 0.00051
O2 0.00420 0.01194 0.00830
O3 -0.00108 0.00143 0.00306
O4 -0.18649 0.00074 0.04039
O5 -0.00001 -0.00402 0.00712
O6 -0.00007 -0.00018 0.00032
O7 0.00140 0.00053 0.00109
O8 -0.00051 0.00000 0.00086
O9 0.00051 0.00018 0.00026
O10 0.00590 -0.01304 -0.01197
O11 0.00063 -0.00150 -0.00271
O12 -0.00260 -0.00035 0.00033
O13 0.00253 0.00186 -0.00500
O14 -0.00035 -0.00034 -0.00009
O15 -0.00199 -0.00247 0.00090
O16 -0.00087 0.00040 -0.00036
O17 -0.00045 0.00042 -0.00045
O18 0.00401 0.00917 -0.00649
O19 -0.00096 -0.00222 -0.00247
O20 0.00244 -0.00020 -0.00002
O21 0.00064 -0.00167 -0.00359
O22 0.00019 -0.00027 0.00019
O23 0.00142 0.00247 -0.00175
O24 0.00144 0.00030 -0.00019
O25 -0.00035 -0.00097 -0.00104
O26 0.00367 -0.00736 0.00447
O27 0.00041 0.00131 0.00242
O28 0.04643 0.00028 0.00014
O29 0.00196 0.00091 0.00245
O30 -0.00028 -0.00013 0.00007
O31 -0.00088 -0.00038 -0.00239
O32 0.00051 0.00028 -0.00068
Mg1 0.02205 -0.00085 -0.00084
Mg2 0.04305 -0.00055 -0.02201
Mg3 -0.00854 -0.00019 0.00013
Mg4 -0.00024 -0.00063 0.00082

O4 moved by -0.01500 0.00000 0.00000; energy -32249.358409
Li1 -0.01570 0.00084 -0.00041
Li2 -0.00320 0.00032 0.00019
Li3 0.00589 -0.00026 0.00033
Li4 -0.00065 0.00020 -0.00037
Li5 -0.00025 -0.00033 0.00072
Li6 0.00018 0.00001 -0.00020
Li7 0.00316 -0.00044 -0.00013
Li8 0.00033 -0.00021 0.00035
Li9 -0.00011 0.00005 0.00013
Li10 0.00203 0.00008 -0.00021
Li11 -0.01097 -0.00119 0.00061
Li12 0.00083 0.00030 -0.00068
Li13 -0.01051 -0.00108 0.00049
Li14 -0.02415 -0.00003 0.00957
Li15 -0.00261 -0.00026 0.00007
Li16 -0.00055 -0.00031 0.00031
N1 0.00005 0.00034 -0.00034
N2 0.00123 0.00172 -0.00484
N3 0.00077 -0.00169 -0.00005
N4 -0.00454 -0.00091 0.00400
N5 -0.00064 0.00011 0.00143
N6 0.00097 0.00010 0.00310
N7 -0.00071 -0.00018 -0.00055
N8 -0.00068 -0.00187 -0.00349
O1 0.00011 0.00025 0.00003
O2 -0.00445 -0.01067 -0.00903
O3 0.00084 -0.00120 -0.00188
O4 0.18743 0.00140 -0.04173
O5 -0.00041 0.00329 -0.00622
O6 -0.00012 -0.00009 0.00015
O7 -0.00072 -0.00019 -0.00172
O8 0.00088 0.00023 -0.00008
O9 -0.00045 0.00118 0.00044
O10 -0.00565 0.01368 0.01217
O11 -0.00068 0.00014 0.00200
O12 0.00277 -0.00091 0.00047
O13 -0.00288 -0.00258 0.00591
O14 -0.00002 0.00013 0.00025
O15 0.00219 0.00274 -0.00138
O16 0.00122 0.00033 -0.00058
O17 0.00069 -0.00065 -0.00073
O18 -0.00416 -0.00862 0.00683
O19 0.00048 0.00103 0.00189
O20 -0.00256 -0.00038 -0.00007
O21 -0.00104 0.00145 0.00274
O22 0.00035 -0.00038 0.00010
O23 -0.00104 -0.00225 0.00158
O24 -0.00100 0.00041 -0.00070
O25 -0.00005 0.00022 0.00016
O26 -0.00347 0.00629 -0.00447
O27 -0.00002 -0.00057 -0.00156
O28 -0.04628 -0.00094 -0.00040
O29 -0.00167 -0.00130 -0.00248
O30 -0.00040 -0.00023 0.00053
O31 0.00030 0.00108 0.00212
O32 -0.00078 0.00007 0.00071
Mg1 -0.02168 0.00001 0.00072
Mg2 -0.04524 -0.00026 0.02437
Mg3 0.00743 0.00089 0.00063
Mg4 -0.00012 0.00110 -0.00081

O4 moved by 0.00003 0.01500 0.00000; energy -32249.358659
Li1 0.00068 0.01360 -0.00029
Li2 -0.00036 0.00013 -0.00401
Li3 0.00030 -0.00011 0.00176
Li4 -0.00031 0.00179 -0.00002
Li5 0.00033 -0.00556 -0.00013
Li6 0.00057 -0.00315 -0.00017
Li7 0.00010 0.00067 -0.00264
Li8 -0.00006 0.00158 0.00027
Li9 -0.00046 -0.00322 0.00002
Li10 -0.00068 -0.00013 0.00254
Li11 0.00111 -0.01416 0.00193
Li12 0.00026 -0.00152 -0.00034
Li13 0.00007 0.01484 0.00034
Li14 -0.00131 0.01375 0.00059
Li15 0.00027 -0.00159 0.00426
Li16 -0.00005 -0.00176 0.00010
N1 -0.00106 0.00137 -0.00107
N2 -0.00133 -0.00073 0.00607
N3 -0.00036 -0.00290 0.00055
N4 -0.00669 -0.00301 0.00901
N5 -0.00090 -0.00216 0.00179
N6 -0.00242 0.00295 -0.00816
N7 -0.00086 0.00209 -0.00043
N8 -0.00177 -0.00110 -0.00840
O1 0.00011 -0.00002 0.00006
O2 0.00857 0.01087 0.00973
O3 0.00128 -0.00226 -0.00314
O4 -0.00086 -0.15544 -0.01656
O5 -0.00220 0.00494 -0.01120
O6 0.00099 0.00158 0.00026
O7 0.00084 -0.00170 0.00102
O8 0.00031 -0.00076 0.00038
O9 -0.00013 0.00145 0.00051
O10 -0.01364 0.01061 0.01535
O11 0.00033 -0.00166 -0.00276
O12 0.00032 0.01268 0.00053
O13 0.00386 0.00157 -0.00612
O14 0.00076 0.00143 0.00017
O15 0.00231 0.00406 -0.00187
O16 0.00033 0.00155 -0.00111
O17 0.00005 0.00047 -0.00054
O18 0.01124 0.01187 -0.01188
O19 0.00143 0.00187 0.00306
O20 0.00005 0.00626 0.00029
O21 -0.00165 0.00106 0.00642
O22 0.00091 -0.00155 0.00014
O23 0.00063 0.00287 -0.00193
O24 0.00041 0.00171 -0.00081
O25 -0.00036 -0.00096 -0.00038
O26 -0.00665 0.00989 -0.00735
O27 0.00035 0.00167 0.00398
O28 0.00088 -0.01223 -0.00065
O29 0.00480 0.00028 0.00588
O30 0.00066 -0.00181 0.00029
O31 -0.00140 -0.00040 0.00309
O32 0.00014 -0.00097 0.00062
Mg1 -0.00012 0.06524 0.01383
Mg2 0.00272 0.02655 -0.00126
Mg3 -0.00144 -0.00299 -0.00165
Mg4 -0.00090 -0.00941 0.00004

O4 moved by -0.00003 -0.01500 0.00000; energy -32249.358678
Li1 -0.00037 -0.01341 0.00047
Li2 0.00055 0.00019 0.00412
Li3 -0.00019 -0.00010 -0.00163
Li4 0.00012 -0.00179 -0.00003
Li5 -0.00042 0.00582 -0.00002
Li6 -0.00029 0.00356 0.00019
Li7 -0.00037 -0.00108 0.00265
Li8 -0.00034 -0.00172 0.00016
Li9 0.00026 0.00292 -0.00011
Li10 0.00041 -0.00007 -0.00275
Li11 -0.00113 0.01312 -0.00120
Li12 0.00014 0.00166 -0.00008
Li13 -0.00004 -0.01480 -0.00085
Li14 0.00148 -0.01376 -0.00031
Li15 -0.00059 0.00162 -0.00451
Li16 0.00023 0.00177 -0.00005
N1 -0.00017 -0.00105 -0.00052
N2 0.00048 0.00252 -0.00597
N3 0.00124 0.00113 -0.00067
N4 0.00669 0.00376 -0.01172
N5 0.00087 0.00142 0.00094
N6 0.00229 -0.00331 0.00735
N7 0.00100 -0.00182 0.00129
N8 0.00308 0.00066 0.01010
O1 0.00036 0.00121 0.00049
O2 -0.00866 -0.00966 -0.01043
O3 -0.00150 0.00245 0.00429
O4 0.00044 0.14962 0.01477
O5 0.00170 -0.00564 0.01200
O6 -0.00119 -0.00186 0.00021
O7 -0.00018 0.00211 -0.00161
O8 0.00005 0.00099 0.00039
O9 0.00019 -0.00009 0.00019
O10 0.01365 -0.01005 -0.01510
O11 -0.00040 0.00030 0.00205
O12 -0.00015 -0.01387 0.00029
O13 -0.00418 -0.00230 0.00703
O14 -0.00113 -0.00164 -0.00001
O15 -0.00210 -0.00377 0.00140
O16 0.00002 -0.00082 0.00017
O17 0.00019 -0.00069 -0.00063
O18 -0.01161 -0.01130 0.01230
O19 -0.00192 -0.00306 -0.00364
O20 -0.00016 -0.00684 -0.00037
O21 0.00130 -0.00126 -0.00732
O22 -0.00038 0.00089 0.00015
O23 -0.00027 -0.00266 0.00176
O24 0.00003 -0.00099 -0.00008
O25 -0.00003 0.00021 -0.00051
O26 0.00699 -0.01092 0.00738
O27 0.00005 -0.00091 -0.00311
O28 -0.00060 0.01172 0.00038
O29 -0.00458 -0.00063 -0.00594
O30 -0.00134 0.00144 0.00031
O31 0.00084 0.00114 -0.00335
O32 -0.00042 0.00134 -0.00063
Mg1 0.00056 -0.05797 -0.01233
Mg2 -0.00137 -0.02707 0.00030
Mg3 0.00035 0.00346 0.00245
Mg4 0.00051 0.00988 -0.00006

O4 moved by 0.00205 0.00145 0.01479; energy -32249.358779
Li1 0.00475 0.00035 0.01437
Li2 0.00018 -0.00260 -0.00427
Li3 -0.00033 0.00070 0.00559
Li4 0.00007 -0.00052 -0.00452
Li5 -0.00073 -0.00091 0.00177
Li6 -0.00027 0.00021 0.00330
Li7 -0.00023 0.00016 -0.00260
Li8 -0.00034 -0.00096 -0.00363
Li9 0.00045 -0.00065 0.00304
Li10 -0.00014 -0.00016 -0.00152
Li11 0.00115 0.00249 0.01289
Li12 0.00048 -0.00088 -0.00371
Li13 0.00281 0.00206 0.01475
Li14 -0.00753 0.00154 0.02107
Li15 -0.00007 0.00295 -0.00281
Li16 -0.00020 -0.00059 -0.00396
N1 -0.00543 0.00243 -0.01141
N2 0.00006 0.00159 -0.00607
N3 0.00191 -0.00209 -0.00598
N4 0.00619 0.00439 -0.01219
N5 0.00201 -0.00132 -0.00517
N6 -0.00100 -0.00263 -0.00747
N7 -0.00202 -0.00013 -0.00672
N8 0.00275 -0.01380 -0.00361
O1 0.00166 0.00323 0.00668
O2 0.00777 0.01456 0.00259
O3 -0.00049 0.00179 0.00474
O4 0.01523 -0.02977 -0.13901
O5 0.00237 -0.00710 0.00984
O6 -0.00039 -0.00041 0.00215
O7 0.00099 0.00218 0.00172
O8 0.00292 -0.00291 0.00854
O9 -0.00030 0.00262 0.00427
O10 -0.01264 0.01456 0.00326
O11 -0.00003 -0.00023 0.00218
O12 -0.00027 0.00103 -0.00656
O13 -0.00418 -0.00263 0.00521
O14 -0.00028 0.00003 0.00187
O15 -0.00307 -0.00374 0.00155
O16 -0.00104 0.00012 0.00261
O17 -0.00045 0.00213 0.00370
O18 -0.00715 -0.00803 -0.00100
O19 0.00082 0.00505 0.00452
O20 0.00032 0.00070 -0.00699
O21 -0.00276 0.00338 0.00038
O22 0.00141 -0.00224 0.00279
O23 -0.00036 -0.00179 0.00195
O24 -0.00077 0.00025 0.00342
O25 0.00018 0.00159 0.00370
O26 0.00438 -0.00772 -0.00074
O27 -0.00039 0.00197 0.00457
O28 0.00638 -0.00130 -0.01346
O29 0.00456 0.00236 0.00322
O30 0.00008 -0.00088 0.00222
O31 -0.00622 0.00843 0.00687
O32 0.00110 -0.00066 0.00398
Mg1 0.00229 0.01282 0.02757
Mg2 -0.01589 0.00226 0.03828
Mg3 -0.00100 -0.00149 0.00907
Mg4 0.00075 -0.00179 0.00319

O4 moved by -0.00205 -0.00145 -0.01479; energy -32249.358777
Li1 -0.00587 -0.00020 -0.01514
Li2 0.00001 0.00283 0.00435
Li3 0.00043 -0.00091 -0.00545
Li4 -0.00026 0.00049 0.00448
Li5 0.00061 0.00116 -0.00190
Li6 0.00052 0.00021 -0.00331
Li7 -0.00004 -0.00058 0.00259
Li8 -0.00005 0.00080 0.00406
Li9 -0.00063 0.00037 -0.00315
Li10 -0.00013 -0.00003 0.00131
Li11 -0.00117 -0.00268 -0.01231
Li12 -0.00008 0.00104 0.00329
Li13 -0.00160 -0.00211 -0.01439
Li14 0.00871 -0.00163 -0.02127
Li15 -0.00024 -0.00285 0.00257
Li16 0.00038 0.00062 0.00402
N1 0.00413 -0.00203 0.00974
N2 -0.00090 0.00021 0.00614
N3 -0.00104 0.00031 0.00588
N4 -0.00617 -0.00367 0.00945
N5 -0.00206 0.00059 0.00792
N6 0.00086 0.00237 0.00665
N7 0.00217 0.00042 0.00758
N8 -0.00153 0.01362 0.00518
O1 -0.00117 -0.00202 -0.00608
O2 -0.00784 -0.01320 -0.00343
O3 0.00025 -0.00156 -0.00356
O4 -0.01441 0.03083 0.13895
O5 -0.00288 0.00644 -0.00895
O6 0.00020 0.00014 -0.00168
O7 -0.00032 -0.00182 -0.00232
O8 -0.00252 0.00308 -0.00763
O9 0.00037 -0.00127 -0.00358
O10 0.01264 -0.01388 -0.00327
O11 -0.00004 -0.00111 -0.00286
O12 0.00044 -0.00228 0.00737
O13 0.00385 0.00190 -0.00423
O14 -0.00009 -0.00023 -0.00171
O15 0.00330 0.00403 -0.00201
O16 0.00139 0.00062 -0.00356
O17 0.00070 -0.00236 -0.00489
O18 0.00688 0.00863 0.00118
O19 -0.00131 -0.00631 -0.00512
O20 -0.00043 -0.00127 0.00690
O21 0.00242 -0.00363 -0.00113
O22 -0.00086 0.00154 -0.00249
O23 0.00071 0.00199 -0.00211
O24 0.00122 0.00046 -0.00432
O25 -0.00058 -0.00235 -0.00459
O26 -0.00409 0.00667 0.00063
O27 0.00080 -0.00123 -0.00370
O28 -0.00610 0.00075 0.01320
O29 -0.00432 -0.00276 -0.00323
O30 -0.00076 0.00051 -0.00162
O31 0.00580 -0.00787 -0.00729
O32 -0.00137 0.00102 -0.00398
Mg1 -0.00195 -0.01300 -0.02773
Mg2 0.01522 -0.00298 -0.03799
Mg3 -0.00010 0.00197 -0.00828
Mg4 -0.00110 0.00225 -0.00318

O5 moved by 0.01500 0.00000 0.00000; energy -32249.358558
Li1 0.00386 -0.00174 0.00048
Li2 0.00021 0.00042 0.00081
Li3 -0.00195 -0.00070 0.00409
Li4 -0.00236 0.00059 0.00047
Li5 0.00101 0.00041 0.00077
Li6 0.00666 0.00453 -0.00102
Li7 -0.00025 -0.00008 0.00074
Li8 0.00268 0.00159 -0.00089
Li9 -0.00270 0.00071 -0.00043
Li10 -0.00017 -0.00024 0.00048
Li11 0.00006 -0.00039 0.00023
Li12 0.00049 0.00011 -0.00091
Li13 -0.00062 0.00003 0.00032
Li14 -0.00148 -0.00087 0.00002
Li15 -0.00016 -0.00026 0.00039
Li16 -0.00082 -0.00330 0.00386
N1 -0.00012 0.00015 0.00059
N2 -0.00102 -0.00199 -0.00338
N3 -0.00075 0.00003 0.00379
N4 0.17958 0.05784 -0.12513
N5 -0.00053 -0.00046 0.00294
N6 0.00041 -0.00457 -0.00248
N7 0.00042 -0.00010 0.00116
N8 0.00039 -0.00092 -0.00123
O1 0.00008 -0.00006 -0.00059
O2 0.00074 0.00030 -0.00151
O3 -0.02751 -0.00993 -0.04270
O4 0.00009 -0.00147 0.00290
O5 -0.16657 -0.11168 0.21395
O6 0.00047 0.00003 -0.00013
O7 -0.00046 0.00466 0.00021
O8 -0.00018 0.00024 -0.00048
O9 -0.00137 0.00007 -0.00278
O10 -0.00067 0.00015 -0.00263
O11 0.00048 -0.00035 0.00003
O12 0.00139 0.00188 0.00392
O13 0.00538 -0.00123 0.00265
O14 -0.00074 -0.00007 -0.00095
O15 -0.00756 0.05959 -0.05119
O16 0.00132 0.00051 -0.00217
O17 0.00104 -0.00079 -0.00137
O18 -0.00108 0.00057 -0.00090
O19 0.00061 0.00021 0.00090
O20 0.00223 -0.00493 -0.00385
O21 0.00057 -0.00037 0.00076
O22 0.00027 -0.00015 -0.00034
O23 0.00594 0.00151 0.00200
O24 0.00027 0.00063 -0.00155
O25 -0.00035 -0.00058 -0.00072
O26 0.00136 -0.00033 -0.00122
O27 -0.00126 0.00471 0.00276
O28 0.00148 0.00307 -0.00340
O29 -0.00033 0.00085 0.00093
O30 -0.00048 0.00019 0.00014
O31 0.00001 0.00027 0.00031
O32 -0.00020 0.00036 -0.00054
Mg1 0.00308 0.00160 -0.00115
Mg2 0.00169 -0.00086 0.00124
Mg3 -0.00046 0.00039 0.00058
Mg4 -0.00212 0.00021 0.00123

O5 moved by -0.01500 0.00000 0.00000; energy -32249.358554
Li1 -0.00352 0.00214 -0.00023
Li2 -0.00004 -0.00012 -0.00074
Li3 0.00208 0.00046 -0.00395
Li4 0.00225 -0.00067 -0.00054
Li5 -0.00112 -0.00016 -0.00092
Li6 -0.00647 -0.00408 0.00107
Li7 -0.00001 -0.00035 -0.00077
Li8 -0.00313 -0.00175 0.00132
Li9 0.00255 -0.00103 0.00034
Li10 -0.00009 0.00005 -0.00071
Li11 -0.00009 0.00036 0.00031
Li12 -0.00008 0.00003 0.00050
Li13 0.00063 0.00002 -0.00088
Li14 0.00178 0.00084 0.00023
Li15 -0.00015 0.00031 -0.00065
Li16 0.00099 0.00338 -0.00385
N1 -0.00115 0.00019 -0.00227
N2 -0.00001 0.00387 0.00353
N3 0.00164 -0.00183 -0.00396
N4 -0.17944 -0.05467 0.11660
N5 0.00051 -0.00027 -0.00026
N6 -0.00053 0.00427 0.00166
N7 -0.00029 0.00038 -0.00033
N8 0.00088 0.00060 0.00292
O1 0.00040 0.00128 0.00119
O2 -0.00091 0.00094 0.00073
O3 0.02630 0.01028 0.04411
O4 -0.00031 0.00243 -0.00275
O5 0.16821 0.10732 -0.20684
O6 -0.00069 -0.00031 0.00064
O7 0.00115 -0.00429 -0.00083
O8 0.00057 -0.00003 0.00133
O9 0.00145 0.00130 0.00352
O10 0.00079 0.00044 0.00279
O11 -0.00058 -0.00103 -0.00079
O12 -0.00122 -0.00306 -0.00311
O13 -0.00568 0.00055 -0.00183
O14 0.00037 -0.00014 0.00112
O15 0.00672 -0.05864 0.05005
O16 -0.00098 0.00022 0.00126
O17 -0.00082 0.00056 0.00023
O18 0.00082 0.00001 0.00119
O19 -0.00111 -0.00144 -0.00149
O20 -0.00235 0.00440 0.00379
O21 -0.00096 0.00017 -0.00160
O22 0.00027 -0.00052 0.00065
O23 -0.00574 -0.00127 -0.00226
O24 0.00016 0.00007 0.00071
O25 -0.00004 -0.00017 -0.00016
O26 -0.00108 -0.00071 0.00119
O27 0.00166 -0.00397 -0.00189
O28 -0.00125 -0.00367 0.00313
O29 0.00060 -0.00122 -0.00096
O30 -0.00020 -0.00056 0.00047
O31 -0.00055 0.00039 -0.00062
O32 -0.00007 0.00000 0.00057
Mg1 -0.00269 -0.00208 0.00119
Mg2 -0.00056 0.00033 -0.00209
Mg3 -0.00064 0.00015 0.00023
Mg4 0.00176 0.00025 -0.00125

O5 moved by 0.00003 0.01500 0.00000; energy -32249.357633
Li1 -0.00133 0.01726 -0.00012
Li2 0.00036 0.00042 0.00051
Li3 -0.00227 0.00064 0.00223
Li4 0.00038 0.00001 0.00010
Li5 0.00011 0.00057 -0.00051
Li6 0.00262 -0.00361 -0.00554
Li7 -0.00040 0.00003 0.00049
Li8 -0.00076 -0.00001 -0.00071
Li9 -0.00155 -0.00013 -0.00133
Li10 -0.00020 -0.00036 0.00011
Li11 0.00009 -0.00142 0.00018
Li12 -0.00019 -0.00044 0.00034
Li13 0.00025 -0.00011 0.00042
Li14 0.00070 -0.00070 -0.00016
Li15 -0.00011 -0.00028 0.00012
Li16 0.00094 -0.00411 0.00615
N1 -0.00024 -0.00091 -0.00058
N2 -0.00026 0.00970 -0.00347
N3 0.00022 0.00127 0.00146
N4 0.05844 0.22514 -0.09288
N5 0.00020 0.00235 0.00349
N6 0.00316 -0.01054 -0.00059
N7 0.00047 -0.00039 0.00100
N8 0.00103 -0.00615 -0.00226
O1 0.00015 0.00092 0.00042
O2 -0.00011 -0.00068 -0.00092
O3 -0.01652 -0.04193 0.04900
O4 -0.00374 0.00574 -0.00679
O5 -0.11200 -0.29007 0.15832
O6 -0.00061 -0.00113 0.00023
O7 0.00070 0.01062 0.00049
O8 -0.00006 0.00047 -0.00010
O9 -0.00031 -0.00063 -0.00130
O10 0.00012 -0.00055 -0.00270
O11 0.00031 -0.00206 -0.00027
O12 0.00259 0.00047 0.00516
O13 -0.00140 -0.00260 0.00322
O14 -0.00025 -0.00120 -0.00005
O15 0.06852 0.07605 -0.11666
O16 0.00031 0.00014 -0.00113
O17 0.00077 -0.00210 -0.00306
O18 -0.00001 0.00151 -0.00032
O19 0.00162 0.00344 0.00195
O20 -0.00122 0.00011 0.00230
O21 0.00013 0.00095 0.00028
O22 0.00005 0.00055 -0.00018
O23 -0.00167 -0.00359 -0.00037
O24 0.00050 -0.00003 -0.00170
O25 -0.00021 -0.00038 -0.00060
O26 0.00007 0.00082 -0.00025
O27 -0.00159 0.00600 0.00331
O28 0.00161 0.00136 -0.00224
O29 -0.00089 0.00319 -0.00072
O30 -0.00045 0.00028 0.00011
O31 -0.00160 0.00312 0.00025
O32 -0.00023 0.00041 -0.00046
Mg1 0.00495 0.00427 0.00494
Mg2 0.00000 -0.00104 0.00145
Mg3 -0.00075 -0.00156 0.00041
Mg4 -0.00042 0.00063 -0.00054

O5 moved by -0.00003 -0.01500 0.00000; energy -32249.357647
Li1 0.00150 -0.01907 0.00105
Li2 -0.00019 -0.00013 -0.00044
Li3 0.00248 -0.00097 -0.00223
Li4 -0.00047 -0.00010 -0.00018
Li5 -0.00023 -0.00032 0.00039
Li6 -0.00233 0.00430 0.00554
Li7 0.00015 -0.00046 -0.00052
Li8 0.00028 -0.00021 0.00114
Li9 0.00138 -0.00017 0.00122
Li10 -0.00006 0.00018 -0.00033
Li11 -0.00013 0.00139 0.00035
Li12 0.00058 0.00060 -0.00075
Li13 -0.00021 0.00017 -0.00097
Li14 -0.00038 0.00067 0.00039
Li15 -0.00021 0.00034 -0.00037
Li16 -0.00075 0.00416 -0.00609
N1 -0.00102 0.00124 -0.00110
N2 -0.00065 -0.00792 0.00375
N3 0.00067 -0.00302 -0.00163
N4 -0.05652 -0.22414 0.08619
N5 -0.00022 -0.00304 -0.00079
N6 -0.00333 0.01033 -0.00026
N7 -0.00034 0.00068 -0.00018
N8 0.00022 0.00581 0.00389
O1 0.00033 0.00031 0.00018
O2 -0.00007 0.00193 0.00014
O3 0.01594 0.04249 -0.04701
O4 0.00357 -0.00485 0.00695
O5 0.10744 0.28876 -0.15088
O6 0.00039 0.00084 0.00027
O7 -0.00009 -0.01048 -0.00116
O8 0.00045 -0.00026 0.00094
O9 0.00038 0.00198 0.00202
O10 0.00002 0.00115 0.00291
O11 -0.00038 0.00068 -0.00049
O12 -0.00244 -0.00173 -0.00440
O13 0.00105 0.00191 -0.00236
O14 -0.00011 0.00097 0.00024
O15 -0.06559 -0.07353 0.11221
O16 0.00002 0.00059 0.00022
O17 -0.00053 0.00185 0.00187
O18 -0.00023 -0.00094 0.00061
O19 -0.00209 -0.00465 -0.00253
O20 0.00111 -0.00069 -0.00240
O21 -0.00052 -0.00115 -0.00110
O22 0.00049 -0.00121 0.00048
O23 0.00202 0.00380 0.00017
O24 -0.00006 0.00073 0.00083
O25 -0.00019 -0.00036 -0.00027
O26 0.00018 -0.00188 0.00021
O27 0.00201 -0.00531 -0.00247
O28 -0.00140 -0.00204 0.00201
O29 0.00116 -0.00358 0.00070
O30 -0.00023 -0.00065 0.00050
O31 0.00107 -0.00245 -0.00054
O32 -0.00004 -0.00005 0.00049
Mg1 -0.00472 -0.00491 -0.00502
Mg2 0.00109 0.00053 -0.00231
Mg3 -0.00033 0.00214 0.00038
Mg4 0.00008 -0.00019 0.00055

O5 moved by 0.00205 0.00145 0.01479; energy -32249.356180
Li1 0.00148 0.00567 0.00384
Li2 -0.00047 -0.00024 -0.00265
Li3 0.00354 -0.00002 -0.00459
Li4 0.00737 -0.00673 -0.00320
Li5 0.00023 -0.00079 -0.00255
Li6 -0.00061 -0.01112 0.00581
Li7 0.00042 -0.00068 -0.00244
Li8 -0.00667 -0.00485 -0.00222
Li9 0.00115 -0.00102 0.00347
Li10 -0.00002 0.00041 -0.00181
Li11 0.00017 0.00020 0.00047
Li12 0.00015 0.00072 -0.00004
Li13 -0.00046 0.00008 -0.00210
Li14 -0.00057 0.00129 0.00238
Li15 -0.00015 0.00045 -0.00212
Li16 0.00014 0.00464 -0.00435
N1 -0.00225 -0.00090 -0.00665
N2 -0.00117 0.00011 0.01832
N3 0.00276 -0.00024 -0.00789
N4 -0.07847 -0.05018 0.37256
N5 0.00283 0.00133 -0.00548
N6 0.00288 0.00065 0.00599
N7 -0.00138 -0.00009 -0.00344
N8 0.00224 0.00090 0.00631
O1 0.00101 0.00340 0.00426
O2 0.00054 0.00114 0.00343
O3 -0.05610 0.02019 0.13721
O4 0.00615 -0.01076 0.00936
O5 0.16317 0.10177 -0.51839
O6 -0.00232 -0.00165 0.00344
O7 0.00069 0.00334 -0.00231
O8 0.00144 -0.00038 0.00386
O9 0.00100 0.00181 0.00498
O10 -0.00062 0.00018 0.00727
O11 0.00018 -0.00492 -0.00758
O12 0.00680 0.00967 0.00500
O13 0.00376 0.00200 -0.00841
O14 0.00030 -0.00141 0.00255
O15 -0.03496 -0.06198 0.00196
O16 -0.00168 -0.00045 0.00338
O17 -0.00189 0.00080 0.00326
O18 -0.00036 -0.00039 0.00304
O19 -0.00208 -0.00360 -0.00316
O20 -0.00260 0.00494 0.00208
O21 -0.00147 0.00075 -0.00403
O22 0.00029 -0.00010 0.00165
O23 -0.00018 0.00236 -0.00289
O24 -0.00086 -0.00088 0.00394
O25 0.00021 0.00123 0.00177
O26 0.00054 -0.00071 0.00364
O27 0.00054 -0.00259 -0.00181
O28 -0.00269 -0.00528 0.00273
O29 -0.00090 -0.00042 -0.00426
O30 0.00002 -0.00085 0.00116
O31 -0.00070 0.00125 -0.00145
O32 0.00026 -0.00027 0.00246
Mg1 -0.01050 0.00008 -0.01795
Mg2 0.00159 0.00125 -0.00480
Mg3 -0.00085 0.00050 0.00114
Mg4 -0.00090 0.00029 -0.00421

O5 moved by -0.00205 -0.00145 -0.01479; energy -32249.355992
Li1 -0.00128 -0.00553 -0.00345
Li2 0.00066 0.00055 0.00278
Li3 -0.00344 -0.00023 0.00468
Li4 -0.00770 0.00684 0.00321
Li5 -0.00034 0.00104 0.00242
Li6 0.00090 0.01164 -0.00573
Li7 -0.00069 0.00027 0.00245
Li8 0.00638 0.00478 0.00263
Li9 -0.00135 0.00072 -0.00358
Li10 -0.00025 -0.00060 0.00161
Li11 -0.00020 -0.00029 0.00008
Li12 0.00025 -0.00059 -0.00042
Li13 0.00051 -0.00001 0.00160
Li14 0.00091 -0.00134 -0.00215
Li15 -0.00017 -0.00041 0.00190
Li16 0.00005 -0.00464 0.00437
N1 0.00101 0.00128 0.00508
N2 0.00020 0.00159 -0.01830
N3 -0.00191 -0.00160 0.00783
N4 0.09591 0.06497 -0.41106
N5 -0.00292 -0.00215 0.00827
N6 -0.00299 -0.00105 -0.00683
N7 0.00152 0.00039 0.00431
N8 -0.00099 -0.00128 -0.00468
O1 -0.00055 -0.00224 -0.00374
O2 -0.00071 0.00006 -0.00424
O3 0.05922 -0.02051 -0.14231
O4 -0.00636 0.01164 -0.00930
O5 -0.18510 -0.11690 0.55961
O6 0.00217 0.00142 -0.00302
O7 0.00000 -0.00288 0.00173
O8 -0.00107 0.00059 -0.00309
O9 -0.00095 -0.00044 -0.00430
O10 0.00074 0.00037 -0.00716
O11 -0.00021 0.00360 0.00693
O12 -0.00653 -0.01073 -0.00410
O13 -0.00411 -0.00276 0.00937
O14 -0.00068 0.00123 -0.00242
O15 0.03573 0.06282 -0.00127
O16 0.00205 0.00119 -0.00435
O17 0.00214 -0.00101 -0.00444
O18 0.00011 0.00101 -0.00280
O19 0.00161 0.00242 0.00260
O20 0.00246 -0.00547 -0.00217
O21 0.00111 -0.00096 0.00324
O22 0.00025 -0.00059 -0.00137
O23 0.00058 -0.00211 0.00275
O24 0.00131 0.00162 -0.00487
O25 -0.00061 -0.00200 -0.00267
O26 -0.00028 -0.00030 -0.00372
O27 -0.00016 0.00340 0.00273
O28 0.00291 0.00462 -0.00301
O29 0.00117 0.00009 0.00425
O30 -0.00069 0.00048 -0.00055
O31 0.00014 -0.00057 0.00117
O32 -0.00053 0.00063 -0.00246
Mg1 0.01101 -0.00043 0.01808
Mg2 -0.00053 -0.00179 0.00403
Mg3 -0.00025 0.00003 -0.00033
Mg4 0.00054 0.00016 0.00423

O6 moved by 0.01500 0.00000 0.00000; energy -32249.358778
Li1 0.00007 -0.00018 0.00042
Li2 -0.00434 -0.00139 -0.00326
Li3 0.00061 0.00001 0.00008
Li4 0.00234 -0.00143 0.00131
Li5 -0.00116 0.00043 0.00077
Li6 -0.00006 0.00045 0.00039
Li7 0.00594 0.00058 -0.00276
Li8 -0.00173 -0.00077 0.00071
Li9 0.00010 0.00007 0.00010
Li10 -0.00203 -0.00481 0.00077
Li11 0.00059 0.00007 0.00092
Li12 -0.00068 0.00007 -0.00037
Li13 0.00010 -0.00146 -0.00037
Li14 0.00020 -0.00026 0.00025
Li15 0.00054 0.00014 -0.00097
Li16 0.00234 -0.00004 -0.00139
N1 -0.00041 -0.00496 -0.00410
N2 0.00021 0.00070 -0.00048
N3 -0.00106 0.00279 0.00288
N4 0.00031 0.00450 0.00179
N5 0.16718 0.12616 -0.02650
N6 0.00017 -0.00046 -0.00003
N7 0.00081 -0.00158 0.00107
N8 0.00089 -0.00095 0.00081
O1 0.00305 0.00650 0.00161
O2 -0.00090 0.00073 0.00601
O3 0.00125 -0.00285 -0.00486
O4 -0.00011 0.00160 -0.00038
O5 0.00036 -0.00085 -0.00186
O6 -0.13719 -0.20398 0.05823
O7 0.00039 0.00046 -0.00045
O8 0.00059 0.00146 0.00078
O9 -0.00083 0.00059 -0.00040
O10 0.00133 -0.00021 -0.00040
O11 0.00099 -0.00014 0.00138
O12 0.00016 -0.00171 0.00013
O13 -0.00072 -0.00045 0.00099
O14 0.00678 -0.00312 0.00049
O15 -0.00033 -0.00122 -0.00052
O16 0.00509 -0.00159 -0.00113
O17 -0.04161 0.01446 0.01156
O18 0.00085 0.00092 -0.00049
O19 -0.00034 -0.00025 -0.00007
O20 0.00001 -0.00119 -0.00111
O21 -0.00028 0.00015 -0.00061
O22 -0.00144 0.00309 0.00086
O23 0.00035 0.00019 0.00005
O24 -0.00744 0.06790 -0.04224
O25 0.00114 -0.00412 0.00110
O26 -0.00195 0.00169 -0.00317
O27 0.00018 0.00033 0.00035
O28 0.00029 0.00064 -0.00056
O29 0.00004 -0.00009 -0.00034
O30 0.00022 0.00054 0.00022
O31 -0.00048 0.00090 -0.00027
O32 -0.00094 -0.00053 -0.00045
Mg1 -0.00077 -0.00033 -0.00031
Mg2 0.00031 -0.00085 -0.00033
Mg3 -0.00159 -0.00002 0.00196
Mg4 0.00262 0.00371 0.00218

O6 moved by -0.01500 0.00000 0.00000; energy -32249.358765
Li1 0.00020 0.00037 -0.00020
Li2 0.00458 0.00174 0.00342
Li3 -0.00050 -0.00026 0.00005
Li4 -0.00248 0.00148 -0.00157
Li5 0.00106 -0.00018 -0.00091
Li6 0.00033 -0.00003 -0.00037
Li7 -0.00615 -0.00107 0.00264
Li8 0.00133 0.00064 -0.00030
Li9 -0.00028 -0.00037 -0.00019
Li10 0.00177 0.00470 -0.00103
Li11 -0.00064 -0.00013 -0.00039
Li12 0.00118 0.00011 -0.00001
Li13 -0.00006 0.00154 -0.00016
Li14 0.00012 0.00022 -0.00001
Li15 -0.00087 -0.00011 0.00075
Li16 -0.00222 0.00007 0.00145
N1 -0.00085 0.00537 0.00244
N2 -0.00108 0.00102 0.00059
N3 0.00181 -0.00472 -0.00318
N4 -0.00028 -0.00382 -0.00455
N5 -0.16883 -0.12458 0.02861
N6 -0.00031 0.00019 -0.00081
N7 -0.00070 0.00200 -0.00017
N8 0.00036 0.00063 0.00085
O1 -0.00260 -0.00535 -0.00104
O2 0.00076 0.00049 -0.00687
O3 -0.00150 0.00312 0.00614
O4 -0.00015 -0.00059 0.00044
O5 -0.00081 0.00015 0.00277
O6 0.14029 0.20132 -0.05603
O7 0.00029 -0.00010 -0.00016
O8 -0.00021 -0.00129 0.00005
O9 0.00091 0.00083 0.00118
O10 -0.00123 0.00079 0.00048
O11 -0.00103 -0.00117 -0.00199
O12 0.00001 0.00050 0.00066
O13 0.00036 -0.00027 -0.00005
O14 -0.00716 0.00306 -0.00033
O15 0.00054 0.00150 0.00004
O16 -0.00491 0.00242 0.00020
O17 0.04127 -0.01557 -0.01303
O18 -0.00111 -0.00034 0.00077
O19 -0.00014 -0.00097 -0.00053
O20 -0.00013 0.00063 0.00102
O21 -0.00010 -0.00036 -0.00022
O22 0.00200 -0.00380 -0.00057
O23 0.00001 0.00005 -0.00023
O24 0.00683 -0.06628 0.04071
O25 -0.00148 0.00320 -0.00201
O26 0.00223 -0.00273 0.00314
O27 0.00021 0.00042 0.00053
O28 -0.00005 -0.00126 0.00028
O29 0.00024 -0.00028 0.00033
O30 -0.00091 -0.00102 0.00039
O31 -0.00006 -0.00025 -0.00003
O32 0.00068 0.00087 0.00047
Mg1 0.00114 -0.00012 0.00032
Mg2 0.00079 0.00031 -0.00046
Mg3 0.00052 0.00057 -0.00117
Mg4 -0.00301 -0.00329 -0.00217

O6 moved by 0.00003 0.01500 0.00000; energy -32249.353888
Li1 0.00017 -0.00014 0.00051
Li2 -0.00468 -0.00007 -0.00449
Li3 0.00051 0.00021 -0.00046
Li4 -0.00125 -0.00136 0.00290
Li5 -0.00207 0.00128 0.00240
Li6 -0.00004 0.00042 0.00033
Li7 0.00440 0.00507 -0.00988
Li8 0.00029 -0.00036 0.00266
Li9 0.00011 0.00030 0.00015
Li10 -0.00125 -0.01001 0.00187
Li11 0.00070 0.00017 0.00131
Li12 -0.00773 -0.00542 -0.00463
Li13 -0.00025 -0.00221 -0.00139
Li14 0.00009 -0.00051 0.00049
Li15 0.00055 -0.00082 -0.00160
Li16 0.00728 -0.00434 -0.00380
N1 0.00043 -0.01266 -0.00774
N2 -0.00065 0.00882 0.00251
N3 0.00020 0.01818 0.00237
N4 0.00112 0.00633 0.00139
N5 0.13596 0.57554 -0.03355
N6 0.00063 -0.00177 0.00030
N7 0.00456 -0.01988 -0.00227
N8 0.00121 -0.00408 -0.00047
O1 0.00652 0.01230 0.00379
O2 -0.00007 -0.00201 0.00754
O3 0.00025 -0.00416 -0.00291
O4 -0.00017 0.00225 -0.00042
O5 -0.00005 -0.00135 -0.00107
O6 -0.21695 -0.80236 0.05718
O7 0.00004 0.00124 -0.00083
O8 0.00042 0.00293 0.00107
O9 0.00047 -0.00473 -0.00439
O10 -0.00020 -0.00162 0.00211
O11 -0.00070 -0.00511 -0.00496
O12 0.00017 -0.00245 0.00013
O13 -0.00004 -0.00141 -0.00082
O14 -0.00244 -0.00959 0.00043
O15 -0.00128 -0.00246 0.00042
O16 0.00129 -0.00330 0.00203
O17 0.02725 0.13271 0.06992
O18 0.00138 0.00348 -0.00123
O19 -0.00002 0.00193 0.00202
O20 0.00001 -0.00174 -0.00192
O21 -0.00044 0.00079 -0.00041
O22 -0.00320 0.00734 0.00112
O23 0.00030 -0.00402 0.00085
O24 0.06045 0.07618 -0.08071
O25 -0.00786 0.01669 0.00167
O26 -0.00250 0.00344 -0.00402
O27 0.00014 0.00109 0.00050
O28 0.00031 0.00144 -0.00047
O29 -0.00018 0.00027 -0.00071
O30 -0.00093 0.01277 -0.00064
O31 -0.00080 0.00354 -0.00070
O32 -0.00484 0.01133 0.00150
Mg1 -0.00056 -0.00041 -0.00083
Mg2 0.00107 -0.00233 -0.00240
Mg3 -0.00180 -0.00044 0.00286
Mg4 0.00471 0.00510 0.00540

O6 moved by -0.00003 -0.01500 0.00000; energy -32249.354267
Li1 0.00010 0.00032 -0.00029
Li2 0.00482 0.00032 0.00455
Li3 -0.00040 -0.00046 0.00059
Li4 0.00104 0.00089 -0.00216
Li5 0.00192 -0.00101 -0.00248
Li6 0.00029 0.00001 -0.00031
Li7 -0.00447 -0.00555 0.00951
Li8 -0.00069 0.00018 -0.00221
Li9 -0.00028 -0.00058 -0.00025
Li10 0.00099 0.00969 -0.00205
Li11 -0.00073 -0.00023 -0.00077
Li12 0.00795 0.00546 0.00411
Li13 0.00029 0.00225 0.00085
Li14 0.00022 0.00046 -0.00026
Li15 -0.00087 0.00088 0.00136
Li16 -0.00692 0.00429 0.00375
N1 -0.00173 0.01283 0.00603
N2 -0.00023 -0.00685 -0.00233
N3 0.00058 -0.01969 -0.00231
N4 -0.00105 -0.00541 -0.00402
N5 -0.11335 -0.50780 0.03088
N6 -0.00076 0.00145 -0.00115
N7 -0.00434 0.01994 0.00307
N8 0.00004 0.00367 0.00205
O1 -0.00611 -0.01113 -0.00312
O2 -0.00009 0.00323 -0.00822
O3 -0.00043 0.00429 0.00393
O4 -0.00008 -0.00120 0.00047
O5 -0.00039 0.00062 0.00190
O6 0.18979 0.72712 -0.05181
O7 0.00064 -0.00085 0.00022
O8 -0.00005 -0.00268 -0.00027
O9 -0.00039 0.00598 0.00498
O10 0.00032 0.00217 -0.00200
O11 0.00060 0.00365 0.00412
O12 0.00001 0.00120 0.00067
O13 -0.00031 0.00066 0.00174
O14 0.00203 0.00927 -0.00025
O15 0.00145 0.00265 -0.00088
O16 -0.00082 0.00395 -0.00298
O17 -0.02527 -0.12723 -0.06835
O18 -0.00159 -0.00284 0.00147
O19 -0.00045 -0.00307 -0.00251
O20 -0.00014 0.00115 0.00180
O21 0.00007 -0.00099 -0.00038
O22 0.00373 -0.00794 -0.00082
O23 0.00007 0.00413 -0.00100
O24 -0.05771 -0.07341 0.07717
O25 0.00763 -0.01756 -0.00239
O26 0.00272 -0.00441 0.00392
O27 0.00026 -0.00032 0.00040
O28 -0.00007 -0.00202 0.00019
O29 0.00045 -0.00063 0.00070
O30 0.00024 -0.01304 0.00125
O31 0.00025 -0.00282 0.00042
O32 0.00459 -0.01108 -0.00159
Mg1 0.00091 -0.00005 0.00082
Mg2 0.00003 0.00175 0.00160
Mg3 0.00071 0.00097 -0.00204
Mg4 -0.00497 -0.00459 -0.00532

O6 moved by 0.00205 0.00145 0.01479; energy -32249.358155
Li1 0.00022 0.00044 -0.00075
Li2 -0.00193 -0.00126 -0.00035
Li3 0.00053 -0.00032 -0.00157
Li4 0.00117 -0.00283 0.01421
Li5 0.00079 0.00015 -0.00185
Li6 0.00020 -0.00009 -0.00109
Li7 0.00156 -0.00337 0.00443
Li8 -0.00061 0.00046 0.00121
Li9 -0.00017 -0.00028 -0.00133
Li10 -0.00128 0.00359 -0.00044
Li11 0.00020 0.00002 -0.00040
Li12 -0.00327 -0.00127 -0.00073
Li13 -0.00004 -0.00074 -0.00056
Li14 0.00015 0.00013 -0.00091
Li15 0.00020 0.00057 0.00016
Li16 0.00380 -0.00155 -0.00103
N1 0.00021 -0.00167 -0.00002
N2 0.00137 -0.00098 -0.00483
N3 0.00013 0.00075 0.00815
N4 0.00037 -0.00168 -0.00531
N5 0.00513 0.03663 0.18784
N6 -0.00056 -0.00006 -0.00154
N7 0.00186 -0.00034 0.00458
N8 -0.00017 -0.00032 -0.00127
O1 0.00053 0.00131 -0.00050
O2 0.00248 0.00281 0.00933
O3 -0.00341 0.00246 0.00582
O4 -0.00004 0.00085 0.00183
O5 -0.00050 -0.00053 0.00327
O6 0.01765 -0.04726 -0.22219
O7 0.00046 -0.00022 -0.00009
O8 -0.00026 0.00095 -0.00084
O9 0.00015 -0.00124 -0.00321
O10 -0.00117 0.00135 0.00178
O11 0.00212 0.00178 0.00523
O12 0.00038 -0.00103 0.00244
O13 -0.00141 -0.00069 0.00302
O14 0.00092 -0.00108 -0.00149
O15 -0.00037 0.00035 0.00064
O16 0.00298 -0.00040 -0.00343
O17 0.01745 0.10966 -0.00242
O18 -0.00090 -0.00130 0.00169
O19 0.00005 0.00065 0.00133
O20 -0.00022 -0.00062 0.00230
O21 0.00040 -0.00031 0.00109
O22 -0.00088 0.00163 -0.00024
O23 0.00037 0.00070 0.00108
O24 -0.04446 -0.09541 0.00607
O25 0.00088 -0.00398 -0.00196
O26 0.00073 -0.00147 0.00097
O27 0.00040 0.00089 0.00096
O28 0.00023 -0.00013 0.00142
O29 0.00023 -0.00033 0.00082
O30 -0.00024 0.00033 -0.00125
O31 -0.00027 0.00019 0.00059
O32 -0.00131 0.00241 -0.00220
Mg1 -0.00070 -0.00033 -0.00271
Mg2 0.00059 -0.00055 -0.00083
Mg3 -0.00091 0.00059 -0.00120
Mg4 -0.00183 0.00200 -0.00373

O6 moved by -0.00205 -0.00145 -0.01479; energy -32249.358149
Li1 0.00005 -0.00025 0.00096
Li2 0.00212 0.00156 0.00050
Li3 -0.00042 0.00006 0.00171
Li4 -0.00137 0.00213 -0.01362
Li5 -0.00088 0.00009 0.00169
Li6 0.00006 0.00050 0.00109
Li7 -0.00145 0.00271 -0.00516
Li8 0.00020 -0.00062 -0.00082
Li9 -0.00001 -0.00002 0.00122
Li10 0.00104 -0.00365 0.00022
Li11 -0.00025 -0.00007 0.00093
Li12 0.00374 0.00147 0.00033
Li13 0.00008 0.00080 0.00003
Li14 0.00017 -0.00017 0.00114
Li15 -0.00053 -0.00052 -0.00037
Li16 -0.00367 0.00162 0.00110
N1 -0.00146 0.00221 -0.00145
N2 -0.00223 0.00268 0.00491
N3 0.00074 -0.00271 -0.00832
N4 -0.00035 0.00236 0.00256
N5 -0.00642 -0.04180 -0.18482
N6 0.00041 -0.00022 0.00068
N7 -0.00175 0.00085 -0.00361
N8 0.00141 0.00000 0.00290
O1 -0.00015 -0.00026 0.00104
O2 -0.00267 -0.00161 -0.01032
O3 0.00309 -0.00219 -0.00452
O4 -0.00021 0.00017 -0.00177
O5 0.00006 -0.00017 -0.00237
O6 -0.01766 0.04908 0.22239
O7 0.00021 0.00058 -0.00051
O8 0.00063 -0.00075 0.00161
O9 -0.00008 0.00265 0.00396
O10 0.00129 -0.00075 -0.00171
O11 -0.00209 -0.00307 -0.00574
O12 -0.00021 -0.00018 -0.00163
O13 0.00105 -0.00004 -0.00206
O14 -0.00127 0.00097 0.00165
O15 0.00057 -0.00007 -0.00112
O16 -0.00269 0.00120 0.00247
O17 -0.01738 -0.10774 0.00069
O18 0.00063 0.00186 -0.00141
O19 -0.00052 -0.00186 -0.00191
O20 0.00009 0.00006 -0.00237
O21 -0.00077 0.00010 -0.00190
O22 0.00147 -0.00239 0.00051
O23 0.00000 -0.00043 -0.00124
O24 0.04582 0.09715 -0.00656
O25 -0.00119 0.00307 0.00105
O26 -0.00043 0.00038 -0.00097
O27 -0.00001 -0.00014 -0.00006
O28 0.00001 -0.00048 -0.00168
O29 0.00005 -0.00004 -0.00082
O30 -0.00044 -0.00080 0.00184
O31 -0.00026 0.00045 -0.00088
O32 0.00103 -0.00206 0.00217
Mg1 0.00105 -0.00013 0.00270
Mg2 0.00050 0.00002 0.00005
Mg3 -0.00016 -0.00003 0.00198
Mg4 0.00141 -0.00157 0.00365

O7 moved by 0.01500 0.00000 0.00000; energy -32249.358834
Li1 0.00739 0.00038 0.00550
Li2 0.00016 0.00015 -0.00009
Li3 0.00007 0.00127 0.00015
Li4 -0.00164 0.00062 -0.00043
Li5 -0.00054 0.00030 -0.00084
Li6 -0.00169 0.00469 -0.00115
Li7 -0.00021 0.00024 -0.00029
Li8 0.00220 0.00121 -0.00087
Li9 0.00057 -0.00022 0.00071
Li10 -0.00014 -0.00048 -0.00045
Li11 -0.00100 -0.00028 -0.00053
Li12 0.00227 0.00008 0.00117
Li13 -0.00071 0.00008 -0.00006
Li14 -0.00369 0.00123 0.00313
Li15 -0.00016 0.00002 -0.00027
Li16 -0.00058 -0.00001 0.00009
N1 -0.00005 0.00071 -0.00037
N2 -0.00025 0.00587 0.00323
N3 0.00064 -0.00023 0.00001
N4 0.00070 0.00182 -0.00222
N5 0.00024 -0.00002 0.00095
N6 0.16210 -0.11750 0.02771
N7 0.00038 -0.00408 -0.00260
N8 -0.00134 -0.00254 -0.00203
O1 0.00134 -0.00006 -0.00163
O2 -0.00015 -0.00036 0.00007
O3 0.00102 0.00380 -0.00071
O4 0.00092 0.00102 0.00050
O5 -0.00102 0.00005 0.00086
O6 -0.00005 -0.00043 0.00038
O7 -0.13021 0.18973 -0.06154
O8 -0.00032 0.00010 0.00001
O9 -0.00005 0.00034 0.00011
O10 -0.00021 -0.00062 0.00039
O11 0.00281 -0.00656 -0.00160
O12 0.00092 -0.00116 0.00097
O13 0.00025 -0.00165 0.00012
O14 -0.00037 -0.00056 0.00017
O15 0.00066 -0.00039 -0.00015
O16 0.00014 0.00016 -0.00039
O17 0.00009 -0.00006 -0.00047
O18 -0.00044 0.00133 0.00108
O19 -0.00109 -0.00081 0.00014
O20 -0.00242 -0.00229 0.00295
O21 0.00486 0.00166 0.00043
O22 0.00050 -0.00060 0.00003
O23 -0.00144 -0.00324 -0.00076
O24 0.00008 0.00024 -0.00005
O25 0.00129 0.00247 0.00493
O26 0.00019 0.00047 0.00030
O27 -0.04230 -0.01112 -0.01033
O28 -0.00111 -0.00038 -0.00614
O29 -0.00981 -0.06561 0.04122
O30 -0.00078 0.00124 0.00058
O31 0.00684 0.00258 -0.00054
O32 0.00037 0.00073 0.00214
Mg1 0.00004 0.00024 -0.00006
Mg2 0.00192 -0.00052 -0.00051
Mg3 0.00205 -0.00312 -0.00182
Mg4 0.00077 0.00004 -0.00115

O7 moved by -0.01500 0.00000 0.00000; energy -32249.358807
Li1 -0.00709 -0.00010 -0.00513
Li2 0.00002 0.00014 0.00019
Li3 0.00004 -0.00155 -0.00002
Li4 0.00146 -0.00066 0.00040
Li5 0.00044 -0.00005 0.00071
Li6 0.00196 -0.00434 0.00120
Li7 -0.00005 -0.00067 0.00028
Li8 -0.00256 -0.00144 0.00151
Li9 -0.00076 -0.00006 -0.00083
Li10 -0.00012 0.00029 0.00023
Li11 0.00099 0.00024 0.00108
Li12 -0.00194 0.00006 -0.00161
Li13 0.00075 -0.00003 -0.00048
Li14 0.00407 -0.00133 -0.00296
Li15 -0.00015 0.00003 0.00003
Li16 0.00086 -0.00001 -0.00009
N1 -0.00119 -0.00029 -0.00126
N2 -0.00064 -0.00415 -0.00309
N3 0.00024 -0.00158 -0.00016
N4 -0.00069 -0.00122 -0.00057
N5 -0.00029 -0.00073 0.00178
N6 -0.16396 0.11572 -0.02800
N7 -0.00025 0.00443 0.00347
N8 0.00248 0.00235 0.00385
O1 -0.00084 0.00122 0.00211
O2 -0.00001 0.00160 -0.00088
O3 -0.00121 -0.00340 0.00193
O4 -0.00120 0.00001 -0.00043
O5 0.00060 -0.00074 0.00001
O6 -0.00015 0.00017 0.00009
O7 0.13422 -0.18795 0.05930
O8 0.00069 0.00010 0.00079
O9 0.00011 0.00103 0.00061
O10 0.00033 0.00122 -0.00029
O11 -0.00290 0.00526 0.00090
O12 -0.00076 -0.00005 -0.00018
O13 -0.00060 0.00095 0.00080
O14 0.00000 0.00038 0.00000
O15 -0.00047 0.00078 -0.00032
O16 0.00021 0.00057 -0.00053
O17 0.00015 -0.00017 -0.00071
O18 0.00019 -0.00076 -0.00082
O19 0.00062 -0.00045 -0.00080
O20 0.00233 0.00172 -0.00308
O21 -0.00540 -0.00197 -0.00124
O22 0.00004 -0.00010 0.00028
O23 0.00183 0.00348 0.00059
O24 0.00036 0.00047 -0.00083
O25 -0.00169 -0.00326 -0.00592
O26 0.00007 -0.00152 -0.00035
O27 0.04218 0.01278 0.01150
O28 0.00139 -0.00022 0.00593
O29 0.00902 0.06444 -0.04064
O30 0.00011 -0.00163 0.00003
O31 -0.00733 -0.00206 0.00025
O32 -0.00065 -0.00038 -0.00215
Mg1 0.00032 -0.00072 0.00005
Mg2 -0.00083 -0.00003 -0.00030
Mg3 -0.00318 0.00372 0.00262
Mg4 -0.00115 0.00043 0.00117

O7 moved by 0.00003 0.01500 0.00000; energy -32249.354288
Li1 -0.00336 0.00579 -0.00759
Li2 0.00002 -0.00016 0.00042
Li3 0.00037 -0.00222 -0.00104
Li4 -0.00066 -0.00034 0.00241
Li5 0.00048 -0.00025 0.00117
Li6 0.00120 -0.00932 0.00231
Li7 -0.00003 -0.00062 0.00040
Li8 0.00095 -0.00094 0.00212
Li9 -0.00077 -0.00106 -0.00144
Li10 -0.00031 0.00022 0.00022
Li11 0.00193 0.00115 0.00267
Li12 -0.00694 -0.00419 -0.00402
Li13 0.00038 -0.00011 -0.00072
Li14 0.00427 -0.00010 -0.00419
Li15 -0.00001 0.00030 0.00009
Li16 0.00797 -0.00524 -0.00435
N1 -0.00022 0.00773 0.00180
N2 -0.00147 -0.01196 -0.00676
N3 -0.00005 -0.00485 -0.00153
N4 -0.00471 -0.01952 -0.00432
N5 -0.00074 -0.00196 0.00212
N6 -0.10406 0.50292 -0.03136
N7 -0.00100 0.00620 0.00304
N8 0.00066 0.01887 0.00301
O1 0.00085 -0.00379 -0.00439
O2 0.00013 0.00242 -0.00115
O3 0.00738 0.01729 0.00275
O4 0.00023 -0.00138 0.00219
O5 0.00426 0.01023 0.00199
O6 0.00018 0.00090 -0.00031
O7 0.17691 -0.72513 0.05281
O8 -0.00008 -0.00083 -0.00111
O9 -0.00021 0.00330 0.00284
O10 0.00014 0.00178 -0.00002
O11 -0.00654 0.01118 0.00306
O12 -0.00135 0.00242 -0.00093
O13 -0.00047 0.00242 0.00109
O14 0.00034 0.00314 -0.00041
O15 0.00087 0.01299 -0.00104
O16 0.00034 0.00121 -0.00028
O17 0.00021 0.00057 -0.00060
O18 0.00006 -0.00153 -0.00144
O19 -0.00059 -0.00600 -0.00490
O20 0.00308 0.00339 -0.00396
O21 -0.00115 -0.00386 0.00218
O22 0.00012 -0.00426 0.00097
O23 0.00363 0.00780 0.00083
O24 0.00059 0.00081 -0.00121
O25 -0.00060 -0.00456 -0.00379
O26 0.00019 -0.00213 -0.00057
O27 -0.02289 0.12944 0.06799
O28 0.00050 -0.00305 0.00750
O29 -0.05631 0.07396 -0.07893
O30 0.00108 -0.00285 0.00095
O31 0.00266 -0.00908 0.00016
O32 -0.00024 -0.00086 -0.00134
Mg1 -0.00040 -0.00225 -0.00195
Mg2 -0.00019 0.00036 -0.00127
Mg3 -0.00537 0.00498 0.00594
Mg4 -0.00125 0.00057 0.00192

O7 moved by -0.00003 -0.01500 0.00000; energy -32249.353906
Li1 0.00384 -0.00554 0.00820
Li2 0.00016 0.00047 -0.00032
Li3 -0.00027 0.00198 0.00118
Li4 0.00048 0.00035 -0.00249
Li5 -0.00058 0.00051 -0.00132
Li6 -0.00093 0.00987 -0.00234
Li7 -0.00023 0.00021 -0.00041
Li8 -0.00138 0.00125 -0.00248
Li9 0.00059 0.00076 0.00135
Li10 0.00005 -0.00042 -0.00044
Li11 -0.00200 -0.00123 -0.00219
Li12 0.00752 0.00440 0.00369
Li13 -0.00036 0.00015 0.00018
Li14 -0.00399 0.00010 0.00446
Li15 -0.00031 -0.00026 -0.00033
Li16 -0.00797 0.00537 0.00449
N1 -0.00104 -0.00757 -0.00350
N2 0.00054 0.01391 0.00695
N3 0.00092 0.00313 0.00148
N4 0.00483 0.02047 0.00164
N5 0.00071 0.00126 0.00063
N6 0.12517 -0.57179 0.03642
N7 0.00116 -0.00609 -0.00230
N8 0.00050 -0.01950 -0.00154
O1 -0.00042 0.00510 0.00511
O2 -0.00029 -0.00121 0.00035
O3 -0.00747 -0.01694 -0.00173
O4 -0.00050 0.00244 -0.00215
O5 -0.00468 -0.01085 -0.00101
O6 -0.00038 -0.00119 0.00079
O7 -0.20159 0.80075 -0.05889
O8 0.00046 0.00106 0.00195
O9 0.00027 -0.00201 -0.00222
O10 -0.00003 -0.00123 0.00012
O11 0.00640 -0.01250 -0.00386
O12 0.00155 -0.00369 0.00177
O13 0.00011 -0.00319 -0.00015
O14 -0.00071 -0.00340 0.00057
O15 -0.00069 -0.01281 0.00057
O16 0.00002 -0.00049 -0.00068
O17 0.00003 -0.00082 -0.00061
O18 -0.00032 0.00215 0.00175
O19 0.00013 0.00491 0.00445
O20 -0.00325 -0.00402 0.00392
O21 0.00089 0.00374 -0.00299
O22 0.00043 0.00369 -0.00070
O23 -0.00327 -0.00766 -0.00100
O24 -0.00015 -0.00011 0.00033
O25 0.00027 0.00391 0.00307
O26 0.00008 0.00112 0.00052
O27 0.02490 -0.13452 -0.06983
O28 -0.00024 0.00247 -0.00789
O29 0.05881 -0.07640 0.08158
O30 -0.00179 0.00256 -0.00035
O31 -0.00326 0.00986 -0.00047
O32 -0.00002 0.00125 0.00142
Mg1 0.00076 0.00181 0.00194
Mg2 0.00131 -0.00093 0.00047
Mg3 0.00437 -0.00449 -0.00522
Mg4 0.00087 -0.00011 -0.00192

O7 moved by 0.00205 0.00145 0.01479; energy -32249.357939
Li1 0.00330 -0.00105 0.01267
Li2 0.00011 0.00044 -0.00096
Li3 0.00009 -0.00046 -0.00021
Li4 -0.00008 0.00073 0.00088
Li5 -0.00008 0.00035 -0.00112
Li6 0.00068 0.00508 -0.00097
Li7 -0.00022 0.00012 -0.00098
Li8 -0.00071 -0.00207 0.01363
Li9 -0.00027 0.00038 0.00047
Li10 -0.00006 -0.00039 -0.00133
Li11 -0.00110 -0.00008 -0.00171
Li12 -0.00295 -0.00148 -0.00092
Li13 0.00028 0.00000 -0.00153
Li14 0.00096 -0.00092 0.00043
Li15 -0.00023 -0.00020 -0.00140
Li16 0.00335 -0.00134 -0.00041
N1 -0.00228 -0.00172 -0.00551
N2 -0.00118 0.00018 0.00165
N3 0.00130 -0.00091 -0.00216
N4 -0.00148 0.00014 0.00227
N5 0.00050 -0.00021 0.00021
N6 0.04036 0.00583 0.19342
N7 -0.00033 -0.00296 -0.00441
N8 0.00046 0.00076 0.00811
O1 -0.00172 0.00291 0.00551
O2 -0.00011 0.00048 0.00134
O3 -0.00071 -0.00221 -0.00127
O4 0.00144 0.00168 0.00201
O5 0.00061 0.00153 -0.00150
O6 -0.00020 -0.00058 0.00048
O7 -0.05950 0.00639 -0.24556
O8 0.00132 -0.00015 0.00276
O9 -0.00026 0.00189 0.00195
O10 0.00005 0.00033 0.00188
O11 0.00034 -0.00143 -0.00146
O12 0.00123 -0.00230 0.00215
O13 0.00036 0.00015 -0.00088
O14 -0.00024 -0.00035 0.00081
O15 0.00016 0.00043 -0.00173
O16 -0.00040 0.00011 0.00109
O17 -0.00008 0.00040 -0.00009
O18 0.00014 0.00030 0.00292
O19 -0.00055 -0.00256 -0.00369
O20 -0.00132 -0.00176 0.00175
O21 -0.00164 -0.00040 -0.00307
O22 0.00014 0.00028 0.00124
O23 0.00090 0.00122 -0.00066
O24 0.00008 0.00020 0.00043
O25 0.00352 0.00266 0.00619
O26 -0.00008 -0.00055 0.00191
O27 -0.02650 0.10488 -0.00459
O28 -0.00209 0.00183 0.00774
O29 0.04194 -0.11620 0.01896
O30 0.00002 0.00038 0.00127
O31 0.00059 -0.00001 -0.00183
O32 0.00028 0.00009 0.00352
Mg1 0.00017 -0.00037 -0.00050
Mg2 0.00010 -0.00068 -0.00368
Mg3 0.00178 0.00098 -0.00388
Mg4 -0.00018 0.00022 -0.00165

O7 moved by -0.00205 -0.00145 -0.01479; energy -32249.357950
Li1 -0.00235 0.00173 -0.01111
Li2 0.00007 -0.00015 0.00107
Li3 0.00002 0.00020 0.00033
Li4 -0.00011 -0.00074 -0.00090
Li5 -0.00002 -0.00010 0.00100
Li6 -0.00040 -0.00477 0.00099
Li7 -0.00004 -0.00054 0.00098
Li8 0.00038 0.00262 -0.01382
Li9 0.00008 -0.00069 -0.00059
Li10 -0.00021 0.00020 0.00112
Li11 0.00109 0.00004 0.00227
Li12 0.00328 0.00157 0.00045
Li13 -0.00026 0.00005 0.00100
Li14 -0.00063 0.00088 -0.00026
Li15 -0.00009 0.00025 0.00116
Li16 -0.00308 0.00129 0.00042
N1 0.00104 0.00215 0.00391
N2 0.00031 0.00138 -0.00168
N3 -0.00042 -0.00090 0.00203
N4 0.00150 0.00037 -0.00516
N5 -0.00056 -0.00054 0.00254
N6 -0.04145 -0.00174 -0.19482
N7 0.00044 0.00334 0.00529
N8 0.00078 -0.00091 -0.00644
O1 0.00227 -0.00177 -0.00508
O2 -0.00005 0.00076 -0.00215
O3 0.00056 0.00261 0.00250
O4 -0.00169 -0.00068 -0.00194
O5 -0.00106 -0.00224 0.00244
O6 0.00001 0.00033 -0.00002
O7 0.05929 -0.00765 0.24461
O8 -0.00095 0.00035 -0.00197
O9 0.00032 -0.00051 -0.00124
O10 0.00006 0.00025 -0.00178
O11 -0.00051 0.00023 0.00078
O12 -0.00107 0.00110 -0.00135
O13 -0.00071 -0.00087 0.00184
O14 -0.00012 0.00017 -0.00066
O15 0.00002 -0.00006 0.00128
O16 0.00075 0.00062 -0.00203
O17 0.00033 -0.00063 -0.00110
O18 -0.00040 0.00028 -0.00267
O19 0.00009 0.00131 0.00307
O20 0.00123 0.00124 -0.00189
O21 0.00124 0.00015 0.00228
O22 0.00040 -0.00100 -0.00094
O23 -0.00049 -0.00092 0.00051
O24 0.00037 0.00052 -0.00132
O25 -0.00404 -0.00347 -0.00727
O26 0.00035 -0.00049 -0.00198
O27 0.02710 -0.10571 0.00604
O28 0.00232 -0.00242 -0.00791
O29 -0.04075 0.11356 -0.01897
O30 -0.00068 -0.00078 -0.00066
O31 -0.00112 0.00058 0.00154
O32 -0.00055 0.00026 -0.00354
Mg1 0.00019 -0.00010 0.00047
Mg2 0.00101 0.00013 0.00288
Mg3 -0.00292 -0.00041 0.00476
Mg4 -0.00020 0.00024 0.00167

O8 moved by 0.01500 0.00000 0.00000; energy -32249.358542
Li1 0.00000 -0.00013 -0.00107
Li2 0.00387 0.00229 0.00018
Li3 -0.00067 -0.00010 -0.00067
Li4 -0.00284 -0.00100 -0.00077
Li5 0.00007 0.00001 -0.00016
Li6 0.00013 0.00045 -0.00092
Li7 -0.00190 0.00063 0.00042
Li8 0.00307 -0.00198 0.00116
Li9 -0.00014 0.00007 -0.00057
Li10 -0.00291 -0.00091 0.00073
Li11 0.00108 -0.00033 -0.00068
Li12 0.00049 0.00006 0.00043
Li13 0.00097 -0.00080 0.00057
Li14 0.00031 -0.00024 -0.00064
Li15 0.00658 -0.00392 0.00156
Li16 -0.00086 0.00365 -0.00424
N1 0.18157 -0.05586 0.12746
N2 -0.00011 0.00104 -0.00091
N3 0.00094 0.00345 0.00220
N4 0.00084 0.00041 -0.00339
N5 -0.00041 0.00032 0.00382
N6 -0.00164 -0.00083 -0.00505
N7 0.00011 0.00191 0.00527
N8 0.00008 -0.00016 -0.00113
O1 -0.02491 0.01091 0.04964
O2 -0.00011 0.00150 -0.00224
O3 -0.00038 0.00105 0.00189
O4 -0.00082 0.00064 0.00284
O5 -0.00059 -0.00061 0.00178
O6 0.00031 0.00011 -0.00029
O7 -0.00016 -0.00009 0.00094
O8 -0.16926 0.11056 -0.22608
O9 -0.00151 -0.00377 -0.00199
O10 0.00224 -0.00394 0.00499
O11 -0.00017 -0.00038 0.00007
O12 -0.00072 -0.00092 0.00149
O13 -0.00036 -0.00051 0.00110
O14 -0.00111 -0.00452 -0.00049
O15 0.00001 -0.00013 0.00039
O16 -0.00023 -0.00073 -0.00153
O17 0.00108 -0.00107 -0.00190
O18 0.00337 0.00604 0.00581
O19 0.00079 0.00014 0.00071
O20 0.00099 -0.00049 0.00120
O21 -0.00004 -0.00039 0.00086
O22 -0.00648 -0.06272 0.05154
O23 0.00007 -0.00027 0.00015
O24 0.00099 0.00067 -0.00188
O25 0.00047 -0.00068 -0.00128
O26 0.00097 -0.00201 -0.00262
O27 -0.00118 0.00115 0.00401
O28 0.00102 -0.00008 0.00141
O29 0.00138 -0.00048 0.00227
O30 0.00471 -0.00122 -0.00173
O31 0.00034 0.00019 0.00045
O32 0.00540 0.00146 -0.00350
Mg1 0.00143 0.00044 -0.00193
Mg2 -0.00349 0.00106 -0.00866
Mg3 -0.00252 0.00021 -0.00132
Mg4 -0.00013 0.00086 0.00031

O8 moved by -0.01500 0.00000 0.00000; energy -32249.358527
Li1 0.00026 0.00032 0.00130
Li2 -0.00362 -0.00224 -0.00010
Li3 0.00075 -0.00015 0.00082
Li4 0.00274 0.00103 0.00074
Li5 -0.00018 0.00026 0.00002
Li6 0.00013 -0.00003 0.00094
Li7 0.00162 -0.00107 -0.00043
Li8 -0.00352 0.00183 -0.00074
Li9 -0.00004 -0.00037 0.00048
Li10 0.00267 0.00074 -0.00095
Li11 -0.00112 0.00028 0.00122
Li12 -0.00008 0.00010 -0.00088
Li13 -0.00094 0.00086 -0.00111
Li14 0.00000 0.00020 0.00089
Li15 -0.00695 0.00394 -0.00183
Li16 0.00102 -0.00368 0.00433
N1 -0.18235 0.05344 -0.12262
N2 -0.00077 0.00074 0.00105
N3 -0.00005 -0.00522 -0.00233
N4 -0.00081 0.00034 0.00070
N5 0.00038 -0.00107 -0.00112
N6 0.00151 0.00056 0.00425
N7 -0.00014 -0.00172 -0.00444
N8 0.00119 -0.00018 0.00281
O1 0.02432 -0.00983 -0.04921
O2 -0.00003 -0.00020 0.00139
O3 0.00014 -0.00083 -0.00072
O4 0.00056 0.00039 -0.00284
O5 0.00016 -0.00010 -0.00092
O6 -0.00050 -0.00036 0.00077
O7 0.00084 0.00046 -0.00155
O8 0.17158 -0.10625 0.21982
O9 0.00157 0.00513 0.00271
O10 -0.00214 0.00454 -0.00490
O11 0.00011 -0.00098 -0.00077
O12 0.00088 -0.00030 -0.00071
O13 0.00002 -0.00021 -0.00018
O14 0.00076 0.00431 0.00067
O15 0.00019 0.00039 -0.00087
O16 0.00058 0.00147 0.00061
O17 -0.00086 0.00087 0.00074
O18 -0.00363 -0.00553 -0.00560
O19 -0.00129 -0.00134 -0.00132
O20 -0.00110 -0.00008 -0.00132
O21 -0.00034 0.00019 -0.00171
O22 0.00600 0.06131 -0.05055
O23 0.00030 0.00048 -0.00032
O24 -0.00055 0.00003 0.00102
O25 -0.00092 -0.00006 0.00046
O26 -0.00071 0.00094 0.00257
O27 0.00160 -0.00041 -0.00316
O28 -0.00077 -0.00051 -0.00171
O29 -0.00112 0.00012 -0.00231
O30 -0.00555 0.00083 0.00242
O31 -0.00090 0.00048 -0.00077
O32 -0.00571 -0.00114 0.00363
Mg1 -0.00103 -0.00092 0.00196
Mg2 0.00464 -0.00165 0.00785
Mg3 0.00143 0.00034 0.00215
Mg4 -0.00023 -0.00043 -0.00031

O8 moved by 0.00003 0.01500 0.00000; energy -32249.357632
Li1 0.00038 0.00033 0.00063
Li2 0.00129 0.01967 -0.00130
Li3 -0.00010 -0.00025 0.00084
Li4 -0.00033 0.00020 0.00022
Li5 0.00004 -0.00091 -0.00001
Li6 0.00018 -0.00004 0.00025
Li7 -0.00073 -0.00094 -0.00029
Li8 0.00015 0.00019 -0.00080
Li9 -0.00011 -0.00048 0.00022
Li10 0.00141 -0.00014 -0.00147
Li11 -0.00017 0.00042 -0.00018
Li12 0.00058 -0.00049 0.00030
Li13 -0.00234 0.00228 0.00222
Li14 -0.00012 0.00029 0.00066
Li15 -0.00223 -0.00428 -0.00584
Li16 -0.00076 -0.00426 0.00629
N1 -0.05721 0.22696 -0.09222
N2 -0.00077 0.00036 0.00066
N3 -0.00316 -0.01164 -0.00024
N4 -0.00049 -0.00065 -0.00098
N5 -0.00044 -0.00645 -0.00178
N6 0.00027 0.00181 0.00133
N7 -0.00006 0.00920 -0.00336
N8 0.00044 0.00259 0.00299
O1 0.01671 -0.04308 0.04518
O2 0.00264 0.00527 -0.00547
O3 0.00001 0.00031 0.00063
O4 -0.00025 -0.00037 -0.00295
O5 -0.00009 0.00001 -0.00011
O6 0.00128 0.00267 0.00063
O7 0.00034 -0.00075 -0.00048
O8 0.10596 -0.29099 0.15627
O9 0.00196 0.00654 0.00341
O10 -0.00211 0.00238 -0.00291
O11 -0.00003 -0.00067 -0.00053
O12 0.00000 0.00069 -0.00015
O13 0.00005 -0.00014 -0.00004
O14 -0.00062 0.01124 0.00100
O15 0.00035 0.00101 -0.00057
O16 0.00128 0.00391 -0.00124
O17 -0.00174 0.00404 0.00169
O18 0.00159 0.00023 0.00315
O19 -0.00090 -0.00260 -0.00276
O20 -0.00001 0.00114 -0.00035
O21 -0.00048 -0.00046 -0.00167
O22 -0.06834 0.07553 -0.11076
O23 0.00026 0.00055 -0.00029
O24 -0.00006 0.00140 0.00036
O25 -0.00066 -0.00175 -0.00017
O26 -0.00143 0.00066 0.00364
O27 0.00058 -0.00088 -0.00130
O28 0.00005 -0.00158 -0.00073
O29 -0.00010 -0.00038 -0.00082
O30 0.00148 -0.00399 0.00016
O31 0.00027 -0.00070 -0.00027
O32 0.00070 -0.00211 0.00289
Mg1 0.00052 -0.00109 0.00210
Mg2 0.00577 0.00185 0.00459
Mg3 -0.00030 0.00069 -0.00012
Mg4 -0.00041 -0.00234 -0.00015

O8 moved by -0.00003 -0.01500 0.00000; energy -32249.357626
Li1 -0.00010 -0.00014 -0.00039
Li2 -0.00118 -0.01733 0.00064
Li3 0.00021 -0.00001 -0.00069
Li4 0.00024 -0.00014 -0.00024
Li5 -0.00015 0.00115 -0.00012
Li6 0.00009 0.00046 -0.00023
Li7 0.00046 0.00051 0.00027
Li8 -0.00063 -0.00027 0.00123
Li9 -0.00007 0.00018 -0.00031
Li10 -0.00167 -0.00005 0.00127
Li11 0.00014 -0.00046 0.00071
Li12 -0.00019 0.00063 -0.00075
Li13 0.00232 -0.00215 -0.00273
Li14 0.00043 -0.00033 -0.00040
Li15 0.00193 0.00387 0.00555
Li16 0.00095 0.00425 -0.00624
N1 0.05835 -0.22695 0.09495
N2 -0.00011 0.00143 -0.00052
N3 0.00400 0.00978 0.00011
N4 0.00052 0.00141 -0.00170
N5 0.00040 0.00571 0.00452
N6 -0.00039 -0.00213 -0.00211
N7 0.00017 -0.00891 0.00403
N8 0.00084 -0.00298 -0.00132
O1 -0.01669 0.04395 -0.04549
O2 -0.00276 -0.00394 0.00459
O3 -0.00024 -0.00010 0.00052
O4 -0.00001 0.00137 0.00290
O5 -0.00035 -0.00072 0.00097
O6 -0.00147 -0.00294 -0.00015
O7 0.00034 0.00114 -0.00016
O8 -0.11032 0.29166 -0.16244
O9 -0.00187 -0.00512 -0.00267
O10 0.00216 -0.00167 0.00294
O11 -0.00003 -0.00070 -0.00018
O12 0.00018 -0.00190 0.00094
O13 -0.00040 -0.00059 0.00096
O14 0.00018 -0.01119 -0.00077
O15 -0.00016 -0.00076 0.00009
O16 -0.00093 -0.00317 0.00031
O17 0.00198 -0.00427 -0.00286
O18 -0.00181 0.00038 -0.00286
O19 0.00042 0.00141 0.00219
O20 -0.00011 -0.00169 0.00024
O21 0.00009 0.00027 0.00084
O22 0.07170 -0.07851 0.11502
O23 0.00011 -0.00034 0.00013
O24 0.00049 -0.00070 -0.00124
O25 0.00025 0.00103 -0.00065
O26 0.00168 -0.00166 -0.00367
O27 -0.00017 0.00165 0.00216
O28 0.00019 0.00097 0.00044
O29 0.00036 0.00002 0.00077
O30 -0.00217 0.00361 0.00048
O31 -0.00083 0.00140 -0.00005
O32 -0.00098 0.00243 -0.00278
Mg1 -0.00016 0.00058 -0.00204
Mg2 -0.00447 -0.00221 -0.00514
Mg3 -0.00079 -0.00012 0.00093
Mg4 0.00003 0.00277 0.00017

O8 moved by 0.00205 0.00145 0.01479; energy -32249.355119
Li1 -0.00025 -0.00032 -0.00279
Li2 0.00017 0.00636 0.00332
Li3 0.00004 -0.00007 -0.00199
Li4 -0.00845 -0.00705 -0.00345
Li5 0.00020 0.00016 0.00004
Li6 0.00016 0.00064 -0.00209
Li7 0.00002 0.00148 0.00221
Li8 0.00719 -0.00540 -0.00173
Li9 -0.00024 0.00047 -0.00190
Li10 -0.00254 -0.00123 0.00340
Li11 0.00057 -0.00109 -0.00239
Li12 0.00031 0.00070 0.00025
Li13 0.00581 -0.00040 -0.00916
Li14 0.00062 -0.00062 -0.00258
Li15 0.00301 -0.01279 0.00575
Li16 -0.00020 0.00561 -0.00533
N1 0.15594 -0.08665 0.45137
N2 0.00078 0.00064 -0.00382
N3 -0.00207 0.00138 0.00663
N4 0.00206 -0.00071 -0.00776
N5 -0.00174 0.00097 0.00736
N6 -0.00298 0.00071 -0.00944
N7 0.00064 0.00002 0.01997
N8 -0.00214 0.00137 -0.00622
O1 0.05529 0.02223 0.15697
O2 -0.00410 -0.00785 0.00489
O3 -0.00098 0.00328 0.00490
O4 0.00023 0.00045 0.00815
O5 -0.00115 -0.00087 0.00425
O6 0.00044 0.00083 -0.00114
O7 -0.00012 -0.00148 0.00244
O8 -0.24562 0.15484 -0.62584
O9 -0.00079 -0.00342 -0.00250
O10 0.00511 -0.00681 0.00664
O11 -0.00040 0.00088 0.00186
O12 0.00011 -0.00152 0.00366
O13 -0.00091 -0.00081 0.00293
O14 -0.00085 0.00171 -0.00207
O15 -0.00008 0.00018 0.00135
O16 0.00121 -0.00027 -0.00474
O17 0.00217 -0.00337 -0.00378
O18 0.00557 0.00837 0.00594
O19 0.00203 0.00036 0.00366
O20 -0.00003 -0.00077 0.00380
O21 0.00107 -0.00143 0.00407
O22 0.03347 -0.07894 0.01189
O23 -0.00006 -0.00053 0.00083
O24 0.00147 0.00119 -0.00444
O25 -0.00029 -0.00481 -0.00784
O26 -0.00301 0.00614 0.00047
O27 -0.00112 0.00163 0.00586
O28 0.00037 0.00033 0.00397
O29 0.00216 -0.00106 0.00450
O30 0.00139 0.00185 -0.00306
O31 0.00188 -0.00100 0.00326
O32 -0.00135 0.00288 -0.00972
Mg1 0.00004 0.00153 -0.00504
Mg2 -0.00814 0.00051 -0.01246
Mg3 -0.00152 0.00016 -0.00401
Mg4 -0.00039 0.00142 0.00070

O8 moved by -0.00205 -0.00145 -0.01479; energy -32249.355375
Li1 0.00050 0.00050 0.00298
Li2 -0.00004 -0.00595 -0.00342
Li3 0.00006 -0.00019 0.00208
Li4 0.00809 0.00689 0.00334
Li5 -0.00031 0.00011 -0.00018
Li6 0.00010 -0.00022 0.00207
Li7 -0.00028 -0.00188 -0.00222
Li8 -0.00744 0.00513 0.00219
Li9 0.00006 -0.00076 0.00178
Li10 0.00224 0.00104 -0.00360
Li11 -0.00059 0.00105 0.00292
Li12 0.00008 -0.00054 -0.00065
Li13 -0.00579 0.00043 0.00860
Li14 -0.00029 0.00057 0.00279
Li15 -0.00330 0.01263 -0.00607
Li16 0.00038 -0.00554 0.00538
N1 -0.13514 0.06771 -0.40603
N2 -0.00165 0.00113 0.00390
N3 0.00300 -0.00301 -0.00674
N4 -0.00200 0.00142 0.00494
N5 0.00169 -0.00166 -0.00459
N6 0.00279 -0.00094 0.00849
N7 -0.00057 0.00033 -0.01898
N8 0.00334 -0.00163 0.00779
O1 -0.05179 -0.02057 -0.14884
O2 0.00396 0.00911 -0.00563
O3 0.00072 -0.00299 -0.00365
O4 -0.00049 0.00061 -0.00810
O5 0.00070 0.00016 -0.00331
O6 -0.00065 -0.00110 0.00160
O7 0.00079 0.00180 -0.00300
O8 0.22071 -0.13424 0.57340
O9 0.00082 0.00468 0.00314
O10 -0.00503 0.00749 -0.00656
O11 0.00034 -0.00221 -0.00254
O12 0.00006 0.00026 -0.00282
O13 0.00056 0.00008 -0.00197
O14 0.00048 -0.00207 0.00221
O15 0.00028 0.00010 -0.00180
O16 -0.00087 0.00096 0.00379
O17 -0.00191 0.00311 0.00256
O18 -0.00587 -0.00788 -0.00570
O19 -0.00249 -0.00158 -0.00423
O20 -0.00009 0.00016 -0.00385
O21 -0.00144 0.00120 -0.00483
O22 -0.03246 0.07704 -0.01239
O23 0.00043 0.00073 -0.00099
O24 -0.00101 -0.00047 0.00352
O25 -0.00005 0.00403 0.00688
O26 0.00330 -0.00724 -0.00056
O27 0.00150 -0.00089 -0.00494
O28 -0.00012 -0.00090 -0.00421
O29 -0.00185 0.00067 -0.00446
O30 -0.00201 -0.00223 0.00362
O31 -0.00237 0.00163 -0.00349
O32 0.00098 -0.00249 0.00969
Mg1 0.00033 -0.00200 0.00499
Mg2 0.00913 -0.00111 0.01160
Mg3 0.00042 0.00041 0.00477
Mg4 0.00003 -0.00092 -0.00070

O9 moved by 0.01500 0.00000 0.00000; energy -32249.358917
Li1 0.00022 0.00039 0.00029
Li2 -0.00098 0.00183 -0.00196
Li3 0.00059 -0.00016 0.00030
Li4 -0.00106 0.00001 0.00017
Li5 0.00135 -0.00003 0.00165
Li6 0.00049 -0.00009 0.00013
Li7 0.00052 0.00013 -0.00048
Li8 0.00100 -0.00053 0.00093
Li9 -0.00046 0.00007 0.00054
Li10 -0.00054 -0.00016 -0.00119
Li11 -0.00013 -0.00020 0.00057
Li12 0.00884 -0.00297 -0.00067
Li13 -0.00011 -0.00010 -0.00038
Li14 0.00007 -0.00024 0.00048
Li15 0.00030 -0.00183 -0.00001
Li16 0.01053 0.00367 0.00185
N1 0.00269 -0.00423 -0.00175
N2 -0.00207 -0.00020 0.00413
N3 0.14774 -0.00650 -0.04057
N4 0.00157 0.00111 -0.00428
N5 -0.00270 -0.00087 -0.00032
N6 -0.00005 0.00017 0.00041
N7 -0.00045 0.00368 0.00007
N8 0.00119 -0.00009 0.00150
O1 -0.00055 0.00308 0.00160
O2 0.00033 0.00034 0.00013
O3 0.00143 -0.00236 0.00367
O4 0.00034 0.00036 -0.00034
O5 -0.00165 -0.00071 0.00169
O6 -0.00098 0.00023 0.00042
O7 0.00025 -0.00004 -0.00056
O8 -0.00137 0.00205 -0.00040
O9 -0.11919 -0.00177 0.07750
O10 -0.00052 -0.00140 -0.00083
O11 0.00152 0.00053 -0.00303
O12 0.00054 -0.00067 -0.00069
O13 0.00086 0.00033 -0.00166
O14 -0.04220 0.02465 0.02005
O15 0.00112 -0.00054 0.00186
O16 -0.02559 -0.01602 -0.05540
O17 0.01370 -0.00010 0.00095
O18 -0.00091 0.00146 0.00007
O19 0.00055 -0.00077 -0.00079
O20 -0.00034 -0.00026 -0.00059
O21 -0.00033 -0.00011 -0.00076
O22 0.00147 0.00736 -0.00144
O23 0.00160 0.00050 -0.00359
O24 0.00074 0.00069 -0.00041
O25 -0.00002 -0.00173 -0.00084
O26 0.00077 -0.00016 -0.00014
O27 -0.00036 -0.00045 -0.00047
O28 -0.00032 -0.00033 -0.00062
O29 -0.00005 -0.00010 -0.00078
O30 0.00248 -0.00657 0.00096
O31 -0.00028 0.00038 -0.00033
O32 0.00066 -0.00168 0.00222
Mg1 -0.00082 0.00009 0.00045
Mg2 0.00080 0.00003 -0.00084
Mg3 -0.00033 0.00031 0.00087
Mg4 -0.00189 0.00051 0.00069

O9 moved by -0.01500 0.00000 0.00000; energy -32249.358908
Li1 0.00004 -0.00020 -0.00010
Li2 0.00121 -0.00162 0.00198
Li3 -0.00049 -0.00009 -0.00020
Li4 0.00088 -0.00001 -0.00021
Li5 -0.00149 0.00030 -0.00182
Li6 -0.00023 0.00050 -0.00015
Li7 -0.00082 -0.00054 0.00049
Li8 -0.00141 0.00035 -0.00042
Li9 0.00029 -0.00037 -0.00066
Li10 0.00028 -0.00005 0.00101
Li11 0.00010 0.00015 -0.00005
Li12 -0.00897 0.00369 0.00063
Li13 0.00014 0.00014 -0.00016
Li14 0.00025 0.00020 -0.00026
Li15 -0.00061 0.00192 -0.00024
Li16 -0.00979 -0.00318 -0.00138
N1 -0.00390 0.00453 0.00014
N2 0.00122 0.00201 -0.00408
N3 -0.14782 0.00824 0.04447
N4 -0.00148 -0.00032 0.00145
N5 0.00261 0.00049 0.00337
N6 -0.00009 -0.00047 -0.00131
N7 0.00061 -0.00349 0.00079
N8 0.00006 -0.00028 0.00010
O1 0.00100 -0.00185 -0.00104
O2 -0.00054 0.00091 -0.00088
O3 -0.00167 0.00254 -0.00239
O4 -0.00061 0.00068 0.00043
O5 0.00117 -0.00002 -0.00075
O6 0.00076 -0.00063 0.00004
O7 0.00042 0.00044 -0.00003
O8 0.00171 -0.00179 0.00118
O9 0.12078 -0.00250 -0.08226
O10 0.00067 0.00201 0.00101
O11 -0.00159 -0.00193 0.00239
O12 -0.00037 -0.00057 0.00154
O13 -0.00122 -0.00107 0.00263
O14 0.04226 -0.02434 -0.01923
O15 -0.00090 0.00076 -0.00226
O16 0.02498 0.01698 0.05430
O17 -0.01345 -0.00029 -0.00234
O18 0.00069 -0.00089 0.00022
O19 -0.00102 -0.00041 0.00025
O20 0.00022 -0.00032 0.00052
O21 -0.00004 -0.00010 -0.00004
O22 -0.00095 -0.00791 0.00170
O23 -0.00124 -0.00031 0.00347
O24 -0.00032 0.00000 -0.00059
O25 -0.00036 0.00103 -0.00004
O26 -0.00054 -0.00089 0.00011
O27 0.00078 0.00126 0.00141
O28 0.00057 -0.00025 0.00039
O29 0.00033 -0.00026 0.00080
O30 -0.00322 0.00638 -0.00038
O31 -0.00026 0.00029 0.00004
O32 -0.00095 0.00209 -0.00226
Mg1 0.00120 -0.00055 -0.00052
Mg2 0.00030 -0.00061 0.00003
Mg3 -0.00077 0.00023 -0.00009
Mg4 0.00159 -0.00003 -0.00075

O9 moved by 0.00003 0.01500 0.00000; energy -32249.356640
Li1 0.00011 -0.00018 -0.00118
Li2 0.00493 -0.00375 -0.00701
Li3 -0.00048 0.00007 -0.00126
Li4 -0.00011 -0.00043 0.00099
Li5 -0.00133 0.00079 -0.00271
Li6 -0.00005 0.00052 -0.00153
Li7 -0.00292 -0.00120 -0.00088
Li8 -0.00043 -0.00483 0.00751
Li9 0.00007 -0.00008 -0.00132
Li10 0.00009 0.00019 0.00159
Li11 0.00014 0.00007 -0.00076
Li12 -0.00126 -0.00088 -0.00046
Li13 0.00000 -0.00034 -0.00016
Li14 0.00019 -0.00012 -0.00093
Li15 -0.00021 0.00299 0.00190
Li16 0.00171 0.00035 0.00016
N1 0.00706 -0.01586 0.00070
N2 0.00164 0.00873 0.00038
N3 -0.00251 0.31123 0.17428
N4 0.00151 0.00826 -0.00229
N5 -0.00081 0.01212 0.01305
N6 -0.00121 -0.00381 -0.00610
N7 0.00082 -0.01102 -0.00007
N8 0.00009 -0.00207 -0.00227
O1 -0.00212 0.00666 0.00226
O2 -0.00124 0.00145 0.00147
O3 -0.00258 0.00029 -0.00281
O4 -0.00063 0.00129 0.00199
O5 -0.00084 -0.00166 0.00179
O6 -0.00023 -0.00546 -0.00119
O7 -0.00001 0.00285 0.00071
O8 -0.00429 0.00594 -0.00370
O9 -0.00019 -0.42048 -0.29727
O10 0.00123 0.00283 0.00563
O11 0.00121 -0.00235 -0.00305
O12 -0.00017 -0.00115 0.00306
O13 -0.00089 -0.00230 0.00148
O14 0.01229 0.12752 0.09470
O15 0.00062 -0.00427 0.00258
O16 -0.01042 -0.04231 0.02541
O17 0.00013 -0.00650 -0.00770
O18 0.00095 -0.00170 0.00097
O19 -0.00007 0.00150 0.00217
O20 0.00001 -0.00089 0.00196
O21 0.00011 -0.00009 0.00113
O22 0.00384 0.01638 -0.00451
O23 -0.00259 -0.00407 0.00279
O24 0.00054 -0.00100 -0.00467
O25 0.00113 0.00424 0.00100
O26 -0.00069 -0.00151 0.00063
O27 0.00109 0.00785 0.00849
O28 0.00066 0.00025 0.00198
O29 0.00087 0.00012 0.00302
O30 -0.00632 0.01173 -0.00090
O31 -0.00026 0.00110 0.00029
O32 -0.00086 0.00422 -0.00366
Mg1 0.00110 -0.00034 -0.00300
Mg2 0.00051 -0.00169 -0.00032
Mg3 -0.00077 -0.00007 -0.00156
Mg4 0.00182 0.00086 -0.00283

O9 moved by -0.00003 -0.01500 0.00000; energy -32249.356525
Li1 0.00015 0.00036 0.00139
Li2 -0.00482 0.00396 0.00721
Li3 0.00059 -0.00032 0.00140
Li4 -0.00008 0.00037 -0.00107
Li5 0.00120 -0.00054 0.00255
Li6 0.00031 -0.00009 0.00155
Li7 0.00271 0.00076 0.00092
Li8 0.00004 0.00463 -0.00719
Li9 -0.00024 -0.00021 0.00123
Li10 -0.00035 -0.00036 -0.00179
Li11 -0.00017 -0.00012 0.00129
Li12 0.00126 0.00121 0.00030
Li13 0.00003 0.00039 -0.00036
Li14 0.00012 0.00006 0.00117
Li15 -0.00011 -0.00288 -0.00210
Li16 -0.00114 -0.00024 0.00016
N1 -0.00822 0.01616 -0.00238
N2 -0.00256 -0.00695 -0.00017
N3 0.00528 -0.32825 -0.19684
N4 -0.00145 -0.00744 -0.00032
N5 0.00079 -0.01299 -0.01041
N6 0.00106 0.00354 0.00523
N7 -0.00072 0.01136 0.00092
N8 0.00115 0.00170 0.00386
O1 0.00259 -0.00544 -0.00161
O2 0.00105 -0.00017 -0.00227
O3 0.00236 -0.00010 0.00397
O4 0.00037 -0.00025 -0.00194
O5 0.00040 0.00094 -0.00092
O6 0.00001 0.00526 0.00167
O7 0.00068 -0.00246 -0.00130
O8 0.00463 -0.00575 0.00444
O9 -0.00056 0.44077 0.32350
O10 -0.00110 -0.00222 -0.00562
O11 -0.00125 0.00101 0.00232
O12 0.00035 -0.00007 -0.00225
O13 0.00054 0.00157 -0.00056
O14 -0.01352 -0.13334 -0.09945
O15 -0.00042 0.00450 -0.00305
O16 0.01045 0.04419 -0.02511
O17 0.00016 0.00629 0.00658
O18 -0.00119 0.00225 -0.00071
O19 -0.00040 -0.00268 -0.00270
O20 -0.00014 0.00031 -0.00206
O21 -0.00048 -0.00012 -0.00193
O22 -0.00310 -0.01682 0.00472
O23 0.00299 0.00425 -0.00301
O24 -0.00014 0.00173 0.00380
O25 -0.00154 -0.00500 -0.00188
O26 0.00094 0.00044 -0.00068
O27 -0.00069 -0.00694 -0.00745
O28 -0.00041 -0.00084 -0.00225
O29 -0.00059 -0.00048 -0.00301
O30 0.00549 -0.01195 0.00147
O31 -0.00028 -0.00042 -0.00058
O32 0.00059 -0.00384 0.00364
Mg1 -0.00074 -0.00013 0.00301
Mg2 0.00060 0.00115 -0.00044
Mg3 -0.00033 0.00062 0.00235
Mg4 -0.00213 -0.00040 0.00277

O9 moved by 0.00205 0.00145 0.01479; energy -32249.355580
Li1 0.00021 0.00062 -0.00230
Li2 0.00157 -0.00805 -0.00522
Li3 0.00011 0.00010 -0.00272
Li4 -0.00028 0.00140 0.00264
Li5 -0.00314 0.00044 -0.00518
Li6 -0.00017 -0.00016 -0.00319
Li7 -0.00144 -0.00105 0.00012
Li8 -0.00026 0.00014 0.00773
Li9 0.00020 -0.00061 -0.00282
Li10 -0.00025 0.00035 0.00135
Li11 0.00005 0.00042 -0.00201
Li12 0.00229 -0.00163 -0.00083
Li13 -0.00008 -0.00045 -0.00092
Li14 0.00022 0.00041 -0.00194
Li15 0.00064 0.00741 -0.00111
Li16 -0.00181 -0.00312 0.00061
N1 0.00298 -0.00796 0.00241
N2 0.00357 0.00873 -0.00532
N3 -0.01844 0.20272 0.39158
N4 0.00495 0.00564 -0.01278
N5 -0.00102 0.01275 0.02129
N6 -0.00208 -0.00351 -0.00725
N7 0.00228 -0.00635 0.00267
N8 -0.00019 -0.00174 -0.00293
O1 -0.00126 0.00331 -0.00137
O2 -0.00295 0.00417 0.00463
O3 0.00282 -0.00348 0.00732
O4 -0.00021 0.00073 0.00408
O5 -0.00359 -0.00216 0.00598
O6 -0.00098 -0.00517 -0.00288
O7 0.00005 0.00290 0.00114
O8 -0.00275 0.00390 -0.00286
O9 0.05777 -0.32917 -0.54110
O10 0.00186 0.00370 0.00524
O11 -0.00238 -0.00332 0.00045
O12 0.00017 -0.00057 0.00690
O13 -0.00116 -0.00299 0.00433
O14 0.00700 0.08469 0.00409
O15 0.00198 -0.00486 0.00606
O16 -0.05075 0.03795 0.13386
O17 0.00346 -0.00788 -0.01166
O18 0.00189 -0.00302 0.00320
O19 0.00039 0.00198 0.00221
O20 -0.00039 -0.00034 0.00426
O21 0.00023 -0.00027 0.00184
O22 -0.00073 0.00400 -0.00238
O23 -0.00529 -0.00370 0.00596
O24 0.00076 0.00038 -0.00812
O25 0.00033 0.00131 -0.00137
O26 -0.00215 -0.00289 0.00308
O27 0.00121 0.00901 0.00966
O28 0.00042 -0.00038 0.00410
O29 0.00114 0.00003 0.00435
O30 -0.00173 0.00343 -0.00099
O31 -0.00021 0.00052 0.00035
O32 -0.00123 0.00251 -0.00335
Mg1 -0.00008 -0.00110 -0.00626
Mg2 0.00058 -0.00092 -0.00162
Mg3 -0.00051 -0.00009 -0.00367
Mg4 0.00638 0.00130 -0.00934

O9 moved by -0.00205 -0.00145 -0.01479; energy -32249.355343
Li1 0.00006 -0.00043 0.00253
Li2 -0.00137 0.00849 0.00534
Li3 -0.00001 -0.00035 0.00287
Li4 0.00009 -0.00141 -0.00269
Li5 0.00310 -0.00019 0.00512
Li6 0.00043 0.00058 0.00323
Li7 0.00118 0.00064 -0.00015
Li8 -0.00012 -0.00027 -0.00734
Li9 -0.00039 0.00031 0.00274
Li10 -0.00003 -0.00055 -0.00161
Li11 -0.00008 -0.00049 0.00257
Li12 -0.00213 0.00199 0.00047
Li13 0.00011 0.00050 0.00038
Li14 0.00010 -0.00045 0.00219
Li15 -0.00094 -0.00750 0.00081
Li16 0.00263 0.00362 -0.00025
N1 -0.00436 0.00853 -0.00405
N2 -0.00447 -0.00696 0.00548
N3 0.02543 -0.23781 -0.43076
N4 -0.00482 -0.00499 0.01011
N5 0.00094 -0.01373 -0.01881
N6 0.00196 0.00330 0.00657
N7 -0.00215 0.00676 -0.00183
N8 0.00146 0.00139 0.00460
O1 0.00178 -0.00220 0.00190
O2 0.00283 -0.00304 -0.00549
O3 -0.00300 0.00368 -0.00608
O4 -0.00006 0.00030 -0.00404
O5 0.00312 0.00146 -0.00509
O6 0.00084 0.00499 0.00338
O7 0.00063 -0.00254 -0.00176
O8 0.00317 -0.00376 0.00374
O9 -0.06725 0.36693 0.58510
O10 -0.00177 -0.00318 -0.00515
O11 0.00230 0.00196 -0.00117
O12 0.00000 -0.00066 -0.00618
O13 0.00083 0.00226 -0.00341
O14 -0.00716 -0.08616 -0.00301
O15 -0.00173 0.00513 -0.00644
O16 0.05386 -0.03951 -0.14089
O17 -0.00325 0.00775 0.01059
O18 -0.00217 0.00368 -0.00294
O19 -0.00087 -0.00319 -0.00280
O20 0.00028 -0.00023 -0.00439
O21 -0.00061 0.00007 -0.00268
O22 0.00122 -0.00494 0.00275
O23 0.00560 0.00393 -0.00605
O24 -0.00027 0.00033 0.00733
O25 -0.00073 -0.00211 0.00046
O26 0.00246 0.00193 -0.00316
O27 -0.00084 -0.00817 -0.00878
O28 -0.00017 -0.00022 -0.00439
O29 -0.00088 -0.00039 -0.00439
O30 0.00111 -0.00392 0.00162
O31 -0.00034 0.00015 -0.00065
O32 0.00097 -0.00219 0.00342
Mg1 0.00045 0.00067 0.00629
Mg2 0.00052 0.00037 0.00080
Mg3 -0.00059 0.00064 0.00449
Mg4 -0.00691 -0.00085 0.00955

O10 moved by 0.01500 0.00000 0.00000; energy -32249.358417
Li1 0.00338 0.00012 0.00010
Li2 0.02057 0.00009 0.00520
Li3 0.01160 0.00094 0.00023
Li4 -0.00089 -0.00004 0.00059
Li5 0.01090 -0.00026 -0.00031
Li6 0.00261 0.00015 0.00003
Li7 0.01854 0.00068 -0.00423
Li8 0.00062 0.00038 0.00012
Li9 -0.00227 -0.00018 0.00011
Li10 -0.00037 -0.00039 -0.00052
Li11 0.00008 0.00046 -0.00053
Li12 0.00056 -0.00023 0.00030
Li13 -0.00575 0.00024 -0.00058
Li14 -0.00314 0.00005 0.00027
Li15 0.00000 0.00021 -0.00013
Li16 -0.00026 0.00013 -0.00001
N1 -0.00252 0.00095 -0.00511
N2 -0.00021 0.00069 0.00044
N3 0.00175 -0.00158 -0.00417
N4 -0.00068 0.00066 -0.00067
N5 -0.00112 -0.00038 0.00540
N6 -0.00054 -0.00068 -0.00047
N7 0.00544 -0.00152 0.00690
N8 0.00126 0.00086 0.00150
O1 0.00086 0.00131 0.00226
O2 0.04639 0.00116 -0.00036
O3 0.00024 -0.00037 0.00026
O4 0.00558 -0.01316 -0.01230
O5 -0.00096 -0.00031 -0.00014
O6 0.00119 -0.00039 -0.00115
O7 0.00007 0.00027 -0.00028
O8 0.00237 -0.00204 0.00546
O9 -0.00056 0.00184 0.00216
O10 -0.18637 -0.00214 0.02947
O11 -0.00031 -0.00060 -0.00066
O12 0.00468 0.00798 -0.00595
O13 0.00080 -0.00037 0.00028
O14 -0.00121 0.00013 0.00189
O15 0.00016 0.00020 -0.00041
O16 0.00069 0.00174 0.00270
O17 0.00023 -0.00097 -0.00285
O18 -0.00281 0.00044 0.00048
O19 -0.00049 -0.00136 -0.00086
O20 0.00319 -0.00738 0.00472
O21 0.00085 -0.00006 -0.00053
O22 0.00160 -0.00250 0.00153
O23 0.00019 0.00021 -0.00022
O24 0.00252 -0.00080 -0.00320
O25 -0.00126 -0.00206 -0.00344
O26 0.00263 -0.00041 -0.00001
O27 0.00040 0.00084 0.00057
O28 0.00443 0.01063 0.00822
O29 -0.00080 -0.00021 0.00013
O30 -0.00271 0.00298 -0.00097
O31 0.00005 0.00006 -0.00047
O32 0.00034 0.00415 -0.00738
Mg1 0.04480 -0.00036 -0.02327
Mg2 0.02241 0.00069 -0.00075
Mg3 -0.00041 -0.00051 0.00121
Mg4 -0.00836 0.00005 -0.00060

O10 moved by -0.01500 0.00000 0.00000; energy -32249.358423
Li1 -0.00311 0.00004 0.00009
Li2 -0.01879 0.00032 -0.00372
Li3 -0.01293 -0.00109 -0.00122
Li4 0.00071 0.00002 -0.00065
Li5 -0.01100 0.00065 0.00017
Li6 -0.00235 0.00029 -0.00004
Li7 -0.02069 -0.00100 0.00566
Li8 -0.00102 -0.00053 0.00030
Li9 0.00209 -0.00012 -0.00020
Li10 0.00009 0.00020 0.00031
Li11 -0.00011 -0.00052 0.00107
Li12 -0.00016 0.00038 -0.00074
Li13 0.00579 -0.00011 0.00008
Li14 0.00347 -0.00009 -0.00003
Li15 -0.00030 -0.00016 -0.00010
Li16 0.00044 -0.00011 0.00006
N1 0.00125 -0.00061 0.00348
N2 -0.00067 0.00109 -0.00031
N3 -0.00085 -0.00016 0.00402
N4 0.00074 0.00010 -0.00209
N5 0.00107 -0.00039 -0.00268
N6 0.00040 0.00039 -0.00037
N7 -0.00531 0.00178 -0.00603
N8 -0.00001 -0.00121 0.00013
O1 -0.00039 -0.00011 -0.00169
O2 -0.04647 0.00014 -0.00046
O3 -0.00050 0.00061 0.00094
O4 -0.00597 0.01414 0.01225
O5 0.00051 -0.00041 0.00105
O6 -0.00138 0.00015 0.00165
O7 0.00061 0.00010 -0.00033
O8 -0.00201 0.00223 -0.00463
O9 0.00063 -0.00049 -0.00146
O10 0.18491 0.00165 -0.02791
O11 0.00025 -0.00075 -0.00004
O12 -0.00459 -0.00917 0.00669
O13 -0.00115 -0.00036 0.00065
O14 0.00081 -0.00036 -0.00175
O15 0.00002 0.00005 -0.00006
O16 -0.00037 -0.00100 -0.00361
O17 0.00001 0.00075 0.00169
O18 0.00257 0.00018 -0.00021
O19 0.00001 0.00016 0.00029
O20 -0.00324 0.00684 -0.00485
O21 -0.00123 -0.00015 -0.00028
O22 -0.00104 0.00183 -0.00124
O23 0.00018 0.00000 0.00005
O24 -0.00206 0.00153 0.00234
O25 0.00087 0.00132 0.00257
O26 -0.00237 -0.00061 -0.00006
O27 0.00000 -0.00009 0.00031
O28 -0.00411 -0.01126 -0.00856
O29 0.00107 -0.00015 -0.00014
O30 0.00205 -0.00336 0.00158
O31 -0.00060 0.00062 0.00018
O32 -0.00060 -0.00377 0.00739
Mg1 -0.04117 0.00015 0.02015
Mg2 -0.02131 -0.00087 0.00006
Mg3 -0.00070 0.00105 -0.00041
Mg4 0.00801 0.00027 0.00065

O10 moved by 0.00003 0.01500 0.00000; energy -32249.358688
Li1 -0.00012 0.00008 -0.00399
Li2 0.00103 0.01444 0.00023
Li3 -0.00018 0.01463 0.00036
Li4 -0.00024 0.00161 0.00002
Li5 0.00024 -0.01301 0.00134
Li6 0.00037 -0.00136 0.00435
Li7 -0.00079 0.01299 -0.00005
Li8 0.00002 0.00170 0.00019
Li9 -0.00016 -0.00009 0.00263
Li10 -0.00051 -0.00328 -0.00030
Li11 0.00036 -0.00556 0.00030
Li12 0.00035 -0.00165 -0.00020
Li13 0.00021 -0.00005 0.00143
Li14 0.00060 0.00078 -0.00247
Li15 0.00018 -0.00320 -0.00005
Li16 0.00002 -0.00159 -0.00009
N1 0.00043 -0.00155 0.00531
N2 0.00025 0.00254 -0.00059
N3 0.00299 -0.00163 -0.00953
N4 0.00075 0.00186 -0.00192
N5 0.00232 0.00289 -0.00623
N6 0.00068 -0.00199 0.00008
N7 0.00635 -0.00314 0.01054
N8 0.00152 -0.00217 0.00134
O1 -0.00019 -0.00038 -0.00219
O2 0.00061 -0.01142 -0.00092
O3 0.00008 -0.00044 0.00049
O4 -0.01343 0.01086 0.01519
O5 -0.00038 -0.00122 0.00047
O6 -0.00060 -0.00204 0.00155
O7 -0.00058 0.00169 -0.00028
O8 -0.00403 0.00213 -0.00643
O9 -0.00168 0.00321 0.00384
O10 -0.00202 -0.14906 -0.01477
O11 -0.00001 -0.00127 -0.00035
O12 0.01106 0.00959 -0.01052
O13 -0.00037 -0.00149 0.00105
O14 0.00089 -0.00102 0.00321
O15 -0.00082 -0.00132 -0.00030
O16 0.00175 0.00152 0.00659
O17 -0.00004 0.00108 0.00287
O18 0.00003 0.01356 0.00024
O19 -0.00009 0.00011 -0.00017
O20 -0.00721 0.01110 -0.00840
O21 -0.00040 0.00131 -0.00099
O22 -0.00027 0.00258 -0.00178
O23 -0.00054 -0.00133 -0.00002
O24 -0.00446 0.00075 0.00546
O25 -0.00149 -0.00254 -0.00394
O26 0.00022 0.00604 0.00031
O27 0.00029 0.00104 0.00056
O28 0.00883 0.01010 0.00981
O29 -0.00002 0.00095 -0.00050
O30 -0.00234 0.00352 -0.00131
O31 -0.00135 0.00209 -0.00004
O32 0.00177 0.00532 -0.01131
Mg1 0.00185 0.02667 -0.00037
Mg2 -0.00051 0.05759 0.01190
Mg3 -0.00117 -0.00965 0.00037
Mg4 -0.00006 -0.00289 -0.00203

O10 moved by -0.00003 -0.01500 0.00000; energy -32249.358645
Li1 0.00038 0.00009 0.00420
Li2 -0.00094 -0.01417 -0.00013
Li3 0.00029 -0.01489 -0.00025
Li4 0.00006 -0.00164 -0.00008
Li5 -0.00033 0.01426 -0.00166
Li6 -0.00011 0.00180 -0.00432
Li7 0.00062 -0.01342 0.00004
Li8 -0.00043 -0.00186 0.00024
Li9 -0.00001 -0.00019 -0.00274
Li10 0.00026 0.00309 0.00007
Li11 -0.00041 0.00550 0.00025
Li12 0.00005 0.00181 -0.00024
Li13 -0.00018 0.00006 -0.00196
Li14 -0.00028 -0.00084 0.00269
Li15 -0.00052 0.00325 -0.00020
Li16 0.00017 0.00162 0.00014
N1 -0.00165 0.00189 -0.00693
N2 -0.00112 -0.00074 0.00069
N3 -0.00205 -0.00005 0.00935
N4 -0.00068 -0.00110 -0.00086
N5 -0.00235 -0.00355 0.00894
N6 -0.00081 0.00170 -0.00092
N7 -0.00626 0.00342 -0.00973
N8 -0.00026 0.00182 0.00030
O1 0.00066 0.00158 0.00278
O2 -0.00081 0.01258 0.00011
O3 -0.00033 0.00068 0.00071
O4 0.01327 -0.00980 -0.01529
O5 -0.00008 0.00048 0.00046
O6 0.00040 0.00174 -0.00109
O7 0.00126 -0.00132 -0.00032
O8 0.00444 -0.00193 0.00727
O9 0.00172 -0.00186 -0.00312
O10 0.00239 0.15650 0.01669
O11 -0.00006 -0.00008 -0.00035
O12 -0.01078 -0.01082 0.01120
O13 0.00001 0.00075 -0.00010
O14 -0.00128 0.00075 -0.00307
O15 0.00101 0.00157 -0.00016
O16 -0.00137 -0.00080 -0.00745
O17 0.00028 -0.00133 -0.00404
O18 -0.00027 -0.01301 0.00002
O19 -0.00039 -0.00132 -0.00041
O20 0.00701 -0.01166 0.00820
O21 0.00001 -0.00152 0.00018
O22 0.00081 -0.00325 0.00207
O23 0.00090 0.00153 -0.00014
O24 0.00486 -0.00006 -0.00630
O25 0.00111 0.00183 0.00309
O26 0.00003 -0.00707 -0.00037
O27 0.00010 -0.00030 0.00032
O28 -0.00866 -0.01068 -0.01019
O29 0.00029 -0.00131 0.00049
O30 0.00168 -0.00391 0.00191
O31 0.00081 -0.00141 -0.00025
O32 -0.00209 -0.00497 0.01140
Mg1 -0.00173 -0.02715 0.00052
Mg2 0.00155 -0.06589 -0.01419
Mg3 0.00010 0.01019 0.00046
Mg4 -0.00030 0.00343 0.00204

O10 moved by 0.00205 0.00145 0.01479; energy -32249.358758
Li1 0.00022 -0.00266 -0.00423
Li2 0.01030 0.00150 0.02081
Li3 0.00225 0.00195 0.01479
Li4 0.00027 -0.00089 -0.00377
Li5 0.00133 0.00258 0.01251
Li6 0.00033 0.00300 -0.00260
Li7 -0.00485 0.00053 0.01735
Li8 -0.00058 -0.00049 -0.00433
Li9 -0.00017 -0.00023 -0.00148
Li10 0.00018 -0.00014 0.00297
Li11 -0.00059 -0.00116 0.00211
Li12 0.00066 -0.00076 -0.00390
Li13 -0.00035 0.00080 0.00522
Li14 0.00023 0.00034 -0.00243
Li15 -0.00063 -0.00045 0.00314
Li16 -0.00035 -0.00076 -0.00372
N1 -0.00164 0.00101 -0.00826
N2 0.00151 0.00055 -0.00710
N3 -0.00115 -0.01478 -0.00574
N4 0.00451 0.00253 -0.01171
N5 0.00060 -0.00269 -0.00469
N6 -0.00175 -0.00136 -0.00643
N7 -0.00457 0.00383 -0.00863
N8 -0.00118 -0.00112 -0.00548
O1 0.00044 0.00126 0.00345
O2 0.00611 -0.00045 -0.01376
O3 -0.00113 0.00269 0.00691
O4 -0.01247 0.01464 0.00332
O5 -0.00299 -0.00318 0.00818
O6 -0.00040 0.00167 0.00177
O7 0.00054 0.00027 0.00150
O8 0.00497 -0.00289 0.00664
O9 -0.00114 0.00667 0.00573
O10 0.00193 -0.03032 -0.14007
O11 -0.00062 0.00126 0.00382
O12 -0.00636 -0.00787 -0.00092
O13 -0.00153 -0.00125 0.00452
O14 0.00548 0.00806 0.00747
O15 -0.00102 -0.00182 0.00239
O16 0.00291 0.00431 0.00124
O17 0.00069 0.00119 0.00296
O18 -0.00072 0.00193 -0.00676
O19 0.00017 0.00145 0.00386
O20 0.00439 -0.00833 -0.00039
O21 0.00118 -0.00025 0.00320
O22 0.00123 -0.00285 0.00263
O23 -0.00023 -0.00045 0.00188
O24 -0.00369 0.00257 0.00216
O25 -0.00015 0.00079 0.00286
O26 0.00050 0.00046 -0.00697
O27 0.00073 0.00246 0.00442
O28 0.00796 0.01347 0.00281
O29 0.00106 -0.00042 0.00325
O30 0.00212 -0.00329 0.00176
O31 -0.00010 0.00015 0.00172
O32 -0.00271 -0.00542 0.00737
Mg1 -0.01411 0.00264 0.03710
Mg2 0.00282 0.01262 0.02739
Mg3 0.00053 -0.00157 0.00357
Mg4 -0.00100 -0.00138 0.00860

O10 moved by -0.00205 -0.00145 -0.01479; energy -32249.358756
Li1 0.00003 0.00291 0.00447
Li2 -0.00846 -0.00113 -0.01950
Li3 -0.00335 -0.00210 -0.01558
Li4 -0.00046 0.00088 0.00371
Li5 -0.00144 -0.00219 -0.01268
Li6 -0.00008 -0.00263 0.00261
Li7 0.00387 -0.00093 -0.01698
Li8 0.00018 0.00035 0.00474
Li9 -0.00001 -0.00007 0.00136
Li10 -0.00045 -0.00005 -0.00318
Li11 0.00056 0.00111 -0.00157
Li12 -0.00025 0.00090 0.00346
Li13 0.00039 -0.00079 -0.00576
Li14 0.00010 -0.00039 0.00266
Li15 0.00032 0.00048 -0.00336
Li16 0.00053 0.00076 0.00376
N1 0.00041 -0.00068 0.00664
N2 -0.00238 0.00123 0.00721
N3 0.00200 0.01282 0.00565
N4 -0.00450 -0.00185 0.00901
N5 -0.00065 0.00193 0.00743
N6 0.00160 0.00107 0.00556
N7 0.00472 -0.00353 0.00952
N8 0.00243 0.00077 0.00709
O1 0.00003 -0.00007 -0.00289
O2 -0.00633 0.00163 0.01295
O3 0.00090 -0.00246 -0.00575
O4 0.01233 -0.01370 -0.00316
O5 0.00258 0.00250 -0.00738
O6 0.00021 -0.00194 -0.00131
O7 0.00013 0.00009 -0.00210
O8 -0.00455 0.00308 -0.00582
O9 0.00118 -0.00523 -0.00500
O10 -0.00338 0.03083 0.14014
O11 0.00055 -0.00261 -0.00451
O12 0.00655 0.00664 0.00182
O13 0.00117 0.00052 -0.00357
O14 -0.00573 -0.00815 -0.00717
O15 0.00123 0.00211 -0.00287
O16 -0.00252 -0.00353 -0.00221
O17 -0.00043 -0.00142 -0.00415
O18 0.00047 -0.00132 0.00702
O19 -0.00064 -0.00265 -0.00442
O20 -0.00454 0.00779 0.00035
O21 -0.00156 0.00004 -0.00400
O22 -0.00070 0.00218 -0.00233
O23 0.00059 0.00065 -0.00204
O24 0.00411 -0.00184 -0.00307
O25 -0.00025 -0.00155 -0.00376
O26 -0.00024 -0.00149 0.00691
O27 -0.00033 -0.00170 -0.00353
O28 -0.00781 -0.01420 -0.00305
O29 -0.00078 0.00006 -0.00325
O30 -0.00278 0.00291 -0.00116
O31 -0.00044 0.00052 -0.00200
O32 0.00239 0.00577 -0.00741
Mg1 0.01620 -0.00294 -0.03818
Mg2 -0.00171 -0.01343 -0.02803
Mg3 -0.00164 0.00212 -0.00277
Mg4 0.00063 0.00190 -0.00859

O13 moved by 0.01500 0.00000 0.00000; energy -32249.358566
Li1 -0.00171 -0.00074 -0.00031
Li2 0.00002 0.00028 0.00099
Li3 0.00103 0.00070 -0.00073
Li4 0.00318 0.00190 -0.00099
Li5 -0.00126 0.00013 0.00077
Li6 -0.00250 0.00097 -0.00075
Li7 -0.00003 0.00004 0.00094
Li8 -0.00292 0.00085 0.00096
Li9 0.00663 0.00373 -0.00202
Li10 -0.00017 -0.00040 0.00054
Li11 0.00013 0.00015 0.00038
Li12 -0.00080 -0.00352 0.00390
Li13 0.00073 -0.00034 0.00069
Li14 0.00378 -0.00214 0.00006
Li15 -0.00016 -0.00012 0.00064
Li16 0.00041 -0.00001 -0.00061
N1 -0.00020 -0.00006 0.00020
N2 0.17993 0.05606 -0.12790
N3 -0.00022 -0.00113 0.00200
N4 -0.00011 -0.00150 -0.00601
N5 -0.00145 0.00064 0.00585
N6 -0.00046 -0.00070 -0.00280
N7 0.00077 0.00025 0.00233
N8 0.00127 -0.00451 -0.00129
O1 0.00006 0.00030 -0.00017
O2 -0.00097 0.00029 -0.00316
O3 0.00049 0.00045 0.00137
O4 0.00257 0.00452 -0.00482
O5 0.00530 -0.00157 0.00373
O6 -0.00064 0.00000 -0.00094
O7 0.00076 -0.00011 0.00020
O8 0.00000 0.00033 -0.00033
O9 0.00106 -0.00004 -0.00072
O10 0.00104 0.00010 -0.00142
O11 -0.02585 -0.01101 -0.04877
O12 0.00284 -0.00650 -0.00526
O13 -0.16557 -0.10893 0.22505
O14 0.00049 0.00015 -0.00049
O15 0.00502 0.00119 0.00180
O16 0.00040 0.00076 -0.00192
O17 -0.00131 -0.00091 -0.00414
O18 0.00097 0.00060 -0.00108
O19 -0.00172 0.00385 0.00209
O20 0.00047 0.00129 0.00248
O21 -0.00060 0.00100 0.00059
O22 0.00011 0.00005 -0.00009
O23 -0.00807 0.06127 -0.05071
O24 0.00137 0.00050 -0.00250
O25 -0.00042 -0.00131 -0.00168
O26 -0.00092 -0.00036 -0.00112
O27 0.00113 0.00123 0.00170
O28 0.00035 -0.00123 0.00173
O29 0.00088 -0.00052 0.00140
O30 -0.00037 -0.00002 -0.00029
O31 -0.00117 0.00507 0.00051
O32 -0.00048 0.00034 -0.00118
Mg1 -0.00378 -0.00148 0.00817
Mg2 -0.00086 -0.00033 0.00106
Mg3 -0.00055 -0.00034 0.00016
Mg4 0.00209 0.00081 0.00188

O13 moved by -0.01500 0.00000 0.00000; energy -32249.358561
Li1 0.00196 0.00095 0.00053
Li2 0.00016 0.00001 -0.00092
Li3 -0.00092 -0.00096 0.00087
Li4 -0.00341 -0.00191 0.00094
Li5 0.00116 0.00012 -0.00092
Li6 0.00279 -0.00057 0.00076
Li7 -0.00024 -0.00046 -0.00097
Li8 0.00260 -0.00106 -0.00055
Li9 -0.00686 -0.00400 0.00195
Li10 -0.00009 0.00021 -0.00078
Li11 -0.00016 -0.00022 0.00017
Li12 0.00118 0.00373 -0.00437
Li13 -0.00068 0.00040 -0.00125
Li14 -0.00340 0.00232 0.00019
Li15 -0.00016 0.00016 -0.00089
Li16 -0.00023 0.00002 0.00068
N1 -0.00106 0.00040 -0.00185
N2 -0.18056 -0.05171 0.12192
N3 0.00112 -0.00065 -0.00218
N4 -0.00001 0.00233 0.00330
N5 0.00142 -0.00140 -0.00316
N6 0.00033 0.00043 0.00200
N7 -0.00064 0.00003 -0.00153
N8 0.00000 0.00415 0.00295
O1 0.00041 0.00091 0.00075
O2 0.00080 0.00094 0.00242
O3 -0.00079 -0.00023 -0.00025
O4 -0.00284 -0.00352 0.00487
O5 -0.00576 0.00091 -0.00296
O6 0.00045 -0.00027 0.00142
O7 -0.00009 0.00047 -0.00082
O8 0.00038 -0.00012 0.00115
O9 -0.00102 0.00140 0.00145
O10 -0.00092 0.00048 0.00155
O11 0.02472 0.00978 0.04825
O12 -0.00268 0.00535 0.00612
O13 0.16735 0.10438 -0.21749
O14 -0.00088 -0.00037 0.00069
O15 -0.00498 -0.00090 -0.00236
O16 -0.00006 -0.00004 0.00102
O17 0.00157 0.00069 0.00299
O18 -0.00120 -0.00002 0.00137
O19 0.00125 -0.00506 -0.00268
O20 -0.00059 -0.00183 -0.00258
O21 0.00022 -0.00122 -0.00142
O22 0.00043 -0.00073 0.00038
O23 0.00739 -0.06037 0.04990
O24 -0.00093 0.00021 0.00164
O25 0.00004 0.00057 0.00082
O26 0.00118 -0.00067 0.00109
O27 -0.00076 -0.00051 -0.00084
O28 -0.00006 0.00057 -0.00195
O29 -0.00062 0.00017 -0.00144
O30 -0.00030 -0.00035 0.00090
O31 0.00065 -0.00439 -0.00081
O32 0.00021 0.00002 0.00123
Mg1 0.00420 0.00106 -0.00817
Mg2 0.00192 -0.00023 -0.00188
Mg3 -0.00054 0.00093 0.00066
Mg4 -0.00246 -0.00036 -0.00190

O13 moved by 0.00003 0.01500 0.00000; energy -32249.357642
Li1 0.00081 -0.00065 -0.00019
Li2 -0.00011 0.00038 0.00058
Li3 0.00242 0.00202 0.00257
Li4 -0.00051 0.00020 -0.00100
Li5 -0.00013 0.00034 -0.00036
Li6 -0.00118 0.00022 -0.00123
Li7 0.00011 0.00002 0.00050
Li8 0.00015 0.00006 0.00041
Li9 0.00216 -0.00468 -0.00561
Li10 -0.00012 -0.00037 0.00014
Li11 -0.00010 -0.00104 0.00034
Li12 0.00102 -0.00430 0.00604
Li13 -0.00019 -0.00041 0.00084
Li14 -0.00134 0.01423 -0.00040
Li15 -0.00020 -0.00026 0.00013
Li16 -0.00026 -0.00057 0.00054
N1 -0.00025 -0.00037 -0.00028
N2 0.05859 0.22854 -0.09935
N3 0.00061 0.00181 0.00224
N4 0.00014 0.00915 -0.00495
N5 -0.00034 0.00181 0.00310
N6 0.00025 -0.00617 -0.00356
N7 0.00046 -0.00090 0.00067
N8 0.00439 -0.01106 0.00067
O1 0.00023 0.00061 0.00015
O2 0.00001 -0.00073 -0.00310
O3 0.00032 -0.00123 0.00083
O4 0.00205 0.00238 -0.00275
O5 -0.00110 -0.00259 0.00316
O6 -0.00019 -0.00118 0.00003
O7 -0.00096 0.00300 0.00012
O8 0.00004 0.00033 -0.00004
O9 0.00073 -0.00127 -0.00222
O10 0.00005 -0.00082 -0.00072
O11 -0.01679 -0.04375 0.04584
O12 -0.00159 -0.00058 0.00351
O13 -0.10935 -0.28901 0.16657
O14 -0.00067 -0.00110 0.00003
O15 -0.00190 -0.00348 -0.00043
O16 0.00057 0.00000 -0.00180
O17 -0.00024 -0.00150 -0.00239
O18 -0.00028 0.00176 -0.00040
O19 -0.00218 0.00531 0.00284
O20 0.00131 0.00086 0.00362
O21 -0.00129 0.00343 -0.00123
O22 0.00017 0.00011 -0.00003
O23 0.06944 0.07804 -0.11583
O24 0.00036 0.00013 -0.00126
O25 -0.00029 -0.00010 -0.00032
O26 0.00016 0.00066 -0.00039
O27 0.00210 0.00446 0.00270
O28 -0.00274 0.00419 -0.00508
O29 0.00042 0.00085 0.00079
O30 -0.00054 0.00068 -0.00001
O31 0.00048 0.01205 0.00112
O32 -0.00032 0.00053 -0.00049
Mg1 -0.00486 0.00172 0.00478
Mg2 0.00085 -0.00050 0.00108
Mg3 -0.00035 -0.00224 0.00027
Mg4 0.00000 0.00118 -0.00071

O13 moved by -0.00003 -0.01500 0.00000; energy -32249.357656
Li1 -0.00055 0.00085 0.00041
Li2 0.00030 -0.00008 -0.00050
Li3 -0.00237 -0.00235 -0.00247
Li4 0.00024 -0.00030 0.00094
Li5 0.00003 -0.00010 0.00022
Li6 0.00145 0.00019 0.00123
Li7 -0.00037 -0.00044 -0.00054
Li8 -0.00045 -0.00029 -0.00001
Li9 -0.00232 0.00478 0.00554
Li10 -0.00015 0.00019 -0.00037
Li11 0.00008 0.00101 0.00019
Li12 -0.00061 0.00448 -0.00646
Li13 0.00022 0.00048 -0.00141
Li14 0.00161 -0.01596 0.00140
Li15 -0.00012 0.00031 -0.00038
Li16 0.00045 0.00060 -0.00047
N1 -0.00101 0.00071 -0.00138
N2 -0.05714 -0.22646 0.09508
N3 0.00030 -0.00354 -0.00239
N4 -0.00013 -0.00842 0.00238
N5 0.00031 -0.00251 -0.00043
N6 -0.00039 0.00588 0.00272
N7 -0.00033 0.00116 0.00013
N8 -0.00318 0.01079 0.00097
O1 0.00024 0.00060 0.00043
O2 -0.00017 0.00201 0.00239
O3 -0.00057 0.00143 0.00029
O4 -0.00239 -0.00150 0.00286
O5 0.00065 0.00192 -0.00236
O6 0.00000 0.00088 0.00047
O7 0.00164 -0.00263 -0.00073
O8 0.00034 -0.00012 0.00087
O9 -0.00068 0.00261 0.00292
O10 0.00006 0.00141 0.00085
O11 0.01629 0.04274 -0.04565
O12 0.00179 -0.00066 -0.00273
O13 0.10440 0.28754 -0.15857
O14 0.00027 0.00087 0.00017
O15 0.00209 0.00376 -0.00008
O16 -0.00023 0.00072 0.00089
O17 0.00049 0.00126 0.00123
O18 0.00002 -0.00119 0.00070
O19 0.00173 -0.00658 -0.00346
O20 -0.00143 -0.00147 -0.00374
O21 0.00091 -0.00365 0.00041
O22 0.00037 -0.00077 0.00033
O23 -0.06633 -0.07552 0.11164
O24 0.00007 0.00058 0.00040
O25 -0.00009 -0.00062 -0.00053
O26 0.00010 -0.00172 0.00036
O27 -0.00170 -0.00371 -0.00183
O28 0.00304 -0.00488 0.00489
O29 -0.00015 -0.00120 -0.00082
O30 -0.00013 -0.00103 0.00062
O31 -0.00112 -0.01166 -0.00150
O32 0.00006 -0.00017 0.00054
Mg1 0.00543 -0.00238 -0.00502
Mg2 0.00025 -0.00004 -0.00192
Mg3 -0.00075 0.00283 0.00051
Mg4 -0.00038 -0.00073 0.00072

O13 moved by 0.00205 0.00145 0.01479; energy -32249.356137
Li1 -0.00059 0.00166 0.00227
Li2 0.00057 -0.00025 -0.00240
Li3 -0.00544 -0.00039 -0.00907
Li4 -0.00659 -0.00466 -0.00220
Li5 0.00020 0.00012 -0.00204
Li6 0.00150 -0.00075 0.00309
Li7 -0.00068 -0.00049 -0.00260
Li8 0.00741 -0.00669 -0.00296
Li9 -0.00150 -0.01157 0.00611
Li10 -0.00009 0.00032 -0.00192
Li11 -0.00026 0.00001 0.00037
Li12 0.00024 0.00469 -0.00445
Li13 0.00021 0.00088 -0.00264
Li14 0.00117 0.00567 0.00268
Li15 -0.00010 0.00046 -0.00183
Li16 0.00003 0.00061 0.00032
N1 -0.00188 -0.00003 -0.00439
N2 -0.08689 -0.05673 0.38285
N3 0.00307 0.00102 -0.00664
N4 -0.00056 -0.00022 0.01677
N5 0.00236 0.00012 -0.00635
N6 0.00152 0.00100 0.00498
N7 -0.00159 -0.00109 -0.00532
N8 0.00339 0.00084 0.00694
O1 0.00058 0.00207 0.00235
O2 -0.00048 0.00139 0.00686
O3 0.00004 -0.00425 -0.00659
O4 -0.00494 -0.00528 0.00521
O5 0.00266 0.00200 -0.00830
O6 0.00033 -0.00146 0.00263
O7 -0.00007 0.00103 -0.00156
O8 0.00078 -0.00034 0.00267
O9 -0.00187 0.00142 0.00402
O10 0.00001 0.00071 0.00378
O11 -0.05748 0.01848 0.13675
O12 -0.00425 0.00624 0.00473
O13 0.17420 0.10986 -0.52651
O14 -0.00233 -0.00161 0.00322
O15 -0.00006 0.00242 -0.00306
O16 -0.00120 -0.00093 0.00381
O17 0.00106 0.00109 0.00396
O18 0.00014 -0.00044 0.00363
O19 0.00010 -0.00346 -0.00251
O20 0.00328 0.00701 0.00130
O21 -0.00141 -0.00035 -0.00440
O22 0.00057 -0.00088 0.00095
O23 -0.03436 -0.06217 0.00075
O24 -0.00129 -0.00030 0.00334
O25 0.00059 0.00250 0.00349
O26 0.00010 -0.00100 0.00290
O27 -0.00165 -0.00261 -0.00241
O28 0.00453 -0.00894 0.00573
O29 -0.00087 0.00059 -0.00365
O30 -0.00029 0.00011 0.00172
O31 0.00023 0.00356 -0.00216
O32 0.00078 -0.00021 0.00340
Mg1 0.00771 -0.00005 -0.00991
Mg2 0.00036 -0.00017 -0.00412
Mg3 -0.00029 0.00124 0.00100
Mg4 -0.00074 -0.00167 -0.00458

O13 moved by -0.00205 -0.00145 -0.01479; energy -32249.355946
Li1 0.00086 -0.00147 -0.00205
Li2 -0.00040 0.00056 0.00251
Li3 0.00557 0.00017 0.00921
Li4 0.00651 0.00472 0.00212
Li5 -0.00032 0.00013 0.00192
Li6 -0.00126 0.00116 -0.00308
Li7 0.00043 0.00008 0.00260
Li8 -0.00796 0.00666 0.00344
Li9 0.00135 0.01139 -0.00613
Li10 -0.00018 -0.00052 0.00172
Li11 0.00023 -0.00007 0.00017
Li12 0.00016 -0.00455 0.00399
Li13 -0.00018 -0.00083 0.00211
Li14 -0.00092 -0.00583 -0.00226
Li15 -0.00021 -0.00042 0.00161
Li16 0.00015 -0.00061 -0.00029
N1 0.00063 0.00038 0.00278
N2 0.10395 0.07317 -0.41892
N3 -0.00223 -0.00289 0.00657
N4 0.00051 0.00088 -0.01958
N5 -0.00243 -0.00091 0.00914
N6 -0.00166 -0.00130 -0.00584
N7 0.00174 0.00141 0.00622
N8 -0.00210 -0.00130 -0.00530
O1 -0.00011 -0.00088 -0.00180
O2 0.00030 -0.00018 -0.00764
O3 -0.00024 0.00451 0.00782
O4 0.00464 0.00619 -0.00513
O5 -0.00309 -0.00273 0.00919
O6 -0.00053 0.00123 -0.00219
O7 0.00074 -0.00066 0.00096
O8 -0.00041 0.00054 -0.00187
O9 0.00194 -0.00003 -0.00332
O10 0.00011 -0.00015 -0.00370
O11 0.06082 -0.02029 -0.14371
O12 0.00438 -0.00738 -0.00391
O13 -0.19634 -0.12550 0.56831
O14 0.00201 0.00145 -0.00311
O15 0.00028 -0.00210 0.00261
O16 0.00156 0.00169 -0.00479
O17 -0.00082 -0.00131 -0.00516
O18 -0.00039 0.00106 -0.00339
O19 -0.00058 0.00232 0.00198
O20 -0.00335 -0.00747 -0.00134
O21 0.00103 0.00018 0.00358
O22 -0.00002 0.00021 -0.00066
O23 0.03526 0.06289 0.00031
O24 0.00175 0.00103 -0.00426
O25 -0.00100 -0.00329 -0.00442
O26 0.00016 -0.00001 -0.00298
O27 0.00205 0.00338 0.00330
O28 -0.00426 0.00828 -0.00602
O29 0.00115 -0.00096 0.00366
O30 -0.00038 -0.00050 -0.00112
O31 -0.00076 -0.00278 0.00189
O32 -0.00106 0.00057 -0.00342
Mg1 -0.00739 -0.00040 0.00984
Mg2 0.00074 -0.00036 0.00337
Mg3 -0.00081 -0.00073 -0.00018
Mg4 0.00038 0.00212 0.00459

O14 moved by 0.01500 0.00000 0.00000; energy -32249.358794
Li1 0.00013 -0.00007 0.00016
Li2 0.00771 -0.00032 -0.00586
Li3 -0.00050 -0.00009 -0.00010
Li4 -0.00159 -0.00063 0.00034
Li5 0.00118 0.00154 0.00090
Li6 0.00029 0.00036 0.00011
Li7 -0.00406 -0.00153 -0.00297
Li8 0.00225 -0.00139 0.00128
Li9 -0.00024 0.00006 0.00030
Li10 0.00047 0.00000 -0.00069
Li11 -0.00039 -0.00022 0.00097
Li12 0.00237 0.00006 -0.00166
Li13 -0.00005 -0.00016 -0.00017
Li14 0.00015 -0.00026 0.00039
Li15 -0.00187 -0.00465 0.00133
Li16 -0.00069 -0.00002 -0.00017
N1 0.00016 -0.00151 0.00003
N2 -0.00017 0.00494 0.00317
N3 0.16575 0.11868 -0.02806
N4 0.00067 0.00002 -0.00202
N5 -0.00203 0.00182 0.00450
N6 0.00014 -0.00088 -0.00055
N7 0.00022 -0.00486 -0.00259
N8 0.00081 -0.00051 0.00106
O1 0.00123 -0.00277 0.00157
O2 0.00124 -0.00019 -0.00118
O3 0.00092 0.00076 0.00250
O4 -0.00030 0.00145 -0.00014
O5 -0.00078 -0.00042 0.00103
O6 0.00690 -0.00231 0.00060
O7 0.00015 0.00070 -0.00039
O8 -0.00074 -0.00030 -0.00009
O9 -0.04247 0.01319 0.01199
O10 -0.00093 0.00136 0.00574
O11 0.00138 -0.00345 -0.00575
O12 0.00004 -0.00138 -0.00050
O13 0.00051 -0.00083 -0.00177
O14 -0.13497 -0.19465 0.06093
O15 0.00026 0.00026 -0.00009
O16 -0.00808 0.06873 -0.04170
O17 -0.00076 0.00016 -0.00098
O18 -0.00181 0.00254 -0.00200
O19 -0.00024 -0.00058 -0.00028
O20 -0.00005 -0.00100 -0.00040
O21 -0.00030 -0.00003 -0.00065
O22 0.00085 0.00042 0.00003
O23 -0.00024 -0.00126 -0.00036
O24 0.00597 -0.00145 -0.00146
O25 0.00245 0.00521 0.00082
O26 0.00135 -0.00007 -0.00078
O27 0.00011 0.00075 0.00071
O28 -0.00001 0.00077 -0.00060
O29 0.00010 0.00004 -0.00009
O30 -0.00196 0.00325 0.00090
O31 -0.00022 0.00060 -0.00025
O32 0.00016 0.00145 0.00031
Mg1 0.00116 0.00022 0.00004
Mg2 0.00067 -0.00274 -0.00053
Mg3 0.00016 0.00046 0.00134
Mg4 -0.00249 0.00072 0.00177

O14 moved by -0.01500 0.00000 0.00000; energy -32249.358783
Li1 0.00014 0.00027 0.00006
Li2 -0.00751 0.00052 0.00580
Li3 0.00061 -0.00016 0.00023
Li4 0.00140 0.00063 -0.00041
Li5 -0.00131 -0.00130 -0.00103
Li6 -0.00003 0.00005 -0.00010
Li7 0.00386 0.00116 0.00302
Li8 -0.00260 0.00131 -0.00106
Li9 0.00007 -0.00036 -0.00040
Li10 -0.00074 -0.00021 0.00049
Li11 0.00036 0.00017 -0.00044
Li12 -0.00203 0.00009 0.00124
Li13 0.00008 0.00021 -0.00037
Li14 0.00016 0.00021 -0.00015
Li15 0.00155 0.00476 -0.00160
Li16 0.00097 0.00008 0.00027
N1 -0.00144 0.00198 -0.00162
N2 -0.00072 -0.00322 -0.00307
N3 -0.16649 -0.11854 0.02732
N4 -0.00062 0.00064 -0.00072
N5 0.00186 -0.00270 -0.00195
N6 -0.00028 0.00062 -0.00027
N7 -0.00009 0.00520 0.00341
N8 0.00044 0.00018 0.00058
O1 -0.00070 0.00381 -0.00103
O2 -0.00143 0.00143 0.00037
O3 -0.00114 -0.00049 -0.00123
O4 0.00003 -0.00043 0.00019
O5 0.00033 -0.00028 -0.00013
O6 -0.00704 0.00219 -0.00013
O7 0.00052 -0.00035 -0.00022
O8 0.00114 0.00048 0.00092
O9 0.04200 -0.01274 -0.01158
O10 0.00108 -0.00080 -0.00569
O11 -0.00145 0.00213 0.00515
O12 0.00013 0.00017 0.00130
O13 -0.00086 0.00011 0.00273
O14 0.13784 0.19250 -0.05901
O15 -0.00007 0.00003 -0.00040
O16 0.00737 -0.06710 0.04017
O17 0.00101 -0.00033 -0.00012
O18 0.00158 -0.00196 0.00229
O19 -0.00024 -0.00062 -0.00029
O20 -0.00007 0.00044 0.00030
O21 -0.00007 -0.00018 -0.00017
O22 -0.00032 -0.00120 0.00026
O23 0.00062 0.00149 0.00019
O24 -0.00571 0.00227 0.00057
O25 -0.00287 -0.00601 -0.00169
O26 -0.00111 -0.00097 0.00074
O27 0.00028 -0.00002 0.00014
O28 0.00027 -0.00138 0.00033
O29 0.00017 -0.00040 0.00006
O30 0.00131 -0.00365 -0.00029
O31 -0.00032 0.00006 -0.00004
O32 -0.00043 -0.00112 -0.00028
Mg1 -0.00080 -0.00068 -0.00004
Mg2 0.00043 0.00223 -0.00027
Mg3 -0.00126 0.00008 -0.00055
Mg4 0.00216 -0.00028 -0.00178

O14 moved by 0.00003 0.01500 0.00000; energy -32249.353945
Li1 -0.00001 -0.00035 0.00037
Li2 0.00368 0.00601 -0.00750
Li3 -0.00056 -0.00019 -0.00039
Li4 0.00050 -0.00034 0.00238
Li5 0.00225 0.00229 0.00247
Li6 0.00029 0.00060 0.00014
Li7 -0.00445 -0.00044 -0.00428
Li8 -0.00146 -0.00117 0.00281
Li9 -0.00020 0.00003 0.00026
Li10 0.00039 -0.00097 -0.00130
Li11 -0.00024 -0.00043 0.00143
Li12 0.00761 -0.00419 -0.00421
Li13 0.00033 -0.00094 -0.00115
Li14 0.00029 -0.00026 0.00050
Li15 -0.00107 -0.00976 0.00247
Li16 -0.00806 -0.00552 -0.00439
N1 0.00449 -0.02004 -0.00347
N2 0.00061 0.00692 0.00290
N3 0.12956 0.56492 -0.03186
N4 -0.00011 0.00835 0.00089
N5 -0.00020 0.01907 0.00372
N6 0.00036 -0.00420 -0.00199
N7 0.00086 -0.01282 -0.00620
N8 0.00131 -0.00183 0.00139
O1 -0.00690 0.01718 0.00246
O2 0.00001 -0.00230 0.00096
O3 -0.00077 -0.00439 -0.00396
O4 -0.00037 0.00206 0.00004
O5 -0.00019 -0.00145 -0.00080
O6 -0.00321 -0.00962 0.00056
O7 -0.00014 0.00348 -0.00082
O8 -0.00422 0.01127 0.00178
O9 0.02528 0.13393 0.07222
O10 0.00031 -0.00058 0.00839
O11 0.00040 -0.00489 -0.00395
O12 0.00000 -0.00220 -0.00123
O13 0.00009 -0.00136 -0.00105
O14 -0.20743 -0.79481 0.05059
O15 0.00017 -0.00399 0.00074
O16 0.06213 0.07821 -0.08129
O17 0.00056 -0.00571 -0.00536
O18 -0.00217 0.00439 -0.00226
O19 -0.00029 0.00019 -0.00015
O20 0.00004 -0.00173 -0.00048
O21 -0.00057 0.00035 -0.00104
O22 -0.00062 0.01273 -0.00065
O23 -0.00120 -0.00256 0.00058
O24 0.00169 -0.00339 0.00199
O25 0.00596 0.01109 0.00304
O26 0.00252 0.00227 -0.00257
O27 0.00043 0.00310 0.00301
O28 0.00010 0.00157 -0.00077
O29 -0.00002 0.00069 0.00022
O30 -0.00371 0.00759 0.00110
O31 -0.00058 0.00138 -0.00063
O32 -0.00004 0.00298 0.00060
Mg1 0.00134 0.00061 -0.00095
Mg2 -0.00008 -0.00415 -0.00262
Mg3 -0.00013 0.00060 0.00206
Mg4 -0.00456 0.00269 0.00522

O14 moved by -0.00003 -0.01500 0.00000; energy -32249.354321
Li1 0.00028 0.00053 -0.00016
Li2 -0.00329 -0.00577 0.00721
Li3 0.00066 -0.00006 0.00052
Li4 -0.00068 0.00029 -0.00241
Li5 -0.00231 -0.00201 -0.00257
Li6 -0.00003 -0.00018 -0.00013
Li7 0.00415 -0.00003 0.00424
Li8 0.00103 0.00054 -0.00158
Li9 0.00001 -0.00032 -0.00035
Li10 -0.00065 0.00078 0.00108
Li11 0.00021 0.00037 -0.00088
Li12 -0.00704 0.00428 0.00368
Li13 -0.00030 0.00098 0.00061
Li14 0.00003 0.00021 -0.00026
Li15 0.00075 0.00967 -0.00267
Li16 0.00806 0.00543 0.00436
N1 -0.00566 0.02017 0.00179
N2 -0.00147 -0.00496 -0.00267
N3 -0.10693 -0.49878 0.02666
N4 0.00016 -0.00743 -0.00356
N5 0.00007 -0.01952 -0.00081
N6 -0.00051 0.00385 0.00108
N7 -0.00076 0.01294 0.00698
N8 -0.00004 0.00145 0.00024
O1 0.00751 -0.01610 -0.00174
O2 -0.00018 0.00349 -0.00175
O3 0.00049 0.00451 0.00501
O4 0.00010 -0.00101 0.00001
O5 -0.00026 0.00072 0.00167
O6 0.00294 0.00924 -0.00007
O7 0.00081 -0.00306 0.00022
O8 0.00461 -0.01117 -0.00107
O9 -0.02358 -0.12687 -0.06875
O10 -0.00018 0.00118 -0.00819
O11 -0.00040 0.00344 0.00309
O12 0.00017 0.00095 0.00200
O13 -0.00043 0.00061 0.00193
O14 0.18112 0.72007 -0.04585
O15 0.00003 0.00416 -0.00119
O16 -0.05944 -0.07534 0.07771
O17 -0.00030 0.00537 0.00406
O18 0.00189 -0.00375 0.00249
O19 -0.00018 -0.00137 -0.00040
O20 -0.00016 0.00113 0.00038
O21 0.00019 -0.00055 0.00022
O22 0.00115 -0.01331 0.00094
O23 0.00154 0.00270 -0.00073
O24 -0.00112 0.00401 -0.00288
O25 -0.00642 -0.01187 -0.00383
O26 -0.00221 -0.00325 0.00246
O27 -0.00003 -0.00228 -0.00206
O28 0.00016 -0.00214 0.00050
O29 0.00030 -0.00104 -0.00021
O30 0.00302 -0.00789 -0.00049
O31 0.00003 -0.00069 0.00033
O32 -0.00025 -0.00258 -0.00059
Mg1 -0.00096 -0.00105 0.00094
Mg2 0.00117 0.00356 0.00182
Mg3 -0.00097 -0.00005 -0.00125
Mg4 0.00410 -0.00219 -0.00511

O14 moved by 0.00205 0.00145 0.01479; energy -32249.358112
Li1 0.00013 0.00028 -0.00093
Li2 -0.00099 -0.00079 0.01104
Li3 -0.00034 -0.00011 -0.00131
Li4 -0.00050 0.00056 0.00097
Li5 -0.00078 0.00092 -0.00196
Li6 0.00005 0.00009 -0.00125
Li7 -0.00205 -0.00151 -0.00047
Li8 0.00096 -0.00322 0.01485
Li9 -0.00003 -0.00045 -0.00116
Li10 0.00023 0.00048 0.00027
Li11 -0.00025 0.00013 -0.00058
Li12 0.00400 -0.00149 -0.00132
Li13 0.00000 -0.00005 -0.00054
Li14 0.00023 0.00031 -0.00077
Li15 -0.00125 0.00356 -0.00076
Li16 -0.00342 -0.00134 -0.00044
N1 0.00105 -0.00040 0.00310
N2 -0.00010 -0.00103 -0.00390
N3 0.00519 0.03671 0.18617
N4 0.00193 -0.00164 -0.00630
N5 -0.00038 0.00108 0.00971
N6 -0.00092 -0.00041 -0.00259
N7 0.00093 -0.00187 0.00135
N8 0.00018 -0.00008 -0.00027
O1 0.00111 -0.00270 -0.00127
O2 -0.00149 0.00127 0.00168
O3 0.00204 0.00272 0.00632
O4 -0.00034 0.00088 0.00181
O5 -0.00132 -0.00061 0.00306
O6 0.00097 -0.00097 -0.00135
O7 0.00036 0.00008 0.00041
O8 -0.00094 0.00201 -0.00169
O9 0.01589 0.11181 -0.00001
O10 0.00173 0.00342 0.00832
O11 -0.00332 0.00142 0.00482
O12 0.00003 -0.00078 0.00284
O13 -0.00063 -0.00059 0.00328
O14 0.02143 -0.05143 -0.22790
O15 0.00027 0.00069 0.00093
O16 -0.04412 -0.09442 0.00457
O17 0.00016 -0.00205 -0.00418
O18 0.00035 -0.00046 0.00095
O19 -0.00005 -0.00009 0.00023
O20 -0.00018 -0.00046 0.00184
O21 0.00000 -0.00026 0.00040
O22 0.00036 0.00006 -0.00137
O23 -0.00027 0.00032 0.00080
O24 0.00322 -0.00049 -0.00344
O25 0.00012 0.00039 -0.00122
O26 -0.00113 -0.00202 0.00207
O27 0.00049 0.00174 0.00215
O28 0.00023 -0.00008 0.00157
O29 0.00060 -0.00036 0.00157
O30 -0.00153 0.00190 -0.00012
O31 -0.00016 -0.00004 0.00008
O32 -0.00053 0.00105 -0.00136
Mg1 0.00086 -0.00043 -0.00328
Mg2 0.00045 -0.00171 -0.00083
Mg3 -0.00003 0.00030 -0.00106
Mg4 0.00152 0.00019 -0.00350

O14 moved by -0.00205 -0.00145 -0.01479; energy -32249.358109
Li1 0.00013 -0.00008 0.00115
Li2 0.00177 0.00067 -0.01200
Li3 0.00044 -0.00014 0.00144
Li4 0.00031 -0.00058 -0.00106
Li5 0.00064 -0.00069 0.00179
Li6 0.00021 0.00032 0.00126
Li7 0.00181 0.00110 0.00051
Li8 -0.00138 0.00237 -0.01380
Li9 -0.00015 0.00016 0.00106
Li10 -0.00051 -0.00066 -0.00046
Li11 0.00022 -0.00018 0.00111
Li12 -0.00365 0.00169 0.00091
Li13 0.00003 0.00011 0.00002
Li14 0.00009 -0.00036 0.00100
Li15 0.00095 -0.00339 0.00051
Li16 0.00368 0.00141 0.00052
N1 -0.00234 0.00096 -0.00461
N2 -0.00079 0.00276 0.00400
N3 -0.00551 -0.04280 -0.18608
N4 -0.00186 0.00228 0.00353
N5 0.00034 -0.00199 -0.00703
N6 0.00078 0.00015 0.00175
N7 -0.00078 0.00235 -0.00035
N8 0.00107 -0.00025 0.00189
O1 -0.00056 0.00374 0.00181
O2 0.00132 -0.00001 -0.00249
O3 -0.00219 -0.00242 -0.00494
O4 0.00008 0.00014 -0.00175
O5 0.00087 -0.00009 -0.00215
O6 -0.00114 0.00080 0.00181
O7 0.00032 0.00027 -0.00101
O8 0.00132 -0.00181 0.00246
O9 -0.01601 -0.10827 0.00018
O10 -0.00163 -0.00289 -0.00838
O11 0.00317 -0.00274 -0.00541
O12 0.00014 -0.00044 -0.00202
O13 0.00029 -0.00013 -0.00232
O14 -0.02188 0.05339 0.22813
O15 -0.00007 -0.00037 -0.00141
O16 0.04535 0.09615 -0.00508
O17 0.00010 0.00187 0.00305
O18 -0.00057 0.00100 -0.00064
O19 -0.00043 -0.00111 -0.00079
O20 0.00006 -0.00011 -0.00193
O21 -0.00037 0.00005 -0.00121
O22 0.00017 -0.00083 0.00165
O23 0.00065 -0.00009 -0.00097
O24 -0.00285 0.00127 0.00253
O25 -0.00062 -0.00129 0.00031
O26 0.00136 0.00096 -0.00210
O27 -0.00010 -0.00100 -0.00128
O28 0.00002 -0.00052 -0.00183
O29 -0.00033 -0.00001 -0.00159
O30 0.00090 -0.00236 0.00072
O31 -0.00037 0.00069 -0.00036
O32 0.00025 -0.00069 0.00134
Mg1 -0.00050 -0.00004 0.00327
Mg2 0.00064 0.00118 0.00004
Mg3 -0.00107 0.00025 0.00184
Mg4 -0.00184 0.00025 0.00345

O18 moved by 0.01500 0.00000 0.00000; energy -32249.358425
Li1 0.00335 0.00019 0.00004
Li2 -0.00004 -0.00010 0.00040
Li3 0.00017 0.00032 0.00084
Li4 -0.00084 -0.00019 0.00006
Li5 0.01064 0.00015 0.00013
Li6 0.00261 0.00021 -0.00002
Li7 -0.00006 0.00005 -0.00002
Li8 0.00055 0.00017 -0.00031
Li9 -0.00228 -0.00016 -0.00016
Li10 0.01890 -0.00037 -0.00408
Li11 0.01281 0.00100 -0.00090
Li12 0.00066 -0.00027 -0.00017
Li13 -0.00595 -0.00003 0.00020
Li14 -0.00311 0.00006 0.00001
Li15 0.02091 0.00011 0.00583
Li16 -0.00036 0.00008 -0.00048
N1 -0.00272 0.00137 -0.00678
N2 0.00035 0.00047 -0.00043
N3 0.00416 0.00039 -0.00489
N4 -0.00060 0.00048 -0.00142
N5 -0.00130 -0.00101 0.00487
N6 -0.00073 -0.00088 -0.00135
N7 0.00241 -0.00028 0.00625
N8 0.00083 0.00042 0.00070
O1 0.00049 0.00174 0.00361
O2 0.00239 0.00071 -0.00043
O3 0.00027 -0.00024 0.00060
O4 0.00391 0.01195 -0.00881
O5 -0.00117 -0.00024 0.00033
O6 0.00088 0.00135 -0.00082
O7 0.00003 0.00037 0.00000
O8 0.00368 0.00182 0.00557
O9 -0.00077 0.00175 0.00242
O10 -0.00263 0.00042 -0.00020
O11 -0.00047 -0.00014 -0.00004
O12 0.00343 -0.00736 -0.00411
O13 0.00091 -0.00052 0.00061
O14 -0.00188 -0.00214 0.00099
O15 0.00027 0.00032 -0.00017
O16 0.00037 -0.00252 0.00425
O17 0.00059 -0.00061 -0.00197
O18 -0.18462 0.00035 -0.02725
O19 -0.00027 -0.00088 -0.00024
O20 0.00426 0.00843 0.00647
O21 0.00071 -0.00017 -0.00028
O22 0.00182 -0.00069 0.00180
O23 0.00004 0.00007 0.00005
O24 0.00159 0.00185 -0.00361
O25 -0.00101 -0.00165 -0.00297
O26 0.04644 0.00010 -0.00020
O27 0.00034 0.00105 0.00103
O28 0.00629 -0.01340 0.01157
O29 -0.00051 -0.00013 0.00062
O30 -0.00157 0.00018 -0.00181
O31 0.00005 0.00004 -0.00013
O32 0.00073 -0.00218 -0.00583
Mg1 0.00027 -0.00101 -0.00083
Mg2 0.02245 -0.00067 0.00066
Mg3 0.04048 -0.00008 0.02037
Mg4 -0.00812 -0.00008 0.00047

O18 moved by -0.01500 0.00000 0.00000; energy -32249.358421
Li1 -0.00308 0.00002 0.00015
Li2 0.00023 0.00039 -0.00029
Li3 -0.00007 -0.00057 -0.00071
Li4 0.00065 0.00017 -0.00012
Li5 -0.01075 -0.00003 -0.00027
Li6 -0.00235 0.00019 0.00002
Li7 -0.00021 -0.00046 0.00001
Li8 -0.00095 -0.00031 0.00073
Li9 0.00210 -0.00013 0.00007
Li10 -0.02077 0.00003 0.00525
Li11 -0.01141 -0.00114 0.00032
Li12 -0.00026 0.00041 -0.00026
Li13 0.00597 -0.00001 -0.00070
Li14 0.00342 -0.00011 0.00022
Li15 -0.01930 -0.00021 -0.00460
Li16 0.00054 -0.00007 0.00052
N1 0.00147 -0.00107 0.00513
N2 -0.00123 0.00131 0.00054
N3 -0.00326 -0.00219 0.00477
N4 0.00064 0.00025 -0.00131
N5 0.00128 0.00028 -0.00215
N6 0.00057 0.00061 0.00047
N7 -0.00228 0.00062 -0.00540
N8 0.00044 -0.00077 0.00094
O1 -0.00002 -0.00052 -0.00302
O2 -0.00256 0.00050 -0.00038
O3 -0.00052 0.00047 0.00059
O4 -0.00426 -0.01089 0.00880
O5 0.00073 -0.00047 0.00056
O6 -0.00108 -0.00162 0.00130
O7 0.00065 -0.00001 -0.00060
O8 -0.00332 -0.00157 -0.00472
O9 0.00083 -0.00039 -0.00171
O10 0.00275 0.00012 0.00029
O11 0.00041 -0.00122 -0.00066
O12 -0.00332 0.00610 0.00486
O13 -0.00126 -0.00022 0.00034
O14 0.00150 0.00191 -0.00082
O15 -0.00008 -0.00006 -0.00030
O16 -0.00004 0.00326 -0.00518
O17 -0.00035 0.00038 0.00080
O18 0.18584 0.00140 0.02894
O19 -0.00020 -0.00032 -0.00033
O20 -0.00428 -0.00904 -0.00663
O21 -0.00109 -0.00003 -0.00055
O22 -0.00128 0.00005 -0.00148
O23 0.00032 0.00014 -0.00021
O24 -0.00114 -0.00115 0.00274
O25 0.00061 0.00088 0.00209
O26 -0.04627 -0.00121 0.00013
O27 0.00006 -0.00029 -0.00013
O28 -0.00593 0.01287 -0.01195
O29 0.00080 -0.00025 -0.00061
O30 0.00093 -0.00057 0.00239
O31 -0.00060 0.00064 -0.00016
O32 -0.00097 0.00256 0.00587
Mg1 0.00011 0.00057 0.00082
Mg2 -0.02133 -0.00028 -0.00134
Mg3 -0.04479 0.00036 -0.02265
Mg4 0.00774 0.00068 -0.00042

O18 moved by 0.00003 0.01500 0.00000; energy -32249.358651
Li1 -0.00019 -0.00046 0.00415
Li2 -0.00019 -0.00297 -0.00069
Li3 0.00042 -0.00565 0.00036
Li4 -0.00005 -0.00143 0.00000
Li5 0.00083 -0.01470 -0.00160
Li6 0.00042 -0.00086 -0.00438
Li7 0.00021 -0.00343 -0.00052
Li8 -0.00032 -0.00163 0.00036
Li9 -0.00054 0.00035 -0.00272
Li10 0.00076 0.01404 0.00018
Li11 -0.00019 0.01468 -0.00021
Li12 -0.00004 0.00166 -0.00001
Li13 0.00001 -0.00006 -0.00186
Li14 0.00027 0.00041 0.00275
Li15 -0.00114 0.01325 0.00013
Li16 0.00025 0.00147 0.00027
N1 -0.00356 0.00552 -0.00873
N2 -0.00146 -0.00110 0.00112
N3 -0.00551 -0.00468 0.00966
N4 -0.00108 -0.00153 -0.00013
N5 -0.00131 -0.00226 0.00779
N6 -0.00122 0.00219 -0.00152
N7 -0.00385 0.00286 -0.01060
N8 -0.00014 0.00177 0.00010
O1 0.00056 0.00131 0.00373
O2 0.00000 0.00707 -0.00041
O3 -0.00018 0.00047 0.00026
O4 0.00881 0.01210 -0.01087
O5 0.00006 0.00087 -0.00042
O6 0.00054 0.00303 -0.00176
O7 0.00138 -0.00166 -0.00025
O8 0.00601 0.00001 0.00790
O9 0.00120 -0.00128 -0.00300
O10 0.00018 0.01359 0.00036
O11 -0.00007 -0.00013 -0.00048
O12 -0.00680 0.00957 0.00799
O13 0.00014 0.00110 -0.00048
O14 0.00205 0.00395 -0.00137
O15 0.00105 0.00187 -0.00036
O16 -0.00071 0.00489 -0.00948
O17 0.00048 -0.00106 -0.00297
O18 -0.00099 -0.15635 0.01875
O19 -0.00027 -0.00124 -0.00033
O20 0.01084 0.01009 0.01139
O21 0.00003 -0.00138 0.00032
O22 0.00107 -0.00315 0.00119
O23 0.00126 0.00196 -0.00019
O24 0.00358 0.00205 -0.00609
O25 0.00167 0.00133 0.00304
O26 0.00084 -0.01245 0.00002
O27 0.00018 -0.00025 0.00058
O28 -0.01305 0.00969 -0.01453
O29 0.00053 -0.00156 0.00103
O30 -0.00041 -0.00298 0.00272
O31 0.00048 -0.00119 -0.00016
O32 -0.00269 0.00137 0.01038
Mg1 -0.00048 -0.01010 0.00045
Mg2 -0.00104 0.06643 -0.01420
Mg3 0.00187 0.02730 0.00110
Mg4 -0.00051 -0.00270 0.00227

O18 moved by -0.00003 -0.01500 0.00000; energy -32249.358678
Li1 0.00046 0.00067 -0.00393
Li2 0.00034 0.00327 0.00078
Li3 -0.00030 0.00540 -0.00021
Li4 -0.00013 0.00141 -0.00006
Li5 -0.00095 0.01407 0.00130
Li6 -0.00015 0.00126 0.00441
Li7 -0.00045 0.00301 0.00050
Li8 -0.00008 0.00148 0.00006
Li9 0.00035 -0.00066 0.00261
Li10 -0.00093 -0.01421 -0.00039
Li11 0.00014 -0.01473 0.00072
Li12 0.00045 -0.00152 -0.00042
Li13 0.00002 0.00015 0.00133
Li14 0.00003 -0.00044 -0.00253
Li15 0.00073 -0.01318 -0.00036
Li16 -0.00007 -0.00146 -0.00022
N1 0.00230 -0.00510 0.00707
N2 0.00058 0.00289 -0.00100
N3 0.00644 0.00288 -0.00981
N4 0.00111 0.00227 -0.00260
N5 0.00124 0.00151 -0.00505
N6 0.00106 -0.00245 0.00063
N7 0.00393 -0.00247 0.01139
N8 0.00139 -0.00211 0.00152
O1 -0.00009 -0.00012 -0.00314
O2 -0.00017 -0.00585 -0.00040
O3 -0.00006 -0.00024 0.00092
O4 -0.00899 -0.01108 0.01081
O5 -0.00050 -0.00158 0.00132
O6 -0.00072 -0.00330 0.00224
O7 -0.00070 0.00202 -0.00035
O8 -0.00558 0.00018 -0.00702
O9 -0.00115 0.00267 0.00373
O10 -0.00006 -0.01298 -0.00028
O11 0.00001 -0.00123 -0.00023
O12 0.00706 -0.01080 -0.00728
O13 -0.00049 -0.00184 0.00142
O14 -0.00243 -0.00418 0.00153
O15 -0.00085 -0.00159 -0.00011
O16 0.00109 -0.00417 0.00860
O17 -0.00024 0.00083 0.00180
O18 0.00069 0.14986 -0.01662
O19 -0.00020 0.00004 -0.00023
O20 -0.01108 -0.01068 -0.01162
O21 -0.00041 0.00117 -0.00112
O22 -0.00052 0.00244 -0.00091
O23 -0.00089 -0.00174 0.00003
O24 -0.00317 -0.00134 0.00523
O25 -0.00204 -0.00209 -0.00390
O26 -0.00055 0.01150 -0.00008
O27 0.00022 0.00100 0.00032
O28 0.01320 -0.01031 0.01412
O29 -0.00024 0.00118 -0.00100
O30 -0.00024 0.00254 -0.00216
O31 -0.00102 0.00186 -0.00013
O32 0.00238 -0.00102 -0.01026
Mg1 0.00081 0.00966 -0.00043
Mg2 0.00201 -0.05912 0.01186
Mg3 -0.00273 -0.02672 -0.00015
Mg4 0.00014 0.00308 -0.00226

O18 moved by 0.00205 0.00145 0.01479; energy -32249.358700
Li1 0.00085 0.00279 -0.00315
Li2 -0.00032 -0.00051 0.00302
Li3 0.00075 -0.00010 0.00212
Li4 0.00016 -0.00145 -0.00359
Li5 0.00177 -0.00527 0.01168
Li6 0.00072 -0.00269 -0.00362
Li7 0.00046 -0.00131 0.00312
Li8 -0.00048 -0.00120 -0.00379
Li9 -0.00076 0.00009 -0.00204
Li10 -0.00449 0.00178 0.01916
Li11 0.00082 0.00103 0.01499
Li12 0.00024 0.00008 -0.00465
Li13 -0.00111 -0.00083 0.00527
Li14 -0.00063 -0.00022 -0.00194
Li15 0.01049 0.00124 0.01906
Li16 0.00004 -0.00038 -0.00376
N1 -0.00280 -0.00063 -0.01087
N2 0.00164 0.00011 -0.00626
N3 0.00447 0.00226 -0.00788
N4 0.00152 -0.00052 -0.00704
N5 0.00014 0.00004 -0.00294
N6 -0.00464 0.00166 -0.01114
N7 0.00100 -0.01343 -0.00722
N8 -0.00128 -0.00063 -0.00652
O1 -0.00026 0.00262 0.00592
O2 0.00024 0.00125 -0.00725
O3 -0.00044 0.00195 0.00425
O4 -0.00527 -0.00871 -0.00118
O5 -0.00135 -0.00068 0.00346
O6 -0.00052 -0.00094 0.00166
O7 0.00133 -0.00153 0.00255
O8 0.00689 0.00331 0.00659
O9 -0.00004 0.00146 0.00330
O10 0.00005 0.00169 -0.00692
O11 -0.00060 0.00154 0.00380
O12 -0.00471 0.00702 0.00022
O13 -0.00121 -0.00079 0.00414
O14 -0.00232 -0.00233 0.00138
O15 -0.00020 0.00000 0.00140
O16 0.00195 -0.00453 0.00540
O17 0.00027 -0.00013 0.00119
O18 -0.05205 0.00333 -0.14349
O19 0.00006 0.00128 0.00403
O20 0.00980 0.01169 0.00280
O21 0.00150 -0.00082 0.00362
O22 0.00119 0.00058 0.00240
O23 -0.00019 -0.00035 0.00175
O24 -0.00249 -0.00136 0.00208
O25 0.00159 0.00607 0.00548
O26 0.00682 -0.00207 -0.01336
O27 0.00156 0.00317 0.00707
O28 0.01123 -0.01521 0.00320
O29 0.00268 -0.00295 0.00810
O30 -0.00653 0.00725 0.00822
O31 0.00004 -0.00006 0.00188
O32 -0.00377 0.00481 0.00395
Mg1 -0.00103 -0.00045 0.00302
Mg2 0.00424 -0.00202 0.02594
Mg3 0.02473 0.00274 0.04274
Mg4 -0.00179 0.00125 0.00865

O18 moved by -0.00205 -0.00145 -0.01479; energy -32249.358687
Li1 -0.00058 -0.00266 0.00337
Li2 0.00050 0.00080 -0.00291
Li3 -0.00065 -0.00014 -0.00199
Li4 -0.00034 0.00141 0.00353
Li5 -0.00188 0.00535 -0.01191
Li6 -0.00046 0.00317 0.00365
Li7 -0.00073 0.00089 -0.00311
Li8 0.00008 0.00103 0.00421
Li9 0.00059 -0.00038 0.00194
Li10 0.00342 -0.00205 -0.01883
Li11 -0.00024 -0.00113 -0.01492
Li12 0.00017 0.00008 0.00421
Li13 0.00114 0.00091 -0.00580
Li14 0.00094 0.00017 0.00215
Li15 -0.00931 -0.00133 -0.01840
Li16 0.00014 0.00041 0.00380
N1 0.00154 0.00096 0.00919
N2 -0.00252 0.00168 0.00636
N3 -0.00358 -0.00402 0.00777
N4 -0.00146 0.00126 0.00429
N5 -0.00021 -0.00078 0.00572
N6 0.00454 -0.00200 0.01033
N7 -0.00083 0.01353 0.00812
N8 0.00253 0.00028 0.00814
O1 0.00072 -0.00141 -0.00532
O2 -0.00042 -0.00002 0.00645
O3 0.00020 -0.00170 -0.00305
O4 0.00501 0.00973 0.00134
O5 0.00091 -0.00004 -0.00256
O6 0.00033 0.00070 -0.00120
O7 -0.00067 0.00192 -0.00317
O8 -0.00644 -0.00304 -0.00575
O9 0.00010 -0.00011 -0.00261
O10 0.00007 -0.00114 0.00699
O11 0.00053 -0.00289 -0.00449
O12 0.00491 -0.00827 0.00064
O13 0.00085 0.00005 -0.00318
O14 0.00194 0.00211 -0.00122
O15 0.00039 0.00026 -0.00187
O16 -0.00156 0.00523 -0.00635
O17 -0.00002 -0.00012 -0.00240
O18 0.05419 -0.00185 0.14504
O19 -0.00054 -0.00247 -0.00459
O20 -0.01003 -0.01239 -0.00286
O21 -0.00187 0.00061 -0.00442
O22 -0.00064 -0.00125 -0.00211
O23 0.00055 0.00055 -0.00191
O24 0.00292 0.00208 -0.00300
O25 -0.00196 -0.00675 -0.00634
O26 -0.00651 0.00108 0.01331
O27 -0.00118 -0.00242 -0.00622
O28 -0.01108 0.01473 -0.00337
O29 -0.00242 0.00262 -0.00821
O30 0.00572 -0.00751 -0.00748
O31 -0.00058 0.00073 -0.00217
O32 0.00344 -0.00440 -0.00400
Mg1 0.00141 0.00001 -0.00302
Mg2 -0.00313 0.00119 -0.02662
Mg3 -0.02939 -0.00240 -0.04453
Mg4 0.00143 -0.00086 -0.00867

O22 moved by 0.01500 0.00000 0.00000; energy -32249.358762
Li1 0.00009 0.00005 -0.00004
Li2 -0.00159 0.00509 -0.00116
Li3 0.00042 -0.00021 -0.00045
Li4 0.00220 0.00006 0.00143
Li5 -0.00014 0.00033 -0.00015
Li6 0.00014 0.00022 -0.00009
Li7 0.00045 -0.00035 0.00065
Li8 -0.00117 0.00000 0.00049
Li9 -0.00013 0.00028 -0.00027
Li10 -0.00471 0.00154 0.00319
Li11 0.00073 -0.00026 0.00021
Li12 -0.00131 0.00076 -0.00068
Li13 0.00130 -0.00143 -0.00124
Li14 0.00021 -0.00041 -0.00021
Li15 0.00621 -0.00075 0.00276
Li16 0.00257 0.00144 -0.00140
N1 0.16939 -0.12228 0.02590
N2 -0.00022 0.00127 -0.00027
N3 0.00126 0.00101 -0.00069
N4 0.00024 0.00111 -0.00119
N5 0.00025 0.00474 0.00443
N6 0.00044 0.00015 0.00008
N7 -0.00146 -0.00349 -0.00285
N8 0.00105 -0.00436 -0.00204
O1 -0.04164 -0.01354 -0.01209
O2 -0.00160 -0.00178 0.00177
O3 -0.00020 -0.00028 0.00026
O4 -0.00021 0.00116 0.00113
O5 -0.00022 -0.00057 0.00048
O6 -0.00183 -0.00361 -0.00037
O7 0.00057 0.00004 -0.00046
O8 -0.00553 -0.06937 0.04127
O9 0.00121 0.00406 -0.00116
O10 0.00139 -0.00026 0.00091
O11 -0.00004 -0.00067 -0.00028
O12 0.00003 -0.00164 0.00078
O13 -0.00033 -0.00047 0.00080
O14 0.00040 -0.00104 0.00019
O15 -0.00011 -0.00040 -0.00016
O16 -0.00075 0.00115 0.00009
O17 0.00276 -0.00582 -0.00187
O18 0.00144 0.00109 0.00077
O19 0.00099 0.00226 0.00490
O20 0.00027 -0.00138 0.00019
O21 0.00044 0.00045 0.00162
O22 -0.14086 0.19983 -0.05562
O23 0.00023 -0.00020 0.00005
O24 0.00050 -0.00100 -0.00077
O25 -0.00112 -0.00025 0.00038
O26 -0.00047 -0.00164 -0.00596
O27 0.00116 -0.00012 -0.00106
O28 0.00045 0.00046 0.00005
O29 -0.00031 -0.00016 -0.00038
O30 0.00675 0.00283 -0.00010
O31 -0.00079 0.00180 0.00011
O32 0.00550 0.00222 0.00082
Mg1 -0.00047 0.00009 -0.00136
Mg2 -0.00187 -0.00078 -0.00222
Mg3 -0.00194 0.00019 0.00078
Mg4 0.00001 0.00284 0.00013

O22 moved by -0.01500 0.00000 0.00000; energy -32249.358770
Li1 0.00017 0.00013 0.00026
Li2 0.00177 -0.00472 0.00122
Li3 -0.00031 -0.00004 0.00058
Li4 -0.00232 -0.00007 -0.00147
Li5 0.00003 -0.00007 0.00002
Li6 0.00012 0.00020 0.00011
Li7 -0.00071 -0.00009 -0.00064
Li8 0.00067 -0.00011 -0.00002
Li9 -0.00005 -0.00057 0.00018
Li10 0.00438 -0.00168 -0.00335
Li11 -0.00076 0.00021 0.00033
Li12 0.00171 -0.00059 0.00023
Li13 -0.00125 0.00147 0.00071
Li14 0.00011 0.00036 0.00045
Li15 -0.00657 0.00073 -0.00312
Li16 -0.00244 -0.00135 0.00124
N1 -0.16904 0.12489 -0.02818
N2 -0.00066 0.00053 0.00039
N3 -0.00034 -0.00266 0.00062
N4 -0.00020 -0.00035 -0.00152
N5 -0.00028 -0.00542 -0.00172
N6 -0.00058 -0.00051 -0.00093
N7 0.00174 0.00363 0.00351
N8 0.00021 0.00396 0.00366
O1 0.04267 0.01382 0.01237
O2 0.00142 0.00299 -0.00256
O3 -0.00004 0.00049 0.00090
O4 -0.00005 -0.00012 -0.00107
O5 -0.00022 -0.00014 0.00039
O6 0.00161 0.00331 0.00085
O7 0.00011 0.00036 -0.00016
O8 0.00695 0.07055 -0.04109
O9 -0.00121 -0.00288 0.00183
O10 -0.00125 0.00082 -0.00079
O11 -0.00002 -0.00069 -0.00042
O12 0.00015 0.00039 0.00002
O13 -0.00002 -0.00027 0.00014
O14 -0.00076 0.00072 -0.00002
O15 0.00030 0.00065 -0.00031
O16 0.00108 -0.00045 -0.00101
O17 -0.00250 0.00554 0.00068
O18 -0.00166 -0.00049 -0.00051
O19 -0.00146 -0.00343 -0.00538
O20 -0.00038 0.00078 -0.00029
O21 -0.00081 -0.00064 -0.00242
O22 0.13815 -0.20287 0.05768
O23 0.00013 0.00040 -0.00021
O24 -0.00006 0.00167 -0.00010
O25 0.00072 -0.00044 -0.00117
O26 0.00071 0.00060 0.00585
O27 -0.00079 0.00091 0.00203
O28 -0.00020 -0.00104 -0.00033
O29 0.00059 -0.00019 0.00038
O30 -0.00742 -0.00306 0.00071
O31 0.00024 -0.00111 -0.00041
O32 -0.00560 -0.00175 -0.00081
Mg1 0.00083 -0.00055 0.00135
Mg2 0.00293 0.00021 0.00140
Mg3 0.00084 0.00037 0.00003
Mg4 -0.00038 -0.00234 -0.00012

O22 moved by 0.00003 0.01500 0.00000; energy -32249.353906
Li1 0.00034 0.00037 0.00026
Li2 0.00091 -0.00992 0.00232
Li3 -0.00008 0.00005 0.00096
Li4 -0.00736 -0.00435 -0.00394
Li5 -0.00030 -0.00089 -0.00097
Li6 0.00013 -0.00007 0.00032
Li7 -0.00057 -0.00105 -0.00123
Li8 0.00781 -0.00577 -0.00416
Li9 -0.00007 -0.00052 0.00025
Li10 0.00478 -0.00040 -0.00460
Li11 -0.00067 0.00040 -0.00027
Li12 -0.00028 -0.00016 0.00219
Li13 -0.00229 0.00217 0.00220
Li14 -0.00010 0.00031 0.00037
Li15 -0.00463 0.00544 -0.00955
Li16 0.00130 -0.00119 0.00303
N1 -0.13546 0.57296 -0.03015
N2 -0.00107 -0.00074 0.00064
N3 -0.00457 -0.02091 -0.00233
N4 -0.00058 -0.00357 -0.00276
N5 -0.00108 -0.01317 -0.00532
N6 0.00020 0.00769 0.00188
N7 0.00033 0.01955 0.00287
N8 -0.00062 0.00585 0.00326
O1 -0.02553 0.13237 0.07256
O2 0.00181 0.00488 -0.00277
O3 -0.00034 0.00273 0.00300
O4 -0.00008 -0.00071 -0.00179
O5 -0.00004 0.00053 0.00059
O6 0.00335 0.00753 0.00105
O7 0.00008 -0.00384 0.00078
O8 -0.06307 0.07816 -0.07893
O9 0.00759 0.01721 0.00227
O10 -0.00213 0.00324 -0.00251
O11 0.00001 0.00010 -0.00023
O12 0.00016 0.00114 0.00020
O13 0.00022 0.00008 -0.00018
O14 0.00064 0.01296 -0.00086
O15 0.00067 0.00334 -0.00076
O16 0.00489 0.01215 0.00087
O17 -0.00592 0.01140 0.00286
O18 -0.00049 -0.00252 0.00139
O19 -0.00053 -0.00476 -0.00355
O20 -0.00035 0.00147 -0.00037
O21 -0.00034 -0.00117 -0.00164
O22 0.21546 -0.80053 0.04794
O23 0.00045 0.00114 -0.00059
O24 0.00017 0.00316 0.00021
O25 -0.00073 -0.00597 -0.00527
O26 -0.00061 -0.00127 0.00846
O27 0.00081 -0.00402 -0.00407
O28 -0.00018 -0.00183 -0.00035
O29 0.00004 -0.00121 -0.00131
O30 0.00202 -0.00971 0.00062
O31 0.00120 -0.00238 0.00051
O32 -0.00165 -0.00344 0.00242
Mg1 0.00044 -0.00098 0.00218
Mg2 0.00498 0.00215 0.00481
Mg3 0.00064 0.00024 -0.00050
Mg4 0.00029 -0.00373 -0.00225

O22 moved by -0.00003 -0.01500 0.00000; energy -32249.354290
Li1 -0.00007 -0.00017 -0.00004
Li2 -0.00073 0.01008 -0.00218
Li3 0.00019 -0.00031 -0.00082
Li4 0.00700 0.00427 0.00380
Li5 0.00019 0.00113 0.00084
Li6 0.00013 0.00048 -0.00031
Li7 0.00031 0.00064 0.00122
Li8 -0.00804 0.00551 0.00451
Li9 -0.00011 0.00021 -0.00035
Li10 -0.00500 0.00016 0.00435
Li11 0.00063 -0.00044 0.00080
Li12 0.00068 0.00029 -0.00259
Li13 0.00227 -0.00209 -0.00270
Li14 0.00041 -0.00035 -0.00013
Li15 0.00413 -0.00545 0.00896
Li16 -0.00109 0.00076 -0.00219
N1 0.11170 -0.50435 0.02401
N2 0.00019 0.00249 -0.00053
N3 0.00537 0.01890 0.00218
N4 0.00063 0.00424 -0.00003
N5 0.00108 0.01227 0.00799
N6 -0.00034 -0.00779 -0.00267
N7 -0.00010 -0.01898 -0.00185
N8 0.00185 -0.00602 -0.00152
O1 0.02433 -0.12555 -0.06919
O2 -0.00195 -0.00361 0.00193
O3 0.00010 -0.00243 -0.00174
O4 -0.00018 0.00173 0.00181
O5 -0.00041 -0.00123 0.00032
O6 -0.00353 -0.00773 -0.00057
O7 0.00059 0.00411 -0.00136
O8 0.06104 -0.07582 0.07713
O9 -0.00768 -0.01597 -0.00141
O10 0.00220 -0.00261 0.00256
O11 -0.00008 -0.00143 -0.00044
O12 0.00002 -0.00234 0.00060
O13 -0.00056 -0.00080 0.00112
O14 -0.00099 -0.01307 0.00102
O15 -0.00047 -0.00302 0.00029
O16 -0.00456 -0.01154 -0.00192
O17 0.00622 -0.01166 -0.00395
O18 0.00024 0.00306 -0.00111
O19 0.00000 0.00346 0.00282
O20 0.00021 -0.00202 0.00027
O21 -0.00005 0.00093 0.00077
O22 -0.18809 0.72508 -0.04374
O23 -0.00008 -0.00092 0.00042
O24 0.00028 -0.00241 -0.00110
O25 0.00032 0.00511 0.00427
O26 0.00085 0.00027 -0.00841
O27 -0.00038 0.00466 0.00482
O28 0.00042 0.00122 0.00007
O29 0.00023 0.00083 0.00128
O30 -0.00265 0.00923 0.00001
O31 -0.00171 0.00298 -0.00079
O32 0.00125 0.00373 -0.00241
Mg1 -0.00009 0.00050 -0.00216
Mg2 -0.00378 -0.00267 -0.00551
Mg3 -0.00171 0.00032 0.00130
Mg4 -0.00065 0.00416 0.00225

O22 moved by 0.00205 0.00145 0.01479; energy -32249.358012
Li1 0.00010 -0.00015 -0.00116
Li2 0.00087 0.00493 -0.00059
Li3 -0.00007 -0.00013 -0.00077
Li4 -0.00330 -0.00162 -0.00076
Li5 -0.00007 0.00010 -0.00035
Li6 0.00014 0.00050 -0.00103
Li7 -0.00035 0.00031 0.00050
Li8 0.00312 -0.00148 -0.00023
Li9 -0.00018 0.00020 -0.00104
Li10 0.00075 -0.00113 0.00036
Li11 -0.00023 -0.00019 -0.00142
Li12 0.00019 0.00081 0.00067
Li13 0.00106 0.00046 -0.00240
Li14 0.00020 -0.00033 -0.00110
Li15 0.00013 -0.00289 0.00575
Li16 -0.00050 -0.00234 0.01398
N1 0.03930 0.00765 0.19271
N2 0.00000 0.00102 -0.00109
N3 -0.00111 -0.00098 0.00389
N4 0.00098 0.00041 -0.00355
N5 -0.00087 -0.00098 0.00305
N6 -0.00171 -0.00187 -0.00508
N7 -0.00003 0.00084 0.00791
N8 0.00035 -0.00321 -0.00395
O1 -0.02801 0.10791 -0.00274
O2 -0.00092 -0.00074 0.00093
O3 -0.00045 0.00137 0.00222
O4 -0.00009 0.00048 0.00264
O5 -0.00069 -0.00062 0.00207
O6 0.00069 0.00104 -0.00034
O7 0.00022 0.00063 0.00080
O8 0.04322 -0.11231 0.01465
O9 -0.00065 -0.00186 -0.00160
O10 0.00140 -0.00142 0.00240
O11 -0.00021 -0.00017 0.00016
O12 0.00021 -0.00065 0.00215
O13 -0.00039 -0.00052 0.00131
O14 -0.00013 0.00021 -0.00142
O15 0.00000 -0.00020 0.00053
O16 0.00116 0.00291 -0.00252
O17 0.00053 -0.00091 -0.00175
O18 0.00167 0.00118 0.00227
O19 0.00329 0.00244 0.00629
O20 -0.00037 -0.00016 0.00185
O21 0.00049 -0.00023 0.00307
O22 -0.05487 -0.00068 -0.23590
O23 0.00011 -0.00032 0.00017
O24 0.00071 0.00083 -0.00185
O25 -0.00049 -0.00234 -0.00387
O26 -0.00224 0.00242 0.00701
O27 -0.00151 0.00265 0.00525
O28 0.00016 -0.00035 0.00190
O29 0.00105 -0.00043 0.00235
O30 0.00046 -0.00034 -0.00139
O31 0.00005 0.00093 0.00086
O32 -0.00155 -0.00013 -0.00278
Mg1 0.00034 0.00012 -0.00205
Mg2 -0.00177 -0.00041 -0.00438
Mg3 -0.00015 0.00030 -0.00222
Mg4 -0.00005 -0.00056 -0.00037

O22 moved by -0.00205 -0.00145 -0.01479; energy -32249.358007
Li1 0.00016 0.00034 0.00138
Li2 -0.00071 -0.00452 0.00067
Li3 0.00018 -0.00012 0.00090
Li4 0.00319 0.00165 0.00074
Li5 -0.00004 0.00016 0.00023
Li6 0.00012 -0.00007 0.00104
Li7 0.00010 -0.00071 -0.00050
Li8 -0.00360 0.00139 0.00070
Li9 0.00000 -0.00050 0.00094
Li10 -0.00103 0.00093 -0.00051
Li11 0.00019 0.00014 0.00196
Li12 0.00022 -0.00067 -0.00113
Li13 -0.00100 -0.00042 0.00183
Li14 0.00011 0.00028 0.00133
Li15 -0.00095 0.00260 -0.00702
Li16 0.00061 0.00167 -0.01328
N1 -0.03948 -0.01169 -0.19393
N2 -0.00087 0.00078 0.00120
N3 0.00201 -0.00058 -0.00386
N4 -0.00094 0.00036 0.00082
N5 0.00083 0.00046 -0.00017
N6 0.00156 0.00150 0.00421
N7 0.00018 -0.00074 -0.00710
N8 0.00093 0.00278 0.00556
O1 0.02822 -0.10501 0.00276
O2 0.00072 0.00192 -0.00170
O3 0.00021 -0.00116 -0.00105
O4 -0.00017 0.00055 -0.00257
O5 0.00025 -0.00009 -0.00119
O6 -0.00092 -0.00140 0.00080
O7 0.00045 -0.00021 -0.00141
O8 -0.04373 0.11462 -0.01371
O9 0.00063 0.00307 0.00226
O10 -0.00126 0.00196 -0.00229
O11 0.00015 -0.00119 -0.00085
O12 -0.00004 -0.00059 -0.00134
O13 0.00004 -0.00022 -0.00037
O14 -0.00023 -0.00051 0.00157
O15 0.00018 0.00044 -0.00100
O16 -0.00081 -0.00219 0.00154
O17 -0.00019 0.00052 0.00054
O18 -0.00192 -0.00055 -0.00200
O19 -0.00366 -0.00359 -0.00667
O20 0.00024 -0.00042 -0.00194
O21 -0.00086 0.00004 -0.00385
O22 0.05605 0.00151 0.23616
O23 0.00025 0.00051 -0.00033
O24 -0.00027 -0.00013 0.00094
O25 0.00009 0.00163 0.00304
O26 0.00251 -0.00348 -0.00717
O27 0.00185 -0.00184 -0.00424
O28 0.00009 -0.00024 -0.00216
O29 -0.00077 0.00007 -0.00235
O30 -0.00114 0.00007 0.00199
O31 -0.00060 -0.00023 -0.00116
O32 0.00130 0.00054 0.00277
Mg1 0.00002 -0.00058 0.00202
Mg2 0.00283 -0.00017 0.00353
Mg3 -0.00094 0.00026 0.00302
Mg4 -0.00032 0.00104 0.00039

O25 moved by 0.01500 0.00000 0.00000; energy -32249.358927
Li1 -0.00002 -0.00008 -0.00061
Li2 -0.00026 0.00013 0.00128
Li3 -0.00015 0.00004 -0.00029
Li4 0.00956 -0.00306 -0.00163
Li5 -0.00002 -0.00006 0.00010
Li6 0.00004 0.00038 -0.00049
Li7 0.00033 0.00144 0.00002
Li8 0.00818 0.00306 0.00054
Li9 -0.00001 -0.00040 -0.00023
Li10 -0.00132 -0.00168 0.00197
Li11 0.00036 -0.00001 -0.00001
Li12 0.00137 0.00049 -0.00088
Li13 -0.00066 -0.00004 -0.00046
Li14 0.00027 0.00022 -0.00003
Li15 0.00057 -0.00026 0.00056
Li16 -0.00086 0.00006 -0.00022
N1 -0.00327 0.00117 0.00084
N2 -0.00038 0.00055 -0.00096
N3 -0.00016 -0.00453 0.00033
N4 0.00062 0.00025 -0.00218
N5 0.00322 0.00386 0.00246
N6 -0.00186 0.00100 -0.00479
N7 0.14667 0.01074 0.04430
N8 0.00214 -0.00080 0.00353
O1 0.01373 0.00045 -0.00145
O2 0.00032 0.00028 -0.00042
O3 0.00061 0.00035 0.00120
O4 -0.00029 0.00034 0.00046
O5 -0.00037 -0.00037 0.00089
O6 0.00122 -0.00781 0.00184
O7 0.00183 -0.00026 0.00339
O8 0.00090 -0.00037 0.00017
O9 0.00019 0.00204 0.00073
O10 -0.00102 -0.00102 0.00039
O11 -0.00061 0.00024 0.00071
O12 -0.00019 -0.00051 0.00084
O13 -0.00041 -0.00046 0.00134
O14 0.00251 0.00617 -0.00053
O15 0.00008 0.00008 -0.00002
O16 0.00113 0.00229 -0.00269
O17 -0.00070 -0.00268 -0.00194
O18 -0.00095 0.00217 0.00192
O19 0.00127 0.00178 -0.00322
O20 0.00014 -0.00019 0.00047
O21 -0.00156 0.00027 -0.00156
O22 -0.00064 -0.00092 0.00002
O23 0.00010 0.00035 0.00021
O24 -0.00122 -0.00142 0.00028
O25 -0.11817 -0.00447 -0.08103
O26 0.00036 -0.00035 -0.00066
O27 0.00183 -0.00078 0.00335
O28 0.00027 -0.00032 0.00126
O29 0.00105 -0.00094 0.00236
O30 -0.04277 -0.02371 -0.01834
O31 0.00069 0.00090 -0.00201
O32 -0.02615 0.01613 0.05330
Mg1 0.00059 -0.00025 -0.00054
Mg2 0.00329 0.00026 -0.00378
Mg3 -0.00113 -0.00006 -0.00042
Mg4 -0.00035 0.00033 0.00032

O25 moved by -0.01500 0.00000 0.00000; energy -32249.358940
Li1 0.00029 0.00027 0.00080
Li2 0.00044 0.00015 -0.00115
Li3 0.00025 -0.00029 0.00041
Li4 -0.01028 0.00348 0.00199
Li5 -0.00009 0.00030 -0.00024
Li6 0.00022 0.00004 0.00048
Li7 -0.00060 -0.00181 -0.00004
Li8 -0.00810 -0.00267 0.00024
Li9 -0.00017 0.00010 0.00011
Li10 0.00100 0.00140 -0.00226
Li11 -0.00037 -0.00003 0.00052
Li12 -0.00097 -0.00037 0.00053
Li13 0.00066 0.00010 -0.00011
Li14 0.00004 -0.00027 0.00024
Li15 -0.00085 0.00031 -0.00077
Li16 0.00104 -0.00001 0.00027
N1 0.00207 -0.00048 -0.00216
N2 -0.00049 0.00122 0.00102
N3 0.00102 0.00265 -0.00045
N4 -0.00056 0.00047 -0.00059
N5 -0.00331 -0.00464 0.00030
N6 0.00169 -0.00127 0.00388
N7 -0.14561 -0.00685 -0.03940
N8 -0.00093 0.00050 -0.00199
O1 -0.01328 0.00060 0.00182
O2 -0.00048 0.00093 -0.00037
O3 -0.00086 -0.00009 0.00002
O4 0.00001 0.00068 -0.00038
O5 -0.00007 -0.00035 0.00001
O6 -0.00140 0.00767 -0.00141
O7 -0.00115 0.00061 -0.00395
O8 -0.00050 0.00055 0.00052
O9 -0.00014 -0.00064 -0.00003
O10 0.00111 0.00158 -0.00026
O11 0.00053 -0.00154 -0.00135
O12 0.00035 -0.00071 0.00000
O13 0.00005 -0.00026 -0.00036
O14 -0.00281 -0.00621 0.00067
O15 0.00011 0.00019 -0.00045
O16 -0.00076 -0.00151 0.00170
O17 0.00097 0.00248 0.00075
O18 0.00067 -0.00155 -0.00155
O19 -0.00175 -0.00303 0.00274
O20 -0.00026 -0.00038 -0.00053
O21 0.00122 -0.00049 0.00079
O22 0.00120 0.00012 0.00026
O23 0.00027 -0.00011 -0.00036
O24 0.00170 0.00218 -0.00120
O25 0.11624 -0.00194 0.07467
O26 -0.00006 -0.00064 0.00064
O27 -0.00142 0.00150 -0.00240
O28 -0.00001 -0.00028 -0.00148
O29 -0.00076 0.00057 -0.00234
O30 0.04170 0.02388 0.01959
O31 -0.00125 -0.00028 0.00178
O32 0.02682 -0.01552 -0.05344
Mg1 -0.00021 -0.00022 0.00051
Mg2 -0.00213 -0.00078 0.00292
Mg3 0.00001 0.00061 0.00116
Mg4 -0.00002 0.00011 -0.00032

O25 moved by 0.00003 0.01500 0.00000; energy -32249.356573
Li1 0.00018 0.00021 -0.00135
Li2 0.00000 0.00035 0.00193
Li3 -0.00044 0.00000 -0.00107
Li4 -0.00131 -0.00014 -0.00002
Li5 -0.00009 -0.00045 -0.00011
Li6 0.00003 0.00008 -0.00120
Li7 -0.00011 0.00263 0.00234
Li8 0.00082 -0.00141 -0.00040
Li9 -0.00001 -0.00036 -0.00128
Li10 -0.00503 -0.00391 -0.00701
Li11 0.00080 0.00010 -0.00110
Li12 0.00039 -0.00460 0.00703
Li13 -0.00088 0.00031 -0.00158
Li14 0.00012 0.00021 -0.00141
Li15 0.00271 -0.00087 -0.00086
Li16 0.00014 -0.00035 0.00101
N1 0.00009 0.01298 0.01088
N2 0.00063 -0.00270 -0.00583
N3 -0.00036 -0.01210 -0.00064
N4 0.00067 -0.00154 -0.00459
N5 -0.00792 -0.01664 0.00295
N6 -0.00236 0.00784 -0.00053
N7 0.00340 0.31722 0.17711
N8 -0.00073 0.00763 -0.00012
O1 0.00017 -0.00579 -0.00693
O2 0.00037 -0.00033 -0.00018
O3 -0.00035 0.00231 0.00314
O4 -0.00073 -0.00007 0.00217
O5 -0.00043 -0.00036 0.00212
O6 -0.00386 0.01711 -0.00455
O7 0.00319 -0.00407 0.00280
O8 -0.00011 -0.00127 -0.00389
O9 -0.00134 0.00530 0.00182
O10 -0.00164 -0.00191 0.00169
O11 -0.00089 0.00680 0.00784
O12 -0.00052 -0.00021 0.00242
O13 -0.00112 -0.00011 0.00352
O14 0.00550 0.01145 -0.00099
O15 0.00005 0.00084 0.00023
O16 0.00105 0.00446 -0.00406
O17 0.00264 0.00617 0.00152
O18 -0.00139 0.00203 0.00661
O19 0.00208 -0.00053 -0.00358
O20 0.00041 0.00038 0.00193
O21 0.00059 -0.00138 0.00088
O22 0.00038 -0.00584 -0.00133
O23 0.00057 0.00280 0.00100
O24 0.00457 0.00599 -0.00468
O25 -0.00125 -0.42816 -0.30040
O26 0.00107 0.00080 0.00133
O27 -0.00095 -0.00126 -0.00203
O28 0.00079 -0.00092 0.00268
O29 0.00079 -0.00221 0.00134
O30 -0.01195 0.12891 0.09334
O31 -0.00079 -0.00403 0.00263
O32 0.01008 -0.04146 0.02749
Mg1 0.00115 -0.00052 -0.00210
Mg2 0.00319 0.00107 -0.00559
Mg3 -0.00196 0.00000 -0.00268
Mg4 -0.00011 -0.00045 0.00034

O25 moved by -0.00003 -0.01500 0.00000; energy -32249.356485
Li1 0.00009 -0.00001 0.00157
Li2 0.00018 -0.00003 -0.00181
Li3 0.00054 -0.00025 0.00120
Li4 0.00076 0.00021 0.00023
Li5 -0.00002 0.00072 0.00000
Li6 0.00023 0.00033 0.00121
Li7 -0.00015 -0.00298 -0.00232
Li8 -0.00082 0.00144 0.00110
Li9 -0.00017 0.00005 0.00118
Li10 0.00482 0.00364 0.00691
Li11 -0.00083 -0.00014 0.00165
Li12 0.00000 0.00470 -0.00758
Li13 0.00089 -0.00026 0.00101
Li14 0.00020 -0.00024 0.00165
Li15 -0.00308 0.00090 0.00068
Li16 0.00005 0.00032 -0.00100
N1 -0.00136 -0.01277 -0.01260
N2 -0.00151 0.00450 0.00592
N3 0.00128 0.01037 0.00053
N4 -0.00062 0.00226 0.00182
N5 0.00778 0.01587 -0.00025
N6 0.00226 -0.00812 -0.00021
N7 -0.00524 -0.33304 -0.19934
N8 0.00197 -0.00789 0.00188
O1 0.00027 0.00702 0.00756
O2 -0.00054 0.00152 -0.00063
O3 0.00010 -0.00205 -0.00192
O4 0.00046 0.00110 -0.00211
O5 -0.00002 -0.00035 -0.00121
O6 0.00346 -0.01713 0.00494
O7 -0.00255 0.00441 -0.00346
O8 0.00051 0.00150 0.00472
O9 0.00142 -0.00395 -0.00112
O10 0.00175 0.00245 -0.00159
O11 0.00083 -0.00800 -0.00838
O12 0.00068 -0.00101 -0.00162
O13 0.00076 -0.00063 -0.00256
O14 -0.00573 -0.01152 0.00112
O15 0.00014 -0.00057 -0.00069
O16 -0.00070 -0.00371 0.00308
O17 -0.00239 -0.00638 -0.00263
O18 0.00113 -0.00140 -0.00641
O19 -0.00257 -0.00071 0.00298
O20 -0.00053 -0.00096 -0.00203
O21 -0.00097 0.00116 -0.00171
O22 0.00019 0.00524 0.00163
O23 -0.00020 -0.00258 -0.00115
O24 -0.00410 -0.00530 0.00371
O25 0.00178 0.44734 0.32572
O26 -0.00081 -0.00178 -0.00140
O27 0.00132 0.00202 0.00288
O28 -0.00054 0.00033 -0.00294
O29 -0.00052 0.00185 -0.00138
O30 0.01213 -0.13501 -0.09763
O31 0.00024 0.00465 -0.00292
O32 -0.01008 0.04300 -0.02630
Mg1 -0.00077 0.00006 0.00208
Mg2 -0.00205 -0.00164 0.00473
Mg3 0.00086 0.00054 0.00350
Mg4 -0.00025 0.00091 -0.00029

O25 moved by 0.00205 0.00145 0.01479; energy -32249.355294
Li1 0.00035 -0.00041 -0.00292
Li2 0.00029 0.00054 0.00196
Li3 -0.00054 0.00037 -0.00239
Li4 0.00477 -0.00430 -0.00022
Li5 -0.00012 -0.00014 -0.00072
Li6 -0.00009 0.00071 -0.00224
Li7 -0.00090 0.00752 -0.00075
Li8 -0.00031 -0.00118 -0.00057
Li9 -0.00002 0.00030 -0.00248
Li10 -0.00210 -0.00868 -0.00457
Li11 0.00063 0.00015 -0.00256
Li12 0.00055 0.00037 0.00695
Li13 -0.00319 0.00043 -0.00484
Li14 -0.00010 -0.00034 -0.00310
Li15 0.00154 -0.00084 0.00024
Li16 0.00006 0.00145 0.00258
N1 -0.00030 0.01360 0.01948
N2 0.00146 -0.00241 -0.00711
N3 -0.00187 -0.00826 0.00221
N4 0.00112 -0.00127 -0.00544
N5 -0.00281 -0.00753 0.00474
N6 -0.00475 0.00773 -0.00734
N7 0.05827 0.20755 0.40212
N8 -0.00364 0.00508 -0.00967
O1 0.00048 -0.00708 -0.01122
O2 0.00148 -0.00179 0.00189
O3 -0.00062 0.00284 0.00333
O4 -0.00080 0.00050 0.00450
O5 -0.00053 -0.00052 0.00293
O6 0.00128 0.00234 -0.00187
O7 0.00621 -0.00366 0.00688
O8 -0.00063 0.00015 -0.00723
O9 -0.00047 0.00271 -0.00047
O10 -0.00318 -0.00351 0.00430
O11 -0.00111 0.00807 0.00915
O12 -0.00044 -0.00080 0.00461
O13 -0.00152 -0.00025 0.00499
O14 0.00193 0.00516 -0.00137
O15 0.00001 0.00024 0.00035
O16 0.00163 0.00323 -0.00433
O17 0.00145 0.00207 -0.00245
O18 -0.00282 0.00409 0.00691
O19 -0.00278 -0.00365 0.00546
O20 0.00015 -0.00009 0.00415
O21 0.00324 -0.00188 0.00463
O22 0.00090 -0.00561 -0.00309
O23 0.00049 0.00289 0.00148
O24 0.00271 0.00347 -0.00358
O25 -0.09014 -0.33253 -0.55712
O26 0.00219 0.00307 0.00352
O27 0.00316 -0.00238 0.00228
O28 0.00078 -0.00023 0.00683
O29 0.00099 -0.00295 0.00471
O30 -0.01794 0.07691 -0.00297
O31 -0.00173 -0.00439 0.00527
O32 0.03982 0.04430 0.14716
Mg1 0.00129 -0.00055 -0.00425
Mg2 0.00787 0.00054 -0.01167
Mg3 -0.00153 -0.00075 -0.00602
Mg4 -0.00009 -0.00041 -0.00099

O25 moved by -0.00205 -0.00145 -0.01479; energy -32249.355056
Li1 -0.00009 0.00060 0.00316
Li2 -0.00010 -0.00025 -0.00191
Li3 0.00065 -0.00064 0.00255
Li4 -0.00522 0.00452 0.00042
Li5 0.00001 0.00039 0.00057
Li6 0.00035 -0.00029 0.00227
Li7 0.00062 -0.00811 0.00066
Li8 0.00047 0.00150 0.00117
Li9 -0.00016 -0.00060 0.00239
Li10 0.00181 0.00867 0.00436
Li11 -0.00065 -0.00020 0.00311
Li12 -0.00015 -0.00020 -0.00740
Li13 0.00331 -0.00039 0.00441
Li14 0.00043 0.00030 0.00336
Li15 -0.00186 0.00091 -0.00050
Li16 0.00012 -0.00143 -0.00251
N1 -0.00091 -0.01349 -0.02140
N2 -0.00236 0.00428 0.00739
N3 0.00276 0.00660 -0.00234
N4 -0.00109 0.00201 0.00275
N5 0.00290 0.00704 -0.00201
N6 0.00463 -0.00804 0.00651
N7 -0.06275 -0.24270 -0.44250
N8 0.00483 -0.00548 0.01140
O1 0.00009 0.00839 0.01191
O2 -0.00168 0.00309 -0.00269
O3 0.00039 -0.00262 -0.00217
O4 0.00054 0.00054 -0.00447
O5 0.00010 -0.00019 -0.00207
O6 -0.00143 -0.00286 0.00243
O7 -0.00546 0.00407 -0.00737
O8 0.00096 0.00007 0.00817
O9 0.00054 -0.00140 0.00115
O10 0.00336 0.00419 -0.00423
O11 0.00107 -0.00933 -0.00985
O12 0.00061 -0.00043 -0.00383
O13 0.00118 -0.00048 -0.00407
O14 -0.00236 -0.00552 0.00154
O15 0.00019 0.00003 -0.00083
O16 -0.00130 -0.00255 0.00345
O17 -0.00124 -0.00239 0.00122
O18 0.00263 -0.00360 -0.00666
O19 0.00226 0.00245 -0.00603
O20 -0.00026 -0.00049 -0.00426
O21 -0.00361 0.00168 -0.00545
O22 -0.00040 0.00502 0.00342
O23 -0.00012 -0.00269 -0.00166
O24 -0.00232 -0.00283 0.00278
O25 0.09600 0.37020 0.60290
O26 -0.00197 -0.00420 -0.00361
O27 -0.00273 0.00311 -0.00139
O28 -0.00053 -0.00036 -0.00720
O29 -0.00073 0.00260 -0.00473
O30 0.01748 -0.07801 0.00472
O31 0.00115 0.00506 -0.00552
O32 -0.04222 -0.04674 -0.15465
Mg1 -0.00092 0.00008 0.00427
Mg2 -0.00697 -0.00109 0.01108
Mg3 0.00043 0.00134 0.00687
Mg4 -0.00028 0.00087 0.00097

O29 moved by 0.01500 0.00000 0.00000; energy -32249.358578
Li1 0.00665 -0.00430 0.00139
Li2 0.00009 0.00038 -0.00069
Li3 0.00011 0.00027 0.00010
Li4 0.00020 -0.00003 0.00070
Li5 0.00049 0.00043 -0.00095
Li6 0.00365 0.00242 -0.00038
Li7 -0.00017 -0.00001 -0.00037
Li8 -0.00112 0.00327 -0.00350
Li9 -0.00180 0.00074 0.00007
Li10 0.00004 -0.00026 -0.00068
Li11 -0.00202 0.00049 -0.00376
Li12 -0.00214 -0.00057 -0.00072
Li13 -0.00095 0.00005 -0.00088
Li14 -0.00232 -0.00085 0.00041
Li15 -0.00033 -0.00016 -0.00109
Li16 0.00305 -0.00168 0.00115
N1 -0.00196 -0.00064 -0.00483
N2 -0.00068 0.00156 0.00209
N3 0.00104 -0.00086 -0.00161
N4 0.00068 0.00472 0.00060
N5 0.00024 -0.00022 0.00073
N6 0.17812 -0.05373 0.11723
N7 -0.00037 0.00010 -0.00105
N8 0.00008 0.00274 0.00399
O1 -0.00115 0.00123 0.00356
O2 0.00089 0.00030 0.00076
O3 -0.00157 -0.00421 -0.00177
O4 0.00169 0.00522 0.00384
O5 -0.00068 -0.00139 -0.00045
O6 -0.00020 -0.00045 0.00038
O7 -0.00855 -0.05703 0.04829
O8 0.00144 -0.00013 0.00230
O9 -0.00016 0.00141 0.00134
O10 -0.00087 0.00013 0.00114
O11 0.00079 -0.00142 -0.00152
O12 0.00177 -0.00388 0.00370
O13 0.00058 -0.00008 -0.00070
O14 -0.00022 -0.00026 0.00058
O15 -0.00073 -0.00458 -0.00085
O16 -0.00017 0.00017 0.00054
O17 0.00000 0.00008 -0.00037
O18 -0.00078 0.00069 0.00280
O19 0.00044 -0.00088 -0.00067
O20 0.00038 0.00162 -0.00285
O21 0.00534 0.00075 -0.00249
O22 -0.00018 -0.00043 0.00115
O23 0.00048 0.00020 -0.00053
O24 0.00015 0.00025 -0.00001
O25 0.00072 0.00028 0.00026
O26 0.00077 -0.00024 0.00112
O27 -0.02580 0.01055 0.04478
O28 0.00098 -0.00281 -0.00365
O29 -0.16507 0.10499 -0.20608
O30 0.00018 -0.00030 0.00068
O31 0.00536 -0.00111 -0.00226
O32 -0.00019 0.00000 0.00097
Mg1 0.00029 -0.00034 -0.00024
Mg2 0.00233 -0.00082 -0.00201
Mg3 0.00234 -0.00158 0.00151
Mg4 -0.00123 0.00022 -0.00119

O29 moved by -0.01500 0.00000 0.00000; energy -32249.358586
Li1 -0.00633 0.00452 -0.00114
Li2 0.00009 -0.00008 0.00077
Li3 -0.00001 -0.00051 0.00004
Li4 -0.00039 0.00000 -0.00074
Li5 -0.00062 -0.00017 0.00079
Li6 -0.00346 -0.00180 0.00042
Li7 -0.00009 -0.00040 0.00034
Li8 0.00074 -0.00336 0.00388
Li9 0.00163 -0.00102 -0.00016
Li10 -0.00031 0.00007 0.00044
Li11 0.00196 -0.00053 0.00430
Li12 0.00246 0.00067 0.00027
Li13 0.00098 0.00000 0.00033
Li14 0.00261 0.00078 -0.00017
Li15 0.00001 0.00020 0.00083
Li16 -0.00281 0.00170 -0.00109
N1 0.00070 0.00097 0.00314
N2 -0.00021 0.00025 -0.00192
N3 -0.00015 -0.00093 0.00144
N4 -0.00065 -0.00400 -0.00331
N5 -0.00027 -0.00051 0.00198
N6 -0.17821 0.05575 -0.12365
N7 0.00048 0.00019 0.00184
N8 0.00132 -0.00299 -0.00233
O1 0.00160 -0.00002 -0.00295
O2 -0.00108 0.00092 -0.00153
O3 0.00132 0.00443 0.00294
O4 -0.00194 -0.00414 -0.00375
O5 0.00024 0.00067 0.00131
O6 0.00000 0.00018 0.00010
O7 0.01027 0.05800 -0.04948
O8 -0.00105 0.00034 -0.00147
O9 0.00021 -0.00004 -0.00062
O10 0.00100 0.00044 -0.00102
O11 -0.00083 0.00003 0.00079
O12 -0.00159 0.00265 -0.00290
O13 -0.00092 -0.00064 0.00161
O14 -0.00015 0.00005 -0.00040
O15 0.00090 0.00485 0.00037
O16 0.00051 0.00055 -0.00145
O17 0.00024 -0.00031 -0.00080
O18 0.00053 -0.00008 -0.00247
O19 -0.00087 -0.00034 0.00003
O20 -0.00056 -0.00226 0.00284
O21 -0.00577 -0.00091 0.00156
O22 0.00072 -0.00024 -0.00085
O23 -0.00011 0.00000 0.00036
O24 0.00029 0.00045 -0.00085
O25 -0.00109 -0.00102 -0.00110
O26 -0.00052 -0.00079 -0.00115
O27 0.02717 -0.00968 -0.04370
O28 -0.00072 0.00227 0.00340
O29 0.16307 -0.10877 0.21200
O30 -0.00084 -0.00008 -0.00004
O31 -0.00574 0.00181 0.00187
O32 -0.00008 0.00036 -0.00091
Mg1 0.00007 -0.00013 0.00025
Mg2 -0.00124 0.00026 0.00118
Mg3 -0.00345 0.00212 -0.00067
Mg4 0.00090 0.00024 0.00116

O29 moved by 0.00003 0.01500 0.00000; energy -32249.357656
Li1 -0.00251 -0.00433 -0.00535
Li2 0.00010 -0.00007 0.00027
Li3 -0.00004 -0.00153 -0.00001
Li4 0.00025 -0.00055 0.00052
Li5 0.00027 -0.00028 0.00097
Li6 0.00198 0.01440 -0.00031
Li7 -0.00013 -0.00055 0.00025
Li8 -0.00099 -0.00432 0.00636
Li9 -0.00070 -0.00085 -0.00039
Li10 -0.00035 0.00017 0.00040
Li11 0.00229 0.00076 0.00243
Li12 -0.00027 0.00009 -0.00008
Li13 0.00017 0.00025 -0.00058
Li14 0.00143 0.00005 -0.00108
Li15 0.00005 0.00020 0.00036
Li16 0.00063 0.00012 -0.00088
N1 -0.00033 0.00222 0.00086
N2 -0.00080 -0.00505 -0.00308
N3 0.00005 -0.00195 0.00012
N4 -0.00351 -0.01023 -0.00154
N5 -0.00039 -0.00092 0.00194
N6 -0.05641 0.22538 -0.09457
N7 -0.00010 0.00303 0.00259
N8 0.00038 0.00854 -0.00265
O1 0.00062 -0.00071 -0.00147
O2 0.00005 0.00201 -0.00085
O3 0.00178 0.00586 0.00359
O4 0.00097 0.00097 0.00243
O5 0.00082 0.00302 -0.00030
O6 0.00000 0.00032 0.00003
O7 -0.06607 0.07653 -0.11715
O8 -0.00010 -0.00010 -0.00039
O9 0.00011 0.00100 0.00054
O10 0.00003 0.00140 -0.00029
O11 -0.00192 0.00335 0.00189
O12 -0.00141 0.00104 -0.00161
O13 -0.00052 0.00066 0.00120
O14 0.00004 0.00077 -0.00021
O15 -0.00056 0.01120 0.00098
O16 0.00033 0.00071 -0.00090
O17 0.00013 -0.00010 -0.00077
O18 -0.00007 -0.00105 -0.00251
O19 -0.00061 -0.00196 -0.00016
O20 0.00386 0.00478 -0.00673
O21 0.00112 -0.00236 0.00231
O22 0.00028 -0.00137 0.00001
O23 0.00147 0.00288 0.00035
O24 0.00040 0.00058 -0.00094
O25 -0.00095 -0.00241 -0.00295
O26 0.00024 -0.00166 -0.00076
O27 0.01616 -0.04171 0.04907
O28 -0.00224 0.00088 0.00472
O29 0.10876 -0.28769 0.15991
O30 0.00023 -0.00125 0.00026
O31 0.00174 -0.00325 -0.00043
O32 -0.00032 -0.00023 -0.00126
Mg1 0.00037 -0.00205 0.00003
Mg2 0.00019 0.00066 -0.00108
Mg3 -0.00539 0.00475 0.00550
Mg4 -0.00067 -0.00004 0.00139

O29 moved by -0.00003 -0.01500 0.00000; energy -32249.357665
Li1 0.00275 0.00493 0.00559
Li2 0.00007 0.00037 -0.00018
Li3 0.00015 0.00130 0.00013
Li4 -0.00043 0.00054 -0.00055
Li5 -0.00038 0.00056 -0.00114
Li6 -0.00166 -0.01565 0.00105
Li7 -0.00013 0.00014 -0.00027
Li8 0.00058 0.00419 -0.00592
Li9 0.00053 0.00057 0.00029
Li10 0.00009 -0.00036 -0.00064
Li11 -0.00243 -0.00090 -0.00202
Li12 0.00058 -0.00001 -0.00038
Li13 -0.00015 -0.00021 0.00005
Li14 -0.00113 -0.00010 0.00130
Li15 -0.00038 -0.00015 -0.00062
Li16 -0.00036 -0.00017 0.00092
N1 -0.00094 -0.00184 -0.00256
N2 -0.00008 0.00684 0.00320
N3 0.00084 0.00014 -0.00029
N4 0.00359 0.01104 -0.00119
N5 0.00036 0.00018 0.00078
N6 0.05440 -0.22541 0.08976
N7 0.00021 -0.00270 -0.00178
N8 0.00090 -0.00889 0.00444
O1 -0.00015 0.00190 0.00207
O2 -0.00021 -0.00081 0.00007
O3 -0.00205 -0.00569 -0.00245
O4 -0.00125 0.00005 -0.00238
O5 -0.00126 -0.00374 0.00118
O6 -0.00019 -0.00058 0.00044
O7 0.06410 -0.07388 0.11252
O8 0.00050 0.00030 0.00123
O9 -0.00005 0.00039 0.00020
O10 0.00009 -0.00085 0.00040
O11 0.00185 -0.00471 -0.00260
O12 0.00162 -0.00236 0.00245
O13 0.00017 -0.00139 -0.00027
O14 -0.00040 -0.00096 0.00038
O15 0.00084 -0.01119 -0.00154
O16 0.00002 0.00002 -0.00001
O17 0.00011 -0.00012 -0.00041
O18 -0.00019 0.00169 0.00287
O19 0.00015 0.00073 -0.00047
O20 -0.00406 -0.00550 0.00674
O21 -0.00150 0.00218 -0.00321
O22 0.00026 0.00067 0.00031
O23 -0.00111 -0.00267 -0.00051
O24 0.00004 0.00012 0.00007
O25 0.00056 0.00164 0.00207
O26 0.00003 0.00064 0.00074
O27 -0.01544 0.04278 -0.04737
O28 0.00250 -0.00151 -0.00503
O29 -0.10448 0.28659 -0.15327
O30 -0.00089 0.00086 0.00038
O31 -0.00226 0.00393 0.00010
O32 0.00005 0.00058 0.00129
Mg1 -0.00001 0.00162 -0.00006
Mg2 0.00093 -0.00123 0.00029
Mg3 0.00443 -0.00439 -0.00478
Mg4 0.00030 0.00051 -0.00142

O29 moved by 0.00205 0.00145 0.01479; energy -32249.355387
Li1 0.00277 -0.01213 0.00693
Li2 0.00013 0.00058 -0.00201
Li3 -0.00017 0.00022 0.00028
Li4 0.00008 0.00062 0.00035
Li5 -0.00060 0.00101 -0.00270
Li6 -0.00040 0.00646 0.00289
Li7 -0.00029 0.00034 -0.00198
Li8 -0.00052 0.00550 -0.00522
Li9 0.00022 0.00147 0.00236
Li10 0.00032 -0.00057 -0.00283
Li11 -0.00398 0.00011 -0.00546
Li12 -0.00797 -0.00678 -0.00357
Li13 0.00019 0.00010 -0.00251
Li14 -0.00143 -0.00114 0.00356
Li15 -0.00061 -0.00027 -0.00295
Li16 0.00743 -0.00518 -0.00204
N1 -0.00338 0.00068 -0.00982
N2 -0.00208 0.00225 0.00628
N3 0.00225 -0.00205 -0.00641
N4 -0.00281 0.00236 0.00568
N5 0.00142 -0.00059 -0.00262
N6 0.12492 -0.06632 0.40394
N7 -0.00287 0.00166 -0.00689
N8 0.00118 -0.00021 0.01989
O1 -0.00117 0.00187 0.00585
O2 -0.00037 -0.00008 0.00340
O3 -0.00083 -0.00406 -0.00237
O4 0.00267 0.00705 0.00310
O5 0.00075 -0.00085 -0.00406
O6 -0.00043 -0.00083 0.00117
O7 0.03285 -0.07886 0.01672
O8 0.00257 -0.00073 0.00480
O9 -0.00076 0.00375 0.00465
O10 0.00007 -0.00011 0.00342
O11 0.00210 -0.00397 -0.00361
O12 0.00341 -0.00635 0.00422
O13 0.00129 0.00056 -0.00353
O14 -0.00025 0.00016 0.00168
O15 -0.00054 0.00218 -0.00245
O16 -0.00104 -0.00013 0.00323
O17 -0.00033 0.00153 0.00170
O18 0.00040 0.00121 0.00821
O19 -0.00017 -0.00492 -0.00761
O20 -0.00691 -0.01076 0.00838
O21 -0.00277 0.00257 -0.00987
O22 -0.00016 -0.00170 0.00277
O23 0.00065 0.00098 -0.00155
O24 -0.00032 -0.00010 0.00214
O25 0.00216 0.00086 0.00367
O26 -0.00045 0.00001 0.00405
O27 0.04934 0.02379 0.14840
O28 -0.00579 0.00970 0.00365
O29 -0.20627 0.13188 -0.57392
O30 0.00187 -0.00164 0.00369
O31 0.00145 0.00216 -0.00354
O32 0.00076 -0.00113 0.00477
Mg1 0.00061 0.00001 0.00061
Mg2 0.00039 -0.00215 -0.00562
Mg3 0.01080 -0.00031 -0.01730
Mg4 0.00064 0.00032 -0.00402

O29 moved by -0.00205 -0.00145 -0.01479; energy -32249.355112
Li1 -0.00252 0.01252 -0.00666
Li2 0.00005 -0.00029 0.00213
Li3 0.00028 -0.00050 -0.00014
Li4 -0.00026 -0.00066 -0.00043
Li5 0.00050 -0.00075 0.00259
Li6 0.00072 -0.00620 -0.00267
Li7 0.00004 -0.00077 0.00199
Li8 0.00012 -0.00570 0.00566
Li9 -0.00042 -0.00179 -0.00246
Li10 -0.00059 0.00039 0.00265
Li11 0.00399 -0.00015 0.00602
Li12 0.00856 0.00708 0.00320
Li13 -0.00016 -0.00006 0.00199
Li14 0.00177 0.00110 -0.00334
Li15 0.00030 0.00032 0.00275
Li16 -0.00741 0.00532 0.00206
N1 0.00217 -0.00039 0.00829
N2 0.00121 -0.00051 -0.00620
N3 -0.00138 0.00030 0.00638
N4 0.00281 -0.00179 -0.00844
N5 -0.00147 -0.00014 0.00539
N6 -0.14632 0.08477 -0.45282
N7 0.00306 -0.00146 0.00781
N8 0.00014 -0.00020 -0.01844
O1 0.00166 -0.00066 -0.00533
O2 0.00020 0.00134 -0.00425
O3 0.00061 0.00440 0.00362
O4 -0.00290 -0.00597 -0.00303
O5 -0.00119 0.00018 0.00496
O6 0.00024 0.00056 -0.00070
O7 -0.03268 0.08063 -0.01666
O8 -0.00223 0.00095 -0.00405
O9 0.00083 -0.00245 -0.00402
O10 0.00005 0.00070 -0.00337
O11 -0.00218 0.00265 0.00294
O12 -0.00323 0.00509 -0.00343
O13 -0.00166 -0.00130 0.00450
O14 -0.00013 -0.00039 -0.00154
O15 0.00073 -0.00175 0.00201
O16 0.00140 0.00086 -0.00422
O17 0.00058 -0.00178 -0.00291
O18 -0.00064 -0.00063 -0.00794
O19 -0.00035 0.00377 0.00714
O20 0.00676 0.01009 -0.00853
O21 0.00250 -0.00282 0.00914
O22 0.00071 0.00108 -0.00252
O23 -0.00027 -0.00076 0.00140
O24 0.00076 0.00082 -0.00305
O25 -0.00258 -0.00159 -0.00456
O26 0.00072 -0.00107 -0.00414
O27 -0.05182 -0.02360 -0.15505
O28 0.00597 -0.01020 -0.00387
O29 0.23118 -0.15210 0.62821
O30 -0.00260 0.00132 -0.00314
O31 -0.00205 -0.00149 0.00331
O32 -0.00104 0.00152 -0.00481
Mg1 -0.00025 -0.00050 -0.00061
Mg2 0.00071 0.00159 0.00484
Mg3 -0.01199 0.00092 0.01828
Mg4 -0.00103 0.00016 0.00410

Mg1 moved by 0.01500 0.00000 0.00000; energy -32249.358535
Li1 0.00215 0.00709 0.00344
Li2 -0.01184 -0.00017 -0.00022
Li3 0.02939 0.00001 0.00014
Li4 -0.00126 -0.00015 0.00010
Li5 0.00412 -0.01452 -0.00420
Li6 0.00205 -0.00861 0.00379
Li7 0.00843 -0.00081 0.00001
Li8 0.00094 -0.00008 0.00013
Li9 0.00161 0.00718 -0.00323
Li10 0.00036 0.00022 -0.00002
Li11 0.00045 0.00026 0.00027
Li12 0.00051 0.00074 -0.00090
Li13 0.00414 -0.01396 0.00357
Li14 0.00185 -0.00847 -0.00399
Li15 -0.00066 0.00009 -0.00002
Li16 -0.00022 -0.00045 0.00078
N1 0.00104 -0.00027 0.00009
N2 0.00524 0.00792 -0.01103
N3 0.00020 -0.00341 0.00109
N4 -0.00954 -0.00673 0.01223
N5 -0.00037 0.00175 0.00159
N6 -0.00042 0.00028 -0.00072
N7 -0.00211 0.00084 -0.00118
N8 0.00095 -0.00056 0.00075
O1 -0.00002 0.00004 -0.00016
O2 0.04583 0.00284 0.02362
O3 0.00263 -0.00245 -0.00633
O4 0.02173 0.00040 -0.00076
O5 0.00259 0.00446 -0.01135
O6 -0.00105 -0.00086 -0.00044
O7 0.00020 -0.00039 -0.00024
O8 0.00143 0.00045 0.00005
O9 -0.00098 0.00161 0.00014
O10 0.04137 0.00187 -0.01991
O11 -0.00178 0.00131 0.00647
O12 0.02193 -0.00098 0.00116
O13 -0.00416 -0.00553 0.00924
O14 0.00080 0.00104 0.00052
O15 0.00290 0.00496 -0.00273
O16 0.00245 0.00055 -0.00137
O17 0.00135 -0.00150 -0.00117
O18 -0.00007 -0.00035 -0.00106
O19 -0.00012 -0.00060 -0.00022
O20 -0.00823 -0.00025 0.00023
O21 -0.00013 -0.00032 -0.00060
O22 -0.00038 -0.00008 0.00037
O23 -0.00215 -0.00423 0.00238
O24 -0.00172 0.00011 -0.00088
O25 0.00021 0.00059 0.00054
O26 0.00010 -0.00122 0.00098
O27 0.00003 0.00045 0.00056
O28 -0.00782 -0.00051 -0.00065
O29 0.00024 0.00001 0.00040
O30 0.00063 -0.00126 0.00029
O31 -0.00007 0.00080 -0.00008
O32 -0.00120 -0.00030 0.00105
Mg1 -0.17050 -0.02026 -0.00262
Mg2 0.00894 0.02528 -0.00822
Mg3 -0.00076 0.00031 0.00036
Mg4 0.00881 0.02582 0.00795

Mg1 moved by -0.01500 0.00000 0.00000; energy -32249.358529
Li1 -0.00182 -0.00698 -0.00328
Li2 0.01203 0.00046 0.00005
Li3 -0.02928 -0.00026 0.00015
Li4 0.00107 0.00012 -0.00017
Li5 -0.00416 0.01494 0.00418
Li6 -0.00170 0.00911 -0.00384
Li7 -0.00869 0.00039 0.00005
Li8 -0.00134 -0.00008 0.00028
Li9 -0.00186 -0.00739 0.00308
Li10 -0.00062 -0.00041 -0.00018
Li11 -0.00048 -0.00031 0.00027
Li12 -0.00011 -0.00059 0.00045
Li13 -0.00416 0.01385 -0.00400
Li14 -0.00161 0.00834 0.00416
Li15 0.00034 -0.00004 -0.00022
Li16 0.00041 0.00047 -0.00074
N1 -0.00230 0.00062 -0.00174
N2 -0.00602 -0.00610 0.01107
N3 0.00068 0.00161 -0.00123
N4 0.00961 0.00752 -0.01494
N5 0.00033 -0.00251 0.00112
N6 0.00027 -0.00058 -0.00014
N7 0.00223 -0.00056 0.00199
N8 0.00032 0.00022 0.00089
O1 0.00049 0.00117 0.00074
O2 -0.04267 -0.00133 -0.02124
O3 -0.00287 0.00267 0.00756
O4 -0.02200 0.00115 0.00095
O5 -0.00319 -0.00521 0.01222
O6 0.00086 0.00060 0.00092
O7 0.00047 0.00077 -0.00037
O8 -0.00104 -0.00023 0.00076
O9 0.00104 -0.00024 0.00058
O10 -0.04461 -0.00158 0.02316
O11 0.00169 -0.00264 -0.00711
O12 -0.02176 -0.00078 -0.00022
O13 0.00381 0.00475 -0.00820
O14 -0.00117 -0.00125 -0.00036
O15 -0.00272 -0.00471 0.00228
O16 -0.00210 0.00017 0.00043
O17 -0.00111 0.00129 0.00001
O18 -0.00023 0.00094 0.00131
O19 -0.00036 -0.00061 -0.00035
O20 0.00814 -0.00052 -0.00035
O21 -0.00023 0.00012 -0.00021
O22 0.00092 -0.00060 -0.00008
O23 0.00250 0.00442 -0.00252
O24 0.00216 0.00060 -0.00001
O25 -0.00059 -0.00132 -0.00140
O26 0.00022 0.00019 -0.00106
O27 0.00037 0.00031 0.00034
O28 0.00805 0.00011 0.00036
O29 0.00002 -0.00037 -0.00040
O30 -0.00129 0.00086 0.00032
O31 -0.00047 -0.00013 -0.00021
O32 0.00093 0.00067 -0.00104
Mg1 0.17095 0.01983 -0.00447
Mg2 -0.00773 -0.02611 0.00764
Mg3 -0.00034 0.00025 0.00048
Mg4 -0.00927 -0.02508 -0.00772

Mg1 moved by 0.00003 0.01500 0.00000; energy -32249.357941
Li1 0.00731 0.00429 0.00845
Li2 -0.00019 -0.00803 -0.00024
Li3 0.00014 -0.00674 0.00025
Li4 -0.00026 -0.00029 0.00018
Li5 -0.01442 0.01160 0.01078
Li6 -0.00840 0.00676 -0.00936
Li7 0.00014 0.00005 -0.00011
Li8 -0.00007 -0.00039 0.00037
Li9 0.00709 0.00448 -0.00822
Li10 -0.00001 0.00025 -0.00004
Li11 -0.00012 0.01235 0.00007
Li12 0.00010 0.00035 -0.00018
Li13 -0.01309 0.01043 -0.01022
Li14 -0.00820 0.00576 0.00892
Li15 -0.00028 0.00230 -0.00005
Li16 0.00017 0.00039 -0.00011
N1 -0.00190 0.00154 -0.00275
N2 -0.00034 -0.00003 -0.00043
N3 -0.00087 -0.00258 0.00213
N4 -0.00374 -0.00590 -0.00092
N5 0.00009 -0.00043 0.00132
N6 -0.00055 0.00185 -0.00044
N7 0.00025 0.00041 0.00041
N8 -0.00171 0.00527 -0.00045
O1 0.00058 0.00075 0.00111
O2 -0.00051 0.02732 -0.00073
O3 -0.00058 0.00136 0.00112
O4 -0.00059 0.05829 0.00654
O5 0.00164 0.00426 -0.00001
O6 -0.00020 -0.00031 0.00016
O7 0.00082 -0.00184 -0.00030
O8 0.00087 -0.00073 0.00217
O9 0.00035 0.00057 -0.00059
O10 0.00010 0.02720 0.00002
O11 0.00023 -0.00004 0.00063
O12 0.00068 0.06634 -0.00831
O13 -0.00146 0.00171 0.00065
O14 0.00027 0.00074 -0.00026
O15 0.00362 0.00502 0.00062
O16 0.00077 0.00133 -0.00259
O17 0.00012 0.00002 -0.00039
O18 -0.00091 -0.00958 0.00098
O19 -0.00047 -0.00197 -0.00077
O20 -0.00018 -0.00344 -0.00137
O21 0.00046 -0.00267 0.00096
O22 0.00059 -0.00107 0.00052
O23 0.00068 0.00255 -0.00042
O24 0.00020 0.00077 -0.00042
O25 -0.00021 -0.00067 -0.00073
O26 -0.00074 -0.01016 -0.00101
O27 0.00031 -0.00030 -0.00016
O28 -0.00027 -0.00320 0.00128
O29 0.00003 -0.00202 0.00046
O30 -0.00053 0.00015 0.00028
O31 0.00230 -0.00358 -0.00091
O32 -0.00015 -0.00009 0.00011
Mg1 -0.02019 -0.24938 0.00241
Mg2 0.02600 0.02009 -0.02029
Mg3 -0.00032 0.00909 0.00010
Mg4 0.02554 0.01978 0.01982

Mg1 moved by -0.00003 -0.01500 0.00000; energy -32249.357949
Li1 -0.00713 -0.00415 -0.00833
Li2 0.00038 0.00832 0.00012
Li3 -0.00003 0.00649 -0.00013
Li4 0.00007 0.00028 -0.00022
Li5 0.01402 -0.01114 -0.01074
Li6 0.00856 -0.00626 0.00924
Li7 -0.00040 -0.00047 0.00010
Li8 -0.00033 0.00024 0.00007
Li9 -0.00719 -0.00473 0.00803
Li10 -0.00026 -0.00044 -0.00016
Li11 0.00009 -0.01241 0.00043
Li12 0.00030 -0.00020 -0.00024
Li13 0.01338 -0.01056 0.00983
Li14 0.00860 -0.00589 -0.00881
Li15 -0.00003 -0.00225 -0.00017
Li16 0.00002 -0.00037 0.00018
N1 0.00066 -0.00120 0.00115
N2 -0.00053 0.00175 0.00057
N3 0.00173 0.00076 -0.00220
N4 0.00371 0.00654 -0.00175
N5 -0.00014 -0.00033 0.00144
N6 0.00039 -0.00215 -0.00042
N7 -0.00011 -0.00012 0.00045
N8 0.00301 -0.00563 0.00208
O1 -0.00011 0.00044 -0.00056
O2 -0.00015 -0.02611 -0.00053
O3 0.00037 -0.00116 0.00001
O4 0.00020 -0.06494 -0.00773
O5 -0.00204 -0.00493 0.00093
O6 0.00001 0.00005 0.00030
O7 -0.00014 0.00222 -0.00029
O8 -0.00050 0.00094 -0.00138
O9 -0.00028 0.00078 0.00127
O10 0.00049 -0.02662 -0.00036
O11 -0.00030 -0.00131 -0.00137
O12 -0.00024 -0.05972 0.00781
O13 0.00109 -0.00238 0.00032
O14 -0.00063 -0.00092 0.00042
O15 -0.00339 -0.00468 -0.00107
O16 -0.00041 -0.00058 0.00161
O17 0.00012 -0.00025 -0.00080
O18 0.00067 0.01018 -0.00072
O19 -0.00002 0.00074 0.00018
O20 0.00007 0.00287 0.00129
O21 -0.00083 0.00244 -0.00173
O22 -0.00005 0.00040 -0.00024
O23 -0.00031 -0.00232 0.00026
O24 0.00025 -0.00005 -0.00048
O25 -0.00018 -0.00009 -0.00016
O26 0.00099 0.00913 0.00095
O27 0.00009 0.00106 0.00104
O28 0.00052 0.00259 -0.00154
O29 0.00024 0.00165 -0.00045
O30 -0.00014 -0.00053 0.00032
O31 -0.00287 0.00431 0.00065
O32 -0.00013 0.00045 -0.00011
Mg1 0.02045 0.24875 0.00070
Mg2 -0.02542 -0.02100 0.01980
Mg3 -0.00077 -0.00853 0.00068
Mg4 -0.02539 -0.01898 -0.01951

Mg1 moved by 0.00205 0.00145 0.01479; energy -32249.358632
Li1 0.00535 0.00880 0.00072
Li2 -0.00209 -0.00093 0.03809
Li3 0.00411 -0.00054 -0.01241
Li4 -0.00053 0.00277 0.00450
Li5 -0.00497 0.01001 -0.00370
Li6 0.00416 -0.00909 -0.00162
Li7 0.00118 -0.00020 0.00562
Li8 0.00016 0.00259 0.00472
Li9 -0.00346 -0.00603 -0.00253
Li10 -0.00003 -0.00016 -0.00078
Li11 0.00003 0.00102 -0.00072
Li12 0.00007 -0.00061 0.00358
Li13 0.00290 -0.01098 -0.00463
Li14 -0.00484 0.00738 -0.00017
Li15 -0.00024 0.00011 -0.00121
Li16 0.00011 -0.00110 0.00438
N1 0.00285 -0.00084 0.00749
N2 -0.00401 -0.00544 0.01722
N3 -0.00189 0.00109 0.00974
N4 -0.01161 -0.00749 0.02950
N5 -0.00187 0.00234 0.00933
N6 -0.00086 0.00154 -0.00026
N7 0.00255 -0.00047 0.00702
N8 -0.00026 0.00226 0.00084
O1 -0.00041 -0.00154 -0.00413
O2 0.03069 0.00410 0.04590
O3 0.00340 -0.00513 -0.01063
O4 0.00207 0.01920 0.02717
O5 -0.00080 0.00563 -0.01948
O6 -0.00056 -0.00108 -0.00244
O7 0.00031 -0.00199 -0.00059
O8 -0.00150 0.00213 -0.00443
O9 0.00040 -0.00216 -0.00581
O10 -0.01622 0.00266 0.03836
O11 0.00047 -0.00310 -0.00858
O12 0.00342 -0.00772 0.02728
O13 0.00716 0.00394 -0.00974
O14 0.00004 -0.00080 -0.00308
O15 0.00294 0.00651 -0.00498
O16 0.00241 -0.00024 -0.00557
O17 0.00090 -0.00296 -0.00598
O18 -0.00101 -0.00032 0.00317
O19 0.00016 -0.00073 -0.00151
O20 -0.00180 -0.00258 0.00872
O21 0.00018 -0.00054 0.00034
O22 -0.00113 0.00177 -0.00184
O23 0.00166 0.00481 -0.00398
O24 0.00117 -0.00019 -0.00481
O25 -0.00066 -0.00232 -0.00430
O26 0.00085 -0.00150 0.00311
O27 0.00049 0.00062 -0.00067
O28 -0.00056 0.00161 0.00829
O29 -0.00011 -0.00029 0.00071
O30 -0.00136 0.00159 -0.00138
O31 0.00012 -0.00218 -0.00040
O32 -0.00144 0.00148 -0.00386
Mg1 -0.02526 -0.02604 -0.15444
Mg2 -0.00367 -0.01454 -0.00960
Mg3 -0.00051 0.00084 -0.00198
Mg4 0.01130 0.02502 -0.00352

Mg1 moved by -0.00205 -0.00145 -0.01479; energy -32249.358657
Li1 -0.00515 -0.00875 -0.00044
Li2 0.00220 0.00116 -0.03693
Li3 -0.00401 0.00029 0.01259
Li4 0.00036 -0.00283 -0.00459
Li5 0.00485 -0.00978 0.00344
Li6 -0.00392 0.00961 0.00174
Li7 -0.00142 -0.00023 -0.00563
Li8 -0.00058 -0.00278 -0.00432
Li9 0.00328 0.00576 0.00253
Li10 -0.00023 -0.00003 0.00054
Li11 -0.00006 -0.00106 0.00126
Li12 0.00033 0.00079 -0.00403
Li13 -0.00289 0.01104 0.00398
Li14 0.00519 -0.00750 0.00050
Li15 -0.00008 -0.00006 0.00094
Li16 0.00008 0.00115 -0.00436
N1 -0.00409 0.00116 -0.00913
N2 0.00314 0.00728 -0.01729
N3 0.00277 -0.00287 -0.00987
N4 0.01175 0.00833 -0.03273
N5 0.00186 -0.00307 -0.00667
N6 0.00074 -0.00185 -0.00052
N7 -0.00244 0.00075 -0.00624
N8 0.00156 -0.00263 0.00088
O1 0.00089 0.00276 0.00473
O2 -0.02744 -0.00263 -0.04393
O3 -0.00367 0.00541 0.01192
O4 -0.00229 -0.01836 -0.02695
O5 0.00036 -0.00642 0.02051
O6 0.00035 0.00079 0.00293
O7 0.00036 0.00240 -0.00003
O8 0.00188 -0.00189 0.00522
O9 -0.00034 0.00352 0.00654
O10 0.01482 -0.00221 -0.03708
O11 -0.00052 0.00175 0.00792
O12 -0.00323 0.00607 -0.02630
O13 -0.00762 -0.00469 0.01077
O14 -0.00040 0.00058 0.00324
O15 -0.00279 -0.00632 0.00456
O16 -0.00206 0.00095 0.00463
O17 -0.00067 0.00276 0.00486
O18 0.00074 0.00090 -0.00285
O19 -0.00065 -0.00050 0.00091
O20 0.00168 0.00201 -0.00886
O21 -0.00057 0.00034 -0.00121
O22 0.00166 -0.00244 0.00214
O23 -0.00130 -0.00465 0.00385
O24 -0.00074 0.00089 0.00397
O25 0.00027 0.00160 0.00347
O26 -0.00057 0.00046 -0.00312
O27 -0.00010 0.00011 0.00153
O28 0.00081 -0.00220 -0.00861
O29 0.00036 -0.00007 -0.00077
O30 0.00070 -0.00198 0.00201
O31 -0.00068 0.00289 0.00009
O32 0.00117 -0.00111 0.00390
Mg1 0.02361 0.02596 0.14959
Mg2 0.00486 0.01414 0.00860
Mg3 -0.00058 -0.00028 0.00280
Mg4 -0.01155 -0.02443 0.00334

Mg2 moved by 0.01500 0.00000 0.00000; energy -32249.358546
Li1 -0.01171 -0.00050 0.00037
Li2 0.00169 0.00753 0.00370
Li3 0.00432 -0.01414 0.00389
Li4 0.00152 -0.00012 -0.00032
Li5 0.00044 0.00016 -0.00007
Li6 -0.00040 0.00054 0.00006
Li7 0.00206 -0.00840 -0.00388
Li8 -0.00182 -0.00040 0.00033
Li9 0.00041 -0.00010 -0.00007
Li10 0.00165 0.00749 -0.00327
Li11 0.00465 -0.01383 -0.00360
Li12 0.00028 0.00067 -0.00080
Li13 0.02932 0.00006 -0.00037
Li14 0.00876 -0.00045 0.00009
Li15 0.00184 -0.00846 0.00355
Li16 0.00002 -0.00023 0.00050
N1 0.00525 -0.00706 0.01032
N2 -0.00192 0.00031 0.00038
N3 0.00086 -0.00040 -0.00017
N4 0.00223 0.00122 -0.00275
N5 -0.00031 -0.00080 0.00148
N6 0.00037 0.00220 0.00007
N7 -0.00941 0.00711 -0.01310
N8 0.00073 -0.00294 0.00134
O1 -0.00148 -0.00131 -0.00653
O2 -0.00811 0.00030 -0.00085
O3 -0.00051 0.00091 0.00132
O4 0.04569 0.00264 -0.02369
O5 0.00091 -0.00091 0.00142
O6 -0.00034 0.00038 0.00027
O7 0.00172 -0.00057 -0.00088
O8 -0.00387 0.00526 -0.00834
O9 0.00028 0.00064 0.00035
O10 0.02192 -0.00104 -0.00066
O11 0.00019 -0.00091 -0.00033
O12 0.00005 -0.00124 -0.00068
O13 -0.00156 -0.00007 0.00044
O14 -0.00006 -0.00073 0.00003
O15 -0.00096 -0.00111 -0.00035
O16 0.00018 0.00057 -0.00023
O17 -0.00012 -0.00015 -0.00057
O18 0.02175 -0.00099 0.00092
O19 0.00012 0.00045 -0.00006
O20 0.00006 -0.00092 0.00111
O21 -0.00217 0.00015 -0.00114
O22 -0.00214 0.00406 -0.00230
O23 0.00090 0.00053 0.00030
O24 0.00030 0.00015 -0.00074
O25 0.00252 0.00225 0.00644
O26 -0.00786 -0.00130 0.00072
O27 -0.00038 -0.00104 -0.00035
O28 0.04111 0.00178 0.01961
O29 0.00192 -0.00055 -0.00038
O30 0.00227 -0.00505 0.00280
O31 -0.00166 0.00151 0.00033
O32 0.00269 -0.00472 0.01166
Mg1 0.00846 0.02561 -0.00812
Mg2 -0.16937 -0.02139 0.00213
Mg3 0.00711 0.02689 0.00864
Mg4 -0.00039 0.00046 0.00003

Mg2 moved by -0.01500 0.00000 0.00000; energy -32249.358530
Li1 0.01197 0.00069 0.00011
Li2 -0.00159 -0.00716 -0.00355
Li3 -0.00415 0.01405 -0.00387
Li4 -0.00169 0.00011 0.00029
Li5 -0.00054 0.00010 -0.00006
Li6 0.00066 -0.00012 -0.00004
Li7 -0.00224 0.00807 0.00393
Li8 0.00141 0.00026 0.00011
Li9 -0.00059 -0.00020 -0.00004
Li10 -0.00184 -0.00775 0.00311
Li11 -0.00473 0.01361 0.00403
Li12 0.00012 -0.00052 0.00038
Li13 -0.02930 -0.00001 -0.00033
Li14 -0.00845 0.00041 0.00008
Li15 -0.00223 0.00841 -0.00372
Li16 0.00017 0.00025 -0.00043
N1 -0.00641 0.00736 -0.01187
N2 0.00103 0.00147 -0.00024
N3 0.00003 -0.00140 0.00006
N4 -0.00220 -0.00049 0.00003
N5 0.00026 0.00008 0.00126
N6 -0.00050 -0.00248 -0.00091
N7 0.00957 -0.00688 0.01391
N8 0.00053 0.00261 0.00032
O1 0.00192 0.00249 0.00704
O2 0.00795 0.00074 0.00007
O3 0.00027 -0.00069 -0.00016
O4 -0.04260 -0.00132 0.02057
O5 -0.00134 0.00019 -0.00053
O6 0.00014 -0.00066 0.00020
O7 -0.00104 0.00093 0.00028
O8 0.00425 -0.00500 0.00906
O9 -0.00022 0.00073 0.00035
O10 -0.02180 0.00109 0.00062
O11 -0.00025 -0.00046 -0.00039
O12 0.00018 0.00002 0.00151
O13 0.00122 -0.00067 0.00050
O14 -0.00030 0.00052 0.00013
O15 0.00116 0.00139 -0.00013
O16 0.00019 0.00017 -0.00071
O17 0.00037 -0.00010 -0.00063
O18 -0.02202 0.00212 -0.00078
O19 -0.00060 -0.00167 -0.00054
O20 -0.00023 0.00035 -0.00118
O21 0.00178 -0.00036 0.00033
O22 0.00266 -0.00471 0.00257
O23 -0.00052 -0.00030 -0.00047
O24 0.00012 0.00057 -0.00015
O25 -0.00291 -0.00298 -0.00735
O26 0.00811 0.00046 -0.00075
O27 0.00077 0.00178 0.00121
O28 -0.04416 -0.00267 -0.02301
O29 -0.00165 0.00020 0.00037
O30 -0.00296 0.00470 -0.00220
O31 0.00112 -0.00084 -0.00063
O32 -0.00312 0.00512 -0.01162
Mg1 -0.00821 -0.02579 0.00790
Mg2 0.17048 0.02082 0.00410
Mg3 -0.00808 -0.02660 -0.00806
Mg4 0.00003 0.00000 -0.00006

Mg2 moved by 0.00003 0.01500 0.00000; energy -32249.357930
Li1 -0.00019 -0.00801 -0.00024
Li2 0.00788 0.00500 0.00861
Li3 -0.01360 0.01052 -0.01022
Li4 0.00003 -0.00026 0.00000
Li5 -0.00005 0.01258 -0.00022
Li6 -0.00003 0.00251 0.00010
Li7 -0.00836 0.00501 0.00895
Li8 -0.00029 -0.00046 0.00051
Li9 0.00011 0.00016 -0.00004
Li10 0.00746 0.00543 -0.00875
Li11 -0.01322 0.00961 0.01014
Li12 0.00033 0.00038 -0.00027
Li13 0.00002 -0.00659 -0.00006
Li14 0.00051 0.00027 0.00014
Li15 -0.00826 0.00549 -0.00857
Li16 -0.00002 0.00038 -0.00007
N1 -0.00077 -0.00058 -0.00153
N2 -0.00067 0.00121 0.00002
N3 0.00270 0.00447 -0.00129
N4 0.00123 0.00161 -0.00330
N5 0.00048 0.00165 0.00144
N6 0.00108 -0.00144 0.00151
N7 0.00359 -0.00600 0.00095
N8 0.00056 -0.00059 0.00090
O1 0.00005 0.00125 0.00134
O2 -0.00031 -0.00223 0.00101
O3 -0.00045 0.00035 0.00150
O4 -0.00045 0.02732 0.00026
O5 -0.00082 -0.00114 0.00216
O6 -0.00067 -0.00217 0.00022
O7 0.00010 0.00082 -0.00074
O8 0.00153 0.00211 0.00081
O9 0.00034 -0.00073 -0.00019
O10 0.00093 0.06588 0.00774
O11 0.00001 -0.00102 -0.00069
O12 -0.00065 -0.01020 0.00111
O13 -0.00023 -0.00059 0.00060
O14 -0.00268 -0.00398 -0.00067
O15 -0.00020 -0.00057 0.00019
O16 -0.00046 -0.00216 0.00085
O17 -0.00008 -0.00076 -0.00117
O18 -0.00026 0.05915 -0.00701
O19 -0.00018 -0.00026 0.00002
O20 -0.00083 -0.01021 -0.00083
O21 -0.00026 0.00029 -0.00056
O22 -0.00023 0.00207 -0.00015
O23 0.00037 0.00044 -0.00011
O24 0.00034 -0.00149 -0.00005
O25 0.00034 0.00100 0.00022
O26 -0.00042 -0.00375 -0.00139
O27 -0.00014 0.00011 -0.00054
O28 0.00021 0.02673 0.00011
O29 -0.00039 0.00076 -0.00191
O30 -0.00374 0.00451 0.00101
O31 -0.00036 0.00029 -0.00011
O32 -0.00196 0.00472 -0.00081
Mg1 0.02615 0.02050 -0.02031
Mg2 -0.02089 -0.25068 -0.00174
Mg3 0.02594 0.02227 0.02142
Mg4 -0.00016 0.00904 -0.00029

Mg2 moved by -0.00003 -0.01500 0.00000; energy -32249.357938
Li1 0.00046 0.00819 0.00068
Li2 -0.00763 -0.00464 -0.00840
Li3 0.01344 -0.01059 0.01020
Li4 -0.00021 0.00023 -0.00006
Li5 -0.00006 -0.01232 0.00012
Li6 0.00029 -0.00209 -0.00010
Li7 0.00801 -0.00537 -0.00884
Li8 -0.00011 0.00030 -0.00009
Li9 -0.00029 -0.00045 -0.00008
Li10 -0.00780 -0.00568 0.00864
Li11 0.01344 -0.00982 -0.00974
Li12 0.00007 -0.00023 -0.00017
Li13 0.00001 0.00664 -0.00046
Li14 -0.00019 -0.00032 0.00010
Li15 0.00803 -0.00550 0.00844
Li16 0.00020 -0.00036 0.00011
N1 -0.00048 0.00100 -0.00013
N2 -0.00021 0.00056 0.00008
N3 -0.00178 -0.00624 0.00118
N4 -0.00118 -0.00087 0.00053
N5 -0.00055 -0.00237 0.00132
N6 -0.00124 0.00119 -0.00240
N7 -0.00352 0.00638 -0.00017
N8 0.00068 0.00025 0.00071
O1 0.00043 -0.00004 -0.00074
O2 0.00014 0.00346 -0.00182
O3 0.00021 -0.00011 -0.00030
O4 -0.00030 -0.02631 0.00024
O5 0.00037 0.00043 -0.00125
O6 0.00049 0.00190 0.00024
O7 0.00058 -0.00047 0.00014
O8 -0.00116 -0.00197 -0.00003
O9 -0.00030 0.00211 0.00092
O10 -0.00070 -0.05760 -0.00640
O11 -0.00007 -0.00033 0.00000
O12 0.00081 0.00897 -0.00030
O13 -0.00012 -0.00014 0.00035
O14 0.00229 0.00372 0.00081
O15 0.00040 0.00084 -0.00066
O16 0.00081 0.00291 -0.00183
O17 0.00033 0.00052 -0.00002
O18 0.00007 -0.06640 0.00856
O19 -0.00029 -0.00094 -0.00059
O20 0.00073 0.00963 0.00074
O21 -0.00012 -0.00051 -0.00024
O22 0.00077 -0.00277 0.00044
O23 0.00000 -0.00022 -0.00004
O24 0.00010 0.00221 -0.00086
O25 -0.00071 -0.00172 -0.00105
O26 0.00069 0.00271 0.00132
O27 0.00053 0.00065 0.00145
O28 0.00050 -0.02730 0.00005
O29 0.00068 -0.00114 0.00193
O30 0.00309 -0.00495 -0.00043
O31 -0.00018 0.00037 -0.00018
O32 0.00173 -0.00440 0.00079
Mg1 -0.02527 -0.02060 0.01999
Mg2 0.02187 0.25031 -0.00209
Mg3 -0.02759 -0.02211 -0.02096
Mg4 -0.00021 -0.00858 0.00032

Mg2 moved by 0.00205 0.00145 0.01479; energy -32249.358652
Li1 -0.00113 -0.00107 0.03663
Li2 0.00531 0.00941 0.00093
Li3 0.00321 -0.01136 -0.00415
Li4 -0.00024 0.00277 0.00437
Li5 0.00003 0.00114 -0.00105
Li6 0.00007 0.00033 -0.00107
Li7 -0.00518 0.00700 -0.00065
Li8 0.00003 0.00266 0.00490
Li9 -0.00005 -0.00027 -0.00068
Li10 -0.00331 -0.00680 -0.00263
Li11 -0.00439 0.00902 -0.00320
Li12 0.00036 -0.00089 0.00393
Li13 0.00401 -0.00038 -0.01277
Li14 0.00132 0.00008 0.00577
Li15 0.00390 -0.00836 -0.00207
Li16 0.00005 -0.00088 0.00408
N1 0.00472 -0.00840 0.01960
N2 -0.00309 0.00019 0.00691
N3 0.00138 0.00154 -0.00012
N4 -0.00312 -0.00045 0.00674
N5 0.00081 0.00133 0.00145
N6 0.00247 0.00249 0.00929
N7 0.00928 -0.00593 0.02818
N8 0.00236 0.00185 0.00889
O1 -0.00077 -0.00233 -0.00993
O2 -0.00080 0.00250 0.00810
O3 0.00045 -0.00203 -0.00375
O4 -0.01616 0.00272 0.03778
O5 0.00151 0.00133 -0.00408
O6 -0.00013 -0.00225 -0.00001
O7 0.00040 -0.00070 -0.00361
O8 -0.00845 0.00585 -0.01220
O9 -0.00034 0.00061 -0.00085
O10 0.00270 0.01904 0.02707
O11 0.00048 -0.00269 -0.00436
O12 -0.00074 -0.00107 0.00334
O13 0.00109 0.00113 -0.00363
O14 -0.00054 -0.00278 -0.00019
O15 0.00146 0.00231 -0.00225
O16 -0.00014 0.00002 0.00036
O17 -0.00025 0.00015 -0.00167
O18 0.00383 -0.00646 0.02682
O19 -0.00055 -0.00305 -0.00567
O20 0.00067 -0.00138 0.00307
O21 -0.00218 -0.00054 -0.00465
O22 -0.00190 0.00564 -0.00446
O23 0.00124 0.00183 -0.00178
O24 0.00041 0.00016 0.00029
O25 -0.00308 -0.00498 -0.00988
O26 -0.00126 -0.00297 0.00887
O27 -0.00070 -0.00289 -0.00581
O28 0.02548 0.00307 0.04205
O29 -0.00125 -0.00080 -0.00518
O30 -0.00251 0.00513 -0.00386
O31 -0.00010 -0.00039 -0.00267
O32 0.00117 0.00504 -0.01694
Mg1 -0.00405 -0.01455 -0.00902
Mg2 -0.02470 -0.02741 -0.14960
Mg3 0.01125 0.02688 -0.00261
Mg4 -0.00027 0.00083 -0.00239

Mg2 moved by -0.00205 -0.00145 -0.01479; energy -32249.358638
Li1 0.00143 0.00133 -0.03747
Li2 -0.00507 -0.00896 -0.00089
Li3 -0.00308 0.01110 0.00440
Li4 0.00007 -0.00276 -0.00439
Li5 -0.00014 -0.00090 0.00092
Li6 0.00020 0.00008 0.00111
Li7 0.00489 -0.00735 0.00054
Li8 -0.00043 -0.00277 -0.00444
Li9 -0.00013 -0.00003 0.00060
Li10 0.00305 0.00658 0.00230
Li11 0.00436 -0.00904 0.00385
Li12 0.00004 0.00102 -0.00434
Li13 -0.00397 0.00043 0.01219
Li14 -0.00103 -0.00012 -0.00553
Li15 -0.00419 0.00832 0.00173
Li16 0.00014 0.00087 -0.00400
N1 -0.00591 0.00862 -0.02093
N2 0.00219 0.00160 -0.00674
N3 -0.00046 -0.00330 -0.00007
N4 0.00316 0.00120 -0.00947
N5 -0.00083 -0.00204 0.00122
N6 -0.00259 -0.00278 -0.01013
N7 -0.00913 0.00617 -0.02699
N8 -0.00108 -0.00219 -0.00717
O1 0.00124 0.00350 0.01040
O2 0.00062 -0.00128 -0.00885
O3 -0.00068 0.00223 0.00491
O4 0.01746 -0.00156 -0.03893
O5 -0.00196 -0.00207 0.00497
O6 -0.00008 0.00195 0.00050
O7 0.00028 0.00109 0.00301
O8 0.00868 -0.00558 0.01284
O9 0.00039 0.00078 0.00157
O10 -0.00263 -0.01829 -0.02713
O11 -0.00053 0.00130 0.00361
O12 0.00094 -0.00015 -0.00259
O13 -0.00142 -0.00186 0.00454
O14 0.00017 0.00252 0.00037
O15 -0.00127 -0.00204 0.00178
O16 0.00048 0.00070 -0.00124
O17 0.00049 -0.00036 0.00052
O18 -0.00411 0.00746 -0.02672
O19 0.00007 0.00182 0.00504
O20 -0.00081 0.00081 -0.00322
O21 0.00179 0.00034 0.00379
O22 0.00241 -0.00621 0.00468
O23 -0.00086 -0.00160 0.00160
O24 0.00001 0.00055 -0.00113
O25 0.00268 0.00420 0.00896
O26 0.00152 0.00194 -0.00888
O27 0.00109 0.00363 0.00667
O28 -0.02857 -0.00392 -0.04505
O29 0.00152 0.00046 0.00517
O30 0.00182 -0.00547 0.00444
O31 -0.00045 0.00108 0.00236
O32 -0.00140 -0.00465 0.01690
Mg1 0.00431 0.01394 0.00921
Mg2 0.02792 0.02650 0.15362
Mg3 -0.01248 -0.02648 0.00361
Mg4 -0.00010 -0.00037 0.00237
```

The force constants are Φ(iα, jβ) = −ΔF(jβ)/Δu(iα), with the forces at rest taken off. In the first cell the force on Li1 changes by -0.05599 eV/Å along its shift, so its spring that way is 0.05599/0.015 = 3.733 eV/Å² from this one sense. The two senses are averaged, and symmetry supplies the other atoms.

An exact Φ is symmetric, and each row sums to zero over the atoms, since moving the whole crystal costs nothing. The raw one is asymmetric by 0.0025 eV/Å² in root mean square and 0.039 at most, and its sums miss zero by up to 0.01. Both faults were taken out. That repair, weighted by the masses and applied to a mode's eigenvector, measures the mode's noise, which is taken as no less than the root-mean-square asymmetry divided by the mode's mean mass, weighted by the squared displacements. For the lowest mode its size is 0.000362 eV/Å²/amu, which is worth 521.47 × √0.000362 = 9.9 cm⁻¹. A mode whose frequency is under its own noise can't be told from zero.

Each site's own block of Φ gives the springs that hold it when all other atoms stand still, and the frequencies at which it would rattle alone:

| Site | Atoms | Principal springs (eV/Å²) | Lone frequencies (cm⁻¹) |
| --- | --- | --- | --- |
| Li1 | 2 | 3.10 4.54 6.21 | 348 422 493 |
| Li2 | 2 | 3.79 3.93 6.35 | 385 392 499 |
| Li3 | 2 | 2.17 4.21 5.13 | 292 406 448 |
| Li4 | 2 | 2.65 3.34 3.40 | 322 362 365 |
| Li6 | 2 | 3.36 5.07 5.58 | 363 446 468 |
| Li8 | 2 | 2.69 3.37 3.47 | 324 363 369 |
| Li11 | 2 | 2.20 4.25 5.06 | 293 408 445 |
| Li14 | 2 | 3.68 4.79 5.64 | 380 433 470 |
| N1 | 2 | 26.67 74.66 78.45 | 720 1204 1234 |
| N2 | 2 | 26.70 74.88 78.36 | 720 1206 1233 |
| N4 | 2 | 26.62 73.98 78.84 | 719 1198 1237 |
| N6 | 2 | 26.69 74.11 78.82 | 720 1200 1237 |
| O1 | 2 | 5.66 13.52 53.75 | 310 479 956 |
| O2 | 2 | 7.46 10.62 14.27 | 356 425 492 |
| O3 | 2 | 5.65 13.41 53.87 | 310 477 957 |
| O4 | 2 | 7.67 10.43 14.21 | 361 421 491 |
| O5 | 2 | 4.64 15.08 50.12 | 281 506 923 |
| O6 | 2 | 4.62 16.02 55.49 | 280 522 971 |
| O7 | 2 | 4.59 16.55 54.95 | 279 530 966 |
| O8 | 2 | 4.43 14.87 51.04 | 274 503 931 |
| O9 | 2 | 5.73 13.55 54.21 | 312 480 960 |
| O10 | 2 | 8.16 10.63 13.40 | 372 425 477 |
| O13 | 2 | 4.40 14.66 51.37 | 273 499 934 |
| O14 | 2 | 4.62 16.60 54.63 | 280 531 964 |
| O18 | 2 | 8.10 10.68 13.39 | 371 426 477 |
| O22 | 2 | 4.63 16.03 55.26 | 280 522 969 |
| O25 | 2 | 5.67 13.42 54.35 | 311 478 961 |
| O29 | 2 | 4.62 14.87 50.35 | 280 503 925 |
| Mg1 | 2 | 10.29 11.06 16.92 | 339 352 435 |
| Mg2 | 2 | 10.24 10.99 17.04 | 338 351 437 |

#### The modes

Dividing Φ by the square roots of the two masses gives the dynamical matrix, whose eigenvalues are the squared frequencies. Three are the crystal's rigid translations, which leaves 177 optical modes. The matrix was first split by the point group's representations, so that each mode has a label however close two frequencies lie. By symmetry the optical modes are 90Ag, allowed in Raman spectra alone; 87Au, allowed in infrared spectra alone.

For the highest mode the eigenvalue is 8.7500 eV/Å²/amu, and 521.47 × √8.7500 = 1542.5 cm⁻¹. These are transverse frequencies, without the field of a long polar wave. The number of atoms that take part is the inverse of the sum of the squares of their shares of the kinetic energy.

| Mode | cm⁻¹ | THz | Symmetry | Allowed in | Atoms taking part | Kinetic energy and motion |
| --- | --- | --- | --- | --- | --- | --- |
| 1 | 50.5 | 1.51 | Au | infrared | 45.7 | O 59%, Li 18%, Mg 17% |
| 2 | 93.8 | 2.81 | Ag | Raman | 25.9 | O 79%, N 19%; shifts NO₃ groups |
| 3 | 102.7 | 3.08 | Au | infrared | 30.3 | O 68%; shifts NO₃ groups |
| 4 | 105.9 | 3.17 | Ag | Raman | 22.5 | O 86%; turns NO₃ groups |
| 5 | 105.9 | 3.17 | Au | infrared | 30.9 | O 60%, Mg 17% |
| 6 | 109.0 | 3.27 | Au | infrared | 24.9 | O 79%, N 18%; shifts NO₃ groups |
| 7 | 109.6 | 3.29 | Ag | Raman | 28.4 | O 82%, N 15%; shifts NO₃ groups |
| 8 | 116.4 | 3.49 | Ag | Raman | 24.3 | O 78%, N 19%; shifts NO₃ groups |
| 9 | 116.6 | 3.50 | Au | infrared | 38.5 | O 67%, Mg 15% |
| 10 | 119.8 | 3.59 | Ag | Raman | 44.5 | O 61% |
| 11 | 121.5 | 3.64 | Ag | Raman | 33.6 | O 76%, N 17%; shifts NO₃ groups |
| 12 | 127.2 | 3.81 | Ag | Raman | 21.1 | O 81%; shifts NO₃ groups |
| 13 | 127.7 | 3.83 | Au | infrared | 30.4 | O 80%, N 16%; shifts NO₃ groups |
| 14 | 132.6 | 3.98 | Ag | Raman | 20.5 | O 82% |
| 15 | 132.9 | 3.98 | Au | infrared | 29.0 | O 78% |
| 16 | 133.9 | 4.01 | Ag | Raman | 22.4 | O 78%; shifts NO₃ groups |
| 17 | 138.5 | 4.15 | Au | infrared | 37.7 | O 58%, Mg 19%, Li 17% |
| 18 | 139.9 | 4.20 | Au | infrared | 24.0 | O 83%; turns NO₃ groups |
| 19 | 145.2 | 4.35 | Ag | Raman | 22.2 | O 88%; turns NO₃ groups |
| 20 | 145.9 | 4.37 | Au | infrared | 26.2 | O 84%; shifts NO₃ groups |
| 21 | 149.6 | 4.48 | Ag | Raman | 29.5 | O 78%; shifts NO₃ groups |
| 22 | 152.8 | 4.58 | Au | infrared | 17.0 | O 47%, Li 45% |
| 23 | 153.9 | 4.61 | Au | infrared | 25.5 | O 82% |
| 24 | 159.9 | 4.79 | Ag | Raman | 27.9 | O 79%; turns NO₃ groups |
| 25 | 160.0 | 4.80 | Au | infrared | 24.7 | O 76%, Li 17% |
| 26 | 163.7 | 4.91 | Ag | Raman | 24.6 | O 79% |
| 27 | 169.5 | 5.08 | Ag | Raman | 26.6 | O 80%; turns NO₃ groups |
| 28 | 172.2 | 5.16 | Au | infrared | 33.3 | O 75% |
| 29 | 172.5 | 5.17 | Au | infrared | 31.6 | O 81% |
| 30 | 176.2 | 5.28 | Ag | Raman | 19.3 | O 83% |
| 31 | 177.5 | 5.32 | Au | infrared | 19.5 | O 84%; turns NO₃ groups |
| 32 | 177.5 | 5.32 | Ag | Raman | 31.6 | O 68%, Li 18% |
| 33 | 178.9 | 5.36 | Au | infrared | 21.1 | O 86% |
| 34 | 180.6 | 5.41 | Ag | Raman | 31.6 | O 68% |
| 35 | 182.2 | 5.46 | Au | infrared | 12.4 | O 86% |
| 36 | 184.4 | 5.53 | Ag | Raman | 20.5 | O 80%; turns NO₃ groups |
| 37 | 185.1 | 5.55 | Au | infrared | 16.9 | O 88%; turns NO₃ groups |
| 38 | 188.9 | 5.66 | Ag | Raman | 30.4 | O 58%, Li 23%, Mg 15% |
| 39 | 189.6 | 5.68 | Au | infrared | 27.5 | O 76%; turns NO₃ groups |
| 40 | 190.1 | 5.70 | Ag | Raman | 17.4 | O 91%; turns NO₃ groups |
| 41 | 200.1 | 6.00 | Ag | Raman | 39.5 | O 66% |
| 42 | 201.5 | 6.04 | Au | infrared | 32.4 | O 82%; turns NO₃ groups |
| 43 | 203.3 | 6.10 | Au | infrared | 22.2 | O 48%, Mg 32%, Li 18% |
| 44 | 203.6 | 6.10 | Ag | Raman | 32.5 | O 64%, Mg 15% |
| 45 | 205.8 | 6.17 | Ag | Raman | 33.2 | O 73%; shifts NO₃ groups |
| 46 | 208.3 | 6.25 | Au | infrared | 16.6 | O 85% |
| 47 | 209.8 | 6.29 | Ag | Raman | 29.4 | O 70% |
| 48 | 212.6 | 6.37 | Au | infrared | 38.0 | O 65%, Li 15%; shifts NO₃ groups |
| 49 | 215.9 | 6.47 | Ag | Raman | 22.6 | O 89%; turns NO₃ groups |
| 50 | 221.5 | 6.64 | Au | infrared | 24.5 | O 79%; turns NO₃ groups |
| 51 | 226.5 | 6.79 | Ag | Raman | 19.2 | O 89%; turns NO₃ groups |
| 52 | 228.9 | 6.86 | Au | infrared | 28.3 | O 53%, Li 31% |
| 53 | 230.8 | 6.92 | Ag | Raman | 20.4 | O 44%, Li 41% |
| 54 | 246.4 | 7.39 | Au | infrared | 19.8 | O 78%; turns NO₃ groups |
| 55 | 252.4 | 7.57 | Ag | Raman | 28.6 | O 71%, Li 19% |
| 56 | 257.8 | 7.73 | Au | infrared | 12.2 | O 89%; turns NO₃ groups |
| 57 | 261.5 | 7.84 | Au | infrared | 25.9 | O 57%, Li 32% |
| 58 | 263.2 | 7.89 | Ag | Raman | 33.3 | O 64%, Li 25% |
| 59 | 269.1 | 8.07 | Ag | Raman | 23.2 | O 56%, Li 41% |
| 60 | 277.2 | 8.31 | Ag | Raman | 12.0 | Mg 55%, O 30% |
| 61 | 293.5 | 8.80 | Au | infrared | 20.4 | Li 52%, Mg 27%, O 21% |
| 62 | 294.7 | 8.83 | Ag | Raman | 19.8 | Li 51%, Mg 28%, O 21% |
| 63 | 301.1 | 9.03 | Au | infrared | 10.9 | Li 71%, O 18% |
| 64 | 303.8 | 9.11 | Au | infrared | 7.8 | Li 80% |
| 65 | 309.4 | 9.27 | Au | infrared | 7.8 | Li 79%, O 16% |
| 66 | 311.2 | 9.33 | Ag | Raman | 8.4 | Li 84% |
| 67 | 317.7 | 9.52 | Au | infrared | 14.0 | Li 64%, Mg 28% |
| 68 | 317.8 | 9.53 | Ag | Raman | 20.1 | Li 71%, O 18% |
| 69 | 322.0 | 9.65 | Ag | Raman | 15.3 | Li 74% |
| 70 | 326.3 | 9.78 | Ag | Raman | 8.3 | Li 89% |
| 71 | 333.1 | 9.99 | Ag | Raman | 10.0 | Li 74%, O 16% |
| 72 | 333.8 | 10.01 | Au | infrared | 6.0 | Li 82%, O 16% |
| 73 | 334.7 | 10.03 | Au | infrared | 16.6 | Li 54%, Mg 36% |
| 74 | 337.5 | 10.12 | Ag | Raman | 19.7 | Li 63%, Mg 22% |
| 75 | 343.7 | 10.30 | Au | infrared | 5.7 | Li 88% |
| 76 | 345.1 | 10.35 | Ag | Raman | 24.5 | Li 57%, O 22%, Mg 21% |
| 77 | 347.3 | 10.41 | Ag | Raman | 7.9 | Li 81% |
| 78 | 350.2 | 10.50 | Ag | Raman | 13.6 | Li 71%, O 21% |
| 79 | 354.8 | 10.64 | Ag | Raman | 17.9 | Li 62%, O 27% |
| 80 | 357.7 | 10.72 | Au | infrared | 18.7 | Li 57%, O 38% |
| 81 | 358.5 | 10.75 | Ag | Raman | 17.3 | Li 60%, O 29% |
| 82 | 362.3 | 10.86 | Au | infrared | 12.2 | O 54%, Li 44% |
| 83 | 366.2 | 10.98 | Au | infrared | 13.9 | O 75%, Li 24% |
| 84 | 371.9 | 11.15 | Au | infrared | 4.2 | Li 77%, O 16% |
| 85 | 377.1 | 11.30 | Au | infrared | 8.9 | Li 84% |
| 86 | 378.4 | 11.34 | Ag | Raman | 14.8 | Li 80% |
| 87 | 382.5 | 11.47 | Ag | Raman | 20.0 | Li 62%, O 34% |
| 88 | 385.5 | 11.56 | Au | infrared | 14.4 | Li 77%, O 19% |
| 89 | 388.9 | 11.66 | Ag | Raman | 15.2 | O 69%, Li 29% |
| 90 | 392.6 | 11.77 | Au | infrared | 10.5 | Li 69%, O 27% |
| 91 | 394.6 | 11.83 | Ag | Raman | 20.4 | Li 64%, O 33% |
| 92 | 402.6 | 12.07 | Au | infrared | 11.5 | Li 63%, O 35% |
| 93 | 405.8 | 12.16 | Ag | Raman | 20.5 | Li 51%, O 39% |
| 94 | 406.2 | 12.18 | Au | infrared | 6.7 | Li 87% |
| 95 | 406.9 | 12.20 | Ag | Raman | 19.3 | Li 57%, O 37% |
| 96 | 411.9 | 12.35 | Ag | Raman | 12.5 | O 60%, Li 22%, Mg 18% |
| 97 | 413.1 | 12.38 | Au | infrared | 20.3 | O 54%, Li 30%, Mg 16% |
| 98 | 431.5 | 12.94 | Ag | Raman | 9.2 | Li 73%, O 23% |
| 99 | 431.7 | 12.94 | Au | infrared | 10.6 | Li 72%, O 22% |
| 100 | 440.3 | 13.20 | Au | infrared | 11.6 | Li 78% |
| 101 | 441.3 | 13.23 | Ag | Raman | 11.2 | Li 88% |
| 102 | 447.9 | 13.43 | Ag | Raman | 14.1 | Li 60%, Mg 34% |
| 103 | 455.2 | 13.65 | Au | infrared | 17.0 | O 39%, Li 37%, Mg 24%; stretches Mg–O |
| 104 | 465.0 | 13.94 | Au | infrared | 17.6 | Li 61%, O 29% |
| 105 | 466.6 | 13.99 | Ag | Raman | 18.6 | Li 63%, O 27% |
| 106 | 479.8 | 14.38 | Au | infrared | 15.7 | Li 75%, O 19% |
| 107 | 481.7 | 14.44 | Ag | Raman | 14.3 | Li 87% |
| 108 | 485.7 | 14.56 | Au | infrared | 16.5 | Li 56%, O 30% |
| 109 | 492.8 | 14.77 | Ag | Raman | 16.4 | O 58%, Li 34% |
| 110 | 497.6 | 14.92 | Au | infrared | 20.6 | Li 48%, O 39% |
| 111 | 501.7 | 15.04 | Ag | Raman | 16.2 | Li 47%, O 41% |
| 112 | 505.4 | 15.15 | Ag | Raman | 16.5 | Li 79% |
| 113 | 507.1 | 15.20 | Au | infrared | 16.5 | O 51%, Li 38%; stretches Mg–O |
| 114 | 511.7 | 15.34 | Ag | Raman | 14.9 | O 61%, Li 20%, Mg 20%; stretches Mg–O |
| 115 | 513.4 | 15.39 | Au | infrared | 17.3 | Li 54%, O 30%, Mg 15% |
| 116 | 516.0 | 15.47 | Au | infrared | 19.6 | O 50%, Li 40% |
| 117 | 525.8 | 15.76 | Au | infrared | 14.4 | O 57%, Li 42% |
| 118 | 526.8 | 15.79 | Ag | Raman | 23.6 | Li 59%, O 37% |
| 119 | 534.4 | 16.02 | Ag | Raman | 14.9 | O 53%, Li 43% |
| 120 | 536.4 | 16.08 | Au | infrared | 16.9 | Li 77%, O 17% |
| 121 | 536.9 | 16.10 | Ag | Raman | 13.1 | O 64%, Li 29% |
| 122 | 561.5 | 16.83 | Au | infrared | 14.2 | Li 59%, Mg 33% |
| 123 | 565.2 | 16.94 | Ag | Raman | 13.2 | Mg 48%, Li 34%, O 18%; stretches Mg–O |
| 124 | 576.8 | 17.29 | Ag | Raman | 17.2 | O 56%, Li 26%, Mg 18%; stretches Mg–O |
| 125 | 577.1 | 17.30 | Au | infrared | 16.5 | O 59%, Li 23%, Mg 18%; stretches Mg–O |
| 126 | 592.9 | 17.77 | Au | infrared | 17.9 | O 57%, Li 26%, Mg 16%; stretches Mg–O |
| 127 | 602.9 | 18.08 | Ag | Raman | 17.4 | Li 43%, O 39%, Mg 17% |
| 128 | 606.3 | 18.18 | Au | infrared | 22.8 | Li 41%, O 39%, Mg 19% |
| 129 | 607.8 | 18.22 | Ag | Raman | 13.8 | Li 52%, O 44% |
| 130 | 705.2 | 21.14 | Au | infrared | 16.0 | O 92%; bends NO₃ groups |
| 131 | 708.1 | 21.23 | Ag | Raman | 14.6 | O 92%; bends NO₃ groups |
| 132 | 708.3 | 21.23 | Au | infrared | 15.9 | O 92%; bends NO₃ groups |
| 133 | 711.0 | 21.31 | Ag | Raman | 14.6 | O 92%; bends NO₃ groups |
| 134 | 712.7 | 21.37 | Au | infrared | 17.6 | O 92%; bends NO₃ groups |
| 135 | 714.6 | 21.42 | Ag | Raman | 19.8 | O 92%; bends NO₃ groups |
| 136 | 716.1 | 21.47 | Au | infrared | 17.6 | O 92%; bends NO₃ groups |
| 137 | 718.8 | 21.55 | Ag | Raman | 19.7 | O 92%; bends NO₃ groups |
| 138 | 757.5 | 22.71 | Ag | Raman | 12.5 | O 93%; bends NO₃ groups |
| 139 | 759.1 | 22.76 | Ag | Raman | 13.4 | O 93%; bends NO₃ groups |
| 140 | 760.3 | 22.79 | Au | infrared | 10.0 | O 93%; bends NO₃ groups |
| 141 | 761.3 | 22.82 | Ag | Raman | 14.1 | O 93%; bends NO₃ groups |
| 142 | 761.8 | 22.84 | Au | infrared | 13.4 | O 92%; bends NO₃ groups |
| 143 | 762.1 | 22.85 | Au | infrared | 16.9 | O 93%; bends NO₃ groups |
| 144 | 762.9 | 22.87 | Ag | Raman | 15.0 | O 93%; bends NO₃ groups |
| 145 | 766.1 | 22.97 | Au | infrared | 21.8 | O 92%; bends NO₃ groups |
| 146 | 805.3 | 24.14 | Au | infrared | 13.0 | N 76%, O 24%; bends NO₃ groups |
| 147 | 806.2 | 24.17 | Ag | Raman | 12.1 | N 76%, O 24%; bends NO₃ groups |
| 148 | 807.2 | 24.20 | Ag | Raman | 12.1 | N 76%, O 24%; bends NO₃ groups |
| 149 | 807.6 | 24.21 | Au | infrared | 13.2 | N 76%, O 24%; bends NO₃ groups |
| 150 | 824.0 | 24.70 | Ag | Raman | 12.4 | N 76%, O 24%; bends NO₃ groups |
| 151 | 824.6 | 24.72 | Au | infrared | 10.9 | N 76%, O 24%; bends NO₃ groups |
| 152 | 825.2 | 24.74 | Ag | Raman | 12.4 | N 76%, O 24%; bends NO₃ groups |
| 153 | 825.4 | 24.74 | Au | infrared | 11.0 | N 76%, O 24%; bends NO₃ groups |
| 154 | 1091.4 | 32.72 | Au | infrared | 8.9 | O 99%; stretches N–O symmetrically |
| 155 | 1091.6 | 32.72 | Ag | Raman | 7.2 | O 99%; stretches N–O symmetrically |
| 156 | 1092.7 | 32.76 | Ag | Raman | 7.6 | O 100%; stretches N–O symmetrically |
| 157 | 1093.2 | 32.77 | Au | infrared | 9.4 | O 99%; stretches N–O symmetrically |
| 158 | 1095.5 | 32.84 | Au | infrared | 9.4 | O 100%; stretches N–O symmetrically |
| 159 | 1095.8 | 32.85 | Ag | Raman | 8.2 | O 100%; stretches N–O symmetrically |
| 160 | 1096.9 | 32.88 | Au | infrared | 8.6 | O 100%; stretches N–O symmetrically |
| 161 | 1097.3 | 32.90 | Ag | Raman | 9.0 | O 100%; stretches N–O symmetrically |
| 162 | 1378.5 | 41.33 | Ag | Raman | 14.6 | N 71%, O 29%; stretches N–O out of phase |
| 163 | 1384.5 | 41.50 | Au | infrared | 12.9 | N 71%, O 28%; stretches N–O out of phase |
| 164 | 1386.7 | 41.57 | Ag | Raman | 14.7 | N 70%, O 29%; stretches N–O out of phase |
| 165 | 1390.0 | 41.67 | Au | infrared | 13.0 | N 71%, O 29%; stretches N–O out of phase |
| 166 | 1407.2 | 42.19 | Au | infrared | 12.0 | N 70%, O 29%; stretches N–O out of phase |
| 167 | 1408.4 | 42.22 | Ag | Raman | 9.8 | N 70%, O 29%; stretches N–O out of phase |
| 168 | 1410.5 | 42.28 | Au | infrared | 12.7 | N 71%, O 29%; stretches N–O out of phase |
| 169 | 1412.3 | 42.34 | Ag | Raman | 9.8 | N 71%, O 29%; stretches N–O out of phase |
| 170 | 1420.7 | 42.59 | Au | infrared | 13.7 | N 70%, O 30%; stretches N–O out of phase |
| 171 | 1428.3 | 42.82 | Au | infrared | 14.3 | N 70%, O 29%; stretches N–O out of phase |
| 172 | 1431.4 | 42.91 | Ag | Raman | 13.7 | N 70%, O 30%; stretches N–O out of phase |
| 173 | 1435.4 | 43.03 | Ag | Raman | 13.3 | N 71%, O 29%; stretches N–O out of phase |
| 174 | 1450.1 | 43.47 | Au | infrared | 14.3 | N 71%, O 28%; stretches N–O out of phase |
| 175 | 1490.9 | 44.70 | Ag | Raman | 14.5 | N 70%, O 30%; stretches N–O out of phase |
| 176 | 1491.3 | 44.71 | Ag | Raman | 14.5 | N 70%, O 29%; stretches N–O out of phase |
| 177 | 1542.5 | 46.24 | Au | infrared | 15.2 | N 70%, O 30%; stretches N–O out of phase |

The eigenvectors of the lowest and highest modes follow, weighted by mass and of unit length, with one partner of any degenerate set:

| Atom | 51 cm⁻¹ (Au) | 94 cm⁻¹ (Ag) | 103 cm⁻¹ (Au) | 1491 cm⁻¹ (Ag) | 1543 cm⁻¹ (Au) |
| --- | --- | --- | --- | --- | --- |
| Li1 | -0.091 0.054 -0.018 | 0.043 -0.014 -0.011 | 0.026 -0.012 -0.039 | 0.001 0.006 0.015 | 0.001 0.003 0.016 |
| Li2 | -0.085 -0.062 0.017 | -0.041 0.008 -0.010 | 0.034 -0.094 0.017 | 0.000 0.004 0.016 | 0.000 -0.003 -0.016 |
| Li3 | -0.097 0.042 0.035 | -0.004 -0.003 -0.015 | 0.069 0.111 0.028 | 0.000 0.002 0.002 | 0.000 0.003 0.000 |
| Li4 | 0.107 -0.001 0.002 | 0.002 0.009 0.010 | -0.027 -0.064 0.083 | 0.001 -0.011 -0.032 | -0.001 0.000 0.000 |
| Li5 | -0.097 0.042 0.035 | 0.004 0.003 0.015 | 0.069 0.111 0.028 | 0.000 -0.002 -0.002 | 0.000 0.003 0.000 |
| Li6 | -0.091 -0.049 0.017 | 0.032 0.018 0.009 | 0.033 0.016 0.022 | 0.001 -0.004 -0.016 | 0.001 -0.002 -0.015 |
| Li7 | -0.091 -0.049 0.017 | -0.032 -0.018 -0.009 | 0.033 0.016 0.022 | -0.001 0.004 0.016 | 0.001 -0.002 -0.015 |
| Li8 | 0.102 0.001 -0.002 | 0.001 0.009 0.001 | -0.027 0.048 -0.072 | 0.000 -0.012 -0.032 | -0.001 0.000 0.000 |
| Li9 | -0.085 -0.062 0.017 | 0.041 -0.008 0.010 | 0.034 -0.094 0.017 | 0.000 -0.004 -0.016 | 0.000 -0.003 -0.016 |
| Li10 | -0.091 0.054 -0.018 | -0.043 0.014 0.011 | 0.026 -0.012 -0.039 | -0.001 -0.006 -0.015 | 0.001 0.003 0.016 |
| Li11 | -0.102 -0.038 -0.034 | -0.003 -0.022 0.015 | 0.057 0.043 -0.033 | 0.000 -0.002 -0.001 | 0.000 -0.003 0.000 |
| Li12 | 0.102 0.001 -0.002 | -0.001 -0.009 -0.001 | -0.027 0.048 -0.072 | 0.000 0.012 0.032 | -0.001 0.000 0.000 |
| Li13 | -0.102 -0.038 -0.034 | 0.003 0.022 -0.015 | 0.057 0.043 -0.033 | 0.000 0.002 0.001 | 0.000 -0.003 0.000 |
| Li14 | -0.088 0.058 -0.016 | 0.035 0.010 -0.009 | 0.029 0.093 -0.019 | 0.001 0.005 0.014 | 0.001 0.002 0.015 |
| Li15 | -0.088 0.058 -0.016 | -0.035 -0.010 0.009 | 0.029 0.093 -0.019 | -0.001 -0.005 -0.014 | 0.001 0.002 0.015 |
| Li16 | 0.107 -0.001 0.002 | -0.002 -0.009 -0.010 | -0.027 -0.064 0.083 | -0.001 0.011 0.032 | -0.001 0.000 0.000 |
| N1 | 0.084 -0.026 0.013 | -0.152 0.012 0.023 | 0.058 -0.071 0.156 | -0.029 0.277 0.142 | 0.048 -0.278 -0.078 |
| N2 | 0.079 0.028 -0.007 | 0.151 0.020 0.036 | -0.026 0.054 -0.141 | 0.045 0.245 0.057 | 0.042 0.271 0.083 |
| N3 | 0.079 0.028 -0.007 | -0.151 -0.020 -0.036 | -0.026 0.054 -0.141 | -0.045 -0.245 -0.057 | 0.042 0.271 0.083 |
| N4 | 0.077 0.023 -0.012 | 0.148 0.011 0.021 | -0.090 -0.020 0.066 | 0.056 0.276 0.060 | 0.051 0.286 0.081 |
| N5 | 0.077 0.023 -0.012 | -0.148 -0.011 -0.021 | -0.090 -0.020 0.066 | -0.056 -0.276 -0.060 | 0.051 0.286 0.081 |
| N6 | 0.075 -0.027 0.007 | 0.151 -0.012 -0.035 | -0.018 0.009 -0.062 | 0.023 -0.286 -0.155 | 0.042 -0.283 -0.086 |
| N7 | 0.075 -0.027 0.007 | -0.151 0.012 0.035 | -0.018 0.009 -0.062 | -0.023 0.286 0.155 | 0.042 -0.283 -0.086 |
| N8 | 0.084 -0.026 0.013 | 0.152 -0.012 -0.023 | 0.058 -0.071 0.156 | 0.029 -0.277 -0.142 | 0.048 -0.278 -0.078 |
| O1 | 0.148 0.014 -0.026 | -0.055 0.002 0.022 | -0.037 -0.049 0.160 | -0.007 -0.095 -0.100 | 0.003 0.090 0.081 |
| O2 | -0.142 -0.006 0.049 | -0.028 -0.025 -0.021 | 0.046 -0.008 0.028 | 0.000 -0.001 -0.006 | 0.000 -0.003 0.006 |
| O3 | 0.149 -0.010 0.022 | 0.065 0.021 0.007 | -0.058 -0.015 0.070 | 0.000 -0.078 -0.068 | 0.002 -0.094 -0.084 |
| O4 | -0.144 0.044 -0.043 | 0.032 -0.006 -0.017 | 0.046 0.033 -0.019 | 0.000 -0.003 -0.006 | 0.000 0.001 -0.005 |
| O5 | -0.047 0.074 -0.048 | 0.208 0.010 0.046 | -0.072 -0.036 0.069 | -0.014 -0.038 0.014 | -0.010 -0.037 0.004 |
| O6 | 0.136 0.007 -0.006 | -0.196 0.001 -0.016 | -0.148 -0.004 0.070 | 0.040 0.143 -0.005 | -0.040 -0.144 0.007 |
| O7 | 0.125 -0.016 -0.005 | 0.204 0.000 -0.036 | -0.032 0.002 -0.071 | -0.032 0.135 0.007 | -0.035 0.139 -0.007 |
| O8 | -0.025 -0.085 0.040 | -0.213 0.042 0.061 | 0.014 -0.143 0.160 | -0.001 -0.028 -0.020 | -0.010 0.037 -0.005 |
| O9 | 0.152 -0.006 0.029 | -0.065 -0.014 -0.035 | -0.063 0.032 -0.136 | -0.002 0.071 0.063 | 0.004 -0.091 -0.083 |
| O10 | -0.143 -0.044 0.047 | -0.030 -0.015 -0.027 | 0.044 -0.042 0.044 | 0.000 -0.003 -0.006 | 0.000 -0.001 0.005 |
| O11 | 0.152 -0.006 0.029 | 0.065 0.014 0.035 | -0.063 0.032 -0.136 | 0.002 -0.071 -0.063 | 0.004 -0.091 -0.083 |
| O12 | -0.142 -0.006 0.049 | 0.028 0.025 0.021 | 0.046 -0.008 0.028 | 0.000 0.001 0.006 | 0.000 -0.003 0.006 |
| O13 | -0.029 0.079 -0.036 | 0.206 0.048 0.070 | -0.117 0.119 -0.164 | -0.012 -0.035 0.014 | -0.009 -0.035 0.004 |
| O14 | 0.121 0.018 -0.007 | -0.210 -0.006 -0.015 | 0.091 0.018 -0.142 | 0.033 0.124 -0.003 | -0.035 -0.133 0.005 |
| O15 | 0.136 0.007 -0.006 | 0.196 -0.001 0.016 | -0.148 -0.004 0.070 | -0.040 -0.143 0.005 | -0.040 -0.144 0.007 |
| O16 | -0.029 0.079 -0.036 | -0.206 -0.048 -0.070 | -0.117 0.119 -0.164 | 0.012 0.035 -0.014 | -0.009 -0.035 0.004 |
| O17 | 0.149 -0.010 0.022 | -0.065 -0.021 -0.007 | -0.058 -0.015 0.070 | 0.000 0.078 0.068 | 0.002 -0.094 -0.084 |
| O18 | -0.146 0.008 -0.053 | -0.033 0.017 0.031 | 0.028 0.007 -0.087 | 0.000 0.001 0.006 | 0.000 0.003 -0.005 |
| O19 | 0.148 0.014 -0.026 | 0.055 -0.002 -0.022 | -0.037 -0.049 0.160 | 0.007 0.095 0.100 | 0.003 0.090 0.081 |
| O20 | -0.143 -0.044 0.047 | 0.030 0.015 0.027 | 0.044 -0.042 0.044 | 0.000 0.003 0.006 | 0.000 -0.001 0.005 |
| O21 | -0.025 -0.085 0.040 | 0.213 -0.042 -0.061 | 0.014 -0.143 0.160 | 0.001 0.028 0.020 | -0.010 0.037 -0.005 |
| O22 | 0.140 -0.011 0.018 | -0.218 -0.007 -0.005 | 0.200 -0.029 0.176 | 0.035 -0.134 -0.008 | -0.038 0.140 -0.005 |
| O23 | 0.121 0.018 -0.007 | 0.210 0.006 0.015 | 0.091 0.018 -0.142 | -0.033 -0.124 0.003 | -0.035 -0.133 0.005 |
| O24 | -0.047 0.074 -0.048 | -0.208 -0.010 -0.046 | -0.072 -0.036 0.069 | 0.014 0.038 -0.014 | -0.010 -0.037 0.004 |
| O25 | 0.150 -0.001 -0.024 | -0.065 0.024 0.020 | -0.044 -0.008 -0.049 | -0.008 -0.104 -0.109 | 0.004 0.096 0.086 |
| O26 | -0.144 0.044 -0.043 | -0.032 0.006 0.017 | 0.046 0.033 -0.019 | 0.000 0.003 0.006 | 0.000 0.001 -0.005 |
| O27 | 0.150 -0.001 -0.024 | 0.065 -0.024 -0.020 | -0.044 -0.008 -0.049 | 0.008 0.104 0.109 | 0.004 0.096 0.086 |
| O28 | -0.146 0.008 -0.053 | 0.033 -0.017 -0.031 | 0.028 0.007 -0.087 | 0.000 -0.001 -0.006 | 0.000 0.003 -0.005 |
| O29 | -0.044 -0.070 0.042 | 0.208 -0.010 -0.060 | 0.028 0.029 -0.072 | 0.001 0.028 0.024 | -0.009 0.036 -0.003 |
| O30 | 0.125 -0.016 -0.005 | -0.204 0.000 0.036 | -0.032 0.002 -0.071 | 0.032 -0.135 -0.007 | -0.035 0.139 -0.007 |
| O31 | 0.140 -0.011 0.018 | 0.218 0.007 0.005 | 0.200 -0.029 0.176 | -0.035 0.134 0.008 | -0.038 0.140 -0.005 |
| O32 | -0.044 -0.070 0.042 | -0.208 0.010 0.060 | 0.028 0.029 -0.072 | -0.001 -0.028 -0.024 | -0.009 0.036 -0.003 |
| Mg1 | -0.183 0.018 0.081 | -0.022 0.013 -0.034 | 0.024 0.022 0.074 | 0.000 0.003 0.002 | 0.000 0.004 -0.001 |
| Mg2 | -0.197 -0.016 -0.082 | 0.029 -0.006 -0.034 | -0.011 0.000 -0.110 | 0.000 0.003 0.001 | 0.000 -0.003 0.001 |
| Mg3 | -0.197 -0.016 -0.082 | -0.029 0.006 0.034 | -0.011 0.000 -0.110 | 0.000 -0.003 -0.001 | 0.000 -0.003 0.001 |
| Mg4 | -0.183 0.018 0.081 | 0.022 -0.013 0.034 | 0.024 0.022 0.074 | 0.000 -0.003 -0.002 | 0.000 0.004 -0.001 |

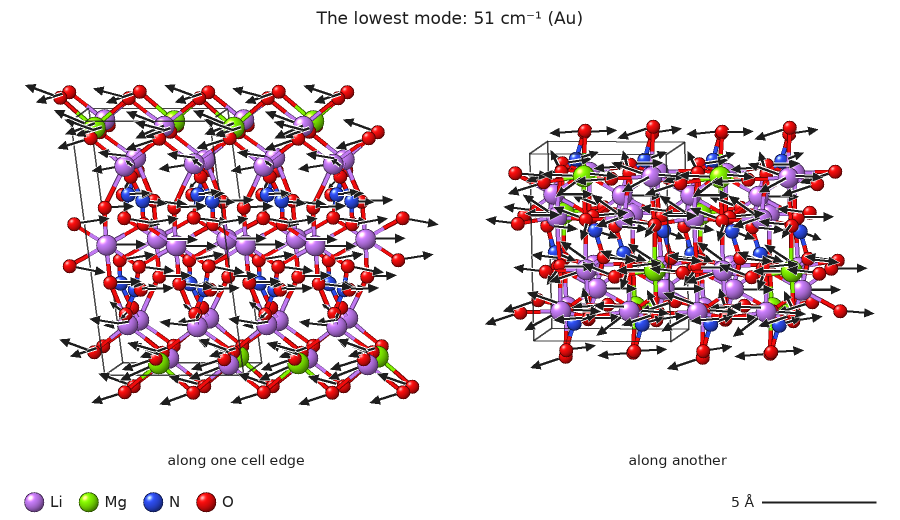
The lowest mode of ordering F1-1 (P-1), at 51 cm⁻¹ (Au). Its kinetic energy and motion: O 59%, Li 18%, Mg 17%. The arrows give the atoms' displacements, much enlarged and seen along two edges of the cell. Those under 15% of the largest are left out.

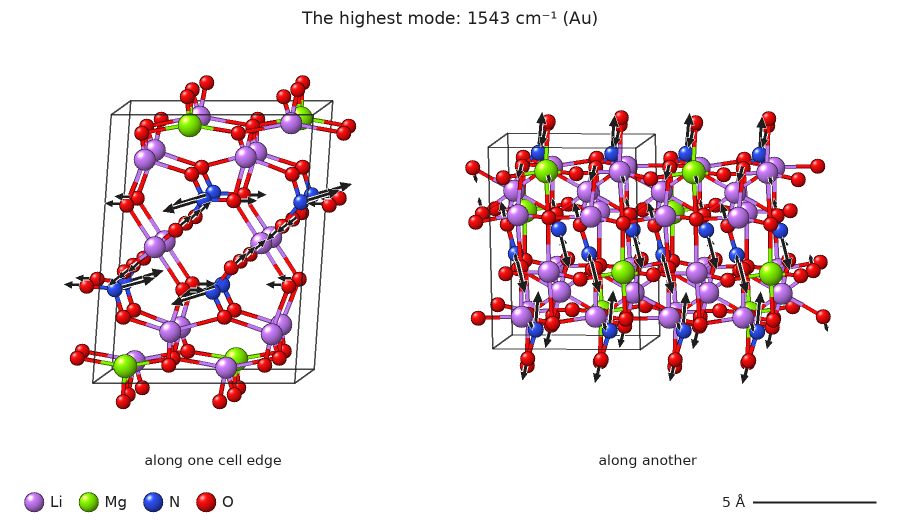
The highest mode of ordering F1-1 (P-1), at 1543 cm⁻¹ (Au). Its kinetic energy and motion: N 70%, O 30%; stretches N–O out of phase. The arrows give the atoms' displacements, much enlarged and seen along two edges of the cell. Those under 15% of the largest are left out.

#### Convergence and error bars

To test the settings, a mode was frozen in, by 0.03 Å for the atom that moves most, in both senses. The table has its normal coordinate Q in Å √amu, and the returned forces projected on it, in eV/(Å √amu). The frequency is 521.47 times the root of (F₋ − F₊)/2Q.

| Mode | k-mesh | Cutoff (eV) | Q | F₊ | F₋ | cm⁻¹ |
| --- | --- | --- | --- | --- | --- | --- |
| 153 cm⁻¹ (Au) | 5×4×3 | 500 | 0.23637 | -0.020408 | 0.020408 | 153.23 |
| 153 cm⁻¹ (Au) | 7×5×4 | 500 | 0.23637 | -0.020408 | 0.020408 | 153.23 |
| 153 cm⁻¹ (Au) | 5×4×3 | 650 | 0.23637 | -0.020463 | 0.020463 | 153.43 |
| 1543 cm⁻¹ (Au) | 5×4×3 | 500 | 0.37175 | -3.282418 | 3.282418 | 1549.53 |
| 1543 cm⁻¹ (Au) | 7×5×4 | 500 | 0.37175 | -3.282422 | 3.282422 | 1549.53 |
| 1543 cm⁻¹ (Au) | 5×4×3 | 650 | 0.37175 | -3.274939 | 3.274939 | 1547.77 |

So the mode at 153 cm⁻¹ (Au) moves by 0.00 for the finer mesh, 0.21 for the higher cutoff, 0.43 for freezing the mode in place of single atoms and 0.59 for the noise in the force constants, which add in quadrature to ±0.8 cm⁻¹.

So the mode at 1543 cm⁻¹ (Au) moves by 0.00 for the finer mesh, 1.77 for the higher cutoff, 7.00 for freezing the mode in place of single atoms and 0.20 for the noise in the force constants, which add in quadrature to ±7.3 cm⁻¹.

A frozen mode moves its atoms further than the force constants' step does, so in a stiff bond the change from freezing it is largely that longer step's anharmonicity, and overstates the error.

The error bars are numerical, and rounded up. They leave out the functional's own error, which is usually the larger, and all effects of temperature.

#### Against the learned potential

The search for structures calculated the same modes in its learned interatomic potential, which is neither PET-MAD nor PET-OMat, and returned the frequencies in the last column.

| Place | DFT (cm⁻¹) | Potential (cm⁻¹) |
| --- | --- | --- |
| 1 | 51 | 49 |
| 2 | 94 | 92 |
| 3 | 103 | 97 |
| 4 | 106 | 100 |
| 5 | 106 | 105 |
| 6 | 109 | 107 |
| 7 | 110 | 108 |
| 8 | 116 | 113 |
| 9 | 117 | 115 |
| 10 | 120 | 117 |
| 11 | 122 | 119 |
| 12 | 127 | 126 |
| 13 | 128 | 126 |
| 14 | 133 | 128 |
| 15 | 133 | 130 |
| 16 | 134 | 132 |
| 17 | 139 | 133 |
| 18 | 140 | 138 |
| 19 | 145 | 139 |
| 20 | 146 | 142 |
| 21 | 150 | 143 |
| 22 | 153 | 149 |
| 23 | 154 | 149 |
| 24 | 160 | 155 |
| 25 | 160 | 157 |
| 26 | 164 | 162 |
| 27 | 169 | 165 |
| 28 | 172 | 168 |
| 29 | 173 | 170 |
| 30 | 176 | 172 |
| 31 | 177 | 173 |
| 32 | 177 | 174 |
| 33 | 179 | 174 |
| 34 | 181 | 175 |
| 35 | 182 | 179 |
| 36 | 184 | 180 |
| 37 | 185 | 185 |
| 38 | 189 | 186 |
| 39 | 190 | 189 |
| 40 | 190 | 190 |
| 41 | 200 | 196 |
| 42 | 202 | 198 |
| 43 | 203 | 203 |
| 44 | 204 | 204 |
| 45 | 206 | 206 |
| 46 | 208 | 206 |
| 47 | 210 | 208 |
| 48 | 213 | 211 |
| 49 | 216 | 212 |
| 50 | 222 | 218 |
| 51 | 226 | 226 |
| 52 | 229 | 227 |
| 53 | 231 | 229 |
| 54 | 246 | 247 |
| 55 | 252 | 252 |
| 56 | 258 | 257 |
| 57 | 262 | 261 |
| 58 | 263 | 263 |
| 59 | 269 | 268 |
| 60 | 277 | 275 |
| 61 | 294 | 285 |
| 62 | 295 | 292 |
| 63 | 301 | 294 |
| 64 | 304 | 296 |
| 65 | 309 | 299 |
| 66 | 311 | 303 |
| 67 | 318 | 313 |
| 68 | 318 | 314 |
| 69 | 322 | 315 |
| 70 | 326 | 318 |
| 71 | 333 | 332 |
| 72 | 334 | 332 |
| 73 | 335 | 334 |
| 74 | 338 | 335 |
| 75 | 344 | 337 |
| 76 | 345 | 337 |
| 77 | 347 | 340 |
| 78 | 350 | 343 |
| 79 | 355 | 350 |
| 80 | 358 | 352 |
| 81 | 358 | 353 |
| 82 | 362 | 360 |
| 83 | 366 | 366 |
| 84 | 372 | 366 |
| 85 | 377 | 369 |
| 86 | 378 | 372 |
| 87 | 383 | 379 |
| 88 | 386 | 380 |
| 89 | 389 | 389 |
| 90 | 393 | 392 |
| 91 | 395 | 396 |
| 92 | 403 | 401 |
| 93 | 406 | 402 |
| 94 | 406 | 405 |
| 95 | 407 | 409 |
| 96 | 412 | 413 |
| 97 | 413 | 413 |
| 98 | 431 | 430 |
| 99 | 432 | 430 |
| 100 | 440 | 434 |
| 101 | 441 | 435 |
| 102 | 448 | 450 |
| 103 | 455 | 459 |
| 104 | 465 | 464 |
| 105 | 467 | 466 |
| 106 | 480 | 478 |
| 107 | 482 | 478 |
| 108 | 486 | 483 |
| 109 | 493 | 494 |
| 110 | 498 | 494 |
| 111 | 502 | 499 |
| 112 | 505 | 504 |
| 113 | 507 | 506 |
| 114 | 512 | 512 |
| 115 | 513 | 514 |
| 116 | 516 | 522 |
| 117 | 526 | 525 |
| 118 | 527 | 533 |
| 119 | 534 | 536 |
| 120 | 536 | 539 |
| 121 | 537 | 539 |
| 122 | 561 | 573 |
| 123 | 565 | 578 |
| 124 | 577 | 585 |
| 125 | 577 | 586 |
| 126 | 593 | 603 |
| 127 | 603 | 616 |
| 128 | 606 | 619 |
| 129 | 608 | 620 |
| 130 | 705 | 712 |
| 131 | 708 | 714 |
| 132 | 708 | 715 |
| 133 | 711 | 717 |
| 134 | 713 | 719 |
| 135 | 715 | 721 |
| 136 | 716 | 723 |
| 137 | 719 | 725 |
| 138 | 758 | 765 |
| 139 | 759 | 766 |
| 140 | 760 | 767 |
| 141 | 761 | 768 |
| 142 | 762 | 769 |
| 143 | 762 | 769 |
| 144 | 763 | 770 |
| 145 | 766 | 773 |
| 146 | 805 | 837 |
| 147 | 806 | 837 |
| 148 | 807 | 838 |
| 149 | 808 | 839 |
| 150 | 824 | 855 |
| 151 | 825 | 856 |
| 152 | 825 | 856 |
| 153 | 825 | 856 |
| 154 | 1091 | 1108 |
| 155 | 1092 | 1108 |
| 156 | 1093 | 1109 |
| 157 | 1093 | 1109 |
| 158 | 1095 | 1111 |
| 159 | 1096 | 1111 |
| 160 | 1097 | 1112 |
| 161 | 1097 | 1112 |
| 162 | 1378 | 1406 |
| 163 | 1384 | 1412 |
| 164 | 1387 | 1416 |
| 165 | 1390 | 1423 |
| 166 | 1407 | 1436 |
| 167 | 1408 | 1439 |
| 168 | 1410 | 1441 |
| 169 | 1412 | 1442 |
| 170 | 1421 | 1447 |
| 171 | 1428 | 1457 |
| 172 | 1431 | 1460 |
| 173 | 1435 | 1468 |
| 174 | 1450 | 1477 |
| 175 | 1491 | 1519 |
| 176 | 1491 | 1528 |
| 177 | 1543 | 1572 |

Paired in order of frequency, the learned potential's 177 optical modes differ from DFT's by 12 cm⁻¹ in root mean square, and by 37 at most. Above 100 cm⁻¹ the potential is 0.3% lower at the median. Its lowest is 49 cm⁻¹ and its highest 1572. Each method is on its own relaxed cell.

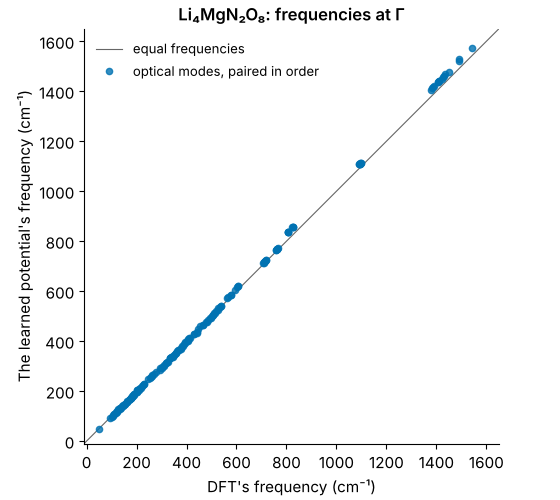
The optical frequencies at Γ of ordering F1-1 (P-1), in the learned potential against DFT, paired in order of frequency and not by symmetry. An imaginary frequency is drawn as negative.

### Ordering F1-4 (P1)

#### The relaxed cell

Frequencies are curvatures of the energy at its minimum, and a low one moves a lot with a small error in the structure. So the cell and the atoms were relaxed again with the settings that give the forces: r²SCAN+rVV10 in our DFT code, with projector-augmented waves up to 500 eV and a mesh of 5×4×3 k-points through Γ. All the runs here are without spin polarisation or spin–orbit coupling. Our DFT code's steps follow, between which the energy can also shift slightly as the basis follows the cell. The aim was forces under 0.004 eV/Å and stresses under 0.01 GPa.

| Step | Energy above the lowest (meV/atom) | Largest force component (eV/Å) | Pressure (GPa) |
| --- | --- | --- | --- |
| 1 | 0.060 | 0.0461 | -0.019 |
| 2 | 0.021 | 0.0249 | -0.014 |
| 3 | 0.018 | 0.0245 | -0.028 |
| 4 | 0.003 | 0.0145 | 0.017 |
| 5 | 0.000 | 0.0036 | 0.001 |

The volume went from 9.463 to 9.451 Å³ per atom. The total energy at rest is -537.4882 eV per atom, which compares only with runs of the same build and settings. The space group is P1 and the point group 1. The gap on this mesh is 1.72 eV. The primitive cell that it returned, averaged over that symmetry, has these vectors, as rows in Å. They fix the Cartesian axes x, y and z of every tensor below:

```
 6.1474  -0.0002  -0.0021
-0.0064   8.2997  -0.0012
-1.5910  -1.0917  11.1153
```

| Atom | Fractional coordinates in the primitive cell |
| --- | --- |
| Li1 | 0.82755 0.36269 0.82702 |
| Li2 | 0.67184 0.14803 0.18352 |
| Li3 | 0.40717 0.25064 0.49918 |
| Li4 | 0.81067 0.83859 0.81641 |
| Li5 | 0.17204 0.14579 0.18323 |
| Li6 | 0.90863 0.25153 0.49996 |
| Li7 | 0.87714 0.40615 0.03802 |
| Li8 | 0.31335 0.84022 0.82478 |
| Li9 | 0.15454 0.65190 0.17512 |
| Li10 | 0.60237 0.61697 0.96202 |
| Li11 | 0.11087 0.74903 0.50057 |
| Li12 | 0.32545 0.36002 0.81844 |
| Li13 | 0.65427 0.65309 0.17544 |
| Li14 | 0.10307 0.61647 0.96220 |
| Li15 | 0.61102 0.75011 0.50097 |
| Li16 | 0.37083 0.85544 0.03375 |
| N1 | 0.62818 0.45133 0.33496 |
| N2 | 0.21067 0.05090 0.66692 |
| N3 | 0.80016 0.95158 0.33734 |
| N4 | 0.71050 0.05387 0.66616 |
| N5 | 0.29943 0.95039 0.33697 |
| N6 | 0.88173 0.54660 0.66371 |
| N7 | 0.12921 0.44978 0.33474 |
| N8 | 0.38118 0.54804 0.66325 |
| O1 | 0.63719 0.37052 0.42329 |
| O2 | 0.38797 0.14976 0.07282 |
| O3 | 0.67562 0.13156 0.57637 |
| O4 | 0.59870 0.35740 0.92929 |
| O5 | 0.79840 0.12165 0.76623 |
| O6 | 0.36234 0.09458 0.34416 |
| O7 | 0.94349 0.40377 0.65535 |
| O8 | 0.67199 0.38770 0.23534 |
| O9 | 0.84218 0.86958 0.42444 |
| O10 | 0.88777 0.11574 0.07302 |
| O11 | 0.17590 0.12834 0.57689 |
| O12 | 0.59411 0.87622 0.92449 |
| O13 | 0.29926 0.11946 0.76679 |
| O14 | 0.86267 0.09580 0.34513 |
| O15 | 0.65970 0.90748 0.65827 |
| O16 | 0.69245 0.89193 0.23996 |
| O17 | 0.34202 0.86915 0.42451 |
| O18 | 0.88092 0.64451 0.07333 |
| O19 | 0.38123 0.63249 0.57755 |
| O20 | 0.09060 0.87555 0.92426 |
| O21 | 0.32066 0.60509 0.76023 |
| O22 | 0.57669 0.59636 0.34357 |
| O23 | 0.15938 0.90494 0.65990 |
| O24 | 0.19119 0.89026 0.24022 |
| O25 | 0.13659 0.37043 0.42389 |
| O26 | 0.38108 0.62795 0.07376 |
| O27 | 0.88036 0.63126 0.57793 |
| O28 | 0.10170 0.35672 0.92932 |
| O29 | 0.81934 0.60336 0.76040 |
| O30 | 0.07728 0.59480 0.34211 |
| O31 | 0.43962 0.40420 0.65427 |
| O32 | 0.17542 0.38462 0.23636 |
| Mg1 | 0.10737 0.11945 0.95677 |
| Mg2 | 0.87264 0.87141 0.04013 |
| Mg3 | 0.60723 0.12022 0.95653 |
| Mg4 | 0.37978 0.39035 0.04553 |

#### Displaced cells and force constants

Each atom that symmetry doesn't relate to an earlier one was moved by 0.015 Å, in as many directions as its site's symmetry needs, and in both senses unless symmetry turns one into the other. That takes 360 cells, where there would be 360 without symmetry. Our DFT code returned these energies in eV (at zero smearing) and forces along x, y and z in eV/Å, with the shifts in Å:

```
at rest; energy -32249.291254
Li1 0.00050 0.00045 -0.00034
Li2 0.00031 -0.00043 -0.00003
Li3 0.00022 0.00018 -0.00015
Li4 0.00036 0.00011 0.00132
Li5 0.00018 -0.00054 0.00031
Li6 -0.00021 -0.00001 -0.00019
Li7 0.00017 0.00029 -0.00005
Li8 0.00008 0.00083 0.00047
Li9 0.00014 0.00001 -0.00128
Li10 -0.00010 0.00010 0.00005
Li11 0.00033 -0.00025 0.00028
Li12 -0.00007 0.00092 0.00040
Li13 -0.00033 -0.00005 -0.00168
Li14 -0.00047 0.00023 -0.00002
Li15 0.00032 -0.00027 0.00015
Li16 -0.00028 -0.00029 -0.00018
N1 0.00092 -0.00050 -0.00291
N2 -0.00041 0.00051 -0.00115
N3 -0.00183 0.00196 -0.00356
N4 -0.00036 0.00181 -0.00006
N5 -0.00066 0.00058 -0.00227
N6 -0.00143 -0.00132 0.00303
N7 0.00123 -0.00128 -0.00116
N8 -0.00111 -0.00184 0.00346
O1 0.00006 -0.00050 0.00093
O2 -0.00002 -0.00001 -0.00052
O3 -0.00038 -0.00128 0.00035
O4 0.00027 -0.00035 0.00017
O5 0.00049 0.00065 0.00056
O6 -0.00009 -0.00038 0.00020
O7 0.00001 -0.00017 -0.00026
O8 -0.00077 0.00050 0.00151
O9 0.00066 -0.00114 0.00149
O10 -0.00006 -0.00024 0.00026
O11 0.00012 -0.00135 0.00139
O12 -0.00079 0.00100 0.00018
O13 0.00112 0.00166 0.00122
O14 -0.00007 -0.00061 0.00013
O15 -0.00085 -0.00050 -0.00091
O16 0.00074 0.00090 0.00106
O17 0.00094 -0.00084 0.00153
O18 -0.00044 -0.00046 0.00002
O19 0.00084 0.00188 -0.00168
O20 0.00004 0.00099 -0.00015
O21 0.00011 -0.00044 -0.00108
O22 0.00030 0.00052 0.00114
O23 -0.00047 -0.00116 -0.00080
O24 0.00016 0.00035 0.00022
O25 -0.00051 0.00006 0.00044
O26 0.00061 -0.00022 0.00052
O27 0.00036 0.00123 -0.00106
O28 0.00019 -0.00025 -0.00016
O29 0.00014 0.00012 -0.00072
O30 -0.00008 0.00093 0.00123
O31 -0.00009 -0.00032 -0.00030
O32 -0.00005 -0.00009 0.00024
Mg1 0.00015 -0.00097 -0.00109
Mg2 -0.00011 -0.00162 0.00028
Mg3 -0.00037 -0.00019 -0.00067
Mg4 0.00040 0.00120 -0.00015

Li1 moved by 0.01500 0.00000 -0.00001; energy -32249.290761
Li1 -0.06630 -0.00205 -0.00533
Li2 0.00030 -0.00004 -0.00037
Li3 0.00070 0.00046 0.00065
Li4 -0.00032 0.00071 0.00136
Li5 0.00021 -0.00098 0.00068
Li6 -0.00065 -0.00068 -0.00106
Li7 -0.00751 0.00030 -0.00060
Li8 0.00074 0.00044 0.00035
Li9 0.00012 0.00047 -0.00093
Li10 0.00127 -0.00447 -0.00304
Li11 0.00108 -0.00022 0.00020
Li12 0.01458 0.00119 0.00018
Li13 -0.00030 -0.00045 -0.00204
Li14 0.00081 0.00508 0.00322
Li15 -0.00044 -0.00011 0.00026
Li16 0.00000 -0.00031 -0.00020
N1 0.00125 -0.00081 -0.00337
N2 -0.00141 -0.00085 -0.00185
N3 -0.00181 0.00199 -0.00352
N4 0.00273 0.00536 0.00191
N5 -0.00064 0.00054 -0.00216
N6 -0.00719 0.01406 0.00195
N7 0.00082 -0.00085 -0.00077
N8 0.00188 -0.01131 0.00275
O1 0.00022 -0.00056 0.00127
O2 -0.00376 0.00006 -0.00056
O3 0.00002 -0.00115 -0.00041
O4 0.01753 -0.00031 -0.00533
O5 0.00408 -0.00067 -0.00011
O6 -0.00012 -0.00028 0.00013
O7 0.00513 -0.00566 0.00196
O8 -0.00094 0.00075 0.00203
O9 0.00073 -0.00117 0.00150
O10 0.00248 -0.00019 0.00030
O11 -0.00006 -0.00145 0.00167
O12 -0.00069 0.00094 0.00070
O13 -0.00065 0.00210 0.00159
O14 -0.00006 -0.00070 0.00015
O15 -0.00266 -0.00142 -0.00032
O16 0.00075 0.00094 0.00108
O17 0.00086 -0.00080 0.00144
O18 0.00190 -0.00034 0.00013
O19 0.00156 0.00522 -0.00315
O20 0.00001 0.00099 -0.00057
O21 -0.00268 0.00098 0.00058
O22 0.00028 0.00070 0.00124
O23 0.00021 -0.00054 -0.00100
O24 0.00013 0.00031 0.00014
O25 -0.00067 0.00010 0.00020
O26 -0.00224 -0.00042 0.00048
O27 -0.00051 -0.00367 0.00012
O28 0.02475 -0.00138 0.01125
O29 0.00753 -0.00267 -0.00241
O30 -0.00005 0.00068 0.00115
O31 -0.00443 0.00435 -0.00170
O32 0.00010 -0.00037 -0.00025
Mg1 0.00171 -0.00875 0.00274
Mg2 -0.00063 -0.00161 0.00030
Mg3 0.00150 0.00738 -0.00453
Mg4 0.00877 0.00124 -0.00007

Li1 moved by -0.01500 0.00000 0.00001; energy -32249.290748
Li1 0.06690 0.00332 0.00149
Li2 0.00031 -0.00083 0.00031
Li3 -0.00023 -0.00010 -0.00097
Li4 0.00104 -0.00049 0.00127
Li5 0.00015 -0.00011 -0.00006
Li6 0.00021 0.00065 0.00069
Li7 0.00785 0.00028 0.00031
Li8 -0.00058 0.00122 0.00060
Li9 0.00015 -0.00045 -0.00162
Li10 -0.00145 0.00470 0.00318
Li11 -0.00044 -0.00029 0.00036
Li12 -0.01472 0.00064 0.00066
Li13 -0.00035 0.00035 -0.00133
Li14 -0.00179 -0.00460 -0.00323
Li15 0.00110 -0.00043 0.00004
Li16 -0.00056 -0.00028 -0.00015
N1 0.00058 -0.00020 -0.00245
N2 0.00058 0.00181 -0.00054
N3 -0.00186 0.00192 -0.00359
N4 -0.00339 -0.00171 -0.00194
N5 -0.00068 0.00063 -0.00238
N6 0.00423 -0.01678 0.00430
N7 0.00163 -0.00170 -0.00156
N8 -0.00411 0.00777 0.00412
O1 -0.00010 -0.00045 0.00060
O2 0.00372 -0.00010 -0.00048
O3 -0.00079 -0.00140 0.00106
O4 -0.01880 -0.00057 0.00706
O5 -0.00310 0.00211 0.00128
O6 -0.00007 -0.00047 0.00027
O7 -0.00491 0.00537 -0.00261
O8 -0.00059 0.00025 0.00099
O9 0.00059 -0.00110 0.00148
O10 -0.00261 -0.00027 0.00023
O11 0.00030 -0.00124 0.00114
O12 -0.00091 0.00105 -0.00034
O13 0.00290 0.00126 0.00089
O14 -0.00009 -0.00052 0.00010
O15 0.00093 0.00038 -0.00153
O16 0.00072 0.00086 0.00104
O17 0.00101 -0.00088 0.00163
O18 -0.00278 -0.00058 -0.00008
O19 0.00011 -0.00154 -0.00016
O20 0.00009 0.00098 0.00027
O21 0.00291 -0.00190 -0.00273
O22 0.00032 0.00034 0.00104
O23 -0.00114 -0.00176 -0.00059
O24 0.00019 0.00040 0.00030
O25 -0.00035 0.00002 0.00069
O26 0.00345 -0.00001 0.00056
O27 0.00122 0.00614 -0.00230
O28 -0.02232 0.00065 -0.00992
O29 -0.00722 0.00293 0.00096
O30 -0.00010 0.00118 0.00132
O31 0.00430 -0.00507 0.00117
O32 -0.00020 0.00018 0.00074
Mg1 -0.00146 0.00677 -0.00489
Mg2 0.00041 -0.00163 0.00026
Mg3 -0.00221 -0.00779 0.00322
Mg4 -0.00796 0.00115 -0.00018

Li1 moved by -0.00001 0.01500 0.00000; energy -32249.290819
Li1 -0.00212 -0.05835 0.00777
Li2 0.00064 -0.00065 -0.00035
Li3 0.00115 -0.00171 0.00040
Li4 -0.00018 0.00560 0.00096
Li5 -0.00010 -0.00077 0.00000
Li6 -0.00108 -0.00267 -0.00035
Li7 0.00013 -0.00557 0.00194
Li8 0.00040 0.00233 0.00039
Li9 0.00071 0.00014 -0.00114
Li10 -0.00491 0.00236 0.00458
Li11 0.00112 0.00154 -0.00028
Li12 0.00023 -0.00188 0.00135
Li13 -0.00083 0.00007 -0.00155
Li14 0.00468 0.00299 0.00518
Li15 -0.00039 0.00222 0.00034
Li16 -0.00021 -0.00009 -0.00012
N1 0.00130 -0.00074 -0.00395
N2 -0.00021 0.00205 0.00179
N3 -0.00132 0.00244 -0.00270
N4 0.00783 0.01041 0.02108
N5 -0.00044 0.00082 -0.00161
N6 0.01125 0.00069 -0.02820
N7 0.00164 -0.00182 -0.00230
N8 -0.00201 -0.00037 0.00007
O1 0.00027 -0.00036 0.00150
O2 -0.00009 0.00042 -0.00063
O3 -0.00160 0.00114 -0.00686
O4 0.00065 0.01298 -0.00003
O5 -0.00134 0.01373 -0.00529
O6 -0.00033 -0.00060 -0.00016
O7 -0.00214 0.00633 0.00455
O8 -0.00097 0.00078 0.00207
O9 0.00093 -0.00138 0.00105
O10 0.00003 -0.00142 0.00253
O11 -0.00001 -0.00110 0.00101
O12 -0.00087 -0.00229 0.00076
O13 0.00040 0.00088 -0.00043
O14 -0.00031 -0.00112 -0.00004
O15 -0.00475 -0.01011 -0.00627
O16 0.00051 0.00063 0.00071
O17 0.00074 -0.00099 0.00114
O18 -0.00027 -0.00212 -0.00378
O19 0.00057 0.00108 -0.00090
O20 0.00010 -0.00242 -0.00006
O21 -0.00074 -0.00029 0.00009
O22 0.00027 0.00086 0.00146
O23 -0.00047 -0.00205 -0.00139
O24 -0.00001 0.00010 -0.00018
O25 -0.00071 0.00016 0.00107
O26 0.00057 0.00060 0.00089
O27 -0.00209 -0.00251 0.00765
O28 -0.00096 0.01360 -0.00116
O29 -0.00480 0.00318 0.01011
O30 -0.00047 0.00130 0.00158
O31 0.00120 -0.00013 0.00092
O32 -0.00032 0.00029 0.00102
Mg1 -0.00705 0.00471 -0.00819
Mg2 -0.00024 0.00080 0.00048
Mg3 0.00661 0.00499 -0.00757
Mg4 0.00043 0.00146 -0.00097

Li1 moved by 0.00001 -0.01500 0.00000; energy -32249.290800
Li1 0.00314 0.06020 -0.00717
Li2 -0.00003 -0.00021 0.00029
Li3 -0.00071 0.00209 -0.00070
Li4 0.00090 -0.00537 0.00168
Li5 0.00047 -0.00031 0.00062
Li6 0.00066 0.00265 -0.00002
Li7 0.00020 0.00611 -0.00224
Li8 -0.00025 -0.00068 0.00055
Li9 -0.00042 -0.00012 -0.00141
Li10 0.00462 -0.00216 -0.00441
Li11 -0.00046 -0.00205 0.00085
Li12 -0.00037 0.00372 -0.00053
Li13 0.00017 -0.00018 -0.00182
Li14 -0.00554 -0.00253 -0.00514
Li15 0.00103 -0.00277 -0.00005
Li16 -0.00035 -0.00049 -0.00023
N1 0.00054 -0.00027 -0.00189
N2 -0.00059 -0.00102 -0.00409
N3 -0.00235 0.00148 -0.00441
N4 -0.00858 -0.00691 -0.02125
N5 -0.00089 0.00035 -0.00293
N6 -0.01395 -0.00352 0.03399
N7 0.00081 -0.00075 -0.00003
N8 -0.00020 -0.00340 0.00683
O1 -0.00014 -0.00065 0.00037
O2 0.00005 -0.00048 -0.00039
O3 0.00087 -0.00373 0.00762
O4 0.00002 -0.01367 0.00026
O5 0.00223 -0.01401 0.00573
O6 0.00014 -0.00016 0.00056
O7 0.00211 -0.00657 -0.00504
O8 -0.00057 0.00022 0.00096
O9 0.00039 -0.00090 0.00193
O10 -0.00016 0.00093 -0.00204
O11 0.00025 -0.00159 0.00177
O12 -0.00070 0.00428 -0.00042
O13 0.00185 0.00243 0.00286
O14 0.00016 -0.00010 0.00030
O15 0.00305 0.00913 0.00447
O16 0.00097 0.00117 0.00141
O17 0.00113 -0.00070 0.00192
O18 -0.00060 0.00121 0.00376
O19 0.00112 0.00270 -0.00248
O20 -0.00003 0.00439 -0.00026
O21 0.00096 -0.00058 -0.00224
O22 0.00033 0.00019 0.00082
O23 -0.00047 -0.00030 -0.00022
O24 0.00032 0.00060 0.00062
O25 -0.00032 -0.00003 -0.00018
O26 0.00065 -0.00100 0.00017
O27 0.00277 0.00500 -0.00975
O28 0.00118 -0.01408 0.00071
O29 0.00507 -0.00202 -0.01171
O30 0.00031 0.00057 0.00089
O31 -0.00140 -0.00046 -0.00152
O32 0.00021 -0.00047 -0.00052
Mg1 0.00749 -0.00668 0.00612
Mg2 0.00002 -0.00403 0.00010
Mg3 -0.00748 -0.00537 0.00633
Mg4 0.00037 0.00094 0.00062

Li1 moved by -0.00212 -0.00145 0.01478; energy -32249.290655
Li1 0.00690 0.01375 -0.07850
Li2 0.00003 -0.00058 0.00144
Li3 0.00088 0.00060 0.00178
Li4 0.00064 -0.00123 -0.00117
Li5 0.00040 -0.00059 0.00162
Li6 -0.00093 0.00141 0.00350
Li7 0.00106 0.00214 0.02524
Li8 0.00005 0.00011 -0.00096
Li9 0.00052 0.00013 0.00004
Li10 -0.00229 0.00505 -0.00034
Li11 -0.00052 -0.00178 0.00206
Li12 -0.00250 0.00204 -0.00634
Li13 -0.00066 0.00017 -0.00024
Li14 0.00145 0.00428 -0.00122
Li15 0.00118 -0.00160 0.00223
Li16 -0.00034 -0.00019 -0.00064
N1 -0.00057 -0.00091 0.00217
N2 -0.00194 0.00088 -0.00448
N3 -0.00047 0.00153 -0.00006
N4 -0.00003 0.00942 0.00259
N5 0.00031 0.00032 0.00069
N6 0.00045 -0.03234 0.01566
N7 0.00000 -0.00167 0.00335
N8 0.00157 -0.00848 0.00143
O1 0.00012 0.00098 -0.00234
O2 0.00051 0.00259 -0.00304
O3 -0.00024 -0.00382 0.00066
O4 -0.00707 -0.00174 0.01876
O5 0.00024 0.00012 0.00403
O6 -0.00034 -0.00072 -0.00070
O7 -0.00097 0.00984 0.00017
O8 0.00017 -0.00012 -0.00148
O9 0.00035 0.00025 -0.00078
O10 -0.00046 0.00375 -0.00239
O11 0.00111 -0.00319 0.00329
O12 -0.00081 0.00180 0.00318
O13 0.00176 0.00192 0.00379
O14 -0.00025 -0.00096 -0.00089
O15 -0.00124 -0.00130 -0.00137
O16 0.00020 0.00070 -0.00095
O17 0.00056 0.00023 -0.00035
O18 -0.00064 -0.00507 -0.00348
O19 0.00024 0.00298 -0.00189
O20 0.00020 0.00201 0.00303
O21 0.00005 0.00088 0.00186
O22 0.00046 0.00025 -0.00020
O23 0.00011 0.00066 -0.00005
O24 -0.00058 0.00017 -0.00150
O25 0.00015 0.00140 -0.00247
O26 0.00101 -0.00266 -0.00148
O27 -0.00108 0.00893 -0.00682
O28 0.00631 -0.00212 0.02027
O29 -0.00118 0.00448 0.00409
O30 0.00021 0.00071 -0.00002
O31 -0.00337 0.00362 -0.00019
O32 0.00065 -0.00067 -0.00247
Mg1 0.00371 -0.00844 -0.00196
Mg2 -0.00008 -0.00151 -0.00090
Mg3 -0.00419 -0.00979 -0.00069
Mg4 -0.00077 0.00141 0.00542

Li1 moved by 0.00212 0.00145 -0.01478; energy -32249.290674
Li1 -0.00566 -0.01315 0.07667
Li2 0.00058 -0.00029 -0.00149
Li3 -0.00044 -0.00024 -0.00208
Li4 0.00007 0.00147 0.00379
Li5 -0.00003 -0.00050 -0.00100
Li6 0.00051 -0.00146 -0.00389
Li7 -0.00069 -0.00147 -0.02463
Li8 0.00011 0.00154 0.00190
Li9 -0.00023 -0.00011 -0.00259
Li10 0.00206 -0.00483 0.00042
Li11 0.00118 0.00128 -0.00149
Li12 0.00237 -0.00021 0.00716
Li13 -0.00001 -0.00028 -0.00312
Li14 -0.00239 -0.00383 0.00114
Li15 -0.00054 0.00106 -0.00192
Li16 -0.00022 -0.00040 0.00028
N1 0.00241 -0.00008 -0.00799
N2 0.00114 0.00012 0.00220
N3 -0.00319 0.00238 -0.00704
N4 -0.00066 -0.00591 -0.00252
N5 -0.00163 0.00085 -0.00522
N6 -0.00335 0.03017 -0.00960
N7 0.00244 -0.00088 -0.00566
N8 -0.00379 0.00484 0.00552
O1 0.00000 -0.00199 0.00421
O2 -0.00054 -0.00263 0.00202
O3 -0.00052 0.00134 -0.00004
O4 0.00633 0.00091 -0.01742
O5 0.00075 0.00125 -0.00298
O6 0.00015 -0.00004 0.00109
O7 0.00136 -0.01013 -0.00137
O8 -0.00170 0.00111 0.00450
O9 0.00097 -0.00252 0.00375
O10 0.00032 -0.00417 0.00289
O11 -0.00088 0.00051 -0.00053
O12 -0.00077 0.00020 -0.00280
O13 0.00049 0.00140 -0.00137
O14 0.00010 -0.00026 0.00114
O15 -0.00051 0.00025 -0.00049
O16 0.00127 0.00110 0.00306
O17 0.00131 -0.00191 0.00340
O18 -0.00024 0.00407 0.00349
O19 0.00145 0.00077 -0.00148
O20 -0.00011 -0.00004 -0.00332
O21 0.00017 -0.00178 -0.00404
O22 0.00014 0.00079 0.00249
O23 -0.00105 -0.00300 -0.00156
O24 0.00089 0.00054 0.00193
O25 -0.00117 -0.00128 0.00336
O26 0.00021 0.00224 0.00254
O27 0.00183 -0.00650 0.00466
O28 -0.00530 0.00156 -0.02015
O29 0.00152 -0.00416 -0.00564
O30 -0.00037 0.00116 0.00248
O31 0.00322 -0.00429 -0.00042
O32 -0.00076 0.00049 0.00295
Mg1 -0.00337 0.00649 -0.00029
Mg2 -0.00014 -0.00173 0.00145
Mg3 0.00338 0.00935 -0.00069
Mg4 0.00156 0.00099 -0.00573

Li2 moved by 0.01500 0.00000 -0.00001; energy -32249.290888
Li1 0.00049 0.00078 -0.00058
Li2 -0.04917 0.01011 0.00148
Li3 0.00065 -0.00010 -0.00106
Li4 0.00032 -0.00023 0.00099
Li5 0.01531 -0.00086 0.00055
Li6 -0.00058 0.00066 0.00074
Li7 0.00063 0.00363 -0.00194
Li8 0.00013 0.00111 0.00066
Li9 0.00078 0.00040 -0.00110
Li10 -0.00038 -0.00001 0.00004
Li11 0.00109 -0.00027 0.00039
Li12 -0.00006 0.00063 0.00069
Li13 -0.00098 -0.00063 -0.00168
Li14 -0.00019 0.00013 -0.00001
Li15 -0.00044 -0.00048 -0.00004
Li16 0.00029 0.00284 0.00185
N1 0.00350 -0.00494 -0.00455
N2 -0.00018 0.00086 -0.00075
N3 -0.00781 -0.01307 -0.00348
N4 -0.00058 0.00149 -0.00046
N5 0.00256 0.01073 -0.00103
N6 -0.00144 -0.00134 0.00301
N7 0.00080 0.00043 -0.00054
N8 -0.00097 -0.00187 0.00322
O1 0.00074 -0.00018 0.00154
O2 0.01054 -0.00010 -0.00038
O3 -0.00001 -0.00142 0.00069
O4 0.00339 -0.00002 -0.00015
O5 0.00058 0.00092 0.00125
O6 -0.00492 -0.00567 0.00162
O7 0.00001 -0.00015 -0.00028
O8 0.00289 0.00186 0.00240
O9 -0.00024 0.00393 0.00007
O10 0.01775 -0.00100 -0.00560
O11 -0.00026 -0.00124 0.00104
O12 0.00232 0.00131 0.00043
O13 0.00105 0.00134 0.00054
O14 0.00695 0.00384 0.00144
O15 -0.00071 -0.00037 -0.00079
O16 0.00748 0.00378 0.00304
O17 0.00160 -0.00429 0.00302
O18 -0.00061 0.00003 0.00041
O19 0.00077 0.00178 -0.00149
O20 -0.00291 0.00159 0.00035
O21 0.00004 -0.00043 -0.00091
O22 -0.00138 0.00134 0.00039
O23 -0.00065 -0.00133 -0.00090
O24 -0.00277 -0.00123 -0.00192
O25 -0.00096 -0.00019 0.00046
O26 0.00065 -0.00008 0.00001
O27 0.00043 0.00132 -0.00111
O28 -0.00281 0.00003 -0.00050
O29 0.00015 0.00016 -0.00075
O30 0.00041 0.00059 0.00147
O31 -0.00016 -0.00025 -0.00020
O32 -0.00198 -0.00072 -0.00022
Mg1 0.00829 -0.00061 -0.00122
Mg2 0.00124 -0.00880 -0.00367
Mg3 -0.01260 0.00014 0.00010
Mg4 0.00199 -0.00580 0.00346

Li2 moved by -0.01500 0.00000 0.00001; energy -32249.290881
Li1 0.00050 0.00011 -0.00009
Li2 0.04939 -0.01076 0.00073
Li3 -0.00018 0.00047 0.00077
Li4 0.00039 0.00045 0.00165
Li5 -0.01494 -0.00023 0.00001
Li6 0.00014 -0.00069 -0.00113
Li7 -0.00031 -0.00303 0.00183
Li8 0.00003 0.00054 0.00028
Li9 -0.00050 -0.00038 -0.00146
Li10 0.00017 0.00021 0.00007
Li11 -0.00044 -0.00024 0.00018
Li12 -0.00009 0.00121 0.00011
Li13 0.00033 0.00052 -0.00167
Li14 -0.00076 0.00033 -0.00003
Li15 0.00110 -0.00007 0.00033
Li16 -0.00083 -0.00345 -0.00222
N1 -0.00160 0.00390 -0.00138
N2 -0.00063 0.00015 -0.00155
N3 0.00407 0.01712 -0.00380
N4 -0.00015 0.00214 0.00034
N5 -0.00392 -0.00973 -0.00346
N6 -0.00141 -0.00129 0.00305
N7 0.00162 -0.00293 -0.00168
N8 -0.00124 -0.00181 0.00371
O1 -0.00063 -0.00084 0.00038
O2 -0.01191 0.00020 -0.00168
O3 -0.00076 -0.00114 0.00000
O4 -0.00285 -0.00067 0.00049
O5 0.00040 0.00037 -0.00013
O6 0.00480 0.00501 -0.00128
O7 0.00001 -0.00019 -0.00024
O8 -0.00443 -0.00103 0.00058
O9 0.00154 -0.00624 0.00298
O10 -0.01629 0.00036 0.00481
O11 0.00051 -0.00145 0.00175
O12 -0.00390 0.00070 -0.00008
O13 0.00120 0.00198 0.00189
O14 -0.00690 -0.00517 -0.00096
O15 -0.00099 -0.00062 -0.00102
O16 -0.00597 -0.00203 -0.00090
O17 0.00025 0.00268 -0.00001
O18 -0.00026 -0.00096 -0.00037
O19 0.00092 0.00198 -0.00187
O20 0.00301 0.00037 -0.00065
O21 0.00018 -0.00046 -0.00125
O22 0.00194 -0.00025 0.00193
O23 -0.00029 -0.00100 -0.00071
O24 0.00310 0.00197 0.00236
O25 -0.00006 0.00032 0.00040
O26 0.00055 -0.00036 0.00104
O27 0.00029 0.00113 -0.00101
O28 0.00318 -0.00052 0.00019
O29 0.00013 0.00009 -0.00068
O30 -0.00055 0.00124 0.00098
O31 -0.00002 -0.00039 -0.00040
O32 0.00188 0.00049 0.00065
Mg1 -0.00800 -0.00134 -0.00101
Mg2 -0.00150 0.00554 0.00421
Mg3 0.01187 -0.00052 -0.00117
Mg4 -0.00115 0.00825 -0.00381

Li2 moved by -0.00001 0.01500 0.00000; energy -32249.290815
Li1 0.00090 0.00022 -0.00045
Li2 0.01082 -0.05845 0.00147
Li3 -0.00075 -0.00192 0.00046
Li4 -0.00005 0.00044 0.00158
Li5 -0.00012 -0.00362 0.00058
Li6 0.00071 -0.00292 -0.00018
Li7 0.00299 0.00228 -0.00329
Li8 0.00045 0.00111 0.00068
Li9 -0.00024 0.00159 -0.00161
Li10 0.00007 0.00115 0.00012
Li11 -0.00042 0.00165 -0.00023
Li12 -0.00050 0.00071 0.00023
Li13 0.00025 0.00548 -0.00220
Li14 -0.00066 0.00036 0.00006
Li15 0.00098 0.00236 0.00049
Li16 0.00240 0.00151 0.00280
N1 -0.00847 0.01026 0.01937
N2 -0.00065 0.00027 -0.00210
N3 -0.01317 0.00787 -0.03525
N4 -0.00071 0.00138 -0.00095
N5 0.00030 0.00291 -0.00568
N6 -0.00180 -0.00117 0.00399
N7 0.00105 0.00038 0.00205
N8 -0.00157 -0.00133 0.00438
O1 0.00153 0.00203 -0.00669
O2 0.00096 0.01249 0.00051
O3 -0.00069 -0.00101 0.00074
O4 0.00027 -0.00061 0.00315
O5 0.00072 0.00090 0.00093
O6 -0.00182 -0.00057 0.00159
O7 0.00004 -0.00045 -0.00059
O8 0.00112 0.02014 -0.00209
O9 0.00256 -0.00490 0.00987
O10 0.00031 0.01274 -0.00042
O11 0.00036 -0.00135 0.00203
O12 -0.00088 0.00031 -0.00269
O13 0.00125 0.00196 0.00182
O14 0.00041 0.00539 0.00316
O15 -0.00067 -0.00004 -0.00071
O16 0.00566 -0.00204 0.01249
O17 0.00130 -0.00195 0.00250
O18 -0.00024 -0.00391 -0.00024
O19 0.00102 0.00169 -0.00216
O20 0.00029 0.00118 0.00003
O21 0.00034 -0.00075 -0.00164
O22 0.00465 -0.00954 -0.00434
O23 -0.00026 -0.00091 -0.00043
O24 0.00099 0.00031 0.00132
O25 -0.00042 0.00034 0.00002
O26 0.00089 -0.00353 0.00132
O27 0.00012 0.00103 -0.00160
O28 0.00043 0.00054 -0.00035
O29 0.00039 -0.00009 -0.00113
O30 -0.00013 0.00002 0.00059
O31 0.00034 -0.00068 -0.00063
O32 0.00079 -0.00090 -0.00156
Mg1 -0.00055 -0.00081 -0.00116
Mg2 -0.00696 0.00353 0.00803
Mg3 0.00023 -0.00867 -0.00084
Mg4 -0.00612 0.00532 -0.00707

Li2 moved by 0.00001 -0.01500 0.00000; energy -32249.290839
Li1 0.00010 0.00067 -0.00022
Li2 -0.01011 0.05544 -0.00274
Li3 0.00119 0.00228 -0.00077
Li4 0.00077 -0.00021 0.00107
Li5 0.00049 0.00253 0.00002
Li6 -0.00113 0.00287 -0.00020
Li7 -0.00261 -0.00169 0.00315
Li8 -0.00030 0.00055 0.00027
Li9 0.00052 -0.00157 -0.00095
Li10 -0.00028 -0.00096 -0.00002
Li11 0.00108 -0.00215 0.00080
Li12 0.00035 0.00112 0.00057
Li13 -0.00090 -0.00558 -0.00117
Li14 -0.00028 0.00009 -0.00011
Li15 -0.00034 -0.00290 -0.00018
Li16 -0.00301 -0.00210 -0.00320
N1 0.01028 -0.01108 -0.02514
N2 -0.00016 0.00074 -0.00020
N3 0.00968 -0.00379 0.02849
N4 -0.00001 0.00226 0.00083
N5 -0.00163 -0.00167 0.00117
N6 -0.00106 -0.00147 0.00208
N7 0.00141 -0.00295 -0.00437
N8 -0.00064 -0.00235 0.00255
O1 -0.00137 -0.00301 0.00848
O2 -0.00095 -0.01248 -0.00148
O3 -0.00007 -0.00155 -0.00006
O4 0.00028 -0.00005 -0.00277
O5 0.00026 0.00039 0.00019
O6 0.00161 -0.00023 -0.00119
O7 -0.00003 0.00011 0.00007
O8 -0.00279 -0.01712 0.00591
O9 -0.00128 0.00258 -0.00690
O10 -0.00051 -0.01322 0.00103
O11 -0.00012 -0.00134 0.00076
O12 -0.00071 0.00165 0.00308
O13 0.00100 0.00136 0.00060
O14 -0.00058 -0.00669 -0.00292
O15 -0.00103 -0.00096 -0.00111
O16 -0.00420 0.00305 -0.01032
O17 0.00058 0.00023 0.00058
O18 -0.00065 0.00298 0.00030
O19 0.00067 0.00206 -0.00120
O20 -0.00019 0.00075 -0.00036
O21 -0.00012 -0.00013 -0.00052
O22 -0.00406 0.01057 0.00663
O23 -0.00068 -0.00141 -0.00118
O24 -0.00068 0.00037 -0.00090
O25 -0.00060 -0.00021 0.00087
O26 0.00034 0.00309 -0.00026
O27 0.00060 0.00143 -0.00052
O28 -0.00006 -0.00100 0.00002
O29 -0.00011 0.00033 -0.00031
O30 -0.00003 0.00186 0.00188
O31 -0.00052 0.00004 0.00003
O32 -0.00089 0.00073 0.00205
Mg1 0.00084 -0.00114 -0.00097
Mg2 0.00686 -0.00678 -0.00758
Mg3 -0.00096 0.00829 -0.00021
Mg4 0.00681 -0.00292 0.00666

Li2 moved by -0.00212 -0.00145 0.01478; energy -32249.290617
Li1 0.00013 0.00011 0.00110
Li2 0.00582 0.00597 -0.08449
Li3 -0.00060 0.00045 0.00220
Li4 0.00005 0.00047 0.00271
Li5 -0.00169 0.00012 -0.00690
Li6 0.00069 0.00094 0.00357
Li7 -0.00136 -0.00427 0.00002
Li8 0.00035 0.00111 0.00174
Li9 0.00000 -0.00061 -0.00274
Li10 -0.00010 -0.00002 -0.00065
Li11 0.00099 -0.00155 0.00209
Li12 0.00033 0.00072 0.00174
Li13 -0.00044 -0.00101 -0.00411
Li14 -0.00042 0.00022 -0.00053
Li15 -0.00035 -0.00134 0.00230
Li16 0.00051 0.00273 -0.00147
N1 -0.00002 0.01001 -0.00120
N2 0.00072 0.00034 0.00369
N3 -0.00370 -0.02665 0.00569
N4 0.00113 0.00143 0.00545
N5 -0.00406 -0.00908 -0.00510
N6 -0.00262 -0.00176 0.00640
N7 0.00271 -0.00095 -0.00439
N8 -0.00227 -0.00230 0.00660
O1 -0.00028 -0.00378 0.00110
O2 -0.00361 -0.00031 0.01167
O3 -0.00055 0.00043 -0.00321
O4 -0.00013 0.00399 -0.00388
O5 -0.00031 -0.00002 -0.00277
O6 0.00455 0.00528 0.00013
O7 0.00014 -0.00041 -0.00128
O8 -0.00109 -0.00083 0.00559
O9 0.00266 0.00515 -0.00338
O10 -0.00549 -0.00205 0.01845
O11 -0.00041 0.00006 -0.00171
O12 -0.00126 -0.00318 -0.00334
O13 0.00031 0.00106 -0.00173
O14 0.00352 0.00671 0.00904
O15 -0.00098 -0.00080 -0.00234
O16 0.00055 0.00570 0.00646
O17 0.00129 0.00113 0.00110
O18 -0.00076 -0.00008 0.00330
O19 0.00131 0.00305 -0.00365
O20 0.00058 -0.00208 -0.00256
O21 0.00061 -0.00067 -0.00289
O22 0.00095 -0.00064 0.00124
O23 -0.00077 -0.00156 -0.00209
O24 0.00141 0.00209 0.00410
O25 -0.00145 -0.00150 0.00190
O26 0.00067 0.00055 0.00368
O27 0.00057 0.00243 -0.00322
O28 0.00041 0.00269 -0.00242
O29 0.00097 -0.00008 -0.00258
O30 -0.00064 0.00223 0.00184
O31 0.00015 -0.00056 -0.00130
O32 -0.00027 0.00045 0.00283
Mg1 -0.00095 -0.00107 0.00468
Mg2 -0.00246 0.00744 -0.00125
Mg3 0.00155 0.00031 0.03629
Mg4 0.00343 -0.00624 -0.00146

Li2 moved by 0.00212 0.00145 -0.01478; energy -32249.290609
Li1 0.00087 0.00079 -0.00177
Li2 -0.00673 -0.00624 0.08604
Li3 0.00104 -0.00007 -0.00249
Li4 0.00067 -0.00024 -0.00007
Li5 0.00206 -0.00120 0.00751
Li6 -0.00111 -0.00096 -0.00394
Li7 0.00172 0.00488 -0.00011
Li8 -0.00020 0.00054 -0.00080
Li9 0.00029 0.00062 0.00019
Li10 -0.00011 0.00022 0.00076
Li11 -0.00034 0.00104 -0.00153
Li12 -0.00049 0.00112 -0.00094
Li13 -0.00022 0.00090 0.00076
Li14 -0.00053 0.00024 0.00049
Li15 0.00099 0.00079 -0.00201
Li16 -0.00106 -0.00331 0.00114
N1 0.00192 -0.01085 -0.00489
N2 -0.00153 0.00067 -0.00601
N3 0.00006 0.03029 -0.01285
N4 -0.00186 0.00219 -0.00558
N5 0.00270 0.01013 0.00054
N6 -0.00023 -0.00087 -0.00035
N7 -0.00026 -0.00161 0.00203
N8 0.00006 -0.00138 0.00031
O1 0.00040 0.00266 0.00085
O2 0.00319 0.00033 -0.01318
O3 -0.00021 -0.00299 0.00390
O4 0.00070 -0.00473 0.00427
O5 0.00129 0.00132 0.00390
O6 -0.00467 -0.00596 0.00027
O7 -0.00012 0.00007 0.00077
O8 -0.00044 0.00172 -0.00250
O9 -0.00132 -0.00745 0.00642
O10 0.00665 0.00144 -0.01907
O11 0.00065 -0.00276 0.00450
O12 -0.00032 0.00522 0.00372
O13 0.00194 0.00226 0.00417
O14 -0.00315 -0.00818 -0.00789
O15 -0.00072 -0.00018 0.00053
O16 0.00097 -0.00400 -0.00425
O17 0.00058 -0.00279 0.00195
O18 -0.00012 -0.00085 -0.00328
O19 0.00038 0.00069 0.00029
O20 -0.00049 0.00403 0.00224
O21 -0.00039 -0.00022 0.00074
O22 -0.00040 0.00173 0.00111
O23 -0.00016 -0.00076 0.00049
O24 -0.00108 -0.00136 -0.00363
O25 0.00043 0.00161 -0.00100
O26 0.00054 -0.00099 -0.00265
O27 0.00015 0.00003 0.00111
O28 -0.00005 -0.00317 0.00209
O29 -0.00069 0.00032 0.00116
O30 0.00048 -0.00036 0.00063
O31 -0.00033 -0.00008 0.00071
O32 0.00016 -0.00063 -0.00233
Mg1 0.00127 -0.00089 -0.00686
Mg2 0.00227 -0.01070 0.00186
Mg3 -0.00238 -0.00074 -0.03866
Mg4 -0.00267 0.00865 0.00120

Li3 moved by 0.01500 0.00000 -0.00001; energy -32249.290888
Li1 0.00096 0.00138 0.00049
Li2 0.00072 -0.00141 -0.00090
Li3 -0.04894 0.00175 -0.00113
Li4 0.00092 -0.00063 0.00214
Li5 -0.00018 0.00041 0.00131
Li6 0.01414 0.00000 -0.00020
Li7 0.00094 0.00036 0.00009
Li8 -0.00042 0.00141 -0.00040
Li9 -0.00044 -0.00067 -0.00043
Li10 -0.00004 0.00019 -0.00003
Li11 0.00094 -0.00031 0.00023
Li12 -0.00051 0.00005 -0.00054
Li13 0.00026 0.00070 -0.00246
Li14 -0.00054 0.00014 -0.00001
Li15 -0.00028 -0.00027 0.00017
Li16 -0.00041 -0.00023 -0.00019
N1 0.00080 0.01008 -0.01812
N2 -0.00381 0.01081 -0.01654
N3 -0.00192 0.00137 -0.00425
N4 -0.00065 -0.00837 0.01552
N5 0.00073 0.00279 -0.00037
N6 -0.00149 -0.00070 0.00377
N7 -0.00236 -0.01248 0.01444
N8 0.00038 -0.00418 0.00150
O1 0.00853 0.00055 0.00254
O2 0.00082 0.00019 -0.00006
O3 0.00811 -0.00261 -0.00141
O4 0.00095 -0.00054 0.00017
O5 -0.00141 0.00071 -0.00766
O6 0.00221 -0.00167 -0.00090
O7 -0.00154 -0.00069 -0.00056
O8 -0.00275 0.00022 0.00953
O9 -0.00029 -0.00120 0.00157
O10 -0.00066 -0.00030 -0.00014
O11 0.00810 -0.00101 0.00634
O12 -0.00025 0.00113 -0.00021
O13 0.00363 0.00152 0.00837
O14 -0.00164 -0.00007 0.00040
O15 0.00115 0.00679 -0.00377
O16 0.00101 0.00048 0.00105
O17 0.00209 -0.00104 0.00174
O18 -0.00106 -0.00039 -0.00031
O19 0.00198 0.00215 -0.00191
O20 -0.00054 0.00099 0.00019
O21 -0.00082 -0.00127 -0.00102
O22 0.00245 -0.00673 0.00388
O23 -0.00098 -0.00881 0.00201
O24 -0.00075 0.00126 0.00019
O25 0.00921 -0.00116 -0.00358
O26 0.00139 -0.00033 0.00086
O27 -0.00057 0.00130 -0.00114
O28 -0.00038 -0.00013 -0.00014
O29 0.00040 0.00052 -0.00070
O30 -0.00082 0.00893 -0.00150
O31 0.00206 0.00082 0.00064
O32 0.00301 0.00011 -0.00684
Mg1 0.00136 -0.00082 -0.00123
Mg2 0.00017 -0.00177 0.00043
Mg3 -0.00164 -0.00038 -0.00045
Mg4 -0.00132 0.00110 -0.00049

Li3 moved by -0.01500 0.00000 0.00001; energy -32249.290882
Li1 0.00003 -0.00048 -0.00116
Li2 -0.00011 0.00054 0.00084
Li3 0.04933 -0.00148 0.00090
Li4 -0.00020 0.00085 0.00050
Li5 0.00056 -0.00151 -0.00068
Li6 -0.01457 -0.00003 -0.00018
Li7 -0.00061 0.00022 -0.00019
Li8 0.00059 0.00023 0.00134
Li9 0.00073 0.00070 -0.00212
Li10 -0.00017 0.00000 0.00013
Li11 -0.00026 -0.00020 0.00033
Li12 0.00038 0.00180 0.00133
Li13 -0.00092 -0.00081 -0.00092
Li14 -0.00040 0.00032 -0.00003
Li15 0.00089 -0.00028 0.00013
Li16 -0.00014 -0.00036 -0.00016
N1 0.00110 -0.01109 0.01231
N2 0.00296 -0.00978 0.01422
N3 -0.00177 0.00246 -0.00288
N4 -0.00001 0.01201 -0.01568
N5 -0.00197 -0.00149 -0.00413
N6 -0.00139 -0.00185 0.00232
N7 0.00477 0.00990 -0.01673
N8 -0.00251 0.00036 0.00539
O1 -0.00777 -0.00096 -0.00113
O2 -0.00086 -0.00020 -0.00098
O3 -0.00824 -0.00054 0.00257
O4 -0.00040 -0.00016 0.00019
O5 0.00237 0.00060 0.00877
O6 -0.00240 0.00097 0.00142
O7 0.00156 0.00030 0.00002
O8 0.00119 0.00075 -0.00650
O9 0.00161 -0.00106 0.00141
O10 0.00053 -0.00017 0.00066
O11 -0.00846 -0.00216 -0.00312
O12 -0.00133 0.00087 0.00057
O13 -0.00139 0.00180 -0.00597
O14 0.00150 -0.00109 -0.00012
O15 -0.00286 -0.00775 0.00194
O16 0.00049 0.00133 0.00110
O17 -0.00022 -0.00070 0.00133
O18 0.00018 -0.00054 0.00034
O19 -0.00030 0.00166 -0.00147
O20 0.00062 0.00098 -0.00049
O21 0.00098 0.00043 -0.00109
O22 -0.00186 0.00773 -0.00157
O23 0.00007 0.00649 -0.00363
O24 0.00101 -0.00060 0.00020
O25 -0.01093 0.00185 0.00397
O26 -0.00017 -0.00011 0.00019
O27 0.00129 0.00113 -0.00097
O28 0.00075 -0.00037 -0.00018
O29 -0.00010 -0.00029 -0.00076
O30 0.00069 -0.00707 0.00398
O31 -0.00224 -0.00152 -0.00139
O32 -0.00313 -0.00031 0.00737
Mg1 -0.00107 -0.00112 -0.00095
Mg2 -0.00039 -0.00147 0.00014
Mg3 0.00089 0.00000 -0.00089
Mg4 0.00213 0.00131 0.00018

Li3 moved by -0.00001 0.01500 0.00000; energy -32249.290943
Li1 0.00077 -0.00146 -0.00006
Li2 0.00002 -0.00253 -0.00001
Li3 0.00191 -0.04167 0.00089
Li4 0.00039 0.00197 0.00044
Li5 0.00083 -0.00346 0.00112
Li6 -0.00025 -0.00595 0.00144
Li7 0.00021 0.00025 -0.00146
Li8 -0.00018 0.00329 -0.00010
Li9 0.00032 0.00250 -0.00212
Li10 0.00017 0.00021 0.00060
Li11 0.00030 0.00435 0.00100
Li12 -0.00076 -0.00187 0.00150
Li13 -0.00028 0.00175 -0.00281
Li14 -0.00070 0.00034 0.00037
Li15 0.00034 0.00489 0.00087
Li16 -0.00053 0.00007 0.00028
N1 0.00255 0.01013 -0.01654
N2 -0.00126 0.01229 -0.01547
N3 -0.00159 0.00309 -0.00174
N4 -0.00165 0.01193 -0.01399
N5 0.00561 0.01708 0.00717
N6 -0.00167 -0.00037 0.00501
N7 0.00168 0.01129 -0.01558
N8 -0.00755 0.01445 0.01348
O1 0.00298 -0.00180 0.00277
O2 0.00034 0.00169 0.00026
O3 -0.00334 -0.00258 0.00244
O4 -0.00008 0.00146 0.00075
O5 0.00091 0.00104 0.00758
O6 -0.00147 -0.00108 0.00302
O7 0.00074 -0.00034 -0.00090
O8 -0.00121 0.00075 0.00854
O9 0.00063 -0.00152 0.00014
O10 -0.00029 0.00109 0.00082
O11 0.00241 -0.00186 0.00619
O12 -0.00095 -0.00065 0.00122
O13 0.00284 0.00205 0.00658
O14 -0.00078 -0.00085 -0.00048
O15 -0.00092 -0.00462 0.00038
O16 0.00085 0.00039 0.00051
O17 0.00053 -0.00556 0.00099
O18 -0.00062 -0.00211 0.00092
O19 0.00125 -0.00285 -0.00235
O20 0.00009 -0.00048 0.00087
O21 0.00394 -0.00455 -0.00655
O22 0.00031 -0.00367 0.00233
O23 -0.00034 -0.00638 0.00032
O24 -0.00371 -0.00384 -0.00510
O25 -0.00403 0.00046 0.00441
O26 0.00088 -0.00188 0.00153
O27 0.00038 0.00090 -0.00250
O28 0.00028 0.00139 0.00086
O29 0.00002 -0.00040 -0.00139
O30 -0.00003 -0.00448 0.00220
O31 0.00121 -0.00054 0.00322
O32 -0.00196 0.00035 0.00551
Mg1 0.00012 -0.00127 -0.00369
Mg2 0.00035 -0.00119 0.00091
Mg3 -0.00023 -0.00046 -0.00343
Mg4 0.00023 0.00088 -0.00315

Li3 moved by 0.00001 -0.01500 0.00000; energy -32249.290937
Li1 0.00022 0.00235 -0.00062
Li2 0.00059 0.00167 -0.00004
Li3 -0.00139 0.04202 -0.00119
Li4 0.00033 -0.00174 0.00220
Li5 -0.00047 0.00237 -0.00050
Li6 -0.00017 0.00592 -0.00182
Li7 0.00013 0.00033 0.00136
Li8 0.00034 -0.00164 0.00104
Li9 -0.00004 -0.00248 -0.00044
Li10 -0.00037 -0.00001 -0.00049
Li11 0.00034 -0.00485 -0.00044
Li12 0.00062 0.00371 -0.00071
Li13 -0.00037 -0.00186 -0.00056
Li14 -0.00025 0.00011 -0.00040
Li15 0.00033 -0.00543 -0.00057
Li16 -0.00003 -0.00065 -0.00064
N1 -0.00061 -0.01115 0.01070
N2 0.00037 -0.01130 0.01320
N3 -0.00207 0.00084 -0.00539
N4 0.00102 -0.00829 0.01389
N5 -0.00696 -0.01586 -0.01204
N6 -0.00118 -0.00229 0.00108
N7 0.00068 -0.01384 0.01322
N8 0.00531 -0.01819 -0.00623
O1 -0.00259 0.00096 -0.00111
O2 -0.00038 -0.00171 -0.00129
O3 0.00284 -0.00014 -0.00154
O4 0.00062 -0.00214 -0.00040
O5 0.00007 0.00025 -0.00646
O6 0.00128 0.00002 -0.00297
O7 -0.00072 0.00002 0.00039
O8 -0.00033 0.00025 -0.00552
O9 0.00069 -0.00077 0.00286
O10 0.00016 -0.00156 -0.00030
O11 -0.00241 -0.00096 -0.00320
O12 -0.00063 0.00265 -0.00086
O13 -0.00061 0.00127 -0.00414
O14 0.00063 -0.00038 0.00073
O15 -0.00082 0.00358 -0.00218
O16 0.00062 0.00140 0.00161
O17 0.00135 0.00385 0.00219
O18 -0.00025 0.00118 -0.00088
O19 0.00045 0.00663 -0.00112
O20 0.00000 0.00245 -0.00117
O21 -0.00374 0.00371 0.00437
O22 0.00025 0.00476 -0.00005
O23 -0.00058 0.00400 -0.00191
O24 0.00401 0.00450 0.00555
O25 0.00273 -0.00020 -0.00374
O26 0.00033 0.00145 -0.00049
O27 0.00034 0.00157 0.00037
O28 0.00009 -0.00189 -0.00118
O29 0.00026 0.00064 -0.00004
O30 -0.00010 0.00640 0.00025
O31 -0.00139 0.00020 -0.00347
O32 0.00185 -0.00053 -0.00503
Mg1 0.00017 -0.00068 0.00151
Mg2 -0.00057 -0.00204 -0.00034
Mg3 -0.00052 0.00008 0.00208
Mg4 0.00057 0.00153 0.00285

Li3 moved by -0.00212 -0.00145 0.01478; energy -32249.290864
Li1 0.00121 0.00104 0.00161
Li2 -0.00062 0.00051 0.00237
Li3 0.00600 0.00496 -0.05123
Li4 0.00043 -0.00034 0.00291
Li5 0.00110 -0.00041 0.00399
Li6 -0.00218 0.00217 -0.00686
Li7 0.00018 0.00045 0.00229
Li8 -0.00006 0.00100 0.00269
Li9 0.00039 0.00022 0.00071
Li10 0.00012 0.00016 0.00223
Li11 0.00022 0.00024 -0.00472
Li12 -0.00088 0.00119 0.00409
Li13 -0.00051 -0.00077 0.00016
Li14 -0.00063 0.00031 0.00196
Li15 0.00042 0.00013 -0.00499
Li16 -0.00056 -0.00040 0.00194
N1 -0.00091 -0.01162 0.01131
N2 -0.00163 -0.01169 0.01052
N3 -0.00187 0.00563 -0.00614
N4 0.00152 -0.00635 0.01023
N5 0.00528 0.02032 -0.00516
N6 -0.00121 0.00221 0.00005
N7 0.00405 -0.01105 0.00561
N8 -0.00734 0.01850 0.00143
O1 -0.00127 0.00050 -0.00051
O2 0.00010 -0.00016 -0.00527
O3 -0.00090 -0.00038 -0.00079
O4 0.00032 -0.00056 -0.00439
O5 0.00009 0.00047 -0.00221
O6 -0.00170 -0.00238 0.01381
O7 0.00067 -0.00231 0.00064
O8 0.00000 0.00032 -0.00355
O9 0.00056 -0.00211 0.00415
O10 -0.00042 -0.00052 -0.00351
O11 -0.00223 -0.00092 -0.00042
O12 -0.00123 0.00108 -0.00353
O13 0.00147 0.00244 -0.00259
O14 -0.00029 -0.00305 0.00088
O15 0.00028 0.00256 -0.00123
O16 0.00149 0.00047 0.00136
O17 0.00015 -0.00763 0.00830
O18 -0.00061 -0.00017 -0.00350
O19 0.00129 -0.00534 0.00530
O20 0.00037 0.00127 -0.00394
O21 0.00408 -0.00594 -0.00585
O22 -0.00141 0.00569 0.00016
O23 -0.00043 0.00443 -0.00158
O24 -0.00372 -0.00532 -0.00448
O25 -0.00016 0.00031 0.00073
O26 0.00082 -0.00027 -0.00354
O27 0.00069 0.00013 0.00178
O28 0.00036 -0.00062 -0.00405
O29 -0.00078 -0.00049 -0.00028
O30 -0.00014 0.00460 0.00145
O31 0.00070 -0.00097 0.01466
O32 -0.00122 0.00074 -0.00127
Mg1 0.00007 -0.00116 0.00353
Mg2 0.00038 -0.00191 0.00395
Mg3 -0.00041 -0.00037 0.00392
Mg4 0.00051 0.00122 0.00488

Li3 moved by 0.00212 0.00145 -0.01478; energy -32249.290870
Li1 -0.00021 -0.00015 -0.00229
Li2 0.00124 -0.00138 -0.00243
Li3 -0.00554 -0.00469 0.05084
Li4 0.00028 0.00057 -0.00028
Li5 -0.00076 -0.00068 -0.00340
Li6 0.00175 -0.00220 0.00648
Li7 0.00015 0.00014 -0.00238
Li8 0.00022 0.00066 -0.00175
Li9 -0.00011 -0.00020 -0.00325
Li10 -0.00033 0.00004 -0.00213
Li11 0.00043 -0.00075 0.00528
Li12 0.00073 0.00066 -0.00326
Li13 -0.00015 0.00066 -0.00352
Li14 -0.00032 0.00014 -0.00200
Li15 0.00023 -0.00067 0.00529
Li16 0.00000 -0.00019 -0.00229
N1 0.00287 0.01071 -0.01715
N2 0.00066 0.01258 -0.01288
N3 -0.00179 -0.00172 -0.00094
N4 -0.00216 0.00995 -0.01043
N5 -0.00660 -0.01914 0.00062
N6 -0.00164 -0.00485 0.00599
N7 -0.00175 0.00853 -0.00776
N8 0.00512 -0.02217 0.00551
O1 0.00169 -0.00124 0.00222
O2 -0.00014 0.00014 0.00424
O3 0.00018 -0.00225 0.00152
O4 0.00022 -0.00012 0.00473
O5 0.00089 0.00083 0.00341
O6 0.00148 0.00089 -0.01424
O7 -0.00065 0.00198 -0.00114
O8 -0.00155 0.00066 0.00652
O9 0.00077 -0.00016 -0.00117
O10 0.00029 0.00005 0.00403
O11 0.00220 -0.00200 0.00342
O12 -0.00036 0.00092 0.00389
O13 0.00082 0.00090 0.00507
O14 0.00013 0.00183 -0.00063
O15 -0.00199 -0.00359 -0.00056
O16 -0.00002 0.00133 0.00075
O17 0.00173 0.00600 -0.00528
O18 -0.00027 -0.00076 0.00353
O19 0.00041 0.00903 -0.00861
O20 -0.00028 0.00070 0.00364
O21 -0.00387 0.00505 0.00368
O22 0.00201 -0.00464 0.00212
O23 -0.00049 -0.00677 -0.00001
O24 0.00402 0.00604 0.00492
O25 -0.00090 -0.00013 0.00004
O26 0.00039 -0.00016 0.00459
O27 0.00003 0.00232 -0.00389
O28 0.00002 0.00013 0.00373
O29 0.00105 0.00073 -0.00114
O30 -0.00001 -0.00268 0.00099
O31 -0.00088 0.00110 -0.01438
O32 0.00118 -0.00096 0.00168
Mg1 0.00021 -0.00079 -0.00572
Mg2 -0.00061 -0.00133 -0.00339
Mg3 -0.00033 -0.00002 -0.00527
Mg4 0.00030 0.00119 -0.00518

Li4 moved by 0.01500 0.00000 -0.00001; energy -32249.290831
Li1 -0.00018 -0.00009 -0.00020
Li2 0.00027 -0.00084 -0.00039
Li3 0.00079 0.00021 0.00001
Li4 -0.05670 0.00621 -0.00157
Li5 0.00021 -0.00019 0.00059
Li6 -0.00077 -0.00025 -0.00045
Li7 -0.00011 0.00028 -0.00004
Li8 0.01488 0.00059 0.00077
Li9 0.00015 -0.00033 -0.00097
Li10 0.00086 0.00435 -0.00277
Li11 0.00093 -0.00042 -0.00047
Li12 0.00058 0.00130 0.00051
Li13 -0.00033 0.00035 -0.00209
Li14 0.00061 -0.00371 0.00269
Li15 -0.00029 0.00027 0.00091
Li16 0.00397 -0.00029 -0.00025
N1 0.00091 -0.00047 -0.00301
N2 0.00148 0.00826 0.00008
N3 -0.00214 0.00173 -0.00397
N4 -0.00465 -0.00936 -0.00183
N5 -0.00038 0.00078 -0.00194
N6 0.00184 -0.00723 0.00047
N7 0.00132 -0.00130 -0.00140
N8 -0.00161 0.00069 0.00449
O1 0.00016 -0.00044 0.00094
O2 -0.00232 0.00025 -0.00045
O3 -0.00177 0.00310 -0.00084
O4 0.00010 -0.00021 0.00056
O5 0.00581 0.00265 0.00286
O6 -0.00025 -0.00050 0.00011
O7 -0.00190 0.00100 -0.00118
O8 -0.00080 0.00053 0.00152
O9 0.00098 -0.00132 0.00183
O10 0.00368 -0.00026 0.00027
O11 0.00086 -0.00393 0.00257
O12 0.01838 0.00051 -0.00596
O13 -0.00119 0.00035 -0.00050
O14 0.00008 -0.00048 0.00026
O15 0.00663 0.00126 0.00354
O16 0.00089 0.00112 0.00164
O17 0.00061 -0.00070 0.00123
O18 0.00248 -0.00055 0.00003
O19 0.00039 0.00154 -0.00185
O20 0.01703 0.00136 0.00443
O21 -0.00167 -0.00130 -0.00189
O22 0.00035 0.00049 0.00115
O23 -0.00426 -0.00523 -0.00023
O24 0.00006 0.00015 -0.00027
O25 -0.00062 -0.00004 0.00063
O26 -0.00145 -0.00036 0.00062
O27 0.00094 0.00164 -0.00020
O28 0.00018 -0.00033 -0.00076
O29 0.00367 0.00131 0.00034
O30 -0.00015 0.00100 0.00133
O31 0.00060 -0.00100 -0.00008
O32 -0.00010 -0.00009 0.00041
Mg1 0.00150 0.00548 0.00266
Mg2 -0.01250 -0.00154 0.00054
Mg3 0.00106 -0.00717 -0.00430
Mg4 0.00090 0.00124 -0.00014

Li4 moved by -0.01500 0.00000 0.00001; energy -32249.290819
Li1 0.00117 0.00099 -0.00048
Li2 0.00034 -0.00003 0.00034
Li3 -0.00033 0.00015 -0.00032
Li4 0.05769 -0.00662 0.00158
Li5 0.00016 -0.00090 0.00002
Li6 0.00033 0.00023 0.00008
Li7 0.00044 0.00031 -0.00006
Li8 -0.01473 0.00107 0.00026
Li9 0.00012 0.00035 -0.00158
Li10 -0.00104 -0.00418 0.00290
Li11 -0.00029 -0.00010 0.00101
Li12 -0.00073 0.00054 0.00030
Li13 -0.00032 -0.00046 -0.00128
Li14 -0.00158 0.00413 -0.00270
Li15 0.00095 -0.00081 -0.00059
Li16 -0.00453 -0.00029 -0.00008
N1 0.00092 -0.00053 -0.00282
N2 -0.00227 -0.00707 -0.00241
N3 -0.00152 0.00218 -0.00314
N4 0.00392 0.01280 0.00183
N5 -0.00095 0.00039 -0.00260
N6 -0.00479 0.00461 0.00570
N7 0.00114 -0.00125 -0.00093
N8 -0.00055 -0.00444 0.00232
O1 -0.00004 -0.00057 0.00092
O2 0.00229 -0.00024 -0.00059
O3 0.00104 -0.00562 0.00148
O4 0.00044 -0.00048 -0.00022
O5 -0.00483 -0.00130 -0.00173
O6 0.00006 -0.00026 0.00029
O7 0.00196 -0.00139 0.00062
O8 -0.00074 0.00046 0.00150
O9 0.00035 -0.00096 0.00115
O10 -0.00381 -0.00022 0.00025
O11 -0.00061 0.00117 0.00027
O12 -0.02168 0.00175 0.00775
O13 0.00343 0.00294 0.00292
O14 -0.00022 -0.00074 0.00000
O15 -0.00842 -0.00212 -0.00550
O16 0.00058 0.00067 0.00048
O17 0.00125 -0.00098 0.00184
O18 -0.00336 -0.00038 0.00002
O19 0.00128 0.00221 -0.00148
O20 -0.01540 0.00080 -0.00350
O21 0.00188 0.00047 -0.00021
O22 0.00024 0.00055 0.00113
O23 0.00327 0.00280 -0.00133
O24 0.00026 0.00056 0.00071
O25 -0.00040 0.00016 0.00026
O26 0.00266 -0.00008 0.00042
O27 -0.00019 0.00083 -0.00197
O28 0.00021 -0.00016 0.00043
O29 -0.00341 -0.00091 -0.00172
O30 0.00000 0.00087 0.00114
O31 -0.00081 0.00040 -0.00050
O32 -0.00001 -0.00010 0.00008
Mg1 -0.00124 -0.00741 -0.00480
Mg2 0.01227 -0.00171 -0.00027
Mg3 -0.00177 0.00680 0.00298
Mg4 -0.00010 0.00116 -0.00016

Li4 moved by -0.00001 0.01500 0.00000; energy -32249.290799
Li1 0.00110 0.00593 -0.00107
Li2 -0.00004 -0.00011 0.00031
Li3 -0.00052 0.00204 -0.00054
Li4 0.00676 -0.06041 0.00120
Li5 0.00048 -0.00022 0.00062
Li6 0.00042 0.00255 0.00034
Li7 0.00024 0.00134 -0.00008
Li8 -0.00017 -0.00203 -0.00005
Li9 -0.00035 -0.00030 -0.00130
Li10 0.00386 0.00190 -0.00429
Li11 -0.00062 -0.00234 0.00099
Li12 -0.00053 0.00256 -0.00030
Li13 0.00010 -0.00036 -0.00169
Li14 -0.00413 0.00175 -0.00403
Li15 0.00123 -0.00327 0.00030
Li16 -0.00040 -0.00016 0.00010
N1 0.00051 -0.00033 -0.00169
N2 0.00023 0.00265 -0.00406
N3 -0.00218 0.00163 -0.00415
N4 -0.00712 0.01242 -0.02929
N5 -0.00081 0.00050 -0.00279
N6 -0.01344 0.00867 0.02492
N7 0.00079 -0.00076 0.00006
N8 -0.00100 -0.00010 0.00666
O1 -0.00017 -0.00061 0.00024
O2 0.00008 -0.00037 -0.00058
O3 0.00043 -0.00516 0.00784
O4 0.00040 -0.00351 0.00013
O5 0.00344 -0.00653 0.01052
O6 0.00011 -0.00025 0.00048
O7 0.00526 -0.01006 -0.00538
O8 -0.00054 0.00023 0.00091
O9 0.00035 -0.00084 0.00179
O10 -0.00023 -0.00092 -0.00214
O11 0.00047 -0.00240 0.00221
O12 -0.00108 0.01512 0.00005
O13 0.00184 0.00159 0.00224
O14 0.00011 -0.00023 0.00022
O15 -0.00284 0.00468 -0.00262
O16 0.00092 0.00107 0.00121
O17 0.00113 -0.00072 0.00191
O18 -0.00052 -0.00034 0.00331
O19 0.00076 0.00202 -0.00211
O20 0.00074 0.01453 0.00054
O21 0.00101 -0.00114 -0.00277
O22 0.00032 0.00021 0.00075
O23 -0.00185 -0.00166 0.00021
O24 0.00027 0.00051 0.00049
O25 -0.00033 -0.00004 -0.00022
O26 0.00069 0.00060 0.00024
O27 0.00263 0.00434 -0.00879
O28 0.00019 -0.00336 0.00032
O29 0.00200 0.02107 -0.00319
O30 0.00034 0.00056 0.00085
O31 -0.00024 -0.00124 -0.00096
O32 0.00022 -0.00046 -0.00052
Mg1 0.00630 0.00359 0.00544
Mg2 0.00010 -0.01053 0.00037
Mg3 -0.00691 0.00521 0.00676
Mg4 0.00027 0.00151 0.00006

Li4 moved by 0.00001 -0.01500 0.00000; energy -32249.290783
Li1 -0.00010 -0.00504 0.00041
Li2 0.00065 -0.00076 -0.00037
Li3 0.00096 -0.00167 0.00023
Li4 -0.00616 0.06301 0.00303
Li5 -0.00011 -0.00087 -0.00001
Li6 -0.00084 -0.00259 -0.00072
Li7 0.00010 -0.00076 -0.00001
Li8 0.00033 0.00369 0.00102
Li9 0.00064 0.00033 -0.00126
Li10 -0.00413 -0.00170 0.00446
Li11 0.00129 0.00184 -0.00042
Li12 0.00039 -0.00073 0.00110
Li13 -0.00076 0.00026 -0.00169
Li14 0.00324 -0.00129 0.00404
Li15 -0.00059 0.00274 0.00000
Li16 -0.00015 -0.00042 -0.00048
N1 0.00133 -0.00066 -0.00415
N2 -0.00104 -0.00171 0.00174
N3 -0.00149 0.00227 -0.00297
N4 0.00620 -0.00903 0.02862
N5 -0.00052 0.00066 -0.00175
N6 0.01061 -0.01148 -0.01890
N7 0.00167 -0.00180 -0.00239
N8 -0.00123 -0.00356 0.00025
O1 0.00029 -0.00040 0.00164
O2 -0.00011 0.00040 -0.00044
O3 -0.00115 0.00267 -0.00711
O4 0.00017 0.00283 0.00020
O5 -0.00240 0.00787 -0.00914
O6 -0.00029 -0.00050 -0.00008
O7 -0.00522 0.00972 0.00486
O8 -0.00100 0.00076 0.00212
O9 0.00097 -0.00144 0.00120
O10 0.00010 0.00050 0.00265
O11 -0.00023 -0.00027 0.00056
O12 -0.00045 -0.01313 0.00024
O13 0.00042 0.00174 0.00020
O14 -0.00026 -0.00099 0.00003
O15 0.00109 -0.00555 0.00066
O16 0.00056 0.00073 0.00091
O17 0.00074 -0.00097 0.00115
O18 -0.00035 -0.00063 -0.00331
O19 0.00093 0.00172 -0.00125
O20 -0.00069 -0.01258 -0.00090
O21 -0.00078 0.00024 0.00060
O22 0.00028 0.00083 0.00154
O23 0.00093 -0.00062 -0.00182
O24 0.00005 0.00019 -0.00004
O25 -0.00070 0.00016 0.00111
O26 0.00052 -0.00108 0.00082
O27 -0.00195 -0.00192 0.00675
O28 0.00016 0.00287 -0.00067
O29 -0.00148 -0.02304 0.00076
O30 -0.00050 0.00130 0.00162
O31 0.00008 0.00058 0.00036
O32 -0.00032 0.00028 0.00101
Mg1 -0.00589 -0.00555 -0.00753
Mg2 -0.00032 0.00729 -0.00013
Mg3 0.00604 -0.00558 -0.00799
Mg4 0.00054 0.00090 -0.00035

Li4 moved by -0.00212 -0.00145 0.01478; energy -32249.290529
Li1 0.00058 -0.00036 -0.00280
Li2 0.00002 -0.00016 0.00136
Li3 0.00103 -0.00087 0.00149
Li4 0.00707 0.00366 -0.09817
Li5 0.00045 -0.00040 0.00158
Li6 -0.00103 -0.00078 0.00182
Li7 0.00020 -0.00023 -0.00068
Li8 -0.00178 0.00058 -0.00573
Li9 0.00073 -0.00012 0.00002
Li10 -0.00292 -0.00525 0.00112
Li11 -0.00045 -0.00031 0.00227
Li12 -0.00027 0.00062 -0.00099
Li13 -0.00082 -0.00030 -0.00023
Li14 0.00175 -0.00374 -0.00004
Li15 0.00123 0.00045 0.00403
Li16 -0.00084 -0.00058 0.00255
N1 -0.00008 -0.00078 0.00063
N2 -0.00275 -0.00671 -0.00463
N3 -0.00002 0.00134 0.00120
N4 -0.00411 -0.02722 0.00456
N5 0.00058 0.00027 0.00170
N6 -0.00365 0.00978 0.00668
N7 0.00035 -0.00171 0.00195
N8 0.00085 -0.00098 0.00040
O1 0.00018 0.00065 -0.00132
O2 0.00024 -0.00274 -0.00227
O3 0.00176 0.00548 -0.00410
O4 -0.00012 0.00012 0.00319
O5 0.00128 0.00650 0.00692
O6 -0.00046 -0.00065 -0.00094
O7 0.00108 -0.00209 -0.00055
O8 -0.00008 0.00027 -0.00044
O9 0.00042 0.00051 -0.00162
O10 -0.00061 -0.00402 -0.00277
O11 0.00049 -0.00060 0.00207
O12 -0.00883 -0.00019 0.02120
O13 0.00193 0.00271 0.00499
O14 -0.00029 -0.00088 -0.00115
O15 0.00493 0.00383 0.01681
O16 -0.00011 0.00045 -0.00173
O17 0.00034 0.00037 -0.00101
O18 -0.00078 0.00385 -0.00496
O19 -0.00036 0.00021 -0.00043
O20 -0.00152 -0.00076 0.01477
O21 0.00007 0.00001 0.00123
O22 0.00042 0.00021 0.00014
O23 0.00250 0.00341 -0.00032
O24 -0.00079 -0.00008 -0.00218
O25 -0.00011 0.00117 -0.00156
O26 0.00089 0.00216 -0.00104
O27 0.00030 -0.00168 -0.00163
O28 0.00037 -0.00001 0.00293
O29 -0.00025 -0.00037 0.00278
O30 0.00004 0.00071 0.00027
O31 -0.00082 0.00068 0.00017
O32 0.00039 -0.00034 -0.00147
Mg1 0.00145 0.00507 -0.00362
Mg2 0.00177 0.00067 0.04052
Mg3 -0.00215 0.00819 -0.00214
Mg4 0.00042 0.00108 -0.00082

Li4 moved by 0.00212 0.00145 -0.01478; energy -32249.290497
Li1 0.00042 0.00126 0.00211
Li2 0.00059 -0.00071 -0.00142
Li3 -0.00057 0.00124 -0.00179
Li4 -0.00463 -0.00467 0.09982
Li5 -0.00008 -0.00069 -0.00097
Li6 0.00060 0.00076 -0.00218
Li7 0.00013 0.00080 0.00058
Li8 0.00194 0.00107 0.00669
Li9 -0.00043 0.00015 -0.00256
Li10 0.00266 0.00540 -0.00103
Li11 0.00112 -0.00020 -0.00171
Li12 0.00013 0.00123 0.00178
Li13 0.00015 0.00020 -0.00313
Li14 -0.00266 0.00418 -0.00003
Li15 -0.00060 -0.00100 -0.00375
Li16 0.00027 0.00001 -0.00291
N1 0.00192 -0.00023 -0.00644
N2 0.00196 0.00780 0.00235
N3 -0.00363 0.00258 -0.00829
N4 0.00336 0.03102 -0.00467
N5 -0.00190 0.00090 -0.00623
N6 0.00072 -0.01260 -0.00037
N7 0.00210 -0.00086 -0.00425
N8 -0.00307 -0.00271 0.00656
O1 -0.00006 -0.00165 0.00318
O2 -0.00027 0.00275 0.00125
O3 -0.00252 -0.00801 0.00475
O4 0.00068 -0.00080 -0.00283
O5 -0.00033 -0.00519 -0.00584
O6 0.00027 -0.00010 0.00134
O7 -0.00101 0.00171 -0.00003
O8 -0.00144 0.00073 0.00345
O9 0.00090 -0.00279 0.00460
O10 0.00047 0.00352 0.00329
O11 -0.00025 -0.00210 0.00072
O12 0.00590 0.00240 -0.01971
O13 0.00031 0.00058 -0.00257
O14 0.00014 -0.00035 0.00140
O15 -0.00733 -0.00415 -0.02010
O16 0.00159 0.00134 0.00384
O17 0.00153 -0.00205 0.00406
O18 -0.00011 -0.00471 0.00492
O19 0.00205 0.00356 -0.00295
O20 0.00201 0.00279 -0.01462
O21 0.00016 -0.00091 -0.00341
O22 0.00018 0.00084 0.00214
O23 -0.00348 -0.00579 -0.00129
O24 0.00110 0.00078 0.00261
O25 -0.00091 -0.00103 0.00244
O26 0.00033 -0.00261 0.00209
O27 0.00043 0.00425 -0.00056
O28 0.00000 -0.00048 -0.00323
O29 0.00053 0.00070 -0.00428
O30 -0.00020 0.00116 0.00219
O31 0.00065 -0.00133 -0.00077
O32 -0.00050 0.00015 0.00195
Mg1 -0.00115 -0.00705 0.00138
Mg2 -0.00191 -0.00379 -0.03884
Mg3 0.00139 -0.00855 0.00076
Mg4 0.00038 0.00132 0.00051

Li5 moved by 0.01500 0.00000 -0.00001; energy -32249.290881
Li1 0.00052 0.00016 -0.00014
Li2 0.01543 -0.00073 0.00018
Li3 -0.00016 0.00083 0.00080
Li4 0.00038 0.00041 0.00162
Li5 -0.05003 -0.00111 0.00123
Li6 0.00020 -0.00032 -0.00106
Li7 0.00082 -0.00281 0.00175
Li8 0.00005 0.00049 0.00026
Li9 -0.00051 -0.00057 -0.00133
Li10 0.00017 0.00023 0.00008
Li11 -0.00044 -0.00044 0.00013
Li12 -0.00010 0.00126 0.00006
Li13 0.00032 0.00037 -0.00157
Li14 -0.00075 0.00031 -0.00002
Li15 0.00108 -0.00026 0.00030
Li16 0.00033 -0.00368 -0.00230
N1 0.00032 0.00117 -0.00237
N2 -0.00064 0.00007 -0.00152
N3 0.00126 0.01185 -0.00246
N4 -0.00016 0.00206 0.00036
N5 -0.00690 -0.01468 -0.00217
N6 -0.00135 -0.00129 0.00286
N7 0.00374 -0.00595 -0.00288
N8 -0.00118 -0.00180 0.00352
O1 -0.00032 -0.00063 0.00077
O2 0.01773 0.00099 -0.00630
O3 -0.00077 -0.00113 -0.00005
O4 -0.00272 -0.00083 0.00064
O5 0.00042 0.00039 -0.00011
O6 0.00730 0.00394 0.00190
O7 -0.00002 -0.00017 -0.00017
O8 -0.00255 -0.00006 0.00097
O9 0.00136 -0.00460 0.00307
O10 0.01066 0.00003 0.00051
O11 0.00048 -0.00145 0.00170
O12 -0.00377 0.00082 -0.00022
O13 0.00122 0.00199 0.00191
O14 -0.00480 -0.00580 0.00145
O15 -0.00099 -0.00058 -0.00101
O16 -0.00202 -0.00062 -0.00068
O17 0.00005 0.00425 0.00017
O18 -0.00033 -0.00091 -0.00049
O19 0.00091 0.00196 -0.00175
O20 0.00311 0.00053 -0.00054
O21 0.00014 -0.00044 -0.00117
O22 0.00086 -0.00001 0.00134
O23 -0.00030 -0.00096 -0.00070
O24 0.00721 0.00295 0.00259
O25 0.00015 0.00041 0.00094
O26 0.00051 -0.00030 0.00090
O27 0.00028 0.00113 -0.00089
O28 0.00336 -0.00067 0.00008
O29 0.00009 0.00010 -0.00059
O30 -0.00162 0.00159 0.00038
O31 -0.00003 -0.00038 -0.00033
O32 0.00363 0.00103 0.00072
Mg1 -0.01219 -0.00128 -0.00019
Mg2 0.00125 0.00529 0.00429
Mg3 0.00782 -0.00064 -0.00075
Mg4 0.00148 0.00854 -0.00371

Li5 moved by -0.01500 0.00000 0.00001; energy -32249.290877
Li1 0.00047 0.00074 -0.00053
Li2 -0.01482 -0.00014 -0.00029
Li3 0.00059 -0.00047 -0.00111
Li4 0.00033 -0.00018 0.00102
Li5 0.04997 0.00013 0.00164
Li6 -0.00061 0.00031 0.00070
Li7 -0.00047 0.00342 -0.00186
Li8 0.00011 0.00116 0.00069
Li9 0.00079 0.00059 -0.00121
Li10 -0.00038 -0.00004 0.00003
Li11 0.00111 -0.00008 0.00043
Li12 -0.00004 0.00058 0.00074
Li13 -0.00097 -0.00048 -0.00181
Li14 -0.00020 0.00014 -0.00002
Li15 -0.00045 -0.00028 0.00001
Li16 -0.00091 0.00307 0.00193
N1 0.00149 -0.00212 -0.00336
N2 -0.00017 0.00094 -0.00079
N3 -0.00496 -0.00810 -0.00461
N4 -0.00056 0.00157 -0.00048
N5 0.00550 0.01599 -0.00254
N6 -0.00151 -0.00135 0.00321
N7 -0.00121 0.00336 0.00046
N8 -0.00103 -0.00189 0.00340
O1 0.00045 -0.00037 0.00107
O2 -0.01618 -0.00084 0.00394
O3 0.00002 -0.00143 0.00074
O4 0.00328 0.00015 -0.00029
O5 0.00056 0.00091 0.00123
O6 -0.00730 -0.00481 -0.00126
O7 0.00003 -0.00017 -0.00034
O8 0.00103 0.00101 0.00200
O9 -0.00005 0.00239 -0.00014
O10 -0.01215 -0.00061 -0.00103
O11 -0.00025 -0.00125 0.00109
O12 0.00218 0.00117 0.00058
O13 0.00103 0.00132 0.00053
O14 0.00472 0.00467 -0.00126
O15 -0.00071 -0.00041 -0.00080
O16 0.00350 0.00245 0.00280
O17 0.00181 -0.00597 0.00296
O18 -0.00056 -0.00001 0.00052
O19 0.00078 0.00179 -0.00161
O20 -0.00303 0.00145 0.00023
O21 0.00008 -0.00045 -0.00100
O22 -0.00025 0.00102 0.00093
O23 -0.00064 -0.00136 -0.00090
O24 -0.00689 -0.00228 -0.00214
O25 -0.00119 -0.00030 -0.00001
O26 0.00072 -0.00014 0.00015
O27 0.00044 0.00133 -0.00122
O28 -0.00298 0.00016 -0.00040
O29 0.00019 0.00014 -0.00084
O30 0.00143 0.00033 0.00212
O31 -0.00015 -0.00026 -0.00027
O32 -0.00373 -0.00137 -0.00027
Mg1 0.01249 -0.00067 -0.00171
Mg2 -0.00144 -0.00856 -0.00377
Mg3 -0.00856 0.00026 -0.00065
Mg4 -0.00071 -0.00610 0.00337

Li5 moved by -0.00001 0.01500 0.00000; energy -32249.290810
Li1 0.00006 0.00021 -0.00047
Li2 -0.00002 -0.00351 0.00028
Li3 0.00119 -0.00274 -0.00016
Li4 0.00071 0.00044 0.00155
Li5 -0.00040 -0.05881 0.00381
Li6 -0.00123 -0.00211 0.00045
Li7 -0.00240 0.00192 -0.00300
Li8 -0.00036 0.00108 0.00069
Li9 0.00068 0.00550 -0.00179
Li10 -0.00009 0.00021 0.00015
Li11 0.00100 0.00239 0.00060
Li12 0.00029 0.00074 0.00026
Li13 -0.00066 0.00152 -0.00201
Li14 -0.00047 0.00126 0.00006
Li15 -0.00045 0.00163 -0.00039
Li16 -0.00320 0.00182 0.00336
N1 0.00084 0.00112 0.00011
N2 -0.00084 0.00001 -0.00219
N3 -0.00083 0.00406 -0.00688
N4 -0.00055 0.00163 -0.00091
N5 -0.01256 0.00646 -0.03461
N6 -0.00193 -0.00080 0.00397
N7 -0.00902 0.00960 0.02112
N8 -0.00145 -0.00164 0.00438
O1 0.00011 -0.00028 0.00056
O2 -0.00024 0.01317 -0.00046
O3 -0.00016 -0.00124 0.00088
O4 0.00019 0.00037 -0.00004
O5 0.00058 0.00089 0.00103
O6 0.00027 0.00591 0.00272
O7 0.00046 -0.00054 -0.00059
O8 0.00009 -0.00026 -0.00015
O9 0.00098 -0.00215 0.00241
O10 -0.00059 0.01226 -0.00014
O11 -0.00016 -0.00112 0.00193
O12 -0.00092 0.00131 0.00041
O13 0.00139 0.00198 0.00177
O14 -0.00173 -0.00071 0.00146
O15 -0.00066 -0.00028 -0.00054
O16 0.00164 0.00093 0.00210
O17 0.00304 -0.00469 0.00999
O18 -0.00058 -0.00374 0.00024
O19 0.00059 0.00165 -0.00218
O20 -0.00019 0.00032 -0.00303
O21 0.00035 -0.00065 -0.00147
O22 0.00024 -0.00041 0.00050
O23 -0.00025 -0.00067 -0.00058
O24 0.00469 -0.00229 0.01199
O25 0.00129 0.00274 -0.00727
O26 0.00043 -0.00366 0.00078
O27 0.00055 0.00105 -0.00156
O28 0.00003 -0.00054 0.00271
O29 0.00038 -0.00020 -0.00129
O30 0.00443 -0.00926 -0.00405
O31 -0.00008 -0.00062 -0.00063
O32 0.00206 0.01961 -0.00341
Mg1 -0.00027 -0.00952 -0.00140
Mg2 0.00645 0.00274 0.00708
Mg3 0.00014 0.00005 -0.00080
Mg4 0.00716 0.00606 -0.00738

Li5 moved by 0.00001 -0.01500 0.00000; energy -32249.290833
Li1 0.00093 0.00067 -0.00020
Li2 0.00063 0.00263 -0.00036
Li3 -0.00073 0.00309 -0.00014
Li4 0.00000 -0.00021 0.00109
Li5 0.00077 0.05639 -0.00472
Li6 0.00080 0.00207 -0.00083
Li7 0.00269 -0.00134 0.00286
Li8 0.00052 0.00057 0.00026
Li9 -0.00040 -0.00548 -0.00077
Li10 -0.00011 -0.00002 -0.00005
Li11 -0.00035 -0.00289 -0.00003
Li12 -0.00043 0.00110 0.00055
Li13 0.00001 -0.00163 -0.00136
Li14 -0.00047 -0.00081 -0.00010
Li15 0.00110 -0.00218 0.00069
Li16 0.00269 -0.00241 -0.00376
N1 0.00102 -0.00215 -0.00594
N2 0.00004 0.00101 -0.00010
N3 -0.00283 -0.00007 -0.00022
N4 -0.00017 0.00201 0.00080
N5 0.01145 -0.00506 0.03050
N6 -0.00093 -0.00183 0.00211
N7 0.01146 -0.01199 -0.02339
N8 -0.00076 -0.00205 0.00256
O1 0.00001 -0.00072 0.00131
O2 0.00013 -0.01317 -0.00049
O3 -0.00061 -0.00132 -0.00019
O4 0.00037 -0.00101 0.00037
O5 0.00040 0.00040 0.00008
O6 -0.00049 -0.00677 -0.00234
O7 -0.00044 0.00020 0.00007
O8 -0.00163 0.00127 0.00318
O9 0.00034 -0.00016 0.00059
O10 0.00050 -0.01275 0.00071
O11 0.00040 -0.00157 0.00085
O12 -0.00067 0.00065 -0.00007
O13 0.00085 0.00133 0.00065
O14 0.00156 -0.00056 -0.00120
O15 -0.00105 -0.00072 -0.00127
O16 -0.00018 0.00085 0.00000
O17 -0.00121 0.00296 -0.00697
O18 -0.00028 0.00280 -0.00018
O19 0.00109 0.00210 -0.00119
O20 0.00028 0.00162 0.00276
O21 -0.00013 -0.00024 -0.00070
O22 0.00035 0.00147 0.00179
O23 -0.00068 -0.00166 -0.00102
O24 -0.00442 0.00263 -0.01167
O25 -0.00228 -0.00259 0.00808
O26 0.00077 0.00322 0.00029
O27 0.00017 0.00140 -0.00056
O28 0.00034 0.00008 -0.00300
O29 -0.00009 0.00044 -0.00014
O30 -0.00460 0.01111 0.00652
O31 -0.00010 -0.00002 0.00003
O32 -0.00225 -0.01774 0.00474
Mg1 0.00056 0.00757 -0.00047
Mg2 -0.00679 -0.00596 -0.00661
Mg3 -0.00088 -0.00043 -0.00049
Mg4 -0.00624 -0.00365 0.00696

Li5 moved by -0.00212 -0.00145 0.01478; energy -32249.290606
Li1 0.00089 0.00021 0.00098
Li2 -0.00154 0.00018 -0.00723
Li3 0.00118 0.00118 0.00363
Li4 0.00060 0.00035 0.00260
Li5 0.00621 0.00961 -0.08583
Li6 -0.00107 0.00025 0.00214
Li7 0.00127 -0.00307 -0.00070
Li8 -0.00024 0.00122 0.00187
Li9 0.00006 -0.00096 -0.00376
Li10 -0.00011 0.00008 -0.00044
Li11 -0.00037 -0.00133 0.00246
Li12 -0.00038 0.00062 0.00187
Li13 -0.00050 -0.00068 -0.00313
Li14 -0.00041 0.00012 -0.00073
Li15 0.00102 -0.00161 0.00196
Li16 -0.00126 0.00397 -0.00088
N1 0.00284 -0.00024 -0.00640
N2 0.00113 0.00013 0.00439
N3 -0.00554 -0.00757 -0.00651
N4 0.00075 0.00166 0.00479
N5 -0.00207 -0.02820 0.00747
N6 -0.00260 -0.00179 0.00614
N7 -0.00012 0.00902 0.00112
N8 -0.00230 -0.00227 0.00687
O1 -0.00098 -0.00225 0.00254
O2 -0.00526 -0.00117 0.01760
O3 -0.00091 0.00011 -0.00274
O4 0.00089 0.00267 -0.00217
O5 -0.00031 0.00004 -0.00238
O6 0.00380 0.00656 0.00991
O7 0.00025 -0.00041 -0.00126
O8 -0.00066 0.00105 0.00425
O9 0.00117 0.00070 0.00112
O10 -0.00344 -0.00242 0.01262
O11 -0.00005 0.00037 -0.00220
O12 -0.00057 -0.00200 -0.00213
O13 0.00030 0.00099 -0.00214
O14 0.00460 0.00506 0.00011
O15 -0.00116 -0.00090 -0.00220
O16 0.00151 0.00255 0.00509
O17 0.00276 0.00562 -0.00358
O18 -0.00038 -0.00022 0.00330
O19 0.00106 0.00309 -0.00387
O20 -0.00047 -0.00312 -0.00365
O21 0.00093 -0.00065 -0.00296
O22 -0.00046 0.00205 0.00176
O23 -0.00061 -0.00148 -0.00224
O24 0.00049 0.00540 0.00531
O25 -0.00075 -0.00287 0.00042
O26 0.00034 0.00082 0.00363
O27 0.00083 0.00241 -0.00301
O28 -0.00015 0.00415 -0.00421
O29 0.00065 -0.00011 -0.00251
O30 0.00078 -0.00042 0.00127
O31 0.00003 -0.00056 -0.00133
O32 -0.00095 -0.00106 0.00412
Mg1 0.00214 -0.00071 0.03629
Mg2 0.00190 0.00493 -0.00244
Mg3 -0.00153 -0.00033 0.00513
Mg4 -0.00321 -0.00850 -0.00013

Li5 moved by 0.00212 0.00145 -0.01478; energy -32249.290588
Li1 0.00009 0.00069 -0.00165
Li2 0.00215 -0.00105 0.00717
Li3 -0.00071 -0.00080 -0.00392
Li4 0.00011 -0.00013 0.00004
Li5 -0.00755 -0.01018 0.08798
Li6 0.00064 -0.00027 -0.00251
Li7 -0.00096 0.00366 0.00063
Li8 0.00041 0.00042 -0.00093
Li9 0.00022 0.00097 0.00122
Li10 -0.00009 0.00012 0.00055
Li11 0.00103 0.00082 -0.00191
Li12 0.00025 0.00122 -0.00107
Li13 -0.00015 0.00057 -0.00023
Li14 -0.00054 0.00034 0.00069
Li15 -0.00038 0.00106 -0.00166
Li16 0.00071 -0.00457 0.00055
N1 -0.00100 -0.00076 0.00053
N2 -0.00195 0.00087 -0.00670
N3 0.00184 0.01137 -0.00064
N4 -0.00147 0.00196 -0.00492
N5 0.00078 0.02911 -0.01204
N6 -0.00025 -0.00084 -0.00009
N7 0.00264 -0.01143 -0.00369
N8 0.00009 -0.00141 0.00004
O1 0.00110 0.00123 -0.00066
O2 0.00658 0.00130 -0.01983
O3 0.00015 -0.00267 0.00343
O4 -0.00035 -0.00333 0.00251
O5 0.00129 0.00125 0.00351
O6 -0.00345 -0.00758 -0.00858
O7 -0.00024 0.00007 0.00075
O8 -0.00088 -0.00006 -0.00122
O9 0.00015 -0.00295 0.00186
O10 0.00296 0.00193 -0.01255
O11 0.00030 -0.00306 0.00499
O12 -0.00103 0.00398 0.00247
O13 0.00194 0.00233 0.00457
O14 -0.00469 -0.00621 0.00015
O15 -0.00054 -0.00009 0.00040
O16 -0.00002 -0.00072 -0.00294
O17 -0.00088 -0.00732 0.00668
O18 -0.00050 -0.00071 -0.00328
O19 0.00063 0.00066 0.00051
O20 0.00058 0.00513 0.00336
O21 -0.00072 -0.00024 0.00081
O22 0.00105 -0.00100 0.00053
O23 -0.00032 -0.00084 0.00064
O24 -0.00014 -0.00469 -0.00481
O25 -0.00029 0.00289 0.00054
O26 0.00087 -0.00125 -0.00259
O27 -0.00011 0.00005 0.00090
O28 0.00053 -0.00470 0.00394
O29 -0.00037 0.00035 0.00109
O30 -0.00097 0.00233 0.00126
O31 -0.00021 -0.00008 0.00073
O32 0.00085 0.00078 -0.00356
Mg1 -0.00193 -0.00128 -0.03950
Mg2 -0.00212 -0.00814 0.00306
Mg3 0.00082 -0.00005 -0.00647
Mg4 0.00409 0.01096 -0.00015

Li6 moved by 0.01500 0.00000 -0.00001; energy -32249.290881
Li1 0.00007 -0.00041 -0.00122
Li2 -0.00005 0.00048 0.00093
Li3 0.01459 0.00016 -0.00009
Li4 -0.00019 0.00074 0.00047
Li5 0.00058 -0.00156 -0.00060
Li6 -0.04943 -0.00067 0.00060
Li7 -0.00062 0.00024 -0.00022
Li8 0.00060 0.00013 0.00131
Li9 0.00073 0.00079 -0.00211
Li10 -0.00016 0.00001 0.00007
Li11 -0.00027 -0.00019 0.00034
Li12 0.00042 0.00186 0.00128
Li13 -0.00091 -0.00071 -0.00089
Li14 -0.00042 0.00033 -0.00009
Li15 0.00095 -0.00028 0.00013
Li16 -0.00014 -0.00036 -0.00011
N1 -0.00266 -0.01175 0.01237
N2 -0.00073 -0.00932 0.01422
N3 -0.00042 0.00413 -0.00165
N4 -0.00373 0.01255 -0.01574
N5 -0.00078 -0.00009 -0.00295
N6 -0.00002 -0.00363 0.00093
N7 0.00130 0.00914 -0.01659
N8 -0.00122 -0.00110 0.00424
O1 0.00935 -0.00136 -0.00317
O2 -0.00084 -0.00013 -0.00096
O3 0.00821 -0.00055 0.00497
O4 -0.00038 -0.00023 0.00017
O5 0.00301 0.00051 0.00785
O6 -0.00164 0.00022 0.00048
O7 0.00214 0.00098 0.00081
O8 0.00184 0.00085 -0.00555
O9 0.00180 -0.00135 0.00169
O10 0.00055 -0.00008 0.00065
O11 0.00775 -0.00222 -0.00099
O12 -0.00133 0.00095 0.00054
O13 -0.00079 0.00170 -0.00681
O14 0.00216 -0.00178 -0.00090
O15 -0.00134 -0.00834 0.00185
O16 -0.00015 0.00178 0.00102
O17 -0.00001 -0.00088 0.00158
O18 0.00020 -0.00062 0.00035
O19 -0.00009 0.00191 -0.00177
O20 0.00064 0.00107 -0.00051
O21 0.00042 -0.00009 -0.00112
O22 -0.00042 0.00842 -0.00145
O23 0.00156 0.00595 -0.00371
O24 0.00046 -0.00005 0.00024
O25 0.00873 0.00187 0.00153
O26 -0.00017 -0.00020 0.00022
O27 0.00150 0.00143 -0.00127
O28 0.00078 -0.00045 -0.00018
O29 -0.00072 -0.00078 -0.00070
O30 0.00208 -0.00644 0.00414
O31 -0.00166 -0.00094 -0.00064
O32 -0.00258 -0.00021 0.00835
Mg1 -0.00111 -0.00116 -0.00088
Mg2 -0.00040 -0.00149 0.00025
Mg3 0.00087 -0.00003 -0.00082
Mg4 0.00210 0.00135 0.00010

Li6 moved by -0.01500 0.00000 0.00001; energy -32249.290888
Li1 0.00093 0.00132 0.00053
Li2 0.00068 -0.00136 -0.00097
Li3 -0.01413 0.00021 -0.00021
Li4 0.00091 -0.00052 0.00217
Li5 -0.00023 0.00047 0.00121
Li6 0.04902 0.00055 -0.00087
Li7 0.00096 0.00034 0.00012
Li8 -0.00044 0.00152 -0.00036
Li9 -0.00045 -0.00077 -0.00045
Li10 -0.00004 0.00018 0.00003
Li11 0.00091 -0.00032 0.00022
Li12 -0.00057 -0.00001 -0.00047
Li13 0.00026 0.00062 -0.00247
Li14 -0.00054 0.00012 0.00005
Li15 -0.00028 -0.00027 0.00017
Li16 -0.00041 -0.00023 -0.00024
N1 0.00446 0.01072 -0.01817
N2 -0.00002 0.01034 -0.01656
N3 -0.00317 -0.00008 -0.00543
N4 0.00297 -0.00890 0.01560
N5 -0.00057 0.00118 -0.00160
N6 -0.00275 0.00086 0.00510
N7 0.00123 -0.01171 0.01431
N8 -0.00102 -0.00250 0.00271
O1 -0.00989 0.00088 0.00455
O2 0.00080 0.00012 -0.00008
O3 -0.00963 -0.00252 -0.00382
O4 0.00093 -0.00046 0.00017
O5 -0.00204 0.00080 -0.00677
O6 0.00146 -0.00093 -0.00006
O7 -0.00213 -0.00138 -0.00147
O8 -0.00339 0.00013 0.00860
O9 -0.00049 -0.00098 0.00131
O10 -0.00068 -0.00038 -0.00013
O11 -0.00693 -0.00102 0.00420
O12 -0.00026 0.00106 -0.00019
O13 0.00302 0.00163 0.00923
O14 -0.00231 0.00062 0.00129
O15 -0.00034 0.00736 -0.00368
O16 0.00157 -0.00003 0.00105
O17 0.00188 -0.00079 0.00147
O18 -0.00107 -0.00031 -0.00032
O19 0.00178 0.00182 -0.00159
O20 -0.00055 0.00091 0.00021
O21 -0.00017 -0.00082 -0.00108
O22 0.00104 -0.00738 0.00376
O23 -0.00250 -0.00824 0.00209
O24 -0.00012 0.00077 0.00023
O25 -0.00908 -0.00110 -0.00114
O26 0.00138 -0.00025 0.00083
O27 -0.00078 0.00108 -0.00087
O28 -0.00040 -0.00005 -0.00013
O29 0.00094 0.00108 -0.00068
O30 -0.00224 0.00827 -0.00165
O31 0.00148 0.00025 0.00002
O32 0.00246 0.00000 -0.00786
Mg1 0.00140 -0.00079 -0.00130
Mg2 0.00017 -0.00175 0.00032
Mg3 -0.00161 -0.00035 -0.00052
Mg4 -0.00130 0.00106 -0.00041

Li6 moved by -0.00001 0.01500 0.00000; energy -32249.290937
Li1 -0.00016 -0.00221 0.00076
Li2 0.00098 -0.00333 0.00075
Li3 0.00023 -0.00575 0.00149
Li4 0.00012 0.00268 0.00076
Li5 -0.00013 -0.00263 0.00032
Li6 -0.00076 -0.04218 0.00035
Li7 0.00010 0.00024 -0.00143
Li8 0.00008 0.00262 -0.00043
Li9 0.00012 0.00181 -0.00244
Li10 -0.00018 0.00023 0.00045
Li11 0.00037 0.00492 0.00102
Li12 0.00026 -0.00110 0.00072
Li13 -0.00009 0.00242 -0.00253
Li14 -0.00036 0.00034 0.00054
Li15 0.00029 0.00432 0.00087
Li16 -0.00007 -0.00001 0.00007
N1 0.00155 0.01210 -0.01715
N2 -0.00149 0.01076 -0.01518
N3 0.00452 0.01841 0.00588
N4 -0.00104 0.01359 -0.01440
N5 -0.00048 0.00172 -0.00047
N6 -0.00816 0.01488 0.01338
N7 0.00282 0.00915 -0.01483
N8 -0.00136 -0.00077 0.00546
O1 -0.00311 -0.00062 0.00506
O2 -0.00014 0.00153 0.00069
O3 0.00230 -0.00157 0.00484
O4 0.00020 0.00126 0.00118
O5 0.00221 0.00105 0.00590
O6 -0.00077 -0.00058 -0.00042
O7 0.00142 -0.00029 0.00339
O8 -0.00239 0.00078 0.00679
O9 0.00024 -0.00579 0.00093
O10 0.00032 0.00121 0.00035
O11 -0.00243 -0.00289 0.00391
O12 -0.00068 -0.00046 0.00119
O13 0.00157 0.00205 0.00827
O14 -0.00148 -0.00132 0.00318
O15 -0.00074 -0.00564 0.00014
O16 -0.00289 -0.00318 -0.00430
O17 0.00093 -0.00126 0.00020
O18 -0.00010 -0.00231 0.00058
O19 0.00089 0.00153 -0.00310
O20 -0.00013 -0.00069 0.00087
O21 0.00001 -0.00098 -0.00175
O22 0.00029 -0.00476 0.00205
O23 -0.00061 -0.00540 0.00055
O24 0.00025 -0.00018 -0.00031
O25 0.00310 -0.00071 0.00177
O26 0.00046 -0.00170 0.00182
O27 0.00080 -0.00345 -0.00186
O28 -0.00004 0.00157 0.00044
O29 0.00405 -0.00390 -0.00616
O30 -0.00002 -0.00332 0.00251
O31 0.00057 -0.00056 -0.00098
O32 -0.00091 0.00030 0.00733
Mg1 0.00000 -0.00125 -0.00386
Mg2 -0.00065 -0.00110 0.00128
Mg3 -0.00011 -0.00051 -0.00329
Mg4 0.00045 0.00097 -0.00317

Li6 moved by 0.00001 -0.01500 0.00000; energy -32249.290938
Li1 0.00116 0.00310 -0.00144
Li2 -0.00037 0.00246 -0.00080
Li3 0.00022 0.00612 -0.00179
Li4 0.00060 -0.00245 0.00188
Li5 0.00050 0.00155 0.00030
Li6 0.00040 0.04214 -0.00072
Li7 0.00024 0.00035 0.00133
Li8 0.00008 -0.00096 0.00137
Li9 0.00016 -0.00179 -0.00012
Li10 -0.00003 -0.00004 -0.00035
Li11 0.00031 -0.00542 -0.00046
Li12 -0.00040 0.00294 0.00008
Li13 -0.00057 -0.00253 -0.00084
Li14 -0.00059 0.00011 -0.00058
Li15 0.00034 -0.00486 -0.00057
Li16 -0.00049 -0.00058 -0.00042
N1 0.00020 -0.01309 0.01128
N2 0.00078 -0.00974 0.01289
N3 -0.00821 -0.01445 -0.01332
N4 0.00023 -0.00997 0.01431
N5 -0.00084 -0.00053 -0.00408
N6 0.00528 -0.01758 -0.00698
N7 -0.00026 -0.01173 0.01250
N8 -0.00085 -0.00294 0.00148
O1 0.00298 -0.00026 -0.00340
O2 0.00010 -0.00155 -0.00172
O3 -0.00331 -0.00111 -0.00394
O4 0.00035 -0.00195 -0.00084
O5 -0.00125 0.00024 -0.00476
O6 0.00059 -0.00019 0.00081
O7 -0.00141 0.00025 -0.00355
O8 0.00085 0.00021 -0.00379
O9 0.00110 0.00349 0.00217
O10 -0.00045 -0.00168 0.00017
O11 0.00294 0.00004 -0.00091
O12 -0.00090 0.00246 -0.00083
O13 0.00067 0.00126 -0.00584
O14 0.00133 -0.00021 -0.00327
O15 -0.00094 0.00459 -0.00194
O16 0.00435 0.00493 0.00643
O17 0.00094 -0.00044 0.00288
O18 -0.00078 0.00139 -0.00055
O19 0.00079 0.00223 -0.00027
O20 0.00022 0.00266 -0.00118
O21 0.00021 0.00010 -0.00041
O22 0.00032 0.00586 0.00022
O23 -0.00036 0.00303 -0.00215
O24 0.00007 0.00088 0.00075
O25 -0.00384 0.00100 -0.00111
O26 0.00075 0.00126 -0.00078
O27 -0.00006 0.00594 -0.00037
O28 0.00041 -0.00206 -0.00075
O29 -0.00379 0.00419 0.00472
O30 -0.00018 0.00523 -0.00005
O31 -0.00075 -0.00007 0.00038
O32 0.00081 -0.00048 -0.00685
Mg1 0.00029 -0.00070 0.00167
Mg2 0.00043 -0.00214 -0.00071
Mg3 -0.00063 0.00013 0.00194
Mg4 0.00035 0.00144 0.00287

Li6 moved by -0.00212 -0.00145 0.01478; energy -32249.290856
Li1 -0.00025 0.00067 0.00325
Li2 0.00120 -0.00028 0.00364
Li3 -0.00182 0.00237 -0.00683
Li4 0.00020 0.00030 0.00350
Li5 -0.00071 0.00043 0.00269
Li6 0.00751 0.00460 -0.05209
Li7 0.00021 0.00040 0.00246
Li8 0.00017 0.00038 0.00208
Li9 -0.00005 -0.00073 0.00058
Li10 -0.00027 0.00019 0.00205
Li11 0.00045 0.00014 -0.00486
Li12 0.00075 0.00154 0.00241
Li13 -0.00006 0.00015 0.00026
Li14 -0.00024 0.00031 0.00219
Li15 0.00020 0.00023 -0.00485
Li16 -0.00006 -0.00050 0.00168
N1 0.00326 -0.01017 0.00408
N2 0.00135 -0.00753 0.00901
N3 0.00423 0.02157 -0.00626
N4 -0.00183 -0.01067 0.01162
N5 -0.00080 0.00425 -0.00492
N6 -0.00814 0.01933 0.00111
N7 -0.00060 -0.01227 0.01328
N8 -0.00083 0.00168 0.00046
O1 0.00044 -0.00007 0.00087
O2 -0.00031 -0.00019 -0.00446
O3 -0.00319 -0.00116 -0.00127
O4 0.00082 -0.00072 -0.00369
O5 0.00087 0.00143 -0.00317
O6 -0.00026 -0.00279 0.00095
O7 0.00105 -0.00070 0.01495
O8 -0.00209 0.00125 -0.00016
O9 -0.00018 -0.00788 0.00815
O10 0.00019 -0.00052 -0.00429
O11 -0.00082 -0.00016 0.00012
O12 -0.00078 0.00129 -0.00363
O13 0.00071 0.00149 -0.00154
O14 -0.00170 -0.00243 0.01394
O15 -0.00083 0.00516 -0.00159
O16 -0.00281 -0.00470 -0.00375
O17 0.00088 -0.00184 0.00422
O18 -0.00013 -0.00035 -0.00403
O19 0.00118 0.00077 0.00115
O20 -0.00005 0.00105 -0.00390
O21 -0.00083 -0.00103 -0.00062
O22 0.00033 0.00420 0.00137
O23 0.00066 0.00183 -0.00117
O24 0.00083 -0.00006 0.00059
O25 -0.00245 0.00045 -0.00060
O26 0.00050 -0.00012 -0.00309
O27 0.00090 -0.00603 0.00599
O28 -0.00018 -0.00050 -0.00474
O29 0.00428 -0.00537 -0.00548
O30 -0.00184 0.00623 0.00012
O31 0.00050 -0.00247 0.00061
O32 0.00112 -0.00038 -0.00485
Mg1 0.00020 -0.00118 0.00348
Mg2 -0.00071 -0.00179 0.00442
Mg3 -0.00054 -0.00040 0.00394
Mg4 0.00041 0.00140 0.00460

Li6 moved by 0.00212 0.00145 -0.01478; energy -32249.290862
Li1 0.00123 0.00023 -0.00389
Li2 -0.00061 -0.00060 -0.00372
Li3 0.00226 -0.00200 0.00653
Li4 0.00052 -0.00007 -0.00087
Li5 0.00108 -0.00152 -0.00208
Li6 -0.00792 -0.00474 0.05162
Li7 0.00012 0.00018 -0.00255
Li8 -0.00001 0.00127 -0.00114
Li9 0.00034 0.00075 -0.00313
Li10 0.00006 0.00000 -0.00195
Li11 0.00022 -0.00064 0.00543
Li12 -0.00088 0.00030 -0.00161
Li13 -0.00059 -0.00026 -0.00363
Li14 -0.00070 0.00015 -0.00222
Li15 0.00044 -0.00077 0.00515
Li16 -0.00050 -0.00009 -0.00203
N1 -0.00157 0.00920 -0.00975
N2 -0.00208 0.00851 -0.01139
N3 -0.00789 -0.01765 -0.00084
N4 0.00094 0.01418 -0.01181
N5 -0.00052 -0.00309 0.00040
N6 0.00527 -0.02194 0.00496
N7 0.00318 0.00981 -0.01562
N8 -0.00137 -0.00536 0.00644
O1 -0.00035 -0.00087 0.00088
O2 0.00027 0.00017 0.00343
O3 0.00214 -0.00164 0.00218
O4 -0.00027 0.00003 0.00404
O5 0.00015 -0.00011 0.00435
O6 0.00007 0.00204 -0.00057
O7 -0.00103 0.00115 -0.01456
O8 0.00061 -0.00028 0.00310
O9 0.00152 0.00565 -0.00521
O10 -0.00032 0.00005 0.00483
O11 0.00111 -0.00259 0.00272
O12 -0.00080 0.00071 0.00399
O13 0.00154 0.00183 0.00405
O14 0.00151 0.00046 -0.01452
O15 -0.00086 -0.00616 -0.00020
O16 0.00427 0.00650 0.00587
O17 0.00100 0.00016 -0.00117
O18 -0.00075 -0.00058 0.00406
O19 0.00050 0.00297 -0.00451
O20 0.00013 0.00092 0.00361
O21 0.00104 0.00014 -0.00154
O22 0.00028 -0.00310 0.00089
O23 -0.00160 -0.00420 -0.00041
O24 -0.00052 0.00077 -0.00016
O25 0.00175 -0.00004 0.00132
O26 0.00072 -0.00032 0.00413
O27 -0.00016 0.00843 -0.00805
O28 0.00055 0.00001 0.00441
O29 -0.00401 0.00561 0.00404
O30 0.00169 -0.00436 0.00234
O31 -0.00068 0.00184 -0.00120
O32 -0.00124 0.00019 0.00528
Mg1 0.00010 -0.00077 -0.00568
Mg2 0.00048 -0.00145 -0.00386
Mg3 -0.00021 0.00002 -0.00529
Mg4 0.00040 0.00101 -0.00490

Li7 moved by 0.01500 0.00000 -0.00001; energy -32249.290709
Li1 -0.00718 0.00042 -0.00046
Li2 0.00080 0.00235 -0.00124
Li3 0.00100 0.00022 -0.00002
Li4 0.00008 0.00018 0.00133
Li5 0.00081 -0.00310 0.00129
Li6 -0.00100 -0.00009 -0.00026
Li7 -0.07282 -0.00137 0.00073
Li8 0.00036 0.00075 0.00052
Li9 0.00153 0.00514 0.00134
Li10 0.00418 -0.00941 0.00311
Li11 0.00040 -0.00007 0.00054
Li12 0.00405 0.00095 0.00042
Li13 0.00115 -0.00467 -0.00398
Li14 0.00360 0.01060 -0.00353
Li15 0.00025 -0.00046 -0.00006
Li16 -0.00037 -0.00024 -0.00019
N1 0.00309 -0.00404 -0.00825
N2 -0.00181 0.00013 -0.00166
N3 -0.00159 0.00214 -0.00355
N4 0.00090 0.00219 0.00053
N5 -0.00078 0.00041 -0.00233
N6 -0.00145 -0.00003 0.00299
N7 -0.00306 0.00223 0.00538
N8 -0.00114 -0.00311 0.00363
O1 -0.00049 -0.00135 0.00423
O2 -0.00528 -0.00004 -0.00050
O3 -0.00064 -0.00093 0.00005
O4 0.01240 -0.00106 0.00120
O5 0.00135 0.00039 0.00026
O6 -0.00019 -0.00011 0.00022
O7 0.00066 -0.00068 0.00006
O8 -0.00279 0.00290 0.00575
O9 0.00074 -0.00108 0.00146
O10 0.00736 -0.00035 0.00028
O11 0.00043 -0.00177 0.00170
O12 -0.00073 0.00081 0.00077
O13 0.00017 0.00182 0.00135
O14 -0.00003 -0.00092 0.00016
O15 -0.00144 -0.00100 -0.00079
O16 0.00080 0.00103 0.00097
O17 0.00082 -0.00087 0.00156
O18 0.01262 -0.00052 0.00012
O19 0.00104 0.00255 -0.00202
O20 0.00024 0.00119 -0.00084
O21 -0.00069 -0.00029 -0.00109
O22 -0.00068 0.00250 0.00235
O23 0.00022 -0.00059 -0.00097
O24 0.00026 0.00025 0.00039
O25 0.00078 0.00123 -0.00279
O26 -0.00605 -0.00057 0.00042
O27 0.00021 0.00061 -0.00082
O28 0.01190 0.00071 -0.00113
O29 0.00098 -0.00007 -0.00076
O30 0.00103 -0.00127 0.00009
O31 -0.00075 0.00015 -0.00062
O32 0.00046 -0.00220 -0.00582
Mg1 0.00272 -0.01096 -0.00336
Mg2 0.00024 -0.00171 0.00030
Mg3 0.00224 0.01001 0.00175
Mg4 0.02913 0.00112 -0.00019

Li7 moved by -0.01500 0.00000 0.00001; energy -32249.290704
Li1 0.00817 0.00050 -0.00001
Li2 -0.00015 -0.00324 0.00120
Li3 -0.00055 0.00014 -0.00028
Li4 0.00063 0.00004 0.00132
Li5 -0.00048 0.00199 -0.00066
Li6 0.00058 0.00005 -0.00011
Li7 0.07322 0.00253 0.00148
Li8 -0.00020 0.00091 0.00042
Li9 -0.00130 -0.00507 -0.00385
Li10 -0.00436 0.00974 -0.00310
Li11 0.00026 -0.00043 0.00003
Li12 -0.00419 0.00087 0.00036
Li13 -0.00176 0.00462 0.00065
Li14 -0.00459 -0.01000 0.00340
Li15 0.00040 -0.00008 0.00037
Li16 -0.00019 -0.00034 -0.00017
N1 -0.00129 0.00306 0.00245
N2 0.00101 0.00088 -0.00064
N3 -0.00209 0.00178 -0.00357
N4 -0.00162 0.00143 -0.00066
N5 -0.00054 0.00075 -0.00220
N6 -0.00141 -0.00260 0.00308
N7 0.00548 -0.00474 -0.00770
N8 -0.00106 -0.00059 0.00329
O1 0.00063 0.00035 -0.00239
O2 0.00525 0.00009 -0.00051
O3 -0.00012 -0.00163 0.00064
O4 -0.01331 0.00011 -0.00193
O5 -0.00038 0.00091 0.00087
O6 0.00000 -0.00064 0.00017
O7 -0.00064 0.00034 -0.00058
O8 0.00126 -0.00193 -0.00278
O9 0.00058 -0.00120 0.00152
O10 -0.00748 -0.00019 0.00024
O11 -0.00019 -0.00092 0.00108
O12 -0.00089 0.00119 -0.00041
O13 0.00207 0.00151 0.00108
O14 -0.00012 -0.00029 0.00009
O15 -0.00026 0.00001 -0.00102
O16 0.00067 0.00077 0.00116
O17 0.00105 -0.00081 0.00149
O18 -0.01351 -0.00052 -0.00012
O19 0.00065 0.00120 -0.00135
O20 -0.00012 0.00078 0.00054
O21 0.00091 -0.00059 -0.00107
O22 0.00128 -0.00147 -0.00007
O23 -0.00116 -0.00175 -0.00063
O24 0.00006 0.00045 0.00005
O25 -0.00180 -0.00111 0.00365
O26 0.00725 0.00000 0.00062
O27 0.00051 0.00185 -0.00130
O28 -0.01012 -0.00145 -0.00019
O29 -0.00070 0.00031 -0.00067
O30 -0.00118 0.00312 0.00237
O31 0.00057 -0.00078 0.00002
O32 -0.00051 0.00199 0.00627
Mg1 -0.00248 0.00894 0.00113
Mg2 -0.00046 -0.00153 0.00027
Mg3 -0.00293 -0.01046 -0.00315
Mg4 -0.02833 0.00121 -0.00021

Li7 moved by -0.00001 0.01500 0.00000; energy -32249.290844
Li1 0.00051 -0.00538 0.00101
Li2 0.00361 0.00155 -0.00397
Li3 0.00030 0.00015 0.00001
Li4 0.00034 0.00117 0.00089
Li5 -0.00291 0.00108 -0.00337
Li6 -0.00026 -0.00007 -0.00009
Li7 -0.00172 -0.05543 -0.01023
Li8 0.00010 0.00096 0.00029
Li9 0.00502 0.00265 0.00374
Li10 -0.00968 0.00573 -0.00618
Li11 0.00047 -0.00027 0.00054
Li12 -0.00003 0.00112 0.00081
Li13 -0.00477 0.00205 0.00287
Li14 0.00982 0.00681 -0.00679
Li15 0.00020 -0.00028 0.00038
Li16 -0.00031 0.00189 -0.00045
N1 0.00112 -0.00179 -0.00335
N2 -0.00030 0.00078 -0.00064
N3 -0.00003 0.00431 -0.00253
N4 0.00029 0.00259 0.00137
N5 -0.00045 0.00132 -0.00193
N6 -0.00056 -0.00256 0.00206
N7 0.00314 -0.00517 -0.00252
N8 -0.00121 -0.00230 0.00375
O1 -0.00011 -0.00020 0.00073
O2 0.00000 -0.00067 -0.00104
O3 -0.00050 -0.00114 -0.00031
O4 0.00123 0.01457 0.00132
O5 0.00017 0.00011 -0.00055
O6 -0.00036 -0.00145 0.00004
O7 -0.00037 0.00049 -0.00016
O8 -0.00036 0.00198 0.00194
O9 0.00063 -0.00116 0.00109
O10 0.00019 -0.02048 0.00320
O11 0.00010 -0.00144 0.00132
O12 -0.00087 -0.00438 0.00016
O13 0.00105 0.00139 0.00087
O14 -0.00161 -0.00304 0.00040
O15 -0.00106 -0.00103 -0.00124
O16 0.00032 -0.00031 0.00061
O17 0.00085 -0.00101 0.00157
O18 -0.00004 0.01320 0.00001
O19 0.00091 0.00224 -0.00207
O20 0.00016 -0.00453 -0.00029
O21 0.00015 -0.00015 -0.00118
O22 0.00002 0.00197 0.00137
O23 -0.00050 -0.00115 -0.00094
O24 0.00004 -0.00053 -0.00013
O25 -0.00052 0.00082 0.00029
O26 0.00044 0.00030 0.00144
O27 0.00016 0.00131 -0.00071
O28 -0.00034 0.01456 0.00068
O29 -0.00022 0.00074 0.00038
O30 -0.00152 0.00329 0.00097
O31 -0.00018 -0.00020 -0.00045
O32 -0.00085 0.00264 0.00183
Mg1 -0.01020 0.00787 0.00698
Mg2 -0.00002 0.01093 0.00027
Mg3 0.01017 0.00892 0.00759
Mg4 0.00035 -0.00532 -0.00164

Li7 moved by 0.00001 -0.01500 0.00000; energy -32249.290850
Li1 0.00048 0.00630 -0.00150
Li2 -0.00305 -0.00243 0.00397
Li3 0.00015 0.00023 -0.00031
Li4 0.00037 -0.00094 0.00173
Li5 0.00332 -0.00217 0.00403
Li6 -0.00016 0.00004 -0.00029
Li7 0.00207 0.05311 0.00968
Li8 0.00006 0.00069 0.00064
Li9 -0.00469 -0.00262 -0.00623
Li10 0.00929 -0.00548 0.00620
Li11 0.00018 -0.00024 0.00002
Li12 -0.00011 0.00072 0.00001
Li13 0.00408 -0.00216 -0.00618
Li14 -0.01056 -0.00629 0.00665
Li15 0.00045 -0.00027 -0.00008
Li16 -0.00024 -0.00247 0.00010
N1 0.00072 0.00074 -0.00251
N2 -0.00050 0.00024 -0.00166
N3 -0.00364 -0.00041 -0.00455
N4 -0.00102 0.00105 -0.00150
N5 -0.00086 -0.00015 -0.00257
N6 -0.00228 -0.00010 0.00398
N7 -0.00066 0.00256 0.00015
N8 -0.00099 -0.00140 0.00316
O1 0.00023 -0.00080 0.00116
O2 -0.00004 0.00060 0.00002
O3 -0.00026 -0.00142 0.00101
O4 -0.00062 -0.01524 -0.00091
O5 0.00082 0.00119 0.00168
O6 0.00016 0.00069 0.00035
O7 0.00038 -0.00081 -0.00036
O8 -0.00119 -0.00095 0.00109
O9 0.00069 -0.00112 0.00189
O10 -0.00033 0.02006 -0.00276
O11 0.00014 -0.00125 0.00146
O12 -0.00069 0.00638 0.00022
O13 0.00120 0.00193 0.00156
O14 0.00147 0.00183 -0.00016
O15 -0.00065 0.00003 -0.00057
O16 0.00115 0.00210 0.00148
O17 0.00101 -0.00067 0.00148
O18 -0.00088 -0.01130 0.00054
O19 0.00077 0.00152 -0.00130
O20 -0.00009 0.00650 0.00001
O21 0.00007 -0.00073 -0.00098
O22 0.00057 -0.00091 0.00092
O23 -0.00044 -0.00119 -0.00067
O24 0.00026 0.00123 0.00055
O25 -0.00052 -0.00070 0.00062
O26 0.00077 -0.00069 -0.00040
O27 0.00056 0.00115 -0.00140
O28 0.00067 -0.01505 -0.00095
O29 0.00049 -0.00048 -0.00179
O30 0.00135 -0.00140 0.00149
O31 -0.00001 -0.00043 -0.00015
O32 0.00075 -0.00280 -0.00130
Mg1 0.01071 -0.00992 -0.00931
Mg2 -0.00021 -0.01413 0.00031
Mg3 -0.01115 -0.00940 -0.00909
Mg4 0.00046 0.00773 0.00132

Li7 moved by -0.00212 -0.00145 0.01478; energy -32249.290795
Li1 0.00112 0.00302 0.02429
Li2 -0.00194 -0.00423 0.00000
Li3 0.00025 -0.00122 0.00204
Li4 0.00041 -0.00003 0.00073
Li5 0.00217 -0.00324 -0.00018
Li6 -0.00026 -0.00137 0.00217
Li7 0.00996 -0.00379 -0.06068
Li8 0.00004 0.00089 0.00005
Li9 0.00276 0.00431 -0.00183
Li10 0.00371 -0.00534 -0.00248
Li11 0.00024 0.00023 0.00238
Li12 -0.00057 0.00057 0.00314
Li13 -0.00324 0.00497 -0.00172
Li14 -0.00583 -0.00860 -0.00164
Li15 0.00037 0.00016 0.00219
Li16 -0.00026 -0.00012 -0.00077
N1 -0.00113 0.00395 0.00776
N2 0.00099 0.00110 0.00242
N3 -0.00231 0.00083 -0.00334
N4 0.00080 0.00240 0.00401
N5 -0.00079 -0.00001 -0.00183
N6 -0.00308 -0.00241 0.00815
N7 -0.00259 0.00094 0.01193
N8 -0.00199 -0.00294 0.00713
O1 0.00020 0.00095 -0.00435
O2 0.00074 -0.00208 0.00521
O3 -0.00059 -0.00028 -0.00188
O4 -0.00079 -0.00218 0.01471
O5 -0.00030 -0.00032 -0.00176
O6 -0.00018 0.00046 0.00002
O7 0.00011 0.00011 -0.00198
O8 0.00382 -0.00218 -0.00500
O9 0.00082 -0.00109 0.00079
O10 -0.00116 0.00369 0.00865
O11 -0.00017 -0.00019 -0.00088
O12 -0.00008 0.00090 0.00197
O13 0.00070 0.00096 -0.00076
O14 0.00016 0.00068 -0.00011
O15 -0.00137 -0.00165 -0.00195
O16 0.00076 0.00098 0.00127
O17 0.00108 -0.00092 0.00083
O18 -0.00229 0.00119 0.01521
O19 0.00107 0.00304 -0.00411
O20 -0.00070 0.00093 0.00187
O21 0.00096 -0.00022 -0.00294
O22 0.00126 -0.00227 -0.00124
O23 -0.00112 -0.00246 -0.00167
O24 0.00002 0.00032 0.00026
O25 0.00093 0.00232 -0.00406
O26 0.00144 0.00073 0.00572
O27 0.00087 0.00285 -0.00428
O28 -0.00036 -0.00280 0.01343
O29 0.00117 0.00049 -0.00360
O30 0.00057 -0.00098 -0.00082
O31 -0.00019 0.00005 -0.00153
O32 -0.00143 -0.00190 -0.00795
Mg1 -0.00099 0.00738 -0.00479
Mg2 -0.00018 -0.00235 -0.00082
Mg3 0.00006 0.00551 -0.00507
Mg4 -0.00363 0.00035 -0.01233

Li7 moved by 0.00212 0.00145 -0.01478; energy -32249.290788
Li1 -0.00016 -0.00225 -0.02567
Li2 0.00255 0.00330 -0.00008
Li3 0.00020 0.00156 -0.00233
Li4 0.00030 0.00027 0.00192
Li5 -0.00180 0.00213 0.00077
Li6 -0.00016 0.00132 -0.00253
Li7 -0.01023 0.00479 0.06238
Li8 0.00012 0.00076 0.00091
Li9 -0.00248 -0.00426 -0.00079
Li10 -0.00391 0.00551 0.00268
Li11 0.00042 -0.00072 -0.00180
Li12 0.00044 0.00125 -0.00233
Li13 0.00256 -0.00501 -0.00170
Li14 0.00493 0.00910 0.00170
Li15 0.00027 -0.00069 -0.00188
Li16 -0.00030 -0.00047 0.00041
N1 0.00294 -0.00487 -0.01342
N2 -0.00179 -0.00009 -0.00469
N3 -0.00138 0.00307 -0.00381
N4 -0.00153 0.00123 -0.00413
N5 -0.00054 0.00116 -0.00273
N6 0.00024 -0.00023 -0.00211
N7 0.00503 -0.00348 -0.01408
N8 -0.00023 -0.00075 -0.00018
O1 -0.00008 -0.00194 0.00615
O2 -0.00078 0.00208 -0.00622
O3 -0.00017 -0.00227 0.00256
O4 0.00093 0.00140 -0.01481
O5 0.00128 0.00162 0.00288
O6 -0.00001 -0.00120 0.00039
O7 -0.00010 -0.00045 0.00147
O8 -0.00527 0.00314 0.00791
O9 0.00051 -0.00120 0.00221
O10 0.00103 -0.00429 -0.00803
O11 0.00041 -0.00249 0.00364
O12 -0.00151 0.00110 -0.00164
O13 0.00155 0.00236 0.00317
O14 -0.00030 -0.00188 0.00038
O15 -0.00033 0.00066 0.00014
O16 0.00072 0.00082 0.00088
O17 0.00080 -0.00077 0.00224
O18 0.00143 -0.00216 -0.01520
O19 0.00062 0.00072 0.00073
O20 0.00080 0.00104 -0.00220
O21 -0.00074 -0.00067 0.00076
O22 -0.00065 0.00326 0.00349
O23 0.00018 0.00011 0.00006
O24 0.00032 0.00039 0.00021
O25 -0.00195 -0.00218 0.00492
O26 -0.00022 -0.00118 -0.00465
O27 -0.00016 -0.00039 0.00216
O28 0.00169 0.00212 -0.01463
O29 -0.00090 -0.00026 0.00219
O30 -0.00072 0.00283 0.00327
O31 0.00001 -0.00069 0.00092
O32 0.00129 0.00171 0.00837
Mg1 0.00124 -0.00929 0.00267
Mg2 -0.00005 -0.00089 0.00139
Mg3 -0.00075 -0.00581 0.00378
Mg4 0.00442 0.00207 0.01195

Li8 moved by 0.01500 0.00000 -0.00001; energy -32249.290702
Li1 0.00116 0.00077 -0.00023
Li2 0.00036 -0.00006 0.00030
Li3 -0.00029 -0.00007 -0.00039
Li4 0.01516 -0.00012 0.00155
Li5 0.00015 -0.00098 -0.00006
Li6 0.00031 -0.00002 -0.00003
Li7 0.00045 0.00031 -0.00005
Li8 -0.07358 0.00524 0.00109
Li9 0.00014 0.00043 -0.00169
Li10 0.00114 -0.00435 0.00295
Li11 -0.00021 0.00029 0.00095
Li12 -0.00075 0.00037 0.00055
Li13 -0.00031 -0.00043 -0.00133
Li14 0.00064 0.00485 -0.00301
Li15 0.00086 -0.00040 -0.00053
Li16 -0.00832 -0.00028 0.00001
N1 0.00101 -0.00053 -0.00313
N2 -0.00460 -0.01038 -0.00283
N3 -0.00155 0.00218 -0.00318
N4 0.00120 0.00866 0.00098
N5 -0.00101 0.00032 -0.00267
N6 -0.00205 0.00093 0.00403
N7 0.00122 -0.00126 -0.00122
N8 0.00238 -0.00713 0.00059
O1 -0.00004 -0.00060 0.00111
O2 0.00257 -0.00008 -0.00055
O3 0.00035 -0.00358 0.00137
O4 0.00038 -0.00041 -0.00039
O5 -0.00176 -0.00050 -0.00088
O6 0.00006 -0.00021 0.00032
O7 0.00069 -0.00078 -0.00003
O8 -0.00079 0.00050 0.00166
O9 0.00036 -0.00101 0.00116
O10 -0.00383 0.00003 0.00036
O11 -0.00117 0.00287 0.00028
O12 0.02157 0.00202 0.00900
O13 0.00649 0.00356 0.00343
O14 -0.00023 -0.00073 0.00001
O15 -0.00418 -0.00407 -0.00035
O16 0.00059 0.00067 0.00052
O17 0.00126 -0.00103 0.00186
O18 -0.00337 -0.00057 0.00010
O19 0.00128 0.00203 -0.00075
O20 0.02542 -0.00023 -0.01137
O21 0.00356 0.00111 0.00017
O22 0.00022 0.00059 0.00123
O23 0.00618 0.00170 0.00118
O24 0.00029 0.00059 0.00080
O25 -0.00042 0.00013 0.00043
O26 0.00301 -0.00025 0.00052
O27 0.00000 0.00100 -0.00124
O28 0.00015 -0.00008 0.00028
O29 -0.00155 -0.00064 -0.00147
O30 -0.00003 0.00090 0.00123
O31 -0.00198 0.00087 -0.00108
O32 -0.00006 -0.00006 0.00023
Mg1 0.00175 -0.00863 -0.00504
Mg2 0.00860 -0.00164 0.00024
Mg3 0.00124 0.00706 0.00319
Mg4 -0.00012 0.00118 -0.00016

Li8 moved by -0.01500 0.00000 0.00001; energy -32249.290698
Li1 -0.00017 0.00012 -0.00043
Li2 0.00026 -0.00081 -0.00035
Li3 0.00072 0.00045 0.00009
Li4 -0.01444 0.00036 0.00114
Li5 0.00021 -0.00010 0.00068
Li6 -0.00072 -0.00001 -0.00035
Li7 -0.00012 0.00027 -0.00005
Li8 0.07408 -0.00431 -0.00352
Li9 0.00014 -0.00041 -0.00086
Li10 -0.00137 0.00451 -0.00281
Li11 0.00089 -0.00079 -0.00038
Li12 0.00061 0.00147 0.00025
Li13 -0.00035 0.00032 -0.00204
Li14 -0.00156 -0.00443 0.00300
Li15 -0.00023 -0.00015 0.00081
Li16 0.00776 -0.00030 -0.00057
N1 0.00082 -0.00047 -0.00270
N2 0.00379 0.01123 0.00064
N3 -0.00212 0.00174 -0.00394
N4 -0.00191 -0.00489 -0.00114
N5 -0.00031 0.00084 -0.00186
N6 -0.00076 -0.00362 0.00193
N7 0.00123 -0.00130 -0.00109
N8 -0.00468 0.00345 0.00643
O1 0.00017 -0.00041 0.00076
O2 -0.00261 0.00005 -0.00049
O3 -0.00111 0.00096 -0.00064
O4 0.00018 -0.00029 0.00074
O5 0.00274 0.00176 0.00200
O6 -0.00025 -0.00054 0.00008
O7 -0.00070 0.00048 -0.00047
O8 -0.00075 0.00050 0.00136
O9 0.00095 -0.00127 0.00183
O10 0.00371 -0.00048 0.00018
O11 0.00144 -0.00552 0.00246
O12 -0.02116 0.00023 -0.00713
O13 -0.00424 -0.00018 -0.00099
O14 0.00008 -0.00049 0.00024
O15 0.00243 0.00299 -0.00142
O16 0.00089 0.00112 0.00161
O17 0.00062 -0.00066 0.00120
O18 0.00250 -0.00036 -0.00008
O19 0.00043 0.00174 -0.00266
O20 -0.02758 0.00250 0.01284
O21 -0.00334 -0.00187 -0.00229
O22 0.00038 0.00045 0.00106
O23 -0.00722 -0.00392 -0.00290
O24 0.00002 0.00012 -0.00036
O25 -0.00061 -0.00001 0.00045
O26 -0.00180 -0.00020 0.00054
O27 0.00071 0.00145 -0.00084
O28 0.00021 -0.00042 -0.00060
O29 0.00182 0.00094 0.00010
O30 -0.00013 0.00097 0.00123
O31 0.00185 -0.00156 0.00044
O32 -0.00004 -0.00013 0.00025
Mg1 -0.00141 0.00671 0.00289
Mg2 -0.00883 -0.00157 0.00039
Mg3 -0.00201 -0.00741 -0.00450
Mg4 0.00092 0.00123 -0.00014

Li8 moved by -0.00001 0.01500 0.00000; energy -32249.290837
Li1 0.00010 0.00195 -0.00097
Li2 0.00059 -0.00016 0.00033
Li3 0.00082 0.00265 0.00034
Li4 0.00011 -0.00275 0.00077
Li5 -0.00015 -0.00029 0.00069
Li6 -0.00091 0.00177 -0.00056
Li7 0.00009 0.00043 0.00002
Li8 0.00485 -0.05605 -0.00248
Li9 0.00064 -0.00032 -0.00134
Li10 -0.00441 0.00206 -0.00418
Li11 0.00122 -0.00309 0.00037
Li12 0.00054 0.00644 -0.00030
Li13 -0.00088 -0.00041 -0.00176
Li14 0.00409 0.00249 -0.00455
Li15 -0.00061 -0.00227 0.00081
Li16 -0.00021 -0.00657 -0.00203
N1 0.00046 0.00006 -0.00174
N2 -0.00703 0.00894 -0.02937
N3 -0.00199 0.00185 -0.00408
N4 0.00018 0.00379 -0.00290
N5 -0.00098 0.00028 -0.00284
N6 -0.00137 0.00025 0.00609
N7 0.00086 -0.00116 -0.00004
N8 -0.01251 0.00667 0.02470
O1 0.00022 -0.00061 0.00032
O2 -0.00018 -0.00166 -0.00299
O3 -0.00004 -0.00230 0.00114
O4 0.00029 -0.00361 0.00064
O5 0.00115 0.00061 0.00160
O6 0.00006 -0.00003 0.00030
O7 -0.00022 -0.00101 -0.00090
O8 -0.00054 0.00011 0.00078
O9 0.00084 -0.00103 0.00187
O10 0.00002 -0.00037 0.00033
O11 0.00098 -0.00499 0.00881
O12 0.00060 0.01419 0.00126
O13 0.00406 -0.00503 0.01162
O14 0.00013 -0.00048 0.00039
O15 -0.00205 -0.00094 0.00005
O16 0.00085 0.00105 0.00132
O17 0.00064 -0.00053 0.00180
O18 -0.00036 0.00081 -0.00044
O19 0.00304 0.00515 -0.00933
O20 -0.00098 0.01457 0.00032
O21 0.00210 0.01701 -0.00404
O22 0.00077 0.00011 0.00078
O23 -0.00117 0.00319 0.00030
O24 0.00033 0.00052 0.00038
O25 -0.00073 -0.00005 -0.00021
O26 0.00054 -0.00123 0.00405
O27 0.00035 0.00139 -0.00147
O28 0.00024 -0.00359 -0.00022
O29 0.00103 -0.00052 -0.00228
O30 -0.00008 0.00064 0.00086
O31 0.00491 -0.00999 -0.00544
O32 0.00018 -0.00039 -0.00031
Mg1 -0.00736 0.00530 0.00671
Mg2 -0.00027 -0.00144 0.00093
Mg3 0.00661 0.00519 0.00611
Mg4 0.00054 0.00350 -0.00005

Li8 moved by 0.00001 -0.01500 0.00000; energy -32249.290802
Li1 0.00089 -0.00106 0.00030
Li2 0.00003 -0.00072 -0.00039
Li3 -0.00036 -0.00229 -0.00066
Li4 0.00061 0.00298 0.00190
Li5 0.00051 -0.00080 -0.00008
Li6 0.00048 -0.00181 0.00018
Li7 0.00025 0.00015 -0.00011
Li8 -0.00481 0.05971 0.00481
Li9 -0.00036 0.00035 -0.00122
Li10 0.00427 -0.00186 0.00434
Li11 -0.00057 0.00259 0.00020
Li12 -0.00068 -0.00460 0.00111
Li13 0.00023 0.00031 -0.00161
Li14 -0.00512 -0.00204 0.00458
Li15 0.00126 0.00174 -0.00051
Li16 -0.00035 0.00601 0.00145
N1 0.00137 -0.00106 -0.00409
N2 0.00604 -0.00818 0.02657
N3 -0.00169 0.00205 -0.00304
N4 -0.00091 -0.00023 0.00277
N5 -0.00036 0.00088 -0.00171
N6 -0.00150 -0.00286 -0.00003
N7 0.00159 -0.00139 -0.00229
N8 0.01032 -0.01051 -0.01782
O1 -0.00010 -0.00040 0.00155
O2 0.00014 0.00167 0.00193
O3 -0.00072 -0.00023 -0.00047
O4 0.00024 0.00293 -0.00032
O5 -0.00016 0.00071 -0.00048
O6 -0.00025 -0.00072 0.00010
O7 0.00024 0.00065 0.00039
O8 -0.00100 0.00088 0.00224
O9 0.00048 -0.00125 0.00112
O10 -0.00015 -0.00005 0.00022
O11 -0.00070 0.00236 -0.00598
O12 -0.00229 -0.01223 -0.00100
O13 -0.00175 0.00844 -0.00896
O14 -0.00028 -0.00074 -0.00014
O15 0.00036 -0.00001 -0.00186
O16 0.00063 0.00076 0.00081
O17 0.00123 -0.00116 0.00126
O18 -0.00052 -0.00178 0.00048
O19 -0.00139 -0.00143 0.00605
O20 0.00121 -0.01263 -0.00075
O21 -0.00167 -0.01973 0.00093
O22 -0.00018 0.00094 0.00151
O23 0.00021 -0.00537 -0.00199
O24 0.00000 0.00018 0.00007
O25 -0.00029 0.00017 0.00111
O26 0.00067 0.00077 -0.00305
O27 0.00037 0.00106 -0.00065
O28 0.00015 0.00311 -0.00012
O29 -0.00075 0.00075 0.00085
O30 -0.00007 0.00122 0.00161
O31 -0.00508 0.00935 0.00484
O32 -0.00028 0.00021 0.00080
Mg1 0.00750 -0.00723 -0.00876
Mg2 0.00004 -0.00179 -0.00042
Mg3 -0.00721 -0.00557 -0.00735
Mg4 0.00027 -0.00110 -0.00025

Li8 moved by -0.00212 -0.00145 0.01478; energy -32249.290593
Li1 0.00032 0.00018 -0.00175
Li2 0.00046 -0.00032 0.00121
Li3 -0.00062 -0.00058 0.00188
Li4 -0.00146 -0.00011 -0.00487
Li5 0.00000 -0.00030 0.00171
Li6 0.00061 -0.00107 0.00147
Li7 0.00018 0.00010 -0.00049
Li8 0.01313 0.00172 -0.08785
Li9 -0.00031 -0.00019 0.00020
Li10 0.00248 -0.00410 -0.00007
Li11 0.00118 0.00047 0.00397
Li12 0.00002 0.00015 -0.00206
Li13 0.00021 -0.00013 -0.00036
Li14 -0.00365 -0.00545 0.00096
Li15 -0.00045 -0.00035 0.00210
Li16 0.00096 -0.00044 0.02674
N1 -0.00011 -0.00091 0.00035
N2 -0.00413 -0.02794 0.00440
N3 -0.00052 0.00158 0.00040
N4 -0.00256 -0.00491 -0.00341
N5 0.00102 0.00007 0.00241
N6 0.00052 -0.00057 0.00025
N7 0.00029 -0.00154 0.00242
N8 -0.00373 0.00807 0.00867
O1 0.00052 0.00068 -0.00113
O2 -0.00042 -0.00376 -0.00264
O3 0.00000 -0.00068 0.00112
O4 0.00026 -0.00006 0.00340
O5 0.00123 0.00160 0.00411
O6 -0.00028 -0.00059 -0.00105
O7 -0.00079 0.00085 0.00016
O8 -0.00050 0.00028 -0.00037
O9 0.00002 0.00014 -0.00106
O10 0.00039 -0.00285 -0.00223
O11 0.00225 0.00545 -0.00325
O12 0.00213 -0.00030 0.01753
O13 0.00176 0.00765 0.00706
O14 -0.00046 -0.00091 -0.00101
O15 0.00185 0.00387 -0.00050
O16 -0.00002 0.00049 -0.00130
O17 0.00076 0.00066 -0.00148
O18 -0.00002 0.00182 -0.00200
O19 0.00083 -0.00031 -0.00267
O20 -0.01513 0.00061 0.02463
O21 -0.00020 -0.00069 0.00163
O22 0.00047 0.00021 0.00017
O23 0.00279 0.00590 0.01068
O24 -0.00085 -0.00013 -0.00249
O25 -0.00043 0.00120 -0.00187
O26 0.00033 0.00480 -0.00399
O27 -0.00079 -0.00036 0.00010
O28 -0.00003 0.00030 0.00299
O29 0.00010 0.00055 0.00150
O30 0.00000 0.00067 0.00021
O31 0.00126 -0.00255 -0.00102
O32 0.00084 -0.00033 -0.00173
Mg1 -0.00201 0.00785 -0.00269
Mg2 -0.00129 -0.00175 0.00564
Mg3 0.00112 0.00594 -0.00346
Mg4 0.00044 0.00043 -0.00125

Li8 moved by 0.00212 0.00145 -0.01478; energy -32249.290587
Li1 0.00067 0.00072 0.00107
Li2 0.00016 -0.00056 -0.00126
Li3 0.00106 0.00095 -0.00218
Li4 0.00218 0.00033 0.00753
Li5 0.00035 -0.00079 -0.00109
Li6 -0.00103 0.00104 -0.00184
Li7 0.00015 0.00048 0.00040
Li8 -0.01124 -0.00097 0.08804
Li9 0.00057 0.00022 -0.00275
Li10 -0.00265 0.00429 0.00014
Li11 -0.00053 -0.00098 -0.00342
Li12 -0.00016 0.00170 0.00285
Li13 -0.00085 0.00002 -0.00300
Li14 0.00264 0.00585 -0.00102
Li15 0.00110 -0.00020 -0.00181
Li16 -0.00146 -0.00014 -0.02633
N1 0.00194 -0.00010 -0.00616
N2 0.00331 0.02918 -0.00670
N3 -0.00315 0.00234 -0.00750
N4 0.00185 0.00862 0.00331
N5 -0.00234 0.00111 -0.00693
N6 -0.00338 -0.00207 0.00586
N7 0.00216 -0.00102 -0.00472
N8 0.00145 -0.01194 -0.00154
O1 -0.00040 -0.00168 0.00299
O2 0.00037 0.00372 0.00161
O3 -0.00076 -0.00189 -0.00043
O4 0.00028 -0.00063 -0.00303
O5 -0.00025 -0.00032 -0.00301
O6 0.00009 -0.00016 0.00144
O7 0.00080 -0.00120 -0.00069
O8 -0.00104 0.00072 0.00337
O9 0.00130 -0.00242 0.00404
O10 -0.00051 0.00241 0.00278
O11 -0.00202 -0.00813 0.00601
O12 -0.00325 0.00238 -0.01681
O13 0.00046 -0.00431 -0.00469
O14 0.00031 -0.00032 0.00126
O15 -0.00359 -0.00492 -0.00131
O16 0.00149 0.00131 0.00342
O17 0.00111 -0.00235 0.00454
O18 -0.00085 -0.00276 0.00204
O19 0.00087 0.00416 -0.00076
O20 0.01362 0.00160 -0.02387
O21 0.00042 -0.00016 -0.00388
O22 0.00012 0.00084 0.00211
O23 -0.00423 -0.00779 -0.01346
O24 0.00117 0.00083 0.00293
O25 -0.00059 -0.00107 0.00274
O26 0.00087 -0.00515 0.00497
O27 0.00151 0.00283 -0.00223
O28 0.00041 -0.00079 -0.00329
O29 0.00018 -0.00031 -0.00294
O30 -0.00015 0.00120 0.00225
O31 -0.00139 0.00187 0.00036
O32 -0.00094 0.00015 0.00221
Mg1 0.00228 -0.00979 0.00046
Mg2 0.00103 -0.00146 -0.00508
Mg3 -0.00186 -0.00636 0.00206
Mg4 0.00037 0.00196 0.00092

Li9 moved by 0.01500 0.00000 -0.00001; energy -32249.290683
Li1 0.00048 0.00101 0.00010
Li2 0.00095 -0.00082 -0.00012
Li3 -0.00037 0.00036 0.00004
Li4 0.00037 -0.00038 0.00186
Li5 -0.00047 0.00000 0.00019
Li6 0.00039 -0.00003 -0.00030
Li7 0.00159 0.00513 0.00328
Li8 0.00008 0.00132 0.00007
Li9 -0.07620 0.00302 -0.00114
Li10 0.00419 0.00021 0.00011
Li11 -0.00029 -0.00079 -0.00042
Li12 -0.00006 0.00047 -0.00002
Li13 0.01413 0.00021 -0.00202
Li14 -0.00777 0.00033 -0.00019
Li15 0.00095 -0.00008 0.00085
Li16 0.00125 0.00423 -0.00356
N1 0.00294 -0.00808 -0.00402
N2 -0.00036 0.00050 -0.00099
N3 -0.00279 0.00001 -0.00448
N4 -0.00037 0.00175 0.00004
N5 0.00279 0.00545 0.00031
N6 -0.00183 -0.00097 0.00341
N7 -0.00385 0.01109 0.00038
N8 -0.00080 -0.00209 0.00316
O1 0.00078 0.00220 -0.00030
O2 0.00005 0.00029 0.00012
O3 -0.00049 -0.00126 0.00028
O4 -0.00211 -0.00031 0.00038
O5 0.00049 0.00058 0.00046
O6 -0.00197 -0.00151 0.00108
O7 0.00009 -0.00043 -0.00034
O8 -0.00310 0.00175 0.00299
O9 0.00045 -0.00122 0.00189
O10 -0.00010 0.00023 -0.00019
O11 0.00022 -0.00133 0.00130
O12 -0.00316 0.00143 -0.00018
O13 0.00109 0.00171 0.00117
O14 0.00072 0.00026 -0.00010
O15 -0.00087 -0.00035 -0.00097
O16 -0.00079 0.00148 0.00168
O17 0.00133 -0.00076 0.00062
O18 0.02518 -0.00154 0.01112
O19 0.00092 0.00183 -0.00146
O20 0.00261 0.00137 -0.00036
O21 -0.00001 -0.00027 -0.00075
O22 -0.00335 0.00428 0.00049
O23 -0.00042 -0.00125 -0.00081
O24 0.00376 -0.00119 -0.00058
O25 -0.00176 -0.00440 0.00136
O26 0.02458 -0.00149 -0.00919
O27 0.00029 0.00129 -0.00128
O28 0.00274 0.00014 0.00009
O29 0.00029 -0.00011 -0.00114
O30 0.00670 -0.00263 0.00003
O31 -0.00013 -0.00014 -0.00024
O32 0.00630 -0.00189 -0.00235
Mg1 -0.00033 -0.00109 -0.00110
Mg2 0.00222 -0.01018 0.00562
Mg3 0.00009 -0.00037 -0.00070
Mg4 0.00278 -0.00693 -0.00514

Li9 moved by -0.01500 0.00000 0.00001; energy -32249.290677
Li1 0.00051 -0.00012 -0.00077
Li2 -0.00034 -0.00006 0.00006
Li3 0.00080 0.00000 -0.00034
Li4 0.00034 0.00061 0.00078
Li5 0.00083 -0.00109 0.00044
Li6 -0.00080 0.00000 -0.00007
Li7 -0.00123 -0.00458 -0.00341
Li8 0.00008 0.00033 0.00087
Li9 0.07679 -0.00286 0.00209
Li10 -0.00440 -0.00001 -0.00004
Li11 0.00096 0.00027 0.00097
Li12 -0.00009 0.00137 0.00082
Li13 -0.01479 -0.00031 -0.00142
Li14 0.00682 0.00012 0.00034
Li15 -0.00031 -0.00045 -0.00054
Li16 -0.00183 -0.00479 0.00317
N1 -0.00108 0.00692 -0.00177
N2 -0.00045 0.00051 -0.00132
N3 -0.00084 0.00396 -0.00253
N4 -0.00035 0.00188 -0.00016
N5 -0.00419 -0.00428 -0.00494
N6 -0.00103 -0.00166 0.00266
N7 0.00633 -0.01348 -0.00284
N8 -0.00142 -0.00160 0.00376
O1 -0.00065 -0.00314 0.00212
O2 -0.00007 -0.00030 -0.00115
O3 -0.00027 -0.00130 0.00041
O4 0.00267 -0.00039 -0.00003
O5 0.00049 0.00071 0.00067
O6 0.00183 0.00080 -0.00064
O7 -0.00008 0.00009 -0.00018
O8 0.00156 -0.00072 0.00003
O9 0.00086 -0.00105 0.00107
O10 -0.00004 -0.00070 0.00071
O11 0.00002 -0.00137 0.00149
O12 0.00158 0.00058 0.00055
O13 0.00116 0.00160 0.00126
O14 -0.00089 -0.00151 0.00034
O15 -0.00083 -0.00065 -0.00084
O16 0.00225 0.00027 0.00038
O17 0.00057 -0.00094 0.00249
O18 -0.02827 0.00071 -0.01287
O19 0.00077 0.00192 -0.00190
O20 -0.00252 0.00060 0.00005
O21 0.00023 -0.00062 -0.00142
O22 0.00389 -0.00315 0.00175
O23 -0.00051 -0.00107 -0.00079
O24 -0.00344 0.00177 0.00098
O25 0.00076 0.00449 -0.00042
O26 -0.02135 0.00091 0.00866
O27 0.00043 0.00117 -0.00083
O28 -0.00236 -0.00063 -0.00041
O29 -0.00001 0.00036 -0.00029
O30 -0.00699 0.00441 0.00259
O31 -0.00005 -0.00050 -0.00036
O32 -0.00640 0.00165 0.00285
Mg1 0.00062 -0.00085 -0.00108
Mg2 -0.00240 0.00698 -0.00512
Mg3 -0.00084 -0.00001 -0.00065
Mg4 -0.00201 0.00929 0.00478

Li9 moved by -0.00001 0.01500 0.00000; energy -32249.290818
Li1 0.00095 0.00058 -0.00014
Li2 0.00070 0.00115 -0.00044
Li3 -0.00046 0.00268 0.00021
Li4 0.00001 -0.00020 0.00110
Li5 -0.00040 0.00495 -0.00022
Li6 0.00056 0.00178 -0.00065
Li7 0.00523 0.00292 0.00525
Li8 0.00051 0.00049 0.00029
Li9 0.00310 -0.05839 0.00127
Li10 -0.00029 0.00036 0.00003
Li11 -0.00052 -0.00305 0.00023
Li12 -0.00045 0.00110 0.00062
Li13 -0.00015 -0.00261 -0.00152
Li14 -0.00035 -0.00514 0.00089
Li15 0.00123 -0.00222 0.00076
Li16 0.00428 0.00159 -0.00484
N1 0.00028 0.00112 -0.00578
N2 0.00006 0.00101 -0.00002
N3 -0.00187 0.00342 -0.00062
N4 -0.00014 0.00210 0.00083
N5 0.01061 0.00892 0.01872
N6 -0.00100 -0.00172 0.00220
N7 0.00977 0.00540 -0.03094
N8 -0.00084 -0.00198 0.00275
O1 -0.00024 -0.00141 0.00166
O2 0.00023 -0.00303 -0.00037
O3 -0.00061 -0.00134 -0.00018
O4 0.00029 -0.00028 0.00022
O5 0.00039 0.00035 0.00002
O6 -0.00513 -0.01000 -0.00472
O7 -0.00038 0.00014 0.00002
O8 -0.00156 0.00054 0.00251
O9 0.00066 -0.00096 0.00110
O10 0.00026 -0.00323 0.00071
O11 0.00041 -0.00153 0.00080
O12 -0.00078 0.00162 -0.00002
O13 0.00086 0.00133 0.00066
O14 0.00009 -0.00146 -0.00050
O15 -0.00106 -0.00077 -0.00130
O16 -0.00016 0.00026 -0.00045
O17 -0.00118 0.00221 -0.00597
O18 -0.00020 0.01433 0.00006
O19 0.00110 0.00211 -0.00131
O20 0.00023 0.00018 0.00261
O21 -0.00008 -0.00028 -0.00081
O22 0.00152 0.00033 0.00213
O23 -0.00069 -0.00168 -0.00104
O24 -0.00213 0.01569 -0.00417
O25 -0.00199 -0.00367 0.00837
O26 0.00025 0.01392 0.00085
O27 0.00016 0.00136 -0.00056
O28 0.00045 -0.00178 -0.00319
O29 -0.00008 0.00040 -0.00019
O30 -0.00013 0.00595 0.00340
O31 -0.00011 -0.00007 -0.00005
O32 -0.00323 -0.00597 0.01182
Mg1 0.00023 0.00130 -0.00098
Mg2 -0.00920 0.00399 -0.00865
Mg3 -0.00048 0.00023 -0.00057
Mg4 -0.00847 0.00689 0.00814

Li9 moved by 0.00001 -0.01500 0.00000; energy -32249.290826
Li1 0.00003 0.00032 -0.00053
Li2 -0.00008 -0.00201 0.00039
Li3 0.00092 -0.00230 -0.00051
Li4 0.00069 0.00042 0.00154
Li5 0.00076 -0.00603 0.00083
Li6 -0.00099 -0.00181 0.00028
Li7 -0.00498 -0.00234 -0.00543
Li8 -0.00034 0.00116 0.00066
Li9 -0.00289 0.05664 -0.00497
Li10 0.00008 -0.00016 0.00011
Li11 0.00117 0.00254 0.00033
Li12 0.00031 0.00075 0.00018
Li13 -0.00051 0.00250 -0.00186
Li14 -0.00060 0.00561 -0.00074
Li15 -0.00058 0.00167 -0.00046
Li16 -0.00476 -0.00219 0.00442
N1 0.00155 -0.00205 -0.00004
N2 -0.00088 0.00000 -0.00228
N3 -0.00182 0.00047 -0.00649
N4 -0.00058 0.00153 -0.00095
N5 -0.01190 -0.00761 -0.02321
N6 -0.00186 -0.00091 0.00387
N7 -0.00750 -0.00773 0.02905
N8 -0.00138 -0.00170 0.00418
O1 0.00036 0.00037 0.00023
O2 -0.00028 0.00301 -0.00064
O3 -0.00016 -0.00122 0.00086
O4 0.00026 -0.00045 0.00012
O5 0.00059 0.00095 0.00110
O6 0.00494 0.00924 0.00511
O7 0.00040 -0.00048 -0.00054
O8 0.00003 0.00043 0.00049
O9 0.00066 -0.00132 0.00189
O10 -0.00037 0.00276 -0.00017
O11 -0.00016 -0.00116 0.00198
O12 -0.00080 0.00042 0.00036
O13 0.00139 0.00199 0.00177
O14 -0.00022 0.00026 0.00075
O15 -0.00064 -0.00022 -0.00051
O16 0.00164 0.00155 0.00257
O17 0.00301 -0.00386 0.00896
O18 -0.00050 -0.01525 0.00013
O19 0.00059 0.00164 -0.00206
O20 -0.00013 0.00181 -0.00288
O21 0.00030 -0.00061 -0.00136
O22 -0.00091 0.00067 0.00016
O23 -0.00024 -0.00064 -0.00056
O24 0.00259 -0.01338 0.00539
O25 0.00101 0.00373 -0.00752
O26 0.00081 -0.01434 0.00033
O27 0.00056 0.00110 -0.00156
O28 -0.00008 0.00126 0.00292
O29 0.00036 -0.00016 -0.00125
O30 -0.00001 -0.00419 -0.00091
O31 -0.00007 -0.00057 -0.00055
O32 0.00317 0.00546 -0.01148
Mg1 0.00006 -0.00325 -0.00121
Mg2 0.00881 -0.00722 0.00907
Mg3 -0.00026 -0.00061 -0.00079
Mg4 0.00944 -0.00449 -0.00857

Li9 moved by -0.00212 -0.00145 0.01478; energy -32249.290575
Li1 0.00079 0.00049 0.00096
Li2 0.00036 -0.00086 -0.00144
Li3 0.00120 -0.00091 0.00180
Li4 0.00068 0.00019 0.00259
Li5 0.00027 -0.00166 -0.00216
Li6 -0.00119 -0.00133 0.00150
Li7 0.00202 0.00427 -0.00069
Li8 -0.00036 0.00073 0.00195
Li9 0.00897 0.00865 -0.08832
Li10 -0.00069 0.00015 0.00285
Li11 -0.00039 0.00095 0.00408
Li12 -0.00034 0.00104 0.00183
Li13 -0.00266 0.00028 -0.00769
Li14 0.00044 0.00152 0.02346
Li15 0.00096 -0.00011 0.00185
Li16 -0.00354 -0.00579 0.00143
N1 0.00305 -0.00553 -0.00550
N2 0.00060 0.00017 0.00244
N3 -0.00393 0.00303 -0.00645
N4 0.00040 0.00174 0.00313
N5 0.00065 0.00853 0.00163
N6 -0.00282 -0.00180 0.00689
N7 0.00543 -0.03349 0.00649
N8 -0.00267 -0.00241 0.00785
O1 -0.00065 -0.00033 0.00165
O2 -0.00014 0.00022 0.00248
O3 -0.00067 -0.00022 -0.00168
O4 0.00067 -0.00268 -0.00158
O5 -0.00010 0.00045 -0.00123
O6 -0.00083 -0.00174 -0.00057
O7 0.00040 -0.00038 -0.00139
O8 -0.00057 0.00137 0.00445
O9 0.00195 -0.00305 0.00302
O10 0.00010 0.00076 0.00317
O11 -0.00009 -0.00002 -0.00099
O12 -0.00056 0.00314 -0.00149
O13 0.00069 0.00143 -0.00078
O14 0.00071 0.00079 0.00070
O15 -0.00108 -0.00098 -0.00178
O16 0.00118 0.00107 0.00324
O17 0.00093 -0.00315 0.00121
O18 0.00535 -0.00222 0.02122
O19 0.00093 0.00323 -0.00453
O20 -0.00041 0.00495 -0.00366
O21 0.00118 -0.00089 -0.00358
O22 -0.00186 0.00390 0.00158
O23 -0.00052 -0.00151 -0.00183
O24 -0.00016 -0.00035 0.00309
O25 -0.00207 0.00822 -0.00488
O26 -0.00792 -0.00155 0.02060
O27 0.00106 0.00247 -0.00354
O28 -0.00002 -0.00420 -0.00292
O29 0.00082 -0.00031 -0.00306
O30 -0.00519 0.00893 0.01200
O31 0.00006 -0.00048 -0.00152
O32 -0.00252 0.00663 0.00600
Mg1 0.00008 -0.00136 -0.00206
Mg2 0.00528 -0.00972 0.00082
Mg3 -0.00036 -0.00029 -0.00122
Mg4 -0.00288 0.01010 -0.00145

Li9 moved by 0.00212 0.00145 -0.01478; energy -32249.290611
Li1 0.00019 0.00040 -0.00163
Li2 0.00026 -0.00001 0.00139
Li3 -0.00075 0.00127 -0.00211
Li4 0.00002 0.00003 0.00004
Li5 0.00009 0.00056 0.00280
Li6 0.00076 0.00130 -0.00188
Li7 -0.00170 -0.00368 0.00064
Li8 0.00053 0.00092 -0.00102
Li9 -0.00882 -0.00785 0.08630
Li10 0.00049 0.00004 -0.00274
Li11 0.00104 -0.00145 -0.00349
Li12 0.00020 0.00080 -0.00103
Li13 0.00200 -0.00039 0.00430
Li14 -0.00142 -0.00114 -0.02421
Li15 -0.00032 -0.00042 -0.00156
Li16 0.00306 0.00526 -0.00178
N1 -0.00121 0.00450 -0.00034
N2 -0.00142 0.00085 -0.00477
N3 0.00025 0.00090 -0.00070
N4 -0.00113 0.00189 -0.00328
N5 -0.00202 -0.00723 -0.00634
N6 -0.00003 -0.00084 -0.00084
N7 -0.00294 0.03059 -0.00881
N8 0.00046 -0.00128 -0.00094
O1 0.00077 -0.00068 0.00023
O2 0.00010 -0.00024 -0.00353
O3 -0.00009 -0.00234 0.00238
O4 -0.00013 0.00198 0.00191
O5 0.00109 0.00085 0.00237
O6 0.00070 0.00104 0.00101
O7 -0.00039 0.00004 0.00088
O8 -0.00096 -0.00036 -0.00143
O9 -0.00062 0.00075 -0.00001
O10 -0.00022 -0.00124 -0.00267
O11 0.00033 -0.00268 0.00379
O12 -0.00103 -0.00113 0.00184
O13 0.00155 0.00189 0.00322
O14 -0.00086 -0.00200 -0.00044
O15 -0.00062 -0.00002 -0.00003
O16 0.00030 0.00073 -0.00112
O17 0.00095 0.00139 0.00191
O18 -0.00687 0.00129 -0.02162
O19 0.00075 0.00052 0.00117
O20 0.00051 -0.00304 0.00340
O21 -0.00096 0.00000 0.00142
O22 0.00244 -0.00284 0.00071
O23 -0.00042 -0.00082 0.00023
O24 0.00048 0.00097 -0.00258
O25 0.00104 -0.00808 0.00579
O26 0.01053 0.00101 -0.02059
O27 -0.00034 -0.00001 0.00143
O28 0.00040 0.00375 0.00262
O29 -0.00054 0.00055 0.00164
O30 0.00446 -0.00747 -0.00820
O31 -0.00024 -0.00015 0.00092
O32 0.00237 -0.00684 -0.00541
Mg1 0.00022 -0.00058 -0.00010
Mg2 -0.00558 0.00652 -0.00018
Mg3 -0.00038 -0.00008 -0.00012
Mg4 0.00372 -0.00771 0.00120

Li10 moved by 0.01500 0.00000 -0.00001; energy -32249.290704
Li1 0.00183 -0.00435 -0.00283
Li2 0.00003 -0.00026 -0.00004
Li3 0.00029 0.00045 0.00011
Li4 0.00128 0.00413 -0.00100
Li5 0.00046 -0.00054 0.00035
Li6 -0.00027 -0.00009 -0.00038
Li7 0.00443 -0.00925 0.00354
Li8 0.00136 -0.00349 0.00281
Li9 0.00444 -0.00017 -0.00126
Li10 -0.07325 -0.00851 0.00006
Li11 0.00111 -0.00033 0.00044
Li12 0.00105 0.00527 0.00261
Li13 -0.00757 -0.00032 -0.00183
Li14 0.01380 0.00019 0.00001
Li15 -0.00047 -0.00044 0.00010
Li16 0.00348 -0.00957 -0.00325
N1 0.00118 0.00083 -0.00294
N2 -0.00054 0.00025 -0.00132
N3 -0.00054 0.00243 -0.00274
N4 -0.00009 0.00210 0.00006
N5 -0.00162 0.00024 -0.00252
N6 0.00150 -0.00420 -0.00177
N7 0.00116 -0.00279 -0.00157
N8 -0.00616 0.00119 0.00945
O1 -0.00032 -0.00129 0.00132
O2 0.00016 -0.00033 -0.00136
O3 -0.00029 -0.00126 0.00027
O4 0.01231 -0.00050 0.00004
O5 0.00055 0.00077 0.00037
O6 0.00039 -0.00001 -0.00003
O7 -0.00126 0.00182 0.00087
O8 0.00023 0.00029 0.00150
O9 0.00043 -0.00063 0.00102
O10 0.00002 -0.00073 0.00101
O11 -0.00001 -0.00138 0.00148
O12 0.01024 0.00023 0.00039
O13 0.00126 0.00154 0.00150
O14 -0.00070 -0.00138 0.00020
O15 -0.00082 -0.00088 -0.00088
O16 0.00129 0.00062 0.00053
O17 0.00108 -0.00108 0.00162
O18 0.01342 -0.00029 0.00169
O19 0.00232 0.00325 -0.00479
O20 -0.00415 0.00076 0.00010
O21 0.00150 -0.00264 -0.00681
O22 0.00107 0.00012 0.00137
O23 -0.00057 -0.00085 -0.00079
O24 -0.00055 0.00048 0.00024
O25 -0.00020 0.00066 0.00032
O26 0.01233 0.00006 0.00023
O27 -0.00053 0.00025 0.00192
O28 -0.00422 -0.00067 -0.00050
O29 -0.00191 0.00222 0.00313
O30 -0.00084 0.00151 0.00104
O31 0.00134 -0.00267 -0.00141
O32 -0.00116 0.00001 0.00074
Mg1 -0.00004 -0.00083 -0.00111
Mg2 0.00503 0.01334 0.00512
Mg3 0.00014 -0.00019 -0.00069
Mg4 0.00563 0.01695 -0.00570

Li10 moved by -0.01500 0.00000 0.00001; energy -32249.290707
Li1 -0.00088 0.00519 0.00212
Li2 0.00058 -0.00061 -0.00001
Li3 0.00016 -0.00009 -0.00042
Li4 -0.00061 -0.00386 0.00361
Li5 -0.00009 -0.00055 0.00028
Li6 -0.00015 0.00006 -0.00001
Li7 -0.00411 0.00970 -0.00355
Li8 -0.00116 0.00519 -0.00190
Li9 -0.00416 0.00020 -0.00125
Li10 0.07305 0.00862 -0.00246
Li11 -0.00045 -0.00017 0.00011
Li12 -0.00115 -0.00347 -0.00184
Li13 0.00692 0.00021 -0.00173
Li14 -0.01476 0.00026 0.00002
Li15 0.00111 -0.00010 0.00020
Li16 -0.00401 0.00910 0.00297
N1 0.00066 -0.00183 -0.00289
N2 -0.00028 0.00077 -0.00099
N3 -0.00313 0.00149 -0.00437
N4 -0.00062 0.00153 -0.00018
N5 0.00029 0.00093 -0.00201
N6 -0.00431 0.00155 0.00780
N7 0.00129 0.00024 -0.00076
N8 0.00397 -0.00490 -0.00250
O1 0.00045 0.00027 0.00056
O2 -0.00023 0.00031 0.00033
O3 -0.00048 -0.00129 0.00042
O4 -0.01175 -0.00022 0.00032
O5 0.00044 0.00052 0.00076
O6 -0.00058 -0.00073 0.00043
O7 0.00127 -0.00215 -0.00138
O8 -0.00177 0.00071 0.00151
O9 0.00089 -0.00165 0.00196
O10 -0.00012 0.00026 -0.00049
O11 0.00025 -0.00132 0.00131
O12 -0.01182 0.00183 -0.00003
O13 0.00098 0.00178 0.00093
O14 0.00055 0.00016 0.00006
O15 -0.00088 -0.00011 -0.00093
O16 0.00019 0.00117 0.00158
O17 0.00080 -0.00061 0.00145
O18 -0.01283 -0.00053 -0.00053
O19 -0.00064 0.00050 0.00144
O20 0.00424 0.00113 -0.00041
O21 -0.00134 0.00177 0.00465
O22 -0.00047 0.00092 0.00091
O23 -0.00037 -0.00148 -0.00081
O24 0.00086 0.00022 0.00020
O25 -0.00083 -0.00054 0.00057
O26 -0.01256 -0.00055 0.00193
O27 0.00124 0.00219 -0.00400
O28 0.00459 0.00027 0.00018
O29 0.00217 -0.00195 -0.00451
O30 0.00068 0.00035 0.00142
O31 -0.00153 0.00204 0.00082
O32 0.00106 -0.00020 -0.00026
Mg1 0.00033 -0.00112 -0.00106
Mg2 -0.00532 -0.01642 -0.00444
Mg3 -0.00089 -0.00019 -0.00066
Mg4 -0.00475 -0.01471 0.00552

Li10 moved by -0.00001 0.01500 0.00000; energy -32249.290915
Li1 -0.00406 0.00271 0.00422
Li2 0.00019 0.00062 -0.00005
Li3 0.00032 0.00030 -0.00007
Li4 0.00464 0.00191 -0.00332
Li5 0.00032 -0.00043 0.00033
Li6 -0.00030 0.00012 -0.00009
Li7 -0.00932 0.00587 -0.00633
Li8 -0.00438 0.00279 -0.00426
Li9 0.00025 0.00027 -0.00118
Li10 -0.00861 -0.04515 -0.00099
Li11 0.00040 -0.00037 0.00031
Li12 0.00424 0.00319 0.00515
Li13 -0.00041 -0.00536 -0.00084
Li14 -0.00050 -0.00270 -0.00023
Li15 0.00027 -0.00044 0.00008
Li16 -0.00990 0.00606 0.00602
N1 0.00147 -0.00130 -0.00384
N2 -0.00038 0.00154 -0.00136
N3 -0.00117 0.00250 -0.00255
N4 0.00092 0.00459 0.00056
N5 -0.00077 0.00075 -0.00216
N6 -0.00133 -0.00159 0.00318
N7 0.00115 -0.00149 -0.00101
N8 0.00039 -0.00463 0.00324
O1 -0.00009 -0.00054 0.00136
O2 -0.00065 -0.00561 0.00007
O3 -0.00025 -0.00178 0.00041
O4 0.00058 -0.01196 -0.00333
O5 0.00015 -0.00079 0.00011
O6 0.00000 -0.00018 0.00019
O7 -0.00032 0.00078 -0.00017
O8 -0.00100 0.00098 0.00248
O9 0.00048 -0.00100 0.00101
O10 -0.00066 -0.00563 -0.00042
O11 -0.00002 -0.00167 0.00169
O12 -0.00102 -0.01460 0.00457
O13 0.00123 0.00063 0.00115
O14 -0.00024 -0.00096 -0.00011
O15 -0.00226 -0.00283 -0.00062
O16 0.00042 0.00051 0.00024
O17 0.00097 -0.00103 0.00168
O18 -0.00122 0.01510 -0.00042
O19 0.00109 0.00262 -0.00209
O20 -0.00003 -0.00014 -0.00078
O21 -0.00070 0.00161 -0.00062
O22 0.00015 0.00088 0.00135
O23 -0.00057 -0.00242 -0.00088
O24 0.00012 0.00021 0.00010
O25 -0.00048 0.00030 0.00016
O26 -0.00033 0.01553 0.00103
O27 0.00034 0.00154 -0.00157
O28 0.00004 -0.00138 0.00061
O29 0.00062 0.00084 -0.00074
O30 -0.00013 0.00087 0.00119
O31 -0.00150 0.00163 -0.00073
O32 -0.00002 0.00015 0.00022
Mg1 0.00015 0.00346 -0.00093
Mg2 0.01562 0.01000 0.01135
Mg3 -0.00036 0.01222 -0.00030
Mg4 0.01651 0.01295 -0.01208

Li10 moved by 0.00001 -0.01500 0.00000; energy -32249.290910
Li1 0.00510 -0.00181 -0.00495
Li2 0.00042 -0.00149 0.00002
Li3 0.00013 0.00008 -0.00024
Li4 -0.00388 -0.00169 0.00591
Li5 0.00004 -0.00066 0.00030
Li6 -0.00013 -0.00015 -0.00029
Li7 0.00984 -0.00534 0.00633
Li8 0.00448 -0.00114 0.00515
Li9 0.00003 -0.00025 -0.00138
Li10 0.00841 0.04583 0.00126
Li11 0.00026 -0.00014 0.00025
Li12 -0.00444 -0.00135 -0.00440
Li13 -0.00024 0.00524 -0.00270
Li14 -0.00044 0.00315 0.00020
Li15 0.00038 -0.00011 0.00022
Li16 0.00916 -0.00658 -0.00627
N1 0.00035 0.00033 -0.00197
N2 -0.00045 -0.00053 -0.00099
N3 -0.00249 0.00141 -0.00455
N4 -0.00164 -0.00095 -0.00072
N5 -0.00056 0.00041 -0.00238
N6 -0.00154 -0.00102 0.00290
N7 0.00130 -0.00105 -0.00131
N8 -0.00263 0.00100 0.00373
O1 0.00021 -0.00047 0.00050
O2 0.00063 0.00559 -0.00113
O3 -0.00051 -0.00079 0.00028
O4 -0.00003 0.01012 0.00359
O5 0.00083 0.00209 0.00104
O6 -0.00018 -0.00056 0.00021
O7 0.00034 -0.00113 -0.00034
O8 -0.00053 0.00000 0.00052
O9 0.00083 -0.00128 0.00197
O10 0.00051 0.00515 0.00092
O11 0.00027 -0.00103 0.00111
O12 -0.00056 0.01727 -0.00422
O13 0.00103 0.00269 0.00131
O14 0.00010 -0.00025 0.00036
O15 0.00055 0.00183 -0.00117
O16 0.00105 0.00129 0.00188
O17 0.00091 -0.00065 0.00138
O18 0.00022 -0.01603 0.00032
O19 0.00060 0.00114 -0.00129
O20 0.00012 0.00214 0.00047
O21 0.00093 -0.00253 -0.00157
O22 0.00046 0.00014 0.00093
O23 -0.00036 0.00010 -0.00071
O24 0.00020 0.00050 0.00033
O25 -0.00054 -0.00018 0.00073
O26 0.00166 -0.01598 -0.00011
O27 0.00039 0.00092 -0.00056
O28 0.00033 0.00085 -0.00093
O29 -0.00034 -0.00062 -0.00069
O30 -0.00002 0.00098 0.00128
O31 0.00133 -0.00230 0.00014
O32 -0.00008 -0.00034 0.00026
Mg1 0.00014 -0.00540 -0.00126
Mg2 -0.01552 -0.01309 -0.01060
Mg3 -0.00038 -0.01260 -0.00106
Mg4 -0.01603 -0.01069 0.01198

Li10 moved by -0.00212 -0.00145 0.01478; energy -32249.290755
Li1 -0.00230 0.00530 -0.00079
Li2 0.00034 -0.00050 -0.00073
Li3 0.00013 0.00067 0.00202
Li4 -0.00297 -0.00489 0.00235
Li5 0.00015 -0.00046 -0.00018
Li6 -0.00017 0.00037 0.00186
Li7 0.00354 -0.00499 -0.00272
Li8 0.00316 -0.00293 0.00050
Li9 -0.00041 -0.00002 0.00152
Li10 0.01264 0.00459 -0.06561
Li11 0.00047 -0.00163 0.00252
Li12 0.00222 0.00485 -0.00050
Li13 0.00051 0.00136 0.02217
Li14 -0.00249 0.00029 -0.00654
Li15 0.00015 -0.00160 0.00254
Li16 -0.00251 0.00625 -0.00329
N1 -0.00022 -0.00195 0.00201
N2 -0.00067 -0.00029 -0.00079
N3 -0.00013 0.00234 0.00038
N4 -0.00074 0.00057 0.00013
N5 0.00087 0.00093 0.00111
N6 -0.00421 0.00196 0.01221
N7 0.00048 -0.00229 0.00293
N8 -0.00660 0.00078 0.01733
O1 0.00049 0.00120 -0.00231
O2 -0.00074 0.00064 0.00158
O3 -0.00024 -0.00123 -0.00026
O4 -0.00174 -0.00003 0.01380
O5 0.00061 0.00075 0.00077
O6 -0.00074 -0.00138 -0.00062
O7 0.00108 -0.00288 -0.00253
O8 -0.00016 0.00090 -0.00103
O9 0.00033 -0.00005 -0.00069
O10 0.00074 -0.00003 0.00225
O11 0.00026 -0.00145 0.00078
O12 -0.00215 0.00483 0.01146
O13 0.00097 0.00166 0.00133
O14 -0.00082 -0.00175 -0.00084
O15 -0.00065 0.00093 -0.00114
O16 -0.00021 0.00008 -0.00114
O17 0.00063 0.00024 -0.00054
O18 -0.00122 -0.00232 0.01509
O19 0.00251 0.00449 -0.00654
O20 0.00044 -0.00012 0.00427
O21 -0.00009 -0.00282 -0.01019
O22 0.00024 0.00102 -0.00048
O23 -0.00054 -0.00009 -0.00101
O24 -0.00052 -0.00031 -0.00171
O25 -0.00043 0.00131 -0.00232
O26 -0.00167 -0.00145 0.01576
O27 0.00096 0.00277 -0.00580
O28 0.00096 0.00111 0.00445
O29 0.00429 -0.00215 -0.00638
O30 -0.00017 0.00130 0.00003
O31 0.00111 -0.00299 -0.00249
O32 0.00093 0.00017 -0.00184
Mg1 0.00021 -0.00128 -0.00223
Mg2 0.00166 0.00543 -0.00596
Mg3 -0.00048 -0.00130 -0.00164
Mg4 -0.00706 -0.01383 -0.00229

Li10 moved by 0.00212 0.00145 -0.01478; energy -32249.290763
Li1 0.00331 -0.00446 0.00017
Li2 0.00027 -0.00038 0.00066
Li3 0.00032 -0.00031 -0.00233
Li4 0.00372 0.00521 0.00031
Li5 0.00021 -0.00063 0.00079
Li6 -0.00025 -0.00042 -0.00225
Li7 -0.00322 0.00561 0.00254
Li8 -0.00302 0.00462 0.00049
Li9 0.00067 0.00005 -0.00407
Li10 -0.01210 -0.00441 0.06385
Li11 0.00019 0.00114 -0.00197
Li12 -0.00236 -0.00303 0.00136
Li13 -0.00113 -0.00139 -0.02485
Li14 0.00155 0.00016 0.00653
Li15 0.00049 0.00108 -0.00226
Li16 0.00198 -0.00686 0.00286
N1 0.00206 0.00095 -0.00784
N2 -0.00013 0.00132 -0.00148
N3 -0.00353 0.00158 -0.00749
N4 0.00004 0.00307 -0.00021
N5 -0.00221 0.00024 -0.00567
N6 0.00139 -0.00465 -0.00629
N7 0.00199 -0.00026 -0.00529
N8 0.00443 -0.00449 -0.01060
O1 -0.00037 -0.00222 0.00418
O2 0.00069 -0.00065 -0.00259
O3 -0.00053 -0.00132 0.00094
O4 0.00229 -0.00075 -0.01347
O5 0.00037 0.00054 0.00032
O6 0.00056 0.00063 0.00102
O7 -0.00109 0.00259 0.00205
O8 -0.00137 0.00011 0.00404
O9 0.00099 -0.00224 0.00368
O10 -0.00085 -0.00044 -0.00170
O11 -0.00002 -0.00124 0.00199
O12 0.00058 -0.00265 -0.01122
O13 0.00127 0.00165 0.00108
O14 0.00066 0.00053 0.00109
O15 -0.00106 -0.00195 -0.00068
O16 0.00168 0.00171 0.00326
O17 0.00124 -0.00194 0.00362
O18 0.00079 0.00143 -0.01456
O19 -0.00083 -0.00076 0.00321
O20 -0.00035 0.00208 -0.00459
O21 0.00034 0.00195 0.00811
O22 0.00036 0.00003 0.00276
O23 -0.00040 -0.00226 -0.00060
O24 0.00084 0.00101 0.00216
O25 -0.00060 -0.00120 0.00323
O26 0.00179 0.00096 -0.01366
O27 -0.00025 -0.00033 0.00375
O28 -0.00058 -0.00159 -0.00478
O29 -0.00409 0.00242 0.00505
O30 0.00001 0.00057 0.00245
O31 -0.00130 0.00237 0.00191
O32 -0.00104 -0.00035 0.00234
Mg1 0.00008 -0.00067 0.00006
Mg2 -0.00197 -0.00877 0.00643
Mg3 -0.00026 0.00092 0.00029
Mg4 0.00780 0.01616 0.00185

Li11 moved by 0.01500 0.00000 -0.00001; energy -32249.290871
Li1 0.00126 0.00124 -0.00101
Li2 0.00107 -0.00119 0.00068
Li3 0.00081 0.00016 -0.00018
Li4 0.00097 -0.00084 0.00052
Li5 -0.00059 0.00013 -0.00045
Li6 -0.00079 0.00001 -0.00015
Li7 0.00024 0.00044 -0.00012
Li8 -0.00047 0.00172 0.00134
Li9 -0.00049 -0.00084 -0.00217
Li10 0.00068 0.00017 0.00031
Li11 -0.05144 0.00069 -0.00025
Li12 -0.00093 0.00019 0.00108
Li13 0.00031 0.00085 -0.00091
Li14 -0.00127 0.00018 -0.00026
Li15 0.01463 -0.00028 0.00016
Li16 0.00016 -0.00020 -0.00030
N1 0.00079 0.00005 -0.00217
N2 0.00072 0.00218 0.00047
N3 -0.00133 -0.00876 0.01149
N4 -0.00052 0.00127 -0.00072
N5 -0.00470 0.01217 -0.01767
N6 -0.00101 0.00975 -0.01163
N7 0.00244 -0.00314 -0.00290
N8 -0.00534 -0.01412 0.01866
O1 -0.00092 -0.00046 0.00083
O2 -0.00032 -0.00006 -0.00011
O3 -0.00139 -0.00130 0.00041
O4 -0.00033 -0.00025 -0.00022
O5 0.00080 0.00034 0.00069
O6 -0.00106 -0.00837 0.00294
O7 0.00241 -0.00730 0.00245
O8 -0.00049 0.00081 0.00140
O9 0.00827 -0.00148 -0.00043
O10 0.00043 -0.00010 -0.00020
O11 0.00140 -0.00149 0.00150
O12 -0.00142 0.00085 -0.00029
O13 0.00011 0.00236 0.00102
O14 0.00215 0.00651 -0.00270
O15 -0.00232 0.00002 -0.00071
O16 -0.00197 0.00147 -0.00683
O17 0.01143 0.00064 0.00518
O18 0.00013 -0.00072 -0.00011
O19 0.01227 0.00011 -0.00458
O20 0.00067 0.00124 0.00029
O21 0.00370 0.00025 -0.00793
O22 -0.00122 0.00001 0.00090
O23 0.00229 -0.00226 -0.00168
O24 0.00372 -0.00020 0.00710
O25 0.00075 0.00024 0.00030
O26 0.00019 -0.00001 0.00057
O27 0.00820 0.00130 0.00049
O28 0.00083 -0.00041 0.00025
O29 -0.00289 -0.00054 0.00708
O30 0.00259 0.00208 0.00217
O31 -0.00107 0.00783 -0.00281
O32 -0.00106 -0.00085 0.00037
Mg1 -0.00017 -0.00091 -0.00116
Mg2 -0.00114 -0.00184 0.00060
Mg3 -0.00006 -0.00035 -0.00050
Mg4 0.00031 0.00107 -0.00013

Li11 moved by -0.01500 0.00000 0.00001; energy -32249.290861
Li1 -0.00026 -0.00034 0.00035
Li2 -0.00046 0.00032 -0.00074
Li3 -0.00039 0.00020 -0.00013
Li4 -0.00025 0.00107 0.00213
Li5 0.00095 -0.00121 0.00107
Li6 0.00039 -0.00004 -0.00023
Li7 0.00010 0.00015 0.00003
Li8 0.00062 -0.00006 -0.00041
Li9 0.00076 0.00085 -0.00037
Li10 -0.00089 0.00003 -0.00020
Li11 0.05200 -0.00117 0.00074
Li12 0.00078 0.00164 -0.00028
Li13 -0.00096 -0.00095 -0.00247
Li14 0.00032 0.00027 0.00023
Li15 -0.01399 -0.00026 0.00014
Li16 -0.00072 -0.00038 -0.00005
N1 0.00106 -0.00113 -0.00369
N2 -0.00159 -0.00131 -0.00281
N3 -0.00241 0.01267 -0.01858
N4 -0.00019 0.00243 0.00062
N5 0.00340 -0.01103 0.01316
N6 -0.00192 -0.01237 0.01767
N7 -0.00006 0.00072 0.00062
N8 0.00316 0.01046 -0.01177
O1 0.00104 -0.00053 0.00104
O2 0.00029 0.00004 -0.00092
O3 0.00063 -0.00128 0.00028
O4 0.00088 -0.00044 0.00056
O5 0.00017 0.00093 0.00040
O6 0.00085 0.00761 -0.00252
O7 -0.00240 0.00701 -0.00299
O8 -0.00106 0.00020 0.00165
O9 -0.00755 -0.00021 0.00296
O10 -0.00056 -0.00037 0.00072
O11 -0.00116 -0.00115 0.00128
O12 -0.00016 0.00115 0.00065
O13 0.00218 0.00101 0.00147
O14 -0.00230 -0.00777 0.00298
O15 0.00061 -0.00106 -0.00112
O16 0.00346 0.00031 0.00895
O17 -0.00888 -0.00178 -0.00261
O18 -0.00101 -0.00020 0.00014
O19 -0.00986 0.00306 0.00176
O20 -0.00059 0.00073 -0.00059
O21 -0.00346 -0.00113 0.00573
O22 0.00181 0.00108 0.00141
O23 -0.00322 -0.00009 -0.00003
O24 -0.00339 0.00089 -0.00663
O25 -0.00177 -0.00017 0.00060
O26 0.00103 -0.00042 0.00048
O27 -0.00809 0.00058 -0.00216
O28 -0.00046 -0.00008 -0.00057
O29 0.00319 0.00080 -0.00851
O30 -0.00274 -0.00018 0.00041
O31 0.00087 -0.00847 0.00219
O32 0.00100 0.00061 0.00006
Mg1 0.00047 -0.00104 -0.00103
Mg2 0.00092 -0.00140 -0.00004
Mg3 -0.00069 -0.00003 -0.00085
Mg4 0.00049 0.00134 -0.00018

Li11 moved by -0.00001 0.01500 0.00000; energy -32249.290950
Li1 0.00053 0.00225 -0.00171
Li2 0.00029 0.00146 -0.00116
Li3 0.00018 0.00479 0.00079
Li4 0.00020 -0.00198 0.00103
Li5 0.00000 0.00209 -0.00055
Li6 -0.00015 0.00516 0.00072
Li7 0.00035 0.00028 0.00046
Li8 0.00062 -0.00202 0.00100
Li9 -0.00039 -0.00278 -0.00040
Li10 -0.00018 -0.00002 -0.00138
Li11 0.00124 -0.04026 0.00634
Li12 0.00008 0.00351 -0.00072
Li13 -0.00021 -0.00200 -0.00168
Li14 -0.00049 0.00008 -0.00142
Li15 0.00032 -0.00633 0.00199
Li16 -0.00019 -0.00056 -0.00141
N1 0.00062 0.00063 -0.00052
N2 0.00469 0.01664 0.00908
N3 -0.00379 0.01275 -0.01637
N4 -0.00013 0.00317 0.00222
N5 -0.00109 0.01366 -0.01608
N6 0.00044 0.00957 -0.00932
N7 -0.00439 0.01490 0.00903
N8 -0.00065 0.01174 -0.01026
O1 0.00006 -0.00079 -0.00071
O2 0.00011 -0.00153 0.00001
O3 -0.00035 -0.00164 -0.00119
O4 0.00008 -0.00189 0.00106
O5 0.00040 0.00007 -0.00015
O6 -0.00015 -0.00599 0.00097
O7 0.00005 -0.00454 0.00079
O8 -0.00074 -0.00007 0.00069
O9 -0.00232 -0.00253 0.00291
O10 -0.00022 -0.00169 0.00146
O11 -0.00035 -0.00580 0.00026
O12 -0.00096 0.00249 0.00078
O13 -0.00174 -0.00269 -0.00449
O14 -0.00006 -0.00497 0.00124
O15 -0.00141 -0.00093 -0.00162
O16 0.00158 0.00077 0.00786
O17 0.00455 -0.00046 0.00528
O18 -0.00075 0.00138 0.00057
O19 -0.00288 0.00210 0.00193
O20 0.00041 0.00258 0.00006
O21 -0.00170 -0.00045 0.00374
O22 0.00094 0.00017 0.00040
O23 -0.00180 -0.00296 0.00024
O24 0.00206 0.00040 0.00503
O25 -0.00007 -0.00459 -0.00058
O26 0.00072 0.00138 0.00105
O27 0.00282 -0.00038 0.00042
O28 0.00053 -0.00194 0.00038
O29 -0.00091 -0.00004 0.00600
O30 0.00125 -0.00057 0.00254
O31 0.00005 -0.00593 0.00034
O32 0.00336 -0.00459 -0.00550
Mg1 -0.00029 -0.00057 -0.00006
Mg2 -0.00009 -0.00195 -0.00236
Mg3 0.00002 0.00011 0.00006
Mg4 0.00000 0.00143 0.00086

Li11 moved by 0.00001 -0.01500 0.00000; energy -32249.290957
Li1 0.00046 -0.00135 0.00103
Li2 0.00032 -0.00234 0.00111
Li3 0.00029 -0.00442 -0.00110
Li4 0.00052 0.00220 0.00160
Li5 0.00036 -0.00318 0.00116
Li6 -0.00029 -0.00519 -0.00110
Li7 -0.00001 0.00031 -0.00056
Li8 -0.00046 0.00366 -0.00007
Li9 0.00067 0.00281 -0.00214
Li10 -0.00002 0.00021 0.00148
Li11 -0.00072 0.03977 -0.00574
Li12 -0.00022 -0.00167 0.00152
Li13 -0.00044 0.00190 -0.00168
Li14 -0.00046 0.00038 0.00138
Li15 0.00032 0.00578 -0.00169
Li16 -0.00036 -0.00003 0.00105
N1 0.00121 -0.00160 -0.00533
N2 -0.00549 -0.01568 -0.01106
N3 0.00002 -0.00885 0.00924
N4 -0.00060 0.00043 -0.00233
N5 -0.00014 -0.01248 0.01150
N6 -0.00341 -0.01217 0.01540
N7 0.00687 -0.01740 -0.01168
N8 -0.00146 -0.01543 0.01722
O1 0.00006 -0.00023 0.00259
O2 -0.00015 0.00152 -0.00105
O3 -0.00040 -0.00091 0.00187
O4 0.00046 0.00120 -0.00071
O5 0.00058 0.00123 0.00127
O6 -0.00005 0.00530 -0.00058
O7 0.00001 0.00415 -0.00130
O8 -0.00080 0.00106 0.00233
O9 0.00338 0.00042 -0.00013
O10 0.00010 0.00122 -0.00093
O11 0.00057 0.00312 0.00241
O12 -0.00062 -0.00048 -0.00043
O13 0.00400 0.00605 0.00691
O14 -0.00005 0.00379 -0.00100
O15 -0.00029 -0.00005 -0.00019
O16 -0.00010 0.00103 -0.00575
O17 -0.00240 -0.00108 -0.00244
O18 -0.00012 -0.00232 -0.00054
O19 0.00484 0.00152 -0.00506
O20 -0.00032 -0.00060 -0.00037
O21 0.00193 -0.00045 -0.00588
O22 -0.00034 0.00086 0.00189
O23 0.00087 0.00090 -0.00159
O24 -0.00174 0.00031 -0.00460
O25 -0.00097 0.00470 0.00158
O26 0.00049 -0.00182 0.00000
O27 -0.00234 0.00267 -0.00234
O28 -0.00016 0.00144 -0.00070
O29 0.00120 0.00028 -0.00742
O30 -0.00140 0.00216 -0.00036
O31 -0.00024 0.00523 -0.00093
O32 -0.00344 0.00436 0.00600
Mg1 0.00058 -0.00138 -0.00212
Mg2 -0.00013 -0.00129 0.00293
Mg3 -0.00076 -0.00049 -0.00141
Mg4 0.00081 0.00098 -0.00117

Li11 moved by -0.00212 -0.00145 0.01478; energy -32249.290900
Li1 0.00030 -0.00039 0.00160
Li2 0.00031 -0.00102 0.00177
Li3 0.00010 0.00045 -0.00517
Li4 -0.00045 0.00114 0.00342
Li5 0.00016 -0.00058 0.00269
Li6 -0.00008 0.00021 -0.00535
Li7 0.00039 0.00053 0.00206
Li8 0.00077 0.00106 0.00410
Li9 -0.00040 0.00035 0.00243
Li10 -0.00004 0.00013 0.00242
Li11 0.00697 0.00946 -0.04625
Li12 0.00016 0.00095 0.00246
Li13 0.00028 0.00061 0.00008
Li14 -0.00044 0.00020 0.00254
Li15 -0.00169 0.00213 -0.00653
Li16 -0.00033 -0.00050 0.00218
N1 0.00090 0.00304 -0.00560
N2 0.00458 0.02036 -0.00400
N3 0.00018 -0.00603 0.00614
N4 -0.00031 0.00540 -0.00247
N5 -0.00241 -0.01265 0.00849
N6 -0.00345 -0.01248 0.01656
N7 -0.00439 0.01926 -0.00356
N8 0.00205 -0.01229 0.00960
O1 0.00043 -0.00143 0.00355
O2 0.00021 0.00023 -0.00440
O3 -0.00042 -0.00213 0.00281
O4 0.00024 -0.00023 -0.00336
O5 0.00089 0.00035 0.00087
O6 0.00031 0.00564 -0.00030
O7 -0.00174 0.00520 -0.00114
O8 -0.00142 -0.00002 0.00185
O9 -0.00015 -0.00006 0.00083
O10 -0.00030 -0.00021 -0.00357
O11 -0.00067 -0.00768 0.00783
O12 -0.00134 0.00078 -0.00351
O13 -0.00180 -0.00425 -0.00376
O14 0.00094 0.00258 -0.00011
O15 -0.00089 -0.00302 -0.00019
O16 0.00050 0.00072 -0.00185
O17 -0.00228 -0.00085 0.00082
O18 -0.00066 -0.00064 -0.00447
O19 0.00190 0.00176 -0.00079
O20 0.00051 0.00068 -0.00458
O21 -0.00141 0.00053 -0.00236
O22 0.00085 -0.00178 0.00194
O23 -0.00180 -0.00471 0.01148
O24 0.00041 0.00146 -0.00314
O25 -0.00011 -0.00664 0.00723
O26 0.00103 -0.00069 -0.00326
O27 -0.00138 0.00196 -0.00159
O28 0.00034 -0.00024 -0.00420
O29 0.00124 0.00005 -0.00573
O30 0.00049 -0.00259 0.01345
O31 -0.00027 0.00364 0.00019
O32 0.00365 -0.00596 -0.00467
Mg1 -0.00048 -0.00092 0.00290
Mg2 -0.00013 -0.00201 0.00489
Mg3 0.00018 -0.00028 0.00293
Mg4 -0.00005 0.00151 0.00380

Li11 moved by 0.00212 0.00145 -0.01478; energy -32249.290892
Li1 0.00069 0.00129 -0.00227
Li2 0.00031 0.00015 -0.00181
Li3 0.00036 -0.00008 0.00487
Li4 0.00115 -0.00092 -0.00077
Li5 0.00020 -0.00051 -0.00207
Li6 -0.00035 -0.00024 0.00497
Li7 -0.00006 0.00005 -0.00216
Li8 -0.00060 0.00059 -0.00313
Li9 0.00069 -0.00033 -0.00502
Li10 -0.00016 0.00006 -0.00232
Li11 -0.00641 -0.00989 0.04688
Li12 -0.00030 0.00090 -0.00167
Li13 -0.00094 -0.00071 -0.00345
Li14 -0.00051 0.00025 -0.00258
Li15 0.00234 -0.00268 0.00682
Li16 -0.00022 -0.00008 -0.00253
N1 0.00093 -0.00404 -0.00021
N2 -0.00540 -0.01935 0.00167
N3 -0.00393 0.00996 -0.01319
N4 -0.00042 -0.00177 0.00232
N5 0.00127 0.01393 -0.01294
N6 0.00047 0.00977 -0.01046
N7 0.00685 -0.02185 0.00125
N8 -0.00409 0.00858 -0.00285
O1 -0.00031 0.00043 -0.00169
O2 -0.00025 -0.00024 0.00336
O3 -0.00034 -0.00043 -0.00211
O4 0.00031 -0.00046 0.00371
O5 0.00010 0.00095 0.00027
O6 -0.00052 -0.00638 0.00068
O7 0.00174 -0.00554 0.00063
O8 -0.00011 0.00101 0.00116
O9 0.00143 -0.00215 0.00211
O10 0.00018 -0.00026 0.00409
O11 0.00091 0.00494 -0.00500
O12 -0.00025 0.00122 0.00387
O13 0.00405 0.00756 0.00619
O14 -0.00109 -0.00376 0.00034
O15 -0.00080 0.00203 -0.00161
O16 0.00097 0.00108 0.00389
O17 0.00446 -0.00057 0.00200
O18 -0.00021 -0.00029 0.00451
O19 -0.00016 0.00191 -0.00246
O20 -0.00042 0.00129 0.00427
O21 0.00157 -0.00139 0.00027
O22 -0.00026 0.00282 0.00033
O23 0.00090 0.00299 -0.01233
O24 -0.00014 -0.00080 0.00353
O25 -0.00092 0.00682 -0.00640
O26 0.00017 0.00025 0.00431
O27 0.00181 0.00022 -0.00037
O28 0.00003 -0.00026 0.00389
O29 -0.00095 0.00020 0.00435
O30 -0.00064 0.00381 -0.01178
O31 0.00008 -0.00433 -0.00076
O32 -0.00375 0.00578 0.00516
Mg1 0.00077 -0.00102 -0.00508
Mg2 -0.00011 -0.00123 -0.00432
Mg3 -0.00093 -0.00010 -0.00428
Mg4 0.00086 0.00090 -0.00410

Li12 moved by 0.01500 0.00000 -0.00001; energy -32249.290868
Li1 0.01515 0.00075 -0.00064
Li2 0.00032 -0.00086 0.00035
Li3 -0.00023 -0.00050 -0.00110
Li4 0.00101 -0.00034 0.00117
Li5 0.00015 -0.00018 0.00002
Li6 0.00029 0.00031 0.00073
Li7 0.00429 0.00033 0.00005
Li8 -0.00060 0.00143 0.00052
Li9 0.00016 -0.00037 -0.00158
Li10 0.00098 0.00445 0.00297
Li11 -0.00052 -0.00010 0.00041
Li12 -0.05143 -0.00308 -0.00060
Li13 -0.00034 0.00037 -0.00134
Li14 0.00062 -0.00382 -0.00291
Li15 0.00115 -0.00026 0.00007
Li16 -0.00054 -0.00028 -0.00017
N1 0.00057 -0.00011 -0.00252
N2 0.00251 0.00442 0.00053
N3 -0.00180 0.00190 -0.00340
N4 -0.00119 0.00031 -0.00077
N5 -0.00064 0.00061 -0.00221
N6 0.00219 -0.01207 0.00197
N7 0.00159 -0.00157 -0.00157
N8 -0.00703 0.01438 0.00231
O1 -0.00015 -0.00048 0.00068
O2 0.00367 0.00012 -0.00052
O3 -0.00066 -0.00129 0.00056
O4 0.01842 -0.00076 0.00600
O5 -0.00132 0.00116 0.00101
O6 -0.00008 -0.00047 0.00022
O7 -0.00500 0.00518 -0.00173
O8 -0.00058 0.00024 0.00102
O9 0.00058 -0.00108 0.00136
O10 -0.00236 -0.00012 0.00020
O11 0.00066 -0.00136 0.00069
O12 -0.00097 0.00103 -0.00019
O13 0.00493 0.00070 0.00075
O14 -0.00010 -0.00052 0.00004
O15 -0.00020 0.00011 -0.00108
O16 0.00069 0.00085 0.00095
O17 0.00101 -0.00087 0.00152
O18 -0.00245 -0.00067 -0.00003
O19 -0.00018 -0.00335 -0.00030
O20 0.00004 0.00097 0.00041
O21 0.00747 -0.00347 -0.00295
O22 0.00030 0.00030 0.00104
O23 -0.00232 -0.00209 -0.00010
O24 0.00015 0.00039 0.00023
O25 -0.00034 0.00001 0.00074
O26 0.00340 -0.00016 0.00060
O27 0.00105 0.00504 -0.00273
O28 0.01261 -0.00066 -0.00146
O29 -0.00289 0.00177 0.00133
O30 -0.00009 0.00112 0.00131
O31 0.00637 -0.00535 -0.00029
O32 -0.00018 0.00015 0.00069
Mg1 0.00178 0.00579 -0.00482
Mg2 0.00038 -0.00166 0.00023
Mg3 0.00104 -0.00748 0.00306
Mg4 -0.01131 0.00124 -0.00077

Li12 moved by -0.01500 0.00000 0.00001; energy -32249.290872
Li1 -0.01415 0.00013 0.00004
Li2 0.00029 -0.00001 -0.00040
Li3 0.00066 0.00087 0.00080
Li4 -0.00030 0.00058 0.00148
Li5 0.00021 -0.00091 0.00060
Li6 -0.00070 -0.00035 -0.00113
Li7 -0.00396 0.00024 -0.00012
Li8 0.00076 0.00021 0.00041
Li9 0.00013 0.00039 -0.00097
Li10 -0.00122 -0.00423 -0.00284
Li11 0.00119 -0.00040 0.00015
Li12 0.05094 0.00510 -0.00098
Li13 -0.00032 -0.00048 -0.00203
Li14 -0.00154 0.00430 0.00290
Li15 -0.00053 -0.00029 0.00022
Li16 -0.00001 -0.00031 -0.00019
N1 0.00127 -0.00089 -0.00332
N2 -0.00326 -0.00339 -0.00275
N3 -0.00187 0.00201 -0.00372
N4 0.00044 0.00326 0.00055
N5 -0.00069 0.00056 -0.00232
N6 -0.00507 0.00961 0.00404
N7 0.00086 -0.00099 -0.00075
N8 0.00471 -0.01818 0.00479
O1 0.00028 -0.00053 0.00119
O2 -0.00371 -0.00012 -0.00052
O3 -0.00010 -0.00127 0.00015
O4 -0.01630 -0.00009 -0.00434
O5 0.00231 0.00018 0.00016
O6 -0.00011 -0.00028 0.00018
O7 0.00508 -0.00561 0.00129
O8 -0.00095 0.00075 0.00200
O9 0.00074 -0.00120 0.00163
O10 0.00223 -0.00037 0.00032
O11 -0.00043 -0.00133 0.00206
O12 -0.00060 0.00097 0.00055
O13 -0.00268 0.00278 0.00173
O14 -0.00005 -0.00070 0.00022
O15 -0.00149 -0.00108 -0.00071
O16 0.00079 0.00095 0.00117
O17 0.00086 -0.00081 0.00154
O18 0.00157 -0.00026 0.00005
O19 0.00185 0.00713 -0.00313
O20 0.00004 0.00100 -0.00071
O21 -0.00722 0.00260 0.00078
O22 0.00030 0.00074 0.00125
O23 0.00135 -0.00028 -0.00154
O24 0.00016 0.00032 0.00021
O25 -0.00069 0.00011 0.00014
O26 -0.00219 -0.00029 0.00046
O27 -0.00034 -0.00266 0.00067
O28 -0.01362 0.00001 0.00223
O29 0.00318 -0.00156 -0.00275
O30 -0.00007 0.00075 0.00116
O31 -0.00633 0.00479 -0.00053
O32 0.00008 -0.00033 -0.00020
Mg1 -0.00146 -0.00777 0.00267
Mg2 -0.00061 -0.00157 0.00034
Mg3 -0.00181 0.00707 -0.00437
Mg4 0.01212 0.00117 0.00019

Li12 moved by -0.00001 0.01500 0.00000; energy -32249.290805
Li1 0.00076 -0.00235 0.00058
Li2 0.00002 -0.00064 -0.00029
Li3 -0.00065 -0.00260 -0.00028
Li4 0.00074 0.00176 0.00123
Li5 0.00052 -0.00072 0.00004
Li6 0.00072 -0.00203 0.00037
Li7 0.00020 0.00049 -0.00038
Li8 -0.00047 0.00634 0.00015
Li9 -0.00031 0.00019 -0.00120
Li10 0.00430 0.00237 0.00493
Li11 -0.00040 0.00233 0.00046
Li12 -0.00411 -0.06052 0.00975
Li13 0.00018 0.00014 -0.00160
Li14 -0.00462 0.00208 0.00428
Li15 0.00112 0.00162 -0.00045
Li16 -0.00035 0.00086 -0.00003
N1 0.00137 -0.00103 -0.00411
N2 0.00811 0.01069 0.02066
N3 -0.00156 0.00222 -0.00285
N4 -0.00021 0.00336 0.00307
N5 -0.00022 0.00104 -0.00142
N6 -0.00253 0.00061 -0.00049
N7 0.00160 -0.00148 -0.00223
N8 0.01201 0.00227 -0.02968
O1 -0.00013 -0.00043 0.00160
O2 0.00010 -0.00022 0.00190
O3 -0.00050 -0.00098 -0.00007
O4 0.00002 0.01394 -0.00018
O5 -0.00024 -0.00014 -0.00119
O6 -0.00028 -0.00082 0.00002
O7 0.00163 -0.00009 0.00113
O8 -0.00099 0.00088 0.00230
O9 0.00046 -0.00128 0.00108
O10 -0.00015 -0.00001 0.00018
O11 -0.00115 0.00086 -0.00586
O12 -0.00068 -0.00224 0.00029
O13 -0.00065 0.01774 -0.00418
O14 -0.00033 -0.00083 -0.00023
O15 -0.00085 -0.00140 -0.00152
O16 0.00058 0.00067 0.00064
O17 0.00122 -0.00114 0.00111
O18 -0.00048 -0.00017 0.00016
O19 -0.00156 -0.00199 0.00709
O20 -0.00014 -0.00216 0.00047
O21 -0.00485 0.00200 0.00992
O22 -0.00013 0.00091 0.00151
O23 -0.00448 -0.01109 -0.00617
O24 -0.00008 0.00010 -0.00014
O25 -0.00030 0.00021 0.00104
O26 0.00075 -0.00072 -0.00291
O27 0.00004 0.00030 -0.00018
O28 -0.00010 0.01329 0.00019
O29 -0.00076 0.00019 0.00040
O30 -0.00010 0.00125 0.00157
O31 -0.00150 0.00638 0.00371
O32 -0.00030 0.00022 0.00083
Mg1 0.00623 0.00334 -0.00779
Mg2 0.00002 -0.00125 0.00037
Mg3 -0.00681 0.00465 -0.00768
Mg4 0.00033 -0.00695 0.00008

Li12 moved by 0.00001 -0.01500 0.00000; energy -32249.290771
Li1 0.00023 0.00324 -0.00124
Li2 0.00060 -0.00023 0.00024
Li3 0.00110 0.00298 -0.00002
Li4 -0.00003 -0.00153 0.00141
Li5 -0.00016 -0.00036 0.00058
Li6 -0.00115 0.00201 -0.00075
Li7 0.00013 0.00008 0.00026
Li8 0.00063 -0.00469 0.00080
Li9 0.00058 -0.00017 -0.00136
Li10 -0.00443 -0.00217 -0.00476
Li11 0.00105 -0.00285 0.00010
Li12 0.00399 0.06369 -0.00762
Li13 -0.00083 -0.00025 -0.00178
Li14 0.00361 -0.00163 -0.00426
Li15 -0.00047 -0.00217 0.00074
Li16 -0.00020 -0.00144 -0.00032
N1 0.00047 0.00002 -0.00172
N2 -0.00895 -0.00984 -0.02302
N3 -0.00210 0.00169 -0.00426
N4 -0.00050 0.00029 -0.00319
N5 -0.00111 0.00013 -0.00313
N6 -0.00032 -0.00333 0.00653
N7 0.00085 -0.00108 -0.00009
N8 -0.01406 -0.00614 0.03628
O1 0.00026 -0.00057 0.00027
O2 -0.00013 0.00016 -0.00296
O3 -0.00027 -0.00157 0.00076
O4 0.00045 -0.01464 0.00045
O5 0.00122 0.00142 0.00230
O6 0.00009 0.00007 0.00038
O7 -0.00164 -0.00019 -0.00165
O8 -0.00055 0.00011 0.00073
O9 0.00087 -0.00100 0.00191
O10 0.00002 -0.00050 0.00036
O11 0.00142 -0.00358 0.00872
O12 -0.00092 0.00424 0.00005
O13 0.00279 -0.01635 0.00589
O14 0.00019 -0.00039 0.00049
O15 -0.00086 0.00039 -0.00029
O16 0.00089 0.00113 0.00148
O17 0.00065 -0.00055 0.00195
O18 -0.00039 -0.00074 -0.00012
O19 0.00321 0.00578 -0.01044
O20 0.00025 0.00413 -0.00079
O21 0.00509 -0.00193 -0.01224
O22 0.00072 0.00013 0.00077
O23 0.00355 0.00878 0.00457
O24 0.00040 0.00060 0.00058
O25 -0.00073 -0.00009 -0.00016
O26 0.00046 0.00031 0.00391
O27 0.00069 0.00219 -0.00196
O28 0.00052 -0.01380 -0.00058
O29 0.00103 0.00008 -0.00180
O30 -0.00005 0.00061 0.00089
O31 0.00128 -0.00694 -0.00426
O32 0.00019 -0.00040 -0.00033
Mg1 -0.00605 -0.00529 0.00570
Mg2 -0.00024 -0.00199 0.00021
Mg3 0.00619 -0.00503 0.00644
Mg4 0.00048 0.00935 -0.00068

Li12 moved by -0.00212 -0.00145 0.01478; energy -32249.290603
Li1 -0.00183 0.00160 -0.00706
Li2 0.00062 -0.00052 0.00131
Li3 -0.00054 0.00163 0.00364
Li4 0.00033 -0.00067 -0.00009
Li5 -0.00019 -0.00072 0.00178
Li6 0.00049 0.00045 0.00179
Li7 -0.00039 0.00066 0.00275
Li8 0.00037 -0.00049 -0.00201
Li9 -0.00024 0.00027 0.00015
Li10 0.00152 0.00397 -0.00100
Li11 0.00119 -0.00163 0.00231
Li12 0.00763 0.01586 -0.08596
Li13 0.00010 0.00011 -0.00041
Li14 -0.00238 0.00492 -0.00029
Li15 -0.00053 -0.00181 0.00194
Li16 -0.00026 -0.00012 -0.00086
N1 -0.00043 -0.00092 0.00168
N2 -0.00046 0.00887 -0.00003
N3 -0.00079 0.00169 -0.00060
N4 -0.00188 0.00235 -0.00355
N5 0.00053 0.00009 0.00107
N6 0.00142 -0.00837 0.00082
N7 -0.00023 -0.00166 0.00399
N8 0.00094 -0.03491 0.01491
O1 0.00078 0.00094 -0.00204
O2 -0.00061 0.00384 -0.00421
O3 0.00064 -0.00315 0.00228
O4 0.00113 -0.00195 0.01787
O5 0.00112 0.00096 0.00321
O6 -0.00019 -0.00061 -0.00082
O7 -0.00359 0.00398 -0.00003
O8 -0.00028 -0.00007 -0.00129
O9 0.00026 -0.00006 -0.00036
O10 0.00027 0.00250 -0.00146
O11 0.00030 -0.00446 0.00220
O12 -0.00045 0.00207 0.00323
O13 0.00089 0.00075 0.00551
O14 -0.00036 -0.00097 -0.00074
O15 -0.00034 0.00123 -0.00013
O16 0.00015 0.00074 -0.00064
O17 0.00066 0.00049 -0.00067
O18 -0.00015 -0.00284 -0.00151
O19 -0.00064 0.00983 -0.00721
O20 -0.00012 0.00184 0.00270
O21 -0.00156 0.00422 0.00445
O22 0.00063 0.00021 -0.00013
O23 -0.00054 -0.00149 -0.00085
O24 -0.00050 0.00015 -0.00163
O25 -0.00047 0.00151 -0.00288
O26 0.00032 -0.00438 -0.00339
O27 -0.00022 0.00249 -0.00135
O28 -0.00111 -0.00108 0.01429
O29 -0.00001 0.00156 0.00244
O30 0.00007 0.00070 -0.00013
O31 -0.00355 0.00898 0.00503
O32 0.00113 -0.00075 -0.00280
Mg1 -0.00312 -0.01008 -0.00092
Mg2 -0.00022 -0.00165 -0.00043
Mg3 0.00281 -0.00747 -0.00128
Mg4 0.00191 0.00152 0.03742

Li12 moved by 0.00212 0.00145 -0.01478; energy -32249.290599
Li1 0.00283 -0.00071 0.00639
Li2 0.00000 -0.00035 -0.00136
Li3 0.00100 -0.00128 -0.00396
Li4 0.00038 0.00090 0.00273
Li5 0.00054 -0.00037 -0.00116
Li6 -0.00092 -0.00049 -0.00217
Li7 0.00072 -0.00008 -0.00284
Li8 -0.00022 0.00215 0.00294
Li9 0.00051 -0.00024 -0.00270
Li10 -0.00172 -0.00378 0.00107
Li11 -0.00053 0.00113 -0.00173
Li12 -0.00796 -0.01448 0.08549
Li13 -0.00074 -0.00022 -0.00295
Li14 0.00141 -0.00445 0.00023
Li15 0.00118 0.00126 -0.00163
Li16 -0.00030 -0.00047 0.00050
N1 0.00226 -0.00009 -0.00750
N2 -0.00032 -0.00798 -0.00206
N3 -0.00288 0.00222 -0.00649
N4 0.00117 0.00127 0.00346
N5 -0.00185 0.00107 -0.00559
N6 -0.00428 0.00577 0.00526
N7 0.00268 -0.00089 -0.00630
N8 -0.00317 0.03165 -0.00798
O1 -0.00065 -0.00194 0.00391
O2 0.00057 -0.00381 0.00315
O3 -0.00141 0.00061 -0.00161
O4 -0.00002 0.00120 -0.01698
O5 -0.00015 0.00034 -0.00209
O6 0.00000 -0.00014 0.00122
O7 0.00362 -0.00434 -0.00050
O8 -0.00126 0.00106 0.00430
O9 0.00106 -0.00221 0.00333
O10 -0.00040 -0.00298 0.00199
O11 -0.00006 0.00185 0.00051
O12 -0.00114 -0.00007 -0.00285
O13 0.00137 0.00270 -0.00313
O14 0.00021 -0.00025 0.00099
O15 -0.00136 -0.00223 -0.00168
O16 0.00132 0.00106 0.00275
O17 0.00121 -0.00217 0.00372
O18 -0.00072 0.00191 0.00156
O19 0.00234 -0.00609 0.00381
O20 0.00021 0.00013 -0.00298
O21 0.00184 -0.00506 -0.00671
O22 -0.00003 0.00083 0.00241
O23 -0.00043 -0.00089 -0.00082
O24 0.00081 0.00055 0.00206
O25 -0.00055 -0.00139 0.00377
O26 0.00089 0.00389 0.00440
O27 0.00095 -0.00003 -0.00077
O28 0.00045 0.00045 -0.01360
O29 0.00029 -0.00133 -0.00388
O30 -0.00022 0.00116 0.00259
O31 0.00395 -0.00941 -0.00665
O32 -0.00123 0.00057 0.00328
Mg1 0.00334 0.00807 -0.00129
Mg2 0.00000 -0.00159 0.00099
Mg3 -0.00350 0.00708 -0.00012
Mg4 -0.00106 0.00092 -0.03669

Li13 moved by 0.01500 0.00000 -0.00001; energy -32249.290685
Li1 0.00052 -0.00005 -0.00071
Li2 -0.00035 0.00014 -0.00017
Li3 0.00082 0.00023 -0.00024
Li4 0.00035 0.00055 0.00087
Li5 0.00082 -0.00088 0.00019
Li6 -0.00080 0.00022 0.00002
Li7 0.00161 -0.00415 -0.00324
Li8 0.00010 0.00027 0.00096
Li9 0.01460 0.00020 -0.00159
Li10 -0.00735 0.00001 -0.00008
Li11 0.00096 -0.00013 0.00101
Li12 -0.00008 0.00143 0.00088
Li13 -0.07549 -0.01058 -0.00228
Li14 0.00380 0.00015 0.00008
Li15 -0.00030 -0.00087 -0.00054
Li16 0.00120 -0.00509 0.00332
N1 -0.00389 0.01163 -0.00163
N2 -0.00037 0.00051 -0.00099
N3 0.00182 0.00666 -0.00094
N4 -0.00028 0.00188 0.00015
N5 -0.00141 -0.00141 -0.00320
N6 -0.00108 -0.00161 0.00272
N7 0.00341 -0.00915 -0.00247
N8 -0.00147 -0.00154 0.00381
O1 -0.00123 -0.00500 0.00201
O2 -0.00014 -0.00036 -0.00097
O3 -0.00028 -0.00126 0.00022
O4 0.00285 -0.00062 -0.00002
O5 0.00044 0.00068 0.00051
O6 0.00060 0.00026 -0.00007
O7 -0.00007 0.00005 -0.00021
O8 0.00547 -0.00172 -0.00049
O9 0.00102 -0.00095 0.00042
O10 -0.00008 -0.00073 0.00093
O11 0.00001 -0.00132 0.00129
O12 0.00175 0.00076 0.00039
O13 0.00111 0.00157 0.00110
O14 -0.00212 -0.00199 0.00091
O15 -0.00085 -0.00068 -0.00094
O16 0.00422 -0.00095 -0.00027
O17 0.00065 -0.00076 0.00173
O18 0.02257 0.00030 -0.00913
O19 0.00077 0.00196 -0.00191
O20 -0.00232 0.00086 0.00003
O21 0.00025 -0.00064 -0.00148
O22 0.00676 -0.00309 0.00044
O23 -0.00054 -0.00111 -0.00089
O24 -0.00148 0.00098 0.00075
O25 0.00017 0.00266 -0.00060
O26 0.02652 0.00099 0.01180
O27 0.00044 0.00121 -0.00084
O28 -0.00219 -0.00081 -0.00051
O29 0.00001 0.00033 -0.00036
O30 -0.00379 0.00487 0.00053
O31 -0.00005 -0.00054 -0.00038
O32 -0.00254 0.00118 0.00218
Mg1 0.00063 -0.00085 -0.00112
Mg2 0.00248 0.00649 -0.00511
Mg3 -0.00085 -0.00004 -0.00068
Mg4 0.00270 0.00988 0.00479

Li13 moved by -0.01500 0.00000 0.00001; energy -32249.290693
Li1 0.00047 0.00095 0.00004
Li2 0.00096 -0.00101 0.00013
Li3 -0.00036 0.00014 -0.00005
Li4 0.00037 -0.00032 0.00177
Li5 -0.00046 -0.00021 0.00042
Li6 0.00036 -0.00026 -0.00040
Li7 -0.00130 0.00470 0.00310
Li8 0.00006 0.00138 -0.00002
Li9 -0.01432 -0.00018 -0.00104
Li10 0.00714 0.00019 0.00036
Li11 -0.00032 -0.00037 -0.00043
Li12 -0.00006 0.00041 -0.00007
Li13 0.07520 0.01067 0.00239
Li14 -0.00475 0.00030 -0.00015
Li15 0.00096 0.00032 0.00083
Li16 -0.00173 0.00453 -0.00372
N1 0.00576 -0.01248 -0.00434
N2 -0.00044 0.00050 -0.00131
N3 -0.00556 -0.00275 -0.00626
N4 -0.00045 0.00175 -0.00027
N5 0.00012 0.00263 -0.00123
N6 -0.00177 -0.00103 0.00335
N7 -0.00094 0.00643 0.00020
N8 -0.00074 -0.00215 0.00311
O1 0.00138 0.00396 -0.00008
O2 0.00009 0.00034 -0.00006
O3 -0.00048 -0.00130 0.00047
O4 -0.00230 -0.00007 0.00036
O5 0.00054 0.00062 0.00062
O6 -0.00081 -0.00104 0.00045
O7 0.00009 -0.00039 -0.00031
O8 -0.00701 0.00265 0.00352
O9 0.00032 -0.00134 0.00260
O10 -0.00003 0.00026 -0.00041
O11 0.00023 -0.00137 0.00149
O12 -0.00333 0.00123 -0.00004
O13 0.00114 0.00174 0.00133
O14 0.00201 0.00082 -0.00062
O15 -0.00086 -0.00031 -0.00087
O16 -0.00274 0.00262 0.00235
O17 0.00121 -0.00092 0.00131
O18 -0.02148 -0.00114 0.00762
O19 0.00091 0.00180 -0.00146
O20 0.00242 0.00112 -0.00033
O21 -0.00003 -0.00024 -0.00068
O22 -0.00630 0.00404 0.00198
O23 -0.00040 -0.00121 -0.00072
O24 0.00179 -0.00033 -0.00037
O25 -0.00119 -0.00248 0.00144
O26 -0.02752 -0.00161 -0.01254
O27 0.00028 0.00125 -0.00127
O28 0.00255 0.00030 0.00019
O29 0.00026 -0.00009 -0.00107
O30 0.00358 -0.00292 0.00189
O31 -0.00014 -0.00010 -0.00022
O32 0.00243 -0.00134 -0.00170
Mg1 -0.00034 -0.00110 -0.00107
Mg2 -0.00274 -0.00968 0.00562
Mg3 0.00010 -0.00034 -0.00067
Mg4 -0.00184 -0.00751 -0.00515

Li13 moved by -0.00001 0.01500 0.00000; energy -32249.290819
Li1 0.00010 0.00058 -0.00015
Li2 -0.00026 0.00510 -0.00054
Li3 0.00098 0.00199 -0.00059
Li4 0.00076 -0.00020 0.00109
Li5 0.00061 0.00103 -0.00011
Li6 -0.00087 0.00246 0.00017
Li7 -0.00444 0.00240 0.00453
Li8 -0.00030 0.00046 0.00031
Li9 0.00039 -0.00255 -0.00116
Li10 -0.00037 -0.00519 0.00098
Li11 0.00123 -0.00221 0.00089
Li12 0.00035 0.00112 0.00065
Li13 -0.01093 -0.05826 -0.00047
Li14 -0.00014 0.00047 -0.00001
Li15 -0.00053 -0.00307 0.00010
Li16 -0.00517 0.00175 -0.00523
N1 0.00915 0.00600 -0.03272
N2 -0.00017 0.00077 -0.00021
N3 0.00886 0.01016 0.01726
N4 0.00007 0.00234 0.00101
N5 -0.00065 0.00205 0.00086
N6 -0.00111 -0.00144 0.00226
N7 0.00065 0.00046 -0.00407
N8 -0.00075 -0.00220 0.00269
O1 -0.00120 -0.00419 0.00894
O2 -0.00031 -0.00310 -0.00084
O3 -0.00008 -0.00150 -0.00018
O4 0.00033 -0.00185 -0.00283
O5 0.00022 0.00032 0.00004
O6 0.00009 -0.00120 -0.00043
O7 -0.00004 0.00008 -0.00001
O8 -0.00444 -0.00509 0.01296
O9 -0.00125 0.00179 -0.00593
O10 -0.00046 -0.00320 0.00124
O11 -0.00011 -0.00138 0.00082
O12 -0.00080 0.00020 0.00302
O13 0.00101 0.00135 0.00064
O14 -0.00501 -0.01012 -0.00491
O15 -0.00105 -0.00101 -0.00115
O16 -0.00133 0.01628 -0.00316
O17 0.00090 -0.00062 0.00111
O18 -0.00146 0.01362 0.00088
O19 0.00067 0.00202 -0.00124
O20 -0.00012 0.00165 -0.00033
O21 -0.00008 -0.00020 -0.00063
O22 0.00013 0.00544 0.00397
O23 -0.00069 -0.00144 -0.00120
O24 -0.00070 -0.00034 -0.00144
O25 -0.00084 -0.00089 0.00119
O26 0.00058 0.01448 0.00028
O27 0.00060 0.00144 -0.00062
O28 0.00004 -0.00025 -0.00014
O29 -0.00007 0.00031 -0.00038
O30 0.00115 0.00067 0.00224
O31 -0.00044 -0.00005 -0.00004
O32 -0.00082 -0.00009 0.00128
Mg1 0.00047 -0.00052 -0.00100
Mg2 0.00865 0.00344 -0.00829
Mg3 -0.00067 0.00211 -0.00057
Mg4 0.00973 0.00796 0.00913

Li13 moved by 0.00001 -0.01500 0.00000; energy -32249.290828
Li1 0.00090 0.00032 -0.00052
Li2 0.00088 -0.00597 0.00048
Li3 -0.00053 -0.00162 0.00029
Li4 -0.00004 0.00042 0.00155
Li5 -0.00024 -0.00212 0.00073
Li6 0.00045 -0.00248 -0.00054
Li7 0.00486 -0.00181 -0.00469
Li8 0.00045 0.00118 0.00064
Li9 -0.00011 0.00257 -0.00141
Li10 0.00016 0.00541 -0.00068
Li11 -0.00057 0.00169 -0.00032
Li12 -0.00050 0.00073 0.00016
Li13 0.01020 0.05666 -0.00411
Li14 -0.00080 -0.00002 0.00000
Li15 0.00117 0.00251 0.00019
Li16 0.00453 -0.00235 0.00480
N1 -0.00749 -0.00676 0.02732
N2 -0.00064 0.00024 -0.00209
N3 -0.01250 -0.00611 -0.02433
N4 -0.00080 0.00128 -0.00113
N5 -0.00070 -0.00090 -0.00539
N6 -0.00175 -0.00118 0.00381
N7 0.00181 -0.00294 0.00176
N8 -0.00146 -0.00147 0.00424
O1 0.00136 0.00312 -0.00711
O2 0.00030 0.00308 -0.00017
O3 -0.00068 -0.00106 0.00087
O4 0.00023 0.00114 0.00322
O5 0.00076 0.00097 0.00108
O6 -0.00026 0.00047 0.00083
O7 0.00006 -0.00042 -0.00051
O8 0.00296 0.00584 -0.01011
O9 0.00253 -0.00404 0.00885
O10 0.00031 0.00273 -0.00069
O11 0.00035 -0.00131 0.00196
O12 -0.00079 0.00182 -0.00263
O13 0.00124 0.00197 0.00179
O14 0.00486 0.00889 0.00517
O15 -0.00065 0.00002 -0.00066
O16 0.00297 -0.01289 0.00606
O17 0.00098 -0.00107 0.00196
O18 0.00042 -0.01453 -0.00070
O19 0.00102 0.00173 -0.00213
O20 0.00021 0.00037 0.00002
O21 0.00031 -0.00069 -0.00154
O22 0.00047 -0.00452 -0.00166
O23 -0.00025 -0.00089 -0.00041
O24 0.00102 0.00105 0.00189
O25 -0.00019 0.00098 -0.00029
O26 0.00080 -0.01491 0.00092
O27 0.00012 0.00102 -0.00150
O28 0.00033 -0.00029 -0.00019
O29 0.00035 -0.00007 -0.00106
O30 -0.00129 0.00115 0.00023
O31 0.00027 -0.00060 -0.00056
O32 0.00072 -0.00012 -0.00081
Mg1 -0.00018 -0.00142 -0.00120
Mg2 -0.00872 -0.00668 0.00873
Mg3 -0.00007 -0.00249 -0.00079
Mg4 -0.00910 -0.00558 -0.00958

Li13 moved by -0.00212 -0.00145 0.01478; energy -32249.290582
Li1 0.00019 0.00063 0.00110
Li2 0.00045 -0.00156 -0.00243
Li3 -0.00069 -0.00110 0.00153
Li4 -0.00007 0.00008 0.00279
Li5 0.00017 -0.00097 -0.00110
Li6 0.00071 -0.00112 0.00172
Li7 -0.00186 0.00516 0.00006
Li8 0.00045 0.00087 0.00178
Li9 -0.00223 0.00040 -0.00728
Li10 0.00089 0.00151 0.02324
Li11 0.00092 -0.00008 0.00199
Li12 0.00022 0.00092 0.00164
Li13 0.00888 0.00912 -0.08705
Li14 -0.00111 0.00036 0.00274
Li15 -0.00034 0.00093 0.00393
Li16 0.00288 -0.00460 0.00075
N1 0.00544 -0.03274 0.00460
N2 0.00035 0.00041 0.00200
N3 -0.00105 0.00996 -0.00004
N4 0.00062 0.00147 0.00351
N5 -0.00238 0.00173 -0.00497
N6 -0.00300 -0.00192 0.00738
N7 0.00299 -0.00636 -0.00354
N8 -0.00247 -0.00231 0.00733
O1 -0.00175 0.00747 -0.00414
O2 0.00030 0.00054 0.00269
O3 -0.00060 0.00005 -0.00202
O4 -0.00005 -0.00416 -0.00248
O5 0.00008 0.00042 -0.00143
O6 0.00050 0.00082 0.00079
O7 0.00018 -0.00032 -0.00145
O8 -0.00240 0.00710 0.00738
O9 0.00077 -0.00375 0.00143
O10 -0.00011 0.00070 0.00304
O11 -0.00016 -0.00030 -0.00060
O12 -0.00112 0.00509 -0.00343
O13 0.00053 0.00147 -0.00056
O14 -0.00053 -0.00169 -0.00061
O15 -0.00089 -0.00083 -0.00192
O16 0.00003 0.00016 0.00419
O17 0.00213 -0.00258 0.00293
O18 -0.00814 -0.00202 0.01953
O19 0.00154 0.00311 -0.00416
O20 0.00047 0.00324 -0.00192
O21 0.00077 -0.00088 -0.00343
O22 -0.00439 0.00912 0.01065
O23 -0.00068 -0.00161 -0.00166
O24 0.00090 0.00051 0.00232
O25 -0.00105 0.00038 0.00104
O26 0.00669 -0.00164 0.02186
O27 0.00045 0.00259 -0.00390
O28 0.00049 -0.00247 -0.00180
O29 0.00121 -0.00032 -0.00320
O30 -0.00216 0.00424 0.00165
O31 0.00029 -0.00052 -0.00142
O32 -0.00029 0.00083 0.00295
Mg1 -0.00003 -0.00115 -0.00167
Mg2 -0.00590 -0.01203 0.00200
Mg3 -0.00027 -0.00064 -0.00164
Mg4 0.00323 0.00832 -0.00268

Li13 moved by 0.00212 0.00145 -0.01478; energy -32249.290627
Li1 0.00081 0.00026 -0.00178
Li2 0.00017 0.00068 0.00240
Li3 0.00114 0.00147 -0.00184
Li4 0.00080 0.00014 -0.00016
Li5 0.00019 -0.00012 0.00172
Li6 -0.00114 0.00108 -0.00210
Li7 0.00222 -0.00460 -0.00013
Li8 -0.00031 0.00078 -0.00084
Li9 0.00250 -0.00038 0.00471
Li10 -0.00112 -0.00138 -0.02384
Li11 -0.00026 -0.00042 -0.00143
Li12 -0.00037 0.00092 -0.00084
Li13 -0.00980 -0.00854 0.08427
Li14 0.00016 0.00009 -0.00278
Li15 0.00098 -0.00147 -0.00362
Li16 -0.00348 0.00403 -0.00107
N1 -0.00357 0.03139 -0.01043
N2 -0.00116 0.00061 -0.00433
N3 -0.00266 -0.00592 -0.00725
N4 -0.00135 0.00216 -0.00366
N5 0.00104 -0.00054 0.00040
N6 0.00015 -0.00072 -0.00133
N7 -0.00053 0.00379 0.00121
N8 0.00027 -0.00137 -0.00042
O1 0.00186 -0.00846 0.00604
O2 -0.00033 -0.00056 -0.00374
O3 -0.00016 -0.00261 0.00273
O4 0.00061 0.00351 0.00284
O5 0.00090 0.00088 0.00257
O6 -0.00069 -0.00157 -0.00038
O7 -0.00017 -0.00001 0.00094
O8 0.00082 -0.00610 -0.00428
O9 0.00055 0.00140 0.00162
O10 -0.00002 -0.00118 -0.00254
O11 0.00040 -0.00239 0.00340
O12 -0.00046 -0.00315 0.00383
O13 0.00173 0.00185 0.00300
O14 0.00043 0.00052 0.00091
O15 -0.00081 -0.00016 0.00012
O16 0.00144 0.00154 -0.00200
O17 -0.00025 0.00087 0.00014
O18 0.00866 0.00114 -0.02056
O19 0.00014 0.00063 0.00081
O20 -0.00038 -0.00126 0.00161
O21 -0.00055 -0.00001 0.00128
O22 0.00444 -0.00844 -0.00711
O23 -0.00025 -0.00072 0.00007
O24 -0.00058 0.00020 -0.00187
O25 0.00002 -0.00026 -0.00015
O26 -0.00610 0.00114 -0.02123
O27 0.00027 -0.00013 0.00178
O28 -0.00012 0.00196 0.00147
O29 -0.00094 0.00057 0.00177
O30 0.00200 -0.00236 0.00082
O31 -0.00047 -0.00011 0.00083
O32 0.00019 -0.00100 -0.00246
Mg1 0.00032 -0.00079 -0.00051
Mg2 0.00580 0.00889 -0.00140
Mg3 -0.00047 0.00027 0.00031
Mg4 -0.00244 -0.00589 0.00246

Li14 moved by 0.01500 0.00000 -0.00001; energy -32249.290696
Li1 0.00182 0.00553 0.00228
Li2 0.00060 -0.00063 0.00005
Li3 0.00016 -0.00004 -0.00034
Li4 0.00147 -0.00355 0.00333
Li5 -0.00009 -0.00054 0.00034
Li6 -0.00015 0.00010 0.00006
Li7 0.00427 0.01042 -0.00388
Li8 0.00116 0.00545 -0.00213
Li9 -0.00715 0.00013 -0.00147
Li10 0.01418 0.00008 0.00008
Li11 -0.00047 -0.00026 0.00020
Li12 0.00099 -0.00322 -0.00179
Li13 0.00395 0.00028 -0.00166
Li14 -0.07393 0.00523 -0.00110
Li15 0.00111 -0.00019 0.00028
Li16 0.00342 0.00916 0.00303
N1 0.00056 -0.00178 -0.00269
N2 -0.00017 0.00075 -0.00111
N3 -0.00317 0.00149 -0.00425
N4 -0.00052 0.00153 -0.00031
N5 0.00030 0.00094 -0.00187
N6 -0.00657 0.00175 0.00907
N7 0.00124 0.00023 -0.00061
N8 0.00171 -0.00467 -0.00129
O1 0.00049 0.00034 0.00041
O2 0.00006 0.00035 0.00021
O3 -0.00052 -0.00132 0.00048
O4 -0.00423 -0.00032 0.00034
O5 0.00063 0.00054 0.00086
O6 -0.00056 -0.00074 0.00038
O7 0.00152 -0.00251 -0.00136
O8 -0.00175 0.00066 0.00138
O9 0.00090 -0.00167 0.00195
O10 0.00009 0.00028 -0.00061
O11 0.00020 -0.00134 0.00137
O12 -0.00494 0.00112 -0.00009
O13 0.00120 0.00179 0.00103
O14 0.00062 0.00023 0.00002
O15 -0.00092 -0.00012 -0.00087
O16 0.00017 0.00109 0.00144
O17 0.00079 -0.00058 0.00137
O18 0.01101 -0.00026 -0.00008
O19 -0.00004 0.00088 0.00127
O20 0.01108 0.00137 -0.00038
O21 -0.00189 0.00167 0.00273
O22 -0.00045 0.00086 0.00089
O23 -0.00040 -0.00148 -0.00075
O24 0.00082 0.00017 0.00008
O25 -0.00080 -0.00049 0.00047
O26 0.01492 -0.00041 0.00267
O27 0.00182 0.00258 -0.00416
O28 0.01220 0.00082 0.00019
O29 0.00152 -0.00202 -0.00651
O30 0.00069 0.00033 0.00139
O31 -0.00127 0.00166 0.00082
O32 0.00108 -0.00023 -0.00033
Mg1 0.00064 -0.00112 -0.00110
Mg2 0.00503 -0.01619 -0.00422
Mg3 -0.00055 -0.00023 -0.00069
Mg4 0.00619 -0.01382 0.00517

Li14 moved by -0.01500 0.00000 0.00001; energy -32249.290710
Li1 -0.00078 -0.00469 -0.00300
Li2 0.00002 -0.00025 -0.00010
Li3 0.00029 0.00041 0.00003
Li4 -0.00071 0.00382 -0.00072
Li5 0.00046 -0.00054 0.00028
Li6 -0.00027 -0.00013 -0.00044
Li7 -0.00391 -0.00997 0.00387
Li8 -0.00104 -0.00376 0.00303
Li9 0.00744 -0.00011 -0.00128
Li10 -0.01438 0.00012 0.00009
Li11 0.00113 -0.00024 0.00036
Li12 -0.00117 0.00501 0.00256
Li13 -0.00460 -0.00039 -0.00166
Li14 0.07295 -0.00486 -0.00146
Li15 -0.00046 -0.00035 0.00001
Li16 -0.00400 -0.00963 -0.00331
N1 0.00127 0.00079 -0.00314
N2 -0.00063 0.00025 -0.00120
N3 -0.00051 0.00243 -0.00287
N4 -0.00021 0.00210 0.00018
N5 -0.00163 0.00023 -0.00266
N6 0.00374 -0.00441 -0.00299
N7 0.00122 -0.00278 -0.00171
N8 -0.00388 0.00097 0.00818
O1 -0.00037 -0.00136 0.00147
O2 -0.00006 -0.00036 -0.00124
O3 -0.00023 -0.00124 0.00021
O4 0.00479 -0.00028 0.00000
O5 0.00034 0.00076 0.00027
O6 0.00037 -0.00002 0.00002
O7 -0.00151 0.00218 0.00086
O8 0.00022 0.00033 0.00163
O9 0.00042 -0.00062 0.00105
O10 -0.00025 -0.00075 0.00113
O11 0.00003 -0.00135 0.00141
O12 0.00335 0.00080 0.00044
O13 0.00106 0.00152 0.00140
O14 -0.00076 -0.00144 0.00023
O15 -0.00078 -0.00088 -0.00094
O16 0.00131 0.00071 0.00068
O17 0.00108 -0.00110 0.00170
O18 -0.01333 -0.00055 0.00121
O19 0.00171 0.00286 -0.00460
O20 -0.01100 0.00066 0.00008
O21 0.00210 -0.00253 -0.00484
O22 0.00105 0.00018 0.00140
O23 -0.00054 -0.00085 -0.00085
O24 -0.00050 0.00054 0.00036
O25 -0.00022 0.00062 0.00042
O26 -0.01222 -0.00008 -0.00047
O27 -0.00111 -0.00012 0.00207
O28 -0.01181 -0.00135 -0.00050
O29 -0.00131 0.00228 0.00509
O30 -0.00085 0.00154 0.00107
O31 0.00108 -0.00229 -0.00141
O32 -0.00119 0.00005 0.00081
Mg1 -0.00035 -0.00083 -0.00109
Mg2 -0.00519 0.01311 0.00490
Mg3 -0.00019 -0.00015 -0.00065
Mg4 -0.00544 0.01606 -0.00535

Li14 moved by -0.00001 0.01500 0.00000; energy -32249.290924
Li1 0.00531 0.00320 0.00471
Li2 0.00021 -0.00030 -0.00003
Li3 0.00014 0.00030 -0.00007
Li4 -0.00359 0.00163 -0.00314
Li5 0.00027 0.00049 0.00032
Li6 -0.00011 0.00010 -0.00008
Li7 0.01036 0.00681 -0.00685
Li8 0.00474 0.00309 -0.00440
Li9 0.00025 -0.00537 -0.00053
Li10 -0.00015 -0.00283 -0.00017
Li11 0.00029 -0.00040 0.00023
Li12 -0.00411 0.00278 0.00473
Li13 -0.00041 0.00019 -0.00154
Li14 0.00464 -0.04418 -0.00130
Li15 0.00038 -0.00040 0.00017
Li16 0.00935 0.00615 0.00606
N1 0.00080 -0.00058 -0.00269
N2 0.00099 0.00336 -0.00048
N3 -0.00193 0.00206 -0.00345
N4 -0.00034 0.00282 -0.00030
N5 0.00002 0.00120 -0.00122
N6 0.00008 -0.00412 0.00290
N7 0.00185 -0.00222 -0.00216
N8 -0.00099 -0.00217 0.00350
O1 0.00008 -0.00032 0.00068
O2 0.00066 -0.00545 0.00019
O3 -0.00053 -0.00165 0.00071
O4 0.00026 -0.00143 0.00093
O5 0.00064 -0.00039 0.00048
O6 -0.00028 -0.00074 -0.00001
O7 -0.00143 0.00176 -0.00073
O8 -0.00073 0.00074 0.00140
O9 0.00068 -0.00128 0.00161
O10 0.00056 -0.00577 -0.00053
O11 0.00021 -0.00175 0.00135
O12 -0.00065 -0.00016 -0.00044
O13 0.00081 0.00025 0.00080
O14 0.00003 -0.00040 0.00009
O15 -0.00093 -0.00168 -0.00099
O16 0.00072 0.00074 0.00096
O17 0.00076 -0.00075 0.00107
O18 0.00037 0.01514 -0.00049
O19 0.00082 0.00216 -0.00213
O20 0.00079 -0.01454 0.00429
O21 0.00054 0.00027 -0.00101
O22 0.00033 0.00040 0.00113
O23 -0.00195 -0.00365 -0.00049
O24 -0.00022 -0.00005 -0.00067
O25 -0.00066 0.00008 0.00082
O26 0.00150 0.01539 0.00103
O27 0.00060 0.00198 -0.00149
O28 0.00131 -0.01203 -0.00368
O29 -0.00067 0.00222 -0.00036
O30 -0.00031 0.00136 0.00140
O31 -0.00039 0.00067 -0.00020
O32 -0.00028 0.00040 0.00130
Mg1 0.00034 0.01138 -0.00071
Mg2 -0.01566 0.00990 0.01117
Mg3 -0.00054 0.00424 -0.00052
Mg4 -0.01478 0.01140 -0.01119

Li14 moved by 0.00001 -0.01500 0.00000; energy -32249.290915
Li1 -0.00437 -0.00231 -0.00545
Li2 0.00041 -0.00057 -0.00001
Li3 0.00031 0.00007 -0.00024
Li4 0.00426 -0.00141 0.00573
Li5 0.00009 -0.00158 0.00032
Li6 -0.00031 -0.00013 -0.00029
Li7 -0.01023 -0.00629 0.00687
Li8 -0.00453 -0.00144 0.00529
Li9 0.00003 0.00538 -0.00220
Li10 -0.00006 0.00303 0.00028
Li11 0.00037 -0.00011 0.00033
Li12 0.00401 -0.00093 -0.00398
Li13 -0.00025 -0.00030 -0.00184
Li14 -0.00555 0.04509 0.00145
Li15 0.00026 -0.00015 0.00013
Li16 -0.00971 -0.00666 -0.00631
N1 0.00103 -0.00040 -0.00314
N2 -0.00180 -0.00234 -0.00187
N3 -0.00175 0.00184 -0.00366
N4 -0.00040 0.00081 0.00014
N5 -0.00134 -0.00003 -0.00331
N6 -0.00297 0.00153 0.00321
N7 0.00059 -0.00032 -0.00014
N8 -0.00123 -0.00149 0.00344
O1 0.00004 -0.00069 0.00119
O2 -0.00071 0.00543 -0.00125
O3 -0.00023 -0.00091 -0.00001
O4 0.00029 0.00071 -0.00059
O5 0.00035 0.00168 0.00067
O6 0.00009 0.00000 0.00041
O7 0.00146 -0.00213 0.00021
O8 -0.00080 0.00024 0.00161
O9 0.00064 -0.00099 0.00138
O10 -0.00066 0.00530 0.00104
O11 0.00003 -0.00094 0.00145
O12 -0.00093 0.00219 0.00079
O13 0.00144 0.00308 0.00167
O14 -0.00017 -0.00081 0.00017
O15 -0.00076 0.00069 -0.00081
O16 0.00075 0.00106 0.00116
O17 0.00111 -0.00093 0.00198
O18 -0.00114 -0.01606 0.00041
O19 0.00087 0.00159 -0.00124
O20 -0.00070 0.01718 -0.00460
O21 -0.00031 -0.00119 -0.00116
O22 0.00028 0.00063 0.00116
O23 0.00100 0.00131 -0.00109
O24 0.00053 0.00076 0.00111
O25 -0.00036 0.00004 0.00006
O26 -0.00043 -0.01585 -0.00013
O27 0.00014 0.00048 -0.00065
O28 -0.00092 0.01039 0.00327
O29 0.00096 -0.00200 -0.00109
O30 0.00017 0.00049 0.00106
O31 0.00021 -0.00133 -0.00040
O32 0.00018 -0.00060 -0.00083
Mg1 -0.00005 -0.01333 -0.00149
Mg2 0.01513 -0.01299 -0.01043
Mg3 -0.00020 -0.00462 -0.00083
Mg4 0.01588 -0.00911 0.01106

Li14 moved by -0.00212 -0.00145 0.01478; energy -32249.290757
Li1 0.00303 0.00454 -0.00139
Li2 0.00029 -0.00034 -0.00054
Li3 0.00025 0.00058 0.00188
Li4 0.00323 -0.00347 0.00147
Li5 0.00021 -0.00057 -0.00040
Li6 -0.00030 0.00050 0.00201
Li7 -0.00485 -0.00843 -0.00169
Li8 -0.00347 -0.00450 0.00145
Li9 0.00092 0.00135 0.02288
Li10 -0.00212 0.00017 -0.00647
Li11 0.00020 -0.00160 0.00268
Li12 -0.00268 0.00550 0.00005
Li13 -0.00082 -0.00013 0.00108
Li14 0.00985 0.00239 -0.06590
Li15 0.00042 -0.00168 0.00239
Li16 0.00082 0.00357 -0.00420
N1 0.00014 -0.00158 0.00107
N2 -0.00082 -0.00083 -0.00095
N3 -0.00003 0.00235 -0.00004
N4 -0.00059 0.00111 0.00034
N5 0.00095 0.00096 0.00165
N6 -0.00688 0.00122 0.01681
N7 0.00017 -0.00275 0.00366
N8 -0.00381 0.00142 0.01267
O1 0.00022 0.00076 -0.00174
O2 0.00067 0.00047 0.00133
O3 -0.00024 -0.00139 -0.00028
O4 0.00058 0.00093 0.00470
O5 0.00030 0.00063 0.00062
O6 -0.00076 -0.00144 -0.00079
O7 0.00119 -0.00273 -0.00242
O8 -0.00007 0.00077 -0.00055
O9 0.00029 0.00012 -0.00072
O10 -0.00092 -0.00009 0.00253
O11 0.00027 -0.00127 0.00076
O12 0.00001 -0.00016 0.00465
O13 0.00126 0.00179 0.00145
O14 -0.00088 -0.00184 -0.00068
O15 -0.00092 0.00053 -0.00113
O16 0.00016 0.00029 -0.00087
O17 0.00063 0.00018 -0.00061
O18 -0.00267 -0.00257 0.01513
O19 0.00141 0.00343 -0.00642
O20 -0.00194 0.00470 0.01114
O21 0.00424 -0.00275 -0.00679
O22 0.00019 0.00090 -0.00003
O23 -0.00026 0.00029 -0.00104
O24 -0.00089 -0.00054 -0.00207
O25 -0.00015 0.00169 -0.00275
O26 -0.00005 -0.00128 0.01586
O27 0.00201 0.00384 -0.00587
O28 -0.00136 -0.00019 0.01338
O29 -0.00009 -0.00217 -0.00975
O30 -0.00012 0.00149 -0.00039
O31 0.00095 -0.00303 -0.00257
O32 0.00066 0.00030 -0.00214
Mg1 0.00004 -0.00206 -0.00207
Mg2 -0.00333 0.00954 -0.00462
Mg3 -0.00031 -0.00046 -0.00181
Mg4 0.00578 -0.00838 -0.00391

Li14 moved by 0.00212 0.00145 -0.01478; energy -32249.290766
Li1 -0.00203 -0.00366 0.00079
Li2 0.00033 -0.00054 0.00048
Li3 0.00020 -0.00022 -0.00220
Li4 -0.00253 0.00374 0.00121
Li5 0.00015 -0.00053 0.00101
Li6 -0.00013 -0.00055 -0.00240
Li7 0.00514 0.00897 0.00150
Li8 0.00366 0.00624 -0.00047
Li9 -0.00061 -0.00126 -0.02473
Li10 0.00192 0.00002 0.00660
Li11 0.00045 0.00112 -0.00213
Li12 0.00256 -0.00372 0.00080
Li13 0.00015 0.00003 -0.00444
Li14 -0.01020 -0.00209 0.06401
Li15 0.00023 0.00115 -0.00211
Li16 -0.00143 -0.00423 0.00378
N1 0.00171 0.00058 -0.00693
N2 0.00003 0.00186 -0.00132
N3 -0.00366 0.00156 -0.00709
N4 -0.00013 0.00254 -0.00043
N5 -0.00227 0.00021 -0.00618
N6 0.00406 -0.00388 -0.01094
N7 0.00228 0.00019 -0.00598
N8 0.00163 -0.00516 -0.00589
O1 -0.00010 -0.00178 0.00364
O2 -0.00070 -0.00048 -0.00234
O3 -0.00052 -0.00116 0.00095
O4 -0.00003 -0.00162 -0.00438
O5 0.00066 0.00066 0.00048
O6 0.00056 0.00068 0.00118
O7 -0.00119 0.00242 0.00192
O8 -0.00147 0.00023 0.00358
O9 0.00103 -0.00242 0.00373
O10 0.00077 -0.00038 -0.00198
O11 -0.00003 -0.00141 0.00201
O12 -0.00160 0.00215 -0.00432
O13 0.00099 0.00152 0.00095
O14 0.00074 0.00064 0.00094
O15 -0.00078 -0.00154 -0.00069
O16 0.00132 0.00151 0.00300
O17 0.00124 -0.00187 0.00368
O18 0.00073 0.00172 -0.01408
O19 0.00027 0.00030 0.00312
O20 0.00203 -0.00256 -0.01156
O21 -0.00410 0.00189 0.00473
O22 0.00040 0.00015 0.00232
O23 -0.00068 -0.00264 -0.00057
O24 0.00120 0.00123 0.00250
O25 -0.00087 -0.00157 0.00364
O26 0.00174 0.00082 -0.01428
O27 -0.00130 -0.00141 0.00379
O28 0.00173 -0.00040 -0.01372
O29 0.00040 0.00244 0.00840
O30 -0.00003 0.00038 0.00285
O31 -0.00114 0.00244 0.00201
O32 -0.00078 -0.00047 0.00262
Mg1 0.00025 0.00011 -0.00012
Mg2 0.00315 -0.01282 0.00507
Mg3 -0.00043 0.00008 0.00048
Mg4 -0.00498 0.01083 0.00347

Li15 moved by 0.01500 0.00000 -0.00001; energy -32249.290869
Li1 -0.00027 -0.00027 0.00035
Li2 -0.00047 0.00023 -0.00075
Li3 -0.00035 0.00019 -0.00013
Li4 -0.00027 0.00103 0.00224
Li5 0.00095 -0.00132 0.00105
Li6 0.00039 -0.00004 -0.00022
Li7 0.00009 0.00017 -0.00002
Li8 0.00063 -0.00011 -0.00032
Li9 0.00077 0.00092 -0.00045
Li10 -0.00089 0.00004 -0.00023
Li11 0.01464 -0.00024 0.00029
Li12 0.00077 0.00172 -0.00027
Li13 -0.00096 -0.00091 -0.00252
Li14 0.00031 0.00028 0.00019
Li15 -0.05162 0.00007 0.00008
Li16 -0.00073 -0.00039 -0.00002
N1 0.00216 -0.00234 -0.00469
N2 -0.00055 -0.00003 -0.00188
N3 -0.00592 0.01365 -0.01891
N4 0.00087 0.00354 0.00147
N5 -0.00021 -0.01007 0.01290
N6 -0.00549 -0.01334 0.01794
N7 0.00110 -0.00074 -0.00044
N8 -0.00049 0.00926 -0.01129
O1 0.00130 -0.00034 0.00080
O2 0.00029 0.00012 -0.00093
O3 0.00089 -0.00147 0.00050
O4 0.00087 -0.00051 0.00056
O5 -0.00054 0.00133 0.00038
O6 0.00217 0.00679 -0.00270
O7 -0.00119 0.00788 -0.00280
O8 -0.00173 -0.00026 0.00164
O9 0.01115 0.00019 0.00515
O10 -0.00055 -0.00030 0.00069
O11 -0.00089 -0.00138 0.00150
O12 -0.00016 0.00122 0.00066
O13 0.00145 0.00135 0.00137
O14 -0.00099 -0.00857 0.00280
O15 0.00181 -0.00163 -0.00175
O16 0.00400 0.00025 0.00794
O17 0.00887 -0.00140 -0.00017
O18 -0.00099 -0.00028 0.00012
O19 0.00911 0.00246 -0.00047
O20 -0.00058 0.00080 -0.00059
O21 -0.00290 -0.00110 0.00679
O22 0.00284 0.00166 0.00214
O23 -0.00194 -0.00067 -0.00060
O24 -0.00290 0.00082 -0.00774
O25 -0.00151 0.00009 0.00035
O26 0.00103 -0.00052 0.00046
O27 0.01140 -0.00038 -0.00414
O28 -0.00046 -0.00015 -0.00056
O29 0.00371 0.00085 -0.00742
O30 -0.00157 0.00044 0.00100
O31 0.00213 -0.00758 0.00242
O32 0.00025 0.00024 0.00014
Mg1 0.00046 -0.00107 -0.00092
Mg2 0.00090 -0.00142 0.00004
Mg3 -0.00068 -0.00006 -0.00074
Mg4 0.00050 0.00136 -0.00028

Li15 moved by -0.01500 0.00000 0.00001; energy -32249.290860
Li1 0.00126 0.00115 -0.00103
Li2 0.00108 -0.00109 0.00070
Li3 0.00082 0.00018 -0.00017
Li4 0.00097 -0.00079 0.00039
Li5 -0.00059 0.00023 -0.00044
Li6 -0.00084 0.00001 -0.00015
Li7 0.00024 0.00042 -0.00007
Li8 -0.00046 0.00176 0.00128
Li9 -0.00049 -0.00090 -0.00211
Li10 0.00069 0.00015 0.00034
Li11 -0.01399 -0.00026 0.00028
Li12 -0.00091 0.00012 0.00107
Li13 0.00030 0.00079 -0.00083
Li14 -0.00126 0.00017 -0.00023
Li15 0.05221 -0.00061 0.00018
Li16 0.00018 -0.00020 -0.00034
N1 -0.00040 0.00147 -0.00110
N2 -0.00024 0.00112 -0.00040
N3 0.00229 -0.00977 0.01182
N4 -0.00165 -0.00005 -0.00163
N5 -0.00119 0.01123 -0.01741
N6 0.00268 0.01073 -0.01191
N7 0.00138 -0.00190 -0.00191
N8 -0.00180 -0.01293 0.01819
O1 -0.00117 -0.00072 0.00109
O2 -0.00033 -0.00014 -0.00011
O3 -0.00164 -0.00104 0.00017
O4 -0.00033 -0.00018 -0.00022
O5 0.00156 0.00002 0.00080
O6 -0.00237 -0.00759 0.00313
O7 0.00118 -0.00821 0.00226
O8 0.00023 0.00120 0.00132
O9 -0.00916 -0.00193 -0.00265
O10 0.00043 -0.00018 -0.00016
O11 0.00113 -0.00133 0.00129
O12 -0.00143 0.00078 -0.00029
O13 0.00079 0.00195 0.00103
O14 0.00082 0.00734 -0.00253
O15 -0.00351 0.00060 -0.00017
O16 -0.00251 0.00154 -0.00579
O17 -0.00762 0.00032 0.00277
O18 0.00012 -0.00065 -0.00008
O19 -0.00807 0.00067 -0.00242
O20 0.00067 0.00117 0.00029
O21 0.00314 0.00023 -0.00895
O22 -0.00225 -0.00057 0.00028
O23 0.00100 -0.00170 -0.00102
O24 0.00324 -0.00014 0.00818
O25 0.00048 0.00005 0.00053
O26 0.00017 0.00008 0.00058
O27 -0.00998 0.00227 0.00254
O28 0.00084 -0.00034 0.00024
O29 -0.00341 -0.00060 0.00595
O30 0.00141 0.00148 0.00149
O31 -0.00231 0.00698 -0.00304
O32 -0.00038 -0.00040 0.00037
Mg1 -0.00017 -0.00088 -0.00126
Mg2 -0.00113 -0.00181 0.00052
Mg3 -0.00006 -0.00032 -0.00061
Mg4 0.00032 0.00105 -0.00002

Li15 moved by -0.00001 0.01500 0.00000; energy -32249.290944
Li1 0.00066 0.00295 -0.00142
Li2 0.00011 0.00219 -0.00088
Li3 0.00022 0.00534 0.00076
Li4 0.00090 -0.00289 0.00183
Li5 0.00019 0.00136 -0.00086
Li6 -0.00021 0.00457 0.00077
Li7 -0.00002 0.00028 0.00035
Li8 -0.00004 -0.00118 0.00018
Li9 0.00033 -0.00193 -0.00128
Li10 -0.00027 -0.00007 -0.00135
Li11 0.00031 -0.00631 0.00213
Li12 -0.00006 0.00282 -0.00097
Li13 -0.00092 -0.00284 -0.00082
Li14 -0.00039 0.00010 -0.00146
Li15 0.00065 -0.04107 0.00501
Li16 -0.00027 -0.00054 -0.00145
N1 -0.00474 0.01577 0.00727
N2 -0.00020 0.00167 0.00122
N3 -0.00243 0.01511 -0.01737
N4 0.00469 0.01838 0.00993
N5 -0.00250 0.01118 -0.01503
N6 -0.00095 0.01238 -0.01055
N7 0.00098 -0.00015 0.00122
N8 0.00083 0.00913 -0.00893
O1 0.00054 -0.00513 0.00000
O2 -0.00029 -0.00164 0.00001
O3 -0.00084 -0.00585 -0.00059
O4 0.00064 -0.00201 0.00072
O5 -0.00238 -0.00384 -0.00525
O6 -0.00010 -0.00475 0.00135
O7 0.00018 -0.00594 0.00039
O8 0.00231 -0.00389 -0.00430
O9 0.00423 -0.00101 0.00532
O10 0.00000 -0.00156 0.00140
O11 0.00016 -0.00163 -0.00024
O12 -0.00036 0.00258 0.00039
O13 0.00105 0.00111 0.00049
O14 -0.00009 -0.00610 0.00086
O15 -0.00214 -0.00204 0.00084
O16 0.00244 0.00087 0.00590
O17 -0.00221 -0.00203 0.00277
O18 -0.00039 0.00126 0.00097
O19 0.00367 0.00048 -0.00051
O20 -0.00024 0.00249 0.00046
O21 -0.00091 -0.00062 0.00566
O22 0.00165 -0.00075 0.00308
O23 -0.00106 -0.00151 -0.00151
O24 0.00128 0.00030 0.00698
O25 -0.00052 -0.00027 -0.00119
O26 0.00026 0.00147 0.00064
O27 -0.00312 0.00142 0.00272
O28 -0.00001 -0.00179 0.00070
O29 -0.00165 0.00009 0.00412
O30 0.00053 0.00062 0.00049
O31 -0.00005 -0.00476 0.00074
O32 0.00001 -0.00071 -0.00056
Mg1 0.00082 -0.00068 -0.00034
Mg2 0.00004 -0.00197 -0.00226
Mg3 -0.00109 0.00023 0.00039
Mg4 0.00087 0.00139 0.00104

Li15 moved by 0.00001 -0.01500 0.00000; energy -32249.290952
Li1 0.00034 -0.00205 0.00075
Li2 0.00051 -0.00307 0.00083
Li3 0.00021 -0.00497 -0.00107
Li4 -0.00018 0.00311 0.00080
Li5 0.00017 -0.00245 0.00148
Li6 -0.00020 -0.00460 -0.00115
Li7 0.00035 0.00030 -0.00045
Li8 0.00020 0.00283 0.00076
Li9 -0.00004 0.00196 -0.00127
Li10 0.00007 0.00027 0.00146
Li11 0.00035 0.00580 -0.00156
Li12 -0.00009 -0.00097 0.00177
Li13 0.00027 0.00274 -0.00254
Li14 -0.00055 0.00035 0.00142
Li15 -0.00012 0.04051 -0.00469
Li16 -0.00029 -0.00004 0.00110
N1 0.00660 -0.01672 -0.01343
N2 -0.00062 -0.00068 -0.00351
N3 -0.00115 -0.01118 0.01022
N4 -0.00539 -0.01479 -0.00973
N5 0.00107 -0.01003 0.01048
N6 -0.00181 -0.01502 0.01666
N7 0.00147 -0.00238 -0.00355
N8 -0.00315 -0.01280 0.01587
O1 -0.00043 0.00410 0.00198
O2 0.00026 0.00162 -0.00105
O3 0.00007 0.00331 0.00117
O4 -0.00009 0.00132 -0.00037
O5 0.00338 0.00518 0.00636
O6 -0.00005 0.00404 -0.00096
O7 -0.00018 0.00554 -0.00089
O8 -0.00383 0.00483 0.00733
O9 -0.00265 -0.00114 -0.00255
O10 -0.00013 0.00109 -0.00088
O11 0.00008 -0.00105 0.00302
O12 -0.00122 -0.00057 -0.00003
O13 0.00120 0.00221 0.00194
O14 -0.00008 0.00494 -0.00062
O15 0.00045 0.00133 -0.00238
O16 -0.00095 0.00093 -0.00379
O17 0.00383 0.00051 0.00009
O18 -0.00049 -0.00219 -0.00093
O19 -0.00225 0.00310 -0.00265
O20 0.00033 -0.00052 -0.00076
O21 0.00114 -0.00027 -0.00782
O22 -0.00105 0.00151 -0.00110
O23 0.00012 -0.00080 -0.00009
O24 -0.00095 0.00041 -0.00655
O25 -0.00050 0.00038 0.00209
O26 0.00095 -0.00192 0.00041
O27 0.00412 0.00089 -0.00461
O28 0.00038 0.00129 -0.00102
O29 0.00194 0.00015 -0.00554
O30 -0.00069 0.00123 0.00198
O31 -0.00009 0.00407 -0.00133
O32 -0.00011 0.00052 0.00105
Mg1 -0.00052 -0.00127 -0.00185
Mg2 -0.00026 -0.00126 0.00283
Mg3 0.00035 -0.00061 -0.00174
Mg4 -0.00006 0.00102 -0.00135

Li15 moved by -0.00212 -0.00145 0.01478; energy -32249.290885
Li1 0.00070 0.00050 0.00178
Li2 0.00026 -0.00045 0.00232
Li3 0.00033 0.00039 -0.00531
Li4 0.00114 0.00043 0.00516
Li5 0.00021 -0.00115 0.00210
Li6 -0.00032 0.00025 -0.00520
Li7 -0.00001 0.00054 0.00193
Li8 -0.00065 0.00180 0.00254
Li9 0.00072 0.00068 0.00047
Li10 -0.00002 0.00005 0.00261
Li11 -0.00168 0.00215 -0.00639
Li12 -0.00027 0.00004 0.00234
Li13 -0.00085 0.00029 0.00201
Li14 -0.00046 0.00025 0.00235
Li15 0.00750 0.00843 -0.04816
Li16 -0.00031 -0.00050 0.00216
N1 -0.00491 0.01989 -0.00497
N2 -0.00033 0.00419 -0.00354
N3 -0.00326 -0.01134 0.00735
N4 0.00444 0.02142 -0.00288
N5 0.00124 -0.00732 0.00748
N6 0.00165 -0.01154 0.00911
N7 0.00137 0.00223 -0.00398
N8 -0.00327 -0.01309 0.01704
O1 0.00058 -0.00723 0.00761
O2 -0.00037 0.00010 -0.00433
O3 -0.00116 -0.00764 0.00676
O4 0.00078 -0.00030 -0.00388
O5 -0.00233 -0.00524 -0.00445
O6 0.00096 0.00288 -0.00006
O7 -0.00023 0.00377 0.00017
O8 0.00254 -0.00529 -0.00357
O9 -0.00269 -0.00101 0.00060
O10 0.00011 -0.00007 -0.00372
O11 0.00007 -0.00220 0.00387
O12 -0.00071 0.00070 -0.00426
O13 0.00151 0.00133 0.00147
O14 0.00024 0.00537 -0.00035
O15 -0.00206 -0.00341 0.01208
O16 0.00123 0.00199 -0.00243
O17 0.00029 0.00006 0.00101
O18 -0.00002 -0.00073 -0.00387
O19 -0.00123 0.00223 -0.00205
O20 -0.00019 0.00075 -0.00386
O21 0.00121 -0.00050 -0.00609
O22 0.00094 -0.00228 0.01410
O23 -0.00056 -0.00371 -0.00011
O24 -0.00029 0.00013 -0.00266
O25 -0.00019 -0.00090 0.00314
O26 0.00032 -0.00063 -0.00388
O27 0.00117 0.00124 -0.00018
O28 -0.00018 -0.00012 -0.00372
O29 -0.00137 0.00113 -0.00208
O30 0.00044 -0.00134 0.00205
O31 -0.00178 0.00513 -0.00119
O32 -0.00066 -0.00058 0.00066
Mg1 0.00070 -0.00106 0.00253
Mg2 -0.00025 -0.00200 0.00495
Mg3 -0.00100 -0.00013 0.00334
Mg4 0.00094 0.00147 0.00402

Li15 moved by 0.00212 0.00145 -0.01478; energy -32249.290880
Li1 0.00030 0.00040 -0.00245
Li2 0.00036 -0.00042 -0.00237
Li3 0.00012 -0.00003 0.00500
Li4 -0.00041 -0.00019 -0.00249
Li5 0.00015 0.00006 -0.00147
Li6 -0.00010 -0.00028 0.00483
Li7 0.00035 0.00004 -0.00203
Li8 0.00080 -0.00015 -0.00159
Li9 -0.00044 -0.00065 -0.00303
Li10 -0.00018 0.00014 -0.00251
Li11 0.00234 -0.00265 0.00696
Li12 0.00012 0.00180 -0.00155
Li13 0.00020 -0.00040 -0.00541
Li14 -0.00049 0.00020 -0.00240
Li15 -0.00693 -0.00890 0.04855
Li16 -0.00025 -0.00009 -0.00251
N1 0.00676 -0.02092 -0.00086
N2 -0.00049 -0.00318 0.00121
N3 -0.00022 0.01536 -0.01438
N4 -0.00517 -0.01779 0.00274
N5 -0.00265 0.00850 -0.01194
N6 -0.00434 0.00888 -0.00321
N7 0.00108 -0.00479 0.00169
N8 0.00094 0.00932 -0.01009
O1 -0.00047 0.00628 -0.00579
O2 0.00034 -0.00011 0.00329
O3 0.00039 0.00503 -0.00603
O4 -0.00023 -0.00039 0.00423
O5 0.00332 0.00653 0.00557
O6 -0.00114 -0.00359 0.00044
O7 0.00023 -0.00416 -0.00066
O8 -0.00407 0.00628 0.00659
O9 0.00432 -0.00101 0.00215
O10 -0.00024 -0.00041 0.00424
O11 0.00017 -0.00050 -0.00108
O12 -0.00088 0.00130 0.00461
O13 0.00074 0.00199 0.00097
O14 -0.00041 -0.00657 0.00058
O15 0.00040 0.00305 -0.01314
O16 0.00019 -0.00022 0.00450
O17 0.00154 -0.00167 0.00202
O18 -0.00086 -0.00020 0.00390
O19 0.00260 0.00123 -0.00116
O20 0.00027 0.00122 0.00356
O21 -0.00098 -0.00039 0.00397
O22 -0.00034 0.00263 -0.01264
O23 -0.00037 0.00138 -0.00148
O24 0.00059 0.00058 0.00302
O25 -0.00083 0.00102 -0.00226
O26 0.00089 0.00019 0.00493
O27 -0.00041 0.00114 -0.00182
O28 0.00055 -0.00037 0.00340
O29 0.00158 -0.00085 0.00072
O30 -0.00060 0.00320 0.00040
O31 0.00160 -0.00577 0.00060
O32 0.00056 0.00039 -0.00019
Mg1 -0.00040 -0.00089 -0.00471
Mg2 0.00003 -0.00124 -0.00438
Mg3 0.00025 -0.00025 -0.00469
Mg4 -0.00014 0.00093 -0.00433

Li16 moved by 0.01500 0.00000 -0.00001; energy -32249.290707
Li1 0.00078 0.00052 -0.00035
Li2 0.00085 0.00228 0.00112
Li3 0.00009 -0.00007 -0.00048
Li4 0.00461 0.00000 0.00134
Li5 0.00082 -0.00348 -0.00088
Li6 -0.00008 0.00020 0.00008
Li7 0.00008 0.00025 -0.00005
Li8 -0.00796 0.00088 0.00066
Li9 0.00171 0.00451 -0.00394
Li10 0.00362 -0.00950 -0.00266
Li11 0.00077 -0.00017 0.00030
Li12 -0.00034 0.00085 0.00038
Li13 0.00111 -0.00493 0.00130
Li14 0.00325 0.00969 0.00256
Li15 -0.00013 -0.00027 0.00005
Li16 -0.07269 0.00071 -0.00014
N1 0.00115 -0.00077 -0.00302
N2 -0.00026 -0.00085 -0.00153
N3 0.00052 0.00455 0.00079
N4 -0.00062 0.00313 0.00016
N5 -0.00521 -0.00229 -0.00773
N6 -0.00221 -0.00099 0.00357
N7 0.00107 -0.00102 -0.00098
N8 -0.00028 -0.00217 0.00281
O1 0.00008 -0.00051 0.00098
O2 0.00790 -0.00044 -0.00065
O3 0.00037 -0.00192 0.00051
O4 0.00040 -0.00052 -0.00044
O5 -0.00089 0.00053 0.00043
O6 0.00116 0.00171 0.00116
O7 0.00035 -0.00046 -0.00020
O8 -0.00068 0.00042 0.00175
O9 -0.00007 -0.00035 -0.00118
O10 -0.00552 -0.00005 0.00036
O11 -0.00057 -0.00075 0.00133
O12 0.01141 0.00033 -0.00094
O13 0.00245 0.00182 0.00146
O14 -0.00110 -0.00237 -0.00090
O15 -0.00147 -0.00099 -0.00064
O16 -0.00108 -0.00112 -0.00237
O17 0.00226 -0.00200 0.00435
O18 -0.00717 -0.00042 0.00002
O19 0.00073 0.00158 -0.00137
O20 0.01026 0.00182 -0.00025
O21 0.00054 -0.00017 -0.00061
O22 0.00034 0.00081 0.00112
O23 0.00018 -0.00060 -0.00108
O24 0.00139 0.00260 0.00547
O25 -0.00057 0.00009 0.00035
O26 0.01368 0.00009 0.00055
O27 0.00046 0.00150 -0.00131
O28 0.00034 -0.00006 0.00055
O29 -0.00033 -0.00010 -0.00108
O30 -0.00013 0.00066 0.00121
O31 -0.00042 -0.00004 -0.00032
O32 0.00009 0.00000 -0.00004
Mg1 0.00273 -0.01189 0.00121
Mg2 0.02889 -0.00157 0.00020
Mg3 0.00261 0.01014 -0.00281
Mg4 0.00078 0.00122 -0.00016

Li16 moved by -0.01500 0.00000 0.00001; energy -32249.290715
Li1 0.00022 0.00037 -0.00033
Li2 -0.00027 -0.00313 -0.00116
Li3 0.00036 0.00044 0.00018
Li4 -0.00389 0.00025 0.00127
Li5 -0.00042 0.00241 0.00151
Li6 -0.00035 -0.00022 -0.00045
Li7 0.00026 0.00032 -0.00006
Li8 0.00812 0.00075 0.00051
Li9 -0.00137 -0.00454 0.00143
Li10 -0.00386 0.00956 0.00269
Li11 -0.00011 -0.00034 0.00027
Li12 0.00019 0.00100 0.00043
Li13 -0.00182 0.00477 -0.00462
Li14 -0.00416 -0.00937 -0.00267
Li15 0.00077 -0.00028 0.00025
Li16 0.07213 -0.00190 0.00198
N1 0.00069 -0.00023 -0.00281
N2 -0.00055 0.00186 -0.00078
N3 -0.00414 -0.00062 -0.00787
N4 -0.00010 0.00050 -0.00027
N5 0.00391 0.00347 0.00317
N6 -0.00065 -0.00165 0.00250
N7 0.00138 -0.00155 -0.00134
N8 -0.00193 -0.00151 0.00412
O1 0.00004 -0.00050 0.00090
O2 -0.00792 0.00050 -0.00038
O3 -0.00113 -0.00063 0.00017
O4 0.00018 -0.00016 0.00078
O5 0.00187 0.00077 0.00069
O6 -0.00135 -0.00247 -0.00077
O7 -0.00033 0.00012 -0.00032
O8 -0.00084 0.00057 0.00127
O9 0.00138 -0.00192 0.00413
O10 0.00540 -0.00049 0.00019
O11 0.00081 -0.00194 0.00145
O12 -0.01159 0.00192 0.00028
O13 -0.00020 0.00149 0.00098
O14 0.00094 0.00113 0.00114
O15 -0.00023 -0.00001 -0.00118
O16 0.00254 0.00289 0.00444
O17 -0.00040 0.00031 -0.00131
O18 0.00630 -0.00039 0.00001
O19 0.00096 0.00217 -0.00199
O20 -0.01157 0.00040 -0.00106
O21 -0.00032 -0.00072 -0.00156
O22 0.00026 0.00024 0.00117
O23 -0.00111 -0.00172 -0.00053
O24 -0.00113 -0.00192 -0.00504
O25 -0.00045 0.00004 0.00053
O26 -0.01247 -0.00043 0.00046
O27 0.00026 0.00096 -0.00081
O28 0.00000 -0.00043 -0.00087
O29 0.00061 0.00035 -0.00034
O30 -0.00003 0.00122 0.00125
O31 0.00024 -0.00060 -0.00028
O32 -0.00021 -0.00018 0.00053
Mg1 -0.00238 0.01001 -0.00345
Mg2 -0.02911 -0.00160 0.00027
Mg3 -0.00341 -0.01044 0.00141
Mg4 0.00003 0.00119 -0.00014

Li16 moved by -0.00001 0.01500 0.00000; energy -32249.290856
Li1 0.00048 0.00065 -0.00022
Li2 0.00347 0.00137 0.00369
Li3 0.00029 0.00054 -0.00022
Li4 0.00035 0.00025 0.00104
Li5 -0.00321 0.00158 0.00440
Li6 -0.00028 0.00027 -0.00038
Li7 0.00022 0.00247 0.00035
Li8 0.00010 -0.00547 -0.00020
Li9 0.00462 0.00190 -0.00603
Li10 -0.00934 0.00638 0.00595
Li11 0.00042 -0.00051 0.00006
Li12 -0.00006 0.00207 0.00068
Li13 -0.00512 0.00200 -0.00653
Li14 0.00883 0.00659 0.00587
Li15 0.00023 -0.00052 -0.00010
Li16 0.00111 -0.05232 0.01022
N1 0.00011 0.00232 -0.00271
N2 -0.00087 0.00012 -0.00247
N3 -0.00178 0.00194 -0.00311
N4 -0.00031 0.00211 -0.00032
N5 -0.00187 -0.00156 -0.00175
N6 -0.00111 -0.00126 0.00266
N7 0.00115 -0.00042 -0.00182
N8 -0.00181 -0.00127 0.00431
O1 -0.00027 -0.00153 0.00158
O2 -0.00071 -0.02030 -0.00413
O3 -0.00036 -0.00135 0.00041
O4 0.00012 -0.00594 0.00037
O5 0.00052 0.00079 0.00071
O6 0.00124 0.00144 -0.00035
O7 -0.00019 0.00011 -0.00014
O8 -0.00044 -0.00097 0.00099
O9 0.00065 -0.00088 0.00100
O10 0.00004 -0.00093 0.00089
O11 0.00026 -0.00159 0.00207
O12 -0.00019 0.01583 -0.00072
O13 0.00139 0.00195 0.00234
O14 0.00022 0.00028 0.00015
O15 -0.00097 -0.00085 -0.00076
O16 0.00021 0.00120 0.00070
O17 0.00065 -0.00029 0.00117
O18 -0.00049 0.00009 -0.00088
O19 0.00107 0.00200 -0.00206
O20 -0.00037 0.01600 -0.00091
O21 0.00047 -0.00079 -0.00193
O22 0.00163 -0.00128 0.00152
O23 -0.00046 -0.00105 -0.00047
O24 0.00081 0.00181 -0.00012
O25 -0.00037 -0.00047 0.00114
O26 0.00035 0.01067 0.00116
O27 0.00034 0.00102 -0.00074
O28 0.00033 -0.00597 -0.00007
O29 0.00007 0.00014 -0.00053
O30 0.00006 0.00006 0.00131
O31 0.00009 -0.00069 -0.00047
O32 -0.00039 -0.00121 0.00024
Mg1 -0.01135 0.00924 -0.00972
Mg2 -0.00010 -0.00826 0.00140
Mg3 0.01032 0.00864 -0.00869
Mg4 0.00026 0.01390 0.00018

Li16 moved by 0.00001 -0.01500 0.00000; energy -32249.290851
Li1 0.00051 0.00025 -0.00047
Li2 -0.00282 -0.00224 -0.00370
Li3 0.00016 -0.00018 -0.00009
Li4 0.00036 -0.00002 0.00161
Li5 0.00353 -0.00266 -0.00373
Li6 -0.00014 -0.00030 0.00000
Li7 0.00012 -0.00189 -0.00044
Li8 0.00007 0.00711 0.00134
Li9 -0.00439 -0.00188 0.00353
Li10 0.00932 -0.00626 -0.00594
Li11 0.00024 0.00002 0.00051
Li12 -0.00008 -0.00023 0.00010
Li13 0.00451 -0.00210 0.00321
Li14 -0.00996 -0.00622 -0.00599
Li15 0.00042 -0.00002 0.00040
Li16 -0.00162 0.05441 -0.01111
N1 0.00173 -0.00333 -0.00309
N2 0.00005 0.00086 0.00015
N3 -0.00189 0.00194 -0.00402
N4 -0.00042 0.00150 0.00019
N5 0.00051 0.00268 -0.00283
N6 -0.00175 -0.00136 0.00340
N7 0.00129 -0.00214 -0.00047
N8 -0.00039 -0.00242 0.00261
O1 0.00039 0.00052 0.00028
O2 0.00066 0.02030 0.00301
O3 -0.00041 -0.00120 0.00027
O4 0.00040 0.00525 0.00000
O5 0.00047 0.00052 0.00042
O6 -0.00142 -0.00216 0.00074
O7 0.00021 -0.00045 -0.00037
O8 -0.00110 0.00195 0.00201
O9 0.00067 -0.00140 0.00199
O10 -0.00017 0.00051 -0.00035
O11 -0.00002 -0.00110 0.00072
O12 -0.00145 -0.01383 0.00113
O13 0.00087 0.00138 0.00011
O14 -0.00037 -0.00148 0.00011
O15 -0.00073 -0.00013 -0.00105
O16 0.00127 0.00062 0.00142
O17 0.00124 -0.00140 0.00191
O18 -0.00039 -0.00106 0.00091
O19 0.00061 0.00174 -0.00130
O20 0.00050 -0.01404 0.00065
O21 -0.00026 -0.00010 -0.00023
O22 -0.00104 0.00233 0.00075
O23 -0.00047 -0.00125 -0.00113
O24 -0.00048 -0.00108 0.00058
O25 -0.00065 0.00060 -0.00026
O26 0.00087 -0.01387 0.00047
O27 0.00038 0.00143 -0.00137
O28 0.00006 0.00548 -0.00022
O29 0.00021 0.00010 -0.00090
O30 -0.00021 0.00181 0.00115
O31 -0.00027 0.00004 -0.00013
O32 0.00029 0.00102 0.00022
Mg1 0.01139 -0.01106 0.00738
Mg2 -0.00013 0.00502 -0.00086
Mg3 -0.01084 -0.00892 0.00720
Mg4 0.00054 -0.01152 -0.00047

Li16 moved by -0.00212 -0.00145 0.01478; energy -32249.290759
Li1 0.00043 0.00047 -0.00080
Li2 0.00193 0.00197 -0.00130
Li3 0.00022 0.00064 0.00207
Li4 -0.00032 0.00041 0.00409
Li5 -0.00166 0.00319 -0.00061
Li6 -0.00016 0.00017 0.00169
Li7 0.00017 -0.00019 -0.00071
Li8 0.00148 -0.00027 0.02656
Li9 -0.00386 -0.00543 0.00024
Li10 -0.00281 0.00689 -0.00302
Li11 0.00013 -0.00146 0.00253
Li12 -0.00003 0.00096 -0.00028
Li13 0.00342 -0.00453 -0.00073
Li14 0.00124 0.00439 -0.00387
Li15 0.00056 -0.00151 0.00243
Li16 0.00842 0.01508 -0.06385
N1 0.00124 -0.00185 -0.00258
N2 0.00034 -0.00086 0.00363
N3 -0.00031 0.00445 0.00388
N4 0.00035 0.00049 0.00402
N5 0.00590 0.00425 0.01207
N6 -0.00267 -0.00109 0.00617
N7 0.00146 -0.00222 -0.00063
N8 -0.00328 -0.00132 0.00800
O1 -0.00008 -0.00024 0.00012
O2 -0.00111 -0.00063 0.00920
O3 -0.00071 0.00014 -0.00242
O4 -0.00053 0.00056 0.00223
O5 0.00009 0.00096 -0.00169
O6 -0.00163 -0.00360 -0.00203
O7 0.00050 -0.00088 -0.00107
O8 -0.00087 0.00080 0.00164
O9 0.00043 -0.00013 -0.00210
O10 0.00082 0.00184 0.00614
O11 0.00007 0.00012 -0.00166
O12 -0.00204 0.00052 0.01443
O13 0.00025 0.00206 -0.00122
O14 -0.00077 -0.00276 -0.00169
O15 -0.00059 0.00008 -0.00215
O16 -0.00250 -0.00086 -0.00323
O17 -0.00096 0.00183 -0.00385
O18 0.00051 -0.00155 0.00510
O19 0.00123 0.00298 -0.00397
O20 -0.00213 0.00022 0.01388
O21 0.00117 -0.00157 -0.00392
O22 0.00010 0.00177 0.00090
O23 -0.00053 -0.00045 -0.00234
O24 0.00007 -0.00299 -0.00971
O25 -0.00062 0.00012 -0.00035
O26 -0.00106 -0.00463 0.01550
O27 0.00055 0.00206 -0.00280
O28 0.00095 0.00069 0.00173
O29 0.00091 -0.00054 -0.00257
O30 -0.00001 0.00197 0.00097
O31 0.00077 -0.00149 -0.00140
O32 0.00008 0.00002 0.00033
Mg1 0.00272 -0.00875 -0.00445
Mg2 -0.00421 0.00023 -0.01193
Mg3 -0.00338 -0.01025 -0.00335
Mg4 0.00037 -0.00021 -0.00128

Li16 moved by 0.00212 0.00145 -0.01478; energy -32249.290752
Li1 0.00056 0.00042 0.00014
Li2 -0.00132 -0.00283 0.00120
Li3 0.00023 -0.00027 -0.00235
Li4 0.00104 -0.00017 -0.00145
Li5 0.00202 -0.00424 0.00118
Li6 -0.00027 -0.00019 -0.00205
Li7 0.00017 0.00077 0.00061
Li8 -0.00138 0.00195 -0.02637
Li9 0.00408 0.00535 -0.00281
Li10 0.00258 -0.00668 0.00321
Li11 0.00052 0.00094 -0.00195
Li12 -0.00012 0.00088 0.00110
Li13 -0.00404 0.00437 -0.00268
Li14 -0.00214 -0.00387 0.00390
Li15 0.00009 0.00095 -0.00212
Li16 -0.00962 -0.01586 0.06547
N1 0.00062 0.00083 -0.00329
N2 -0.00114 0.00188 -0.00592
N3 -0.00336 -0.00051 -0.01091
N4 -0.00106 0.00314 -0.00410
N5 -0.00712 -0.00301 -0.01636
N6 -0.00019 -0.00154 -0.00009
N7 0.00101 -0.00036 -0.00172
N8 0.00108 -0.00238 -0.00110
O1 0.00019 -0.00078 0.00177
O2 0.00108 0.00074 -0.01019
O3 -0.00006 -0.00268 0.00308
O4 0.00109 -0.00125 -0.00191
O5 0.00088 0.00033 0.00279
O6 0.00141 0.00279 0.00240
O7 -0.00048 0.00054 0.00054
O8 -0.00067 0.00019 0.00141
O9 0.00089 -0.00214 0.00506
O10 -0.00095 -0.00232 -0.00559
O11 0.00017 -0.00280 0.00443
O12 0.00152 0.00171 -0.01504
O13 0.00200 0.00124 0.00364
O14 0.00062 0.00151 0.00193
O15 -0.00112 -0.00109 0.00033
O16 0.00393 0.00264 0.00530
O17 0.00281 -0.00347 0.00684
O18 -0.00137 0.00063 -0.00504
O19 0.00046 0.00077 0.00060
O20 0.00179 0.00186 -0.01467
O21 -0.00095 0.00069 0.00177
O22 0.00049 -0.00070 0.00140
O23 -0.00040 -0.00189 0.00075
O24 0.00027 0.00363 0.00999
O25 -0.00040 -0.00001 0.00125
O26 0.00228 0.00394 -0.01440
O27 0.00017 0.00041 0.00067
O28 -0.00059 -0.00119 -0.00207
O29 -0.00063 0.00078 0.00113
O30 -0.00014 -0.00009 0.00151
O31 -0.00096 0.00087 0.00080
O32 -0.00020 -0.00020 0.00019
Mg1 -0.00241 0.00676 0.00234
Mg2 0.00396 -0.00347 0.01244
Mg3 0.00265 0.00988 0.00207
Mg4 0.00043 0.00262 0.00097

N1 moved by 0.01500 0.00000 -0.00001; energy -32249.287573
Li1 0.00083 0.00083 -0.00178
Li2 0.00281 -0.00975 -0.00154
Li3 0.00015 0.00173 -0.00192
Li4 0.00035 -0.00030 0.00024
Li5 -0.00039 -0.00066 0.00218
Li6 -0.00385 0.00065 0.00185
Li7 0.00232 0.00048 -0.00180
Li8 0.00018 0.00037 -0.00062
Li9 0.00215 -0.00059 0.00111
Li10 0.00017 0.00064 -0.00104
Li11 0.00018 -0.00053 0.00024
Li12 -0.00041 0.00137 -0.00099
Li13 -0.00520 0.00821 0.00311
Li14 -0.00085 0.00010 -0.00091
Li15 0.00164 -0.00598 -0.00620
Li16 -0.00005 -0.00109 0.00010
N1 -0.49188 0.16428 0.17458
N2 -0.00105 -0.00004 -0.00336
N3 -0.00267 -0.00647 0.00023
N4 -0.00162 0.00134 -0.00288
N5 0.00027 -0.00185 0.00034
N6 0.00055 -0.00022 -0.00154
N7 0.02000 -0.00164 0.00002
N8 -0.00030 0.00173 -0.00147
O1 0.14447 -0.00060 -0.03351
O2 0.00484 0.00566 0.00556
O3 -0.00043 -0.00235 0.00226
O4 -0.00048 -0.00100 0.00454
O5 0.00099 0.00107 0.00242
O6 0.00009 0.00060 -0.00053
O7 0.00052 0.00008 0.00147
O8 0.17041 -0.05504 -0.11190
O9 0.00363 0.00626 -0.00073
O10 -0.00101 0.00080 0.00065
O11 0.00068 -0.00197 0.00251
O12 -0.00139 0.00188 0.00175
O13 0.00151 0.00209 0.00282
O14 0.00073 0.00381 -0.00105
O15 -0.00063 0.00010 0.00000
O16 0.00122 0.00443 -0.00130
O17 0.00040 -0.00005 -0.00057
O18 -0.00139 -0.00280 0.00054
O19 -0.00081 -0.00032 0.00226
O20 0.00087 0.00189 0.00175
O21 -0.00042 -0.00071 0.00147
O22 0.16302 -0.11239 -0.02681
O23 -0.00029 -0.00043 -0.00021
O24 -0.00019 0.00071 -0.00126
O25 -0.00294 0.00086 -0.00031
O26 0.00259 -0.00359 -0.00088
O27 0.00169 -0.00012 0.00305
O28 0.00090 -0.00113 0.00180
O29 -0.00128 0.00038 0.00170
O30 -0.00158 0.00081 0.00109
O31 0.00034 -0.00156 -0.00018
O32 -0.00008 -0.00042 -0.00076
Mg1 -0.00179 -0.00082 -0.00361
Mg2 -0.00044 -0.00209 0.00102
Mg3 0.00156 -0.00137 -0.00399
Mg4 -0.00861 0.00473 -0.00901

N1 moved by -0.01500 0.00000 0.00001; energy -32249.287555
Li1 0.00015 0.00006 0.00107
Li2 -0.00228 0.00901 0.00155
Li3 0.00045 -0.00143 0.00166
Li4 0.00036 0.00052 0.00235
Li5 0.00077 -0.00048 -0.00153
Li6 0.00327 -0.00070 -0.00217
Li7 -0.00206 0.00007 0.00167
Li8 -0.00001 0.00128 0.00152
Li9 -0.00188 0.00067 -0.00367
Li10 -0.00035 -0.00048 0.00110
Li11 0.00045 0.00005 0.00036
Li12 0.00028 0.00047 0.00176
Li13 0.00445 -0.00843 -0.00629
Li14 -0.00013 0.00033 0.00082
Li15 -0.00091 0.00537 0.00638
Li16 -0.00050 0.00053 -0.00043
N1 0.49177 -0.16746 -0.17291
N2 0.00022 0.00106 0.00099
N3 -0.00098 0.01038 -0.00731
N4 0.00087 0.00231 0.00262
N5 -0.00156 0.00306 -0.00480
N6 -0.00333 -0.00242 0.00743
N7 -0.01766 -0.00102 -0.00192
N8 -0.00188 -0.00548 0.00833
O1 -0.14374 0.00057 0.03452
O2 -0.00497 -0.00577 -0.00662
O3 -0.00032 -0.00030 -0.00145
O4 0.00101 0.00032 -0.00423
O5 0.00001 0.00023 -0.00122
O6 -0.00033 -0.00141 0.00090
O7 -0.00049 -0.00039 -0.00194
O8 -0.17236 0.05273 0.10693
O9 -0.00224 -0.00849 0.00371
O10 0.00094 -0.00127 -0.00013
O11 -0.00042 -0.00074 0.00031
O12 -0.00021 0.00011 -0.00133
O13 0.00074 0.00123 -0.00035
O14 -0.00085 -0.00504 0.00129
O15 -0.00108 -0.00112 -0.00177
O16 0.00026 -0.00259 0.00334
O17 0.00143 -0.00165 0.00360
O18 0.00056 0.00183 -0.00050
O19 0.00246 0.00407 -0.00563
O20 -0.00076 0.00006 -0.00199
O21 0.00063 -0.00015 -0.00358
O22 -0.16073 0.11819 0.03011
O23 -0.00064 -0.00189 -0.00138
O24 0.00048 -0.00004 0.00163
O25 0.00198 -0.00063 0.00102
O26 -0.00145 0.00318 0.00193
O27 -0.00093 0.00256 -0.00506
O28 -0.00051 0.00065 -0.00206
O29 0.00151 -0.00012 -0.00305
O30 0.00156 0.00106 0.00130
O31 -0.00057 0.00096 -0.00040
O32 -0.00008 0.00022 0.00111
Mg1 0.00204 -0.00110 0.00136
Mg2 0.00019 -0.00112 -0.00041
Mg3 -0.00227 0.00105 0.00262
Mg4 0.00965 -0.00241 0.00881

N1 moved by -0.00001 0.01500 0.00000; energy -32249.282605
Li1 0.00019 0.00022 -0.00082
Li2 -0.00408 0.01021 0.01083
Li3 0.01075 0.01084 -0.00885
Li4 0.00039 0.00028 0.00107
Li5 0.00183 0.00112 0.00094
Li6 -0.01141 0.01262 -0.01031
Li7 -0.00342 -0.00100 0.00385
Li8 0.00005 0.00139 0.00012
Li9 -0.00738 0.00157 -0.00730
Li10 0.00123 -0.00072 -0.00131
Li11 0.00093 0.00084 0.00408
Li12 0.00032 0.00040 -0.00001
Li13 0.01186 0.00639 -0.03226
Li14 -0.00176 0.00013 -0.00131
Li15 -0.00161 0.01617 0.02245
Li16 -0.00055 0.00255 -0.00132
N1 0.17751 -1.16171 0.05304
N2 0.00000 0.00329 -0.00207
N3 0.00722 0.03284 -0.00634
N4 0.00009 0.00751 -0.00364
N5 0.00193 0.02236 -0.00753
N6 -0.00009 -0.01512 0.00355
N7 0.00098 -0.04355 0.01033
N8 0.00228 -0.01629 0.00644
O1 0.00326 0.30927 -0.17701
O2 -0.00165 -0.00332 -0.00483
O3 -0.00011 -0.00471 0.00328
O4 -0.00022 0.00135 -0.00227
O5 0.00051 -0.00039 0.00156
O6 -0.00527 -0.01336 0.00051
O7 0.00011 0.00771 0.00250
O8 -0.05264 0.22826 0.09178
O9 -0.00341 -0.01732 0.00784
O10 0.00056 -0.00224 -0.00052
O11 0.00020 -0.00314 0.00273
O12 -0.00111 -0.00101 0.00089
O13 0.00087 0.00109 0.00119
O14 -0.00207 -0.02072 -0.00139
O15 -0.00152 -0.00438 -0.00113
O16 -0.00359 -0.00966 -0.00143
O17 0.00455 -0.01210 0.00758
O18 -0.00076 0.00315 0.00307
O19 0.00193 0.00995 -0.00881
O20 0.00040 -0.00090 0.00028
O21 0.00019 0.00254 -0.00240
O22 -0.12841 0.58779 0.03727
O23 -0.00076 -0.00275 -0.00108
O24 -0.00068 -0.00542 -0.00140
O25 0.00017 0.01254 -0.01142
O26 0.00122 0.00206 0.01457
O27 -0.00046 0.00907 -0.00619
O28 0.00057 0.00185 0.00033
O29 -0.00061 0.00213 -0.00144
O30 -0.00311 0.02060 0.00188
O31 -0.00447 0.00577 0.00302
O32 0.00090 0.00873 0.00232
Mg1 0.00085 -0.00065 -0.00024
Mg2 0.00037 0.00059 -0.00140
Mg3 -0.00105 0.00122 0.00060
Mg4 0.00803 -0.00583 0.00616

N1 moved by 0.00001 -0.01500 0.00000; energy -32249.282881
Li1 0.00080 0.00068 0.00016
Li2 0.00476 -0.01114 -0.01118
Li3 -0.01042 -0.01045 0.00868
Li4 0.00033 -0.00005 0.00158
Li5 -0.00146 -0.00215 -0.00037
Li6 0.01107 -0.01256 0.01010
Li7 0.00368 0.00154 -0.00384
Li8 0.00011 0.00027 0.00084
Li9 0.00763 -0.00159 0.00473
Li10 -0.00143 0.00090 0.00141
Li11 -0.00025 -0.00139 -0.00349
Li12 -0.00046 0.00144 0.00083
Li13 -0.01225 -0.00639 0.02814
Li14 0.00081 0.00032 0.00127
Li15 0.00218 -0.01633 -0.02165
Li16 -0.00001 -0.00311 0.00092
N1 -0.15598 1.10856 -0.08170
N2 -0.00079 -0.00226 -0.00018
N3 -0.01091 -0.02889 -0.00082
N4 -0.00080 -0.00387 0.00358
N5 -0.00329 -0.02127 0.00295
N6 -0.00271 0.01237 0.00260
N7 0.00145 0.04077 -0.01281
N8 -0.00449 0.01247 0.00057
O1 -0.00378 -0.32711 0.20273
O2 0.00159 0.00320 0.00377
O3 -0.00065 0.00215 -0.00261
O4 0.00077 -0.00203 0.00251
O5 0.00045 0.00167 -0.00048
O6 0.00517 0.01274 -0.00010
O7 -0.00010 -0.00800 -0.00301
O8 0.05451 -0.22916 -0.09555
O9 0.00466 0.01490 -0.00485
O10 -0.00068 0.00166 0.00106
O11 0.00004 0.00045 0.00002
O12 -0.00047 0.00299 -0.00054
O13 0.00136 0.00222 0.00120
O14 0.00183 0.01965 0.00167
O15 -0.00019 0.00334 -0.00070
O16 0.00503 0.01133 0.00360
O17 -0.00265 0.01040 -0.00448
O18 -0.00016 -0.00398 -0.00298
O19 -0.00020 -0.00609 0.00533
O20 -0.00031 0.00286 -0.00061
O21 0.00005 -0.00341 0.00020
O22 0.10652 -0.51631 -0.02928
O23 -0.00019 0.00041 -0.00054
O24 0.00101 0.00614 0.00189
O25 -0.00122 -0.01240 0.01230
O26 0.00004 -0.00239 -0.01338
O27 0.00114 -0.00652 0.00393
O28 -0.00020 -0.00233 -0.00068
O29 0.00085 -0.00187 0.00002
O30 0.00295 -0.01861 0.00064
O31 0.00427 -0.00636 -0.00362
O32 -0.00110 -0.00885 -0.00171
Mg1 -0.00053 -0.00130 -0.00189
Mg2 -0.00057 -0.00380 0.00189
Mg3 0.00029 -0.00156 -0.00189
Mg4 -0.00708 0.00817 -0.00622

N1 moved by -0.00212 -0.00145 0.01478; energy -32249.282876
Li1 0.00003 -0.00060 0.00484
Li2 -0.00116 0.02164 0.00282
Li3 -0.01587 -0.01464 0.01174
Li4 0.00026 0.00137 0.00514
Li5 0.00059 0.00230 -0.00310
Li6 0.01656 -0.01543 0.00827
Li7 -0.00505 -0.00004 0.00962
Li8 -0.00014 0.00200 0.00400
Li9 -0.00050 -0.00289 -0.00399
Li10 -0.00029 -0.00082 0.00517
Li11 0.00103 0.00206 -0.00248
Li12 0.00033 -0.00028 0.00517
Li13 0.00055 -0.03114 0.00538
Li14 -0.00007 0.00047 0.00429
Li15 -0.00143 0.00923 -0.00248
Li16 -0.00039 -0.00027 0.00027
N1 0.21742 0.18016 -1.08177
N2 0.00141 -0.00038 0.00600
N3 -0.00706 -0.00265 -0.00895
N4 0.00212 -0.00186 0.01073
N5 -0.00406 -0.00558 -0.00655
N6 -0.00723 -0.00049 0.02262
N7 -0.00024 0.01415 -0.04801
N8 -0.00725 0.00170 0.01602
O1 -0.05735 -0.22891 0.44363
O2 -0.00664 -0.00986 -0.01236
O3 -0.00123 0.00491 -0.00723
O4 0.00135 0.00020 -0.01099
O5 -0.00098 0.00029 -0.00628
O6 0.00337 0.00734 0.00219
O7 -0.00042 -0.00316 -0.00571
O8 -0.12011 0.06969 0.40602
O9 0.00182 -0.00221 0.00424
O10 0.00344 -0.00625 -0.00534
O11 -0.00065 0.00213 -0.00302
O12 -0.00055 -0.00001 -0.00597
O13 0.00020 0.00100 -0.00335
O14 -0.00065 0.00381 0.00487
O15 -0.00075 0.00090 -0.00313
O16 0.00321 0.00109 0.00819
O17 0.00106 0.00051 0.00359
O18 0.00363 0.00779 -0.00652
O19 0.00528 0.00120 -0.00742
O20 -0.00045 0.00000 -0.00678
O21 0.00205 -0.00280 -0.00819
O22 -0.03713 -0.00256 0.19681
O23 -0.00072 -0.00207 -0.00220
O24 0.00284 0.00384 0.00644
O25 -0.00191 -0.01278 0.02132
O26 -0.00564 0.01074 -0.00708
O27 -0.00234 0.00163 -0.01185
O28 -0.00081 0.00064 -0.00774
O29 0.00481 -0.00158 -0.00895
O30 0.00266 -0.00270 0.00874
O31 0.00340 -0.00304 -0.00545
O32 -0.00525 0.00337 0.02002
Mg1 0.00184 -0.00106 0.00596
Mg2 0.00015 -0.00204 0.00069
Mg3 -0.00220 0.00180 0.00846
Mg4 0.01513 0.00023 0.02963

N1 moved by 0.00212 0.00145 -0.01478; energy -32249.282944
Li1 0.00097 0.00149 -0.00550
Li2 0.00182 -0.02281 -0.00304
Li3 0.01612 0.01473 -0.01199
Li4 0.00045 -0.00113 -0.00249
Li5 -0.00023 -0.00338 0.00376
Li6 -0.01673 0.01518 -0.00853
Li7 0.00542 0.00060 -0.00972
Li8 0.00030 -0.00033 -0.00305
Li9 0.00083 0.00290 0.00155
Li10 0.00008 0.00103 -0.00506
Li11 -0.00039 -0.00255 0.00295
Li12 -0.00049 0.00210 -0.00436
Li13 -0.00115 0.03160 -0.00874
Li14 -0.00087 -0.00002 -0.00432
Li15 0.00210 -0.00962 0.00263
Li16 -0.00017 -0.00032 -0.00060
N1 -0.23176 -0.12535 1.08322
N2 -0.00223 0.00138 -0.00835
N3 0.00338 0.00624 0.00191
N4 -0.00285 0.00543 -0.01083
N5 0.00271 0.00657 0.00212
N6 0.00439 -0.00202 -0.01637
N7 0.00269 -0.01640 0.04549
N8 0.00496 -0.00528 -0.00900
O1 0.05310 0.19305 -0.39942
O2 0.00664 0.00989 0.01131
O3 0.00045 -0.00744 0.00790
O4 -0.00080 -0.00086 0.01134
O5 0.00197 0.00102 0.00744
O6 -0.00352 -0.00795 -0.00179
O7 0.00041 0.00274 0.00513
O8 0.13874 -0.08794 -0.45219
O9 -0.00047 0.00009 -0.00124
O10 -0.00358 0.00577 0.00581
O11 0.00089 -0.00481 0.00583
O12 -0.00103 0.00200 0.00630
O13 0.00206 0.00233 0.00581
O14 0.00047 -0.00466 -0.00459
O15 -0.00095 -0.00189 0.00133
O16 -0.00173 0.00077 -0.00617
O17 0.00076 -0.00210 -0.00055
O18 -0.00458 -0.00880 0.00655
O19 -0.00351 0.00248 0.00403
O20 0.00053 0.00195 0.00646
O21 -0.00181 0.00188 0.00599
O22 0.03796 0.00199 -0.19471
O23 -0.00021 -0.00026 0.00061
O24 -0.00252 -0.00312 -0.00605
O25 0.00095 0.01281 -0.02029
O26 0.00698 -0.01132 0.00812
O27 0.00300 0.00075 0.00968
O28 0.00118 -0.00112 0.00740
O29 -0.00453 0.00180 0.00753
O30 -0.00276 0.00443 -0.00626
O31 -0.00348 0.00235 0.00477
O32 0.00509 -0.00363 -0.01956
Mg1 -0.00156 -0.00090 -0.00813
Mg2 -0.00038 -0.00118 -0.00007
Mg3 0.00146 -0.00220 -0.00978
Mg4 -0.01456 0.00213 -0.03023

N2 moved by 0.01500 0.00000 -0.00001; energy -32249.287709
Li1 -0.00050 0.00065 -0.00206
Li2 0.00052 -0.00068 0.00114
Li3 -0.00323 -0.00063 -0.00190
Li4 0.00223 0.00072 -0.00075
Li5 -0.00005 -0.00098 0.00181
Li6 -0.00049 -0.00113 0.00138
Li7 -0.00126 0.00038 0.00120
Li8 -0.00415 -0.00564 -0.00465
Li9 0.00019 0.00049 -0.00017
Li10 -0.00024 0.00014 -0.00026
Li11 0.00153 0.00488 0.00608
Li12 0.00278 0.00936 0.00152
Li13 -0.00029 0.00018 -0.00087
Li14 -0.00024 0.00164 -0.00030
Li15 0.00015 -0.00007 0.00022
Li16 -0.00013 -0.00074 0.00056
N1 0.00027 -0.00011 -0.00108
N2 -0.47246 -0.15441 -0.15646
N3 -0.00108 -0.00133 0.00118
N4 0.01658 0.00153 -0.00193
N5 0.00107 -0.00031 0.00194
N6 -0.00057 0.00099 0.00076
N7 0.00000 -0.00079 0.00137
N8 -0.00198 0.00628 0.00010
O1 0.00060 0.00002 0.00011
O2 -0.00086 0.00057 -0.00449
O3 -0.00216 -0.00208 0.00124
O4 -0.00062 -0.00050 0.00049
O5 -0.00010 0.00106 0.00196
O6 0.00049 -0.00062 -0.00154
O7 0.00023 -0.00119 0.00041
O8 -0.00058 0.00015 0.00026
O9 -0.00079 0.00100 -0.00228
O10 0.00041 0.00066 -0.00138
O11 0.14194 0.00040 0.03110
O12 -0.00203 0.00345 -0.00055
O13 0.15999 0.05290 0.10043
O14 0.00030 0.00045 0.00016
O15 -0.00186 -0.00003 -0.00075
O16 0.00025 0.00120 -0.00139
O17 0.00211 0.00035 -0.00223
O18 0.00035 -0.00125 -0.00173
O19 0.00367 -0.00521 0.00016
O20 0.00173 0.00382 0.00135
O21 0.00040 -0.00390 0.00095
O22 0.00051 -0.00009 0.00065
O23 0.15544 0.10342 0.02356
O24 -0.00114 0.00010 -0.00199
O25 -0.00050 0.00098 -0.00129
O26 -0.00013 -0.00120 -0.00093
O27 -0.00008 0.00055 0.00081
O28 0.00450 -0.00650 -0.00605
O29 -0.00004 -0.00024 0.00061
O30 0.00010 0.00043 0.00037
O31 0.00070 -0.00455 0.00072
O32 0.00061 -0.00059 -0.00154
Mg1 -0.00807 -0.00495 0.00714
Mg2 -0.00055 -0.00157 0.00177
Mg3 0.00369 0.00022 0.00215
Mg4 0.00288 0.00234 0.00286

N2 moved by -0.01500 0.00000 0.00001; energy -32249.287729
Li1 0.00149 0.00028 0.00131
Li2 0.00008 -0.00019 -0.00116
Li3 0.00353 0.00099 0.00156
Li4 -0.00151 -0.00055 0.00337
Li5 0.00042 -0.00011 -0.00115
Li6 0.00022 0.00114 -0.00177
Li7 0.00156 0.00018 -0.00123
Li8 0.00423 0.00742 0.00539
Li9 0.00010 -0.00046 -0.00232
Li10 0.00002 0.00007 0.00032
Li11 -0.00079 -0.00530 -0.00537
Li12 -0.00298 -0.00769 -0.00084
Li13 -0.00036 -0.00028 -0.00245
Li14 -0.00070 -0.00115 0.00022
Li15 0.00046 -0.00049 0.00006
Li16 -0.00042 0.00018 -0.00089
N1 0.00154 -0.00090 -0.00467
N2 0.47005 0.15713 0.14776
N3 -0.00253 0.00530 -0.00820
N4 -0.01736 0.00219 0.00145
N5 -0.00232 0.00150 -0.00627
N6 -0.00225 -0.00366 0.00521
N7 0.00241 -0.00180 -0.00353
N8 -0.00021 -0.00996 0.00678
O1 -0.00046 -0.00100 0.00172
O2 0.00082 -0.00056 0.00348
O3 0.00145 -0.00058 -0.00039
O4 0.00124 -0.00019 -0.00016
O5 0.00102 0.00025 -0.00073
O6 -0.00066 -0.00017 0.00189
O7 -0.00027 0.00091 -0.00089
O8 -0.00095 0.00084 0.00271
O9 0.00206 -0.00327 0.00524
O10 -0.00053 -0.00113 0.00183
O11 -0.14116 -0.00410 -0.02729
O12 0.00049 -0.00146 0.00091
O13 -0.15856 -0.04661 -0.09142
O14 -0.00050 -0.00171 0.00006
O15 0.00029 -0.00096 -0.00100
O16 0.00122 0.00057 0.00343
O17 -0.00020 -0.00201 0.00517
O18 -0.00121 0.00029 0.00168
O19 -0.00192 0.00891 -0.00352
O20 -0.00170 -0.00190 -0.00162
O21 -0.00017 0.00296 -0.00303
O22 0.00009 0.00113 0.00162
O23 -0.15456 -0.10961 -0.02595
O24 0.00139 0.00058 0.00233
O25 -0.00051 -0.00076 0.00204
O26 0.00134 0.00073 0.00190
O27 0.00076 0.00192 -0.00289
O28 -0.00422 0.00607 0.00576
O29 0.00029 0.00051 -0.00196
O30 -0.00026 0.00146 0.00205
O31 -0.00084 0.00393 -0.00131
O32 -0.00069 0.00039 0.00193
Mg1 0.00859 0.00299 -0.00948
Mg2 0.00030 -0.00163 -0.00113
Mg3 -0.00462 -0.00060 -0.00349
Mg4 -0.00203 0.00001 -0.00308

N2 moved by -0.00001 0.01500 0.00000; energy -32249.282908
Li1 -0.00083 0.00195 0.00004
Li2 0.00066 -0.00067 -0.00018
Li3 0.01056 0.01194 -0.00992
Li4 0.00800 0.00232 -0.00471
Li5 -0.00024 -0.00104 -0.00019
Li6 -0.01011 0.01022 -0.00880
Li7 -0.00020 0.00056 0.00052
Li8 -0.01061 0.00929 -0.02885
Li9 0.00013 0.00052 -0.00158
Li10 -0.00036 0.00112 -0.00068
Li11 0.00204 0.01572 0.02203
Li12 0.00386 0.01123 0.01068
Li13 -0.00032 0.00021 -0.00177
Li14 -0.00023 0.00306 -0.00105
Li15 -0.00023 0.00092 0.00391
Li16 -0.00163 -0.00066 -0.00180
N1 0.00038 0.00227 -0.00364
N2 -0.14754 -1.10484 0.07836
N3 -0.00500 -0.01142 -0.00039
N4 -0.00077 -0.04167 0.00930
N5 -0.00185 -0.01260 -0.00173
N6 -0.00423 0.02059 -0.00236
N7 0.00074 0.00425 -0.00419
N8 -0.01008 0.02914 0.00085
O1 0.00001 -0.00222 0.00218
O2 0.00018 0.00163 -0.00339
O3 -0.00074 0.01082 -0.01102
O4 -0.00068 -0.00247 -0.00113
O5 -0.00009 0.00877 0.00360
O6 -0.00020 0.00720 0.00253
O7 0.00545 -0.01306 -0.00017
O8 -0.00061 -0.00010 0.00147
O9 -0.00019 0.00676 -0.00536
O10 -0.00075 0.00238 0.00109
O11 -0.00148 0.31898 -0.20232
O12 -0.00137 0.00635 0.00277
O13 0.04996 0.23199 0.10067
O14 0.00392 0.00500 0.00321
O15 0.00193 0.01984 -0.00041
O16 0.00051 0.00351 -0.00063
O17 0.00158 0.00668 -0.00314
O18 -0.00103 -0.00238 0.00055
O19 0.00478 -0.01453 0.00461
O20 -0.00140 0.00328 0.01458
O21 0.00424 -0.01095 -0.00380
O22 0.00068 -0.00106 0.00083
O23 0.09667 0.51746 0.02435
O24 0.00098 0.00233 -0.00033
O25 -0.00074 -0.00314 0.00291
O26 0.00086 -0.00227 0.00115
O27 -0.00335 -0.01063 0.00503
O28 0.00178 -0.00397 -0.00431
O29 0.00111 -0.00564 -0.00222
O30 0.00058 -0.00277 0.00084
O31 0.00198 -0.02051 -0.00203
O32 0.00007 -0.00112 0.00093
Mg1 -0.00791 -0.00791 0.00590
Mg2 0.00231 -0.00140 -0.00197
Mg3 0.00779 -0.00189 0.00791
Mg4 0.00109 0.00271 0.00127

N2 moved by 0.00001 -0.01500 0.00000; energy -32249.282622
Li1 0.00182 -0.00111 -0.00065
Li2 -0.00005 -0.00020 0.00010
Li3 -0.01004 -0.01167 0.00945
Li4 -0.00732 -0.00205 0.00738
Li5 0.00062 -0.00005 0.00079
Li6 0.00957 -0.01028 0.00829
Li7 0.00054 0.00002 -0.00064
Li8 0.01102 -0.00781 0.03055
Li9 0.00015 -0.00049 -0.00099
Li10 0.00016 -0.00095 0.00083
Li11 -0.00146 -0.01660 -0.02196
Li12 -0.00395 -0.00929 -0.00956
Li13 -0.00033 -0.00031 -0.00162
Li14 -0.00073 -0.00265 0.00105
Li15 0.00090 -0.00142 -0.00364
Li16 0.00108 0.00008 0.00145
N1 0.00148 -0.00329 -0.00225
N2 0.16427 1.16007 -0.06122
N3 0.00133 0.01547 -0.00682
N4 0.00005 0.04555 -0.00927
N5 0.00058 0.01389 -0.00290
N6 0.00133 -0.02316 0.00849
N7 0.00174 -0.00682 0.00180
N8 0.00785 -0.03286 0.00613
O1 0.00011 0.00120 -0.00027
O2 -0.00021 -0.00166 0.00246
O3 -0.00004 -0.01341 0.01173
O4 0.00127 0.00192 0.00149
O5 0.00098 -0.00754 -0.00260
O6 0.00001 -0.00801 -0.00213
O7 -0.00535 0.01259 -0.00036
O8 -0.00093 0.00111 0.00159
O9 0.00155 -0.00915 0.00847
O10 0.00062 -0.00289 -0.00054
O11 0.00142 -0.30650 0.18226
O12 -0.00024 -0.00446 -0.00246
O13 -0.04407 -0.22599 -0.09009
O14 -0.00409 -0.00627 -0.00295
O15 -0.00365 -0.02096 -0.00145
O16 0.00098 -0.00173 0.00279
O17 0.00025 -0.00846 0.00635
O18 0.00015 0.00147 -0.00049
O19 -0.00316 0.01843 -0.00798
O20 0.00155 -0.00141 -0.01506
O21 -0.00404 0.01018 0.00159
O22 -0.00009 0.00212 0.00148
O23 -0.11845 -0.59144 -0.03065
O24 -0.00070 -0.00165 0.00077
O25 -0.00029 0.00327 -0.00199
O26 0.00036 0.00186 -0.00009
O27 0.00411 0.01312 -0.00719
O28 -0.00142 0.00359 0.00401
O29 -0.00082 0.00586 0.00074
O30 -0.00074 0.00468 0.00165
O31 -0.00225 0.01973 0.00140
O32 -0.00019 0.00096 -0.00039
Mg1 0.00834 0.00605 -0.00831
Mg2 -0.00254 -0.00184 0.00254
Mg3 -0.00870 0.00159 -0.00947
Mg4 -0.00030 -0.00034 -0.00164

N2 moved by -0.00212 -0.00145 0.01478; energy -32249.283515
Li1 0.00011 0.00317 -0.00330
Li2 0.00064 -0.00131 0.00463
Li3 -0.01529 -0.01482 0.00911
Li4 0.00058 -0.00304 -0.00145
Li5 -0.00011 -0.00145 0.00553
Li6 0.01589 -0.01457 0.01142
Li7 -0.00011 0.00075 0.00326
Li8 0.00008 -0.02683 0.00661
Li9 0.00029 0.00100 0.00234
Li10 -0.00023 -0.00020 0.00045
Li11 0.00160 0.00732 -0.00421
Li12 0.00080 0.02035 0.00267
Li13 -0.00017 0.00081 0.00149
Li14 -0.00049 0.00044 0.00036
Li15 -0.00033 0.00190 -0.00243
Li16 -0.00053 -0.00149 0.00447
N1 -0.00109 -0.00176 0.00369
N2 -0.07484 0.17478 -1.03822
N3 0.00457 0.00648 0.00901
N4 -0.00441 0.01523 -0.04942
N5 0.00456 0.00151 0.01676
N6 0.00201 -0.00768 -0.00074
N7 -0.00106 -0.00516 0.00873
N8 0.00440 -0.00858 -0.00104
O1 0.00076 0.00288 -0.00307
O2 -0.00032 0.00011 -0.01076
O3 0.00145 -0.01414 0.02185
O4 -0.00394 -0.00686 -0.00701
O5 0.00503 0.00437 0.02084
O6 0.00032 -0.00319 -0.00490
O7 -0.00345 0.00754 0.00169
O8 -0.00019 -0.00016 -0.00264
O9 -0.00357 -0.00202 -0.00418
O10 -0.00008 0.00023 -0.00720
O11 0.00772 -0.19556 0.40480
O12 -0.00650 0.00904 -0.00801
O13 0.07674 0.07800 0.40908
O14 -0.00382 -0.00398 -0.00518
O15 -0.00220 -0.00331 0.00645
O16 -0.00113 -0.00146 -0.00612
O17 0.00337 -0.00046 -0.00890
O18 -0.00028 -0.00055 -0.00651
O19 -0.00125 0.00310 0.00030
O20 0.00604 0.01122 -0.00796
O21 -0.00273 0.00072 0.00560
O22 0.00063 -0.00006 -0.00006
O23 -0.00979 -0.04133 0.18805
O24 -0.00446 -0.00126 -0.00791
O25 0.00048 0.00600 -0.00653
O26 0.00066 -0.00121 -0.00529
O27 0.00028 0.00272 0.00043
O28 0.00492 -0.00935 -0.00973
O29 -0.00244 0.00372 0.00529
O30 -0.00035 0.00275 -0.00082
O31 0.00006 0.00503 0.00447
O32 0.00182 -0.00050 -0.00611
Mg1 -0.01204 -0.00058 0.02578
Mg2 0.00014 -0.00206 0.00854
Mg3 0.01022 0.00050 0.01798
Mg4 0.00103 0.00334 0.00800

N2 moved by 0.00212 0.00145 -0.01478; energy -32249.283496
Li1 0.00086 -0.00228 0.00259
Li2 -0.00002 0.00045 -0.00470
Li3 0.01606 0.01551 -0.00954
Li4 0.00014 0.00327 0.00399
Li5 0.00046 0.00038 -0.00493
Li6 -0.01645 0.01472 -0.01181
Li7 0.00042 -0.00017 -0.00336
Li8 0.00023 0.02810 -0.00575
Li9 -0.00001 -0.00100 -0.00490
Li10 0.00002 0.00038 -0.00038
Li11 -0.00096 -0.00796 0.00492
Li12 -0.00086 -0.01830 -0.00176
Li13 -0.00048 -0.00093 -0.00486
Li14 -0.00046 0.00001 -0.00043
Li15 0.00098 -0.00247 0.00282
Li16 -0.00001 0.00089 -0.00484
N1 0.00291 0.00076 -0.00949
N2 0.06347 -0.22545 1.04001
N3 -0.00830 -0.00267 -0.01618
N4 0.00366 -0.01195 0.04946
N5 -0.00590 -0.00048 -0.02154
N6 -0.00488 0.00521 0.00669
N7 0.00351 0.00265 -0.01107
N8 -0.00666 0.00520 0.00793
O1 -0.00065 -0.00390 0.00492
O2 0.00025 -0.00016 0.00975
O3 -0.00221 0.01165 -0.02127
O4 0.00452 0.00626 0.00748
O5 -0.00404 -0.00302 -0.01971
O6 -0.00054 0.00253 0.00540
O7 0.00350 -0.00801 -0.00221
O8 -0.00134 0.00114 0.00564
O9 0.00497 -0.00020 0.00717
O10 -0.00002 -0.00071 0.00776
O11 -0.01363 0.22692 -0.44465
O12 0.00488 -0.00703 0.00842
O13 -0.05840 -0.05860 -0.36810
O14 0.00374 0.00281 0.00547
O15 0.00058 0.00250 -0.00828
O16 0.00261 0.00328 0.00825
O17 -0.00157 -0.00114 0.01205
O18 -0.00057 -0.00036 0.00656
O19 0.00297 0.00053 -0.00370
O20 -0.00584 -0.00910 0.00761
O21 0.00296 -0.00170 -0.00770
O22 -0.00003 0.00111 0.00234
O23 0.00916 0.04037 -0.18975
O24 0.00481 0.00199 0.00837
O25 -0.00151 -0.00592 0.00744
O26 0.00053 0.00080 0.00637
O27 0.00039 -0.00036 -0.00252
O28 -0.00449 0.00876 0.00939
O29 0.00272 -0.00348 -0.00666
O30 0.00020 -0.00089 0.00328
O31 -0.00027 -0.00601 -0.00511
O32 -0.00191 0.00030 0.00657
Mg1 0.01211 -0.00131 -0.02761
Mg2 -0.00039 -0.00117 -0.00800
Mg3 -0.01097 -0.00079 -0.01949
Mg4 -0.00017 -0.00092 -0.00834

N3 moved by 0.01500 0.00000 -0.00001; energy -32249.287305
Li1 0.00052 0.00096 0.00107
Li2 -0.00556 -0.01189 -0.00385
Li3 0.00017 0.00044 -0.00015
Li4 0.00005 -0.00023 0.00305
Li5 0.00328 0.00050 -0.00292
Li6 0.00112 0.00631 0.00671
Li7 0.00041 0.00207 -0.00030
Li8 0.00037 0.00068 0.00182
Li9 -0.00084 -0.00005 -0.00352
Li10 0.00118 0.00077 0.00201
Li11 0.00079 -0.00219 0.00228
Li12 -0.00004 0.00119 0.00147
Li13 0.00339 0.01069 0.00074
Li14 -0.00179 0.00015 0.00159
Li15 -0.00369 -0.00092 -0.00202
Li16 0.00209 -0.00023 0.00169
N1 0.00006 0.00855 -0.00742
N2 0.00031 -0.00269 0.00514
N3 -0.52413 -0.16964 -0.20907
N4 0.00140 0.00067 0.00558
N5 0.02040 0.00208 -0.00148
N6 -0.00310 -0.00100 0.00588
N7 0.00211 0.00140 -0.00429
N8 -0.00192 -0.00148 0.00542
O1 0.00345 -0.00853 0.00383
O2 -0.00118 0.00228 -0.00113
O3 0.00136 0.00028 -0.00472
O4 -0.00015 -0.00127 -0.00161
O5 -0.00082 0.00026 -0.00250
O6 -0.00230 -0.00089 0.00024
O7 0.00026 -0.00067 -0.00128
O8 -0.00005 -0.00283 0.00420
O9 0.14850 -0.00665 0.04712
O10 0.00298 0.00395 0.00100
O11 -0.00164 0.00117 -0.00342
O12 -0.00134 0.00220 -0.00441
O13 0.00055 0.00171 -0.00212
O14 0.16809 0.12341 0.03128
O15 -0.00015 -0.00083 -0.00284
O16 0.18986 0.05932 0.12617
O17 -0.00215 -0.00162 0.00187
O18 0.00467 -0.00770 -0.00632
O19 0.00142 0.00246 -0.00253
O20 0.00060 0.00205 -0.00234
O21 0.00044 -0.00080 -0.00243
O22 0.00095 -0.00437 0.00238
O23 -0.00028 -0.00024 -0.00128
O24 0.00007 0.00024 0.00012
O25 -0.00119 -0.00095 0.00288
O26 -0.00085 -0.00168 -0.00013
O27 0.00056 0.00242 -0.00306
O28 0.00087 -0.00122 -0.00237
O29 0.00096 -0.00033 -0.00270
O30 0.00014 0.00004 0.00204
O31 0.00017 -0.00095 -0.00085
O32 -0.00051 -0.00046 0.00197
Mg1 -0.00012 -0.00094 0.00085
Mg2 -0.00963 -0.00516 0.01161
Mg3 -0.00021 -0.00151 0.00185
Mg4 0.00013 0.00176 -0.00083

N3 moved by -0.01500 0.00000 0.00001; energy -32249.287343
Li1 0.00047 -0.00007 -0.00179
Li2 0.00632 0.01095 0.00392
Li3 0.00032 -0.00004 -0.00010
Li4 0.00066 0.00046 -0.00045
Li5 -0.00294 -0.00151 0.00349
Li6 -0.00163 -0.00641 -0.00723
Li7 -0.00009 -0.00154 0.00023
Li8 -0.00020 0.00098 -0.00090
Li9 0.00112 0.00001 0.00100
Li10 -0.00141 -0.00055 -0.00194
Li11 -0.00029 0.00160 -0.00167
Li12 -0.00011 0.00065 -0.00071
Li13 -0.00398 -0.01066 -0.00404
Li14 0.00087 0.00033 -0.00169
Li15 0.00451 0.00036 0.00238
Li16 -0.00257 -0.00035 -0.00207
N1 0.00175 -0.00957 0.00164
N2 -0.00115 0.00363 -0.00750
N3 0.52378 0.17124 0.21214
N4 -0.00218 0.00292 -0.00589
N5 -0.02158 -0.00100 -0.00257
N6 0.00029 -0.00161 0.00006
N7 0.00033 -0.00394 0.00207
N8 -0.00028 -0.00221 0.00146
O1 -0.00340 0.00758 -0.00197
O2 0.00111 -0.00233 0.00011
O3 -0.00218 -0.00285 0.00552
O4 0.00070 0.00061 0.00202
O5 0.00186 0.00106 0.00372
O6 0.00196 0.00013 0.00008
O7 -0.00024 0.00031 0.00080
O8 -0.00149 0.00386 -0.00126
O9 -0.14810 0.00524 -0.04465
O10 -0.00304 -0.00437 -0.00050
O11 0.00193 -0.00387 0.00620
O12 -0.00024 -0.00020 0.00475
O13 0.00169 0.00164 0.00459
O14 -0.16945 -0.11844 -0.02961
O15 -0.00157 -0.00013 0.00107
O16 -0.18946 -0.06213 -0.13543
O17 0.00393 0.00006 0.00100
O18 -0.00545 0.00670 0.00633
O19 0.00025 0.00127 -0.00081
O20 -0.00051 -0.00009 0.00210
O21 -0.00023 -0.00009 0.00029
O22 -0.00039 0.00542 -0.00011
O23 -0.00061 -0.00204 -0.00030
O24 0.00027 0.00043 0.00013
O25 0.00021 0.00107 -0.00204
O26 0.00200 0.00127 0.00119
O27 0.00015 -0.00006 0.00106
O28 -0.00050 0.00075 0.00212
O29 -0.00072 0.00058 0.00135
O30 -0.00026 0.00179 0.00040
O31 -0.00035 0.00032 0.00026
O32 0.00042 0.00024 -0.00154
Mg1 0.00042 -0.00103 -0.00310
Mg2 0.00918 0.00197 -0.01090
Mg3 -0.00054 0.00109 -0.00324
Mg4 0.00069 0.00062 0.00057

N3 moved by -0.00001 0.01500 0.00000; energy -32249.282833
Li1 0.00053 0.00092 -0.00071
Li2 -0.01497 0.00543 -0.03087
Li3 -0.00033 0.00128 0.00362
Li4 0.00013 -0.00020 0.00063
Li5 0.01018 0.00150 -0.00768
Li6 0.00194 0.01660 0.02187
Li7 0.00035 0.00268 -0.00094
Li8 0.00030 0.00073 0.00012
Li9 -0.00184 0.00151 -0.00036
Li10 0.00038 0.00065 0.00057
Li11 -0.01033 0.01054 -0.00823
Li12 -0.00013 0.00118 0.00016
Li13 0.00435 0.00806 0.00770
Li14 -0.00095 0.00033 0.00034
Li15 0.01199 0.01292 -0.01034
Li16 0.00235 -0.00029 0.00277
N1 -0.00749 0.03035 -0.00563
N2 -0.00372 -0.01300 0.00174
N3 -0.18328 -1.13334 0.07407
N4 -0.00129 -0.01214 -0.00015
N5 0.00079 -0.03908 0.01251
N6 -0.00181 0.00485 -0.00069
N7 -0.00117 0.02050 -0.00580
N8 -0.00150 0.00116 0.00226
O1 0.00447 -0.01677 0.00742
O2 0.00000 0.00268 0.00206
O3 0.00029 0.00681 -0.00416
O4 0.00056 -0.00209 0.00115
O5 0.00149 0.00287 0.00053
O6 0.00253 0.01848 0.00085
O7 0.00083 -0.00429 -0.00063
O8 0.00374 -0.01019 -0.00109
O9 -0.00926 0.31544 -0.18172
O10 0.00042 0.00261 0.01412
O11 -0.00073 0.00659 -0.00546
O12 -0.00023 0.00310 -0.00123
O13 0.00102 0.00416 -0.00032
O14 0.13541 0.55545 0.03028
O15 -0.00149 0.00736 0.00178
O16 0.05798 0.22435 0.08596
O17 0.00005 0.01195 -0.01114
O18 0.00094 -0.00388 -0.00427
O19 0.00071 -0.00017 -0.00014
O20 -0.00045 0.00321 0.00081
O21 0.00027 -0.00097 -0.00078
O22 0.00170 -0.01916 -0.00050
O23 0.00341 0.00481 0.00206
O24 -0.00274 0.00944 0.00062
O25 -0.00402 -0.01100 0.00640
O26 0.00003 -0.00200 -0.00010
O27 -0.00001 -0.00257 0.00202
O28 -0.00012 -0.00195 0.00056
O29 0.00013 -0.00096 0.00041
O30 0.00473 -0.01162 0.00133
O31 0.00026 -0.00197 -0.00058
O32 0.00034 -0.00647 -0.00182
Mg1 0.00216 -0.00093 -0.00352
Mg2 -0.00645 -0.00706 0.00684
Mg3 -0.00244 -0.00138 -0.00315
Mg4 0.00002 0.00305 -0.00158

N3 moved by 0.00001 -0.01500 0.00000; energy -32249.283014
Li1 0.00046 -0.00003 0.00006
Li2 0.01524 -0.00623 0.03011
Li3 0.00076 -0.00096 -0.00390
Li4 0.00058 0.00044 0.00202
Li5 -0.00977 -0.00264 0.00828
Li6 -0.00229 -0.01625 -0.02177
Li7 -0.00001 -0.00205 0.00081
Li8 -0.00014 0.00093 0.00085
Li9 0.00211 -0.00143 -0.00224
Li10 -0.00056 -0.00044 -0.00043
Li11 0.01112 -0.01104 0.00894
Li12 -0.00002 0.00066 0.00066
Li13 -0.00506 -0.00820 -0.01136
Li14 -0.00002 0.00011 -0.00035
Li15 -0.01144 -0.01339 0.01083
Li16 -0.00283 -0.00030 -0.00301
N1 0.00937 -0.03134 -0.00027
N2 0.00291 0.01389 -0.00394
N3 0.15774 1.08923 -0.10500
N4 0.00051 0.01566 0.00011
N5 -0.00204 0.04008 -0.01719
N6 -0.00107 -0.00748 0.00682
N7 0.00366 -0.02314 0.00343
N8 -0.00074 -0.00483 0.00471
O1 -0.00428 0.01561 -0.00553
O2 -0.00001 -0.00262 -0.00306
O3 -0.00101 -0.00927 0.00472
O4 -0.00002 0.00138 -0.00081
O5 -0.00047 -0.00155 0.00060
O6 -0.00273 -0.01910 -0.00040
O7 -0.00081 0.00392 0.00009
O8 -0.00524 0.01107 0.00417
O9 0.01209 -0.33527 0.20929
O10 -0.00057 -0.00296 -0.01345
O11 0.00093 -0.00918 0.00810
O12 -0.00136 -0.00107 0.00151
O13 0.00120 -0.00083 0.00271
O14 -0.11171 -0.49026 -0.02540
O15 -0.00021 -0.00831 -0.00360
O16 -0.05990 -0.22386 -0.08935
O17 0.00184 -0.01363 0.01421
O18 -0.00180 0.00282 0.00428
O19 0.00098 0.00392 -0.00325
O20 0.00054 -0.00121 -0.00114
O21 -0.00003 0.00007 -0.00142
O22 -0.00102 0.02038 0.00282
O23 -0.00432 -0.00710 -0.00368
O24 0.00309 -0.00865 -0.00007
O25 0.00297 0.01111 -0.00547
O26 0.00117 0.00144 0.00115
O27 0.00073 0.00503 -0.00417
O28 0.00050 0.00143 -0.00090
O29 0.00017 0.00119 -0.00188
O30 -0.00497 0.01363 0.00115
O31 -0.00043 0.00131 -0.00004
O32 -0.00045 0.00631 0.00235
Mg1 -0.00187 -0.00102 0.00133
Mg2 0.00609 0.00376 -0.00602
Mg3 0.00169 0.00097 0.00179
Mg4 0.00076 -0.00062 0.00119

N3 moved by -0.00212 -0.00145 0.01478; energy -32249.283598
Li1 0.00052 0.00118 0.00307
Li2 0.00267 -0.03056 0.00974
Li3 -0.00039 0.00185 -0.00308
Li4 0.00002 -0.00040 0.00577
Li5 -0.00016 -0.00417 -0.00152
Li6 0.00126 0.00701 -0.00488
Li7 0.00012 0.00081 0.00043
Li8 0.00039 0.00034 0.00427
Li9 -0.00048 0.00277 -0.00375
Li10 0.00046 0.00093 0.00387
Li11 0.01615 -0.01371 0.01137
Li12 0.00009 0.00156 0.00331
Li13 0.00126 0.01805 0.00301
Li14 -0.00091 0.00033 0.00315
Li15 -0.01553 -0.01522 0.00890
Li16 0.00342 0.00014 0.00738
N1 0.00558 -0.00762 -0.00715
N2 0.00446 0.00547 0.01126
N3 -0.11358 0.24545 -1.02656
N4 0.00352 0.00446 0.01915
N5 -0.00325 0.01917 -0.04421
N6 -0.00395 -0.00597 0.01154
N7 0.00371 -0.00881 -0.00458
N8 -0.00286 -0.00349 0.00877
O1 -0.00160 0.00058 0.00310
O2 -0.00327 0.00604 -0.00625
O3 0.00237 -0.00131 -0.00960
O4 0.00047 -0.00066 -0.00544
O5 -0.00318 -0.00146 -0.00816
O6 -0.00439 -0.00519 0.00792
O7 -0.00025 0.00193 -0.00192
O8 -0.00307 0.00265 0.00785
O9 0.03168 -0.23608 0.42974
O10 0.00565 0.00910 -0.00965
O11 -0.00372 -0.00227 -0.00414
O12 -0.00140 0.00156 -0.00899
O13 -0.00024 -0.00077 -0.00564
O14 -0.00799 -0.04078 0.18421
O15 -0.00008 -0.00391 -0.00603
O16 0.08943 0.05303 0.37398
O17 0.00308 -0.01343 0.02125
O18 0.00425 -0.00960 -0.00938
O19 0.00150 0.00492 -0.00490
O20 0.00067 0.00132 -0.00701
O21 0.00078 -0.00084 -0.00437
O22 0.00087 0.00576 0.00503
O23 -0.00371 -0.00476 -0.00544
O24 0.00442 0.00235 0.01812
O25 -0.00025 0.00213 0.00164
O26 -0.00268 -0.00609 -0.00468
O27 0.00140 0.00705 -0.00714
O28 0.00031 -0.00044 -0.00623
O29 0.00189 0.00015 -0.00622
O30 -0.00355 0.00882 0.00285
O31 0.00020 -0.00048 -0.00121
O32 -0.00222 0.00377 0.00598
Mg1 -0.00054 -0.00124 0.00656
Mg2 -0.00988 -0.00053 0.02605
Mg3 0.00013 -0.00204 0.00851
Mg4 0.00040 0.00122 0.00031

N3 moved by 0.00212 0.00145 -0.01478; energy -32249.283747
Li1 0.00047 -0.00027 -0.00375
Li2 -0.00224 0.03014 -0.00967
Li3 0.00083 -0.00146 0.00268
Li4 0.00071 0.00060 -0.00313
Li5 0.00053 0.00308 0.00225
Li6 -0.00166 -0.00692 0.00434
Li7 0.00021 -0.00022 -0.00049
Li8 -0.00024 0.00130 -0.00332
Li9 0.00079 -0.00274 0.00126
Li10 -0.00069 -0.00075 -0.00376
Li11 -0.01540 0.01304 -0.01083
Li12 -0.00023 0.00029 -0.00251
Li13 -0.00203 -0.01835 -0.00645
Li14 -0.00001 0.00012 -0.00319
Li15 0.01585 0.01435 -0.00849
Li16 -0.00397 -0.00075 -0.00763
N1 -0.00372 0.00634 0.00138
N2 -0.00522 -0.00437 -0.01354
N3 0.12237 -0.19359 1.01652
N4 -0.00425 -0.00065 -0.01907
N5 0.00195 -0.01773 0.03952
N6 0.00110 0.00330 -0.00547
N7 -0.00125 0.00612 0.00239
N8 0.00067 -0.00020 -0.00190
O1 0.00169 -0.00146 -0.00120
O2 0.00325 -0.00606 0.00515
O3 -0.00307 -0.00134 0.01024
O4 0.00011 -0.00005 0.00577
O5 0.00414 0.00273 0.00926
O6 0.00412 0.00429 -0.00752
O7 0.00025 -0.00226 0.00142
O8 0.00153 -0.00159 -0.00492
O9 -0.02184 0.19994 -0.38833
O10 -0.00590 -0.00974 0.01026
O11 0.00390 -0.00049 0.00693
O12 -0.00016 0.00046 0.00935
O13 0.00249 0.00407 0.00809
O14 0.00748 0.03857 -0.18391
O15 -0.00158 0.00281 0.00412
O16 -0.10814 -0.06426 -0.40736
O17 -0.00123 0.01168 -0.01808
O18 -0.00519 0.00879 0.00943
O19 0.00020 -0.00117 0.00157
O20 -0.00061 0.00067 0.00669
O21 -0.00057 -0.00004 0.00223
O22 -0.00025 -0.00440 -0.00271
O23 0.00271 0.00239 0.00381
O24 -0.00409 -0.00171 -0.01772
O25 -0.00071 -0.00191 -0.00078
O26 0.00388 0.00560 0.00563
O27 -0.00067 -0.00457 0.00502
O28 0.00004 -0.00008 0.00589
O29 -0.00163 0.00010 0.00483
O30 0.00338 -0.00686 -0.00039
O31 -0.00039 -0.00016 0.00063
O32 0.00211 -0.00397 -0.00557
Mg1 0.00087 -0.00071 -0.00874
Mg2 0.00987 -0.00278 -0.02583
Mg3 -0.00092 0.00169 -0.00985
Mg4 0.00041 0.00121 -0.00054

N4 moved by 0.01500 0.00000 -0.00001; energy -32249.287723
Li1 0.00353 0.00856 0.00116
Li2 0.00010 -0.00079 0.00145
Li3 -0.00003 -0.00112 0.00153
Li4 -0.00397 -0.00647 -0.00384
Li5 0.00037 -0.00073 0.00146
Li6 -0.00363 -0.00065 -0.00215
Li7 0.00144 0.00094 0.00139
Li8 0.00163 0.00135 -0.00150
Li9 0.00012 0.00023 -0.00046
Li10 0.00017 0.00139 -0.00020
Li11 0.00015 -0.00003 0.00032
Li12 -0.00089 0.00108 -0.00128
Li13 -0.00023 0.00039 -0.00060
Li14 -0.00064 0.00026 -0.00029
Li15 0.00162 0.00481 0.00578
Li16 -0.00054 -0.00023 0.00053
N1 -0.00035 -0.00007 -0.00045
N2 0.01654 0.00014 -0.00301
N3 -0.00001 0.00107 0.00065
N4 -0.47067 -0.14684 -0.15694
N5 0.00004 -0.00254 0.00245
N6 -0.00233 0.00670 -0.00054
N7 0.00071 -0.00090 0.00053
N8 -0.00022 0.00033 0.00125
O1 0.00008 0.00044 -0.00078
O2 0.00066 0.00080 -0.00226
O3 0.14171 -0.00023 0.03069
O4 0.00538 -0.00622 -0.00562
O5 0.15923 0.05130 0.10012
O6 0.00027 0.00068 0.00017
O7 0.00083 -0.00432 0.00085
O8 -0.00026 0.00005 -0.00023
O9 0.00180 0.00014 -0.00226
O10 -0.00066 0.00088 -0.00348
O11 -0.00179 -0.00212 0.00229
O12 0.00061 0.00396 0.00153
O13 0.00061 0.00207 0.00263
O14 0.00050 -0.00094 -0.00162
O15 0.15322 0.09955 0.02405
O16 -0.00042 0.00068 -0.00123
O17 -0.00048 0.00116 -0.00217
O18 -0.00095 -0.00116 -0.00138
O19 0.00043 0.00130 0.00013
O20 -0.00116 0.00344 -0.00084
O21 -0.00007 -0.00077 0.00022
O22 0.00048 0.00004 0.00031
O23 -0.00133 -0.00070 -0.00064
O24 -0.00048 0.00061 -0.00220
O25 -0.00001 0.00052 -0.00031
O26 0.00160 -0.00117 -0.00127
O27 0.00310 -0.00586 0.00087
O28 -0.00045 -0.00036 0.00012
O29 0.00032 -0.00308 0.00131
O30 0.00009 0.00039 0.00077
O31 0.00011 -0.00130 0.00035
O32 0.00025 -0.00041 -0.00090
Mg1 0.00413 -0.00063 0.00171
Mg2 0.00024 -0.00262 0.00191
Mg3 -0.00852 -0.00410 0.00761
Mg4 -0.00197 0.00116 0.00230

N4 moved by -0.01500 0.00000 0.00001; energy -32249.287741
Li1 -0.00259 -0.00784 -0.00195
Li2 0.00053 -0.00009 -0.00146
Li3 0.00063 0.00153 -0.00185
Li4 0.00459 0.00683 0.00627
Li5 -0.00002 -0.00036 -0.00081
Li6 0.00306 0.00062 0.00174
Li7 -0.00109 -0.00038 -0.00146
Li8 -0.00147 0.00025 0.00242
Li9 0.00015 -0.00021 -0.00204
Li10 -0.00036 -0.00117 0.00026
Li11 0.00048 -0.00049 0.00022
Li12 0.00075 0.00080 0.00202
Li13 -0.00041 -0.00049 -0.00271
Li14 -0.00032 0.00020 0.00022
Li15 -0.00090 -0.00527 -0.00533
Li16 -0.00003 -0.00034 -0.00084
N1 0.00214 -0.00096 -0.00522
N2 -0.01741 0.00094 0.00036
N3 -0.00358 0.00286 -0.00755
N4 0.46841 0.15217 0.15052
N5 -0.00132 0.00376 -0.00689
N6 -0.00051 -0.00932 0.00657
N7 0.00173 -0.00166 -0.00277
N8 -0.00196 -0.00405 0.00557
O1 0.00006 -0.00134 0.00251
O2 -0.00069 -0.00080 0.00115
O3 -0.14190 -0.00337 -0.02894
O4 -0.00490 0.00562 0.00600
O5 -0.15912 -0.04714 -0.09252
O6 -0.00051 -0.00147 0.00019
O7 -0.00078 0.00400 -0.00136
O8 -0.00125 0.00093 0.00315
O9 -0.00044 -0.00239 0.00512
O10 0.00053 -0.00137 0.00402
O11 0.00208 -0.00067 0.00066
O12 -0.00228 -0.00201 -0.00114
O13 0.00157 0.00126 -0.00009
O14 -0.00063 -0.00032 0.00182
O15 -0.15314 -0.10426 -0.02666
O16 0.00183 0.00109 0.00325
O17 0.00230 -0.00283 0.00521
O18 0.00007 0.00022 0.00135
O19 0.00121 0.00245 -0.00346
O20 0.00130 -0.00147 0.00054
O21 0.00027 -0.00008 -0.00230
O22 0.00011 0.00103 0.00193
O23 0.00052 -0.00162 -0.00090
O24 0.00079 0.00006 0.00257
O25 -0.00100 -0.00037 0.00116
O26 -0.00037 0.00070 0.00223
O27 -0.00232 0.00826 -0.00299
O28 0.00089 -0.00012 -0.00046
O29 -0.00004 0.00328 -0.00265
O30 -0.00024 0.00146 0.00168
O31 -0.00034 0.00072 -0.00092
O32 -0.00034 0.00023 0.00134
Mg1 -0.00401 -0.00131 -0.00388
Mg2 -0.00044 -0.00057 -0.00127
Mg3 0.00800 0.00373 -0.00911
Mg4 0.00274 0.00120 -0.00249

N4 moved by -0.00001 0.01500 0.00000; energy -32249.282952
Li1 0.00406 0.00914 0.00895
Li2 -0.00002 -0.00088 -0.00051
Li3 -0.01003 0.01028 -0.00896
Li4 -0.01060 0.01073 -0.02839
Li5 0.00042 -0.00073 0.00016
Li6 0.01056 0.01173 -0.01019
Li7 0.00054 0.00105 0.00066
Li8 0.00684 0.00286 -0.00521
Li9 0.00008 0.00029 -0.00135
Li10 0.00018 0.00285 -0.00088
Li11 -0.00024 0.00114 0.00396
Li12 -0.00155 0.00243 0.00092
Li13 -0.00026 0.00048 -0.00198
Li14 -0.00075 0.00122 -0.00067
Li15 0.00208 0.01612 0.02170
Li16 0.00103 0.00001 -0.00130
N1 0.00045 0.00519 -0.00617
N2 -0.00075 -0.04298 0.00839
N3 -0.00293 -0.01188 -0.00255
N4 -0.14141 -1.10029 0.08057
N5 -0.00375 -0.01300 0.00136
N6 -0.01073 0.02957 0.00001
N7 0.00076 0.00151 -0.00211
N8 -0.00353 0.02025 -0.00185
O1 -0.00018 -0.00379 0.00356
O2 -0.00028 0.00216 -0.00015
O3 -0.00296 0.32222 -0.20597
O4 0.00211 -0.00384 -0.00397
O5 0.04860 0.23129 0.10228
O6 0.00391 0.00535 0.00326
O7 0.00229 -0.02023 -0.00201
O8 -0.00065 -0.00054 0.00233
O9 0.00150 0.00655 -0.00377
O10 0.00053 0.00249 -0.00205
O11 -0.00033 0.01085 -0.00986
O12 -0.00123 0.00336 0.01463
O13 0.00036 0.00984 0.00406
O14 -0.00020 0.00721 0.00255
O15 0.09280 0.51064 0.02600
O16 0.00147 0.00294 0.00029
O17 -0.00008 0.00705 -0.00570
O18 0.00008 -0.00238 0.00085
O19 -0.00301 -0.00997 0.00442
O20 -0.00018 0.00621 0.00258
O21 0.00098 -0.00622 -0.00273
O22 0.00095 -0.00324 0.00077
O23 0.00321 0.01906 -0.00034
O24 -0.00015 0.00300 -0.00165
O25 -0.00057 -0.00173 0.00184
O26 0.00033 -0.00215 0.00080
O27 0.00421 -0.01507 0.00543
O28 -0.00081 -0.00224 -0.00150
O29 0.00428 -0.01013 -0.00329
O30 0.00027 -0.00064 0.00098
O31 0.00521 -0.01338 -0.00018
O32 0.00010 -0.00065 0.00031
Mg1 0.00804 -0.00280 0.00718
Mg2 -0.00254 -0.00276 -0.00256
Mg3 -0.00822 -0.00706 0.00614
Mg4 -0.00025 0.00155 0.00088

N4 moved by 0.00001 -0.01500 0.00000; energy -32249.282630
Li1 -0.00301 -0.00817 -0.00932
Li2 0.00064 0.00000 0.00045
Li3 0.01036 -0.00994 0.00852
Li4 0.01158 -0.01072 0.03180
Li5 -0.00007 -0.00036 0.00043
Li6 -0.01090 -0.01185 0.00965
Li7 -0.00022 -0.00049 -0.00078
Li8 -0.00671 -0.00117 0.00618
Li9 0.00021 -0.00027 -0.00122
Li10 -0.00039 -0.00269 0.00103
Li11 0.00092 -0.00160 -0.00343
Li12 0.00140 -0.00065 -0.00006
Li13 -0.00039 -0.00058 -0.00141
Li14 -0.00018 -0.00078 0.00067
Li15 -0.00152 -0.01705 -0.02188
Li16 -0.00160 -0.00060 0.00095
N1 0.00142 -0.00620 0.00026
N2 -0.00005 0.04424 -0.01055
N3 -0.00068 0.01592 -0.00467
N4 0.15784 1.15756 -0.06034
N5 0.00242 0.01430 -0.00600
N6 0.00784 -0.03220 0.00612
N7 0.00172 -0.00409 -0.00027
N8 0.00127 -0.02386 0.00883
O1 0.00030 0.00278 -0.00166
O2 0.00024 -0.00220 -0.00085
O3 0.00184 -0.30948 0.18364
O4 -0.00159 0.00327 0.00432
O5 -0.04411 -0.22745 -0.09321
O6 -0.00412 -0.00615 -0.00286
O7 -0.00238 0.01973 0.00146
O8 -0.00090 0.00155 0.00074
O9 -0.00022 -0.00892 0.00690
O10 -0.00065 -0.00300 0.00267
O11 0.00054 -0.01358 0.01267
O12 -0.00030 -0.00146 -0.01444
O13 0.00180 -0.00659 -0.00175
O14 0.00005 -0.00849 -0.00230
O15 -0.11477 -0.58264 -0.03309
O16 -0.00004 -0.00116 0.00183
O17 0.00200 -0.00885 0.00888
O18 -0.00096 0.00147 -0.00081
O19 0.00472 0.01374 -0.00782
O20 0.00025 -0.00435 -0.00293
O21 -0.00075 0.00531 0.00052
O22 -0.00036 0.00432 0.00155
O23 -0.00417 -0.02151 -0.00131
O24 0.00049 -0.00232 0.00214
O25 -0.00046 0.00185 -0.00092
O26 0.00088 0.00174 0.00028
O27 -0.00354 0.01767 -0.00756
O28 0.00122 0.00188 0.00120
O29 -0.00402 0.01047 0.00181
O30 -0.00043 0.00253 0.00150
O31 -0.00530 0.01260 -0.00044
O32 -0.00022 0.00048 0.00022
Mg1 -0.00790 0.00092 -0.00957
Mg2 0.00232 -0.00045 0.00314
Mg3 0.00762 0.00675 -0.00771
Mg4 0.00108 0.00087 -0.00125

N4 moved by -0.00212 -0.00145 0.01478; energy -32249.283467
Li1 0.00167 0.01941 0.00349
Li2 -0.00003 -0.00121 0.00518
Li3 0.01656 -0.01424 0.01163
Li4 0.00031 -0.02871 0.00644
Li5 0.00055 -0.00133 0.00499
Li6 -0.01605 -0.01506 0.00910
Li7 0.00055 0.00154 0.00397
Li8 0.00024 -0.00224 -0.00223
Li9 0.00025 0.00082 0.00192
Li10 -0.00005 0.00028 0.00041
Li11 -0.00025 0.00181 -0.00230
Li12 -0.00048 0.00383 -0.00273
Li13 -0.00014 0.00088 0.00191
Li14 -0.00067 -0.00010 0.00040
Li15 0.00148 0.00703 -0.00431
Li16 -0.00016 -0.00058 0.00389
N1 -0.00157 -0.00465 0.00709
N2 -0.00447 0.01375 -0.05054
N3 0.00368 0.00323 0.01555
N4 -0.07728 0.17534 -1.04609
N5 0.00547 0.00545 0.00998
N6 0.00407 -0.00770 -0.00154
N7 -0.00051 -0.00257 0.00535
N8 0.00211 -0.00832 -0.00058
O1 0.00111 0.00566 -0.00611
O2 0.00004 0.00038 -0.00782
O3 0.00783 -0.19803 0.40521
O4 0.00583 -0.00927 -0.00943
O5 0.07713 0.07970 0.41520
O6 -0.00378 -0.00374 -0.00516
O7 -0.00008 0.00492 0.00472
O8 0.00058 0.00018 -0.00501
O9 0.00286 -0.00065 -0.00878
O10 -0.00022 0.00063 -0.01009
O11 0.00179 -0.01430 0.02298
O12 0.00447 0.01137 -0.00768
O13 0.00596 0.00550 0.02152
O14 0.00023 -0.00380 -0.00507
O15 -0.00903 -0.03755 0.18791
O16 -0.00330 -0.00065 -0.00721
O17 -0.00308 -0.00194 -0.00385
O18 -0.00025 -0.00073 -0.00602
O19 0.00071 0.00329 -0.00015
O20 -0.00478 0.00925 -0.00832
O21 -0.00238 0.00322 0.00510
O22 0.00011 0.00231 -0.00086
O23 -0.00186 -0.00408 0.00656
O24 -0.00221 -0.00212 -0.00680
O25 0.00009 0.00336 -0.00354
O26 0.00081 -0.00102 -0.00578
O27 -0.00151 0.00220 0.00097
O28 -0.00455 -0.00659 -0.00735
O29 -0.00282 0.00134 0.00589
O30 0.00014 0.00053 0.00002
O31 -0.00351 0.00742 0.00169
O32 0.00091 -0.00074 -0.00378
Mg1 0.01061 -0.00051 0.01748
Mg2 -0.00059 -0.00384 0.00969
Mg3 -0.01250 -0.00003 0.02620
Mg4 -0.00006 0.00173 0.00669

N4 moved by 0.00212 0.00145 -0.01478; energy -32249.283424
Li1 -0.00058 -0.01832 -0.00405
Li2 0.00063 0.00036 -0.00525
Li3 -0.01626 0.01479 -0.01195
Li4 0.00056 0.02855 -0.00392
Li5 -0.00018 0.00026 -0.00438
Li6 0.01596 0.01535 -0.00960
Li7 -0.00019 -0.00095 -0.00408
Li8 -0.00009 0.00389 0.00308
Li9 0.00003 -0.00081 -0.00448
Li10 -0.00015 -0.00008 -0.00033
Li11 0.00091 -0.00234 0.00296
Li12 0.00031 -0.00199 0.00349
Li13 -0.00052 -0.00100 -0.00529
Li14 -0.00028 0.00054 -0.00047
Li15 -0.00087 -0.00771 0.00476
Li16 -0.00041 -0.00001 -0.00426
N1 0.00341 0.00370 -0.01294
N2 0.00362 -0.01308 0.04838
N3 -0.00736 0.00053 -0.02291
N4 0.06594 -0.22376 1.04923
N5 -0.00686 -0.00438 -0.01456
N6 -0.00697 0.00537 0.00757
N7 0.00294 0.00002 -0.00763
N8 -0.00434 0.00480 0.00739
O1 -0.00099 -0.00670 0.00800
O2 -0.00005 -0.00042 0.00682
O3 -0.01483 0.22973 -0.44723
O4 -0.00521 0.00849 0.00975
O5 -0.05988 -0.06213 -0.37461
O6 0.00366 0.00304 0.00560
O7 0.00006 -0.00561 -0.00528
O8 -0.00210 0.00080 0.00800
O9 -0.00161 -0.00154 0.01185
O10 0.00006 -0.00111 0.01064
O11 -0.00153 0.01169 -0.02030
O12 -0.00595 -0.00922 0.00800
O13 -0.00370 -0.00213 -0.01907
O14 -0.00041 0.00269 0.00543
O15 0.00758 0.03789 -0.18980
O16 0.00481 0.00247 0.00935
O17 0.00502 0.00032 0.00690
O18 -0.00065 -0.00018 0.00608
O19 0.00092 0.00037 -0.00320
O20 0.00483 -0.00727 0.00808
O21 0.00261 -0.00411 -0.00720
O22 0.00049 -0.00127 0.00313
O23 0.00102 0.00194 -0.00818
O24 0.00252 0.00285 0.00724
O25 -0.00113 -0.00325 0.00441
O26 0.00042 0.00061 0.00685
O27 0.00226 0.00013 -0.00313
O28 0.00496 0.00618 0.00716
O29 0.00311 -0.00118 -0.00725
O30 -0.00029 0.00134 0.00244
O31 0.00337 -0.00819 -0.00230
O32 -0.00101 0.00055 0.00425
Mg1 -0.01032 -0.00135 -0.01983
Mg2 0.00040 0.00059 -0.00915
Mg3 0.01153 -0.00030 -0.02719
Mg4 0.00082 0.00068 -0.00701

N5 moved by 0.01500 0.00000 -0.00001; energy -32249.287264
Li1 0.00052 0.00067 0.00066
Li2 0.00353 0.00057 -0.00292
Li3 0.00153 0.00643 0.00662
Li4 0.00065 -0.00003 0.00259
Li5 -0.00594 -0.01259 -0.00315
Li6 -0.00030 0.00019 -0.00030
Li7 0.00005 0.00049 -0.00016
Li8 -0.00027 0.00052 0.00208
Li9 0.00367 0.01133 0.00170
Li10 -0.00105 0.00000 0.00144
Li11 -0.00363 -0.00074 -0.00218
Li12 -0.00005 0.00137 0.00163
Li13 -0.00111 -0.00006 -0.00351
Li14 0.00049 0.00093 0.00180
Li15 0.00073 -0.00209 0.00205
Li16 -0.00489 -0.00148 0.00569
N1 0.00182 0.00212 -0.00592
N2 0.00126 -0.00072 0.00418
N3 0.01921 0.00334 -0.00281
N4 0.00031 -0.00131 0.00596
N5 -0.53069 -0.17298 -0.21603
N6 -0.00220 -0.00092 0.00477
N7 -0.00001 0.00797 -0.00521
N8 -0.00264 -0.00154 0.00604
O1 -0.00061 -0.00147 0.00329
O2 0.00149 0.00255 0.00156
O3 -0.00213 0.00108 -0.00427
O4 0.00089 -0.00136 -0.00199
O5 -0.00004 0.00071 -0.00260
O6 0.16980 0.12434 0.03059
O7 0.00027 -0.00079 -0.00075
O8 -0.00103 0.00011 0.00322
O9 -0.00239 -0.00186 0.00184
O10 -0.00240 0.00256 -0.00155
O11 0.00187 0.00010 -0.00349
O12 -0.00069 0.00177 -0.00179
O13 -0.00012 0.00135 -0.00161
O14 -0.00222 -0.00111 0.00014
O15 -0.00065 0.00043 -0.00128
O16 0.00032 0.00087 0.00097
O17 0.15055 -0.00749 0.04899
O18 -0.00244 -0.00172 -0.00102
O19 0.00097 0.00299 -0.00353
O20 -0.00043 0.00191 -0.00482
O21 0.00086 -0.00085 -0.00287
O22 0.00049 -0.00043 0.00186
O23 0.00021 -0.00141 -0.00261
O24 0.19040 0.06000 0.13283
O25 0.00288 -0.00777 0.00328
O26 0.00449 -0.00729 -0.00408
O27 0.00092 0.00174 -0.00178
O28 -0.00020 -0.00121 -0.00189
O29 0.00044 -0.00022 -0.00194
O30 0.00064 -0.00426 0.00240
O31 0.00014 -0.00077 -0.00123
O32 0.00063 -0.00370 0.00268
Mg1 -0.00024 -0.00245 0.00134
Mg2 0.00563 -0.00145 0.00481
Mg3 -0.00002 -0.00023 0.00111
Mg4 0.00075 0.00390 -0.00086

N5 moved by -0.01500 0.00000 0.00001; energy -32249.287267
Li1 0.00048 0.00022 -0.00137
Li2 -0.00294 -0.00137 0.00282
Li3 -0.00117 -0.00613 -0.00706
Li4 0.00008 0.00026 0.00003
Li5 0.00645 0.01142 0.00388
Li6 -0.00009 -0.00018 -0.00002
Li7 0.00029 0.00008 0.00009
Li8 0.00043 0.00114 -0.00117
Li9 -0.00331 -0.01116 -0.00421
Li10 0.00085 0.00022 -0.00138
Li11 0.00446 0.00021 0.00281
Li12 -0.00010 0.00047 -0.00087
Li13 0.00043 -0.00010 0.00017
Li14 -0.00145 -0.00044 -0.00187
Li15 -0.00024 0.00146 -0.00169
Li16 0.00422 0.00091 -0.00597
N1 0.00000 -0.00310 0.00017
N2 -0.00213 0.00170 -0.00666
N3 -0.02277 0.00048 -0.00385
N4 -0.00106 0.00487 -0.00613
N5 0.53282 0.17192 0.22197
N6 -0.00065 -0.00170 0.00126
N7 0.00245 -0.01055 0.00293
N8 0.00047 -0.00212 0.00077
O1 0.00078 0.00045 -0.00146
O2 -0.00147 -0.00253 -0.00264
O3 0.00142 -0.00365 0.00495
O4 -0.00035 0.00070 0.00240
O5 0.00101 0.00061 0.00376
O6 -0.17118 -0.11876 -0.02875
O7 -0.00026 0.00046 0.00024
O8 -0.00050 0.00085 -0.00027
O9 0.00363 -0.00031 0.00097
O10 0.00222 -0.00305 0.00213
O11 -0.00168 -0.00280 0.00638
O12 -0.00089 0.00023 0.00220
O13 0.00243 0.00199 0.00413
O14 0.00192 -0.00010 0.00004
O15 -0.00101 -0.00139 -0.00051
O16 0.00117 0.00089 0.00098
O17 -0.14971 0.00668 -0.04641
O18 0.00149 0.00080 0.00109
O19 0.00070 0.00067 0.00028
O20 0.00050 0.00006 0.00449
O21 -0.00067 -0.00004 0.00078
O22 0.00014 0.00144 0.00039
O23 -0.00117 -0.00089 0.00105
O24 -0.19136 -0.06415 -0.14408
O25 -0.00398 0.00795 -0.00241
O26 -0.00320 0.00683 0.00508
O27 -0.00021 0.00071 -0.00032
O28 0.00058 0.00073 0.00163
O29 -0.00016 0.00047 0.00053
O30 -0.00083 0.00614 0.00006
O31 -0.00031 0.00011 0.00067
O32 -0.00074 0.00355 -0.00227
Mg1 0.00055 0.00046 -0.00356
Mg2 -0.00568 -0.00178 -0.00430
Mg3 -0.00074 -0.00018 -0.00251
Mg4 0.00004 -0.00156 0.00060

N5 moved by -0.00001 0.01500 0.00000; energy -32249.282852
Li1 0.00045 0.00068 -0.00058
Li2 0.01056 0.00184 -0.00810
Li3 0.00241 0.01684 0.02204
Li4 0.00056 0.00003 0.00102
Li5 -0.01533 0.00523 -0.03076
Li6 -0.00086 0.00108 0.00357
Li7 -0.00001 0.00104 -0.00061
Li8 -0.00019 0.00053 -0.00012
Li9 0.00497 0.00825 0.00808
Li10 -0.00045 0.00027 0.00038
Li11 0.01188 0.01287 -0.01016
Li12 -0.00004 0.00137 -0.00004
Li13 -0.00234 0.00145 -0.00070
Li14 -0.00012 0.00085 0.00048
Li15 -0.01027 0.01033 -0.00830
Li16 -0.00319 -0.00242 0.00294
N1 -0.00152 0.02127 -0.00731
N2 -0.00134 -0.01279 -0.00155
N3 -0.00026 -0.03771 0.01144
N4 -0.00351 -0.01189 0.00318
N5 -0.18407 -1.12936 0.07419
N6 -0.00189 0.00166 0.00189
N7 -0.00745 0.02959 -0.00371
N8 -0.00140 0.00437 -0.00029
O1 -0.00340 -0.01162 0.00681
O2 -0.00088 -0.00077 0.01330
O3 -0.00142 0.00655 -0.00679
O4 -0.00051 -0.00227 0.00108
O5 0.00034 0.00317 -0.00109
O6 0.13500 0.55072 0.02786
O7 0.00040 -0.00182 -0.00054
O8 -0.00025 -0.00575 -0.00053
O9 -0.00030 0.01184 -0.01125
O10 -0.00145 0.00477 0.00130
O11 0.00055 0.00668 -0.00266
O12 -0.00113 0.00281 0.00096
O13 0.00218 0.00382 0.00125
O14 0.00272 0.01810 0.00076
O15 0.00307 0.00557 0.00197
O16 -0.00297 0.00989 0.00141
O17 -0.00887 0.31312 -0.18055
O18 -0.00118 -0.00205 -0.00078
O19 0.00047 -0.00190 0.00137
O20 0.00017 0.00271 -0.00175
O21 0.00009 -0.00153 0.00004
O22 0.00514 -0.01205 0.00104
O23 -0.00099 0.00640 0.00168
O24 0.05642 0.22508 0.08883
O25 0.00393 -0.01597 0.00673
O26 0.00177 -0.00416 -0.00302
O27 0.00025 -0.00079 0.00044
O28 0.00088 -0.00219 0.00099
O29 0.00031 -0.00042 -0.00044
O30 0.00144 -0.01879 -0.00028
O31 0.00068 -0.00448 -0.00066
O32 0.00440 -0.01116 -0.00255
Mg1 -0.00228 -0.00262 -0.00355
Mg2 0.00599 -0.00196 0.00675
Mg3 0.00207 -0.00059 -0.00308
Mg4 0.00081 0.00635 -0.00202

N5 moved by 0.00001 -0.01500 0.00000; energy -32249.283075
Li1 0.00054 0.00021 -0.00007
Li2 -0.00989 -0.00275 0.00802
Li3 -0.00188 -0.01610 -0.02187
Li4 0.00017 0.00020 0.00163
Li5 0.01536 -0.00626 0.03067
Li6 0.00040 -0.00116 -0.00392
Li7 0.00033 -0.00044 0.00048
Li8 0.00034 0.00113 0.00108
Li9 -0.00476 -0.00827 -0.01092
Li10 0.00024 -0.00007 -0.00025
Li11 -0.01133 -0.01329 0.01092
Li12 -0.00010 0.00046 0.00086
Li13 0.00169 -0.00150 -0.00272
Li14 -0.00082 -0.00038 -0.00049
Li15 0.01105 -0.01087 0.00874
Li16 0.00256 0.00183 -0.00317
N1 0.00339 -0.02236 0.00144
N2 0.00047 0.01369 -0.00069
N3 -0.00332 0.04145 -0.01869
N4 0.00279 0.01540 -0.00320
N5 0.16095 1.08250 -0.10154
N6 -0.00099 -0.00428 0.00422
N7 0.00993 -0.03214 0.00134
N8 -0.00084 -0.00806 0.00727
O1 0.00350 0.01060 -0.00490
O2 0.00080 0.00082 -0.01417
O3 0.00062 -0.00902 0.00735
O4 0.00106 0.00156 -0.00075
O5 0.00062 -0.00186 0.00218
O6 -0.11131 -0.48556 -0.02328
O7 -0.00037 0.00146 0.00001
O8 -0.00129 0.00677 0.00359
O9 0.00163 -0.01411 0.01424
O10 0.00133 -0.00513 -0.00077
O11 -0.00027 -0.00928 0.00532
O12 -0.00046 -0.00079 -0.00063
O13 0.00011 -0.00047 0.00119
O14 -0.00287 -0.01920 -0.00044
O15 -0.00475 -0.00652 -0.00380
O16 0.00447 -0.00801 0.00081
O17 0.01226 -0.33186 0.20784
O18 0.00028 0.00099 0.00080
O19 0.00121 0.00565 -0.00476
O20 -0.00008 -0.00072 0.00136
O21 0.00016 0.00063 -0.00224
O22 -0.00464 0.01324 0.00126
O23 0.00006 -0.00868 -0.00328
O24 -0.05972 -0.22566 -0.09408
O25 -0.00488 0.01596 -0.00584
O26 -0.00055 0.00360 0.00409
O27 0.00048 0.00325 -0.00258
O28 -0.00051 0.00168 -0.00132
O29 -0.00002 0.00065 -0.00102
O30 -0.00151 0.02083 0.00278
O31 -0.00085 0.00380 0.00004
O32 -0.00448 0.01085 0.00310
Mg1 0.00255 0.00064 0.00136
Mg2 -0.00606 -0.00130 -0.00596
Mg3 -0.00279 0.00020 0.00173
Mg4 0.00002 -0.00387 0.00163

N5 moved by -0.00212 -0.00145 0.01478; energy -32249.283611
Li1 0.00061 0.00105 0.00258
Li2 0.00006 -0.00417 -0.00177
Li3 0.00169 0.00723 -0.00501
Li4 0.00062 -0.00038 0.00513
Li5 0.00263 -0.03125 0.01047
Li6 -0.00081 0.00164 -0.00316
Li7 0.00014 0.00051 0.00051
Li8 -0.00024 0.00033 0.00487
Li9 0.00171 0.01818 0.00373
Li10 -0.00017 0.00020 0.00319
Li11 -0.01557 -0.01522 0.00892
Li12 -0.00002 0.00166 0.00369
Li13 -0.00098 0.00288 -0.00402
Li14 -0.00026 0.00110 0.00375
Li15 0.01627 -0.01369 0.01131
Li16 -0.00467 0.00059 0.01212
N1 0.00356 -0.00820 -0.00648
N2 0.00349 0.00263 0.01802
N3 -0.00440 0.02035 -0.04552
N4 0.00448 0.00725 0.01208
N5 -0.11928 0.24223 -1.02720
N6 -0.00321 -0.00293 0.00826
N7 0.00566 -0.00837 -0.00516
N8 -0.00361 -0.00665 0.01194
O1 0.00027 0.00162 0.00209
O2 0.00380 0.00845 -0.00657
O3 -0.00409 -0.00233 -0.00488
O4 0.00076 -0.00057 -0.00590
O5 -0.00083 -0.00188 -0.00623
O6 -0.00861 -0.04267 0.18425
O7 0.00032 -0.00034 -0.00116
O8 -0.00256 0.00430 0.00745
O9 0.00266 -0.01381 0.02125
O10 -0.00502 0.00586 -0.00824
O11 0.00299 -0.00133 -0.00873
O12 -0.00116 0.00130 -0.00665
O13 -0.00259 -0.00032 -0.00739
O14 -0.00414 -0.00528 0.00768
O15 -0.00417 -0.00428 -0.00557
O16 0.00408 0.00286 0.01892
O17 0.03278 -0.23388 0.42997
O18 -0.00445 -0.00616 -0.00666
O19 0.00183 0.00770 -0.00775
O20 0.00004 0.00146 -0.00940
O21 0.00182 -0.00036 -0.00655
O22 -0.00335 0.00865 0.00281
O23 0.00026 -0.00434 -0.00581
O24 0.09168 0.05580 0.37804
O25 -0.00209 0.00114 0.00274
O26 0.00447 -0.00916 -0.00684
O27 0.00102 0.00427 -0.00424
O28 0.00006 -0.00064 -0.00579
O29 0.00082 -0.00030 -0.00399
O30 0.00051 0.00596 0.00499
O31 -0.00032 0.00190 -0.00191
O32 -0.00256 0.00216 0.00640
Mg1 -0.00048 -0.00295 0.00806
Mg2 0.00815 -0.00092 0.01608
Mg3 0.00014 -0.00053 0.00696
Mg4 0.00027 0.00170 0.00031

N5 moved by 0.00212 0.00145 -0.01478; energy -32249.283727
Li1 0.00039 -0.00014 -0.00325
Li2 0.00056 0.00330 0.00183
Li3 -0.00122 -0.00673 0.00456
Li4 0.00009 0.00059 -0.00249
Li5 -0.00245 0.03064 -0.00972
Li6 0.00038 -0.00165 0.00269
Li7 0.00019 0.00009 -0.00057
Li8 0.00041 0.00130 -0.00391
Li9 -0.00154 -0.01837 -0.00636
Li10 -0.00001 -0.00001 -0.00308
Li11 0.01591 0.01438 -0.00824
Li12 -0.00012 0.00019 -0.00289
Li13 0.00036 -0.00298 0.00070
Li14 -0.00070 -0.00065 -0.00378
Li15 -0.01553 0.01297 -0.01103
Li16 0.00422 -0.00122 -0.01264
N1 -0.00172 0.00707 0.00077
N2 -0.00431 -0.00145 -0.02011
N3 0.00078 -0.01616 0.03824
N4 -0.00515 -0.00353 -0.01217
N5 0.13064 -0.19303 1.01918
N6 0.00037 0.00030 -0.00225
N7 -0.00318 0.00553 0.00290
N8 0.00139 0.00292 -0.00501
O1 -0.00009 -0.00254 -0.00025
O2 -0.00391 -0.00861 0.00556
O3 0.00326 -0.00029 0.00558
O4 -0.00024 -0.00014 0.00623
O5 0.00182 0.00315 0.00737
O6 0.00806 0.04102 -0.18378
O7 -0.00032 -0.00001 0.00066
O8 0.00102 -0.00331 -0.00451
O9 -0.00137 0.01146 -0.01815
O10 0.00494 -0.00632 0.00870
O11 -0.00268 -0.00145 0.01146
O12 -0.00045 0.00071 0.00699
O13 0.00481 0.00361 0.00980
O14 0.00391 0.00392 -0.00742
O15 0.00240 0.00324 0.00373
O16 -0.00260 -0.00113 -0.01683
O17 -0.02223 0.19843 -0.38811
O18 0.00355 0.00516 0.00657
O19 -0.00014 -0.00392 0.00438
O20 0.00009 0.00053 0.00910
O21 -0.00161 -0.00051 0.00441
O22 0.00392 -0.00751 -0.00052
O23 -0.00116 0.00191 0.00411
O24 -0.11192 -0.06841 -0.41314
O25 0.00103 -0.00090 -0.00182
O26 -0.00331 0.00884 0.00789
O27 -0.00029 -0.00181 0.00215
O28 0.00034 0.00012 0.00546
O29 -0.00055 0.00055 0.00259
O30 -0.00065 -0.00377 -0.00249
O31 0.00014 -0.00253 0.00133
O32 0.00245 -0.00226 -0.00600
Mg1 0.00074 0.00103 -0.01023
Mg2 -0.00838 -0.00238 -0.01533
Mg3 -0.00085 0.00016 -0.00829
Mg4 0.00053 0.00071 -0.00055

N6 moved by 0.01500 0.00000 -0.00001; energy -32249.287132
Li1 -0.00514 0.01307 0.00197
Li2 0.00030 -0.00080 -0.00126
Li3 0.00020 -0.00008 0.00001
Li4 0.00373 -0.01197 -0.00160
Li5 0.00026 -0.00104 -0.00091
Li6 0.00110 -0.00671 -0.00740
Li7 0.00014 0.00117 -0.00164
Li8 -0.00058 0.00092 0.00237
Li9 -0.00027 0.00044 -0.00270
Li10 0.00285 0.00021 -0.00234
Li11 0.00072 0.00172 -0.00149
Li12 0.00355 -0.00023 0.00374
Li13 0.00003 0.00027 -0.00319
Li14 -0.00569 0.00175 -0.00620
Li15 -0.00368 0.00017 0.00260
Li16 -0.00106 0.00001 -0.00150
N1 0.00283 0.00082 -0.00833
N2 0.00044 -0.00229 0.00216
N3 -0.00352 0.00157 -0.00635
N4 -0.00128 -0.00746 0.00448
N5 -0.00144 0.00013 -0.00423
N6 -0.54733 0.18342 0.22473
N7 0.00185 0.00233 -0.00693
N8 0.02118 -0.00361 0.00196
O1 0.00191 -0.00202 0.00594
O2 0.00055 0.00092 0.00172
O3 0.00323 0.00674 -0.00280
O4 -0.00140 -0.00285 0.00125
O5 0.00141 0.00410 -0.00225
O6 0.00013 0.00034 0.00078
O7 0.17749 -0.13763 -0.03360
O8 -0.00213 0.00085 0.00441
O9 0.00079 -0.00234 0.00343
O10 -0.00072 0.00085 0.00218
O11 -0.00058 -0.00024 -0.00121
O12 -0.00259 0.00276 0.00132
O13 0.00074 0.00212 -0.00065
O14 0.00024 0.00004 0.00109
O15 -0.00025 0.00462 -0.00210
O16 0.00136 0.00128 0.00293
O17 0.00153 -0.00143 0.00243
O18 -0.00110 -0.00099 0.00517
O19 -0.00257 0.00248 -0.00188
O20 0.00350 0.00775 0.00425
O21 -0.00007 -0.00031 -0.00036
O22 0.00086 0.00077 0.00290
O23 -0.00025 -0.00016 -0.00156
O24 0.00065 0.00071 0.00165
O25 -0.00242 -0.00236 0.00502
O26 0.00096 -0.00106 0.00259
O27 0.15128 0.00872 -0.05022
O28 0.00228 -0.00346 -0.00209
O29 0.19769 -0.05798 -0.13693
O30 0.00027 -0.00029 0.00167
O31 -0.00299 0.00048 -0.00032
O32 -0.00062 -0.00018 0.00325
Mg1 0.00045 -0.00334 -0.00026
Mg2 0.00147 -0.00296 -0.00362
Mg3 -0.00062 -0.00076 -0.00001
Mg4 0.00038 0.00103 -0.00205

N6 moved by -0.01500 0.00000 0.00001; energy -32249.287154
Li1 0.00627 -0.01213 -0.00273
Li2 0.00032 -0.00007 0.00125
Li3 0.00029 0.00041 -0.00037
Li4 -0.00291 0.01209 0.00425
Li5 0.00010 -0.00004 0.00156
Li6 -0.00162 0.00673 0.00714
Li7 0.00019 -0.00055 0.00157
Li8 0.00071 0.00079 -0.00142
Li9 0.00054 -0.00042 0.00016
Li10 -0.00297 0.00000 0.00249
Li11 -0.00021 -0.00213 0.00198
Li12 -0.00371 0.00198 -0.00287
Li13 -0.00067 -0.00037 -0.00015
Li14 0.00463 -0.00128 0.00609
Li15 0.00450 -0.00069 -0.00238
Li16 0.00051 -0.00062 0.00118
N1 -0.00105 -0.00180 0.00266
N2 -0.00125 0.00327 -0.00454
N3 -0.00012 0.00231 -0.00066
N4 0.00053 0.01110 -0.00465
N5 0.00012 0.00103 -0.00028
N6 0.54848 -0.18319 -0.22986
N7 0.00058 -0.00480 0.00463
N8 -0.02323 0.00004 0.00448
O1 -0.00184 0.00101 -0.00417
O2 -0.00060 -0.00093 -0.00281
O3 -0.00407 -0.00934 0.00350
O4 0.00191 0.00219 -0.00096
O5 -0.00044 -0.00283 0.00344
O6 -0.00032 -0.00110 -0.00039
O7 -0.17855 0.13011 0.03145
O8 0.00064 0.00012 -0.00147
O9 0.00051 0.00014 -0.00055
O10 0.00060 -0.00133 -0.00171
O11 0.00087 -0.00244 0.00404
O12 0.00095 -0.00077 -0.00098
O13 0.00151 0.00123 0.00313
O14 -0.00038 -0.00123 -0.00087
O15 -0.00147 -0.00562 0.00030
O16 0.00009 0.00052 -0.00088
O17 0.00033 -0.00025 0.00063
O18 0.00022 0.00006 -0.00509
O19 0.00416 0.00115 -0.00130
O20 -0.00334 -0.00573 -0.00452
O21 0.00029 -0.00055 -0.00160
O22 -0.00029 0.00025 -0.00065
O23 -0.00065 -0.00213 -0.00002
O24 -0.00033 -0.00001 -0.00122
O25 0.00144 0.00247 -0.00410
O26 0.00025 0.00061 -0.00160
O27 -0.15154 -0.00705 0.04843
O28 -0.00186 0.00294 0.00179
O29 -0.19934 0.06313 0.14817
O30 -0.00038 0.00212 0.00078
O31 0.00265 -0.00113 -0.00020
O32 0.00051 -0.00003 -0.00279
Mg1 -0.00018 0.00140 -0.00197
Mg2 -0.00171 -0.00035 0.00421
Mg3 -0.00011 0.00037 -0.00137
Mg4 0.00044 0.00141 0.00182

N6 moved by -0.00001 0.01500 0.00000; energy -32249.282945
Li1 0.01575 0.00257 -0.02933
Li2 0.00028 -0.00028 -0.00047
Li3 0.00079 0.00116 0.00360
Li4 -0.00560 0.01020 0.01296
Li5 0.00021 -0.00003 -0.00013
Li6 -0.00241 0.01604 0.02179
Li7 0.00144 -0.00092 -0.00109
Li8 0.00236 0.00235 0.00173
Li9 0.00048 -0.00039 -0.00176
Li10 -0.00294 -0.00018 0.00291
Li11 0.01145 0.01062 -0.00843
Li12 -0.01089 0.00291 -0.00813
Li13 -0.00061 -0.00019 -0.00235
Li14 0.00257 -0.00259 0.00266
Li15 -0.01177 0.01338 -0.01070
Li16 0.00005 -0.00024 0.00010
N1 0.00199 -0.01419 -0.00336
N2 0.00194 0.02243 -0.00519
N3 -0.00155 0.00811 -0.00764
N4 0.00766 0.03269 -0.00249
N5 -0.00028 0.00355 -0.00358
N6 0.17076 -1.09889 0.10122
N7 0.00479 -0.01533 0.00146
N8 -0.00317 -0.04093 0.01958
O1 -0.00055 0.00760 -0.00337
O2 0.00090 -0.00191 0.00049
O3 -0.00494 -0.01701 0.00673
O4 0.00076 0.00284 0.00226
O5 -0.00399 -0.01025 -0.00205
O6 -0.00042 -0.00204 -0.00005
O7 -0.12253 0.49985 0.02794
O8 -0.00165 0.00263 0.00130
O9 0.00109 -0.00505 0.00483
O10 -0.00039 -0.00226 0.00115
O11 0.00332 -0.01184 0.00717
O12 -0.00021 -0.00061 -0.00037
O13 0.00087 -0.00477 -0.00089
O14 -0.00086 -0.00477 -0.00009
O15 -0.00169 -0.02059 -0.00226
O16 0.00083 -0.00018 0.00239
O17 0.00107 -0.00288 0.00311
O18 -0.00068 0.00066 -0.00150
O19 0.00208 0.01518 -0.01474
O20 -0.00090 -0.00276 -0.00372
O21 0.00421 0.00890 -0.00139
O22 0.00086 0.00830 0.00407
O23 -0.00528 -0.01409 -0.00076
O24 -0.00004 -0.00016 0.00052
O25 0.00045 0.00800 -0.00639
O26 0.00109 0.00157 0.00138
O27 0.01217 0.33704 -0.20414
O28 0.00098 -0.00074 0.01317
O29 -0.06050 0.22401 0.08479
O30 -0.00422 0.00712 0.00431
O31 -0.00207 0.01784 0.00057
O32 -0.00009 0.00273 -0.00091
Mg1 -0.00022 0.00417 -0.00302
Mg2 -0.00069 -0.00046 0.00108
Mg3 -0.00002 0.00155 -0.00218
Mg4 -0.00199 0.00061 -0.00278

N6 moved by 0.00001 -0.01500 0.00000; energy -32249.282750
Li1 -0.01508 -0.00165 0.02930
Li2 0.00033 -0.00058 0.00041
Li3 -0.00036 -0.00075 -0.00392
Li4 0.00623 -0.00995 -0.01005
Li5 0.00015 -0.00106 0.00073
Li6 0.00206 -0.01644 -0.02267
Li7 -0.00112 0.00153 0.00099
Li8 -0.00220 -0.00076 -0.00075
Li9 -0.00021 0.00041 -0.00081
Li10 0.00281 0.00039 -0.00292
Li11 -0.01067 -0.01113 0.00885
Li12 0.01080 -0.00101 0.00895
Li13 -0.00003 0.00007 -0.00103
Li14 -0.00359 0.00306 -0.00284
Li15 0.01232 -0.01400 0.01080
Li16 -0.00061 -0.00034 -0.00047
N1 -0.00021 0.01330 -0.00253
N2 -0.00271 -0.02134 0.00293
N3 -0.00215 -0.00421 0.00048
N4 -0.00837 -0.02911 0.00242
N5 -0.00106 -0.00240 -0.00100
N6 -0.19767 1.14330 -0.06970
N7 -0.00234 0.01291 -0.00388
N8 0.00106 0.03741 -0.01251
O1 0.00072 -0.00870 0.00536
O2 -0.00093 0.00191 -0.00151
O3 0.00426 0.01460 -0.00606
O4 -0.00019 -0.00362 -0.00194
O5 0.00502 0.01168 0.00311
O6 0.00024 0.00131 0.00046
O7 0.14815 -0.56672 -0.03343
O8 0.00015 -0.00167 0.00170
O9 0.00023 0.00278 -0.00183
O10 0.00026 0.00181 -0.00062
O11 -0.00310 0.00915 -0.00443
O12 -0.00138 0.00273 0.00072
O13 0.00137 0.00807 0.00328
O14 0.00073 0.00360 0.00036
O15 0.00006 0.01943 0.00042
O16 0.00066 0.00199 -0.00024
O17 0.00081 0.00120 -0.00002
O18 -0.00020 -0.00159 0.00163
O19 -0.00039 -0.01143 0.01136
O20 0.00100 0.00485 0.00340
O21 -0.00397 -0.00987 -0.00088
O22 -0.00027 -0.00731 -0.00178
O23 0.00426 0.01163 -0.00086
O24 0.00037 0.00087 -0.00005
O25 -0.00151 -0.00798 0.00740
O26 0.00012 -0.00202 -0.00032
O27 -0.00969 -0.31567 0.17687
O28 -0.00064 0.00016 -0.01364
O29 0.05752 -0.22280 -0.08138
O30 0.00409 -0.00530 -0.00183
O31 0.00186 -0.01861 -0.00123
O32 -0.00003 -0.00294 0.00143
Mg1 0.00053 -0.00618 0.00092
Mg2 0.00048 -0.00281 -0.00057
Mg3 -0.00075 -0.00195 0.00090
Mg4 0.00281 0.00180 0.00248

N6 moved by -0.00212 -0.00145 0.01478; energy -32249.282986
Li1 -0.00140 -0.03251 0.01165
Li2 0.00029 0.00054 0.00366
Li3 0.00090 0.00205 -0.00317
Li4 -0.00215 0.02260 0.00598
Li5 0.00000 0.00039 0.00371
Li6 -0.00226 0.00932 -0.00247
Li7 0.00000 -0.00067 0.00532
Li8 0.00099 0.00367 -0.00230
Li9 0.00054 -0.00083 0.00280
Li10 -0.00496 0.00026 0.00868
Li11 -0.01516 -0.01363 0.01160
Li12 -0.00058 -0.00256 -0.00202
Li13 -0.00066 -0.00084 0.00283
Li14 0.00597 0.00015 0.01538
Li15 0.01664 -0.01494 0.00774
Li16 0.00033 -0.00070 0.00315
N1 -0.00389 0.00105 0.01673
N2 -0.00293 -0.00649 -0.00584
N3 0.00125 -0.00226 0.00579
N4 -0.00451 -0.00273 -0.00587
N5 0.00115 -0.00078 0.00355
N6 0.29216 0.13874 -1.06833
N7 -0.00365 0.00233 0.01119
N8 -0.00514 0.01760 -0.03578
O1 -0.00300 -0.00023 -0.00974
O2 -0.00076 -0.00046 -0.00724
O3 0.00024 -0.00264 0.00354
O4 0.00457 0.00630 -0.00621
O5 0.00244 0.00194 0.00790
O6 -0.00039 -0.00084 -0.00093
O7 -0.04261 -0.00032 0.19205
O8 0.00311 -0.00154 -0.00731
O9 -0.00039 0.00492 -0.00514
O10 0.00056 -0.00123 -0.00574
O11 0.00012 0.00021 0.00348
O12 0.00278 -0.00483 -0.00535
O13 0.00297 0.00523 0.00773
O14 -0.00006 0.00100 -0.00181
O15 -0.00196 0.00337 0.00279
O16 -0.00087 0.00091 -0.00496
O17 0.00014 0.00228 -0.00197
O18 0.00049 -0.00014 -0.01052
O19 -0.00036 -0.01057 0.01720
O20 -0.00446 -0.00942 -0.00848
O21 -0.00282 0.00135 0.01632
O22 -0.00038 -0.00256 -0.00415
O23 0.00312 0.00668 0.00097
O24 -0.00087 -0.00007 -0.00345
O25 0.00364 -0.00058 -0.00529
O26 0.00003 0.00046 -0.00669
O27 -0.06709 -0.19759 0.38835
O28 -0.00499 0.00966 -0.00628
O29 -0.17490 0.07736 0.45429
O30 0.00285 -0.00183 -0.00329
O31 0.00508 -0.00538 0.00723
O32 0.00161 -0.00254 -0.00662
Mg1 0.00023 0.00001 -0.00107
Mg2 -0.00148 0.00001 0.00902
Mg3 -0.00035 -0.00023 -0.00045
Mg4 0.00090 0.00165 0.00785

N6 moved by 0.00212 0.00145 -0.01478; energy -32249.282917
Li1 0.00228 0.03274 -0.01228
Li2 0.00032 -0.00142 -0.00371
Li3 -0.00044 -0.00171 0.00297
Li4 0.00279 -0.02204 -0.00318
Li5 0.00037 -0.00149 -0.00309
Li6 0.00180 -0.00949 0.00225
Li7 0.00033 0.00123 -0.00541
Li8 -0.00082 -0.00204 0.00320
Li9 -0.00024 0.00087 -0.00536
Li10 0.00472 -0.00003 -0.00862
Li11 0.01598 0.01339 -0.01106
Li12 0.00039 0.00442 0.00268
Li13 0.00000 0.00075 -0.00620
Li14 -0.00680 0.00033 -0.01526
Li15 -0.01626 0.01463 -0.00754
Li16 -0.00088 0.00012 -0.00351
N1 0.00570 -0.00219 -0.02271
N2 0.00214 0.00765 0.00343
N3 -0.00491 0.00622 -0.01290
N4 0.00379 0.00666 0.00564
N5 -0.00246 0.00195 -0.00804
N6 -0.27522 -0.19485 1.06576
N7 0.00616 -0.00499 -0.01359
N8 0.00293 -0.02152 0.04296
O1 0.00318 -0.00069 0.01163
O2 0.00072 0.00047 0.00622
O3 -0.00104 -0.00007 -0.00286
O4 -0.00395 -0.00692 0.00657
O5 -0.00145 -0.00070 -0.00666
O6 0.00019 0.00009 0.00131
O7 0.04237 0.00140 -0.19227
O8 -0.00465 0.00256 0.01032
O9 0.00172 -0.00722 0.00813
O10 -0.00068 0.00078 0.00629
O11 0.00018 -0.00299 -0.00067
O12 -0.00435 0.00684 0.00577
O13 -0.00073 -0.00192 -0.00523
O14 -0.00010 -0.00222 0.00205
O15 0.00028 -0.00472 -0.00462
O16 0.00233 0.00088 0.00705
O17 0.00174 -0.00397 0.00500
O18 -0.00135 -0.00083 0.01052
O19 0.00197 0.01442 -0.02074
O20 0.00450 0.01131 0.00819
O21 0.00312 -0.00215 -0.01847
O22 0.00100 0.00370 0.00650
O23 -0.00407 -0.00911 -0.00258
O24 0.00117 0.00076 0.00386
O25 -0.00475 0.00077 0.00621
O26 0.00117 -0.00091 0.00776
O27 0.07455 0.23520 -0.42986
O28 0.00526 -0.01000 0.00595
O29 0.14928 -0.06026 -0.40810
O30 -0.00308 0.00374 0.00581
O31 -0.00529 0.00483 -0.00783
O32 -0.00173 0.00239 0.00713
Mg1 0.00005 -0.00197 -0.00118
Mg2 0.00124 -0.00322 -0.00847
Mg3 -0.00039 -0.00017 -0.00096
Mg4 -0.00009 0.00075 -0.00817

N7 moved by 0.01500 0.00000 -0.00001; energy -32249.287511
Li1 0.00009 0.00086 -0.00160
Li2 -0.00009 -0.00064 0.00142
Li3 -0.00342 0.00067 0.00235
Li4 0.00045 -0.00033 0.00038
Li5 0.00262 -0.01072 -0.00172
Li6 -0.00010 0.00149 -0.00193
Li7 -0.00406 0.00216 -0.00432
Li8 0.00007 0.00046 -0.00054
Li9 -0.00499 0.00860 0.00317
Li10 -0.00018 0.00001 -0.00076
Li11 0.00162 -0.00592 -0.00585
Li12 0.00029 0.00130 -0.00101
Li13 0.00185 -0.00060 0.00035
Li14 -0.00046 0.00084 -0.00104
Li15 0.00017 -0.00050 0.00027
Li16 -0.00044 -0.00035 0.00003
N1 0.01971 -0.00078 -0.00154
N2 -0.00163 0.00001 -0.00376
N3 -0.00093 -0.00043 -0.00111
N4 -0.00088 0.00134 -0.00196
N5 -0.00189 -0.00811 0.00120
N6 -0.00078 0.00221 -0.00153
N7 -0.50044 0.16466 0.18972
N8 0.00081 -0.00101 -0.00089
O1 -0.00241 0.00028 0.00012
O2 -0.00160 0.00068 0.00013
O3 0.00014 -0.00182 0.00126
O4 0.00053 -0.00099 0.00192
O5 0.00081 0.00100 0.00192
O6 0.00076 0.00443 -0.00095
O7 0.00047 -0.00142 -0.00024
O8 -0.00145 0.00011 0.00043
O9 0.00013 -0.00038 -0.00055
O10 0.00298 0.00486 0.00390
O11 0.00010 -0.00238 0.00320
O12 -0.00002 0.00185 0.00206
O13 0.00159 0.00205 0.00295
O14 0.00011 0.00044 -0.00052
O15 -0.00071 0.00019 -0.00039
O16 0.00051 0.00125 -0.00038
O17 0.00393 0.00646 -0.00068
O18 0.00066 -0.00282 -0.00199
O19 0.00222 0.00067 0.00221
O20 -0.00053 0.00182 0.00139
O21 -0.00129 -0.00016 0.00123
O22 -0.00106 0.00041 0.00097
O23 -0.00024 -0.00059 0.00005
O24 0.00061 0.00408 -0.00188
O25 0.14568 0.00296 -0.03859
O26 -0.00110 -0.00321 0.00194
O27 -0.00122 -0.00087 0.00263
O28 -0.00046 -0.00073 0.00440
O29 -0.00031 -0.00018 0.00163
O30 0.16431 -0.11266 -0.02585
O31 0.00050 0.00005 0.00148
O32 0.17300 -0.05605 -0.12231
Mg1 0.00152 -0.00227 -0.00426
Mg2 0.00024 -0.00337 0.00088
Mg3 -0.00168 0.00000 -0.00282
Mg4 0.00590 0.00113 -0.00464

N7 moved by -0.01500 0.00000 0.00001; energy -32249.287486
Li1 0.00091 0.00003 0.00091
Li2 0.00073 -0.00028 -0.00145
Li3 0.00372 -0.00033 -0.00260
Li4 0.00027 0.00055 0.00222
Li5 -0.00234 0.00977 0.00238
Li6 -0.00018 -0.00160 0.00160
Li7 0.00449 -0.00163 0.00428
Li8 0.00008 0.00119 0.00143
Li9 0.00518 -0.00869 -0.00556
Li10 -0.00004 0.00016 0.00081
Li11 -0.00088 0.00535 0.00630
Li12 -0.00044 0.00054 0.00177
Li13 -0.00250 0.00055 -0.00373
Li14 -0.00048 -0.00042 0.00097
Li15 0.00044 -0.00001 0.00007
Li16 -0.00013 -0.00021 -0.00037
N1 -0.01794 -0.00033 -0.00392
N2 0.00079 0.00102 0.00133
N3 -0.00270 0.00439 -0.00593
N4 0.00014 0.00230 0.00179
N5 0.00057 0.00927 -0.00571
N6 -0.00205 -0.00491 0.00755
N7 0.50055 -0.16901 -0.18410
N8 -0.00295 -0.00269 0.00765
O1 0.00259 -0.00118 0.00159
O2 0.00164 -0.00070 -0.00113
O3 -0.00089 -0.00076 -0.00054
O4 0.00001 0.00031 -0.00152
O5 0.00017 0.00029 -0.00077
O6 -0.00092 -0.00519 0.00134
O7 -0.00050 0.00112 -0.00026
O8 -0.00014 0.00087 0.00247
O9 0.00116 -0.00191 0.00350
O10 -0.00317 -0.00538 -0.00343
O11 0.00015 -0.00040 -0.00030
O12 -0.00155 0.00013 -0.00164
O13 0.00069 0.00127 -0.00044
O14 -0.00031 -0.00171 0.00075
O15 -0.00099 -0.00117 -0.00141
O16 0.00095 0.00051 0.00243
O17 -0.00199 -0.00810 0.00374
O18 -0.00160 0.00189 0.00201
O19 -0.00049 0.00307 -0.00548
O20 0.00060 0.00013 -0.00164
O21 0.00146 -0.00071 -0.00331
O22 0.00178 0.00065 0.00125
O23 -0.00070 -0.00176 -0.00161
O24 -0.00029 -0.00334 0.00225
O25 -0.14590 -0.00191 0.03874
O26 0.00237 0.00276 -0.00086
O27 0.00190 0.00333 -0.00476
O28 0.00084 0.00025 -0.00476
O29 0.00058 0.00045 -0.00301
O30 -0.16276 0.11935 0.02935
O31 -0.00066 -0.00066 -0.00203
O32 -0.17326 0.05215 0.11428
Mg1 -0.00123 0.00039 0.00206
Mg2 -0.00045 0.00018 -0.00026
Mg3 0.00094 -0.00034 0.00142
Mg4 -0.00527 0.00122 0.00427

N7 moved by -0.00001 0.01500 0.00000; energy -32249.282619
Li1 0.00092 -0.00009 -0.00072
Li2 0.00199 0.00126 0.00069
Li3 -0.01093 0.01279 -0.01038
Li4 0.00033 0.00063 0.00094
Li5 -0.00444 0.01022 0.01093
Li6 0.01016 0.01045 -0.00881
Li7 0.00369 -0.00359 0.00237
Li8 0.00011 0.00093 0.00023
Li9 0.01256 0.00663 -0.03177
Li10 -0.00162 -0.00012 -0.00122
Li11 -0.00163 0.01609 0.02272
Li12 -0.00037 0.00072 -0.00004
Li13 -0.00814 0.00162 -0.00779
Li14 0.00104 -0.00073 -0.00139
Li15 0.00092 0.00082 0.00392
Li16 -0.00001 0.00057 -0.00102
N1 0.00058 -0.04278 0.00833
N2 0.00011 0.00605 -0.00447
N3 0.00081 0.02375 -0.00863
N4 0.00003 0.00462 -0.00102
N5 0.00860 0.03148 -0.00498
N6 0.00214 -0.01551 0.00591
N7 0.17872 -1.15920 0.05301
N8 0.00009 -0.01598 0.00428
O1 0.00061 0.01216 -0.01091
O2 0.00089 -0.00195 -0.00172
O3 -0.00029 -0.00307 0.00172
O4 0.00074 0.00141 0.00057
O5 0.00026 0.00009 0.00058
O6 -0.00215 -0.02056 -0.00125
O7 -0.00442 0.00581 0.00310
O8 0.00120 0.00917 0.00368
O9 0.00427 -0.01243 0.00745
O10 -0.00132 -0.00408 -0.00286
O11 0.00036 -0.00464 0.00414
O12 -0.00017 -0.00109 0.00070
O13 0.00112 0.00061 0.00211
O14 -0.00531 -0.01368 0.00034
O15 -0.00115 -0.00211 -0.00119
O16 -0.00015 -0.00480 -0.00055
O17 -0.00317 -0.01686 0.00776
O18 0.00116 -0.00131 0.01407
O19 -0.00002 0.00970 -0.00708
O20 -0.00052 -0.00119 0.00064
O21 -0.00060 0.00163 -0.00184
O22 -0.00301 0.02000 0.00190
O23 -0.00115 -0.00492 -0.00106
O24 -0.00411 -0.01039 -0.00245
O25 0.00425 0.30467 -0.17498
O26 0.00119 0.00542 0.00261
O27 0.00126 0.00921 -0.00796
O28 -0.00009 0.00116 -0.00278
O29 0.00016 0.00308 -0.00198
O30 -0.12823 0.58630 0.03158
O31 0.00019 0.00763 0.00257
O32 -0.04898 0.23016 0.09501
Mg1 -0.00020 0.00055 0.00023
Mg2 -0.00059 0.00397 -0.00180
Mg3 -0.00004 0.00018 0.00015
Mg4 -0.00759 -0.00039 0.00840

N7 moved by 0.00001 -0.01500 0.00000; energy -32249.282921
Li1 0.00008 0.00098 0.00006
Li2 -0.00138 -0.00207 -0.00078
Li3 0.01146 -0.01232 0.01025
Li4 0.00038 -0.00040 0.00171
Li5 0.00487 -0.01138 -0.01061
Li6 -0.01070 -0.01045 0.00857
Li7 -0.00329 0.00414 -0.00236
Li8 0.00006 0.00071 0.00073
Li9 -0.01201 -0.00650 0.02848
Li10 0.00141 0.00032 0.00132
Li11 0.00222 -0.01622 -0.02165
Li12 0.00022 0.00112 0.00086
Li13 0.00745 -0.00177 0.00441
Li14 -0.00197 0.00117 0.00135
Li15 -0.00025 -0.00141 -0.00359
Li16 -0.00053 -0.00115 0.00063
N1 0.00122 0.04155 -0.01431
N2 -0.00090 -0.00502 0.00222
N3 -0.00452 -0.01990 0.00148
N4 -0.00074 -0.00097 0.00094
N5 -0.00994 -0.03028 0.00041
N6 -0.00499 0.01273 0.00024
N7 -0.15670 1.10385 -0.07602
N8 -0.00224 0.01217 0.00272
O1 -0.00051 -0.01314 0.01276
O2 -0.00089 0.00179 0.00065
O3 -0.00048 0.00052 -0.00106
O4 -0.00019 -0.00209 -0.00025
O5 0.00071 0.00119 0.00051
O6 0.00187 0.01995 0.00167
O7 0.00441 -0.00610 -0.00361
O8 -0.00280 -0.00810 -0.00055
O9 -0.00292 0.01013 -0.00443
O10 0.00119 0.00351 0.00341
O11 -0.00012 0.00194 -0.00138
O12 -0.00141 0.00308 -0.00036
O13 0.00111 0.00269 0.00028
O14 0.00525 0.01259 -0.00007
O15 -0.00056 0.00110 -0.00064
O16 0.00163 0.00662 0.00271
O17 0.00498 0.01504 -0.00470
O18 -0.00198 0.00046 -0.01388
O19 0.00166 -0.00586 0.00359
O20 0.00061 0.00315 -0.00095
O21 0.00078 -0.00249 -0.00032
O22 0.00358 -0.01883 0.00044
O23 0.00021 0.00255 -0.00056
O24 0.00440 0.01096 0.00293
O25 -0.00612 -0.32048 0.19898
O26 -0.00001 -0.00574 -0.00154
O27 -0.00050 -0.00664 0.00573
O28 0.00046 -0.00165 0.00236
O29 0.00013 -0.00282 0.00051
O30 0.10558 -0.51405 -0.02429
O31 -0.00037 -0.00821 -0.00317
O32 0.05271 -0.23240 -0.10181
Mg1 0.00049 -0.00246 -0.00236
Mg2 0.00035 -0.00717 0.00229
Mg3 -0.00070 -0.00055 -0.00146
Mg4 0.00824 0.00274 -0.00847

N7 moved by -0.00212 -0.00145 0.01478; energy -32249.282889
Li1 0.00090 -0.00068 0.00434
Li2 0.00076 0.00260 -0.00309
Li3 0.01731 -0.01539 0.00805
Li4 0.00012 0.00134 0.00468
Li5 -0.00134 0.02164 0.00380
Li6 -0.01655 -0.01486 0.01188
Li7 0.00683 -0.00091 0.01407
Li8 0.00001 0.00198 0.00430
Li9 0.00128 -0.03113 0.00600
Li10 -0.00034 0.00028 0.00436
Li11 -0.00138 0.00925 -0.00273
Li12 -0.00049 -0.00018 0.00563
Li13 -0.00117 -0.00302 -0.00417
Li14 -0.00008 -0.00076 0.00506
Li15 0.00100 0.00201 -0.00278
Li16 -0.00010 -0.00103 0.00039
N1 -0.00077 0.01515 -0.04978
N2 0.00213 -0.00293 0.00949
N3 -0.00536 -0.00445 -0.00774
N4 0.00130 0.00070 0.00691
N5 -0.00541 -0.00383 -0.00731
N6 -0.00760 0.00223 0.01528
N7 0.23175 0.17635 -1.08043
N8 -0.00688 -0.00023 0.02289
O1 -0.00082 -0.01349 0.02181
O2 0.00482 -0.00581 -0.00860
O3 -0.00111 0.00218 -0.00396
O4 0.00037 0.00034 -0.00733
O5 -0.00035 0.00009 -0.00377
O6 -0.00068 0.00356 0.00487
O7 0.00349 -0.00289 -0.00540
O8 -0.00427 0.00377 0.02119
O9 0.00077 0.00032 0.00351
O10 -0.00466 -0.00926 -0.00755
O11 -0.00078 0.00485 -0.00618
O12 -0.00160 0.00006 -0.00639
O13 -0.00035 0.00127 -0.00557
O14 0.00356 0.00730 0.00210
O15 -0.00105 -0.00129 -0.00222
O16 0.00310 0.00434 0.00736
O17 0.00199 -0.00188 0.00441
O18 -0.00492 0.00920 -0.00502
O19 -0.00183 0.00203 -0.01217
O20 0.00057 0.00000 -0.00627
O21 0.00476 -0.00229 -0.00931
O22 0.00289 -0.00313 0.00851
O23 -0.00040 0.00016 -0.00302
O24 0.00277 0.00053 0.00700
O25 -0.06214 -0.22469 0.44287
O26 0.00617 0.00842 -0.00826
O27 0.00478 0.00043 -0.00662
O28 0.00066 0.00007 -0.01147
O29 0.00210 -0.00219 -0.00764
O30 -0.03781 -0.00720 0.19631
O31 -0.00057 -0.00363 -0.00592
O32 -0.12342 0.07305 0.40897
Mg1 -0.00072 0.00109 0.00782
Mg2 -0.00019 -0.00086 0.00071
Mg3 0.00033 -0.00026 0.00613
Mg4 -0.01134 0.00172 0.02000

N7 moved by 0.00212 0.00145 -0.01478; energy -32249.282912
Li1 0.00008 0.00156 -0.00500
Li2 -0.00015 -0.00346 0.00309
Li3 -0.01659 0.01553 -0.00824
Li4 0.00060 -0.00110 -0.00203
Li5 0.00175 -0.02304 -0.00335
Li6 0.01593 0.01455 -0.01219
Li7 -0.00661 0.00149 -0.01430
Li8 0.00014 -0.00032 -0.00336
Li9 -0.00095 0.03171 -0.00854
Li10 0.00014 -0.00008 -0.00424
Li11 0.00207 -0.00961 0.00315
Li12 0.00036 0.00201 -0.00482
Li13 0.00057 0.00290 0.00092
Li14 -0.00087 0.00123 -0.00509
Li15 -0.00037 -0.00254 0.00298
Li16 -0.00046 0.00045 -0.00072
N1 0.00259 -0.01585 0.04374
N2 -0.00295 0.00389 -0.01179
N3 0.00167 0.00819 0.00073
N4 -0.00203 0.00292 -0.00708
N5 0.00406 0.00468 0.00285
N6 0.00466 -0.00476 -0.00913
N7 -0.24568 -0.12258 1.08384
N8 0.00469 -0.00332 -0.01580
O1 0.00103 0.01239 -0.01980
O2 -0.00486 0.00576 0.00750
O3 0.00034 -0.00474 0.00467
O4 0.00018 -0.00102 0.00765
O5 0.00134 0.00122 0.00492
O6 0.00047 -0.00395 -0.00445
O7 -0.00338 0.00250 0.00481
O8 0.00268 -0.00285 -0.01819
O9 0.00050 -0.00251 -0.00054
O10 0.00456 0.00883 0.00805
O11 0.00101 -0.00751 0.00896
O12 0.00001 0.00192 0.00673
O13 0.00261 0.00206 0.00803
O14 -0.00367 -0.00839 -0.00183
O15 -0.00065 0.00029 0.00042
O16 -0.00162 -0.00254 -0.00530
O17 -0.00008 0.00035 -0.00133
O18 0.00414 -0.01025 0.00502
O19 0.00345 0.00164 0.00877
O20 -0.00048 0.00196 0.00594
O21 -0.00453 0.00138 0.00716
O22 -0.00223 0.00404 -0.00621
O23 -0.00054 -0.00248 0.00144
O24 -0.00246 0.00024 -0.00665
O25 0.05607 0.19016 -0.39884
O26 -0.00505 -0.00895 0.00932
O27 -0.00397 0.00196 0.00448
O28 -0.00030 -0.00054 0.01117
O29 -0.00181 0.00240 0.00618
O30 0.03786 0.00746 -0.19399
O31 0.00037 0.00290 0.00525
O32 0.14424 -0.09316 -0.45713
Mg1 0.00102 -0.00307 -0.00999
Mg2 -0.00003 -0.00239 -0.00009
Mg3 -0.00107 -0.00013 -0.00746
Mg4 0.01226 0.00061 -0.02031

N8 moved by 0.01500 0.00000 -0.00001; energy -32249.287195
Li1 0.00348 -0.00049 0.00276
Li2 0.00044 -0.00090 -0.00122
Li3 0.00162 -0.00622 -0.00683
Li4 -0.00019 0.00026 0.00324
Li5 0.00011 -0.00089 -0.00093
Li6 -0.00029 -0.00029 0.00002
Li7 0.00013 0.00019 -0.00094
Li8 0.00366 -0.01065 -0.00278
Li9 0.00046 0.00028 -0.00278
Li10 -0.00523 0.00161 -0.00616
Li11 -0.00384 0.00017 0.00279
Li12 -0.00586 0.01399 0.00288
Li13 -0.00070 0.00030 -0.00308
Li14 0.00236 0.00036 -0.00235
Li15 0.00091 0.00177 -0.00174
Li16 0.00054 -0.00102 -0.00234
N1 0.00170 0.00292 -0.00866
N2 -0.00131 -0.00845 0.00342
N3 -0.00265 0.00158 -0.00549
N4 0.00050 -0.00060 0.00306
N5 -0.00220 0.00029 -0.00501
N6 0.02086 -0.00337 0.00167
N7 0.00308 -0.00010 -0.00658
N8 -0.53920 0.16894 0.22691
O1 -0.00187 -0.00286 0.00538
O2 -0.00040 0.00081 0.00133
O3 -0.00095 -0.00043 -0.00216
O4 0.00231 -0.00372 -0.00140
O5 0.00013 0.00101 -0.00127
O6 0.00015 0.00009 0.00115
O7 -0.00236 0.00077 -0.00029
O8 -0.00109 0.00040 0.00452
O9 0.00127 -0.00177 0.00239
O10 0.00079 0.00078 0.00257
O11 0.00357 0.00657 -0.00177
O12 0.00298 0.00739 0.00445
O13 0.00186 0.00489 -0.00158
O14 0.00016 0.00008 0.00068
O15 -0.00072 0.00025 -0.00164
O16 0.00109 0.00123 0.00246
O17 0.00103 -0.00205 0.00350
O18 0.00002 -0.00122 0.00211
O19 0.15172 0.01219 -0.05287
O20 -0.00163 0.00257 0.00093
O21 0.19548 -0.05809 -0.13668
O22 0.00057 -0.00055 0.00155
O23 0.00014 0.00374 -0.00211
O24 0.00092 0.00070 0.00203
O25 0.00137 -0.00134 0.00545
O26 0.00004 -0.00120 0.00553
O27 -0.00316 0.00196 -0.00133
O28 -0.00132 -0.00276 0.00091
O29 0.00018 0.00035 -0.00005
O30 0.00050 0.00118 0.00298
O31 0.17179 -0.12847 -0.03402
O32 -0.00166 0.00032 0.00312
Mg1 -0.00018 -0.00149 -0.00050
Mg2 -0.00156 -0.00119 -0.00229
Mg3 0.00004 -0.00234 0.00009
Mg4 0.00046 0.00260 -0.00302

N8 moved by -0.01500 0.00000 0.00001; energy -32249.287208
Li1 -0.00251 0.00131 -0.00337
Li2 0.00017 0.00003 0.00120
Li3 -0.00127 0.00665 0.00665
Li4 0.00087 0.00004 -0.00060
Li5 0.00026 -0.00020 0.00159
Li6 -0.00009 0.00022 -0.00045
Li7 0.00021 0.00041 0.00088
Li8 -0.00339 0.01219 0.00371
Li9 -0.00016 -0.00026 0.00026
Li10 0.00491 -0.00140 0.00620
Li11 0.00467 -0.00065 -0.00230
Li12 0.00587 -0.01209 -0.00217
Li13 0.00003 -0.00041 -0.00027
Li14 -0.00323 0.00011 0.00235
Li15 -0.00041 -0.00222 0.00197
Li16 -0.00110 0.00040 0.00199
N1 0.00012 -0.00384 0.00285
N2 0.00047 0.00947 -0.00578
N3 -0.00101 0.00233 -0.00160
N4 -0.00124 0.00419 -0.00326
N5 0.00091 0.00085 0.00057
N6 -0.02356 0.00084 0.00391
N7 -0.00068 -0.00243 0.00441
N8 0.54092 -0.17042 -0.23078
O1 0.00203 0.00184 -0.00348
O2 0.00037 -0.00081 -0.00242
O3 0.00023 -0.00211 0.00289
O4 -0.00170 0.00301 0.00176
O5 0.00086 0.00032 0.00245
O6 -0.00033 -0.00081 -0.00079
O7 0.00222 -0.00112 -0.00015
O8 -0.00045 0.00057 -0.00153
O9 0.00004 -0.00050 0.00059
O10 -0.00094 -0.00125 -0.00210
O11 -0.00340 -0.00931 0.00457
O12 -0.00450 -0.00534 -0.00405
O13 0.00038 -0.00160 0.00409
O14 -0.00031 -0.00131 -0.00043
O15 -0.00094 -0.00121 -0.00015
O16 0.00039 0.00057 -0.00036
O17 0.00083 0.00045 -0.00054
O18 -0.00089 0.00029 -0.00213
O19 -0.15110 -0.00920 0.04978
O20 0.00166 -0.00062 -0.00125
O21 -0.19688 0.06194 0.14680
O22 0.00007 0.00156 0.00072
O23 -0.00110 -0.00608 0.00051
O24 -0.00063 0.00000 -0.00165
O25 -0.00244 0.00146 -0.00465
O26 0.00117 0.00074 -0.00444
O27 0.00378 0.00037 -0.00061
O28 0.00165 0.00230 -0.00128
O29 0.00010 -0.00007 -0.00118
O30 -0.00068 0.00066 -0.00055
O31 -0.17321 0.12146 0.03186
O32 0.00161 -0.00053 -0.00271
Mg1 0.00049 -0.00047 -0.00171
Mg2 0.00135 -0.00209 0.00291
Mg3 -0.00080 0.00196 -0.00148
Mg4 0.00033 -0.00014 0.00276

N8 moved by -0.00001 0.01500 0.00000; energy -32249.282927
Li1 -0.00902 0.00198 -0.00831
Li2 0.00028 0.00007 -0.00046
Li3 -0.00200 0.01632 0.02154
Li4 0.00292 0.00182 0.00275
Li5 0.00023 -0.00034 -0.00011
Li6 0.00047 0.00110 0.00358
Li7 -0.00109 -0.00016 -0.00138
Li8 -0.00525 0.00943 0.01084
Li9 -0.00010 -0.00014 -0.00190
Li10 0.00292 -0.00270 0.00282
Li11 -0.01202 0.01329 -0.01084
Li12 0.01603 0.00512 -0.03030
Li13 -0.00002 -0.00042 -0.00216
Li14 -0.00326 -0.00011 0.00283
Li15 0.01148 0.01070 -0.00863
Li16 -0.00060 0.00027 0.00035
N1 0.00453 -0.01482 -0.00031
N2 0.00774 0.03151 -0.00391
N3 -0.00148 0.00494 -0.00490
N4 0.00184 0.02392 -0.00422
N5 -0.00039 0.00680 -0.00650
N6 -0.00321 -0.04040 0.01886
N7 0.00204 -0.01530 -0.00089
N8 0.15792 -1.10071 0.10081
O1 0.00112 0.00742 -0.00592
O2 -0.00083 -0.00197 0.00072
O3 0.00301 -0.01196 0.00622
O4 0.00020 -0.00062 0.01330
O5 0.00032 -0.00570 -0.00152
O6 -0.00089 -0.00458 0.00003
O7 -0.00326 0.01791 0.00060
O8 -0.00091 0.00338 0.00042
O9 0.00081 -0.00320 0.00310
O10 0.00028 -0.00213 0.00085
O11 -0.00422 -0.01706 0.00802
O12 -0.00191 -0.00268 -0.00339
O13 -0.00339 -0.00913 -0.00135
O14 -0.00038 -0.00227 -0.00012
O15 -0.00560 -0.01358 -0.00089
O16 0.00052 0.00039 0.00140
O17 0.00133 -0.00477 0.00494
O18 -0.00018 0.00104 0.00063
O19 0.01601 0.34035 -0.20652
O20 0.00057 -0.00060 -0.00073
O21 -0.05976 0.22489 0.08843
O22 -0.00398 0.00675 0.00441
O23 -0.00138 -0.02111 -0.00210
O24 0.00033 -0.00070 0.00159
O25 -0.00129 0.00832 -0.00449
O26 0.00019 0.00151 -0.00088
O27 0.00140 0.01460 -0.01407
O28 0.00045 0.00291 0.00201
O29 0.00395 0.00970 -0.00082
O30 0.00046 0.00891 0.00399
O31 -0.11504 0.49617 0.02955
O32 -0.00080 0.00203 -0.00031
Mg1 0.00051 0.00076 -0.00251
Mg2 0.00047 -0.00139 0.00075
Mg3 -0.00076 0.00491 -0.00254
Mg4 0.00274 -0.00061 -0.00236

N8 moved by 0.00001 -0.01500 0.00000; energy -32249.282745
Li1 0.01007 -0.00104 0.00766
Li2 0.00034 -0.00095 0.00039
Li3 0.00253 -0.01633 -0.02232
Li4 -0.00220 -0.00165 -0.00007
Li5 0.00013 -0.00074 0.00071
Li6 -0.00092 -0.00108 -0.00398
Li7 0.00143 0.00074 0.00129
Li8 0.00533 -0.00777 -0.00964
Li9 0.00039 0.00015 -0.00066
Li10 -0.00319 0.00292 -0.00286
Li11 0.01257 -0.01387 0.01120
Li12 -0.01653 -0.00328 0.03179
Li13 -0.00064 0.00031 -0.00122
Li14 0.00238 0.00058 -0.00298
Li15 -0.01071 -0.01125 0.00878
Li16 0.00006 -0.00088 -0.00074
N1 -0.00269 0.01395 -0.00561
N2 -0.00852 -0.03052 0.00166
N3 -0.00221 -0.00105 -0.00226
N4 -0.00253 -0.02020 0.00414
N5 -0.00096 -0.00563 0.00191
N6 0.00045 0.03794 -0.01265
N7 0.00035 0.01285 -0.00150
N8 -0.18320 1.14456 -0.06809
O1 -0.00104 -0.00853 0.00791
O2 0.00079 0.00196 -0.00176
O3 -0.00380 0.00941 -0.00558
O4 0.00032 -0.00016 -0.01310
O5 0.00065 0.00697 0.00260
O6 0.00071 0.00387 0.00038
O7 0.00326 -0.01838 -0.00118
O8 -0.00064 -0.00241 0.00263
O9 0.00051 0.00093 -0.00009
O10 -0.00040 0.00167 -0.00030
O11 0.00453 0.01452 -0.00525
O12 0.00034 0.00479 0.00374
O13 0.00567 0.01257 0.00371
O14 0.00024 0.00107 0.00039
O15 0.00382 0.01244 -0.00095
O16 0.00096 0.00142 0.00075
O17 0.00054 0.00310 -0.00186
O18 -0.00070 -0.00198 -0.00057
O19 -0.01226 -0.31772 0.17801
O20 -0.00049 0.00268 0.00042
O21 0.05677 -0.22478 -0.08566
O22 0.00460 -0.00575 -0.00211
O23 0.00053 0.01861 0.00046
O24 0.00000 0.00142 -0.00112
O25 0.00030 -0.00829 0.00551
O26 0.00103 -0.00196 0.00202
O27 -0.00067 -0.01215 0.01194
O28 -0.00006 -0.00350 -0.00236
O29 -0.00365 -0.00954 -0.00072
O30 -0.00061 -0.00708 -0.00152
O31 0.13914 -0.56377 -0.03563
O32 0.00074 -0.00224 0.00079
Mg1 -0.00024 -0.00273 0.00039
Mg2 -0.00071 -0.00185 -0.00022
Mg3 0.00004 -0.00534 0.00127
Mg4 -0.00195 0.00305 0.00206

N8 moved by -0.00212 -0.00145 0.01478; energy -32249.282931
Li1 0.00030 -0.00290 -0.00253
Li2 0.00005 0.00048 0.00339
Li3 -0.00169 0.00915 -0.00261
Li4 0.00126 0.00308 -0.00173
Li5 0.00025 0.00038 0.00404
Li6 0.00049 0.00187 -0.00323
Li7 0.00046 0.00064 0.00391
Li8 -0.00282 0.02271 0.00678
Li9 -0.00018 -0.00071 0.00328
Li10 0.00627 -0.00006 0.01552
Li11 0.01698 -0.01503 0.00798
Li12 -0.00210 -0.03417 0.01112
Li13 0.00005 -0.00082 0.00241
Li14 -0.00527 0.00029 0.00863
Li15 -0.01529 -0.01371 0.01153
Li16 -0.00101 0.00060 0.00461
N1 -0.00433 0.00325 0.00970
N2 -0.00436 -0.00368 -0.00679
N3 0.00021 0.00052 0.00236
N4 -0.00282 -0.00517 -0.00496
N5 0.00213 -0.00368 0.00701
N6 -0.00563 0.01845 -0.03620
N7 -0.00334 0.00062 0.01833
N8 0.29389 0.13906 -1.07593
O1 0.00429 -0.00093 -0.00487
O2 0.00040 -0.00048 -0.00679
O3 -0.00040 0.00026 0.00249
O4 -0.00440 0.00976 -0.00616
O5 0.00228 0.00422 0.00713
O6 0.00005 0.00146 -0.00177
O7 0.00544 -0.00532 0.00742
O8 0.00037 -0.00191 -0.00558
O9 -0.00023 0.00212 -0.00208
O10 -0.00093 -0.00114 -0.00621
O11 0.00058 -0.00295 0.00467
O12 -0.00584 -0.00915 -0.00811
O13 0.00320 0.00291 0.00847
O14 -0.00045 -0.00113 -0.00099
O15 0.00260 0.00731 0.00094
O16 0.00003 0.00050 -0.00270
O17 0.00002 0.00508 -0.00506
O18 -0.00105 0.00024 -0.00710
O19 -0.06881 -0.19885 0.38969
O20 0.00388 -0.00471 -0.00562
O21 -0.17406 0.08102 0.45873
O22 0.00341 -0.00246 -0.00348
O23 -0.00145 0.00224 0.00300
O24 -0.00187 0.00034 -0.00572
O25 -0.00363 0.00004 -0.01006
O26 0.00145 0.00058 -0.01013
O27 -0.00055 -0.01135 0.01795
O28 0.00390 0.00660 -0.00652
O29 -0.00313 0.00182 0.01669
O30 -0.00084 -0.00212 -0.00406
O31 -0.04313 0.00018 0.19242
O32 0.00450 -0.00229 -0.00842
Mg1 0.00039 -0.00099 -0.00083
Mg2 0.00105 -0.00219 0.00685
Mg3 -0.00052 0.00071 -0.00067
Mg4 0.00001 -0.00052 0.00987

N8 moved by 0.00212 0.00145 -0.01478; energy -32249.282851
Li1 0.00065 0.00381 0.00173
Li2 0.00057 -0.00136 -0.00344
Li3 0.00211 -0.00892 0.00246
Li4 -0.00054 -0.00287 0.00432
Li5 0.00012 -0.00148 -0.00342
Li6 -0.00090 -0.00191 0.00295
Li7 -0.00013 -0.00006 -0.00402
Li8 0.00290 -0.02075 -0.00566
Li9 0.00045 0.00075 -0.00584
Li10 -0.00636 0.00029 -0.01525
Li11 -0.01659 0.01476 -0.00752
Li12 0.00184 0.03533 -0.01033
Li13 -0.00069 0.00073 -0.00578
Li14 0.00429 0.00019 -0.00871
Li15 0.01610 0.01343 -0.01125
Li16 0.00045 -0.00117 -0.00498
N1 0.00624 -0.00436 -0.01561
N2 0.00355 0.00500 0.00438
N3 -0.00386 0.00340 -0.00943
N4 0.00211 0.00895 0.00473
N5 -0.00345 0.00489 -0.01156
N6 0.00278 -0.02132 0.04252
N7 0.00576 -0.00332 -0.02080
N8 -0.27699 -0.19668 1.07380
O1 -0.00425 -0.00002 0.00677
O2 -0.00043 0.00048 0.00578
O3 -0.00030 -0.00291 -0.00178
O4 0.00484 -0.01030 0.00650
O5 -0.00130 -0.00293 -0.00594
O6 -0.00025 -0.00222 0.00215
O7 -0.00547 0.00507 -0.00794
O8 -0.00191 0.00294 0.00862
O9 0.00155 -0.00440 0.00504
O10 0.00080 0.00070 0.00675
O11 -0.00037 0.00010 -0.00188
O12 0.00422 0.01108 0.00848
O13 -0.00094 0.00035 -0.00593
O14 0.00029 -0.00009 0.00122
O15 -0.00433 -0.00841 -0.00276
O16 0.00144 0.00128 0.00479
O17 0.00187 -0.00679 0.00813
O18 0.00016 -0.00119 0.00715
O19 0.07766 0.23800 -0.43279
O20 -0.00378 0.00670 0.00538
O21 0.14857 -0.06465 -0.41247
O22 -0.00290 0.00355 0.00583
O23 0.00054 -0.00494 -0.00463
O24 0.00218 0.00035 0.00613
O25 0.00267 0.00018 0.01096
O26 -0.00022 -0.00103 0.01115
O27 0.00119 0.01390 -0.02024
O28 -0.00346 -0.00703 0.00622
O29 0.00348 -0.00149 -0.01810
O30 0.00071 0.00407 0.00660
O31 0.04278 0.00048 -0.19275
O32 -0.00461 0.00213 0.00889
Mg1 -0.00010 -0.00097 -0.00142
Mg2 -0.00126 -0.00103 -0.00630
Mg3 -0.00023 -0.00110 -0.00074
Mg4 0.00079 0.00289 -0.01018

O1 moved by 0.01500 0.00000 -0.00001; energy -32249.290414
Li1 0.00066 0.00065 -0.00025
Li2 0.00099 0.00099 -0.00013
Li3 0.00812 0.00271 -0.00005
Li4 0.00046 -0.00012 0.00142
Li5 -0.00021 -0.00048 -0.00078
Li6 0.00967 -0.00327 0.00149
Li7 -0.00037 0.00012 -0.00002
Li8 -0.00003 0.00099 0.00093
Li9 0.00084 -0.00029 -0.00191
Li10 -0.00048 -0.00005 0.00040
Li11 -0.00065 -0.00027 0.00052
Li12 -0.00029 0.00073 0.00106
Li13 -0.00161 -0.00129 -0.00386
Li14 -0.00006 0.00024 0.00019
Li15 0.00156 0.00023 0.00095
Li16 -0.00026 -0.00062 -0.00035
N1 0.14470 0.00135 -0.03595
N2 0.00012 0.00047 -0.00039
N3 0.00162 0.00636 -0.00429
N4 -0.00035 0.00158 0.00094
N5 -0.00135 -0.00282 -0.00252
N6 0.00048 -0.00198 0.00005
N7 -0.00130 -0.00089 -0.00223
N8 -0.00304 -0.00077 0.00758
O1 -0.11187 0.00809 0.06430
O2 -0.00094 -0.00119 -0.00087
O3 -0.00094 -0.00050 -0.00066
O4 0.00043 -0.00048 -0.00113
O5 0.00035 0.00053 -0.00023
O6 0.00254 0.00580 0.00075
O7 0.00105 0.00059 0.00192
O8 -0.03067 0.01455 -0.04745
O9 -0.00017 -0.00367 0.00273
O10 0.00027 -0.00052 0.00030
O11 0.00088 -0.00117 0.00084
O12 -0.00060 0.00103 -0.00023
O13 0.00097 0.00164 0.00077
O14 0.00101 -0.00838 -0.00157
O15 -0.00094 -0.00035 -0.00118
O16 -0.00083 -0.00103 0.00023
O17 0.00114 0.00045 0.00114
O18 -0.00038 -0.00050 0.00081
O19 0.00246 0.00070 -0.00445
O20 -0.00023 0.00110 -0.00047
O21 0.00127 -0.00114 -0.00325
O22 -0.04139 -0.02412 0.02094
O23 -0.00048 -0.00126 -0.00101
O24 0.00123 0.00215 0.00227
O25 0.01326 0.00019 0.00178
O26 -0.00025 0.00158 -0.00095
O27 0.00181 0.00351 0.00212
O28 0.00003 -0.00042 -0.00048
O29 -0.00147 0.00047 0.00056
O30 -0.00100 0.00061 0.00136
O31 0.00143 -0.00069 -0.00409
O32 0.00029 -0.00045 0.00015
Mg1 0.00048 -0.00096 -0.00067
Mg2 -0.00025 -0.00143 -0.00002
Mg3 -0.00070 0.00012 -0.00007
Mg4 0.00298 0.00168 0.00296

O1 moved by -0.01500 0.00000 0.00001; energy -32249.290406
Li1 0.00034 0.00024 -0.00046
Li2 -0.00038 -0.00191 0.00008
Li3 -0.00817 -0.00288 0.00008
Li4 0.00025 0.00034 0.00119
Li5 0.00057 -0.00058 0.00144
Li6 -0.00957 0.00281 -0.00148
Li7 0.00074 0.00045 -0.00011
Li8 0.00019 0.00066 -0.00001
Li9 -0.00059 0.00031 -0.00061
Li10 0.00029 0.00025 -0.00033
Li11 0.00131 -0.00027 0.00005
Li12 0.00014 0.00112 -0.00029
Li13 0.00101 0.00127 0.00042
Li14 -0.00091 0.00021 -0.00026
Li15 -0.00092 -0.00075 -0.00057
Li16 -0.00030 0.00005 -0.00001
N1 -0.14358 -0.00597 0.03435
N2 -0.00094 0.00056 -0.00197
N3 -0.00523 -0.00239 -0.00278
N4 -0.00038 0.00207 -0.00114
N5 0.00005 0.00408 -0.00200
N6 -0.00327 -0.00071 0.00591
N7 0.00370 -0.00201 0.00026
N8 0.00086 -0.00293 -0.00074
O1 0.11318 -0.00339 -0.06823
O2 0.00093 0.00119 -0.00015
O3 0.00019 -0.00212 0.00141
O4 0.00011 -0.00019 0.00154
O5 0.00063 0.00077 0.00140
O6 -0.00279 -0.00672 -0.00039
O7 -0.00101 -0.00088 -0.00237
O8 0.02825 -0.01382 0.05046
O9 0.00146 0.00136 0.00023
O10 -0.00041 0.00006 0.00023
O11 -0.00063 -0.00155 0.00198
O12 -0.00099 0.00097 0.00063
O13 0.00129 0.00168 0.00169
O14 -0.00118 0.00704 0.00178
O15 -0.00077 -0.00067 -0.00061
O16 0.00226 0.00277 0.00185
O17 0.00074 -0.00217 0.00193
O18 -0.00052 -0.00046 -0.00075
O19 -0.00079 0.00309 0.00115
O20 0.00032 0.00086 0.00021
O21 -0.00106 0.00027 0.00112
O22 0.04242 0.02466 -0.01804
O23 -0.00046 -0.00107 -0.00058
O24 -0.00093 -0.00149 -0.00189
O25 -0.01426 0.00008 -0.00110
O26 0.00151 -0.00204 0.00209
O27 -0.00109 -0.00100 -0.00415
O28 0.00035 -0.00006 0.00021
O29 0.00170 -0.00021 -0.00193
O30 0.00084 0.00138 0.00109
O31 -0.00162 0.00007 0.00354
O32 -0.00042 0.00028 0.00021
Mg1 -0.00020 -0.00097 -0.00155
Mg2 0.00003 -0.00179 0.00058
Mg3 -0.00004 -0.00050 -0.00131
Mg4 -0.00224 0.00068 -0.00333

O1 moved by -0.00001 0.01500 0.00000; energy -32249.287986
Li1 0.00045 0.00059 0.00118
Li2 0.00063 0.00205 -0.00297
Li3 0.00077 -0.00128 0.00083
Li4 0.00042 0.00001 0.00248
Li5 0.00005 -0.00034 -0.00144
Li6 -0.00115 -0.00024 0.00017
Li7 -0.00067 0.00059 0.00131
Li8 -0.00001 0.00072 0.00164
Li9 0.00283 -0.00086 -0.00078
Li10 -0.00088 0.00006 0.00167
Li11 0.00036 -0.00051 -0.00070
Li12 -0.00005 0.00099 0.00188
Li13 -0.00483 -0.00367 0.00546
Li14 0.00037 0.00041 0.00141
Li15 0.00052 -0.00486 -0.00719
Li16 -0.00028 -0.00132 0.00001
N1 0.00092 0.32539 -0.19668
N2 0.00010 -0.00119 0.00216
N3 -0.00985 -0.01422 -0.00528
N4 0.00053 -0.00147 0.00599
N5 -0.00164 -0.01055 -0.00137
N6 -0.00293 0.00679 0.00390
N7 0.00196 0.01143 -0.01298
N8 -0.00348 0.00613 0.00349
O1 0.00579 -0.43836 0.32020
O2 -0.00150 -0.00195 -0.00225
O3 -0.00110 0.00566 -0.00753
O4 0.00087 -0.00105 -0.00258
O5 -0.00018 0.00084 -0.00253
O6 0.00558 0.01128 0.00114
O7 -0.00046 -0.00459 -0.00323
O8 0.00775 -0.04393 -0.02219
O9 0.00316 0.00504 -0.00050
O10 0.00037 -0.00106 0.00004
O11 -0.00005 0.00075 -0.00120
O12 -0.00037 0.00157 -0.00169
O13 0.00087 0.00163 -0.00047
O14 -0.00330 0.01642 0.00479
O15 -0.00054 0.00195 -0.00201
O16 0.00507 0.00659 0.00511
O17 -0.00039 0.00378 0.00001
O18 0.00054 0.00081 -0.00146
O19 -0.00031 0.00013 0.00087
O20 -0.00051 0.00157 -0.00211
O21 0.00086 -0.00252 -0.00230
O22 -0.01366 0.13377 -0.09777
O23 -0.00048 -0.00056 -0.00131
O24 0.00126 0.00431 0.00362
O25 -0.00059 -0.00628 0.00769
O26 -0.00111 0.00154 -0.00580
O27 0.00281 0.00125 0.00261
O28 -0.00039 -0.00094 -0.00225
O29 0.00085 -0.00115 -0.00186
O30 -0.00027 -0.00450 0.00267
O31 0.00292 -0.00446 -0.00353
O32 -0.00028 -0.00129 0.00442
Mg1 0.00096 -0.00124 0.00079
Mg2 -0.00007 -0.00248 0.00013
Mg3 -0.00118 0.00002 0.00145
Mg4 0.00297 0.00288 0.00486

O1 moved by 0.00001 -0.01500 0.00000; energy -32249.288097
Li1 0.00055 0.00030 -0.00185
Li2 -0.00002 -0.00299 0.00297
Li3 -0.00071 0.00147 -0.00087
Li4 0.00029 0.00022 0.00015
Li5 0.00031 -0.00078 0.00209
Li6 0.00109 0.00012 -0.00028
Li7 0.00103 -0.00001 -0.00144
Li8 0.00018 0.00094 -0.00071
Li9 -0.00251 0.00090 -0.00172
Li10 0.00068 0.00014 -0.00157
Li11 0.00029 0.00005 0.00123
Li12 -0.00010 0.00085 -0.00107
Li13 0.00412 0.00365 -0.00871
Li14 -0.00133 0.00004 -0.00144
Li15 0.00014 0.00437 0.00738
Li16 -0.00027 0.00073 -0.00034
N1 0.00234 -0.31100 0.16855
N2 -0.00093 0.00222 -0.00453
N3 0.00628 0.01817 -0.00186
N4 -0.00126 0.00509 -0.00616
N5 0.00028 0.01166 -0.00314
N6 0.00010 -0.00951 0.00227
N7 0.00050 -0.01386 0.01059
N8 0.00123 -0.00982 0.00352
O1 -0.00599 0.41821 -0.29291
O2 0.00148 0.00196 0.00122
O3 0.00034 -0.00838 0.00838
O4 -0.00033 0.00037 0.00295
O5 0.00117 0.00046 0.00369
O6 -0.00591 -0.01218 -0.00078
O7 0.00048 0.00430 0.00272
O8 -0.00954 0.04380 0.02646
O9 -0.00184 -0.00734 0.00356
O10 -0.00050 0.00062 0.00046
O11 0.00030 -0.00346 0.00403
O12 -0.00122 0.00043 0.00205
O13 0.00138 0.00170 0.00293
O14 0.00334 -0.01789 -0.00462
O15 -0.00116 -0.00296 0.00022
O16 -0.00362 -0.00478 -0.00307
O17 0.00225 -0.00545 0.00305
O18 -0.00142 -0.00179 0.00147
O19 0.00202 0.00361 -0.00427
O20 0.00061 0.00040 0.00181
O21 -0.00063 0.00163 0.00012
O22 0.01335 -0.12710 0.09511
O23 -0.00046 -0.00177 -0.00028
O24 -0.00095 -0.00363 -0.00323
O25 -0.00040 0.00638 -0.00675
O26 0.00233 -0.00203 0.00677
O27 -0.00206 0.00126 -0.00475
O28 0.00076 0.00044 0.00194
O29 -0.00058 0.00141 0.00043
O30 0.00010 0.00630 -0.00020
O31 -0.00307 0.00386 0.00288
O32 0.00015 0.00108 -0.00394
Mg1 -0.00068 -0.00070 -0.00299
Mg2 -0.00017 -0.00076 0.00049
Mg3 0.00045 -0.00041 -0.00282
Mg4 -0.00222 -0.00046 -0.00521

O1 moved by -0.00212 -0.00145 0.01478; energy -32249.286766
Li1 0.00081 0.00096 -0.00366
Li2 0.00075 -0.00828 -0.00030
Li3 0.00053 0.00160 -0.00105
Li4 0.00034 -0.00054 -0.00112
Li5 0.00009 -0.00094 0.00215
Li6 -0.00514 0.00448 -0.00044
Li7 0.00354 0.00007 -0.00493
Li8 0.00028 0.00021 -0.00180
Li9 -0.00141 0.00083 -0.00063
Li10 0.00040 0.00054 -0.00330
Li11 0.00036 -0.00185 0.00280
Li12 -0.00029 0.00159 -0.00277
Li13 0.00134 0.00830 -0.00623
Li14 -0.00114 -0.00004 -0.00297
Li15 -0.00001 -0.00088 0.00731
Li16 -0.00024 0.00049 -0.00093
N1 -0.05101 -0.20180 0.39730
N2 -0.00132 0.00188 -0.00556
N3 0.00126 0.00916 -0.00010
N4 -0.00206 0.00470 -0.00775
N5 0.00187 0.00785 -0.00024
N6 0.00347 -0.00628 -0.00698
N7 0.00078 -0.01412 0.01956
N8 0.00375 -0.00956 -0.00299
O1 0.07812 0.32360 -0.55698
O2 0.00302 0.00355 0.00391
O3 0.00058 -0.00969 0.00995
O4 -0.00034 -0.00003 0.00729
O5 0.00145 0.00064 0.00534
O6 -0.00227 -0.00576 -0.00125
O7 0.00137 0.00461 0.00544
O8 -0.03550 -0.04098 0.15043
O9 -0.00074 -0.00324 -0.00039
O10 -0.00149 0.00201 0.00256
O11 0.00052 -0.00404 0.00437
O12 -0.00104 0.00101 0.00414
O13 0.00157 0.00185 0.00387
O14 -0.00146 -0.00332 -0.00210
O15 -0.00107 -0.00294 0.00076
O16 -0.00185 -0.00223 -0.00209
O17 0.00139 -0.00282 0.00075
O18 -0.00274 -0.00428 0.00367
O19 -0.00212 0.00489 -0.00012
O20 0.00050 0.00095 0.00404
O21 -0.00107 0.00234 0.00333
O22 0.01856 -0.07672 -0.00208
O23 -0.00044 -0.00109 -0.00012
O24 -0.00151 -0.00240 -0.00352
O25 -0.00093 0.00761 -0.01122
O26 0.00369 -0.00404 0.00694
O27 0.00266 0.00409 0.00445
O28 0.00084 -0.00012 0.00431
O29 -0.00317 0.00176 0.00396
O30 -0.00016 0.00596 -0.00190
O31 -0.00615 0.00323 0.00712
O32 0.00055 -0.00037 -0.00756
Mg1 -0.00084 -0.00066 -0.00511
Mg2 -0.00017 -0.00069 -0.00081
Mg3 0.00064 -0.00116 -0.00542
Mg4 -0.00730 0.00019 -0.01131

O1 moved by 0.00212 0.00145 -0.01478; energy -32249.286483
Li1 0.00018 -0.00006 0.00301
Li2 -0.00012 0.00757 0.00015
Li3 -0.00066 -0.00171 0.00094
Li4 0.00037 0.00076 0.00377
Li5 0.00026 -0.00014 -0.00158
Li6 0.00497 -0.00474 0.00030
Li7 -0.00330 0.00050 0.00495
Li8 -0.00012 0.00144 0.00275
Li9 0.00169 -0.00083 -0.00194
Li10 -0.00060 -0.00036 0.00342
Li11 0.00030 0.00135 -0.00222
Li12 0.00015 0.00024 0.00359
Li13 -0.00196 -0.00857 0.00287
Li14 0.00018 0.00049 0.00294
Li15 0.00065 0.00031 -0.00704
Li16 -0.00032 -0.00107 0.00057
N1 0.05637 0.23564 -0.44467
N2 0.00052 -0.00087 0.00329
N3 -0.00506 -0.00550 -0.00701
N4 0.00136 -0.00114 0.00778
N5 -0.00320 -0.00681 -0.00429
N6 -0.00625 0.00371 0.01314
N7 0.00164 0.01179 -0.02218
N8 -0.00598 0.00590 0.00991
O1 -0.08285 -0.36238 0.60605
O2 -0.00311 -0.00367 -0.00498
O3 -0.00135 0.00704 -0.00926
O4 0.00089 -0.00067 -0.00704
O5 -0.00047 0.00065 -0.00423
O6 0.00216 0.00516 0.00166
O7 -0.00131 -0.00495 -0.00590
O8 0.03580 0.04467 -0.15511
O9 0.00210 0.00106 0.00333
O10 0.00139 -0.00255 -0.00205
O11 -0.00029 0.00136 -0.00161
O12 -0.00054 0.00099 -0.00380
O13 0.00067 0.00146 -0.00146
O14 0.00127 0.00236 0.00243
O15 -0.00063 0.00195 -0.00258
O16 0.00337 0.00409 0.00429
O17 0.00048 0.00119 0.00229
O18 0.00190 0.00345 -0.00367
O19 0.00377 -0.00112 -0.00323
O20 -0.00041 0.00102 -0.00436
O21 0.00131 -0.00324 -0.00549
O22 -0.01822 0.07850 0.00548
O23 -0.00050 -0.00124 -0.00150
O24 0.00184 0.00315 0.00401
O25 -0.00019 -0.00760 0.01223
O26 -0.00253 0.00369 -0.00593
O27 -0.00190 -0.00163 -0.00656
O28 -0.00046 -0.00037 -0.00466
O29 0.00343 -0.00152 -0.00540
O30 0.00004 -0.00417 0.00440
O31 0.00589 -0.00391 -0.00760
O32 -0.00062 0.00018 0.00817
Mg1 0.00113 -0.00128 0.00295
Mg2 -0.00005 -0.00255 0.00135
Mg3 -0.00139 0.00082 0.00412
Mg4 0.00831 0.00220 0.01121

O2 moved by 0.01500 0.00000 -0.00001; energy -32249.289713
Li1 -0.00324 0.00037 -0.00035
Li2 0.01217 0.00048 -0.00129
Li3 0.00107 0.00054 0.00013
Li4 -0.00195 0.00021 0.00126
Li5 0.01639 -0.00080 -0.00265
Li6 -0.00104 -0.00014 -0.00061
Li7 -0.00510 0.00027 -0.00001
Li8 0.00267 0.00066 0.00042
Li9 0.00020 0.00027 -0.00136
Li10 0.00009 -0.00054 -0.00071
Li11 0.00002 -0.00012 0.00048
Li12 0.00362 0.00105 0.00033
Li13 -0.00044 -0.00036 -0.00140
Li14 -0.00041 0.00092 0.00075
Li15 0.00063 -0.00055 -0.00019
Li16 0.00763 -0.00103 -0.00022
N1 0.00582 -0.00210 -0.00909
N2 -0.00126 0.00069 -0.00157
N3 -0.00298 0.00198 -0.00703
N4 0.00031 0.00156 0.00005
N5 0.00081 -0.00028 0.00176
N6 -0.00085 -0.00040 0.00244
N7 -0.00038 -0.00038 0.00362
N8 -0.00149 -0.00265 0.00374
O1 -0.00087 -0.00200 0.00377
O2 -0.20537 -0.00013 0.00874
O3 -0.00082 -0.00095 0.00027
O4 0.00715 0.01416 -0.01285
O5 0.00159 0.00059 0.00044
O6 -0.00111 -0.00006 -0.00161
O7 0.00033 -0.00036 0.00003
O8 -0.00017 0.00453 0.00888
O9 0.00093 -0.00196 0.00345
O10 0.04620 -0.00034 0.00033
O11 0.00058 -0.00175 0.00163
O12 0.00356 -0.00740 -0.00613
O13 0.00011 0.00173 0.00163
O14 0.00117 -0.00086 0.00145
O15 -0.00093 -0.00053 -0.00091
O16 0.00262 0.00003 0.00342
O17 0.00025 0.00039 -0.00033
O18 0.00209 -0.00046 0.00002
O19 0.00102 0.00249 -0.00197
O20 0.00491 0.00898 0.00572
O21 -0.00075 -0.00046 -0.00121
O22 -0.00188 0.00352 0.00245
O23 -0.00037 -0.00107 -0.00073
O24 0.00060 0.00165 -0.00286
O25 0.00006 0.00085 -0.00185
O26 -0.00213 -0.00033 0.00031
O27 0.00013 0.00047 -0.00056
O28 0.00732 -0.01497 0.01297
O29 0.00112 0.00015 -0.00041
O30 0.00111 -0.00151 -0.00040
O31 -0.00045 -0.00011 -0.00048
O32 0.00252 -0.00253 -0.00548
Mg1 0.03890 -0.00142 0.01749
Mg2 -0.00729 -0.00142 0.00049
Mg3 0.04305 -0.00014 -0.02401
Mg4 0.02257 0.00164 -0.00019

O2 moved by -0.01500 0.00000 0.00001; energy -32249.289713
Li1 0.00424 0.00052 -0.00034
Li2 -0.01027 -0.00145 0.00220
Li3 -0.00062 -0.00017 -0.00044
Li4 0.00266 0.00002 0.00138
Li5 -0.01752 -0.00046 0.00456
Li6 0.00061 0.00011 0.00023
Li7 0.00543 0.00025 -0.00004
Li8 -0.00251 0.00097 0.00051
Li9 0.00007 -0.00024 -0.00118
Li10 -0.00029 0.00074 0.00081
Li11 0.00063 -0.00038 0.00007
Li12 -0.00376 0.00082 0.00044
Li13 -0.00021 0.00025 -0.00195
Li14 -0.00054 -0.00045 -0.00079
Li15 0.00002 0.00000 0.00049
Li16 -0.00819 0.00032 -0.00014
N1 -0.00398 0.00113 0.00329
N2 0.00042 0.00030 -0.00079
N3 -0.00068 0.00198 -0.00010
N4 -0.00104 0.00207 -0.00019
N5 -0.00216 0.00141 -0.00632
N6 -0.00200 -0.00223 0.00361
N7 0.00285 -0.00216 -0.00592
N8 -0.00072 -0.00103 0.00317
O1 0.00099 0.00099 -0.00189
O2 0.20552 0.00135 -0.00584
O3 0.00006 -0.00161 0.00043
O4 -0.00672 -0.01477 0.01309
O5 -0.00061 0.00070 0.00069
O6 0.00095 -0.00066 0.00198
O7 -0.00032 0.00002 -0.00054
O8 -0.00138 -0.00354 -0.00587
O9 0.00040 -0.00034 -0.00045
O10 -0.04632 -0.00023 0.00015
O11 -0.00033 -0.00095 0.00119
O12 -0.00524 0.00936 0.00643
O13 0.00216 0.00161 0.00085
O14 -0.00132 -0.00038 -0.00117
O15 -0.00077 -0.00046 -0.00090
O16 -0.00115 0.00175 -0.00128
O17 0.00162 -0.00207 0.00341
O18 -0.00297 -0.00049 -0.00001
O19 0.00067 0.00126 -0.00139
O20 -0.00474 -0.00706 -0.00608
O21 0.00098 -0.00043 -0.00095
O22 0.00246 -0.00246 -0.00017
O23 -0.00056 -0.00124 -0.00086
O24 -0.00026 -0.00096 0.00333
O25 -0.00109 -0.00072 0.00274
O26 0.00334 -0.00015 0.00072
O27 0.00059 0.00198 -0.00155
O28 -0.00683 0.01455 -0.01340
O29 -0.00084 0.00009 -0.00101
O30 -0.00128 0.00338 0.00287
O31 0.00027 -0.00054 -0.00011
O32 -0.00262 0.00236 0.00599
Mg1 -0.04185 -0.00084 -0.02269
Mg2 0.00707 -0.00169 0.00013
Mg3 -0.04053 -0.00055 0.01959
Mg4 -0.02176 0.00052 -0.00001

O2 moved by -0.00001 0.01500 0.00000; energy -32249.290222
Li1 0.00058 0.00090 0.00236
Li2 0.00015 0.01205 0.00089
Li3 0.00042 0.00189 -0.00011
Li4 0.00060 -0.00028 -0.00148
Li5 0.00111 0.01265 0.00050
Li6 -0.00034 0.00153 -0.00024
Li7 0.00010 -0.00033 -0.00222
Li8 0.00001 -0.00085 -0.00349
Li9 0.00044 -0.00301 -0.00130
Li10 -0.00043 -0.00550 0.00012
Li11 0.00027 -0.00178 0.00036
Li12 0.00005 0.00074 0.00427
Li13 -0.00069 -0.00314 -0.00148
Li14 -0.00011 -0.00521 -0.00001
Li15 0.00045 -0.00190 0.00011
Li16 -0.00076 -0.02068 -0.00294
N1 0.00665 -0.00375 -0.01244
N2 0.00015 0.00213 -0.00080
N3 0.00048 0.00458 0.00317
N4 0.00043 0.00399 0.00066
N5 0.00186 -0.00025 0.00665
N6 -0.00050 -0.00323 0.00250
N7 0.00190 -0.00315 -0.00711
N8 -0.00030 -0.00381 0.00289
O1 -0.00114 -0.00248 0.00425
O2 -0.00061 -0.13866 0.01245
O3 -0.00034 -0.00190 0.00034
O4 0.01378 0.01021 -0.01467
O5 0.00030 -0.00061 0.00000
O6 0.00085 -0.00109 -0.00296
O7 -0.00107 0.00140 -0.00040
O8 0.00151 0.00555 0.01252
O9 0.00035 0.00004 -0.00162
O10 -0.00013 -0.01096 0.00083
O11 0.00028 -0.00188 0.00156
O12 -0.01105 0.01194 0.01144
O13 0.00103 0.00078 0.00143
O14 -0.00050 -0.00223 -0.00114
O15 -0.00178 -0.00244 -0.00094
O16 -0.00332 0.00109 -0.00404
O17 -0.00064 0.00151 -0.00167
O18 -0.00043 0.00604 -0.00037
O19 0.00099 0.00267 -0.00186
O20 0.00974 0.01072 0.00994
O21 -0.00008 0.00071 -0.00045
O22 -0.00149 0.00394 0.00269
O23 -0.00126 -0.00286 -0.00075
O24 0.00132 0.00142 -0.00657
O25 -0.00084 -0.00089 0.00291
O26 0.00055 0.01289 0.00041
O27 0.00056 0.00198 -0.00123
O28 -0.01303 0.01015 -0.01493
O29 -0.00010 0.00146 -0.00015
O30 -0.00051 0.00372 0.00306
O31 -0.00108 0.00110 -0.00042
O32 -0.00421 0.00220 0.00725
Mg1 0.00210 0.02464 -0.00044
Mg2 0.00031 -0.00516 0.00319
Mg3 -0.00257 0.02533 0.00030
Mg4 0.00001 0.04612 -0.01077

O2 moved by 0.00001 -0.01500 0.00000; energy -32249.290254
Li1 0.00042 0.00000 -0.00306
Li2 0.00046 -0.01291 -0.00087
Li3 0.00004 -0.00151 -0.00020
Li4 0.00011 0.00050 0.00410
Li5 -0.00069 -0.01370 0.00015
Li6 -0.00009 -0.00155 -0.00014
Li7 0.00023 0.00094 0.00214
Li8 0.00015 0.00248 0.00444
Li9 -0.00014 0.00303 -0.00126
Li10 0.00021 0.00570 0.00000
Li11 0.00038 0.00127 0.00020
Li12 -0.00019 0.00112 -0.00349
Li13 0.00002 0.00304 -0.00189
Li14 -0.00082 0.00567 -0.00001
Li15 0.00020 0.00135 0.00018
Li16 0.00020 0.01992 0.00257
N1 -0.00477 0.00276 0.00659
N2 -0.00098 -0.00115 -0.00156
N3 -0.00414 -0.00073 -0.01029
N4 -0.00116 -0.00038 -0.00082
N5 -0.00323 0.00134 -0.01123
N6 -0.00236 0.00060 0.00355
N7 0.00052 0.00059 0.00481
N8 -0.00192 0.00013 0.00402
O1 0.00124 0.00143 -0.00235
O2 0.00055 0.13222 -0.01237
O3 -0.00042 -0.00066 0.00036
O4 -0.01310 -0.01090 0.01486
O5 0.00068 0.00192 0.00116
O6 -0.00102 0.00039 0.00333
O7 0.00109 -0.00175 -0.00011
O8 -0.00298 -0.00454 -0.00942
O9 0.00097 -0.00231 0.00462
O10 0.00000 0.01056 -0.00031
O11 -0.00003 -0.00081 0.00125
O12 0.00958 -0.00996 -0.01122
O13 0.00123 0.00257 0.00106
O14 0.00036 0.00104 0.00139
O15 0.00008 0.00145 -0.00086
O16 0.00484 0.00072 0.00619
O17 0.00253 -0.00319 0.00474
O18 -0.00044 -0.00697 0.00039
O19 0.00069 0.00108 -0.00149
O20 -0.00976 -0.00875 -0.01035
O21 0.00030 -0.00159 -0.00170
O22 0.00207 -0.00287 -0.00041
O23 0.00033 0.00055 -0.00084
O24 -0.00103 -0.00071 0.00708
O25 -0.00018 0.00100 -0.00201
O26 0.00066 -0.01329 0.00061
O27 0.00017 0.00048 -0.00088
O28 0.01328 -0.01065 0.01446
O29 0.00038 -0.00122 -0.00126
O30 0.00036 -0.00185 -0.00059
O31 0.00090 -0.00175 -0.00017
O32 0.00406 -0.00238 -0.00674
Mg1 -0.00161 -0.02654 -0.00161
Mg2 -0.00054 0.00185 -0.00261
Mg3 0.00161 -0.02566 -0.00151
Mg4 0.00077 -0.03735 0.00936

O2 moved by -0.00212 -0.00145 0.01478; energy -32249.289996
Li1 0.00097 0.00030 -0.00315
Li2 -0.00031 -0.00082 0.01298
Li3 0.00054 0.00073 -0.00482
Li4 0.00073 0.00007 -0.00017
Li5 -0.00812 -0.00185 0.01939
Li6 -0.00052 0.00104 -0.00402
Li7 0.00092 -0.00015 0.00583
Li8 -0.00031 -0.00140 -0.00151
Li9 0.00073 0.00041 0.00186
Li10 -0.00093 0.00132 0.00217
Li11 0.00078 0.00040 -0.00353
Li12 -0.00060 0.00330 -0.00341
Li13 -0.00072 -0.00004 0.00138
Li14 0.00019 0.00137 0.00188
Li15 -0.00015 0.00045 -0.00362
Li16 -0.00148 -0.00181 0.00941
N1 0.00567 -0.00420 -0.01248
N2 -0.00426 -0.00253 -0.01222
N3 -0.00250 0.00423 -0.00925
N4 -0.00222 0.00198 -0.00769
N5 0.00097 0.01440 -0.00813
N6 0.00064 -0.00027 -0.00316
N7 0.00199 -0.00238 -0.00932
N8 0.00073 -0.00032 -0.00244
O1 -0.00004 -0.00181 0.00443
O2 0.03578 0.02558 -0.16182
O3 0.00022 -0.00342 0.00485
O4 -0.01313 -0.01785 0.00609
O5 0.00143 0.00161 0.00484
O6 -0.00567 -0.00864 0.00809
O7 -0.00027 0.00001 0.00163
O8 0.00216 0.00636 0.00935
O9 0.00023 -0.00238 0.00498
O10 -0.00659 0.00067 -0.01295
O11 0.00092 -0.00379 0.00804
O12 -0.00775 0.01068 0.00053
O13 0.00376 0.00506 0.00969
O14 0.00013 -0.00247 0.00177
O15 -0.00040 0.00027 0.00112
O16 0.00438 -0.00101 0.00342
O17 0.00208 -0.00687 0.00700
O18 -0.00079 -0.00143 -0.00696
O19 0.00025 -0.00028 0.00228
O20 0.00519 0.00736 -0.00185
O21 -0.00094 -0.00024 0.00204
O22 -0.00222 0.00378 0.00277
O23 0.00041 0.00086 0.00184
O24 -0.00240 -0.00344 0.00219
O25 -0.00068 -0.00072 0.00393
O26 0.00112 -0.00177 -0.00636
O27 -0.00011 -0.00081 0.00295
O28 0.01142 -0.01356 0.00207
O29 -0.00129 0.00023 0.00282
O30 -0.00097 0.00383 0.00399
O31 -0.00023 -0.00054 0.00160
O32 -0.00536 0.00337 0.00746
Mg1 0.01319 -0.00325 0.03507
Mg2 0.00106 -0.00014 0.00888
Mg3 -0.02485 -0.00249 0.04156
Mg4 -0.00273 -0.00690 0.02665

O2 moved by 0.00212 0.00145 -0.01478; energy -32249.290005
Li1 0.00001 0.00060 0.00246
Li2 0.00155 -0.00010 -0.01258
Li3 -0.00009 -0.00037 0.00450
Li4 -0.00001 0.00016 0.00279
Li5 0.00691 0.00062 -0.01759
Li6 0.00010 -0.00107 0.00364
Li7 -0.00059 0.00077 -0.00592
Li8 0.00047 0.00308 0.00245
Li9 -0.00045 -0.00037 -0.00439
Li10 0.00073 -0.00113 -0.00207
Li11 -0.00011 -0.00090 0.00409
Li12 0.00046 -0.00150 0.00422
Li13 0.00007 -0.00006 -0.00473
Li14 -0.00115 -0.00091 -0.00192
Li15 0.00078 -0.00099 0.00391
Li16 0.00092 0.00110 -0.00980
N1 -0.00384 0.00319 0.00670
N2 0.00348 0.00361 0.00994
N3 -0.00115 -0.00030 0.00216
N4 0.00149 0.00165 0.00754
N5 -0.00226 -0.01306 0.00362
N6 -0.00348 -0.00235 0.00920
N7 0.00043 -0.00016 0.00702
N8 -0.00293 -0.00337 0.00933
O1 0.00018 0.00081 -0.00258
O2 -0.03661 -0.02520 0.16205
O3 -0.00098 0.00085 -0.00414
O4 0.01387 0.01739 -0.00571
O5 -0.00044 -0.00031 -0.00369
O6 0.00537 0.00777 -0.00754
O7 0.00028 -0.00034 -0.00214
O8 -0.00365 -0.00535 -0.00639
O9 0.00108 0.00011 -0.00200
O10 0.00646 -0.00109 0.01347
O11 -0.00069 0.00109 -0.00529
O12 0.00621 -0.00874 -0.00010
O13 -0.00154 -0.00179 -0.00736
O14 -0.00028 0.00124 -0.00153
O15 -0.00130 -0.00126 -0.00292
O16 -0.00289 0.00279 -0.00133
O17 -0.00019 0.00511 -0.00390
O18 -0.00008 0.00050 0.00698
O19 0.00143 0.00402 -0.00563
O20 -0.00512 -0.00538 0.00164
O21 0.00116 -0.00065 -0.00418
O22 0.00281 -0.00272 -0.00050
O23 -0.00136 -0.00321 -0.00345
O24 0.00267 0.00409 -0.00179
O25 -0.00034 0.00084 -0.00305
O26 0.00009 0.00130 0.00739
O27 0.00083 0.00326 -0.00506
O28 -0.01115 0.01314 -0.00227
O29 0.00157 0.00001 -0.00423
O30 0.00082 -0.00195 -0.00151
O31 0.00005 -0.00009 -0.00219
O32 0.00520 -0.00353 -0.00697
Mg1 -0.01442 0.00112 -0.03821
Mg2 -0.00128 -0.00316 -0.00830
Mg3 0.02741 0.00178 -0.04529
Mg4 0.00353 0.00951 -0.02686

O3 moved by 0.01500 0.00000 -0.00001; energy -32249.290445
Li1 0.00091 -0.00076 -0.00026
Li2 0.00068 -0.00074 -0.00016
Li3 0.00815 -0.00264 0.00000
Li4 -0.00102 0.00086 0.00340
Li5 -0.00021 -0.00032 -0.00024
Li6 0.00895 0.00301 -0.00152
Li7 -0.00009 0.00017 -0.00030
Li8 0.00080 0.00117 0.00098
Li9 0.00003 -0.00021 -0.00159
Li10 -0.00001 0.00022 0.00023
Li11 -0.00068 -0.00021 0.00010
Li12 -0.00035 0.00080 0.00137
Li13 -0.00023 0.00025 -0.00185
Li14 -0.00062 0.00007 0.00009
Li15 0.00159 -0.00074 -0.00054
Li16 0.00047 -0.00027 -0.00038
N1 0.00086 -0.00024 -0.00371
N2 -0.00223 0.00032 0.00021
N3 -0.00002 0.00263 -0.00042
N4 0.14115 0.00146 0.02898
N5 -0.00242 -0.00043 -0.00631
N6 0.00226 -0.00594 0.00373
N7 0.00173 -0.00119 -0.00178
N8 -0.00168 0.00152 0.00365
O1 -0.00049 -0.00119 0.00173
O2 -0.00045 0.00003 0.00001
O3 -0.10733 -0.01179 -0.05588
O4 -0.00082 0.00095 0.00062
O5 -0.03098 -0.01063 0.04483
O6 0.00134 -0.00001 0.00387
O7 0.00122 0.00800 0.00175
O8 -0.00090 0.00061 0.00219
O9 0.00226 -0.00349 -0.00179
O10 0.00050 -0.00028 0.00107
O11 0.01366 -0.00142 0.00010
O12 -0.00144 -0.00064 0.00160
O13 0.00099 0.00185 0.00134
O14 0.00101 -0.00135 -0.00214
O15 -0.04272 0.02211 -0.01966
O16 -0.00086 0.00057 -0.00026
O17 0.00258 0.00044 0.00432
O18 0.00011 -0.00059 0.00029
O19 0.00099 0.00046 -0.00122
O20 0.00014 0.00107 -0.00111
O21 0.00113 -0.00224 -0.00312
O22 0.00022 0.00035 0.00137
O23 -0.00150 -0.00092 -0.00102
O24 0.00132 0.00099 0.00229
O25 0.00031 -0.00007 0.00091
O26 0.00005 -0.00019 0.00092
O27 -0.00047 0.00386 -0.00237
O28 0.00056 -0.00014 -0.00026
O29 -0.00149 0.00195 0.00028
O30 -0.00007 0.00097 0.00140
O31 0.00267 -0.00664 -0.00096
O32 -0.00018 -0.00010 0.00057
Mg1 -0.00090 -0.00062 -0.00100
Mg2 -0.00146 -0.00135 0.00001
Mg3 0.00210 -0.00047 -0.00369
Mg4 0.00092 0.00120 -0.00064

O3 moved by -0.01500 0.00000 0.00001; energy -32249.290451
Li1 0.00009 0.00171 -0.00042
Li2 -0.00007 -0.00013 0.00014
Li3 -0.00819 0.00354 -0.00065
Li4 0.00179 -0.00072 -0.00069
Li5 0.00058 -0.00077 0.00089
Li6 -0.00887 -0.00262 0.00078
Li7 0.00043 0.00042 0.00022
Li8 -0.00066 0.00048 -0.00007
Li9 0.00025 0.00024 -0.00094
Li10 -0.00020 -0.00004 -0.00012
Li11 0.00134 -0.00027 0.00046
Li12 0.00021 0.00103 -0.00061
Li13 -0.00043 -0.00035 -0.00149
Li14 -0.00033 0.00037 -0.00013
Li15 -0.00095 0.00017 0.00077
Li16 -0.00104 -0.00032 0.00006
N1 0.00097 -0.00078 -0.00205
N2 0.00138 0.00101 -0.00290
N3 -0.00358 0.00133 -0.00658
N4 -0.14252 0.00588 -0.03361
N5 0.00113 0.00162 0.00186
N6 -0.00505 0.00325 0.00229
N7 0.00070 -0.00138 -0.00048
N8 -0.00050 -0.00529 0.00325
O1 0.00064 0.00024 0.00008
O2 0.00042 -0.00006 -0.00109
O3 0.10766 0.00344 0.06280
O4 0.00140 -0.00166 -0.00030
O5 0.03112 0.01220 -0.04387
O6 -0.00154 -0.00076 -0.00353
O7 -0.00122 -0.00820 -0.00221
O8 -0.00063 0.00039 0.00077
O9 -0.00094 0.00116 0.00467
O10 -0.00063 -0.00020 -0.00061
O11 -0.01340 -0.00143 0.00291
O12 -0.00010 0.00267 -0.00133
O13 0.00125 0.00146 0.00123
O14 -0.00113 0.00009 0.00231
O15 0.04142 -0.02259 0.01720
O16 0.00229 0.00121 0.00231
O17 -0.00073 -0.00216 -0.00133
O18 -0.00100 -0.00033 -0.00030
O19 0.00070 0.00333 -0.00215
O20 -0.00009 0.00093 0.00077
O21 -0.00093 0.00139 0.00102
O22 0.00037 0.00072 0.00090
O23 0.00056 -0.00151 -0.00056
O24 -0.00102 -0.00030 -0.00189
O25 -0.00133 0.00023 -0.00006
O26 0.00117 -0.00025 0.00008
O27 0.00116 -0.00138 0.00027
O28 -0.00021 -0.00037 -0.00006
O29 0.00172 -0.00166 -0.00166
O30 -0.00008 0.00089 0.00105
O31 -0.00292 0.00617 0.00040
O32 0.00009 -0.00009 -0.00011
Mg1 0.00126 -0.00131 -0.00112
Mg2 0.00126 -0.00190 0.00063
Mg3 -0.00291 0.00012 0.00240
Mg4 -0.00013 0.00119 0.00037

O3 moved by -0.00001 0.01500 0.00000; energy -32249.288102
Li1 0.00062 0.00292 -0.00272
Li2 0.00016 -0.00016 0.00172
Li3 -0.00100 -0.00096 0.00040
Li4 0.00469 -0.00384 0.00834
Li5 0.00033 -0.00050 0.00175
Li6 0.00093 -0.00021 0.00005
Li7 0.00052 0.00044 0.00103
Li8 -0.00217 -0.00022 0.00063
Li9 0.00016 -0.00005 -0.00020
Li10 -0.00009 -0.00039 0.00004
Li11 0.00032 -0.00064 -0.00060
Li12 -0.00008 0.00123 -0.00150
Li13 -0.00031 -0.00028 -0.00035
Li14 -0.00052 -0.00014 -0.00019
Li15 0.00011 -0.00488 -0.00671
Li16 -0.00092 -0.00037 0.00115
N1 -0.00011 -0.00393 0.00290
N2 -0.00115 0.01255 -0.01313
N3 -0.00025 0.01004 -0.00258
N4 0.00157 0.31071 -0.17479
N5 0.00169 0.00838 -0.00223
N6 0.00666 -0.01713 0.00134
N7 0.00069 -0.00308 0.00213
N8 -0.00028 -0.01250 0.00413
O1 0.00087 0.00660 -0.00683
O2 0.00031 -0.00063 -0.00271
O3 -0.00783 -0.41595 0.29444
O4 0.00194 -0.00245 -0.00149
O5 -0.00661 -0.04325 -0.01929
O6 -0.00304 -0.00454 -0.00298
O7 0.00333 0.01672 0.00487
O8 -0.00012 0.00067 -0.00159
O9 -0.00188 -0.00092 0.00492
O10 -0.00053 -0.00080 -0.00239
O11 0.00010 -0.00761 0.00871
O12 0.00060 0.00262 -0.00585
O13 0.00130 0.00073 0.00534
O14 0.00046 -0.00512 -0.00287
O15 0.01085 0.12630 -0.09864
O16 0.00006 -0.00040 -0.00034
O17 0.00214 -0.00240 0.00399
O18 -0.00081 0.00016 -0.00192
O19 0.00214 0.00647 -0.00314
O20 -0.00115 0.00185 -0.00192
O21 -0.00093 0.00345 0.00246
O22 -0.00004 0.00296 0.00009
O23 -0.00022 -0.00622 0.00073
O24 -0.00068 -0.00161 -0.00096
O25 -0.00036 0.00215 -0.00210
O26 0.00110 0.00011 -0.00161
O27 -0.00200 0.00740 -0.00315
O28 -0.00051 -0.00125 -0.00059
O29 -0.00414 0.00557 0.00342
O30 -0.00008 0.00164 0.00073
O31 -0.00604 0.01138 0.00091
O32 0.00028 -0.00014 -0.00140
Mg1 0.00185 -0.00032 0.00126
Mg2 0.00099 -0.00199 0.00334
Mg3 -0.00269 0.00096 0.00386
Mg4 -0.00024 0.00095 0.00209

O3 moved by 0.00001 -0.01500 0.00000; energy -32249.288051
Li1 0.00038 -0.00195 0.00200
Li2 0.00045 -0.00070 -0.00176
Li3 0.00107 0.00148 -0.00096
Li4 -0.00403 0.00399 -0.00582
Li5 0.00004 -0.00058 -0.00113
Li6 -0.00101 0.00025 -0.00067
Li7 -0.00018 0.00015 -0.00111
Li8 0.00237 0.00186 0.00026
Li9 0.00012 0.00007 -0.00235
Li10 -0.00011 0.00060 0.00004
Li11 0.00033 0.00010 0.00120
Li12 -0.00007 0.00064 0.00226
Li13 -0.00034 0.00017 -0.00301
Li14 -0.00044 0.00060 0.00013
Li15 0.00055 0.00429 0.00711
Li16 0.00036 -0.00021 -0.00151
N1 0.00194 0.00293 -0.00867
N2 0.00035 -0.01167 0.01088
N3 -0.00339 -0.00604 -0.00463
N4 -0.00118 -0.32102 0.19627
N5 -0.00305 -0.00719 -0.00238
N6 -0.00942 0.01445 0.00475
N7 0.00175 0.00051 -0.00439
N8 -0.00197 0.00887 0.00277
O1 -0.00074 -0.00745 0.00854
O2 -0.00035 0.00061 0.00166
O3 0.00701 0.43119 -0.31849
O4 -0.00137 0.00173 0.00183
O5 0.00733 0.04558 0.01906
O6 0.00288 0.00374 0.00342
O7 -0.00312 -0.01682 -0.00529
O8 -0.00140 0.00031 0.00457
O9 0.00322 -0.00140 -0.00192
O10 0.00040 0.00033 0.00289
O11 0.00018 0.00493 -0.00597
O12 -0.00218 -0.00058 0.00628
O13 0.00092 0.00261 -0.00289
O14 -0.00060 0.00385 0.00311
O15 -0.01342 -0.13291 0.10186
O16 0.00141 0.00218 0.00245
O17 -0.00026 0.00073 -0.00090
O18 -0.00007 -0.00109 0.00195
O19 -0.00047 -0.00273 -0.00022
O20 0.00123 0.00017 0.00163
O21 0.00114 -0.00431 -0.00457
O22 0.00063 -0.00190 0.00218
O23 -0.00074 0.00397 -0.00233
O24 0.00100 0.00231 0.00141
O25 -0.00066 -0.00201 0.00294
O26 0.00012 -0.00055 0.00264
O27 0.00271 -0.00492 0.00095
O28 0.00087 0.00072 0.00028
O29 0.00439 -0.00534 -0.00477
O30 -0.00007 0.00024 0.00172
O31 0.00570 -0.01186 -0.00147
O32 -0.00038 -0.00005 0.00186
Mg1 -0.00149 -0.00163 -0.00338
Mg2 -0.00122 -0.00125 -0.00278
Mg3 0.00189 -0.00136 -0.00516
Mg4 0.00103 0.00145 -0.00236

O3 moved by -0.00212 -0.00145 0.01478; energy -32249.286622
Li1 -0.00029 -0.00682 -0.00054
Li2 0.00061 -0.00003 -0.00365
Li3 -0.00292 0.00280 -0.00155
Li4 -0.00100 0.00781 -0.00353
Li5 -0.00017 -0.00005 -0.00285
Li6 0.00308 0.00417 -0.00089
Li7 -0.00012 -0.00036 -0.00245
Li8 0.00119 0.00168 0.00138
Li9 0.00009 -0.00046 -0.00343
Li10 -0.00019 0.00019 -0.00057
Li11 0.00054 -0.00173 0.00272
Li12 0.00017 0.00050 0.00240
Li13 -0.00046 -0.00059 -0.00423
Li14 -0.00032 0.00064 -0.00058
Li15 0.00033 -0.00062 0.00727
Li16 -0.00016 -0.00022 -0.00300
N1 0.00286 0.00273 -0.01045
N2 0.00072 -0.01193 0.02051
N3 -0.00724 -0.00334 -0.01519
N4 0.01150 -0.23768 0.44604
N5 -0.00520 -0.00700 -0.00828
N6 -0.00589 0.00728 0.00647
N7 0.00209 0.00025 -0.00545
N8 -0.00360 0.00459 0.00571
O1 -0.00096 -0.00888 0.01025
O2 -0.00006 0.00004 0.00411
O3 -0.04719 0.36147 -0.60712
O4 -0.00287 0.00344 0.00439
O5 0.04394 -0.03379 0.14983
O6 0.00552 0.00335 0.00662
O7 0.00125 -0.00539 -0.00330
O8 -0.00171 0.00048 0.00621
O9 -0.00193 0.00195 0.00825
O10 0.00009 -0.00046 0.00723
O11 -0.00316 0.00662 -0.01064
O12 -0.00328 -0.00245 0.00602
O13 0.00092 0.00120 -0.00714
O14 -0.00185 0.00454 0.00663
O15 -0.00632 -0.08697 0.00372
O16 0.00429 0.00260 0.00664
O17 0.00352 0.00173 0.00283
O18 -0.00051 -0.00056 0.00417
O19 0.00038 0.00019 -0.00260
O20 0.00297 -0.00290 0.00448
O21 0.00152 -0.00277 -0.00456
O22 0.00061 -0.00205 0.00274
O23 -0.00036 0.00349 -0.00397
O24 0.00144 0.00293 0.00439
O25 -0.00114 -0.00265 0.00327
O26 0.00039 0.00013 0.00497
O27 0.00196 -0.00168 -0.00252
O28 0.00258 0.00255 0.00279
O29 0.00331 -0.00350 -0.00438
O30 -0.00013 0.00079 0.00186
O31 0.00138 -0.00412 -0.00176
O32 -0.00054 0.00018 0.00279
Mg1 -0.00696 -0.00179 -0.01046
Mg2 -0.00014 -0.00033 -0.00598
Mg3 0.00667 -0.00048 -0.01083
Mg4 0.00082 0.00134 -0.00477

O3 moved by 0.00212 0.00145 -0.01478; energy -32249.286849
Li1 0.00130 0.00757 -0.00007
Li2 0.00001 -0.00085 0.00358
Li3 0.00313 -0.00223 0.00115
Li4 0.00173 -0.00745 0.00614
Li5 0.00052 -0.00104 0.00345
Li6 -0.00290 -0.00374 0.00021
Li7 0.00046 0.00093 0.00234
Li8 -0.00102 -0.00001 -0.00042
Li9 0.00019 0.00048 0.00087
Li10 -0.00001 0.00001 0.00068
Li11 0.00012 0.00123 -0.00216
Li12 -0.00032 0.00134 -0.00155
Li13 -0.00019 0.00049 0.00086
Li14 -0.00063 -0.00019 0.00054
Li15 0.00032 0.00010 -0.00692
Li16 -0.00040 -0.00036 0.00264
N1 -0.00100 -0.00366 0.00447
N2 -0.00155 0.01271 -0.02252
N3 0.00366 0.00716 0.00801
N4 -0.00749 0.20726 -0.40420
N5 0.00385 0.00815 0.00372
N6 0.00290 -0.00967 -0.00041
N7 0.00037 -0.00281 0.00311
N8 0.00137 -0.00814 0.00120
O1 0.00107 0.00795 -0.00838
O2 0.00003 -0.00005 -0.00512
O3 0.03866 -0.32697 0.56093
O4 0.00336 -0.00403 -0.00401
O5 -0.04061 0.03298 -0.14192
O6 -0.00577 -0.00407 -0.00630
O7 -0.00128 0.00476 0.00270
O8 0.00017 0.00051 -0.00318
O9 0.00331 -0.00425 -0.00532
O10 -0.00022 -0.00002 -0.00662
O11 0.00337 -0.00920 0.01330
O12 0.00165 0.00437 -0.00563
O13 0.00137 0.00212 0.00946
O14 0.00175 -0.00575 -0.00646
O15 0.00482 0.08468 -0.00640
O16 -0.00284 -0.00080 -0.00453
O17 -0.00166 -0.00341 0.00025
O18 -0.00037 -0.00038 -0.00413
O19 0.00129 0.00350 -0.00073
O20 -0.00283 0.00477 -0.00473
O21 -0.00129 0.00183 0.00235
O22 -0.00002 0.00309 -0.00045
O23 -0.00055 -0.00573 0.00233
O24 -0.00110 -0.00222 -0.00394
O25 0.00011 0.00276 -0.00237
O26 0.00083 -0.00057 -0.00391
O27 -0.00119 0.00404 0.00045
O28 -0.00215 -0.00296 -0.00307
O29 -0.00298 0.00368 0.00289
O30 -0.00003 0.00108 0.00061
O31 -0.00150 0.00334 0.00114
O32 0.00043 -0.00036 -0.00229
Mg1 0.00706 -0.00016 0.00806
Mg2 -0.00008 -0.00287 0.00652
Mg3 -0.00724 0.00010 0.00930
Mg4 -0.00002 0.00106 0.00444

O4 moved by 0.01500 0.00000 -0.00001; energy -32249.289895
Li1 0.01956 0.00087 -0.00521
Li2 0.00343 -0.00045 0.00001
Li3 0.00090 -0.00017 -0.00004
Li4 0.00019 0.00023 0.00089
Li5 -0.00282 -0.00063 0.00050
Li6 -0.00087 -0.00009 0.00027
Li7 0.01375 0.00137 0.00158
Li8 0.00018 0.00085 0.00047
Li9 -0.00225 0.00002 -0.00121
Li10 0.01192 0.00047 -0.00025
Li11 -0.00028 -0.00044 0.00014
Li12 0.01654 0.00079 0.00281
Li13 0.00225 0.00001 -0.00163
Li14 -0.00498 0.00017 -0.00037
Li15 0.00092 0.00009 0.00079
Li16 -0.00017 -0.00044 -0.00100
N1 0.00016 -0.00099 -0.00195
N2 -0.00133 -0.00047 -0.00568
N3 -0.00226 0.00224 -0.00340
N4 0.00478 0.00366 0.00644
N5 -0.00004 -0.00020 -0.00174
N6 -0.00308 -0.00087 0.00717
N7 0.00149 -0.00082 -0.00098
N8 0.00088 -0.00188 -0.00094
O1 0.00022 0.00010 0.00038
O2 0.00698 0.01340 -0.01185
O3 -0.00150 0.00038 -0.00282
O4 -0.18119 -0.00136 0.02821
O5 0.00154 -0.00351 -0.00684
O6 -0.00009 -0.00025 -0.00012
O7 0.00144 -0.00032 -0.00154
O8 -0.00145 0.00047 0.00084
O9 0.00111 -0.00150 0.00141
O10 0.00445 -0.01015 0.00703
O11 0.00056 -0.00198 0.00345
O12 -0.00343 0.00095 0.00053
O13 0.00341 0.00391 0.00648
O14 -0.00002 -0.00054 0.00011
O15 -0.00312 -0.00374 -0.00222
O16 -0.00023 0.00096 0.00117
O17 0.00041 -0.00017 0.00112
O18 0.00242 0.00748 0.00581
O19 0.00012 0.00083 0.00017
O20 0.00265 0.00103 -0.00010
O21 0.00030 -0.00190 0.00276
O22 0.00014 0.00059 0.00093
O23 0.00045 0.00110 0.00071
O24 0.00123 0.00031 0.00005
O25 -0.00057 -0.00014 0.00033
O26 0.00476 -0.00943 -0.00658
O27 0.00070 0.00208 -0.00335
O28 0.04740 0.00017 -0.00002
O29 0.00236 0.00102 -0.00374
O30 0.00016 0.00066 0.00115
O31 -0.00139 -0.00006 0.00128
O32 0.00085 -0.00017 0.00005
Mg1 -0.01069 -0.00121 -0.00182
Mg2 -0.00001 -0.00121 0.00115
Mg3 0.02038 -0.00068 -0.00120
Mg4 0.04083 -0.00035 -0.01960

O4 moved by -0.01500 0.00000 0.00001; energy -32249.289879
Li1 -0.01677 0.00021 0.00315
Li2 -0.00281 -0.00044 -0.00003
Li3 -0.00045 0.00053 -0.00026
Li4 0.00053 0.00000 0.00173
Li5 0.00318 -0.00045 0.00012
Li6 0.00044 0.00006 -0.00063
Li7 -0.01196 -0.00051 -0.00055
Li8 -0.00003 0.00080 0.00046
Li9 0.00253 0.00000 -0.00134
Li10 -0.01214 -0.00015 0.00035
Li11 0.00093 -0.00006 0.00043
Li12 -0.01818 0.00120 -0.00329
Li13 -0.00290 -0.00009 -0.00171
Li14 0.00403 0.00021 0.00030
Li15 -0.00028 -0.00063 -0.00048
Li16 -0.00039 -0.00015 0.00065
N1 0.00165 0.00001 -0.00383
N2 0.00053 0.00147 0.00335
N3 -0.00140 0.00167 -0.00370
N4 -0.00550 -0.00005 -0.00660
N5 -0.00128 0.00137 -0.00278
N6 0.00023 -0.00181 -0.00109
N7 0.00097 -0.00175 -0.00134
N8 -0.00312 -0.00175 0.00787
O1 -0.00009 -0.00110 0.00147
O2 -0.00690 -0.01350 0.01093
O3 0.00073 -0.00293 0.00350
O4 0.18323 -0.00073 -0.02943
O5 -0.00057 0.00482 0.00797
O6 -0.00010 -0.00050 0.00051
O7 -0.00143 0.00000 0.00100
O8 -0.00007 0.00050 0.00213
O9 0.00021 -0.00077 0.00157
O10 -0.00465 0.00963 -0.00644
O11 -0.00033 -0.00071 -0.00067
O12 0.00185 0.00107 -0.00017
O13 -0.00114 -0.00060 -0.00405
O14 -0.00013 -0.00067 0.00014
O15 0.00140 0.00273 0.00041
O16 0.00171 0.00084 0.00094
O17 0.00146 -0.00152 0.00194
O18 -0.00338 -0.00840 -0.00575
O19 0.00156 0.00290 -0.00354
O20 -0.00256 0.00094 -0.00018
O21 -0.00005 0.00102 -0.00493
O22 0.00046 0.00044 0.00135
O23 -0.00140 -0.00343 -0.00231
O24 -0.00091 0.00040 0.00037
O25 -0.00046 0.00027 0.00055
O26 -0.00345 0.00903 0.00767
O27 0.00003 0.00040 0.00122
O28 -0.04712 -0.00067 -0.00028
O29 -0.00209 -0.00076 0.00230
O30 -0.00031 0.00121 0.00132
O31 0.00124 -0.00061 -0.00184
O32 -0.00095 0.00000 0.00044
Mg1 0.01096 -0.00058 -0.00042
Mg2 -0.00020 -0.00202 -0.00058
Mg3 -0.02111 0.00062 -0.00025
Mg4 -0.04325 0.00311 0.02235

O4 moved by -0.00001 0.01500 0.00000; energy -32249.290134
Li1 0.00058 0.01376 -0.00036
Li2 0.00063 -0.00073 0.00442
Li3 0.00003 0.00198 -0.00023
Li4 0.00048 -0.00305 0.00149
Li5 -0.00031 0.00014 0.00336
Li6 -0.00010 0.00159 -0.00039
Li7 -0.00042 0.01520 -0.00047
Li8 0.00003 -0.00244 0.00044
Li9 0.00018 0.00010 -0.00362
Li10 -0.00027 -0.01031 -0.00057
Li11 0.00043 -0.00179 0.00027
Li12 -0.00038 0.01520 0.00015
Li13 -0.00060 -0.00154 -0.00576
Li14 -0.00049 -0.00083 0.00116
Li15 0.00015 -0.00194 0.00001
Li16 -0.00045 -0.00589 0.00016
N1 0.00025 0.00121 -0.00227
N2 -0.00058 -0.00169 -0.00806
N3 -0.00277 0.00022 -0.00417
N4 -0.00626 -0.00175 -0.01027
N5 -0.00170 -0.00133 -0.00282
N6 -0.00394 0.00194 0.00970
N7 0.00057 0.00048 -0.00038
N8 -0.00450 -0.00202 0.01316
O1 -0.00008 -0.00121 0.00116
O2 0.01438 0.01056 -0.01520
O3 0.00091 -0.00335 0.00410
O4 -0.00001 -0.14796 0.00954
O5 -0.00187 0.00597 0.01196
O6 0.00108 0.00153 0.00004
O7 0.00060 -0.00216 -0.00152
O8 -0.00061 -0.00057 0.00115
O9 0.00056 -0.00070 0.00163
O10 -0.00833 0.01009 -0.00837
O11 0.00027 -0.00234 0.00420
O12 -0.00090 0.01428 0.00012
O13 0.00542 0.00423 0.00887
O14 0.00089 0.00102 0.00004
O15 0.00098 0.00313 0.00076
O16 0.00097 0.00192 0.00141
O17 0.00087 -0.00029 0.00159
O18 0.00735 0.01136 0.00921
O19 0.00278 0.00449 -0.00516
O20 -0.00002 0.00741 0.00007
O21 -0.00139 0.00075 -0.00903
O22 0.00118 -0.00094 0.00110
O23 -0.00024 0.00185 0.00126
O24 0.00038 0.00160 0.00061
O25 -0.00059 -0.00057 0.00048
O26 -0.01028 0.01061 0.01197
O27 0.00076 0.00234 -0.00419
O28 -0.00019 -0.01302 0.00026
O29 0.00465 0.00016 -0.00604
O30 0.00059 -0.00047 0.00111
O31 -0.00075 -0.00170 -0.00322
O32 0.00019 -0.00134 -0.00057
Mg1 -0.00028 -0.00172 -0.00424
Mg2 0.00017 -0.01165 0.00077
Mg3 0.00098 0.05214 -0.01165
Mg4 -0.00092 0.02813 0.00081

O4 moved by 0.00001 -0.01500 0.00000; energy -32249.290113
Li1 0.00035 -0.01288 -0.00033
Li2 -0.00002 -0.00016 -0.00447
Li3 0.00042 -0.00162 -0.00008
Li4 0.00021 0.00328 0.00115
Li5 0.00067 -0.00124 -0.00273
Li6 -0.00033 -0.00163 0.00002
Li7 0.00078 -0.01461 0.00042
Li8 0.00015 0.00409 0.00051
Li9 0.00010 -0.00006 0.00108
Li10 0.00004 0.01177 0.00091
Li11 0.00023 0.00129 0.00030
Li12 0.00031 -0.01337 0.00063
Li13 -0.00005 0.00146 0.00239
Li14 -0.00046 0.00132 -0.00121
Li15 0.00049 0.00140 0.00030
Li16 -0.00009 0.00530 -0.00053
N1 0.00156 -0.00218 -0.00350
N2 -0.00027 0.00270 0.00572
N3 -0.00090 0.00369 -0.00294
N4 0.00559 0.00537 0.01016
N5 0.00037 0.00249 -0.00171
N6 0.00109 -0.00451 -0.00362
N7 0.00187 -0.00302 -0.00191
N8 0.00223 -0.00156 -0.00619
O1 0.00021 0.00021 0.00069
O2 -0.01454 -0.01056 0.01433
O3 -0.00170 0.00083 -0.00345
O4 0.00035 0.15348 -0.01086
O5 0.00291 -0.00469 -0.01089
O6 -0.00127 -0.00226 0.00035
O7 -0.00058 0.00179 0.00101
O8 -0.00091 0.00153 0.00181
O9 0.00076 -0.00158 0.00135
O10 0.00829 -0.01055 0.00899
O11 -0.00002 -0.00035 -0.00142
O12 -0.00069 -0.01232 0.00025
O13 -0.00321 -0.00092 -0.00646
O14 -0.00104 -0.00223 0.00021
O15 -0.00269 -0.00415 -0.00257
O16 0.00051 -0.00013 0.00070
O17 0.00101 -0.00141 0.00148
O18 -0.00814 -0.01228 -0.00907
O19 -0.00107 -0.00074 0.00178
O20 0.00011 -0.00543 -0.00036
O21 0.00158 -0.00164 0.00679
O22 -0.00058 0.00197 0.00117
O23 -0.00068 -0.00418 -0.00286
O24 -0.00006 -0.00090 -0.00019
O25 -0.00043 0.00070 0.00040
O26 0.01138 -0.01105 -0.01081
O27 -0.00004 0.00011 0.00206
O28 0.00060 0.01254 -0.00057
O29 -0.00433 0.00006 0.00458
O30 -0.00074 0.00233 0.00134
O31 0.00059 0.00098 0.00266
O32 -0.00029 0.00115 0.00103
Mg1 0.00057 -0.00031 0.00204
Mg2 -0.00042 0.00840 -0.00023
Mg3 -0.00169 -0.05986 0.01159
Mg4 0.00194 -0.02576 -0.00124

O4 moved by -0.00212 -0.00145 0.01478; energy -32249.290103
Li1 -0.00741 -0.00097 0.01699
Li2 -0.00048 0.00253 -0.00430
Li3 0.00014 0.00063 -0.00466
Li4 0.00076 0.00037 0.00441
Li5 0.00112 -0.00080 -0.00230
Li6 -0.00013 0.00084 -0.00399
Li7 0.00022 -0.00011 0.01512
Li8 -0.00048 0.00160 0.00365
Li9 0.00068 0.00005 -0.00276
Li10 -0.00192 -0.00222 0.01347
Li11 0.00002 0.00079 -0.00320
Li12 0.00221 -0.00070 0.01783
Li13 -0.00085 -0.00292 -0.00427
Li14 0.00034 0.00110 0.00455
Li15 0.00064 0.00037 -0.00387
Li16 -0.00088 0.00045 0.00191
N1 0.00542 -0.00297 -0.01389
N2 0.00004 -0.00045 -0.00720
N3 -0.00346 0.00305 -0.00926
N4 -0.00623 -0.00218 -0.01081
N5 -0.00281 0.00178 -0.00855
N6 0.00014 0.00036 -0.00422
N7 0.00293 -0.00111 -0.00845
N8 -0.00260 0.01111 -0.00216
O1 -0.00126 -0.00325 0.00771
O2 -0.01527 -0.01760 0.00515
O3 0.00011 -0.00294 0.00453
O4 0.05548 0.02410 -0.14583
O5 -0.00298 0.00739 0.00987
O6 0.00016 -0.00024 0.00218
O7 -0.00051 -0.00137 0.00169
O8 -0.00316 0.00372 0.01017
O9 0.00103 -0.00298 0.00524
O10 0.00589 -0.01007 -0.00001
O11 -0.00006 -0.00155 0.00367
O12 -0.00065 -0.00049 -0.00666
O13 0.00533 0.00430 0.00600
O14 0.00019 -0.00067 0.00185
O15 0.00213 0.00343 0.00094
O16 0.00198 0.00108 0.00406
O17 0.00158 -0.00313 0.00577
O18 0.00327 0.00593 -0.00168
O19 -0.00045 -0.00399 0.00345
O20 -0.00031 -0.00010 -0.00716
O21 0.00254 -0.00411 0.00102
O22 -0.00082 0.00256 0.00396
O23 -0.00023 0.00072 0.00120
O24 0.00127 0.00051 0.00381
O25 -0.00074 -0.00173 0.00463
O26 -0.00663 0.00999 0.00121
O27 0.00062 -0.00044 0.00335
O28 -0.00668 0.00132 -0.01334
O29 -0.00439 -0.00205 0.00292
O30 -0.00038 0.00148 0.00318
O31 0.00519 -0.00762 0.00689
O32 -0.00164 0.00086 0.00430
Mg1 0.00245 -0.00251 0.00931
Mg2 0.00097 -0.00035 0.00325
Mg3 -0.00404 -0.01105 0.02594
Mg4 -0.02732 0.00036 0.04341

O4 moved by 0.00212 0.00145 -0.01478; energy -32249.290104
Li1 0.00991 0.00200 -0.01860
Li2 0.00109 -0.00335 0.00424
Li3 0.00032 -0.00025 0.00437
Li4 -0.00004 -0.00015 -0.00179
Li5 -0.00075 -0.00029 0.00293
Li6 -0.00030 -0.00086 0.00362
Li7 0.00065 0.00082 -0.01484
Li8 0.00064 0.00004 -0.00272
Li9 -0.00040 -0.00003 0.00023
Li10 0.00171 0.00255 -0.01333
Li11 0.00064 -0.00130 0.00377
Li12 -0.00315 0.00262 -0.01760
Li13 0.00020 0.00276 0.00091
Li14 -0.00128 -0.00061 -0.00460
Li15 0.00000 -0.00092 0.00417
Li16 0.00032 -0.00103 -0.00226
N1 -0.00355 0.00192 0.00804
N2 -0.00088 0.00144 0.00483
N3 -0.00018 0.00087 0.00219
N4 0.00553 0.00583 0.01068
N5 0.00149 -0.00061 0.00405
N6 -0.00299 -0.00301 0.01029
N7 -0.00049 -0.00145 0.00616
N8 0.00043 -0.01496 0.00902
O1 0.00138 0.00223 -0.00581
O2 0.01504 0.01735 -0.00621
O3 -0.00087 0.00039 -0.00385
O4 -0.05268 -0.02520 0.14528
O5 0.00404 -0.00614 -0.00874
O6 -0.00035 -0.00052 -0.00180
O7 0.00053 0.00103 -0.00220
O8 0.00161 -0.00269 -0.00707
O9 0.00028 0.00072 -0.00227
O10 -0.00598 0.00957 0.00045
O11 0.00031 -0.00115 -0.00085
O12 -0.00093 0.00252 0.00704
O13 -0.00310 -0.00098 -0.00351
O14 -0.00034 -0.00056 -0.00160
O15 -0.00387 -0.00446 -0.00274
O16 -0.00050 0.00072 -0.00196
O17 0.00028 0.00145 -0.00272
O18 -0.00414 -0.00688 0.00163
O19 0.00215 0.00780 -0.00683
O20 0.00040 0.00208 0.00686
O21 -0.00236 0.00326 -0.00312
O22 0.00140 -0.00149 -0.00167
O23 -0.00069 -0.00303 -0.00280
O24 -0.00096 0.00019 -0.00340
O25 -0.00028 0.00186 -0.00376
O26 0.00780 -0.01038 -0.00025
O27 0.00009 0.00290 -0.00548
O28 0.00710 -0.00182 0.01302
O29 0.00471 0.00232 -0.00434
O30 0.00023 0.00039 -0.00073
O31 -0.00548 0.00709 -0.00762
O32 0.00154 -0.00104 -0.00383
Mg1 -0.00215 0.00048 -0.01148
Mg2 -0.00118 -0.00289 -0.00268
Mg3 0.00333 0.01046 -0.02743
Mg4 0.02476 0.00244 -0.04129

O5 moved by 0.01500 0.00000 -0.00001; energy -32249.290276
Li1 0.00406 -0.00144 -0.00025
Li2 0.00040 -0.00020 -0.00081
Li3 -0.00171 0.00063 -0.00079
Li4 0.00570 0.00302 0.00320
Li5 0.00011 -0.00045 -0.00051
Li6 0.00234 0.00172 0.00071
Li7 0.00102 -0.00004 -0.00077
Li8 -0.00218 0.00149 0.00097
Li9 0.00014 -0.00009 -0.00189
Li10 -0.00005 -0.00025 0.00015
Li11 0.00064 -0.00034 0.00073
Li12 -0.00188 0.00017 0.00071
Li13 -0.00038 -0.00032 -0.00214
Li14 -0.00033 0.00038 -0.00017
Li15 -0.00072 -0.00319 -0.00318
Li16 -0.00166 -0.00027 -0.00078
N1 0.00141 -0.00047 -0.00436
N2 -0.00089 -0.00004 0.00339
N3 -0.00318 0.00295 -0.00739
N4 0.15932 0.04759 0.09511
N5 -0.00120 0.00044 -0.00372
N6 -0.00051 -0.00582 0.00471
N7 0.00155 -0.00151 -0.00200
N8 -0.00147 -0.00203 0.00524
O1 -0.00008 -0.00119 0.00183
O2 0.00108 -0.00020 0.00059
O3 -0.03098 -0.00832 0.03830
O4 0.00130 -0.00270 -0.00342
O5 -0.13135 -0.09214 -0.17147
O6 0.00039 -0.00022 0.00050
O7 -0.00070 0.00496 -0.00105
O8 -0.00099 0.00063 0.00240
O9 -0.00053 -0.00183 0.00463
O10 -0.00115 -0.00064 0.00273
O11 0.00006 -0.00121 0.00120
O12 0.00053 0.00381 -0.00348
O13 0.00917 0.00045 -0.00165
O14 -0.00056 -0.00052 0.00120
O15 -0.01855 0.04959 0.03962
O16 0.00179 0.00095 0.00277
O17 0.00167 -0.00143 0.00219
O18 -0.00156 -0.00033 0.00095
O19 0.00147 0.00229 -0.00253
O20 0.00284 -0.00509 0.00522
O21 0.00084 -0.00074 -0.00218
O22 0.00028 0.00068 0.00159
O23 0.00225 0.00019 -0.00179
O24 0.00031 0.00062 0.00126
O25 -0.00066 -0.00017 0.00082
O26 0.00183 0.00005 0.00154
O27 -0.00096 0.00560 -0.00320
O28 0.00299 0.00388 0.00485
O29 -0.00031 0.00119 -0.00144
O30 -0.00019 0.00125 0.00143
O31 0.00041 -0.00078 -0.00070
O32 -0.00020 0.00013 0.00086
Mg1 -0.00375 -0.00236 -0.00936
Mg2 0.00241 -0.00108 -0.00111
Mg3 0.00160 0.00172 0.00206
Mg4 -0.00123 0.00111 -0.00132

O5 moved by -0.01500 0.00000 0.00001; energy -32249.290276
Li1 -0.00313 0.00212 -0.00041
Li2 0.00022 -0.00066 0.00074
Li3 0.00207 -0.00020 0.00047
Li4 -0.00493 -0.00282 -0.00052
Li5 0.00025 -0.00063 0.00111
Li6 -0.00270 -0.00174 -0.00108
Li7 -0.00071 0.00061 0.00065
Li8 0.00232 0.00018 -0.00002
Li9 0.00014 0.00011 -0.00067
Li10 -0.00016 0.00043 -0.00004
Li11 0.00001 -0.00016 -0.00015
Li12 0.00175 0.00164 0.00009
Li13 -0.00028 0.00021 -0.00124
Li14 -0.00062 0.00009 0.00013
Li15 0.00138 0.00257 0.00342
Li16 0.00110 -0.00032 0.00041
N1 0.00044 -0.00053 -0.00152
N2 0.00022 0.00103 -0.00553
N3 -0.00050 0.00098 0.00022
N4 -0.15909 -0.04527 -0.09769
N5 -0.00015 0.00072 -0.00087
N6 -0.00236 0.00318 0.00138
N7 0.00091 -0.00105 -0.00034
N8 -0.00075 -0.00169 0.00174
O1 0.00020 0.00016 0.00006
O2 -0.00112 0.00018 -0.00159
O3 0.03112 0.00564 -0.03710
O4 -0.00082 0.00209 0.00388
O5 0.12936 0.09547 0.17465
O6 -0.00056 -0.00053 -0.00007
O7 0.00069 -0.00528 0.00052
O8 -0.00055 0.00037 0.00064
O9 0.00183 -0.00046 -0.00160
O10 0.00102 0.00015 -0.00214
O11 0.00020 -0.00145 0.00151
O12 -0.00211 -0.00188 0.00386
O13 -0.00697 0.00280 0.00393
O14 0.00040 -0.00069 -0.00093
O15 0.01788 -0.05085 -0.04168
O16 -0.00031 0.00084 -0.00063
O17 0.00023 -0.00027 0.00091
O18 0.00069 -0.00059 -0.00090
O19 0.00025 0.00151 -0.00086
O20 -0.00274 0.00697 -0.00545
O21 -0.00061 -0.00015 -0.00001
O22 0.00031 0.00036 0.00070
O23 -0.00310 -0.00253 0.00013
O24 0.00002 0.00010 -0.00078
O25 -0.00036 0.00029 0.00008
O26 -0.00063 -0.00048 -0.00047
O27 0.00167 -0.00312 0.00106
O28 -0.00261 -0.00434 -0.00515
O29 0.00059 -0.00093 -0.00001
O30 0.00004 0.00062 0.00104
O31 -0.00060 0.00016 0.00009
O32 0.00009 -0.00031 -0.00036
Mg1 0.00400 0.00037 0.00717
Mg2 -0.00263 -0.00215 0.00165
Mg3 -0.00235 -0.00209 -0.00340
Mg4 0.00208 0.00129 0.00099

O5 moved by -0.00001 0.01500 0.00000; energy -32249.289055
Li1 -0.00087 0.01516 0.00062
Li2 0.00058 -0.00018 -0.00064
Li3 0.00024 0.00061 -0.00029
Li4 0.00233 -0.00714 0.00679
Li5 -0.00008 -0.00030 -0.00032
Li6 -0.00033 0.00042 0.00061
Li7 -0.00009 -0.00026 -0.00113
Li8 -0.00105 0.00077 0.00126
Li9 0.00008 -0.00029 -0.00152
Li10 0.00002 -0.00135 0.00003
Li11 0.00004 -0.00084 -0.00011
Li12 0.00042 0.00014 0.00071
Li13 -0.00029 -0.00038 -0.00194
Li14 -0.00059 -0.00082 -0.00016
Li15 0.00097 -0.00479 -0.00615
Li16 -0.00040 -0.00016 0.00014
N1 0.00134 -0.00152 -0.00333
N2 0.00001 0.00866 0.00350
N3 -0.00224 0.00415 -0.00553
N4 0.04762 0.23072 0.09806
N5 -0.00062 0.00307 -0.00457
N6 0.00206 -0.01231 0.00378
N7 0.00158 -0.00183 -0.00174
N8 -0.00076 -0.00818 0.00650
O1 -0.00006 -0.00032 0.00094
O2 -0.00007 -0.00128 0.00033
O3 -0.01164 -0.04577 -0.03911
O4 -0.00393 0.00505 0.00702
O5 -0.09115 -0.29364 -0.16612
O6 -0.00046 -0.00127 0.00037
O7 0.00126 0.01119 -0.00226
O8 -0.00097 0.00088 0.00212
O9 0.00026 -0.00252 0.00344
O10 -0.00009 -0.00191 0.00339
O11 0.00038 -0.00225 0.00081
O12 0.00152 0.00220 -0.00450
O13 -0.00010 -0.00070 -0.00180
O14 -0.00019 -0.00164 0.00041
O15 0.05359 0.08021 0.11271
O16 0.00093 0.00066 0.00197
O17 0.00168 -0.00270 0.00400
O18 -0.00042 0.00067 0.00044
O19 0.00280 0.00614 -0.00401
O20 -0.00189 0.00138 -0.00347
O21 0.00042 0.00061 -0.00179
O22 0.00010 0.00135 0.00149
O23 -0.00114 -0.00491 -0.00123
O24 0.00060 0.00001 0.00158
O25 -0.00052 0.00006 0.00058
O26 0.00050 0.00126 0.00103
O27 -0.00156 0.00728 -0.00420
O28 0.00261 0.00231 0.00301
O29 -0.00081 0.00346 -0.00021
O30 -0.00017 0.00137 0.00141
O31 -0.00167 0.00274 -0.00076
O32 -0.00018 0.00016 0.00073
Mg1 -0.00558 0.00163 -0.00633
Mg2 0.00018 -0.00067 0.00103
Mg3 0.00507 0.00486 -0.00588
Mg4 0.00075 0.00080 -0.00169

O5 moved by 0.00001 -0.01500 0.00000; energy -32249.289030
Li1 0.00191 -0.01258 -0.00059
Li2 0.00004 -0.00068 0.00058
Li3 0.00013 -0.00018 -0.00003
Li4 -0.00162 0.00727 -0.00421
Li5 0.00044 -0.00078 0.00093
Li6 -0.00003 -0.00039 -0.00099
Li7 0.00043 0.00082 0.00101
Li8 0.00120 0.00087 -0.00035
Li9 0.00020 0.00031 -0.00104
Li10 -0.00022 0.00152 0.00006
Li11 0.00062 0.00032 0.00070
Li12 -0.00056 0.00169 0.00009
Li13 -0.00036 0.00027 -0.00143
Li14 -0.00036 0.00125 0.00011
Li15 -0.00033 0.00423 0.00648
Li16 -0.00016 -0.00043 -0.00049
N1 0.00050 0.00054 -0.00252
N2 -0.00080 -0.00766 -0.00570
N3 -0.00144 -0.00027 -0.00161
N4 -0.05065 -0.22804 -0.10417
N5 -0.00072 -0.00195 0.00003
N6 -0.00487 0.00961 0.00227
N7 0.00087 -0.00073 -0.00058
N8 -0.00145 0.00449 0.00039
O1 0.00018 -0.00071 0.00095
O2 0.00004 0.00125 -0.00136
O3 0.01118 0.04307 0.04072
O4 0.00439 -0.00560 -0.00656
O5 0.09641 0.29617 0.17623
O6 0.00029 0.00054 0.00005
O7 -0.00114 -0.01129 0.00165
O8 -0.00057 0.00011 0.00091
O9 0.00105 0.00026 -0.00044
O10 -0.00005 0.00139 -0.00281
O11 -0.00012 -0.00042 0.00194
O12 -0.00310 -0.00016 0.00484
O13 0.00236 0.00399 0.00418
O14 0.00003 0.00045 -0.00013
O15 -0.05767 -0.08393 -0.11886
O16 0.00055 0.00114 0.00016
O17 0.00020 0.00104 -0.00096
O18 -0.00047 -0.00158 -0.00040
O19 -0.00112 -0.00239 0.00064
O20 0.00196 0.00062 0.00317
O21 -0.00019 -0.00149 -0.00037
O22 0.00050 -0.00032 0.00080
O23 0.00021 0.00258 -0.00039
O24 -0.00028 0.00071 -0.00114
O25 -0.00051 0.00005 0.00030
O26 0.00072 -0.00168 0.00002
O27 0.00226 -0.00478 0.00205
O28 -0.00216 -0.00266 -0.00326
O29 0.00109 -0.00321 -0.00121
O30 0.00002 0.00049 0.00105
O31 0.00148 -0.00337 0.00016
O32 0.00008 -0.00034 -0.00024
Mg1 0.00570 -0.00335 0.00394
Mg2 -0.00039 -0.00256 -0.00044
Mg3 -0.00571 -0.00504 0.00449
Mg4 0.00004 0.00160 0.00136

O5 moved by -0.00212 -0.00145 0.01478; energy -32249.287535
Li1 -0.00053 -0.00605 0.00255
Li2 0.00094 -0.00013 -0.00305
Li3 -0.00753 0.00693 -0.00331
Li4 0.00167 0.01005 0.00820
Li5 -0.00044 -0.00012 -0.00250
Li6 0.00659 0.00491 -0.00261
Li7 -0.00022 -0.00071 -0.00230
Li8 -0.00090 0.00176 0.00377
Li9 0.00004 -0.00047 -0.00302
Li10 -0.00031 -0.00015 0.00020
Li11 0.00046 -0.00087 0.00050
Li12 0.00055 -0.00061 0.00286
Li13 -0.00037 -0.00049 -0.00364
Li14 -0.00020 0.00022 0.00012
Li15 0.00020 -0.00514 -0.00438
Li16 -0.00020 -0.00016 -0.00236
N1 0.00259 0.00058 -0.00914
N2 0.00098 0.00287 0.01845
N3 -0.00465 0.00159 -0.01194
N4 0.06039 0.06157 0.37548
N5 -0.00370 -0.00121 -0.00921
N6 -0.00471 -0.00210 0.00934
N7 0.00246 -0.00116 -0.00512
N8 -0.00291 -0.00322 0.00898
O1 -0.00070 -0.00347 0.00515
O2 -0.00029 -0.00041 0.00342
O3 0.04740 -0.01473 0.14574
O4 -0.00679 0.01081 0.00940
O5 -0.13389 -0.11810 -0.52805
O6 0.00227 0.00111 0.00360
O7 -0.00071 -0.00368 -0.00223
O8 -0.00167 0.00105 0.00521
O9 -0.00021 -0.00258 0.00650
O10 0.00037 -0.00135 0.00810
O11 0.00024 0.00278 -0.00642
O12 -0.00612 -0.00912 0.00346
O13 -0.00281 -0.00098 -0.00858
O14 -0.00053 0.00078 0.00280
O15 0.02894 0.06429 0.00265
O16 0.00247 0.00151 0.00515
O17 0.00307 -0.00169 0.00547
O18 -0.00036 -0.00013 0.00310
O19 0.00285 0.00501 -0.00451
O20 0.00402 -0.00631 0.00350
O21 0.00134 -0.00128 -0.00474
O22 0.00025 0.00033 0.00268
O23 -0.00005 -0.00427 -0.00374
O24 0.00176 0.00159 0.00470
O25 -0.00087 -0.00147 0.00271
O26 0.00030 0.00042 0.00415
O27 0.00017 0.00414 -0.00310
O28 0.00518 0.00629 0.00513
O29 0.00148 0.00055 -0.00484
O30 -0.00035 0.00155 0.00213
O31 0.00034 -0.00107 -0.00161
O32 -0.00066 0.00046 0.00275
Mg1 -0.00804 -0.00119 -0.01140
Mg2 -0.00008 0.00047 -0.00419
Mg3 0.01062 0.00009 -0.01790
Mg4 0.00090 0.00076 -0.00403

O5 moved by 0.00212 0.00145 -0.01478; energy -32249.287331
Li1 0.00158 0.00701 -0.00305
Li2 -0.00033 -0.00075 0.00303
Li3 0.00814 -0.00670 0.00306
Li4 -0.00098 -0.00989 -0.00553
Li5 0.00081 -0.00098 0.00314
Li6 -0.00713 -0.00504 0.00222
Li7 0.00057 0.00129 0.00223
Li8 0.00108 -0.00011 -0.00284
Li9 0.00024 0.00050 0.00049
Li10 0.00011 0.00039 -0.00009
Li11 0.00020 0.00039 0.00004
Li12 -0.00071 0.00246 -0.00208
Li13 -0.00028 0.00040 0.00030
Li14 -0.00076 0.00025 -0.00015
Li15 0.00044 0.00462 0.00466
Li16 -0.00035 -0.00042 0.00202
N1 -0.00077 -0.00161 0.00339
N2 -0.00177 -0.00182 -0.02093
N3 0.00103 0.00238 0.00491
N4 -0.07588 -0.07445 -0.41367
N5 0.00243 0.00246 0.00475
N6 0.00182 -0.00040 -0.00330
N7 -0.00002 -0.00141 0.00284
N8 0.00071 -0.00042 -0.00209
O1 0.00084 0.00251 -0.00334
O2 0.00025 0.00043 -0.00449
O3 -0.05113 0.01240 -0.15190
O4 0.00729 -0.01134 -0.00905
O5 0.15328 0.13660 0.57239
O6 -0.00250 -0.00191 -0.00326
O7 0.00071 0.00324 0.00176
O8 0.00014 -0.00006 -0.00225
O9 0.00153 0.00029 -0.00355
O10 -0.00049 0.00090 -0.00752
O11 -0.00003 -0.00552 0.00929
O12 0.00445 0.01095 -0.00301
O13 0.00507 0.00434 0.01107
O14 0.00038 -0.00204 -0.00259
O15 -0.03120 -0.06595 -0.00332
O16 -0.00103 0.00027 -0.00308
O17 -0.00121 -0.00002 -0.00241
O18 -0.00052 -0.00082 -0.00310
O19 -0.00117 -0.00129 0.00118
O20 -0.00388 0.00819 -0.00378
O21 -0.00113 0.00039 0.00261
O22 0.00034 0.00073 -0.00041
O23 -0.00089 0.00192 0.00217
O24 -0.00146 -0.00092 -0.00432
O25 -0.00015 0.00161 -0.00184
O26 0.00093 -0.00090 -0.00316
O27 0.00056 -0.00175 0.00103
O28 -0.00476 -0.00665 -0.00542
O29 -0.00120 -0.00034 0.00342
O30 0.00020 0.00032 0.00033
O31 -0.00050 0.00042 0.00103
O32 0.00056 -0.00065 -0.00228
Mg1 0.00832 -0.00078 0.00915
Mg2 -0.00015 -0.00369 0.00477
Mg3 -0.01148 -0.00059 0.01669
Mg4 -0.00013 0.00162 0.00381

O6 moved by 0.01500 0.00000 -0.00001; energy -32249.290151
Li1 0.00047 0.00021 -0.00061
Li2 -0.00458 -0.00218 0.00382
Li3 0.00251 -0.00123 -0.00169
Li4 0.00020 0.00031 0.00095
Li5 0.00745 -0.00011 0.00496
Li6 -0.00176 -0.00071 -0.00066
Li7 0.00007 0.00003 -0.00017
Li8 0.00024 0.00098 0.00032
Li9 -0.00177 -0.00505 -0.00283
Li10 0.00039 0.00019 -0.00053
Li11 -0.00067 -0.00032 0.00058
Li12 -0.00006 0.00073 0.00029
Li13 0.00039 0.00013 -0.00095
Li14 -0.00094 0.00004 -0.00078
Li15 0.00263 -0.00030 0.00155
Li16 0.00098 0.00104 -0.00140
N1 0.00113 -0.00575 0.00009
N2 0.00017 0.00043 -0.00065
N3 -0.00390 0.00464 -0.00803
N4 0.00003 0.00586 -0.00340
N5 0.17054 0.12190 0.02529
N6 -0.00120 -0.00165 0.00274
N7 0.00208 -0.00335 -0.00179
N8 -0.00087 -0.00266 0.00358
O1 0.00273 0.00527 -0.00037
O2 -0.00107 0.00093 -0.00620
O3 0.00107 -0.00426 0.00604
O4 0.00027 0.00084 0.00055
O5 0.00097 0.00027 0.00303
O6 -0.14749 -0.20029 -0.06069
O7 0.00006 0.00011 -0.00013
O8 -0.00042 0.00199 0.00121
O9 -0.00020 -0.00126 0.00262
O10 0.00153 -0.00099 0.00089
O11 0.00112 -0.00083 -0.00015
O12 -0.00073 0.00023 0.00049
O13 0.00064 0.00153 0.00065
O14 0.00664 -0.00309 -0.00027
O15 -0.00124 -0.00186 -0.00059
O16 0.00796 -0.00178 0.00196
O17 -0.04088 0.01249 -0.01058
O18 0.00091 0.00008 0.00083
O19 0.00075 0.00229 -0.00197
O20 0.00008 0.00020 0.00080
O21 0.00007 -0.00020 -0.00098
O22 -0.00137 0.00398 0.00057
O23 -0.00031 -0.00109 -0.00095
O24 -0.00156 0.07218 0.04321
O25 0.00046 -0.00299 -0.00107
O26 -0.00116 0.00246 0.00285
O27 0.00035 0.00122 -0.00103
O28 0.00012 0.00079 0.00011
O29 0.00002 0.00020 -0.00046
O30 0.00051 0.00204 0.00134
O31 -0.00031 0.00025 -0.00020
O32 -0.00097 -0.00067 0.00085
Mg1 0.00105 -0.00051 -0.00121
Mg2 -0.00245 -0.00106 -0.00144
Mg3 -0.00127 -0.00011 -0.00035
Mg4 0.00061 -0.00148 -0.00001

O6 moved by -0.01500 0.00000 0.00001; energy -32249.290168
Li1 0.00052 0.00068 -0.00006
Li2 0.00513 0.00126 -0.00381
Li3 -0.00211 0.00152 0.00116
Li4 0.00051 -0.00008 0.00169
Li5 -0.00715 -0.00088 -0.00454
Li6 0.00134 0.00066 0.00026
Li7 0.00026 0.00055 0.00008
Li8 -0.00007 0.00067 0.00062
Li9 0.00204 0.00502 0.00025
Li10 -0.00058 0.00001 0.00063
Li11 0.00123 -0.00022 0.00003
Li12 -0.00008 0.00110 0.00051
Li13 -0.00103 -0.00022 -0.00240
Li14 -0.00001 0.00041 0.00073
Li15 -0.00191 -0.00025 -0.00123
Li16 -0.00153 -0.00161 0.00106
N1 0.00071 0.00469 -0.00593
N2 -0.00099 0.00065 -0.00167
N3 0.00037 -0.00061 0.00071
N4 -0.00075 -0.00218 0.00324
N5 -0.17050 -0.12352 -0.03055
N6 -0.00165 -0.00099 0.00332
N7 0.00040 0.00067 -0.00046
N8 -0.00134 -0.00106 0.00336
O1 -0.00259 -0.00623 0.00224
O2 0.00100 -0.00094 0.00512
O3 -0.00182 0.00166 -0.00525
O4 0.00027 -0.00151 -0.00020
O5 0.00002 0.00102 -0.00187
O6 0.14433 0.20264 0.06316
O7 -0.00004 -0.00044 -0.00038
O8 -0.00111 -0.00097 0.00182
O9 0.00151 -0.00108 0.00046
O10 -0.00164 0.00051 -0.00038
O11 -0.00091 -0.00191 0.00302
O12 -0.00086 0.00176 -0.00013
O13 0.00162 0.00178 0.00179
O14 -0.00681 0.00173 0.00052
O15 -0.00047 0.00085 -0.00122
O16 -0.00628 0.00345 0.00014
O17 0.04330 -0.01325 0.01336
O18 -0.00177 -0.00100 -0.00078
O19 0.00094 0.00148 -0.00142
O20 0.00001 0.00177 -0.00110
O21 0.00015 -0.00069 -0.00119
O22 0.00195 -0.00290 0.00172
O23 -0.00062 -0.00126 -0.00066
O24 0.00287 -0.07263 -0.04355
O25 -0.00153 0.00327 0.00192
O26 0.00236 -0.00288 -0.00179
O27 0.00037 0.00124 -0.00108
O28 0.00025 -0.00127 -0.00042
O29 0.00026 0.00004 -0.00097
O30 -0.00066 -0.00007 0.00113
O31 0.00013 -0.00087 -0.00040
O32 0.00086 0.00050 -0.00035
Mg1 -0.00075 -0.00144 -0.00097
Mg2 0.00219 -0.00216 0.00200
Mg3 0.00052 -0.00028 -0.00099
Mg4 0.00019 0.00384 -0.00029

O6 moved by -0.00001 0.01500 0.00000; energy -32249.285880
Li1 0.00059 0.00023 -0.00069
Li2 -0.00501 -0.00058 0.00488
Li3 -0.00108 -0.00013 -0.00165
Li4 0.00024 0.00024 0.00104
Li5 0.00445 0.00583 0.00857
Li6 0.00036 -0.00020 -0.00256
Li7 0.00043 -0.00077 0.00073
Li8 0.00024 0.00116 0.00031
Li9 -0.00101 -0.00955 -0.00377
Li10 0.00026 0.00029 -0.00090
Li11 -0.00757 -0.00585 0.00465
Li12 -0.00017 0.00048 0.00011
Li13 0.00033 -0.00089 -0.00046
Li14 -0.00084 -0.00014 -0.00118
Li15 0.00743 -0.00463 0.00398
Li16 0.00179 0.00150 -0.00292
N1 0.00194 -0.01347 0.00367
N2 -0.00063 0.00801 -0.00332
N3 -0.00228 0.02061 -0.00648
N4 0.00070 0.00747 -0.00273
N5 0.11008 0.48585 0.02126
N6 -0.00071 -0.00297 0.00249
N7 0.00600 -0.02142 0.00134
N8 -0.00065 -0.00603 0.00494
O1 0.00635 0.01124 -0.00252
O2 0.00027 -0.00076 -0.00882
O3 -0.00004 -0.00537 0.00367
O4 0.00039 0.00154 0.00052
O5 0.00065 -0.00024 0.00200
O6 -0.18863 -0.70477 -0.04358
O7 -0.00032 0.00088 0.00025
O8 -0.00058 0.00346 0.00096
O9 0.00120 -0.00669 0.00634
O10 0.00039 -0.00290 -0.00077
O11 -0.00047 -0.00569 0.00567
O12 -0.00063 -0.00052 0.00043
O13 0.00114 0.00061 0.00236
O14 -0.00255 -0.00977 -0.00013
O15 -0.00214 -0.00306 -0.00149
O16 0.00178 -0.00256 -0.00088
O17 0.02499 0.12597 -0.06719
O18 0.00164 0.00238 0.00225
O19 0.00111 0.00467 -0.00418
O20 0.00004 -0.00051 0.00137
O21 -0.00006 0.00047 -0.00128
O22 -0.00308 0.00819 0.00039
O23 -0.00026 -0.00505 -0.00167
O24 0.06390 0.07279 0.07631
O25 -0.00814 0.01675 -0.00165
O26 -0.00141 0.00442 0.00304
O27 0.00030 0.00206 -0.00121
O28 0.00003 0.00141 -0.00015
O29 -0.00024 0.00056 -0.00016
O30 -0.00065 0.01395 0.00209
O31 -0.00063 0.00302 0.00031
O32 -0.00484 0.01135 -0.00122
Mg1 0.00133 -0.00011 -0.00014
Mg2 -0.00401 0.00049 -0.00452
Mg3 -0.00154 -0.00019 0.00022
Mg4 -0.00015 -0.00297 0.00207

O6 moved by 0.00001 -0.01500 0.00000; energy -32249.285531
Li1 0.00040 0.00067 0.00002
Li2 0.00567 -0.00023 -0.00496
Li3 0.00156 0.00097 0.00217
Li4 0.00048 -0.00002 0.00161
Li5 -0.00430 -0.00687 -0.00830
Li6 -0.00079 0.00020 0.00221
Li7 -0.00010 0.00137 -0.00082
Li8 -0.00009 0.00048 0.00063
Li9 0.00129 0.00969 0.00127
Li10 -0.00046 -0.00009 0.00100
Li11 0.00840 0.00545 -0.00416
Li12 0.00002 0.00137 0.00069
Li13 -0.00098 0.00078 -0.00290
Li14 -0.00012 0.00060 0.00115
Li15 -0.00695 0.00415 -0.00378
Li16 -0.00239 -0.00210 0.00261
N1 -0.00007 0.01262 -0.00956
N2 -0.00018 -0.00718 0.00105
N3 -0.00127 -0.01696 -0.00041
N4 -0.00145 -0.00402 0.00270
N5 -0.13388 -0.55042 -0.03025
N6 -0.00215 0.00037 0.00355
N7 -0.00362 0.01907 -0.00368
N8 -0.00155 0.00241 0.00191
O1 -0.00616 -0.01221 0.00447
O2 -0.00032 0.00072 0.00788
O3 -0.00078 0.00291 -0.00315
O4 0.00015 -0.00225 -0.00017
O5 0.00033 0.00156 -0.00093
O6 0.21529 0.77612 0.04774
O7 0.00034 -0.00123 -0.00077
O8 -0.00094 -0.00251 0.00203
O9 0.00010 0.00453 -0.00348
O10 -0.00053 0.00247 0.00130
O11 0.00075 0.00311 -0.00301
O12 -0.00096 0.00254 -0.00007
O13 0.00112 0.00272 0.00006
O14 0.00245 0.00865 0.00039
O15 0.00046 0.00214 -0.00031
O16 -0.00045 0.00444 0.00297
O17 -0.02480 -0.13333 0.07302
O18 -0.00256 -0.00336 -0.00226
O19 0.00057 -0.00098 0.00090
O20 0.00005 0.00250 -0.00170
O21 0.00027 -0.00136 -0.00084
O22 0.00369 -0.00721 0.00190
O23 -0.00068 0.00282 0.00009
O24 -0.06602 -0.07406 -0.07840
O25 0.00696 -0.01651 0.00269
O26 0.00266 -0.00491 -0.00204
O27 0.00041 0.00038 -0.00088
O28 0.00035 -0.00192 -0.00016
O29 0.00052 -0.00032 -0.00127
O30 0.00051 -0.01216 0.00037
O31 0.00046 -0.00372 -0.00090
O32 0.00471 -0.01143 0.00159
Mg1 -0.00105 -0.00185 -0.00205
Mg2 0.00388 -0.00375 0.00519
Mg3 0.00081 -0.00020 -0.00158
Mg4 0.00096 0.00540 -0.00237

O6 moved by -0.00212 -0.00145 0.01478; energy -32249.289606
Li1 0.00042 0.00015 -0.00121
Li2 0.00293 0.00119 -0.00074
Li3 -0.00111 0.00374 0.01470
Li4 0.00030 0.00035 0.00027
Li5 0.00003 0.00143 0.00811
Li6 0.00022 -0.00050 0.00083
Li7 0.00018 0.00027 -0.00029
Li8 0.00016 0.00087 -0.00071
Li9 0.00135 -0.00325 -0.00197
Li10 -0.00043 0.00006 -0.00063
Li11 0.00389 0.00104 -0.00020
Li12 -0.00005 0.00081 -0.00059
Li13 -0.00074 -0.00062 -0.00140
Li14 -0.00020 0.00008 -0.00079
Li15 -0.00354 0.00127 -0.00096
Li16 0.00030 -0.00118 -0.00188
N1 0.00009 0.00170 -0.00198
N2 -0.00217 0.00212 -0.00620
N3 -0.00140 0.00047 0.00511
N4 -0.00052 0.00373 -0.00443
N5 -0.00654 -0.03956 0.18207
N6 -0.00095 -0.00136 0.00205
N7 -0.00047 -0.00058 0.00312
N8 -0.00023 -0.00151 0.00146
O1 -0.00031 -0.00143 0.00016
O2 -0.00166 -0.00315 0.00825
O3 0.00307 -0.00363 0.00596
O4 -0.00005 -0.00083 0.00202
O5 0.00069 0.00094 0.00357
O6 -0.02116 0.05359 -0.22104
O7 -0.00013 0.00016 -0.00006
O8 -0.00044 -0.00050 0.00013
O9 0.00064 0.00089 -0.00231
O10 0.00123 -0.00080 0.00242
O11 -0.00203 -0.00396 0.00699
O12 -0.00076 0.00131 0.00217
O13 0.00223 0.00204 0.00400
O14 -0.00122 0.00027 -0.00142
O15 -0.00040 -0.00066 0.00000
O16 -0.00311 0.00226 -0.00192
O17 -0.01519 -0.11082 0.00152
O18 0.00058 0.00107 0.00193
O19 0.00054 0.00055 -0.00010
O20 0.00009 0.00124 0.00217
O21 -0.00046 -0.00029 0.00038
O22 0.00154 -0.00161 0.00072
O23 -0.00062 -0.00158 0.00040
O24 0.04656 0.09211 0.00265
O25 -0.00154 0.00348 -0.00121
O26 0.00021 0.00043 0.00121
O27 0.00016 0.00075 -0.00064
O28 0.00040 -0.00070 0.00159
O29 0.00002 0.00027 0.00003
O30 -0.00021 0.00043 -0.00029
O31 -0.00010 -0.00026 0.00041
O32 0.00121 -0.00242 -0.00194
Mg1 -0.00067 -0.00075 -0.00440
Mg2 -0.00156 -0.00171 -0.00296
Mg3 0.00046 -0.00016 -0.00350
Mg4 0.00050 0.00283 -0.00059

O6 moved by 0.00212 0.00145 -0.01478; energy -32249.289598
Li1 0.00057 0.00075 0.00053
Li2 -0.00234 -0.00207 0.00074
Li3 0.00156 -0.00266 -0.01437
Li4 0.00042 -0.00012 0.00236
Li5 -0.00020 -0.00221 -0.00834
Li6 -0.00064 0.00048 -0.00124
Li7 0.00016 0.00030 0.00021
Li8 0.00000 0.00079 0.00165
Li9 -0.00110 0.00315 -0.00060
Li10 0.00023 0.00014 0.00072
Li11 -0.00330 -0.00160 0.00080
Li12 -0.00010 0.00102 0.00139
Li13 0.00010 0.00050 -0.00194
Li14 -0.00075 0.00037 0.00073
Li15 0.00424 -0.00186 0.00128
Li16 -0.00083 0.00062 0.00149
N1 0.00174 -0.00290 -0.00369
N2 0.00133 -0.00102 0.00385
N3 -0.00226 0.00361 -0.01228
N4 -0.00019 -0.00005 0.00427
N5 0.00650 0.04481 -0.18642
N6 -0.00189 -0.00128 0.00399
N7 0.00295 -0.00219 -0.00530
N8 -0.00198 -0.00220 0.00546
O1 0.00053 0.00057 0.00168
O2 0.00164 0.00318 -0.00947
O3 -0.00375 0.00103 -0.00515
O4 0.00059 0.00016 -0.00166
O5 0.00028 0.00035 -0.00242
O6 0.02089 -0.05636 0.22126
O7 0.00014 -0.00049 -0.00045
O8 -0.00110 0.00150 0.00285
O9 0.00067 -0.00321 0.00536
O10 -0.00135 0.00029 -0.00190
O11 0.00218 0.00120 -0.00402
O12 -0.00083 0.00068 -0.00180
O13 0.00003 0.00127 -0.00153
O14 0.00106 -0.00157 0.00166
O15 -0.00131 -0.00035 -0.00182
O16 0.00467 -0.00053 0.00402
O17 0.01724 0.10696 0.00099
O18 -0.00143 -0.00197 -0.00187
O19 0.00115 0.00322 -0.00328
O20 0.00000 0.00072 -0.00245
O21 0.00068 -0.00059 -0.00253
O22 -0.00098 0.00274 0.00155
O23 -0.00031 -0.00080 -0.00200
O24 -0.04710 -0.09225 -0.00172
O25 0.00043 -0.00320 0.00207
O26 0.00097 -0.00080 -0.00013
O27 0.00056 0.00171 -0.00147
O28 -0.00003 0.00022 -0.00189
O29 0.00026 -0.00002 -0.00144
O30 0.00006 0.00153 0.00274
O31 -0.00009 -0.00036 -0.00100
O32 -0.00131 0.00225 0.00238
Mg1 0.00097 -0.00119 0.00222
Mg2 0.00129 -0.00151 0.00347
Mg3 -0.00121 -0.00022 0.00215
Mg4 0.00030 -0.00046 0.00030

O7 moved by 0.01500 0.00000 -0.00001; energy -32249.290072
Li1 0.00547 -0.00170 -0.00095
Li2 0.00031 -0.00040 0.00011
Li3 -0.00132 0.00092 0.00038
Li4 -0.00158 0.00538 0.00263
Li5 0.00016 -0.00009 0.00060
Li6 0.00190 0.00144 0.00142
Li7 0.00082 -0.00008 0.00012
Li8 0.00078 0.00059 -0.00027
Li9 0.00022 -0.00038 -0.00090
Li10 -0.00137 -0.00023 0.00094
Li11 0.00277 -0.00023 -0.00115
Li12 -0.00515 0.00257 -0.00385
Li13 -0.00041 -0.00011 -0.00153
Li14 0.00105 -0.00122 0.00126
Li15 -0.00091 -0.00008 -0.00026
Li16 0.00007 -0.00050 0.00035
N1 0.00142 -0.00043 -0.00325
N2 -0.00016 0.00593 -0.00410
N3 -0.00158 0.00279 -0.00370
N4 0.00046 0.00421 0.00018
N5 -0.00039 0.00097 -0.00186
N6 0.17724 -0.13408 -0.02745
N7 0.00172 -0.00572 0.00197
N8 -0.00332 -0.00515 0.00846
O1 0.00108 -0.00095 0.00235
O2 0.00030 -0.00110 -0.00086
O3 0.00081 0.00186 0.00214
O4 0.00172 0.00025 -0.00009
O5 -0.00020 0.00183 -0.00014
O6 -0.00005 -0.00071 0.00004
O7 -0.15798 0.21615 0.06292
O8 -0.00120 0.00055 0.00184
O9 0.00057 -0.00157 0.00183
O10 -0.00007 -0.00127 -0.00020
O11 0.00281 -0.00713 0.00272
O12 0.00037 0.00020 -0.00063
O13 0.00161 -0.00002 0.00156
O14 -0.00031 -0.00123 0.00003
O15 -0.00028 -0.00176 -0.00095
O16 0.00073 0.00066 0.00099
O17 0.00093 -0.00081 0.00143
O18 -0.00052 0.00023 -0.00130
O19 0.00013 0.00243 -0.00331
O20 -0.00158 -0.00163 -0.00243
O21 0.00805 0.00300 -0.00173
O22 0.00055 0.00047 0.00133
O23 -0.00215 -0.00474 -0.00021
O24 -0.00004 0.00025 -0.00015
O25 0.00090 0.00312 -0.00530
O26 0.00084 0.00058 0.00031
O27 -0.04119 -0.01407 0.01196
O28 -0.00083 -0.00098 0.00524
O29 0.00263 -0.07520 -0.04709
O30 -0.00062 0.00248 0.00095
O31 0.00615 0.00243 0.00016
O32 0.00055 0.00043 -0.00201
Mg1 0.00036 0.00161 -0.00127
Mg2 -0.00075 -0.00127 0.00183
Mg3 -0.00061 0.00044 -0.00064
Mg4 -0.00085 0.00113 -0.00052

O7 moved by -0.01500 0.00000 0.00001; energy -32249.290086
Li1 -0.00456 0.00254 0.00039
Li2 0.00031 -0.00047 -0.00016
Li3 0.00177 -0.00054 -0.00066
Li4 0.00229 -0.00510 0.00004
Li5 0.00021 -0.00099 0.00002
Li6 -0.00238 -0.00140 -0.00157
Li7 -0.00048 0.00067 -0.00021
Li8 -0.00061 0.00104 0.00119
Li9 0.00006 0.00040 -0.00165
Li10 0.00115 0.00042 -0.00083
Li11 -0.00204 -0.00027 0.00169
Li12 0.00494 -0.00069 0.00459
Li13 -0.00025 0.00000 -0.00184
Li14 -0.00198 0.00167 -0.00131
Li15 0.00146 -0.00043 0.00052
Li16 -0.00062 -0.00010 -0.00070
N1 0.00041 -0.00064 -0.00257
N2 -0.00065 -0.00486 0.00182
N3 -0.00208 0.00115 -0.00343
N4 -0.00116 -0.00046 -0.00037
N5 -0.00093 0.00020 -0.00267
N6 -0.17886 0.13522 0.03439
N7 0.00074 0.00311 -0.00427
N8 0.00125 0.00137 -0.00131
O1 -0.00098 -0.00002 -0.00057
O2 -0.00034 0.00106 -0.00018
O3 -0.00163 -0.00459 -0.00142
O4 -0.00115 -0.00094 0.00045
O5 0.00118 -0.00056 0.00126
O6 -0.00014 -0.00005 0.00036
O7 0.15512 -0.22080 -0.06571
O8 -0.00033 0.00045 0.00116
O9 0.00076 -0.00073 0.00118
O10 -0.00005 0.00078 0.00072
O11 -0.00255 0.00439 0.00007
O12 -0.00195 0.00179 0.00098
O13 0.00064 0.00330 0.00086
O14 0.00016 -0.00001 0.00022
O15 -0.00141 0.00067 -0.00085
O16 0.00075 0.00114 0.00113
O17 0.00095 -0.00087 0.00163
O18 -0.00036 -0.00116 0.00133
O19 0.00155 0.00139 -0.00015
O20 0.00165 0.00360 0.00211
O21 -0.00760 -0.00376 -0.00042
O22 0.00005 0.00061 0.00097
O23 0.00120 0.00238 -0.00140
O24 0.00035 0.00045 0.00059
O25 -0.00192 -0.00296 0.00609
O26 0.00037 -0.00101 0.00074
O27 0.04252 0.01558 -0.01379
O28 0.00117 0.00048 -0.00553
O29 -0.00141 0.07676 0.04655
O30 0.00046 -0.00060 0.00152
O31 -0.00631 -0.00295 -0.00075
O32 -0.00064 -0.00060 0.00247
Mg1 -0.00007 -0.00352 -0.00092
Mg2 0.00052 -0.00197 -0.00126
Mg3 -0.00013 -0.00080 -0.00072
Mg4 0.00165 0.00128 0.00020

O7 moved by -0.00001 0.01500 0.00000; energy -32249.285418
Li1 -0.00511 0.00687 0.00979
Li2 0.00033 -0.00072 -0.00029
Li3 -0.00027 -0.00002 -0.00243
Li4 0.00156 -0.00984 -0.00143
Li5 0.00018 -0.00092 0.00003
Li6 0.00098 -0.00053 -0.00143
Li7 -0.00035 0.00095 0.00023
Li8 -0.00055 0.00000 0.00134
Li9 -0.00012 0.00033 -0.00150
Li10 0.00191 0.00107 -0.00237
Li11 -0.00692 -0.00463 0.00433
Li12 0.00536 0.00095 0.00542
Li13 -0.00011 0.00020 -0.00179
Li14 -0.00284 0.00218 -0.00280
Li15 0.00846 -0.00606 0.00481
Li16 -0.00057 -0.00001 -0.00092
N1 0.00115 0.00744 -0.00513
N2 -0.00143 -0.01241 0.00537
N3 -0.00232 -0.00218 -0.00186
N4 -0.00457 -0.01828 0.00274
N5 -0.00129 -0.00108 -0.00268
N6 -0.14813 0.56518 0.03809
N7 -0.00006 0.00477 -0.00354
N8 -0.00009 0.01642 -0.00002
O1 0.00082 -0.00501 0.00552
O2 -0.00021 0.00158 -0.00021
O3 0.00764 0.01543 -0.00207
O4 0.00011 -0.00233 -0.00127
O5 0.00559 0.01184 -0.00106
O6 0.00018 0.00069 0.00067
O7 0.23354 -0.79037 -0.05995
O8 -0.00085 -0.00057 0.00278
O9 0.00039 0.00164 -0.00114
O10 -0.00010 0.00137 0.00047
O11 -0.00601 0.01006 -0.00220
O12 -0.00228 0.00404 0.00156
O13 0.00069 0.00476 0.00067
O14 0.00050 0.00277 0.00062
O15 -0.00077 0.01248 -0.00011
O16 0.00086 0.00178 0.00074
O17 0.00096 0.00000 0.00131
O18 -0.00041 -0.00154 0.00186
O19 0.00013 -0.00393 0.00339
O20 0.00186 0.00532 0.00234
O21 -0.00095 -0.00394 -0.00267
O22 0.00006 -0.00356 0.00002
O23 0.00285 0.00655 -0.00163
O24 0.00055 0.00077 0.00075
O25 -0.00089 -0.00416 0.00369
O26 0.00043 -0.00155 0.00076
O27 -0.02729 0.13633 -0.07057
O28 0.00004 -0.00143 -0.00791
O29 -0.06713 0.07087 0.07730
O30 0.00138 -0.00184 0.00057
O31 0.00175 -0.00891 -0.00073
O32 -0.00016 -0.00113 0.00145
Mg1 0.00058 -0.00463 0.00104
Mg2 0.00043 -0.00237 -0.00179
Mg3 -0.00080 -0.00195 0.00114
Mg4 0.00133 0.00128 0.00068

O7 moved by 0.00001 -0.01500 0.00000; energy -32249.285786
Li1 0.00592 -0.00601 -0.01017
Li2 0.00029 -0.00016 0.00024
Li3 0.00072 0.00035 0.00210
Li4 -0.00084 0.00994 0.00403
Li5 0.00018 -0.00018 0.00059
Li6 -0.00138 0.00002 0.00019
Li7 0.00067 -0.00035 -0.00032
Li8 0.00071 0.00166 -0.00040
Li9 0.00040 -0.00029 -0.00106
Li10 -0.00207 -0.00085 0.00243
Li11 0.00740 0.00407 -0.00367
Li12 -0.00545 0.00084 -0.00458
Li13 -0.00054 -0.00030 -0.00158
Li14 0.00185 -0.00170 0.00272
Li15 -0.00764 0.00541 -0.00443
Li16 0.00001 -0.00058 0.00056
N1 0.00068 -0.00826 -0.00075
N2 0.00067 0.01324 -0.00760
N3 -0.00134 0.00603 -0.00518
N4 0.00376 0.02169 -0.00283
N5 -0.00004 0.00221 -0.00184
N6 0.12098 -0.50138 -0.02661
N7 0.00248 -0.00715 0.00112
N8 -0.00198 -0.01987 0.00671
O1 -0.00065 0.00389 -0.00351
O2 0.00016 -0.00157 -0.00082
O3 -0.00856 -0.01812 0.00261
O4 0.00043 0.00162 0.00161
O5 -0.00465 -0.01065 0.00230
O6 -0.00037 -0.00142 -0.00027
O7 -0.20475 0.71742 0.05481
O8 -0.00069 0.00154 0.00026
O9 0.00093 -0.00385 0.00404
O10 -0.00002 -0.00182 0.00004
O11 0.00632 -0.01279 0.00489
O12 0.00066 -0.00200 -0.00117
O13 0.00158 -0.00141 0.00178
O14 -0.00064 -0.00393 -0.00038
O15 -0.00091 -0.01340 -0.00170
O16 0.00060 0.00003 0.00134
O17 0.00090 -0.00166 0.00173
O18 -0.00046 0.00059 -0.00179
O19 0.00153 0.00757 -0.00663
O20 -0.00174 -0.00330 -0.00260
O21 0.00101 0.00296 0.00054
O22 0.00053 0.00451 0.00224
O23 -0.00378 -0.00881 0.00003
O24 -0.00023 -0.00006 -0.00031
O25 -0.00020 0.00418 -0.00263
O26 0.00078 0.00109 0.00029
O27 0.02623 -0.12806 0.06576
O28 0.00032 0.00095 0.00749
O29 0.06500 -0.06894 -0.07633
O30 -0.00150 0.00363 0.00188
O31 -0.00191 0.00819 0.00012
O32 0.00005 0.00092 -0.00091
Mg1 -0.00028 0.00265 -0.00322
Mg2 -0.00066 -0.00089 0.00234
Mg3 0.00006 0.00155 -0.00249
Mg4 -0.00050 0.00113 -0.00098

O7 moved by -0.00212 -0.00145 0.01478; energy -32249.289484
Li1 0.00240 0.00477 0.00067
Li2 0.00028 -0.00073 -0.00108
Li3 0.00021 -0.00054 0.00079
Li4 -0.00038 -0.00465 0.00053
Li5 0.00027 -0.00090 -0.00072
Li6 0.00046 0.00285 0.01457
Li7 0.00044 0.00038 -0.00177
Li8 0.00027 0.00031 0.00087
Li9 0.00008 0.00031 -0.00242
Li10 0.00098 0.00013 -0.00195
Li11 0.00340 0.00123 -0.00032
Li12 -0.00138 0.00206 0.00064
Li13 -0.00029 0.00018 -0.00286
Li14 -0.00154 -0.00023 -0.00229
Li15 -0.00283 0.00092 -0.00014
Li16 -0.00024 -0.00018 -0.00096
N1 0.00250 0.00139 -0.00754
N2 0.00031 0.00119 0.00061
N3 -0.00284 0.00190 -0.00555
N4 0.00102 0.00182 0.00453
N5 -0.00112 0.00042 -0.00328
N6 -0.04497 -0.00582 0.19448
N7 0.00130 0.00202 -0.00613
N8 -0.00094 -0.00235 0.01087
O1 0.00193 -0.00291 0.00591
O2 0.00023 -0.00015 0.00141
O3 0.00057 0.00157 -0.00188
O4 -0.00117 -0.00147 0.00200
O5 -0.00068 -0.00254 -0.00145
O6 -0.00001 0.00006 0.00043
O7 0.06449 -0.01385 -0.23131
O8 -0.00163 0.00076 0.00388
O9 0.00100 -0.00231 0.00298
O10 -0.00015 -0.00025 0.00199
O11 -0.00027 -0.00055 0.00014
O12 -0.00177 0.00261 0.00190
O13 0.00069 0.00118 -0.00015
O14 0.00004 -0.00021 0.00088
O15 -0.00081 -0.00080 -0.00241
O16 0.00124 0.00113 0.00258
O17 0.00112 -0.00129 0.00194
O18 -0.00058 -0.00044 0.00266
O19 0.00104 0.00373 -0.00506
O20 0.00091 0.00233 0.00122
O21 0.00231 0.00030 -0.00387
O22 0.00041 -0.00002 0.00218
O23 -0.00124 -0.00234 -0.00137
O24 0.00037 0.00048 0.00099
O25 -0.00435 -0.00312 0.00751
O26 0.00072 -0.00016 0.00248
O27 0.02905 -0.09938 -0.00791
O28 0.00232 -0.00304 0.00735
O29 -0.05096 0.11535 0.01636
O30 -0.00034 0.00023 0.00218
O31 -0.00072 -0.00024 -0.00191
O32 -0.00060 0.00008 0.00384
Mg1 0.00001 -0.00019 -0.00142
Mg2 -0.00014 -0.00190 -0.00176
Mg3 -0.00030 -0.00007 -0.00109
Mg4 -0.00010 0.00102 -0.00277

O7 moved by 0.00212 0.00145 -0.01478; energy -32249.289489
Li1 -0.00174 -0.00402 -0.00070
Li2 0.00033 -0.00013 0.00103
Li3 0.00024 0.00090 -0.00107
Li4 0.00107 0.00500 0.00213
Li5 0.00010 -0.00018 0.00135
Li6 -0.00097 -0.00366 -0.01566
Li7 -0.00011 0.00020 0.00168
Li8 -0.00010 0.00135 0.00005
Li9 0.00020 -0.00029 -0.00013
Li10 -0.00121 0.00006 0.00208
Li11 -0.00266 -0.00168 0.00085
Li12 0.00122 -0.00022 0.00010
Li13 -0.00037 -0.00029 -0.00051
Li14 0.00062 0.00067 0.00229
Li15 0.00338 -0.00139 0.00040
Li16 -0.00031 -0.00041 0.00062
N1 -0.00068 -0.00249 0.00175
N2 -0.00112 0.00005 -0.00308
N3 -0.00081 0.00205 -0.00157
N4 -0.00174 0.00202 -0.00483
N5 -0.00019 0.00076 -0.00124
N6 0.04331 -0.00104 -0.18905
N7 0.00118 -0.00468 0.00386
N8 -0.00127 -0.00151 -0.00391
O1 -0.00187 0.00196 -0.00418
O2 -0.00028 0.00013 -0.00245
O3 -0.00142 -0.00429 0.00264
O4 0.00171 0.00080 -0.00164
O5 0.00167 0.00383 0.00262
O6 -0.00019 -0.00083 -0.00004
O7 -0.06397 0.01495 0.23138
O8 0.00011 0.00024 -0.00089
O9 0.00032 0.00001 0.00002
O10 0.00003 -0.00023 -0.00147
O11 0.00062 -0.00230 0.00268
O12 0.00020 -0.00064 -0.00154
O13 0.00155 0.00212 0.00261
O14 -0.00020 -0.00104 -0.00063
O15 -0.00088 -0.00030 0.00062
O16 0.00023 0.00067 -0.00047
O17 0.00075 -0.00040 0.00112
O18 -0.00029 -0.00048 -0.00265
O19 0.00063 0.00007 0.00164
O20 -0.00084 -0.00041 -0.00155
O21 -0.00206 -0.00115 0.00173
O22 0.00018 0.00112 0.00011
O23 0.00026 -0.00008 -0.00022
O24 -0.00006 0.00022 -0.00057
O25 0.00346 0.00330 -0.00684
O26 0.00048 -0.00027 -0.00144
O27 -0.02852 0.10327 0.00646
O28 -0.00194 0.00253 -0.00755
O29 0.05011 -0.11292 -0.01788
O30 0.00017 0.00166 0.00029
O31 0.00054 -0.00031 0.00132
O32 0.00049 -0.00025 -0.00340
Mg1 0.00028 -0.00175 -0.00078
Mg2 -0.00010 -0.00133 0.00234
Mg3 -0.00044 -0.00030 -0.00029
Mg4 0.00092 0.00139 0.00247

O8 moved by 0.01500 0.00000 -0.00001; energy -32249.290113
Li1 0.00032 0.00025 0.00058
Li2 0.00393 0.00164 0.00035
Li3 -0.00179 -0.00029 0.00032
Li4 0.00033 0.00035 0.00204
Li5 -0.00160 0.00033 0.00025
Li6 0.00243 -0.00164 -0.00134
Li7 -0.00187 0.00071 0.00432
Li8 0.00006 0.00106 0.00078
Li9 -0.00220 -0.00080 -0.00149
Li10 0.00090 -0.00013 0.00079
Li11 0.00061 -0.00022 -0.00035
Li12 0.00011 0.00069 0.00092
Li13 0.00594 -0.00373 -0.00281
Li14 -0.00146 0.00026 0.00056
Li15 -0.00065 0.00283 0.00369
Li16 -0.00020 0.00004 -0.00024
N1 0.17262 -0.05304 -0.11265
N2 -0.00022 0.00067 -0.00052
N3 -0.00112 0.00644 -0.00536
N4 0.00013 0.00193 0.00140
N5 -0.00093 0.00111 -0.00409
N6 -0.00281 -0.00222 0.00671
N7 0.00064 0.00075 -0.00463
N8 -0.00144 -0.00198 0.00458
O1 -0.02894 0.00818 -0.03881
O2 0.00056 0.00220 0.00268
O3 -0.00052 -0.00063 -0.00058
O4 -0.00042 -0.00019 -0.00237
O5 0.00026 0.00045 -0.00042
O6 0.00025 -0.00020 0.00060
O7 -0.00043 -0.00025 -0.00121
O8 -0.15171 0.10249 0.19417
O9 -0.00070 -0.00545 0.00372
O10 0.00128 -0.00321 -0.00290
O11 0.00002 -0.00116 0.00115
O12 -0.00164 0.00082 -0.00078
O13 0.00102 0.00158 0.00081
O14 -0.00090 -0.00536 0.00073
O15 -0.00089 -0.00071 -0.00135
O16 0.00027 -0.00020 0.00183
O17 0.00165 -0.00143 0.00253
O18 0.00167 0.00462 -0.00394
O19 0.00162 0.00244 -0.00217
O20 0.00105 0.00075 -0.00121
O21 0.00008 -0.00059 -0.00184
O22 -0.01215 -0.05395 -0.04537
O23 -0.00054 -0.00150 -0.00095
O24 0.00089 0.00062 0.00129
O25 -0.00017 -0.00007 0.00055
O26 0.00184 -0.00282 0.00382
O27 -0.00086 0.00185 -0.00411
O28 0.00088 0.00000 -0.00121
O29 0.00130 -0.00004 -0.00239
O30 0.00436 -0.00062 0.00276
O31 0.00034 -0.00032 -0.00054
O32 0.00640 0.00091 0.00249
Mg1 -0.00096 -0.00100 -0.00005
Mg2 -0.00001 -0.00182 0.00054
Mg3 0.00069 0.00036 0.00090
Mg4 0.00267 -0.00071 -0.00219

O8 moved by -0.01500 0.00000 0.00001; energy -32249.290149
Li1 0.00067 0.00064 -0.00124
Li2 -0.00338 -0.00228 -0.00042
Li3 0.00216 0.00060 -0.00061
Li4 0.00039 -0.00012 0.00062
Li5 0.00198 -0.00139 0.00037
Li6 -0.00280 0.00160 0.00096
Li7 0.00218 -0.00012 -0.00441
Li8 0.00010 0.00060 0.00018
Li9 0.00246 0.00080 -0.00106
Li10 -0.00110 0.00033 -0.00068
Li11 0.00004 -0.00029 0.00089
Li12 -0.00026 0.00114 -0.00010
Li13 -0.00653 0.00367 -0.00059
Li14 0.00051 0.00019 -0.00059
Li15 0.00131 -0.00331 -0.00334
Li16 -0.00036 -0.00062 -0.00012
N1 -0.17020 0.05392 0.11100
N2 -0.00059 0.00035 -0.00177
N3 -0.00256 -0.00253 -0.00177
N4 -0.00085 0.00169 -0.00149
N5 -0.00040 0.00008 -0.00049
N6 -0.00005 -0.00042 -0.00059
N7 0.00195 -0.00324 0.00224
N8 -0.00079 -0.00170 0.00239
O1 0.02998 -0.00908 0.04035
O2 -0.00065 -0.00228 -0.00382
O3 -0.00025 -0.00191 0.00125
O4 0.00097 -0.00048 0.00266
O5 0.00071 0.00084 0.00152
O6 -0.00044 -0.00057 -0.00020
O7 0.00044 -0.00009 0.00069
O8 0.14749 -0.10436 -0.19541
O9 0.00202 0.00315 -0.00072
O10 -0.00140 0.00273 0.00342
O11 0.00022 -0.00153 0.00163
O12 0.00007 0.00117 0.00112
O13 0.00123 0.00173 0.00161
O14 0.00073 0.00414 -0.00047
O15 -0.00081 -0.00028 -0.00046
O16 0.00121 0.00199 0.00030
O17 0.00025 -0.00029 0.00055
O18 -0.00254 -0.00549 0.00393
O19 0.00010 0.00132 -0.00123
O20 -0.00098 0.00121 0.00089
O21 0.00015 -0.00031 -0.00035
O22 0.01381 0.05548 0.04811
O23 -0.00040 -0.00083 -0.00066
O24 -0.00057 0.00009 -0.00083
O25 -0.00082 0.00016 0.00040
O26 -0.00062 0.00244 -0.00280
O27 0.00156 0.00061 0.00196
O28 -0.00051 -0.00049 0.00086
O29 -0.00102 0.00028 0.00094
O30 -0.00438 0.00251 -0.00022
O31 -0.00050 -0.00032 -0.00009
O32 -0.00658 -0.00105 -0.00188
Mg1 0.00128 -0.00095 -0.00210
Mg2 -0.00021 -0.00143 0.00002
Mg3 -0.00146 -0.00072 -0.00220
Mg4 -0.00189 0.00311 0.00185

O8 moved by -0.00001 0.01500 0.00000; energy -32249.289037
Li1 0.00074 0.00072 -0.00089
Li2 0.00178 0.01716 0.00037
Li3 -0.00008 0.00039 -0.00032
Li4 0.00039 -0.00015 0.00107
Li5 -0.00035 -0.00130 0.00072
Li6 0.00019 0.00024 0.00067
Li7 0.00254 0.00171 -0.00221
Li8 0.00008 0.00044 0.00021
Li9 0.00137 0.00007 -0.00021
Li10 -0.00031 0.00058 0.00046
Li11 0.00064 -0.00081 -0.00026
Li12 -0.00032 0.00130 -0.00016
Li13 -0.00252 -0.00534 0.00416
Li14 -0.00032 0.00047 0.00030
Li15 -0.00041 -0.00462 -0.00626
Li16 -0.00035 -0.00174 -0.00002
N1 -0.05404 0.22846 0.09373
N2 -0.00075 -0.00010 -0.00191
N3 -0.00517 -0.00864 -0.00293
N4 -0.00080 0.00076 -0.00052
N5 -0.00103 -0.00567 0.00094
N6 -0.00107 0.00085 0.00124
N7 0.00086 0.00735 0.00292
N8 -0.00120 0.00107 0.00128
O1 0.01442 -0.04422 -0.04522
O2 0.00397 0.00497 0.00643
O3 -0.00027 -0.00108 0.00034
O4 0.00026 -0.00137 0.00327
O5 0.00062 0.00103 0.00117
O6 0.00138 0.00261 -0.00031
O7 0.00005 -0.00124 -0.00010
O8 0.10476 -0.29604 -0.16666
O9 0.00247 0.00462 -0.00146
O10 -0.00152 0.00154 0.00244
O11 0.00013 -0.00137 0.00168
O12 -0.00088 0.00232 0.00069
O13 0.00135 0.00193 0.00187
O14 -0.00048 0.00988 -0.00106
O15 -0.00063 0.00042 -0.00057
O16 0.00173 0.00432 0.00154
O17 -0.00100 0.00334 -0.00078
O18 0.00097 0.00025 -0.00265
O19 0.00008 -0.00015 0.00084
O20 0.00016 0.00250 0.00033
O21 -0.00019 -0.00086 0.00018
O22 -0.06347 0.08089 0.12063
O23 -0.00039 -0.00066 -0.00056
O24 -0.00017 0.00140 -0.00055
O25 -0.00078 -0.00114 0.00015
O26 -0.00182 0.00099 -0.00415
O27 0.00075 -0.00012 0.00079
O28 0.00028 -0.00152 0.00062
O29 -0.00016 -0.00009 0.00013
O30 0.00125 -0.00281 0.00115
O31 0.00045 -0.00139 -0.00021
O32 0.00129 -0.00253 -0.00275
Mg1 -0.00038 -0.00121 -0.00260
Mg2 0.00005 -0.00357 0.00035
Mg3 0.00025 -0.00102 -0.00279
Mg4 -0.00436 0.00637 -0.00458

O8 moved by 0.00001 -0.01500 0.00000; energy -32249.289026
Li1 0.00024 0.00017 0.00024
Li2 -0.00110 -0.02008 -0.00113
Li3 0.00044 -0.00010 0.00005
Li4 0.00032 0.00038 0.00158
Li5 0.00072 0.00023 -0.00010
Li6 -0.00053 -0.00034 -0.00104
Li7 -0.00228 -0.00123 0.00221
Li8 0.00008 0.00122 0.00074
Li9 -0.00110 -0.00004 -0.00233
Li10 0.00011 -0.00040 -0.00037
Li11 0.00002 0.00032 0.00081
Li12 0.00018 0.00053 0.00098
Li13 0.00185 0.00556 -0.00754
Li14 -0.00064 -0.00003 -0.00035
Li15 0.00105 0.00411 0.00655
Li16 -0.00020 0.00118 -0.00033
N1 0.05388 -0.22897 -0.09492
N2 -0.00006 0.00111 -0.00038
N3 0.00154 0.01263 -0.00418
N4 0.00008 0.00285 0.00044
N5 -0.00029 0.00685 -0.00545
N6 -0.00180 -0.00345 0.00488
N7 0.00162 -0.00992 -0.00538
N8 -0.00103 -0.00472 0.00566
O1 -0.01398 0.04351 0.04620
O2 -0.00410 -0.00513 -0.00759
O3 -0.00049 -0.00145 0.00031
O4 0.00028 0.00073 -0.00303
O5 0.00036 0.00026 -0.00006
O6 -0.00158 -0.00337 0.00071
O7 -0.00005 0.00087 -0.00044
O8 -0.10219 0.29641 0.16232
O9 -0.00117 -0.00696 0.00448
O10 0.00142 -0.00210 -0.00195
O11 0.00011 -0.00131 0.00110
O12 -0.00071 -0.00034 -0.00035
O13 0.00089 0.00138 0.00055
O14 0.00041 -0.01132 0.00138
O15 -0.00107 -0.00140 -0.00125
O16 -0.00026 -0.00254 0.00058
O17 0.00288 -0.00503 0.00385
O18 -0.00186 -0.00120 0.00268
O19 0.00161 0.00388 -0.00419
O20 -0.00007 -0.00056 -0.00065
O21 0.00041 -0.00004 -0.00236
O22 0.06150 -0.07743 -0.11417
O23 -0.00055 -0.00167 -0.00105
O24 0.00049 -0.00069 0.00098
O25 -0.00023 0.00124 0.00079
O26 0.00306 -0.00147 0.00524
O27 -0.00004 0.00256 -0.00292
O28 0.00010 0.00105 -0.00096
O29 0.00046 0.00032 -0.00158
O30 -0.00139 0.00469 0.00134
O31 -0.00061 0.00073 -0.00042
O32 -0.00139 0.00238 0.00331
Mg1 0.00067 -0.00072 0.00045
Mg2 -0.00028 0.00036 0.00024
Mg3 -0.00099 0.00069 0.00151
Mg4 0.00528 -0.00417 0.00432

O8 moved by -0.00212 -0.00145 0.01478; energy -32249.286570
Li1 0.00102 0.00100 -0.00330
Li2 0.00058 -0.00652 0.00354
Li3 0.00852 0.00723 -0.00345
Li4 0.00037 -0.00049 -0.00077
Li5 -0.00003 -0.00224 0.00278
Li6 -0.00766 0.00545 -0.00221
Li7 0.00444 0.00052 -0.00627
Li8 0.00023 0.00011 -0.00148
Li9 0.00182 0.00112 0.00191
Li10 -0.00023 0.00105 -0.00254
Li11 0.00014 -0.00102 0.00068
Li12 -0.00056 0.00169 -0.00243
Li13 -0.00298 0.01244 0.00455
Li14 -0.00048 0.00009 -0.00224
Li15 0.00069 -0.00604 -0.00536
Li16 -0.00005 -0.00070 -0.00009
N1 -0.13584 0.08739 0.45063
N2 -0.00161 0.00048 -0.00551
N3 0.00107 -0.00032 0.00317
N4 -0.00207 0.00269 -0.00694
N5 0.00114 -0.00094 0.00373
N6 0.00166 -0.00162 -0.00578
N7 0.00038 -0.00033 0.01879
N8 0.00195 -0.00323 -0.00330
O1 -0.04667 -0.02170 0.15831
O2 0.00675 0.00995 0.00834
O3 0.00034 -0.00445 0.00501
O4 -0.00025 -0.00059 0.00872
O5 0.00139 0.00124 0.00459
O6 -0.00058 -0.00121 -0.00128
O7 0.00041 0.00121 0.00244
O8 0.21372 -0.15822 -0.63005
O9 0.00131 0.00316 -0.00137
O10 -0.00307 0.00537 0.00410
O11 0.00051 -0.00302 0.00395
O12 -0.00082 0.00189 0.00347
O13 0.00178 0.00218 0.00405
O14 0.00057 -0.00233 -0.00207
O15 -0.00074 -0.00049 0.00076
O16 -0.00027 0.00174 -0.00328
O17 -0.00121 0.00247 -0.00166
O18 -0.00362 -0.00757 0.00332
O19 -0.00149 0.00087 0.00207
O20 0.00019 0.00185 0.00367
O21 -0.00108 0.00083 0.00332
O22 -0.03001 0.08105 0.01754
O23 -0.00022 -0.00029 0.00020
O24 -0.00138 -0.00049 -0.00367
O25 -0.00060 0.00422 -0.00707
O26 0.00611 -0.00946 0.00320
O27 0.00164 -0.00005 0.00435
O28 0.00069 -0.00102 0.00393
O29 -0.00215 0.00087 0.00345
O30 -0.00176 -0.00124 -0.00211
O31 -0.00242 0.00094 0.00313
O32 0.00256 -0.00310 -0.00979
Mg1 -0.00070 -0.00101 -0.00519
Mg2 -0.00054 -0.00188 0.00079
Mg3 0.00063 -0.00196 -0.00590
Mg4 -0.01146 0.00248 -0.01740

O8 moved by 0.00212 0.00145 -0.01478; energy -32249.286799
Li1 -0.00001 -0.00010 0.00258
Li2 0.00009 0.00554 -0.00378
Li3 -0.00788 -0.00671 0.00309
Li4 0.00035 0.00071 0.00338
Li5 0.00038 0.00113 -0.00216
Li6 0.00708 -0.00536 0.00186
Li7 -0.00407 0.00008 0.00615
Li8 -0.00007 0.00153 0.00239
Li9 -0.00152 -0.00109 -0.00444
Li10 0.00003 -0.00085 0.00263
Li11 0.00052 0.00050 -0.00009
Li12 0.00041 0.00016 0.00319
Li13 0.00230 -0.01237 -0.00796
Li14 -0.00047 0.00036 0.00217
Li15 -0.00004 0.00544 0.00564
Li16 -0.00051 0.00011 -0.00027
N1 0.11816 -0.06885 -0.40813
N2 0.00079 0.00054 0.00315
N3 -0.00477 0.00407 -0.01025
N4 0.00132 0.00097 0.00671
N5 -0.00245 0.00205 -0.00822
N6 -0.00446 -0.00107 0.01173
N7 0.00212 -0.00227 -0.02087
N8 -0.00411 -0.00054 0.01014
O1 0.04419 0.02025 -0.14872
O2 -0.00684 -0.01007 -0.00933
O3 -0.00108 0.00184 -0.00425
O4 0.00081 -0.00012 -0.00837
O5 -0.00039 0.00006 -0.00340
O6 0.00040 0.00047 0.00165
O7 -0.00038 -0.00150 -0.00290
O8 -0.19270 0.13841 0.57822
O9 0.00004 -0.00534 0.00429
O10 0.00296 -0.00589 -0.00357
O11 -0.00026 0.00030 -0.00114
O12 -0.00076 0.00013 -0.00307
O13 0.00047 0.00114 -0.00158
O14 -0.00073 0.00126 0.00229
O15 -0.00097 -0.00052 -0.00255
O16 0.00175 0.00009 0.00537
O17 0.00306 -0.00411 0.00468
O18 0.00277 0.00669 -0.00331
O19 0.00315 0.00290 -0.00542
O20 -0.00010 0.00014 -0.00392
O21 0.00128 -0.00169 -0.00542
O22 0.03015 -0.07862 -0.01591
O23 -0.00071 -0.00203 -0.00180
O24 0.00167 0.00119 0.00407
O25 -0.00046 -0.00405 0.00785
O26 -0.00495 0.00910 -0.00219
O27 -0.00090 0.00251 -0.00642
O28 -0.00032 0.00051 -0.00421
O29 0.00239 -0.00060 -0.00481
O30 0.00156 0.00310 0.00452
O31 0.00219 -0.00154 -0.00367
O32 -0.00255 0.00287 0.01018
Mg1 0.00097 -0.00092 0.00295
Mg2 0.00032 -0.00137 -0.00023
Mg3 -0.00136 0.00158 0.00451
Mg4 0.01217 -0.00002 0.01693

O9 moved by 0.01500 0.00000 -0.00001; energy -32249.290339
Li1 0.00056 0.00071 -0.00063
Li2 -0.00061 0.00152 0.00202
Li3 -0.00072 0.00014 -0.00039
Li4 0.00067 -0.00020 0.00108
Li5 0.00091 -0.00023 0.00096
Li6 0.00094 -0.00043 -0.00089
Li7 0.00024 0.00026 0.00011
Li8 -0.00022 0.00101 -0.00021
Li9 -0.00007 0.00002 0.00002
Li10 -0.00034 -0.00008 -0.00034
Li11 0.00847 -0.00337 0.00051
Li12 -0.00015 0.00072 -0.00005
Li13 0.00002 -0.00197 -0.00171
Li14 -0.00023 0.00025 -0.00037
Li15 0.01021 0.00295 -0.00141
Li16 -0.00102 -0.00031 -0.00053
N1 0.00383 -0.00451 -0.00171
N2 -0.00184 -0.00037 -0.00581
N3 0.14702 -0.01023 0.04542
N4 0.00074 0.00265 0.00240
N5 -0.00365 -0.00056 -0.00060
N6 -0.00128 -0.00088 0.00199
N7 0.00070 0.00236 -0.00074
N8 -0.00048 -0.00168 0.00264
O1 -0.00074 0.00198 -0.00039
O2 0.00026 -0.00033 -0.00093
O3 0.00122 -0.00380 -0.00229
O4 0.00073 -0.00044 0.00063
O5 -0.00067 0.00026 -0.00050
O6 -0.00094 0.00024 0.00011
O7 -0.00009 -0.00046 0.00006
O8 -0.00211 0.00229 0.00212
O9 -0.12289 0.00517 -0.08708
O10 -0.00122 -0.00208 0.00207
O11 0.00190 -0.00010 0.00466
O12 -0.00036 0.00105 0.00138
O13 0.00188 0.00238 0.00367
O14 -0.04208 0.02418 -0.01961
O15 0.00019 -0.00101 -0.00289
O16 -0.02195 -0.01744 0.05910
O17 0.01403 -0.00064 -0.00032
O18 -0.00155 0.00108 0.00042
O19 0.00160 0.00162 -0.00107
O20 -0.00044 0.00109 0.00058
O21 -0.00004 -0.00043 -0.00066
O22 0.00156 0.00777 0.00253
O23 0.00082 -0.00078 0.00241
O24 0.00124 0.00092 -0.00008
O25 -0.00032 -0.00122 0.00079
O26 0.00115 0.00021 0.00051
O27 -0.00021 0.00020 0.00005
O28 -0.00035 -0.00031 0.00042
O29 -0.00015 0.00020 0.00021
O30 0.00258 -0.00518 0.00060
O31 -0.00010 -0.00028 -0.00008
O32 0.00080 -0.00209 -0.00200
Mg1 0.00128 -0.00094 -0.00180
Mg2 0.00264 -0.00211 -0.00315
Mg3 -0.00145 0.00021 -0.00141
Mg4 0.00014 0.00106 0.00017

O9 moved by -0.01500 0.00000 0.00001; energy -32249.290328
Li1 0.00043 0.00018 -0.00007
Li2 0.00117 -0.00231 -0.00215
Li3 0.00117 0.00020 0.00010
Li4 0.00005 0.00043 0.00153
Li5 -0.00050 -0.00087 -0.00033
Li6 -0.00136 0.00043 0.00060
Li7 0.00009 0.00032 -0.00021
Li8 0.00038 0.00064 0.00113
Li9 0.00035 0.00002 -0.00253
Li10 0.00012 0.00027 0.00042
Li11 -0.00735 0.00233 0.00040
Li12 0.00001 0.00112 0.00083
Li13 -0.00068 0.00181 -0.00166
Li14 -0.00071 0.00021 0.00031
Li15 -0.01010 -0.00395 0.00212
Li16 0.00044 -0.00029 0.00015
N1 -0.00203 0.00355 -0.00408
N2 0.00100 0.00136 0.00342
N3 -0.14964 0.01068 -0.04866
N4 -0.00151 0.00092 -0.00264
N5 0.00238 0.00137 -0.00363
N6 -0.00156 -0.00173 0.00401
N7 0.00173 -0.00482 -0.00157
N8 -0.00172 -0.00198 0.00424
O1 0.00089 -0.00302 0.00224
O2 -0.00027 0.00029 -0.00008
O3 -0.00199 0.00130 0.00308
O4 -0.00017 -0.00025 -0.00024
O5 0.00169 0.00105 0.00169
O6 0.00077 -0.00085 0.00027
O7 0.00011 0.00009 -0.00055
O8 0.00061 -0.00135 0.00086
O9 0.12257 -0.00196 0.08500
O10 0.00105 0.00159 -0.00145
O11 -0.00164 -0.00255 -0.00181
O12 -0.00121 0.00096 -0.00096
O13 0.00038 0.00094 -0.00120
O14 0.04152 -0.02592 0.02051
O15 -0.00192 0.00007 0.00115
O16 0.02440 0.01901 -0.05733
O17 -0.01218 -0.00089 0.00317
O18 0.00065 -0.00199 -0.00037
O19 0.00009 0.00210 -0.00226
O20 0.00052 0.00089 -0.00084
O21 0.00026 -0.00046 -0.00148
O22 -0.00095 -0.00684 -0.00028
O23 -0.00175 -0.00153 -0.00398
O24 -0.00090 -0.00019 0.00039
O25 -0.00071 0.00130 0.00010
O26 0.00008 -0.00064 0.00054
O27 0.00091 0.00220 -0.00211
O28 0.00071 -0.00019 -0.00070
O29 0.00042 0.00004 -0.00159
O30 -0.00267 0.00688 0.00184
O31 -0.00008 -0.00036 -0.00051
O32 -0.00088 0.00185 0.00243
Mg1 -0.00097 -0.00101 -0.00044
Mg2 -0.00281 -0.00114 0.00366
Mg3 0.00069 -0.00058 0.00000
Mg4 0.00067 0.00136 -0.00048

O9 moved by -0.00001 0.01500 0.00000; energy -32249.287911
Li1 0.00046 0.00021 0.00104
Li2 0.00543 -0.00413 0.00679
Li3 0.00015 -0.00017 -0.00120
Li4 0.00018 0.00041 0.00300
Li5 -0.00334 -0.00153 0.00160
Li6 -0.00041 -0.00463 -0.00759
Li7 0.00022 0.00026 0.00003
Li8 0.00021 0.00093 0.00180
Li9 0.00006 0.00018 -0.00318
Li10 0.00040 0.00024 0.00124
Li11 -0.00011 -0.00182 0.00124
Li12 -0.00001 0.00079 0.00148
Li13 -0.00014 0.00283 -0.00396
Li14 -0.00099 0.00008 0.00117
Li15 0.00118 -0.00026 0.00044
Li16 0.00050 -0.00004 0.00097
N1 0.00825 -0.01659 -0.00462
N2 0.00175 0.00845 -0.00094
N3 -0.00916 0.33541 -0.20509
N4 0.00089 0.00951 0.00138
N5 -0.00145 0.01362 -0.01397
N6 -0.00266 -0.00524 0.00861
N7 0.00201 -0.01259 -0.00071
N8 -0.00173 -0.00390 0.00645
O1 -0.00245 0.00567 -0.00097
O2 -0.00082 0.00115 -0.00180
O3 -0.00272 -0.00102 0.00318
O4 -0.00009 0.00010 -0.00172
O5 -0.00020 -0.00074 -0.00114
O6 -0.00017 -0.00602 0.00171
O7 -0.00041 0.00257 -0.00121
O8 -0.00505 0.00629 0.00573
O9 0.00507 -0.44782 0.32898
O10 0.00147 0.00136 -0.00651
O11 0.00142 -0.00289 0.00392
O12 -0.00135 0.00053 -0.00256
O13 0.00050 -0.00022 0.00000
O14 0.01304 0.13249 -0.09724
O15 -0.00009 -0.00490 -0.00374
O16 -0.01069 -0.04068 -0.02607
O17 0.00102 -0.00723 0.00879
O18 0.00106 -0.00305 -0.00164
O19 0.00105 0.00404 -0.00406
O20 0.00063 0.00035 -0.00241
O21 0.00035 -0.00041 -0.00260
O22 0.00400 0.01719 0.00566
O23 -0.00321 -0.00538 -0.00380
O24 0.00062 -0.00121 0.00460
O25 0.00086 0.00465 -0.00097
O26 0.00012 -0.00121 0.00032
O27 0.00138 0.00848 -0.00868
O28 0.00070 0.00015 -0.00226
O29 0.00107 0.00045 -0.00368
O30 -0.00551 0.01213 0.00235
O31 -0.00005 0.00050 -0.00069
O32 -0.00076 0.00419 0.00385
Mg1 -0.00116 -0.00098 0.00150
Mg2 -0.00251 -0.00068 0.00535
Mg3 0.00086 -0.00057 0.00230
Mg4 0.00037 0.00075 -0.00047

O9 moved by 0.00001 -0.01500 0.00000; energy -32249.288045
Li1 0.00053 0.00069 -0.00172
Li2 -0.00475 0.00335 -0.00673
Li3 0.00030 0.00058 0.00087
Li4 0.00054 -0.00019 -0.00036
Li5 0.00364 0.00046 -0.00092
Li6 -0.00003 0.00465 0.00710
Li7 0.00010 0.00030 -0.00010
Li8 -0.00005 0.00071 -0.00086
Li9 0.00023 -0.00018 0.00066
Li10 -0.00062 -0.00004 -0.00115
Li11 0.00117 0.00113 -0.00040
Li12 -0.00013 0.00107 -0.00069
Li13 -0.00052 -0.00300 0.00064
Li14 0.00006 0.00037 -0.00122
Li15 -0.00092 -0.00039 0.00013
Li16 -0.00108 -0.00055 -0.00135
N1 -0.00651 0.01561 -0.00123
N2 -0.00253 -0.00745 -0.00128
N3 0.00319 -0.31532 0.17484
N4 -0.00164 -0.00596 -0.00140
N5 0.00011 -0.01232 0.00936
N6 -0.00019 0.00259 -0.00258
N7 0.00048 0.00997 -0.00159
N8 -0.00047 0.00023 0.00042
O1 0.00258 -0.00670 0.00290
O2 0.00079 -0.00120 0.00073
O3 0.00194 -0.00150 -0.00251
O4 0.00064 -0.00079 0.00206
O5 0.00118 0.00204 0.00225
O6 0.00001 0.00520 -0.00132
O7 0.00043 -0.00292 0.00072
O8 0.00355 -0.00529 -0.00280
O9 -0.00254 0.42569 -0.29970
O10 -0.00161 -0.00188 0.00697
O11 -0.00119 0.00018 -0.00117
O12 -0.00023 0.00147 0.00294
O13 0.00175 0.00354 0.00241
O14 -0.01230 -0.12806 0.09264
O15 -0.00161 0.00395 0.00194
O16 0.01248 0.04125 0.02931
O17 0.00082 0.00553 -0.00567
O18 -0.00195 0.00216 0.00168
O19 0.00063 -0.00031 0.00074
O20 -0.00055 0.00162 0.00211
O21 -0.00014 -0.00047 0.00046
O22 -0.00360 -0.01638 -0.00346
O23 0.00225 0.00309 0.00215
O24 -0.00028 0.00189 -0.00416
O25 -0.00186 -0.00451 0.00185
O26 0.00110 0.00080 0.00071
O27 -0.00067 -0.00617 0.00672
O28 -0.00033 -0.00064 0.00195
O29 -0.00081 -0.00021 0.00228
O30 0.00548 -0.01039 0.00008
O31 -0.00013 -0.00115 0.00010
O32 0.00065 -0.00439 -0.00341
Mg1 0.00146 -0.00097 -0.00367
Mg2 0.00233 -0.00253 -0.00483
Mg3 -0.00161 0.00020 -0.00364
Mg4 0.00044 0.00165 0.00021

O9 moved by -0.00212 -0.00145 0.01478; energy -32249.287115
Li1 0.00049 0.00000 -0.00274
Li2 -0.00151 0.00784 -0.00526
Li3 0.00045 -0.00112 0.00253
Li4 0.00066 0.00042 -0.00184
Li5 0.00200 0.00039 0.00004
Li6 -0.00017 -0.00012 0.00725
Li7 0.00012 -0.00010 -0.00083
Li8 -0.00022 0.00116 -0.00211
Li9 0.00059 -0.00039 0.00025
Li10 -0.00059 -0.00036 -0.00230
Li11 -0.00230 0.00170 -0.00051
Li12 -0.00020 0.00055 -0.00154
Li13 -0.00148 -0.00728 -0.00245
Li14 -0.00001 0.00035 -0.00224
Li15 0.00232 0.00287 0.00070
Li16 -0.00284 -0.00080 -0.00420
N1 -0.00234 0.00776 0.00013
N2 -0.00411 -0.00695 -0.00738
N3 0.01998 -0.20429 0.38597
N4 -0.00433 -0.00428 -0.01189
N5 0.00030 -0.01297 0.01708
N6 0.00062 0.00225 -0.00333
N7 -0.00076 0.00509 0.00106
N8 -0.00025 -0.00009 0.00001
O1 0.00163 -0.00341 -0.00060
O2 0.00193 -0.00312 0.00311
O3 -0.00359 0.00244 0.00714
O4 0.00017 -0.00023 0.00405
O5 0.00382 0.00275 0.00654
O6 0.00107 0.00488 -0.00313
O7 0.00038 -0.00295 0.00106
O8 0.00200 -0.00321 -0.00177
O9 -0.06238 0.33229 -0.53084
O10 -0.00290 -0.00333 0.00696
O11 0.00274 0.00105 0.00290
O12 -0.00045 0.00081 0.00642
O13 0.00173 0.00411 0.00530
O14 -0.00704 -0.08410 0.00332
O15 -0.00324 0.00462 0.00556
O16 0.05199 -0.04065 0.13013
O17 -0.00261 0.00677 -0.00922
O18 -0.00303 0.00339 0.00419
O19 0.00017 -0.00067 0.00059
O20 -0.00038 0.00096 0.00429
O21 -0.00015 -0.00030 0.00101
O22 0.00106 -0.00386 -0.00125
O23 0.00452 0.00272 0.00472
O24 -0.00112 0.00038 -0.00709
O25 -0.00108 -0.00164 -0.00048
O26 0.00202 0.00223 0.00279
O27 -0.00078 -0.00708 0.00752
O28 0.00004 -0.00009 0.00411
O29 -0.00113 -0.00012 0.00333
O30 0.00123 -0.00251 -0.00006
O31 -0.00018 -0.00062 0.00009
O32 0.00100 -0.00253 -0.00296
Mg1 0.00070 -0.00099 -0.00634
Mg2 0.00581 -0.00196 -0.00983
Mg3 -0.00077 0.00089 -0.00667
Mg4 0.00042 0.00152 -0.00128

O9 moved by 0.00212 0.00145 -0.01478; energy -32249.286855
Li1 0.00050 0.00089 0.00207
Li2 0.00209 -0.00886 0.00523
Li3 0.00000 0.00148 -0.00282
Li4 0.00005 -0.00019 0.00449
Li5 -0.00164 -0.00150 0.00057
Li6 -0.00027 0.00007 -0.00767
Li7 0.00021 0.00067 0.00073
Li8 0.00038 0.00050 0.00307
Li9 -0.00029 0.00042 -0.00283
Li10 0.00038 0.00056 0.00242
Li11 0.00316 -0.00239 0.00113
Li12 0.00006 0.00129 0.00235
Li13 0.00080 0.00731 -0.00097
Li14 -0.00093 0.00011 0.00220
Li15 -0.00231 -0.00390 -0.00009
Li16 0.00235 0.00023 0.00393
N1 0.00429 -0.00899 -0.00595
N2 0.00332 0.00798 0.00510
N3 -0.03036 0.24136 -0.43073
N4 0.00352 0.00798 0.01179
N5 -0.00157 0.01438 -0.02180
N6 -0.00350 -0.00495 0.00952
N7 0.00323 -0.00777 -0.00337
N8 -0.00197 -0.00359 0.00693
O1 -0.00155 0.00250 0.00242
O2 -0.00200 0.00317 -0.00418
O3 0.00277 -0.00497 -0.00640
O4 0.00038 -0.00045 -0.00371
O5 -0.00280 -0.00146 -0.00540
O6 -0.00132 -0.00573 0.00355
O7 -0.00037 0.00261 -0.00159
O8 -0.00358 0.00427 0.00484
O9 0.07401 -0.37087 0.57539
O10 0.00282 0.00293 -0.00647
O11 -0.00248 -0.00375 -0.00013
O12 -0.00113 0.00119 -0.00612
O13 0.00050 -0.00079 -0.00288
O14 0.00668 0.08411 -0.00213
O15 0.00148 -0.00563 -0.00727
O16 -0.05330 0.04480 -0.13373
O17 0.00452 -0.00854 0.01237
O18 0.00220 -0.00439 -0.00417
O19 0.00152 0.00443 -0.00396
O20 0.00047 0.00100 -0.00461
O21 0.00038 -0.00059 -0.00318
O22 -0.00042 0.00516 0.00360
O23 -0.00541 -0.00506 -0.00626
O24 0.00139 0.00031 0.00759
O25 0.00006 0.00181 0.00134
O26 -0.00083 -0.00273 -0.00176
O27 0.00152 0.00945 -0.00963
O28 0.00033 -0.00039 -0.00444
O29 0.00141 0.00037 -0.00477
O30 -0.00144 0.00448 0.00253
O31 0.00001 -0.00003 -0.00070
O32 -0.00112 0.00239 0.00349
Mg1 -0.00041 -0.00097 0.00417
Mg2 -0.00616 -0.00124 0.01055
Mg3 0.00003 -0.00130 0.00536
Mg4 0.00039 0.00088 0.00096

O10 moved by 0.01500 0.00000 -0.00001; energy -32249.289741
Li1 0.00304 0.00055 -0.00037
Li2 0.01658 0.00007 -0.00307
Li3 -0.00037 -0.00004 -0.00063
Li4 0.00410 -0.00006 0.00127
Li5 0.01224 -0.00102 -0.00087
Li6 0.00040 0.00038 0.00019
Li7 0.00759 0.00061 -0.00007
Li8 -0.00369 0.00091 0.00039
Li9 0.00012 0.00032 -0.00108
Li10 -0.00004 -0.00049 0.00081
Li11 0.00082 -0.00041 0.00009
Li12 -0.00236 0.00083 0.00040
Li13 -0.00036 -0.00044 -0.00177
Li14 -0.00031 0.00083 -0.00079
Li15 -0.00017 -0.00021 0.00026
Li16 -0.00574 -0.00016 -0.00003
N1 -0.00005 0.00011 0.00056
N2 0.00006 -0.00017 -0.00118
N3 0.00117 0.00242 0.00279
N4 -0.00097 0.00239 -0.00025
N5 -0.00297 -0.00078 -0.00779
N6 -0.00209 -0.00164 0.00353
N7 0.00430 -0.00253 -0.00552
N8 -0.00024 -0.00151 0.00274
O1 0.00040 -0.00007 -0.00043
O2 0.04624 0.00002 -0.00054
O3 0.00019 -0.00175 0.00055
O4 0.00487 -0.00863 0.00600
O5 -0.00059 0.00063 0.00086
O6 0.00149 0.00007 0.00179
O7 0.00000 -0.00021 -0.00035
O8 0.00057 -0.00097 -0.00150
O9 -0.00048 0.00041 -0.00143
O10 -0.20164 -0.00169 0.01052
O11 -0.00044 -0.00088 0.00128
O12 0.00656 0.01494 0.01325
O13 0.00232 0.00170 0.00119
O14 -0.00139 -0.00109 -0.00211
O15 -0.00102 -0.00066 -0.00074
O16 0.00160 0.00323 -0.00555
O17 0.00143 -0.00196 0.00468
O18 -0.00321 -0.00042 -0.00010
O19 0.00064 0.00125 -0.00120
O20 0.00654 -0.01364 -0.01406
O21 0.00097 -0.00028 -0.00064
O22 0.00107 -0.00088 0.00007
O23 -0.00027 -0.00096 -0.00092
O24 0.00350 -0.00105 0.00528
O25 -0.00112 -0.00079 0.00221
O26 0.00312 -0.00023 0.00051
O27 0.00050 0.00177 -0.00140
O28 0.00469 0.00799 -0.00599
O29 -0.00060 -0.00001 -0.00101
O30 -0.00146 0.00273 0.00208
O31 -0.00013 -0.00022 -0.00017
O32 0.00008 0.00254 0.00435
Mg1 0.04222 -0.00065 -0.02325
Mg2 0.02216 -0.00136 0.00073
Mg3 0.03668 -0.00002 0.01654
Mg4 -0.00651 0.00120 -0.00011

O10 moved by -0.01500 0.00000 0.00001; energy -32249.289742
Li1 -0.00205 0.00036 -0.00032
Li2 -0.01746 -0.00077 0.00431
Li3 0.00082 0.00041 0.00031
Li4 -0.00339 0.00026 0.00134
Li5 -0.01057 0.00006 0.00246
Li6 -0.00082 -0.00040 -0.00057
Li7 -0.00725 0.00008 -0.00003
Li8 0.00385 0.00074 0.00054
Li9 0.00017 -0.00030 -0.00146
Li10 -0.00017 0.00068 -0.00071
Li11 -0.00016 -0.00009 0.00047
Li12 0.00222 0.00100 0.00040
Li13 -0.00030 0.00033 -0.00159
Li14 -0.00064 -0.00039 0.00075
Li15 0.00081 -0.00034 0.00003
Li16 0.00518 -0.00036 -0.00028
N1 0.00190 -0.00112 -0.00641
N2 -0.00087 0.00120 -0.00113
N3 -0.00485 0.00144 -0.00990
N4 0.00022 0.00121 0.00008
N5 0.00165 0.00200 0.00325
N6 -0.00077 -0.00099 0.00252
N7 -0.00184 -0.00002 0.00320
N8 -0.00197 -0.00218 0.00417
O1 -0.00028 -0.00095 0.00231
O2 -0.04628 0.00007 -0.00054
O3 -0.00094 -0.00082 0.00017
O4 -0.00423 0.00798 -0.00571
O5 0.00158 0.00068 0.00031
O6 -0.00168 -0.00085 -0.00137
O7 0.00002 -0.00013 -0.00016
O8 -0.00210 0.00197 0.00453
O9 0.00179 -0.00267 0.00441
O10 0.20162 -0.00029 -0.00624
O11 0.00068 -0.00182 0.00151
O12 -0.00804 -0.01302 -0.01301
O13 -0.00007 0.00161 0.00124
O14 0.00128 -0.00011 0.00234
O15 -0.00068 -0.00033 -0.00106
O16 -0.00009 -0.00145 0.00770
O17 0.00044 0.00026 -0.00160
O18 0.00234 -0.00047 0.00012
O19 0.00105 0.00251 -0.00216
O20 -0.00658 0.01555 0.01365
O21 -0.00075 -0.00061 -0.00151
O22 -0.00049 0.00194 0.00223
O23 -0.00067 -0.00137 -0.00068
O24 -0.00320 0.00171 -0.00482
O25 0.00009 0.00091 -0.00131
O26 -0.00190 -0.00020 0.00051
O27 0.00022 0.00069 -0.00072
O28 -0.00440 -0.00845 0.00562
O29 0.00088 0.00025 -0.00041
O30 0.00129 -0.00085 0.00039
O31 -0.00005 -0.00043 -0.00043
O32 -0.00020 -0.00273 -0.00386
Mg1 -0.03871 -0.00090 0.01807
Mg2 -0.02238 -0.00155 -0.00003
Mg3 -0.04056 0.00004 -0.02079
Mg4 0.00732 0.00108 -0.00014

O10 moved by -0.00001 0.01500 0.00000; energy -32249.290185
Li1 0.00054 -0.00072 0.00358
Li2 -0.00035 0.01253 -0.00061
Li3 0.00016 0.00151 -0.00032
Li4 0.00033 -0.00061 -0.00258
Li5 0.00048 0.01195 -0.00059
Li6 -0.00006 0.00144 -0.00032
Li7 0.00008 -0.01993 0.00199
Li8 0.00034 0.00067 -0.00219
Li9 0.00059 -0.00298 -0.00049
Li10 -0.00059 -0.00530 -0.00033
Li11 0.00046 -0.00171 0.00018
Li12 0.00006 0.00117 0.00322
Li13 -0.00081 -0.00302 -0.00110
Li14 0.00003 -0.00531 -0.00033
Li15 0.00026 -0.00160 0.00018
Li16 -0.00005 -0.00103 0.00190
N1 0.00194 -0.00245 -0.00905
N2 0.00049 0.00314 -0.00030
N3 0.00230 0.00470 0.00685
N4 0.00075 0.00454 0.00122
N5 0.00215 0.00550 0.00480
N6 -0.00034 -0.00335 0.00196
N7 0.00636 -0.00507 -0.00998
N8 -0.00010 -0.00374 0.00248
O1 -0.00022 -0.00134 0.00313
O2 -0.00011 -0.01081 -0.00069
O3 -0.00042 -0.00185 0.00007
O4 -0.00968 0.00998 -0.01027
O5 0.00010 -0.00100 -0.00077
O6 -0.00084 -0.00304 -0.00073
O7 -0.00102 0.00142 -0.00026
O8 -0.00375 0.00231 0.00698
O9 -0.00116 0.00048 -0.00178
O10 -0.00056 -0.14117 -0.01534
O11 0.00014 -0.00205 0.00140
O12 0.01166 0.01028 0.01407
O13 0.00089 0.00018 0.00043
O14 -0.00014 -0.00343 -0.00210
O15 -0.00178 -0.00257 -0.00103
O16 0.00291 0.00178 -0.00900
O17 0.00051 -0.00017 -0.00163
O18 -0.00036 0.01274 -0.00036
O19 0.00099 0.00247 -0.00166
O20 -0.01299 0.01177 0.01545
O21 -0.00021 0.00092 -0.00025
O22 -0.00023 0.00354 0.00302
O23 -0.00146 -0.00328 -0.00077
O24 -0.00519 -0.00012 -0.00655
O25 -0.00149 -0.00151 0.00336
O26 0.00062 0.00619 0.00056
O27 0.00044 0.00181 -0.00096
O28 0.01054 0.01009 -0.01067
O29 -0.00017 0.00138 0.00019
O30 -0.00204 0.00459 0.00260
O31 -0.00110 0.00134 -0.00027
O32 0.00083 0.00418 0.00842
Mg1 0.00264 0.02440 -0.00202
Mg2 0.00026 0.04662 0.01217
Mg3 -0.00300 0.02548 -0.00162
Mg4 0.00039 -0.00188 -0.00329

O10 moved by 0.00001 -0.01500 0.00000; energy -32249.290157
Li1 0.00045 0.00163 -0.00424
Li2 0.00103 -0.01342 0.00058
Li3 0.00029 -0.00114 0.00001
Li4 0.00038 0.00081 0.00521
Li5 -0.00013 -0.01306 0.00128
Li6 -0.00036 -0.00146 -0.00006
Li7 0.00025 0.02062 -0.00209
Li8 -0.00018 0.00098 0.00311
Li9 -0.00033 0.00300 -0.00206
Li10 0.00040 0.00548 0.00045
Li11 0.00019 0.00120 0.00037
Li12 -0.00020 0.00068 -0.00243
Li13 0.00017 0.00291 -0.00228
Li14 -0.00100 0.00576 0.00031
Li15 0.00038 0.00105 0.00011
Li16 -0.00050 0.00041 -0.00224
N1 -0.00013 0.00146 0.00324
N2 -0.00130 -0.00213 -0.00204
N3 -0.00603 -0.00088 -0.01401
N4 -0.00150 -0.00094 -0.00140
N5 -0.00347 -0.00440 -0.00935
N6 -0.00252 0.00072 0.00409
N7 -0.00387 0.00252 0.00764
N8 -0.00211 0.00006 0.00443
O1 0.00035 0.00033 -0.00125
O2 0.00007 0.01072 -0.00035
O3 -0.00034 -0.00072 0.00065
O4 0.01012 -0.01065 0.01049
O5 0.00089 0.00231 0.00195
O6 0.00066 0.00233 0.00112
O7 0.00103 -0.00177 -0.00025
O8 0.00218 -0.00132 -0.00396
O9 0.00251 -0.00276 0.00478
O10 0.00056 0.14775 0.01741
O11 0.00010 -0.00064 0.00140
O12 -0.01334 -0.00825 -0.01384
O13 0.00137 0.00315 0.00204
O14 0.00001 0.00228 0.00231
O15 0.00008 0.00158 -0.00076
O16 -0.00149 0.00003 0.01121
O17 0.00135 -0.00151 0.00471
O18 -0.00052 -0.01372 0.00038
O19 0.00070 0.00129 -0.00170
O20 0.01319 -0.00978 -0.01592
O21 0.00043 -0.00180 -0.00189
O22 0.00083 -0.00249 -0.00073
O23 0.00053 0.00095 -0.00082
O24 0.00555 0.00084 0.00704
O25 0.00045 0.00161 -0.00245
O26 0.00059 -0.00662 0.00047
O27 0.00028 0.00065 -0.00115
O28 -0.01005 -0.01056 0.01022
O29 0.00045 -0.00113 -0.00160
O30 0.00187 -0.00271 -0.00014
O31 0.00092 -0.00199 -0.00033
O32 -0.00090 -0.00435 -0.00789
Mg1 -0.00252 -0.02641 -0.00005
Mg2 -0.00064 -0.05686 -0.01309
Mg3 0.00242 -0.02592 0.00037
Mg4 0.00042 0.00436 0.00300

O10 moved by -0.00212 -0.00145 0.01478; energy -32249.290058
Li1 0.00017 0.00277 -0.00312
Li2 -0.00790 -0.00238 0.01907
Li3 -0.00008 0.00063 -0.00385
Li4 -0.00016 -0.00213 -0.00156
Li5 -0.00041 -0.00206 0.01350
Li6 0.00007 -0.00013 -0.00473
Li7 -0.00084 0.00521 0.00836
Li8 0.00067 0.00088 -0.00176
Li9 -0.00034 0.00069 0.00153
Li10 0.00067 0.00004 0.00200
Li11 -0.00021 0.00109 -0.00347
Li12 0.00018 0.00082 -0.00162
Li13 0.00039 0.00124 0.00126
Li14 -0.00140 -0.00010 0.00218
Li15 0.00082 0.00098 -0.00368
Li16 0.00056 0.00036 0.00555
N1 0.00133 -0.00118 -0.00839
N2 -0.00215 0.00115 -0.00887
N3 -0.00192 0.01529 -0.01397
N4 -0.00407 -0.00083 -0.01127
N5 -0.00242 0.00133 -0.01080
N6 0.00048 -0.00020 -0.00261
N7 0.00390 -0.00383 -0.00725
N8 0.00098 -0.00114 -0.00246
O1 0.00008 -0.00069 0.00320
O2 -0.00645 0.00157 -0.01364
O3 0.00036 -0.00376 0.00712
O4 0.00719 -0.00870 0.00027
O5 0.00308 0.00385 0.00905
O6 0.00038 -0.00120 0.00220
O7 -0.00035 -0.00010 0.00145
O8 -0.00379 0.00269 0.00500
O9 0.00275 -0.00820 0.00856
O10 0.03625 -0.00275 -0.15693
O11 0.00074 -0.00356 0.00607
O12 0.00797 0.01193 -0.00004
O13 0.00208 0.00235 0.00547
O14 -0.00600 -0.00781 0.00950
O15 -0.00011 0.00120 0.00184
O16 -0.00318 -0.00433 0.00798
O17 0.00060 -0.00258 0.00640
O18 0.00014 -0.00195 -0.00694
O19 0.00037 -0.00007 0.00205
O20 -0.01128 0.01740 0.00397
O21 -0.00124 -0.00008 0.00237
O22 -0.00035 0.00174 0.00293
O23 -0.00019 -0.00080 0.00134
O24 0.00614 -0.00209 0.00531
O25 -0.00032 -0.00032 0.00269
O26 0.00025 -0.00081 -0.00635
O27 -0.00017 -0.00079 0.00261
O28 -0.00834 -0.01108 0.00160
O29 -0.00089 0.00052 0.00235
O30 -0.00158 0.00240 0.00228
O31 -0.00051 0.00015 0.00145
O32 0.00161 0.00373 0.00435
Mg1 -0.02359 -0.00383 0.04052
Mg2 -0.00317 0.00046 0.02657
Mg3 0.01187 -0.00309 0.03480
Mg4 0.00137 0.00016 0.00857

O10 moved by 0.00212 0.00145 -0.01478; energy -32249.290041
Li1 0.00083 -0.00193 0.00246
Li2 0.00700 0.00168 -0.01799
Li3 0.00053 -0.00027 0.00354
Li4 0.00088 0.00240 0.00419
Li5 0.00136 0.00104 -0.01245
Li6 -0.00049 0.00008 0.00434
Li7 0.00119 -0.00452 -0.00852
Li8 -0.00052 0.00077 0.00268
Li9 0.00063 -0.00067 -0.00407
Li10 -0.00088 0.00014 -0.00189
Li11 0.00086 -0.00159 0.00402
Li12 -0.00033 0.00102 0.00241
Li13 -0.00104 -0.00134 -0.00461
Li14 0.00046 0.00054 -0.00222
Li15 -0.00017 -0.00151 0.00397
Li16 -0.00111 -0.00098 -0.00589
N1 0.00049 0.00018 0.00259
N2 0.00133 -0.00013 0.00653
N3 -0.00173 -0.01119 0.00687
N4 0.00338 0.00453 0.01117
N5 0.00111 -0.00014 0.00627
N6 -0.00333 -0.00243 0.00864
N7 -0.00146 0.00126 0.00498
N8 -0.00317 -0.00255 0.00934
O1 0.00005 -0.00031 -0.00134
O2 0.00641 -0.00163 0.01261
O3 -0.00114 0.00120 -0.00646
O4 -0.00670 0.00805 0.00016
O5 -0.00212 -0.00260 -0.00804
O6 -0.00057 0.00045 -0.00182
O7 0.00036 -0.00023 -0.00195
O8 0.00223 -0.00169 -0.00200
O9 -0.00140 0.00583 -0.00552
O10 -0.03721 0.00135 0.15888
O11 -0.00049 0.00085 -0.00326
O12 -0.00958 -0.00994 0.00055
O13 0.00017 0.00097 -0.00301
O14 0.00573 0.00649 -0.00906
O15 -0.00160 -0.00222 -0.00366
O16 0.00457 0.00604 -0.00585
O17 0.00125 0.00089 -0.00334
O18 -0.00102 0.00104 0.00695
O19 0.00131 0.00381 -0.00540
O20 0.01148 -0.01558 -0.00418
O21 0.00145 -0.00080 -0.00451
O22 0.00095 -0.00070 -0.00064
O23 -0.00075 -0.00153 -0.00293
O24 -0.00579 0.00276 -0.00489
O25 -0.00070 0.00045 -0.00182
O26 0.00097 0.00037 0.00738
O27 0.00089 0.00324 -0.00471
O28 0.00882 0.01070 -0.00188
O29 0.00117 -0.00027 -0.00375
O30 0.00142 -0.00054 0.00018
O31 0.00033 -0.00078 -0.00204
O32 -0.00168 -0.00391 -0.00391
Mg1 0.02725 0.00220 -0.04515
Mg2 0.00294 -0.00349 -0.02588
Mg3 -0.01421 0.00289 -0.03718
Mg4 -0.00057 0.00231 -0.00888

O11 moved by 0.01500 0.00000 -0.00001; energy -32249.290465
Li1 0.00031 0.00031 0.00061
Li2 -0.00008 -0.00019 -0.00058
Li3 0.00873 0.00279 -0.00115
Li4 0.00108 0.00047 0.00181
Li5 0.00055 -0.00083 0.00018
Li6 0.00691 -0.00245 -0.00053
Li7 0.00047 0.00027 -0.00029
Li8 -0.00120 0.00162 0.00257
Li9 0.00024 0.00030 -0.00143
Li10 -0.00023 -0.00005 0.00016
Li11 0.00161 -0.00072 -0.00042
Li12 0.00047 -0.00034 0.00053
Li13 -0.00044 -0.00028 -0.00199
Li14 -0.00039 0.00031 0.00015
Li15 -0.00069 -0.00022 -0.00005
Li16 -0.00096 -0.00016 -0.00030
N1 0.00146 -0.00043 -0.00358
N2 0.14086 0.00107 0.02730
N3 -0.00360 0.00113 -0.00771
N4 -0.00232 0.00154 0.00111
N5 0.00114 0.00102 0.00097
N6 -0.00214 0.00185 0.00320
N7 0.00119 -0.00105 -0.00201
N8 0.00241 -0.00624 0.00399
O1 0.00082 -0.00066 0.00142
O2 0.00043 0.00014 0.00035
O3 0.01316 -0.00139 -0.00092
O4 0.00071 -0.00021 0.00006
O5 0.00042 0.00089 0.00078
O6 0.00093 -0.00101 -0.00189
O7 0.00266 -0.00625 -0.00091
O8 -0.00086 0.00050 0.00187
O9 0.00242 0.00015 0.00448
O10 -0.00062 -0.00022 0.00078
O11 -0.10510 -0.01261 -0.05382
O12 -0.00092 0.00103 -0.00076
O13 -0.03018 -0.00973 0.04580
O14 0.00135 -0.00032 0.00376
O15 -0.00193 -0.00027 -0.00109
O16 0.00178 0.00149 0.00316
O17 0.00261 -0.00329 -0.00203
O18 -0.00109 -0.00048 0.00041
O19 0.00004 0.00439 -0.00288
O20 -0.00096 -0.00062 0.00128
O21 -0.00147 0.00149 -0.00011
O22 0.00029 0.00059 0.00132
O23 -0.04225 0.02158 -0.02003
O24 -0.00150 0.00003 -0.00115
O25 -0.00106 -0.00061 0.00129
O26 0.00107 -0.00028 0.00081
O27 0.00056 -0.00011 -0.00063
O28 -0.00074 0.00114 0.00030
O29 0.00119 -0.00161 -0.00267
O30 -0.00015 0.00075 0.00147
O31 0.00094 0.00751 0.00157
O32 -0.00024 0.00004 0.00094
Mg1 0.00262 -0.00121 -0.00410
Mg2 0.00126 -0.00158 -0.00014
Mg3 -0.00144 0.00017 -0.00062
Mg4 -0.00012 0.00093 -0.00070

O11 moved by -0.01500 0.00000 0.00001; energy -32249.290456
Li1 0.00068 0.00057 -0.00133
Li2 0.00069 -0.00068 0.00055
Li3 -0.00783 -0.00204 0.00051
Li4 -0.00039 -0.00024 0.00079
Li5 -0.00019 -0.00027 0.00048
Li6 -0.00777 0.00292 -0.00015
Li7 -0.00014 0.00031 0.00021
Li8 0.00141 -0.00005 -0.00155
Li9 0.00004 -0.00027 -0.00109
Li10 0.00003 0.00024 -0.00006
Li11 -0.00095 0.00019 0.00091
Li12 -0.00061 0.00223 0.00026
Li13 -0.00022 0.00018 -0.00135
Li14 -0.00056 0.00013 -0.00019
Li15 0.00134 -0.00030 0.00034
Li16 0.00041 -0.00044 -0.00002
N1 0.00036 -0.00059 -0.00219
N2 -0.14230 0.00359 -0.03407
N3 -0.00002 0.00280 0.00069
N4 0.00155 0.00240 -0.00161
N5 -0.00241 0.00019 -0.00539
N6 -0.00068 -0.00457 0.00284
N7 0.00125 -0.00153 -0.00023
N8 -0.00456 0.00250 0.00289
O1 -0.00069 -0.00031 0.00041
O2 -0.00047 -0.00017 -0.00145
O3 -0.01390 -0.00132 0.00184
O4 -0.00018 -0.00049 0.00028
O5 0.00055 0.00040 0.00047
O6 -0.00110 0.00022 0.00221
O7 -0.00270 0.00608 0.00043
O8 -0.00067 0.00049 0.00111
O9 -0.00112 -0.00247 -0.00158
O10 0.00050 -0.00026 -0.00030
O11 0.10641 0.00429 0.06273
O12 -0.00071 0.00100 0.00108
O13 0.03159 0.01332 -0.04353
O14 -0.00151 -0.00091 -0.00356
O15 0.00022 -0.00083 -0.00070
O16 -0.00032 0.00030 -0.00109
O17 -0.00074 0.00155 0.00498
O18 0.00022 -0.00044 -0.00043
O19 0.00162 -0.00061 -0.00047
O20 0.00110 0.00262 -0.00167
O21 0.00165 -0.00232 -0.00200
O22 0.00031 0.00045 0.00096
O23 0.04173 -0.02341 0.01779
O24 0.00177 0.00066 0.00152
O25 0.00006 0.00079 -0.00046
O26 0.00013 -0.00016 0.00019
O27 0.00016 0.00261 -0.00149
O28 0.00114 -0.00166 -0.00064
O29 -0.00094 0.00190 0.00130
O30 -0.00001 0.00114 0.00097
O31 -0.00114 -0.00802 -0.00212
O32 0.00015 -0.00023 -0.00051
Mg1 -0.00239 -0.00071 0.00198
Mg2 -0.00150 -0.00165 0.00077
Mg3 0.00077 -0.00053 -0.00067
Mg4 0.00094 0.00149 0.00043

O11 moved by -0.00001 0.01500 0.00000; energy -32249.288140
Li1 0.00039 0.00070 -0.00223
Li2 0.00042 -0.00043 0.00142
Li3 0.00095 -0.00023 0.00032
Li4 -0.00217 -0.00096 0.00158
Li5 0.00008 -0.00032 0.00207
Li6 -0.00100 -0.00140 0.00069
Li7 -0.00026 0.00020 0.00106
Li8 0.00425 -0.00289 0.00755
Li9 0.00016 -0.00018 0.00007
Li10 -0.00014 -0.00022 -0.00010
Li11 0.00016 -0.00474 -0.00654
Li12 -0.00009 0.00318 -0.00262
Li13 -0.00030 -0.00009 -0.00062
Li14 -0.00047 -0.00017 0.00000
Li15 0.00029 -0.00058 -0.00073
Li16 0.00032 -0.00054 0.00136
N1 0.00030 -0.00230 0.00037
N2 0.00218 0.30638 -0.17355
N3 0.00067 0.00985 -0.00336
N4 -0.00108 0.01397 -0.01214
N5 0.00080 0.00862 -0.00126
N6 -0.00035 -0.01178 0.00377
N7 0.00023 -0.00457 0.00467
N8 0.00688 -0.01764 0.00151
O1 0.00025 0.00161 -0.00159
O2 -0.00042 -0.00054 -0.00312
O3 -0.00037 -0.00754 0.00774
O4 -0.00037 -0.00136 -0.00022
O5 0.00060 -0.00026 0.00471
O6 0.00045 -0.00480 -0.00278
O7 -0.00583 0.01134 0.00095
O8 -0.00058 0.00046 -0.00017
O9 0.00190 -0.00266 0.00396
O10 0.00041 -0.00094 -0.00198
O11 -0.00811 -0.41090 0.29203
O12 -0.00200 0.00178 -0.00154
O13 -0.00595 -0.04240 -0.01758
O14 -0.00316 -0.00480 -0.00320
O15 -0.00040 -0.00559 0.00062
O16 0.00000 -0.00106 -0.00020
O17 -0.00168 -0.00055 0.00509
O18 0.00011 0.00005 -0.00215
O19 -0.00158 0.00806 -0.00369
O20 0.00209 0.00255 -0.00627
O21 -0.00421 0.00522 0.00315
O22 0.00033 0.00115 0.00066
O23 0.01179 0.12390 -0.09874
O24 -0.00063 -0.00095 -0.00112
O25 0.00030 0.00676 -0.00701
O26 0.00023 0.00009 -0.00138
O27 0.00157 0.00580 -0.00250
O28 0.00149 -0.00252 -0.00184
O29 -0.00100 0.00399 0.00273
O30 -0.00043 0.00337 0.00014
O31 0.00319 0.01666 0.00471
O32 0.00081 0.00001 -0.00279
Mg1 -0.00209 0.00007 0.00337
Mg2 -0.00128 -0.00165 0.00294
Mg3 0.00127 0.00042 0.00161
Mg4 0.00113 0.00144 0.00216

O11 moved by 0.00001 -0.01500 0.00000; energy -32249.288093
Li1 0.00060 0.00021 0.00151
Li2 0.00020 -0.00043 -0.00147
Li3 -0.00018 0.00067 -0.00086
Li4 0.00294 0.00117 0.00100
Li5 0.00028 -0.00076 -0.00144
Li6 0.00021 0.00152 -0.00132
Li7 0.00059 0.00038 -0.00114
Li8 -0.00414 0.00446 -0.00672
Li9 0.00012 0.00019 -0.00261
Li10 -0.00007 0.00042 0.00018
Li11 0.00051 0.00418 0.00720
Li12 -0.00005 -0.00126 0.00336
Li13 -0.00035 -0.00003 -0.00274
Li14 -0.00047 0.00064 -0.00007
Li15 0.00034 0.00000 0.00106
Li16 -0.00088 -0.00005 -0.00172
N1 0.00153 0.00128 -0.00614
N2 -0.00194 -0.31913 0.19257
N3 -0.00437 -0.00592 -0.00383
N4 0.00037 -0.01045 0.01205
N5 -0.00210 -0.00735 -0.00337
N6 -0.00254 0.00920 0.00227
N7 0.00221 0.00201 -0.00693
N8 -0.00900 0.01392 0.00544
O1 -0.00013 -0.00260 0.00341
O2 0.00038 0.00053 0.00205
O3 -0.00036 0.00499 -0.00709
O4 0.00091 0.00064 0.00057
O5 0.00035 0.00157 -0.00357
O6 -0.00062 0.00399 0.00316
O7 0.00569 -0.01152 -0.00142
O8 -0.00095 0.00053 0.00316
O9 -0.00056 0.00040 -0.00095
O10 -0.00053 0.00047 0.00250
O11 0.00839 0.42570 -0.31369
O12 0.00040 0.00028 0.00191
O13 0.00793 0.04674 0.01863
O14 0.00303 0.00353 0.00349
O15 -0.00132 0.00466 -0.00243
O16 0.00147 0.00285 0.00233
O17 0.00358 -0.00118 -0.00202
O18 -0.00098 -0.00098 0.00217
O19 0.00325 -0.00428 0.00025
O20 -0.00199 -0.00053 0.00605
O21 0.00440 -0.00612 -0.00523
O22 0.00027 -0.00010 0.00161
O23 -0.01362 -0.13171 0.10218
O24 0.00094 0.00163 0.00155
O25 -0.00132 -0.00648 0.00774
O26 0.00098 -0.00054 0.00242
O27 -0.00086 -0.00335 0.00039
O28 -0.00110 0.00198 0.00152
O29 0.00127 -0.00372 -0.00411
O30 0.00027 -0.00148 0.00230
O31 -0.00317 -0.01706 -0.00521
O32 -0.00090 -0.00020 0.00324
Mg1 0.00232 -0.00205 -0.00550
Mg2 0.00106 -0.00158 -0.00238
Mg3 -0.00195 -0.00080 -0.00289
Mg4 -0.00030 0.00097 -0.00244

O11 moved by -0.00212 -0.00145 0.01478; energy -32249.286649
Li1 0.00078 0.00006 0.00164
Li2 0.00000 0.00015 -0.00319
Li3 0.00395 0.00474 -0.00104
Li4 0.00163 0.00099 0.00215
Li5 0.00044 0.00000 -0.00335
Li6 -0.00386 0.00298 -0.00174
Li7 0.00047 0.00023 -0.00235
Li8 -0.00121 0.00841 -0.00459
Li9 0.00003 -0.00059 -0.00384
Li10 0.00000 0.00043 -0.00052
Li11 0.00028 -0.00081 0.00739
Li12 -0.00081 -0.00637 0.00075
Li13 -0.00041 -0.00058 -0.00382
Li14 -0.00050 0.00021 -0.00068
Li15 0.00057 -0.00185 0.00259
Li16 -0.00030 0.00039 -0.00330
N1 0.00199 0.00100 -0.00729
N2 0.01078 -0.23626 0.44345
N3 -0.00658 -0.00538 -0.00987
N4 0.00079 -0.01052 0.02172
N5 -0.00588 -0.00423 -0.01403
N6 -0.00402 0.00503 0.00520
N7 0.00306 0.00176 -0.00872
N8 -0.00555 0.00696 0.00704
O1 -0.00062 -0.00327 0.00378
O2 0.00018 0.00018 0.00636
O3 -0.00369 0.00661 -0.01170
O4 0.00232 0.00255 0.00307
O5 0.00035 0.00014 -0.00784
O6 -0.00182 0.00442 0.00643
O7 0.00152 -0.00396 -0.00171
O8 -0.00101 0.00079 0.00416
O9 0.00347 0.00134 0.00305
O10 -0.00014 -0.00017 0.00507
O11 -0.04577 0.35736 -0.60459
O12 0.00263 -0.00275 0.00482
O13 0.04482 -0.03210 0.15001
O14 0.00561 0.00307 0.00655
O15 -0.00098 0.00408 -0.00409
O16 0.00169 0.00340 0.00535
O17 -0.00200 0.00247 0.00874
O18 -0.00064 -0.00047 0.00460
O19 0.00253 -0.00109 -0.00318
O20 -0.00308 -0.00237 0.00573
O21 0.00332 -0.00425 -0.00486
O22 0.00017 0.00052 0.00176
O23 -0.00627 -0.08771 0.00454
O24 0.00413 0.00209 0.00573
O25 -0.00152 -0.00783 0.00948
O26 0.00064 0.00022 0.00453
O27 -0.00008 -0.00045 -0.00197
O28 -0.00240 0.00374 0.00407
O29 0.00160 -0.00218 -0.00413
O30 0.00028 -0.00162 0.00289
O31 0.00098 -0.00571 -0.00332
O32 -0.00138 -0.00001 0.00485
Mg1 0.00719 -0.00119 -0.01119
Mg2 0.00008 -0.00155 -0.00539
Mg3 -0.00757 -0.00104 -0.01008
Mg4 -0.00015 0.00006 -0.00511

O11 moved by 0.00212 0.00145 -0.01478; energy -32249.286848
Li1 0.00019 0.00082 -0.00227
Li2 0.00061 -0.00102 0.00311
Li3 -0.00292 -0.00392 0.00044
Li4 -0.00092 -0.00074 0.00051
Li5 -0.00007 -0.00109 0.00395
Li6 0.00322 -0.00281 0.00127
Li7 -0.00014 0.00034 0.00224
Li8 0.00139 -0.00663 0.00551
Li9 0.00026 0.00062 0.00128
Li10 -0.00020 -0.00024 0.00063
Li11 0.00039 0.00032 -0.00678
Li12 0.00069 0.00807 0.00012
Li13 -0.00024 0.00047 0.00044
Li14 -0.00044 0.00025 0.00065
Li15 0.00007 0.00131 -0.00230
Li16 -0.00026 -0.00096 0.00293
N1 -0.00014 -0.00200 0.00143
N2 -0.00692 0.20340 -0.40380
N3 0.00288 0.00927 0.00273
N4 -0.00153 0.01391 -0.02156
N5 0.00464 0.00530 0.00942
N6 0.00115 -0.00752 0.00086
N7 -0.00059 -0.00425 0.00626
N8 0.00321 -0.01040 -0.00012
O1 0.00074 0.00225 -0.00189
O2 -0.00022 -0.00018 -0.00731
O3 0.00290 -0.00907 0.01226
O4 -0.00173 -0.00315 -0.00269
O5 0.00067 0.00116 0.00887
O6 0.00168 -0.00516 -0.00612
O7 -0.00144 0.00349 0.00118
O8 -0.00053 0.00021 -0.00113
O9 -0.00216 -0.00361 -0.00005
O10 0.00002 -0.00030 -0.00452
O11 0.03831 -0.32318 0.56046
O12 -0.00416 0.00465 -0.00441
O13 -0.04021 0.03338 -0.14080
O14 -0.00582 -0.00425 -0.00638
O15 -0.00069 -0.00499 0.00225
O16 -0.00020 -0.00160 -0.00323
O17 0.00393 -0.00418 -0.00573
O18 -0.00024 -0.00047 -0.00455
O19 -0.00080 0.00474 -0.00014
O20 0.00312 0.00426 -0.00600
O21 -0.00306 0.00329 0.00264
O22 0.00042 0.00053 0.00053
O23 0.00553 0.08407 -0.00698
O24 -0.00385 -0.00138 -0.00530
O25 0.00048 0.00803 -0.00859
O26 0.00057 -0.00066 -0.00348
O27 0.00079 0.00285 -0.00012
O28 0.00272 -0.00415 -0.00435
O29 -0.00131 0.00237 0.00265
O30 -0.00043 0.00348 -0.00041
O31 -0.00120 0.00478 0.00264
O32 0.00127 -0.00017 -0.00435
Mg1 -0.00673 -0.00077 0.00883
Mg2 -0.00030 -0.00167 0.00594
Mg3 0.00664 0.00065 0.00851
Mg4 0.00096 0.00232 0.00478

O12 moved by 0.01500 0.00000 -0.00001; energy -32249.289838
Li1 0.00061 0.00037 -0.00036
Li2 0.00342 -0.00050 -0.00005
Li3 0.00077 0.00003 -0.00053
Li4 0.02120 -0.00030 -0.00401
Li5 -0.00279 -0.00067 0.00011
Li6 -0.00074 0.00010 -0.00023
Li7 0.00025 0.00020 0.00068
Li8 0.02046 0.00215 0.00567
Li9 -0.00223 0.00002 -0.00138
Li10 0.01092 -0.00019 0.00022
Li11 -0.00030 -0.00043 -0.00037
Li12 -0.00026 0.00104 0.00073
Li13 0.00222 -0.00007 -0.00164
Li14 -0.00462 0.00040 0.00020
Li15 0.00096 0.00016 0.00037
Li16 0.01053 0.00021 0.00024
N1 0.00033 -0.00082 -0.00278
N2 -0.00167 -0.00009 -0.00716
N3 -0.00237 0.00253 -0.00419
N4 0.00109 0.00137 0.00539
N5 -0.00056 0.00024 -0.00265
N6 -0.00320 -0.00073 0.00646
N7 0.00198 -0.00066 -0.00180
N8 0.00263 -0.00297 -0.00122
O1 0.00026 -0.00008 0.00075
O2 0.00442 -0.01030 -0.00795
O3 -0.00105 0.00010 -0.00212
O4 -0.00237 -0.00047 -0.00007
O5 0.00179 0.00297 -0.00440
O6 -0.00003 -0.00021 0.00026
O7 0.00117 -0.00164 -0.00123
O8 -0.00162 0.00041 0.00134
O9 0.00108 -0.00169 0.00183
O10 0.00718 0.01231 0.01150
O11 0.00001 -0.00254 0.00469
O12 -0.18822 0.00082 -0.03139
O13 0.00468 -0.00038 0.00609
O14 -0.00013 -0.00071 0.00042
O15 -0.00163 -0.00029 -0.00336
O16 0.00003 0.00086 0.00158
O17 0.00061 -0.00070 0.00181
O18 0.00312 -0.00938 0.00731
O19 0.00008 0.00083 0.00028
O20 0.04735 0.00125 -0.00023
O21 -0.00009 0.00229 0.00359
O22 0.00019 0.00052 0.00115
O23 0.00088 -0.00128 0.00089
O24 0.00111 0.00034 0.00039
O25 -0.00075 -0.00055 0.00092
O26 0.00358 0.00711 -0.00497
O27 0.00091 0.00178 -0.00241
O28 0.00279 -0.00023 -0.00019
O29 0.00148 -0.00139 -0.00379
O30 0.00004 0.00079 0.00141
O31 -0.00180 0.00167 0.00062
O32 0.00093 0.00005 0.00037
Mg1 -0.01099 -0.00103 -0.00021
Mg2 0.04533 -0.00392 0.02420
Mg3 0.02053 -0.00034 0.00012
Mg4 0.00052 0.00170 -0.00090

O12 moved by -0.01500 0.00000 0.00001; energy -32249.289870
Li1 0.00039 0.00053 -0.00032
Li2 -0.00280 -0.00034 0.00003
Li3 -0.00032 0.00034 0.00023
Li4 -0.01886 0.00030 0.00527
Li5 0.00316 -0.00042 0.00052
Li6 0.00032 -0.00012 -0.00014
Li7 0.00009 0.00038 -0.00077
Li8 -0.02227 -0.00078 -0.00621
Li9 0.00251 0.00001 -0.00117
Li10 -0.01113 0.00025 -0.00011
Li11 0.00096 -0.00008 0.00094
Li12 0.00010 0.00081 0.00006
Li13 -0.00287 -0.00006 -0.00170
Li14 0.00368 0.00013 -0.00027
Li15 -0.00031 -0.00071 -0.00007
Li16 -0.01247 -0.00107 0.00045
N1 0.00151 -0.00018 -0.00304
N2 0.00086 0.00106 0.00486
N3 -0.00128 0.00140 -0.00289
N4 -0.00181 0.00231 -0.00552
N5 -0.00077 0.00091 -0.00189
N6 0.00033 -0.00190 -0.00038
N7 0.00047 -0.00190 -0.00051
N8 -0.00484 -0.00073 0.00813
O1 -0.00014 -0.00093 0.00112
O2 -0.00438 0.01033 0.00699
O3 0.00030 -0.00268 0.00281
O4 0.00292 -0.00025 0.00042
O5 -0.00085 -0.00165 0.00550
O6 -0.00016 -0.00054 0.00014
O7 -0.00115 0.00130 0.00072
O8 0.00009 0.00058 0.00167
O9 0.00023 -0.00058 0.00113
O10 -0.00743 -0.01270 -0.01086
O11 0.00022 -0.00014 -0.00193
O12 0.18504 0.00281 0.03038
O13 -0.00242 0.00373 -0.00369
O14 -0.00003 -0.00052 -0.00017
O15 -0.00011 -0.00073 0.00158
O16 0.00143 0.00093 0.00050
O17 0.00126 -0.00099 0.00125
O18 -0.00409 0.00842 -0.00723
O19 0.00161 0.00293 -0.00365
O20 -0.04717 0.00072 -0.00005
O21 0.00033 -0.00316 -0.00574
O22 0.00040 0.00053 0.00114
O23 -0.00181 -0.00102 -0.00251
O24 -0.00079 0.00036 0.00005
O25 -0.00027 0.00067 -0.00004
O26 -0.00230 -0.00757 0.00604
O27 -0.00019 0.00068 0.00029
O28 -0.00242 -0.00027 -0.00011
O29 -0.00121 0.00162 0.00235
O30 -0.00020 0.00108 0.00105
O31 0.00163 -0.00233 -0.00122
O32 -0.00104 -0.00024 0.00010
Mg1 0.01131 -0.00108 -0.00204
Mg2 -0.04225 0.00026 -0.02050
Mg3 -0.02129 -0.00037 -0.00158
Mg4 0.00027 0.00072 0.00059

O12 moved by -0.00001 0.01500 0.00000; energy -32249.290183
Li1 0.00043 -0.00283 0.00015
Li2 0.00060 -0.00109 -0.00431
Li3 0.00036 -0.00146 -0.00021
Li4 -0.00032 0.01425 0.00129
Li5 0.00001 -0.00021 -0.00271
Li6 -0.00027 -0.00148 -0.00005
Li7 -0.00003 -0.00508 -0.00071
Li8 0.00099 0.01405 0.00052
Li9 0.00057 0.00060 0.00102
Li10 -0.00091 -0.01625 0.00224
Li11 0.00018 0.00123 0.00018
Li12 -0.00003 -0.00231 0.00117
Li13 -0.00056 -0.00087 0.00238
Li14 -0.00031 -0.00096 -0.00129
Li15 0.00054 0.00130 0.00003
Li16 -0.00110 0.01453 0.00059
N1 0.00180 -0.00250 -0.00400
N2 0.00205 0.00596 0.00790
N3 -0.00062 0.00405 -0.00260
N4 0.00265 0.00429 0.01107
N5 0.00011 0.00239 -0.00166
N6 0.00035 -0.00299 -0.00281
N7 0.00209 -0.00336 -0.00218
N8 0.00523 -0.00557 -0.00624
O1 0.00009 0.00006 0.00101
O2 -0.00844 0.01094 0.00928
O3 -0.00205 0.00032 -0.00320
O4 0.00022 0.01298 -0.00005
O5 0.00336 0.00183 -0.00915
O6 -0.00086 -0.00191 0.00025
O7 -0.00079 0.00285 0.00157
O8 -0.00094 0.00182 0.00250
O9 0.00070 -0.00160 0.00125
O10 0.01397 0.00901 0.01433
O11 0.00014 -0.00060 -0.00230
O12 -0.00160 -0.14484 -0.01584
O13 -0.00491 0.00194 -0.00697
O14 -0.00116 -0.00242 0.00022
O15 -0.00037 -0.00301 -0.00352
O16 0.00034 -0.00028 0.00039
O17 0.00096 -0.00145 0.00153
O18 -0.01091 0.00972 -0.01199
O19 -0.00032 -0.00009 0.00145
O20 -0.00037 -0.01184 -0.00013
O21 0.00078 0.00410 0.00814
O22 -0.00059 0.00210 0.00130
O23 -0.00113 -0.00397 -0.00188
O24 -0.00002 -0.00078 -0.00028
O25 -0.00038 0.00077 0.00041
O26 0.00792 0.00993 -0.00797
O27 -0.00014 0.00037 0.00101
O28 0.00014 0.00618 -0.00064
O29 -0.00320 0.00155 0.00441
O30 -0.00104 0.00262 0.00138
O31 -0.00253 0.00384 0.00114
O32 -0.00036 0.00151 0.00136
Mg1 0.00030 -0.00199 0.00169
Mg2 -0.00272 0.02574 -0.00127
Mg3 0.00132 0.05760 0.01186
Mg4 0.00077 -0.00860 -0.00109

O12 moved by 0.00001 -0.01500 0.00000; energy -32249.290186
Li1 0.00054 0.00373 -0.00081
Li2 0.00001 0.00025 0.00427
Li3 0.00009 0.00184 -0.00009
Li4 0.00095 -0.01401 0.00132
Li5 0.00036 -0.00086 0.00335
Li6 -0.00016 0.00145 -0.00032
Li7 0.00035 0.00567 0.00060
Li8 -0.00075 -0.01237 0.00040
Li9 -0.00029 -0.00059 -0.00356
Li10 0.00071 0.01563 -0.00198
Li11 0.00048 -0.00174 0.00038
Li12 -0.00009 0.00416 -0.00037
Li13 -0.00009 0.00075 -0.00575
Li14 -0.00064 0.00138 0.00124
Li15 0.00010 -0.00185 0.00027
Li16 0.00051 -0.01513 -0.00088
N1 0.00003 0.00150 -0.00182
N2 -0.00287 -0.00486 -0.01019
N3 -0.00302 -0.00012 -0.00447
N4 -0.00332 -0.00054 -0.01115
N5 -0.00143 -0.00121 -0.00284
N6 -0.00318 0.00035 0.00886
N7 0.00036 0.00080 -0.00013
N8 -0.00749 0.00188 0.01319
O1 0.00003 -0.00108 0.00086
O2 0.00832 -0.01097 -0.01020
O3 0.00127 -0.00288 0.00387
O4 0.00033 -0.01363 0.00041
O5 -0.00233 -0.00054 0.01017
O6 0.00067 0.00115 0.00014
O7 0.00080 -0.00319 -0.00209
O8 -0.00059 -0.00083 0.00050
O9 0.00061 -0.00067 0.00171
O10 -0.01399 -0.00952 -0.01367
O11 0.00011 -0.00210 0.00506
O12 0.00011 0.14028 0.01436
O13 0.00710 0.00136 0.00934
O14 0.00100 0.00119 0.00002
O15 -0.00136 0.00193 0.00176
O16 0.00113 0.00206 0.00168
O17 0.00091 -0.00023 0.00152
O18 0.01014 -0.01065 0.01215
O19 0.00202 0.00387 -0.00484
O20 0.00042 0.01380 -0.00017
O21 -0.00059 -0.00500 -0.01036
O22 0.00118 -0.00105 0.00098
O23 0.00019 0.00159 0.00029
O24 0.00033 0.00148 0.00069
O25 -0.00065 -0.00066 0.00048
O26 -0.00678 -0.01037 0.00911
O27 0.00086 0.00209 -0.00313
O28 0.00023 -0.00668 0.00034
O29 0.00350 -0.00130 -0.00585
O30 0.00088 -0.00075 0.00108
O31 0.00236 -0.00450 -0.00173
O32 0.00026 -0.00170 -0.00089
Mg1 0.00001 0.00013 -0.00390
Mg2 0.00228 -0.02892 0.00172
Mg3 -0.00194 -0.05077 -0.01172
Mg4 0.00006 0.01102 0.00076

O12 moved by -0.00212 -0.00145 0.01478; energy -32249.290267
Li1 0.00100 0.00135 0.00273
Li2 0.00009 -0.00323 -0.00338
Li3 -0.00024 0.00138 -0.00375
Li4 -0.00837 -0.00142 0.02089
Li5 0.00023 -0.00033 -0.00169
Li6 0.00022 0.00110 -0.00385
Li7 0.00076 0.00080 0.00180
Li8 0.00460 0.00041 0.01789
Li9 0.00008 -0.00024 -0.00321
Li10 -0.00138 0.00592 0.01166
Li11 -0.00004 0.00023 -0.00331
Li12 -0.00042 0.00133 0.00327
Li13 -0.00046 0.00284 -0.00541
Li14 -0.00016 -0.00030 0.00446
Li15 0.00068 -0.00027 -0.00421
Li16 -0.00301 -0.00286 0.01478
N1 0.00242 0.00045 -0.00866
N2 -0.00119 0.00262 -0.00926
N3 -0.00640 0.00029 -0.01351
N4 0.00045 0.01587 -0.00817
N5 -0.00272 0.00124 -0.00929
N6 -0.00021 -0.00178 -0.00235
N7 0.00285 -0.00064 -0.00720
N8 0.00195 -0.00482 -0.00300
O1 -0.00039 -0.00246 0.00468
O2 -0.00604 0.01158 0.00008
O3 0.00131 -0.00757 0.00646
O4 0.00099 -0.00169 -0.00657
O5 -0.00355 -0.00435 0.00447
O6 0.00027 0.00000 0.00223
O7 -0.00087 0.00109 0.00144
O8 -0.00156 0.00089 0.00461
O9 0.00176 -0.00372 0.00765
O10 0.01051 0.01087 0.00016
O11 -0.00076 -0.00295 0.00560
O12 -0.00562 0.00056 -0.13449
O13 0.00651 -0.00126 0.00551
O14 0.00096 0.00107 0.00273
O15 -0.00712 -0.00858 0.00709
O16 0.00361 0.00334 0.00827
O17 0.00156 -0.00281 0.00572
O18 0.00784 -0.01036 0.00147
O19 0.00107 0.00148 0.00068
O20 -0.00644 0.00221 -0.01360
O21 0.00141 0.00360 0.00354
O22 0.00004 0.00060 0.00279
O23 0.00027 -0.00302 0.00089
O24 0.00161 0.00097 0.00409
O25 -0.00084 -0.00186 0.00436
O26 -0.00536 -0.01042 0.00230
O27 0.00023 0.00085 0.00133
O28 -0.00022 -0.00066 -0.00709
O29 -0.00282 0.00211 0.00270
O30 -0.00031 0.00134 0.00294
O31 -0.00176 0.00144 0.00077
O32 -0.00128 0.00030 0.00373
Mg1 0.00117 0.00056 0.00919
Mg2 0.01656 -0.00573 0.03902
Mg3 -0.00272 0.00114 0.02503
Mg4 -0.00073 0.00156 0.00300

O12 moved by 0.00212 0.00145 -0.01478; energy -32249.290262
Li1 -0.00001 -0.00047 -0.00342
Li2 0.00051 0.00230 0.00333
Li3 0.00070 -0.00102 0.00346
Li4 0.01065 0.00141 -0.01938
Li5 0.00014 -0.00077 0.00233
Li6 -0.00066 -0.00114 0.00348
Li7 -0.00042 -0.00021 -0.00190
Li8 -0.00508 0.00113 -0.01726
Li9 0.00021 0.00026 0.00067
Li10 0.00116 -0.00590 -0.01146
Li11 0.00069 -0.00072 0.00388
Li12 0.00027 0.00051 -0.00248
Li13 -0.00020 -0.00289 0.00203
Li14 -0.00078 0.00072 -0.00449
Li15 -0.00003 -0.00026 0.00452
Li16 0.00126 0.00202 -0.01423
N1 -0.00060 -0.00144 0.00286
N2 0.00037 -0.00164 0.00693
N3 0.00271 0.00357 0.00638
N4 -0.00119 -0.01243 0.00802
N5 0.00140 -0.00007 0.00477
N6 -0.00263 -0.00086 0.00839
N7 -0.00041 -0.00192 0.00491
N8 -0.00414 0.00116 0.00987
O1 0.00052 0.00146 -0.00282
O2 0.00596 -0.01153 -0.00119
O3 -0.00210 0.00509 -0.00581
O4 -0.00044 0.00098 0.00693
O5 0.00460 0.00573 -0.00332
O6 -0.00047 -0.00075 -0.00184
O7 0.00088 -0.00143 -0.00196
O8 0.00003 0.00009 -0.00162
O9 -0.00042 0.00144 -0.00464
O10 -0.01060 -0.01133 0.00022
O11 0.00102 0.00026 -0.00281
O12 0.00244 0.00251 0.13467
O13 -0.00428 0.00461 -0.00304
O14 -0.00110 -0.00227 -0.00248
O15 0.00555 0.00769 -0.00905
O16 -0.00212 -0.00151 -0.00608
O17 0.00031 0.00113 -0.00267
O18 -0.00865 0.00937 -0.00152
O19 0.00060 0.00226 -0.00403
O20 0.00649 -0.00024 0.01331
O21 -0.00122 -0.00449 -0.00565
O22 0.00056 0.00043 -0.00051
O23 -0.00121 0.00071 -0.00247
O24 -0.00130 -0.00027 -0.00366
O25 -0.00018 0.00199 -0.00348
O26 0.00650 0.00990 -0.00130
O27 0.00049 0.00160 -0.00344
O28 0.00059 0.00016 0.00678
O29 0.00311 -0.00188 -0.00411
O30 0.00016 0.00053 -0.00048
O31 0.00159 -0.00208 -0.00135
O32 0.00118 -0.00049 -0.00326
Mg1 -0.00088 -0.00244 -0.01140
Mg2 -0.01498 0.00231 -0.03734
Mg3 0.00197 -0.00171 -0.02650
Mg4 0.00152 0.00086 -0.00329

O13 moved by 0.01500 0.00000 -0.00001; energy -32249.290277
Li1 -0.00127 -0.00029 -0.00002
Li2 0.00023 -0.00031 -0.00086
Li3 0.00276 0.00191 0.00071
Li4 -0.00197 0.00083 0.00188
Li5 0.00028 -0.00027 -0.00049
Li6 -0.00216 0.00046 -0.00084
Li7 -0.00077 0.00021 -0.00063
Li8 0.00547 0.00372 0.00221
Li9 0.00010 -0.00026 -0.00175
Li10 0.00004 0.00021 -0.00007
Li11 -0.00070 -0.00316 -0.00314
Li12 0.00370 -0.00092 0.00054
Li13 -0.00034 -0.00017 -0.00231
Li14 -0.00041 -0.00010 0.00010
Li15 0.00065 -0.00034 0.00059
Li16 0.00105 -0.00003 -0.00085
N1 0.00130 -0.00075 -0.00383
N2 0.15934 0.04690 0.09310
N3 -0.00241 0.00186 -0.00506
N4 -0.00077 0.00107 0.00478
N5 -0.00194 0.00162 -0.00613
N6 -0.00182 -0.00159 0.00485
N7 0.00168 -0.00127 -0.00261
N8 -0.00037 -0.00637 0.00523
O1 -0.00010 -0.00076 0.00135
O2 -0.00104 -0.00011 0.00205
O3 -0.00050 -0.00107 0.00009
O4 0.00256 0.00399 0.00520
O5 0.00854 -0.00061 -0.00248
O6 -0.00059 -0.00037 0.00125
O7 0.00049 -0.00060 -0.00067
O8 -0.00087 0.00073 0.00219
O9 0.00143 -0.00177 0.00219
O10 0.00113 -0.00048 0.00139
O11 -0.03032 -0.00835 0.03961
O12 0.00277 -0.00505 0.00561
O13 -0.13187 -0.09213 -0.17071
O14 0.00043 -0.00045 0.00044
O15 0.00205 0.00082 -0.00197
O16 0.00083 0.00115 0.00213
O17 -0.00029 -0.00149 0.00471
O18 0.00088 -0.00032 0.00107
O19 -0.00049 0.00629 -0.00379
O20 0.00188 0.00378 -0.00385
O21 -0.00034 0.00064 -0.00187
O22 0.00015 0.00088 0.00136
O23 -0.01743 0.04968 0.04020
O24 0.00134 0.00043 0.00191
O25 -0.00064 -0.00059 0.00134
O26 -0.00043 0.00005 0.00144
O27 0.00102 0.00169 -0.00194
O28 0.00088 -0.00269 -0.00381
O29 0.00089 -0.00017 -0.00183
O30 -0.00008 0.00109 0.00170
O31 -0.00084 0.00457 -0.00099
O32 -0.00039 0.00005 0.00115
Mg1 0.00213 0.00093 0.00179
Mg2 -0.00256 -0.00156 -0.00098
Mg3 -0.00428 -0.00169 -0.00899
Mg4 0.00203 0.00057 -0.00166

O13 moved by -0.01500 0.00000 0.00001; energy -32249.290258
Li1 0.00228 0.00116 -0.00065
Li2 0.00038 -0.00056 0.00079
Li3 -0.00225 -0.00154 -0.00101
Li4 0.00265 -0.00058 0.00077
Li5 0.00009 -0.00081 0.00109
Li6 0.00165 -0.00043 0.00045
Li7 0.00113 0.00037 0.00052
Li8 -0.00526 -0.00210 -0.00122
Li9 0.00018 0.00027 -0.00082
Li10 -0.00024 0.00000 0.00017
Li11 0.00137 0.00258 0.00365
Li12 -0.00391 0.00252 0.00028
Li13 -0.00031 0.00006 -0.00107
Li14 -0.00055 0.00053 -0.00013
Li15 -0.00001 -0.00020 -0.00027
Li16 -0.00160 -0.00055 0.00049
N1 0.00054 -0.00026 -0.00202
N2 -0.15927 -0.04728 -0.09798
N3 -0.00128 0.00204 -0.00211
N4 0.00019 0.00252 -0.00473
N5 0.00061 -0.00044 0.00153
N6 -0.00105 -0.00108 0.00126
N7 0.00078 -0.00128 0.00025
N8 -0.00186 0.00268 0.00171
O1 0.00022 -0.00025 0.00053
O2 0.00101 0.00009 -0.00301
O3 -0.00024 -0.00146 0.00053
O4 -0.00199 -0.00465 -0.00485
O5 -0.00759 0.00184 0.00345
O6 0.00039 -0.00039 -0.00084
O7 -0.00048 0.00028 0.00015
O8 -0.00067 0.00027 0.00085
O9 -0.00008 -0.00052 0.00084
O10 -0.00126 0.00000 -0.00084
O11 0.03146 0.00555 -0.03632
O12 -0.00433 0.00695 -0.00518
O13 0.13123 0.09761 0.17533
O14 -0.00055 -0.00076 -0.00015
O15 -0.00366 -0.00183 0.00009
O16 0.00066 0.00065 0.00003
O17 0.00214 -0.00021 -0.00160
O18 -0.00177 -0.00061 -0.00101
O19 0.00216 -0.00251 0.00041
O20 -0.00179 -0.00187 0.00357
O21 0.00056 -0.00151 -0.00031
O22 0.00044 0.00017 0.00093
O23 0.01754 -0.05229 -0.04208
O24 -0.00101 0.00027 -0.00144
O25 -0.00039 0.00069 -0.00043
O26 0.00165 -0.00048 -0.00037
O27 -0.00027 0.00081 -0.00021
O28 -0.00056 0.00228 0.00360
O29 -0.00060 0.00040 0.00037
O30 -0.00008 0.00077 0.00077
O31 0.00064 -0.00519 0.00038
O32 0.00027 -0.00023 -0.00063
Mg1 -0.00185 -0.00286 -0.00396
Mg2 0.00233 -0.00168 0.00151
Mg3 0.00349 0.00126 0.00765
Mg4 -0.00127 0.00182 0.00130

O13 moved by -0.00001 0.01500 0.00000; energy -32249.289039
Li1 0.00092 -0.00033 -0.00010
Li2 -0.00002 -0.00013 -0.00066
Li3 0.00012 0.00060 0.00065
Li4 -0.00093 0.00003 0.00219
Li5 0.00052 -0.00022 -0.00030
Li6 -0.00021 0.00041 -0.00032
Li7 0.00032 0.00002 -0.00077
Li8 0.00194 -0.00596 0.00611
Li9 0.00020 -0.00032 -0.00154
Li10 -0.00022 -0.00094 -0.00006
Li11 0.00100 -0.00463 -0.00603
Li12 -0.00108 0.01898 0.00129
Li13 -0.00041 -0.00036 -0.00192
Li14 -0.00034 -0.00120 -0.00001
Li15 0.00002 -0.00083 -0.00027
Li16 -0.00011 -0.00001 0.00030
N1 0.00135 -0.00106 -0.00358
N2 0.04809 0.22897 0.09430
N3 -0.00181 0.00442 -0.00576
N4 0.00005 0.01003 0.00472
N5 -0.00099 0.00271 -0.00411
N6 -0.00098 -0.00774 0.00607
N7 0.00162 -0.00231 -0.00162
N8 0.00216 -0.01272 0.00415
O1 0.00004 -0.00054 0.00113
O2 0.00004 -0.00092 0.00291
O3 -0.00018 -0.00221 -0.00020
O4 0.00256 0.00230 0.00345
O5 -0.00069 -0.00171 -0.00256
O6 -0.00022 -0.00142 0.00047
O7 -0.00166 0.00292 -0.00067
O8 -0.00084 0.00077 0.00206
O9 0.00138 -0.00300 0.00388
O10 -0.00001 -0.00173 0.00082
O11 -0.01125 -0.04599 -0.03745
O12 -0.00286 0.00131 -0.00307
O13 -0.09151 -0.29688 -0.16403
O14 -0.00042 -0.00148 0.00028
O15 -0.00143 -0.00429 -0.00131
O16 0.00108 0.00056 0.00238
O17 0.00054 -0.00216 0.00338
O18 -0.00048 0.00094 0.00030
O19 -0.00102 0.00790 -0.00474
O20 0.00264 0.00214 -0.00479
O21 -0.00086 0.00301 -0.00061
O22 0.00017 0.00101 0.00134
O23 0.05509 0.08047 0.11270
O24 0.00040 0.00013 0.00102
O25 -0.00063 0.00025 0.00047
O26 0.00067 0.00103 0.00104
O27 0.00231 0.00557 -0.00339
O28 -0.00371 0.00527 0.00679
O29 0.00043 0.00119 -0.00141
O30 -0.00027 0.00177 0.00159
O31 0.00082 0.01066 -0.00190
O32 -0.00032 0.00030 0.00088
Mg1 0.00554 0.00411 -0.00625
Mg2 -0.00037 -0.00122 0.00085
Mg3 -0.00616 0.00239 -0.00600
Mg4 0.00000 0.00021 -0.00212

O13 moved by 0.00001 -0.01500 0.00000; energy -32249.288984
Li1 0.00007 0.00122 -0.00059
Li2 0.00063 -0.00073 0.00059
Li3 0.00040 -0.00017 -0.00096
Li4 0.00165 0.00019 0.00042
Li5 -0.00015 -0.00086 0.00090
Li6 -0.00029 -0.00037 -0.00007
Li7 0.00001 0.00056 0.00066
Li8 -0.00179 0.00752 -0.00523
Li9 0.00009 0.00034 -0.00102
Li10 0.00001 0.00112 0.00016
Li11 -0.00035 0.00411 0.00662
Li12 0.00100 -0.01510 0.00019
Li13 -0.00024 0.00025 -0.00145
Li14 -0.00061 0.00163 -0.00004
Li15 0.00062 0.00028 0.00059
Li16 -0.00044 -0.00058 -0.00064
N1 0.00049 0.00006 -0.00225
N2 -0.05126 -0.22903 -0.10271
N3 -0.00188 -0.00056 -0.00135
N4 -0.00077 -0.00641 -0.00474
N5 -0.00034 -0.00158 -0.00045
N6 -0.00187 0.00510 -0.00004
N7 0.00083 -0.00023 -0.00072
N8 -0.00434 0.00897 0.00276
O1 0.00008 -0.00047 0.00074
O2 -0.00009 0.00087 -0.00387
O3 -0.00057 -0.00033 0.00085
O4 -0.00195 -0.00284 -0.00304
O5 0.00168 0.00298 0.00363
O6 0.00003 0.00069 -0.00006
O7 0.00166 -0.00325 0.00016
O8 -0.00069 0.00022 0.00096
O9 -0.00006 0.00075 -0.00092
O10 -0.00010 0.00124 -0.00029
O11 0.01180 0.04316 0.04115
O12 0.00126 0.00072 0.00343
O13 0.09818 0.30126 0.17558
O14 0.00029 0.00029 -0.00001
O15 -0.00027 0.00330 -0.00052
O16 0.00039 0.00125 -0.00025
O17 0.00132 0.00049 -0.00031
O18 -0.00039 -0.00185 -0.00027
O19 0.00269 -0.00411 0.00135
O20 -0.00253 -0.00013 0.00447
O21 0.00108 -0.00389 -0.00154
O22 0.00042 0.00003 0.00094
O23 -0.05847 -0.08557 -0.11864
O24 -0.00007 0.00058 -0.00058
O25 -0.00040 -0.00014 0.00044
O26 0.00054 -0.00145 0.00001
O27 -0.00159 -0.00311 0.00128
O28 0.00399 -0.00563 -0.00700
O29 -0.00015 -0.00095 -0.00001
O30 0.00011 0.00008 0.00088
O31 -0.00091 -0.01107 0.00122
O32 0.00022 -0.00048 -0.00038
Mg1 -0.00515 -0.00587 0.00402
Mg2 0.00014 -0.00201 -0.00027
Mg3 0.00525 -0.00254 0.00445
Mg4 0.00082 0.00216 0.00177

O13 moved by -0.00212 -0.00145 0.01478; energy -32249.287594
Li1 0.00105 -0.00099 0.00205
Li2 -0.00032 0.00012 -0.00282
Li3 0.00689 0.00514 -0.00266
Li4 -0.00086 0.00103 0.00479
Li5 0.00081 -0.00007 -0.00271
Li6 -0.00777 0.00676 -0.00331
Li7 0.00041 -0.00001 -0.00185
Li8 0.00131 0.01118 0.00689
Li9 0.00010 -0.00047 -0.00323
Li10 0.00017 0.00011 0.00024
Li11 0.00018 -0.00503 -0.00420
Li12 -0.00096 -0.00545 0.00417
Li13 -0.00043 -0.00057 -0.00342
Li14 -0.00068 0.00001 0.00014
Li15 0.00048 -0.00091 0.00032
Li16 -0.00025 0.00075 -0.00242
N1 0.00238 -0.00042 -0.00706
N2 0.05998 0.05794 0.36864
N3 -0.00504 0.00028 -0.01058
N4 0.00103 0.00400 0.01948
N5 -0.00326 0.00028 -0.01050
N6 -0.00327 -0.00269 0.00848
N7 0.00279 -0.00029 -0.00735
N8 -0.00433 -0.00259 0.00969
O1 -0.00036 -0.00213 0.00328
O2 0.00051 0.00029 0.00742
O3 -0.00034 0.00282 -0.00743
O4 0.00496 0.00643 0.00541
O5 -0.00328 -0.00188 -0.00920
O6 -0.00057 0.00084 0.00280
O7 0.00046 -0.00096 -0.00153
O8 -0.00114 0.00108 0.00417
O9 0.00288 -0.00206 0.00548
O10 -0.00026 -0.00084 0.00420
O11 0.04819 -0.01374 0.14637
O12 0.00375 -0.00626 0.00392
O13 -0.13305 -0.11524 -0.52029
O14 0.00235 0.00089 0.00351
O15 -0.00028 -0.00359 -0.00380
O16 0.00199 0.00210 0.00557
O17 -0.00004 -0.00214 0.00650
O18 -0.00072 -0.00033 0.00375
O19 0.00063 0.00473 -0.00365
O20 -0.00580 -0.00894 0.00307
O21 0.00139 0.00002 -0.00520
O22 -0.00007 0.00128 0.00206
O23 0.02894 0.06248 0.00113
O24 0.00218 0.00101 0.00412
O25 -0.00124 -0.00279 0.00462
O26 0.00073 0.00049 0.00349
O27 0.00232 0.00435 -0.00384
O28 -0.00622 0.01108 0.00901
O29 0.00140 -0.00070 -0.00434
O30 -0.00008 0.00074 0.00280
O31 -0.00072 -0.00379 -0.00222
O32 -0.00128 0.00052 0.00391
Mg1 0.01125 -0.00103 -0.01830
Mg2 -0.00001 -0.00141 -0.00414
Mg3 -0.00863 -0.00069 -0.01098
Mg4 -0.00021 -0.00067 -0.00444

O13 moved by 0.00212 0.00145 -0.01478; energy -32249.287381
Li1 -0.00007 0.00189 -0.00275
Li2 0.00094 -0.00100 0.00279
Li3 -0.00656 -0.00487 0.00234
Li4 0.00160 -0.00080 -0.00216
Li5 -0.00045 -0.00103 0.00336
Li6 0.00750 -0.00693 0.00298
Li7 -0.00009 0.00059 0.00180
Li8 -0.00118 -0.00958 -0.00590
Li9 0.00019 0.00050 0.00071
Li10 -0.00038 0.00010 -0.00013
Li11 0.00047 0.00455 0.00474
Li12 0.00087 0.00731 -0.00320
Li13 -0.00022 0.00047 0.00007
Li14 -0.00027 0.00050 -0.00018
Li15 0.00017 0.00039 -0.00004
Li16 -0.00031 -0.00133 0.00206
N1 -0.00055 -0.00059 0.00127
N2 -0.07536 -0.07329 -0.40806
N3 0.00142 0.00372 0.00354
N4 -0.00172 -0.00033 -0.01979
N5 0.00197 0.00094 0.00605
N6 0.00042 0.00011 -0.00244
N7 -0.00035 -0.00229 0.00511
N8 0.00209 -0.00097 -0.00278
O1 0.00049 0.00114 -0.00143
O2 -0.00055 -0.00027 -0.00840
O3 -0.00044 -0.00542 0.00820
O4 -0.00435 -0.00698 -0.00503
O5 0.00427 0.00322 0.01038
O6 0.00039 -0.00163 -0.00244
O7 -0.00042 0.00060 0.00104
O8 -0.00040 -0.00009 -0.00118
O9 -0.00157 -0.00024 -0.00250
O10 0.00013 0.00039 -0.00370
O11 -0.05093 0.01125 -0.15043
O12 -0.00529 0.00816 -0.00353
O13 0.15349 0.13562 0.56498
O14 -0.00255 -0.00215 -0.00332
O15 -0.00142 0.00258 0.00203
O16 -0.00053 -0.00033 -0.00350
O17 0.00192 0.00045 -0.00347
O18 -0.00016 -0.00064 -0.00376
O19 0.00107 -0.00105 0.00033
O20 0.00580 0.01075 -0.00329
O21 -0.00117 -0.00094 0.00304
O22 0.00067 -0.00024 0.00022
O23 -0.03042 -0.06541 -0.00158
O24 -0.00190 -0.00032 -0.00372
O25 0.00023 0.00296 -0.00379
O26 0.00047 -0.00096 -0.00248
O27 -0.00161 -0.00193 0.00175
O28 0.00653 -0.01142 -0.00932
O29 -0.00113 0.00094 0.00294
O30 -0.00007 0.00115 -0.00036
O31 0.00054 0.00306 0.00165
O32 0.00119 -0.00070 -0.00347
Mg1 -0.01107 -0.00105 0.01625
Mg2 -0.00021 -0.00181 0.00473
Mg3 0.00788 0.00029 0.00957
Mg4 0.00105 0.00307 0.00420

O14 moved by 0.01500 0.00000 -0.00001; energy -32249.290164
Li1 0.00051 0.00021 -0.00054
Li2 0.00720 0.00011 0.00430
Li3 -0.00135 -0.00053 -0.00067
Li4 0.00051 0.00031 0.00114
Li5 -0.00461 -0.00222 0.00422
Li6 0.00200 -0.00145 -0.00175
Li7 0.00021 -0.00126 0.00005
Li8 -0.00008 0.00103 0.00008
Li9 0.00095 0.00018 -0.00034
Li10 -0.00074 -0.00007 -0.00081
Li11 0.00259 -0.00026 0.00164
Li12 -0.00010 0.00066 0.00008
Li13 -0.00240 -0.00501 -0.00297
Li14 0.00022 0.00033 -0.00074
Li15 -0.00063 -0.00030 0.00037
Li16 -0.00130 0.00000 -0.00100
N1 0.00172 -0.00251 -0.00353
N2 0.00000 0.00454 -0.00455
N3 0.16767 0.12376 0.02441
N4 0.00020 0.00173 0.00033
N5 -0.00267 0.00344 -0.00648
N6 -0.00112 -0.00213 0.00303
N7 0.00144 -0.00659 0.00201
N8 -0.00087 -0.00216 0.00309
O1 0.00113 -0.00375 -0.00064
O2 0.00123 -0.00043 -0.00018
O3 0.00068 -0.00077 -0.00123
O4 0.00033 0.00063 0.00055
O5 0.00001 0.00053 0.00003
O6 0.00662 -0.00294 -0.00025
O7 -0.00023 0.00041 -0.00012
O8 -0.00159 0.00006 0.00201
O9 -0.04086 0.01197 -0.01035
O10 -0.00142 -0.00031 -0.00591
O11 0.00155 -0.00446 0.00714
O12 -0.00084 -0.00009 0.00111
O13 0.00162 0.00130 0.00375
O14 -0.14567 -0.19973 -0.06085
O15 -0.00067 -0.00040 -0.00104
O16 -0.00181 0.07076 0.04413
O17 0.00011 -0.00099 0.00264
O18 -0.00273 0.00193 0.00312
O19 0.00083 0.00184 -0.00160
O20 0.00004 -0.00013 0.00017
O21 -0.00002 -0.00036 -0.00078
O22 0.00087 0.00152 0.00122
O23 -0.00085 -0.00250 -0.00045
O24 0.00680 -0.00226 0.00099
O25 0.00231 0.00605 -0.00091
O26 0.00164 0.00044 0.00115
O27 0.00024 0.00159 -0.00126
O28 0.00008 0.00088 0.00032
O29 0.00006 0.00039 -0.00052
O30 -0.00175 0.00437 0.00056
O31 -0.00003 -0.00005 -0.00015
O32 0.00044 0.00146 -0.00006
Mg1 -0.00071 -0.00111 -0.00077
Mg2 0.00260 0.00186 -0.00217
Mg3 0.00050 0.00003 -0.00078
Mg4 0.00016 0.00057 -0.00023

O14 moved by -0.01500 0.00000 0.00001; energy -32249.290182
Li1 0.00048 0.00068 -0.00014
Li2 -0.00665 -0.00088 -0.00454
Li3 0.00180 0.00088 0.00034
Li4 0.00021 -0.00007 0.00150
Li5 0.00491 0.00108 -0.00353
Li6 -0.00247 0.00135 0.00115
Li7 0.00012 0.00181 -0.00014
Li8 0.00024 0.00062 0.00086
Li9 -0.00066 -0.00014 -0.00219
Li10 0.00052 0.00027 0.00090
Li11 -0.00186 -0.00025 -0.00106
Li12 -0.00004 0.00118 0.00071
Li13 0.00174 0.00485 -0.00043
Li14 -0.00115 0.00013 0.00069
Li15 0.00118 -0.00029 -0.00003
Li16 0.00074 -0.00058 0.00065
N1 0.00014 0.00138 -0.00223
N2 -0.00080 -0.00347 0.00221
N3 -0.16993 -0.12248 -0.03222
N4 -0.00093 0.00197 -0.00047
N5 0.00147 -0.00215 0.00175
N6 -0.00174 -0.00053 0.00305
N7 0.00102 0.00397 -0.00434
N8 -0.00134 -0.00153 0.00383
O1 -0.00106 0.00290 0.00247
O2 -0.00126 0.00042 -0.00087
O3 -0.00146 -0.00184 0.00202
O4 0.00022 -0.00130 -0.00020
O5 0.00097 0.00075 0.00111
O6 -0.00683 0.00205 0.00064
O7 0.00024 -0.00072 -0.00040
O8 0.00004 0.00095 0.00101
O9 0.04274 -0.01333 0.01306
O10 0.00125 -0.00016 0.00639
O11 -0.00130 0.00173 -0.00425
O12 -0.00074 0.00207 -0.00075
O13 0.00064 0.00201 -0.00129
O14 0.14252 0.20142 0.06311
O15 -0.00102 -0.00062 -0.00078
O16 0.00429 -0.07009 -0.04280
O17 0.00175 -0.00075 0.00051
O18 0.00183 -0.00285 -0.00307
O19 0.00085 0.00191 -0.00176
O20 0.00004 0.00209 -0.00047
O21 0.00024 -0.00052 -0.00138
O22 -0.00027 -0.00037 0.00107
O23 -0.00010 0.00016 -0.00116
O24 -0.00629 0.00285 -0.00056
O25 -0.00331 -0.00588 0.00179
O26 -0.00041 -0.00087 -0.00010
O27 0.00048 0.00088 -0.00087
O28 0.00029 -0.00135 -0.00063
O29 0.00022 -0.00014 -0.00091
O30 0.00157 -0.00247 0.00191
O31 -0.00015 -0.00059 -0.00044
O32 -0.00055 -0.00160 0.00056
Mg1 0.00100 -0.00084 -0.00140
Mg2 -0.00280 -0.00505 0.00275
Mg3 -0.00124 -0.00041 -0.00056
Mg4 0.00065 0.00182 -0.00007

O14 moved by -0.00001 0.01500 0.00000; energy -32249.285847
Li1 0.00040 -0.00006 -0.00076
Li2 0.00471 0.00564 0.00859
Li3 0.00074 -0.00004 -0.00256
Li4 0.00049 0.00049 0.00111
Li5 -0.00502 -0.00060 0.00526
Li6 -0.00140 -0.00033 -0.00147
Li7 -0.00015 -0.00214 0.00097
Li8 -0.00004 0.00095 0.00017
Li9 0.00103 -0.00085 0.00019
Li10 -0.00087 -0.00025 -0.00124
Li11 0.00738 -0.00460 0.00404
Li12 0.00002 0.00071 0.00003
Li13 -0.00173 -0.00949 -0.00391
Li14 0.00036 0.00043 -0.00114
Li15 -0.00754 -0.00575 0.00449
Li16 -0.00201 0.00058 -0.00248
N1 0.00530 -0.02057 0.00002
N2 0.00066 0.00605 -0.00384
N3 0.10832 0.49169 0.02233
N4 -0.00067 0.00957 -0.00260
N5 -0.00110 0.01910 -0.00507
N6 -0.00078 -0.00547 0.00431
N7 0.00233 -0.01432 0.00563
N8 -0.00041 -0.00349 0.00286
O1 -0.00773 0.01671 -0.00129
O2 -0.00026 -0.00163 -0.00259
O3 -0.00108 -0.00571 0.00496
O4 0.00034 0.00127 0.00029
O5 0.00058 -0.00039 0.00189
O6 -0.00249 -0.00954 -0.00011
O7 -0.00060 0.00316 0.00041
O8 -0.00553 0.01114 -0.00001
O9 0.02489 0.12628 -0.06614
O10 -0.00056 -0.00309 -0.00729
O11 0.00038 -0.00545 0.00465
O12 -0.00089 -0.00079 0.00167
O13 0.00128 0.00079 0.00267
O14 -0.18776 -0.70884 -0.04805
O15 -0.00060 -0.00448 -0.00179
O16 0.06215 0.07214 0.07732
O17 0.00138 -0.00631 0.00632
O18 -0.00320 0.00372 0.00384
O19 0.00079 0.00268 -0.00181
O20 0.00009 -0.00085 0.00014
O21 -0.00026 -0.00001 -0.00049
O22 -0.00015 0.01344 0.00201
O23 -0.00173 -0.00366 -0.00133
O24 0.00092 -0.00317 -0.00188
O25 0.00597 0.01202 -0.00304
O26 0.00204 0.00290 0.00185
O27 0.00059 0.00393 -0.00340
O28 0.00002 0.00159 0.00030
O29 -0.00010 0.00106 -0.00078
O30 -0.00351 0.00863 0.00032
O31 -0.00040 0.00072 0.00022
O32 0.00037 0.00295 -0.00027
Mg1 -0.00060 -0.00113 -0.00020
Mg2 0.00432 0.00316 -0.00530
Mg3 0.00043 0.00045 0.00027
Mg4 0.00092 -0.00085 0.00174

O14 moved by 0.00001 -0.01500 0.00000; energy -32249.285502
Li1 0.00059 0.00096 0.00008
Li2 -0.00430 -0.00646 -0.00900
Li3 -0.00029 0.00043 0.00229
Li4 0.00022 -0.00027 0.00153
Li5 0.00543 -0.00044 -0.00467
Li6 0.00101 0.00079 0.00193
Li7 0.00048 0.00273 -0.00106
Li8 0.00020 0.00069 0.00078
Li9 -0.00074 0.00086 -0.00273
Li10 0.00066 0.00046 0.00135
Li11 -0.00689 0.00415 -0.00357
Li12 -0.00016 0.00115 0.00077
Li13 0.00107 0.00951 0.00059
Li14 -0.00130 0.00003 0.00110
Li15 0.00836 0.00531 -0.00427
Li16 0.00149 -0.00118 0.00218
N1 -0.00354 0.01978 -0.00588
N2 -0.00150 -0.00521 0.00163
N3 -0.13439 -0.55401 -0.03437
N4 -0.00005 -0.00613 0.00252
N5 -0.00010 -0.01819 0.00075
N6 -0.00206 0.00290 0.00168
N7 0.00017 0.01193 -0.00802
N8 -0.00180 -0.00016 0.00404
O1 0.00770 -0.01759 0.00331
O2 0.00022 0.00164 0.00156
O3 0.00036 0.00326 -0.00440
O4 0.00021 -0.00198 0.00006
O5 0.00041 0.00171 -0.00078
O6 0.00234 0.00888 0.00052
O7 0.00062 -0.00355 -0.00092
O8 0.00397 -0.01006 0.00292
O9 -0.02527 -0.13429 0.07187
O10 0.00043 0.00262 0.00792
O11 -0.00021 0.00286 -0.00203
O12 -0.00069 0.00282 -0.00133
O13 0.00097 0.00255 -0.00029
O14 0.21438 0.78024 0.05256
O15 -0.00111 0.00358 0.00001
O16 -0.06304 -0.07229 -0.07774
O17 0.00047 0.00473 -0.00339
O18 0.00237 -0.00471 -0.00386
O19 0.00089 0.00105 -0.00153
O20 0.00000 0.00284 -0.00044
O21 0.00049 -0.00088 -0.00167
O22 0.00076 -0.01247 0.00028
O23 0.00082 0.00141 -0.00026
O24 -0.00075 0.00396 0.00228
O25 -0.00693 -0.01186 0.00402
O26 -0.00087 -0.00339 -0.00084
O27 0.00013 -0.00154 0.00136
O28 0.00035 -0.00210 -0.00061
O29 0.00036 -0.00083 -0.00061
O30 0.00336 -0.00683 0.00215
O31 0.00022 -0.00138 -0.00083
O32 -0.00046 -0.00316 0.00074
Mg1 0.00090 -0.00082 -0.00199
Mg2 -0.00464 -0.00644 0.00596
Mg3 -0.00119 -0.00084 -0.00162
Mg4 -0.00012 0.00327 -0.00204

O14 moved by -0.00212 -0.00145 0.01478; energy -32249.289599
Li1 0.00053 0.00036 -0.00130
Li2 -0.00017 0.00204 0.00702
Li3 0.00066 -0.00029 0.00087
Li4 0.00045 0.00015 0.00011
Li5 0.00269 0.00101 -0.00039
Li6 -0.00147 0.00378 0.01489
Li7 0.00023 0.00101 -0.00037
Li8 0.00000 0.00105 -0.00057
Li9 -0.00027 -0.00055 -0.00106
Li10 0.00012 -0.00008 -0.00069
Li11 -0.00345 0.00125 -0.00079
Li12 -0.00016 0.00062 -0.00044
Li13 0.00084 -0.00347 -0.00243
Li14 -0.00075 0.00015 -0.00065
Li15 0.00381 0.00097 -0.00030
Li16 -0.00098 -0.00040 -0.00180
N1 -0.00076 0.00011 0.00138
N2 -0.00051 0.00246 -0.00545
N3 -0.00665 -0.03641 0.18089
N4 -0.00212 0.00351 -0.00515
N5 -0.00027 -0.00094 0.00619
N6 -0.00056 -0.00103 0.00109
N7 0.00047 0.00084 -0.00028
N8 -0.00065 -0.00189 0.00251
O1 -0.00104 0.00302 -0.00068
O2 0.00112 -0.00105 0.00134
O3 -0.00270 -0.00391 0.00616
O4 0.00025 -0.00071 0.00183
O5 0.00161 0.00103 0.00340
O6 -0.00120 0.00057 -0.00133
O7 0.00000 -0.00007 0.00045
O8 0.00040 -0.00167 -0.00066
O9 -0.01554 -0.11011 0.00026
O10 -0.00201 -0.00211 0.01051
O11 0.00354 -0.00382 0.00698
O12 -0.00048 0.00142 0.00257
O13 0.00133 0.00193 0.00420
O14 -0.02155 0.04901 -0.22246
O15 -0.00103 -0.00095 0.00030
O16 0.04648 0.09353 0.00539
O17 0.00088 0.00113 -0.00218
O18 -0.00094 0.00041 0.00083
O19 0.00065 0.00141 -0.00128
O20 -0.00028 0.00150 0.00187
O21 0.00000 -0.00030 -0.00037
O22 0.00017 0.00006 -0.00039
O23 -0.00004 -0.00135 0.00010
O24 -0.00351 0.00161 -0.00270
O25 -0.00089 -0.00085 -0.00033
O26 0.00143 0.00136 0.00203
O27 0.00006 -0.00005 0.00046
O28 0.00014 -0.00063 0.00161
O29 -0.00043 0.00028 0.00071
O30 0.00109 -0.00108 0.00084
O31 -0.00022 0.00001 -0.00011
O32 0.00031 -0.00111 -0.00107
Mg1 0.00115 -0.00076 -0.00387
Mg2 0.00126 -0.00364 -0.00320
Mg3 -0.00137 0.00025 -0.00394
Mg4 0.00038 0.00146 -0.00057

O14 moved by 0.00212 0.00145 -0.01478; energy -32249.289593
Li1 0.00047 0.00053 0.00062
Li2 0.00028 -0.00263 -0.00788
Li3 -0.00020 0.00066 -0.00120
Li4 0.00026 0.00008 0.00252
Li5 -0.00234 -0.00210 0.00107
Li6 0.00107 -0.00309 -0.01462
Li7 0.00011 -0.00045 0.00028
Li8 0.00016 0.00061 0.00151
Li9 0.00056 0.00056 -0.00147
Li10 -0.00034 0.00027 0.00077
Li11 0.00416 -0.00180 0.00137
Li12 0.00002 0.00122 0.00123
Li13 -0.00152 0.00323 -0.00095
Li14 -0.00019 0.00030 0.00059
Li15 -0.00323 -0.00157 0.00063
Li16 0.00041 -0.00018 0.00142
N1 0.00262 -0.00133 -0.00707
N2 -0.00029 -0.00139 0.00311
N3 0.00426 0.04455 -0.18774
N4 0.00137 0.00022 0.00498
N5 -0.00105 0.00227 -0.01077
N6 -0.00229 -0.00163 0.00496
N7 0.00198 -0.00360 -0.00186
N8 -0.00154 -0.00181 0.00439
O1 0.00108 -0.00387 0.00252
O2 -0.00116 0.00101 -0.00240
O3 0.00184 0.00128 -0.00527
O4 0.00030 0.00004 -0.00147
O5 -0.00061 0.00026 -0.00224
O6 0.00100 -0.00141 0.00172
O7 0.00001 -0.00025 -0.00096
O8 -0.00193 0.00266 0.00362
O9 0.01706 0.10570 0.00217
O10 0.00190 0.00166 -0.01020
O11 -0.00321 0.00109 -0.00408
O12 -0.00110 0.00056 -0.00219
O13 0.00092 0.00138 -0.00174
O14 0.02128 -0.05236 0.22249
O15 -0.00067 -0.00010 -0.00211
O16 -0.04590 -0.09263 -0.00282
O17 0.00098 -0.00286 0.00529
O18 0.00002 -0.00127 -0.00075
O19 0.00103 0.00234 -0.00207
O20 0.00036 0.00046 -0.00216
O21 0.00021 -0.00058 -0.00178
O22 0.00043 0.00109 0.00266
O23 -0.00090 -0.00099 -0.00171
O24 0.00390 -0.00098 0.00311
O25 -0.00004 0.00112 0.00118
O26 -0.00020 -0.00176 -0.00098
O27 0.00067 0.00252 -0.00258
O28 0.00023 0.00016 -0.00191
O29 0.00071 -0.00003 -0.00213
O30 -0.00129 0.00304 0.00160
O31 0.00003 -0.00064 -0.00048
O32 -0.00041 0.00093 0.00151
Mg1 -0.00086 -0.00119 0.00168
Mg2 -0.00143 0.00045 0.00369
Mg3 0.00062 -0.00062 0.00259
Mg4 0.00043 0.00093 0.00029

O15 moved by 0.01500 0.00000 -0.00001; energy -32249.290400
Li1 -0.00130 -0.00341 -0.00133
Li2 0.00045 -0.00026 -0.00011
Li3 0.00220 0.00014 0.00127
Li4 0.00787 -0.00188 0.00844
Li5 0.00004 -0.00035 0.00000
Li6 -0.00066 0.00010 -0.00025
Li7 -0.00042 0.00009 -0.00067
Li8 -0.00320 -0.00036 0.00261
Li9 0.00012 -0.00020 -0.00153
Li10 -0.00007 -0.00129 0.00012
Li11 -0.00114 -0.00080 -0.00002
Li12 0.00057 0.00091 0.00100
Li13 -0.00032 -0.00025 -0.00174
Li14 -0.00054 0.00015 -0.00011
Li15 0.00301 -0.00153 -0.00075
Li16 -0.00089 -0.00041 -0.00001
N1 0.00115 -0.00115 -0.00285
N2 -0.00153 0.00319 -0.00240
N3 -0.00111 0.00127 -0.00274
N4 0.15188 0.10514 0.02366
N5 -0.00048 0.00446 -0.00517
N6 -0.00083 -0.00211 0.00186
N7 0.00136 -0.00157 -0.00136
N8 -0.00100 -0.00652 0.00653
O1 -0.00002 -0.00020 0.00074
O2 -0.00009 -0.00092 -0.00017
O3 -0.04269 0.01041 -0.01000
O4 -0.00197 0.00148 0.00306
O5 -0.01826 0.05640 0.03410
O6 -0.00048 -0.00167 0.00048
O7 0.00057 -0.00016 -0.00014
O8 -0.00081 0.00071 0.00164
O9 0.00173 -0.00035 -0.00073
O10 -0.00023 -0.00116 0.00089
O11 -0.00095 -0.00087 0.00111
O12 -0.00154 0.00149 -0.00627
O13 0.00393 0.00112 0.00216
O14 0.00010 -0.00034 -0.00001
O15 -0.11238 -0.16662 -0.05163
O16 0.00012 0.00088 0.00041
O17 0.00230 -0.00352 0.00662
O18 -0.00049 0.00033 0.00021
O19 0.00351 0.00738 -0.00291
O20 0.00115 0.00032 0.00076
O21 0.00038 0.00063 -0.00139
O22 0.00013 0.00097 0.00123
O23 0.00750 -0.00374 -0.00114
O24 0.00088 -0.00014 0.00231
O25 -0.00051 0.00008 0.00043
O26 0.00038 0.00076 0.00093
O27 0.00152 -0.00283 -0.00206
O28 0.00098 -0.00008 0.00019
O29 -0.00066 -0.00002 -0.00039
O30 -0.00001 0.00115 0.00132
O31 -0.00168 0.00297 -0.00094
O32 -0.00015 -0.00003 0.00045
Mg1 -0.00165 -0.00071 -0.00256
Mg2 0.00100 -0.00149 0.00034
Mg3 0.00175 0.00314 -0.00232
Mg4 0.00153 0.00131 -0.00116

O15 moved by -0.01500 0.00000 0.00001; energy -32249.290408
Li1 0.00230 0.00438 0.00069
Li2 0.00017 -0.00062 0.00006
Li3 -0.00182 0.00023 -0.00159
Li4 -0.00719 0.00204 -0.00574
Li5 0.00032 -0.00074 0.00062
Li6 0.00033 -0.00010 -0.00017
Li7 0.00076 0.00050 0.00059
Li8 0.00341 0.00206 -0.00173
Li9 0.00016 0.00023 -0.00102
Li10 -0.00013 0.00152 -0.00002
Li11 0.00180 0.00032 0.00061
Li12 -0.00072 0.00091 -0.00022
Li13 -0.00033 0.00015 -0.00162
Li14 -0.00041 0.00032 0.00007
Li15 -0.00232 0.00105 0.00124
Li16 0.00034 -0.00017 -0.00035
N1 0.00069 0.00018 -0.00299
N2 0.00061 -0.00239 0.00019
N3 -0.00254 0.00256 -0.00435
N4 -0.15454 -0.10163 -0.02348
N5 -0.00085 -0.00336 0.00068
N6 -0.00205 -0.00037 0.00414
N7 0.00109 -0.00098 -0.00094
N8 -0.00122 0.00290 0.00039
O1 0.00015 -0.00082 0.00115
O2 0.00006 0.00093 -0.00087
O3 0.04146 -0.01383 0.01098
O4 0.00255 -0.00218 -0.00274
O5 0.01817 -0.05471 -0.03265
O6 0.00030 0.00093 -0.00008
O7 -0.00056 -0.00030 -0.00038
O8 -0.00073 0.00028 0.00138
O9 -0.00038 -0.00188 0.00362
O10 0.00010 0.00071 -0.00038
O11 0.00120 -0.00178 0.00162
O12 -0.00001 0.00050 0.00672
O13 -0.00178 0.00227 0.00030
O14 -0.00025 -0.00085 0.00027
O15 0.11419 0.16626 0.04879
O16 0.00134 0.00092 0.00169
O17 -0.00044 0.00187 -0.00366
O18 -0.00038 -0.00128 -0.00018
O19 -0.00186 -0.00370 -0.00045
O20 -0.00108 0.00166 -0.00104
O21 -0.00016 -0.00155 -0.00078
O22 0.00047 0.00005 0.00105
O23 -0.00839 0.00158 -0.00046
O24 -0.00057 0.00085 -0.00190
O25 -0.00051 0.00005 0.00045
O26 0.00083 -0.00123 0.00010
O27 -0.00075 0.00511 -0.00001
O28 -0.00063 -0.00043 -0.00053
O29 0.00096 0.00023 -0.00104
O30 -0.00014 0.00070 0.00114
O31 0.00152 -0.00365 0.00035
O32 0.00004 -0.00016 0.00003
Mg1 0.00199 -0.00127 0.00040
Mg2 -0.00124 -0.00175 0.00022
Mg3 -0.00253 -0.00357 0.00096
Mg4 -0.00075 0.00109 0.00088

O15 moved by -0.00001 0.01500 0.00000; energy -32249.285230
Li1 -0.00041 -0.00924 -0.00222
Li2 0.00043 0.00003 -0.00028
Li3 0.00758 -0.00395 0.00366
Li4 0.00216 0.00518 0.00638
Li5 0.00009 -0.00032 -0.00009
Li6 -0.00816 -0.00519 0.00397
Li7 -0.00033 -0.00024 -0.00135
Li8 -0.00346 0.00034 0.00439
Li9 0.00029 -0.00027 -0.00177
Li10 -0.00049 -0.00224 0.00122
Li11 0.00087 -0.00070 -0.00226
Li12 0.00052 0.00003 0.00215
Li13 -0.00051 -0.00057 -0.00210
Li14 -0.00009 -0.00096 0.00097
Li15 -0.00081 -0.00218 -0.00383
Li16 -0.00077 -0.00065 0.00031
N1 0.00153 -0.00439 -0.00175
N2 0.00004 0.02107 -0.00209
N3 -0.00218 0.00989 -0.00627
N4 0.11143 0.58395 0.03252
N5 0.00026 0.00671 -0.00540
N6 0.00373 -0.02143 0.00592
N7 0.00191 -0.00290 -0.00201
N8 -0.00039 -0.01493 0.01029
O1 0.00023 0.00199 -0.00132
O2 -0.00005 -0.00197 0.00006
O3 0.02275 0.13117 -0.07227
O4 -0.00298 0.00332 0.00410
O5 0.05181 0.08399 0.08338
O6 -0.00147 -0.00301 -0.00042
O7 -0.00122 0.01282 0.00059
O8 -0.00098 0.00141 0.00156
O9 0.00010 -0.00562 0.00625
O10 -0.00023 -0.00232 0.00178
O11 0.00041 -0.00653 0.00559
O12 -0.00056 -0.00147 -0.00835
O13 0.00249 -0.00217 -0.00210
O14 0.00003 -0.00469 -0.00070
O15 -0.17916 -0.81634 -0.04792
O16 0.00091 -0.00014 0.00254
O17 0.00138 -0.00516 0.00535
O18 -0.00053 0.00120 0.00014
O19 0.00706 0.01353 -0.00511
O20 -0.00026 -0.00187 -0.00244
O21 0.00014 0.00226 -0.00177
O22 -0.00019 0.00371 0.00172
O23 -0.00355 -0.01177 -0.00115
O24 0.00051 -0.00067 0.00190
O25 -0.00059 0.00074 0.00048
O26 0.00043 0.00185 0.00135
O27 -0.00656 0.01820 -0.00305
O28 0.00262 0.00260 0.00241
O29 -0.00378 0.01051 -0.00191
O30 -0.00036 0.00196 0.00177
O31 -0.00358 0.00749 -0.00119
O32 -0.00046 0.00040 0.00107
Mg1 -0.00425 0.00209 -0.00614
Mg2 0.00086 -0.00114 0.00158
Mg3 0.00445 0.00514 -0.00575
Mg4 0.00137 0.00153 -0.00239

O15 moved by 0.00001 -0.01500 0.00000; energy -32249.285636
Li1 0.00140 0.01000 0.00150
Li2 0.00018 -0.00089 0.00023
Li3 -0.00696 0.00424 -0.00386
Li4 -0.00122 -0.00507 -0.00322
Li5 0.00027 -0.00076 0.00071
Li6 0.00755 0.00505 -0.00426
Li7 0.00067 0.00082 0.00124
Li8 0.00359 0.00127 -0.00343
Li9 -0.00001 0.00028 -0.00078
Li10 0.00028 0.00242 -0.00112
Li11 -0.00021 0.00017 0.00280
Li12 -0.00067 0.00182 -0.00135
Li13 -0.00014 0.00045 -0.00126
Li14 -0.00086 0.00140 -0.00101
Li15 0.00143 0.00118 0.00339
Li16 0.00021 0.00006 -0.00066
N1 0.00030 0.00332 -0.00400
N2 -0.00090 -0.01972 -0.00034
N3 -0.00148 -0.00578 -0.00089
N4 -0.09316 -0.50931 -0.02737
N5 -0.00156 -0.00537 0.00078
N6 -0.00651 0.01857 0.00018
N7 0.00055 0.00031 -0.00029
N8 -0.00185 0.01108 -0.00332
O1 -0.00010 -0.00293 0.00311
O2 0.00002 0.00193 -0.00110
O3 -0.02201 -0.12805 0.07015
O4 0.00348 -0.00395 -0.00369
O5 -0.04874 -0.08012 -0.07931
O6 0.00125 0.00219 0.00080
O7 0.00121 -0.01306 -0.00109
O8 -0.00055 -0.00041 0.00142
O9 0.00118 0.00324 -0.00313
O10 0.00010 0.00182 -0.00124
O11 -0.00016 0.00373 -0.00270
O12 -0.00100 0.00347 0.00859
O13 -0.00016 0.00542 0.00452
O14 -0.00018 0.00337 0.00092
O15 0.15464 0.73725 0.04096
O16 0.00056 0.00191 -0.00041
O17 0.00055 0.00338 -0.00214
O18 -0.00036 -0.00211 -0.00012
O19 -0.00544 -0.00980 0.00165
O20 0.00035 0.00380 0.00213
O21 0.00007 -0.00310 -0.00038
O22 0.00078 -0.00261 0.00055
O23 0.00253 0.00930 -0.00046
O24 -0.00018 0.00135 -0.00141
O25 -0.00043 -0.00059 0.00038
O26 0.00079 -0.00227 -0.00031
O27 0.00742 -0.01586 0.00078
O28 -0.00220 -0.00304 -0.00266
O29 0.00406 -0.01035 0.00057
O30 0.00021 -0.00007 0.00069
O31 0.00338 -0.00806 0.00059
O32 0.00035 -0.00058 -0.00058
Mg1 0.00444 -0.00398 0.00383
Mg2 -0.00107 -0.00208 -0.00099
Mg3 -0.00509 -0.00545 0.00431
Mg4 -0.00057 0.00087 0.00208

O15 moved by -0.00212 -0.00145 0.01478; energy -32249.289459
Li1 0.00144 -0.00330 -0.00089
Li2 0.00039 -0.00031 -0.00139
Li3 -0.00360 0.00187 -0.00134
Li4 0.00395 -0.00205 0.01946
Li5 0.00010 -0.00024 -0.00088
Li6 0.00338 0.00152 -0.00080
Li7 0.00041 0.00005 -0.00088
Li8 0.00142 0.00198 0.00033
Li9 0.00006 -0.00032 -0.00211
Li10 -0.00005 0.00080 -0.00028
Li11 0.00069 -0.00084 0.00126
Li12 -0.00041 0.00041 0.00082
Li13 -0.00034 -0.00021 -0.00268
Li14 -0.00047 0.00027 -0.00034
Li15 -0.00073 0.00135 0.01301
Li16 0.00012 -0.00010 -0.00143
N1 0.00169 -0.00024 -0.00515
N2 -0.00018 -0.00145 0.00655
N3 -0.00381 0.00389 -0.00847
N4 -0.00728 -0.03875 0.18889
N5 -0.00116 0.00226 -0.00596
N6 -0.00321 -0.00047 0.00626
N7 0.00163 -0.00135 -0.00230
N8 -0.00192 0.00021 0.00403
O1 -0.00022 -0.00189 0.00270
O2 -0.00001 0.00028 0.00138
O3 -0.01487 -0.11312 0.00169
O4 -0.00037 0.00066 0.00118
O5 0.03867 0.09955 0.00776
O6 0.00041 -0.00051 0.00112
O7 -0.00001 -0.00070 -0.00180
O8 -0.00118 0.00071 0.00310
O9 -0.00138 -0.00358 0.00710
O10 0.00013 -0.00003 0.00277
O11 0.00006 0.00061 -0.00204
O12 -0.00315 -0.00145 0.00947
O13 -0.00044 0.00174 -0.00167
O14 -0.00024 -0.00112 0.00132
O15 -0.01848 0.05541 -0.23938
O16 0.00190 0.00111 0.00359
O17 0.00391 -0.00285 0.00619
O18 -0.00040 -0.00071 0.00170
O19 0.00040 0.00097 -0.00233
O20 0.00147 0.00033 0.00184
O21 0.00058 -0.00125 -0.00232
O22 0.00030 0.00057 0.00185
O23 -0.00161 -0.00003 -0.00244
O24 0.00070 0.00054 0.00288
O25 -0.00069 -0.00047 0.00100
O26 0.00062 -0.00030 0.00216
O27 -0.00019 0.00404 -0.00235
O28 0.00157 0.00138 0.00197
O29 0.00110 -0.00111 -0.00269
O30 -0.00016 0.00128 0.00145
O31 0.00106 -0.00236 -0.00070
O32 -0.00023 0.00008 0.00107
Mg1 -0.00167 -0.00086 -0.00447
Mg2 -0.00082 -0.00113 -0.00295
Mg3 0.00131 -0.00172 -0.00425
Mg4 -0.00015 0.00103 -0.00163

O15 moved by 0.00212 0.00145 -0.01478; energy -32249.289484
Li1 -0.00043 0.00432 0.00022
Li2 0.00023 -0.00056 0.00135
Li3 0.00400 -0.00145 0.00102
Li4 -0.00254 0.00162 -0.01548
Li5 0.00026 -0.00085 0.00151
Li6 -0.00374 -0.00150 0.00039
Li7 -0.00007 0.00054 0.00080
Li8 -0.00125 -0.00033 0.00056
Li9 0.00022 0.00034 -0.00043
Li10 -0.00016 -0.00059 0.00037
Li11 -0.00003 0.00033 -0.00066
Li12 0.00025 0.00145 -0.00005
Li13 -0.00031 0.00011 -0.00068
Li14 -0.00049 0.00019 0.00028
Li15 0.00135 -0.00253 -0.01328
Li16 -0.00068 -0.00049 0.00109
N1 0.00014 -0.00075 -0.00066
N2 -0.00065 0.00226 -0.00885
N3 0.00018 -0.00007 0.00142
N4 0.00558 0.03790 -0.18924
N5 -0.00018 -0.00115 0.00146
N6 0.00032 -0.00194 -0.00031
N7 0.00080 -0.00120 0.00002
N8 -0.00028 -0.00370 0.00272
O1 0.00034 0.00087 -0.00083
O2 -0.00002 -0.00028 -0.00243
O3 0.01391 0.11286 -0.00057
O4 0.00096 -0.00140 -0.00088
O5 -0.03688 -0.09706 -0.00694
O6 -0.00059 -0.00023 -0.00072
O7 0.00002 0.00026 0.00130
O8 -0.00035 0.00028 -0.00010
O9 0.00279 0.00137 -0.00432
O10 -0.00026 -0.00043 -0.00228
O11 0.00019 -0.00326 0.00479
O12 0.00153 0.00342 -0.00893
O13 0.00265 0.00163 0.00415
O14 0.00009 -0.00005 -0.00107
O15 0.01649 -0.05415 0.23712
O16 -0.00044 0.00069 -0.00151
O17 -0.00212 0.00120 -0.00324
O18 -0.00048 -0.00023 -0.00168
O19 0.00118 0.00263 -0.00100
O20 -0.00139 0.00168 -0.00212
O21 -0.00036 0.00036 0.00020
O22 0.00030 0.00045 0.00043
O23 0.00070 -0.00218 0.00084
O24 -0.00039 0.00017 -0.00247
O25 -0.00033 0.00060 -0.00013
O26 0.00060 -0.00016 -0.00113
O27 0.00099 -0.00174 0.00025
O28 -0.00122 -0.00191 -0.00230
O29 -0.00082 0.00134 0.00131
O30 0.00001 0.00058 0.00100
O31 -0.00120 0.00163 0.00012
O32 0.00013 -0.00027 -0.00061
Mg1 0.00201 -0.00111 0.00234
Mg2 0.00061 -0.00211 0.00353
Mg3 -0.00211 0.00131 0.00297
Mg4 0.00094 0.00137 0.00135

O16 moved by 0.01500 0.00000 -0.00001; energy -32249.289875
Li1 0.00051 0.00022 -0.00089
Li2 0.00700 0.00451 0.00120
Li3 0.00049 0.00029 0.00066
Li4 0.00051 0.00029 0.00050
Li5 -0.00256 0.00036 0.00078
Li6 -0.00108 -0.00361 -0.00424
Li7 0.00024 -0.00011 -0.00006
Li8 -0.00007 0.00094 -0.00030
Li9 -0.00139 -0.00088 -0.00114
Li10 0.00045 -0.00022 -0.00084
Li11 -0.00235 0.00056 -0.00025
Li12 -0.00012 0.00077 -0.00021
Li13 0.00319 -0.00211 -0.00212
Li14 -0.00106 0.00021 -0.00068
Li15 0.00355 0.00142 0.00131
Li16 -0.00208 -0.00082 -0.00375
N1 0.00141 -0.00482 -0.00077
N2 -0.00088 0.00027 -0.00312
N3 0.18830 0.06253 0.13299
N4 -0.00149 0.00256 -0.00424
N5 -0.00116 -0.00308 0.00071
N6 -0.00080 -0.00124 0.00153
N7 0.00101 -0.00216 0.00110
N8 -0.00076 -0.00206 0.00278
O1 -0.00148 0.00384 -0.00150
O2 0.00186 -0.00406 0.00303
O3 -0.00194 -0.00196 0.00366
O4 -0.00070 -0.00012 0.00131
O5 0.00154 0.00084 0.00250
O6 0.00692 0.00077 -0.00257
O7 0.00000 -0.00004 0.00027
O8 -0.00124 0.00149 0.00052
O9 -0.02303 -0.01266 0.05037
O10 0.00078 0.00199 -0.00334
O11 0.00116 -0.00208 0.00241
O12 -0.00150 0.00061 0.00292
O13 0.00121 0.00200 0.00253
O14 -0.00363 0.06236 0.05312
O15 -0.00146 -0.00032 0.00021
O16 -0.18432 -0.11616 -0.23127
O17 0.00194 -0.00041 0.00079
O18 -0.00036 -0.00197 -0.00235
O19 0.00069 0.00169 -0.00146
O20 0.00076 0.00064 0.00105
O21 0.00003 -0.00026 -0.00057
O22 -0.00053 0.00504 0.00062
O23 0.00015 -0.00090 -0.00030
O24 0.00446 -0.00040 -0.00183
O25 0.00046 0.00104 -0.00089
O26 0.00222 0.00326 0.00380
O27 0.00014 0.00047 -0.00010
O28 0.00130 0.00002 0.00111
O29 -0.00025 0.00025 0.00023
O30 0.00018 0.00094 0.00074
O31 -0.00024 0.00003 -0.00015
O32 0.00071 -0.00039 -0.00100
Mg1 -0.00165 -0.00095 -0.00241
Mg2 0.00304 -0.00002 0.00046
Mg3 0.00146 0.00046 -0.00244
Mg4 0.00047 0.00119 -0.00037

O16 moved by -0.01500 0.00000 0.00001; energy -32249.289846
Li1 0.00048 0.00068 0.00023
Li2 -0.00645 -0.00534 -0.00127
Li3 -0.00003 0.00007 -0.00098
Li4 0.00020 -0.00007 0.00215
Li5 0.00295 -0.00146 -0.00016
Li6 0.00064 0.00363 0.00390
Li7 0.00010 0.00072 -0.00004
Li8 0.00023 0.00071 0.00126
Li9 0.00165 0.00092 -0.00142
Li10 -0.00064 0.00042 0.00097
Li11 0.00308 -0.00112 0.00084
Li12 -0.00002 0.00108 0.00102
Li13 -0.00376 0.00219 -0.00127
Li14 0.00008 0.00024 0.00066
Li15 -0.00296 -0.00197 -0.00101
Li16 0.00155 0.00024 0.00339
N1 0.00045 0.00379 -0.00507
N2 0.00008 0.00074 0.00086
N3 -0.19108 -0.05562 -0.13249
N4 0.00076 0.00105 0.00415
N5 -0.00032 0.00436 -0.00519
N6 -0.00207 -0.00140 0.00457
N7 0.00145 -0.00038 -0.00345
N8 -0.00145 -0.00162 0.00415
O1 0.00161 -0.00485 0.00338
O2 -0.00191 0.00409 -0.00409
O3 0.00120 -0.00060 -0.00299
O4 0.00124 -0.00058 -0.00097
O5 -0.00056 0.00045 -0.00139
O6 -0.00732 -0.00148 0.00307
O7 0.00001 -0.00030 -0.00079
O8 -0.00030 -0.00050 0.00251
O9 0.02333 0.01052 -0.04743
O10 -0.00091 -0.00242 0.00385
O11 -0.00094 -0.00061 0.00034
O12 -0.00009 0.00140 -0.00261
O13 0.00104 0.00131 -0.00013
O14 0.00247 -0.06277 -0.05205
O15 -0.00024 -0.00067 -0.00202
O16 0.18727 0.11360 0.22493
O17 -0.00013 -0.00129 0.00233
O18 -0.00047 0.00097 0.00230
O19 0.00099 0.00206 -0.00191
O20 -0.00067 0.00134 -0.00138
O21 0.00019 -0.00063 -0.00160
O22 0.00114 -0.00398 0.00167
O23 -0.00110 -0.00143 -0.00133
O24 -0.00413 0.00115 0.00235
O25 -0.00150 -0.00094 0.00179
O26 -0.00102 -0.00370 -0.00275
O27 0.00059 0.00201 -0.00203
O28 -0.00091 -0.00052 -0.00144
O29 0.00053 -0.00001 -0.00168
O30 -0.00034 0.00092 0.00173
O31 0.00006 -0.00067 -0.00045
O32 -0.00083 0.00021 0.00151
Mg1 0.00194 -0.00099 0.00024
Mg2 -0.00326 -0.00325 0.00007
Mg3 -0.00220 -0.00084 0.00111
Mg4 0.00034 0.00121 0.00006

O16 moved by -0.00001 0.01500 0.00000; energy -32249.289132
Li1 0.00054 0.00018 -0.00056
Li2 0.00323 -0.00281 0.00506
Li3 -0.00020 -0.00032 -0.00071
Li4 0.00058 0.00028 0.00092
Li5 -0.00134 -0.00051 0.00176
Li6 0.00070 -0.00406 -0.00614
Li7 0.00029 -0.00091 -0.00006
Li8 -0.00014 0.00097 0.00005
Li9 0.00074 -0.00063 -0.00108
Li10 -0.00038 -0.00028 -0.00084
Li11 0.00096 -0.00042 0.00018
Li12 -0.00012 0.00069 0.00021
Li13 -0.00216 0.01374 -0.00155
Li14 -0.00028 0.00007 -0.00062
Li15 -0.00037 -0.00033 0.00118
Li16 -0.00222 -0.00003 -0.00213
N1 0.00441 -0.01095 -0.00327
N2 -0.00008 0.00315 -0.00325
N3 0.05966 0.22611 0.08797
N4 -0.00056 0.00388 -0.00145
N5 -0.00068 0.00954 0.00055
N6 -0.00105 -0.00241 0.00301
N7 0.00159 -0.00699 0.00183
N8 -0.00078 -0.00236 0.00307
O1 -0.00182 0.00514 -0.00196
O2 -0.00087 0.00018 -0.00256
O3 -0.00069 -0.00257 0.00189
O4 0.00034 0.00067 0.00046
O5 0.00054 0.00041 0.00117
O6 -0.00273 -0.00388 0.00092
O7 -0.00023 0.00071 0.00002
O8 -0.00186 0.00391 0.00252
O9 -0.01776 -0.04194 -0.04893
O10 0.00226 0.00062 -0.00456
O11 0.00071 -0.00331 0.00382
O12 -0.00082 -0.00014 0.00247
O13 0.00137 0.00131 0.00245
O14 0.07183 0.07271 0.11367
O15 -0.00086 -0.00153 -0.00081
O16 -0.11608 -0.28406 -0.15158
O17 0.00145 -0.00242 0.00163
O18 -0.00399 0.00459 0.00653
O19 0.00086 0.00195 -0.00163
O20 0.00001 -0.00017 0.00030
O21 0.00000 -0.00025 -0.00075
O22 0.00091 0.01182 0.00031
O23 -0.00099 -0.00218 -0.00080
O24 -0.00096 -0.00173 -0.00223
O25 0.00130 0.00398 -0.00169
O26 0.00209 0.00126 0.00241
O27 0.00029 0.00164 -0.00134
O28 0.00012 0.00094 0.00005
O29 -0.00005 0.00045 -0.00036
O30 -0.00124 0.00356 0.00089
O31 -0.00018 0.00008 -0.00014
O32 0.00028 0.00096 -0.00038
Mg1 -0.00008 -0.00060 -0.00058
Mg2 0.00446 0.00203 -0.00515
Mg3 -0.00008 0.00065 0.00007
Mg4 0.00018 -0.00044 -0.00024

O16 moved by 0.00001 -0.01500 0.00000; energy -32249.289109
Li1 0.00045 0.00072 -0.00011
Li2 -0.00258 0.00230 -0.00511
Li3 0.00065 0.00069 0.00039
Li4 0.00013 -0.00006 0.00173
Li5 0.00172 -0.00058 -0.00112
Li6 -0.00112 0.00405 0.00576
Li7 0.00004 0.00150 -0.00002
Li8 0.00031 0.00068 0.00092
Li9 -0.00046 0.00067 -0.00146
Li10 0.00017 0.00050 0.00097
Li11 -0.00021 -0.00016 0.00041
Li12 -0.00002 0.00115 0.00059
Li13 0.00141 -0.01544 -0.00253
Li14 -0.00066 0.00039 0.00059
Li15 0.00093 -0.00028 -0.00088
Li16 0.00178 -0.00061 0.00193
N1 -0.00262 0.01002 -0.00254
N2 -0.00071 -0.00209 0.00096
N3 -0.06150 -0.22211 -0.09165
N4 -0.00016 -0.00022 0.00137
N5 -0.00067 -0.00837 -0.00524
N6 -0.00181 -0.00024 0.00308
N7 0.00086 0.00443 -0.00413
N8 -0.00143 -0.00133 0.00386
O1 0.00197 -0.00622 0.00387
O2 0.00085 -0.00020 0.00152
O3 -0.00006 0.00000 -0.00122
O4 0.00022 -0.00138 -0.00012
O5 0.00043 0.00088 -0.00006
O6 0.00251 0.00313 -0.00048
O7 0.00025 -0.00103 -0.00054
O8 0.00033 -0.00294 0.00049
O9 0.01871 0.04000 0.05115
O10 -0.00241 -0.00113 0.00512
O11 -0.00047 0.00060 -0.00103
O12 -0.00075 0.00219 -0.00220
O13 0.00087 0.00200 -0.00003
O14 -0.06913 -0.07176 -0.10959
O15 -0.00083 0.00052 -0.00103
O16 0.11347 0.28497 0.14773
O17 0.00041 0.00071 0.00148
O18 0.00319 -0.00566 -0.00661
O19 0.00083 0.00181 -0.00174
O20 0.00007 0.00216 -0.00063
O21 0.00022 -0.00064 -0.00142
O22 -0.00040 -0.01105 0.00205
O23 0.00003 -0.00017 -0.00082
O24 0.00127 0.00247 0.00274
O25 -0.00232 -0.00386 0.00258
O26 -0.00092 -0.00179 -0.00141
O27 0.00044 0.00085 -0.00081
O28 0.00025 -0.00146 -0.00038
O29 0.00033 -0.00021 -0.00108
O30 0.00108 -0.00169 0.00157
O31 0.00000 -0.00072 -0.00045
O32 -0.00039 -0.00114 0.00086
Mg1 0.00039 -0.00136 -0.00161
Mg2 -0.00483 -0.00542 0.00583
Mg3 -0.00068 -0.00104 -0.00143
Mg4 0.00064 0.00287 -0.00004

O16 moved by -0.00212 -0.00145 0.01478; energy -32249.287534
Li1 0.00051 0.00015 -0.00228
Li2 0.00103 0.01042 0.00601
Li3 0.00020 -0.00033 0.00004
Li4 0.00089 0.00022 -0.00122
Li5 -0.00100 0.00035 0.00398
Li6 -0.00019 -0.00440 -0.00435
Li7 0.00005 0.00001 0.00009
Li8 -0.00042 0.00105 -0.00180
Li9 0.00095 -0.00129 0.00082
Li10 -0.00068 -0.00063 -0.00210
Li11 -0.00719 0.00640 -0.00298
Li12 -0.00017 0.00055 -0.00126
Li13 -0.00197 -0.00576 0.00071
Li14 -0.00003 0.00015 -0.00178
Li15 0.00674 0.00431 -0.00213
Li16 -0.00319 -0.00060 -0.00423
N1 -0.00176 -0.00141 0.00343
N2 -0.00276 -0.00145 -0.00839
N3 0.10406 0.06532 0.40375
N4 -0.00240 0.00072 -0.00804
N5 -0.00066 0.00049 0.01497
N6 0.00033 0.00009 -0.00239
N7 -0.00017 -0.00222 0.00422
N8 0.00021 -0.00144 0.00007
O1 -0.00034 0.00239 -0.00137
O2 0.00211 -0.00446 0.00138
O3 -0.00139 -0.00243 0.00500
O4 0.00052 -0.00011 0.00306
O5 0.00202 0.00154 0.00469
O6 0.00006 -0.00207 -0.00251
O7 -0.00003 -0.00058 0.00113
O8 0.00016 0.00051 -0.00262
O9 0.06491 -0.02308 0.13986
O10 -0.00688 -0.01049 0.00618
O11 0.00202 -0.00229 0.00548
O12 -0.00016 0.00052 0.00675
O13 0.00213 0.00295 0.00574
O14 0.03663 0.06023 -0.00097
O15 -0.00139 0.00105 0.00154
O16 -0.19852 -0.11000 -0.54921
O17 0.00062 0.00350 -0.00532
O18 -0.00666 0.01049 0.00895
O19 0.00049 0.00041 0.00026
O20 -0.00065 0.00068 0.00354
O21 -0.00038 -0.00007 0.00103
O22 -0.00004 -0.00263 -0.00087
O23 0.00154 0.00048 0.00228
O24 -0.00330 -0.00178 -0.00788
O25 0.00125 0.00295 -0.00235
O26 0.00346 0.00445 0.00332
O27 -0.00049 -0.00160 0.00266
O28 -0.00031 -0.00019 0.00335
O29 -0.00100 0.00047 0.00248
O30 0.00030 0.00003 -0.00001
O31 -0.00039 0.00010 0.00047
O32 0.00114 -0.00099 -0.00328
Mg1 0.00114 -0.00090 -0.00522
Mg2 0.00974 -0.00232 -0.01769
Mg3 -0.00124 0.00159 -0.00550
Mg4 0.00064 0.00095 0.00055

O16 moved by 0.00212 0.00145 -0.01478; energy -32249.287675
Li1 0.00048 0.00073 0.00159
Li2 -0.00040 -0.01118 -0.00613
Li3 0.00024 0.00069 -0.00033
Li4 -0.00017 0.00001 0.00383
Li5 0.00135 -0.00145 -0.00335
Li6 -0.00023 0.00436 0.00401
Li7 0.00028 0.00052 -0.00019
Li8 0.00057 0.00061 0.00272
Li9 -0.00064 0.00131 -0.00335
Li10 0.00046 0.00083 0.00218
Li11 0.00770 -0.00679 0.00349
Li12 0.00003 0.00128 0.00204
Li13 0.00124 0.00556 -0.00424
Li14 -0.00090 0.00032 0.00170
Li15 -0.00599 -0.00477 0.00245
Li16 0.00263 0.00002 0.00393
N1 0.00362 0.00030 -0.00925
N2 0.00191 0.00237 0.00602
N3 -0.08932 -0.04822 -0.37665
N4 0.00165 0.00286 0.00784
N5 -0.00079 0.00058 -0.01943
N6 -0.00317 -0.00269 0.00839
N7 0.00261 -0.00036 -0.00651
N8 -0.00241 -0.00224 0.00683
O1 0.00046 -0.00334 0.00320
O2 -0.00216 0.00449 -0.00243
O3 0.00063 -0.00012 -0.00430
O4 0.00003 -0.00055 -0.00268
O5 -0.00102 -0.00023 -0.00353
O6 -0.00022 0.00136 0.00288
O7 0.00005 0.00022 -0.00164
O8 -0.00169 0.00051 0.00563
O9 -0.06003 0.02019 -0.13095
O10 0.00686 0.01021 -0.00578
O11 -0.00177 -0.00038 -0.00269
O12 -0.00143 0.00146 -0.00640
O13 0.00013 0.00039 -0.00326
O14 -0.03623 -0.06093 0.00000
O15 -0.00032 -0.00200 -0.00332
O16 0.17738 0.09836 0.51293
O17 0.00129 -0.00515 0.00833
O18 0.00583 -0.01156 -0.00893
O19 0.00120 0.00333 -0.00360
O20 0.00074 0.00127 -0.00382
O21 0.00060 -0.00082 -0.00318
O22 0.00065 0.00377 0.00314
O23 -0.00244 -0.00276 -0.00384
O24 0.00363 0.00247 0.00830
O25 -0.00227 -0.00281 0.00322
O26 -0.00228 -0.00494 -0.00227
O27 0.00120 0.00402 -0.00473
O28 0.00068 -0.00026 -0.00363
O29 0.00126 -0.00023 -0.00387
O30 -0.00046 0.00183 0.00247
O31 0.00021 -0.00075 -0.00107
O32 -0.00123 0.00080 0.00374
Mg1 -0.00085 -0.00106 0.00302
Mg2 -0.00985 -0.00081 0.01818
Mg3 0.00050 -0.00198 0.00415
Mg4 0.00017 0.00142 -0.00086

O17 moved by 0.01500 0.00000 -0.00001; energy -32249.290330
Li1 0.00042 0.00025 -0.00076
Li2 0.00100 -0.00008 0.00048
Li3 0.00138 -0.00021 -0.00079
Li4 0.00004 0.00031 0.00068
Li5 -0.00073 0.00162 0.00220
Li6 -0.00116 -0.00003 -0.00038
Li7 0.00005 0.00021 0.00007
Li8 0.00040 0.00053 0.00030
Li9 0.00051 -0.00210 -0.00145
Li10 0.00004 0.00013 -0.00024
Li11 0.01022 0.00300 -0.00114
Li12 0.00000 0.00120 0.00015
Li13 -0.00061 -0.00008 -0.00050
Li14 -0.00062 0.00006 -0.00037
Li15 0.00881 -0.00357 0.00059
Li16 0.00106 -0.00059 -0.00194
N1 0.00039 0.00314 -0.00248
N2 0.00073 0.00115 0.00153
N3 -0.00484 0.00089 -0.00175
N4 -0.00176 0.00076 -0.00451
N5 0.15005 -0.01146 0.04770
N6 -0.00082 -0.00118 0.00230
N7 0.00417 -0.00533 -0.00007
N8 -0.00100 -0.00144 0.00255
O1 0.00026 -0.00185 0.00130
O2 -0.00071 -0.00161 0.00042
O3 0.00128 -0.00006 0.00336
O4 -0.00026 -0.00042 0.00077
O5 0.00122 0.00139 0.00293
O6 -0.04240 0.02423 -0.01951
O7 0.00000 -0.00014 -0.00006
O8 -0.00006 -0.00147 -0.00078
O9 0.01375 -0.00096 -0.00034
O10 0.00045 -0.00067 -0.00002
O11 0.00179 -0.00395 -0.00159
O12 -0.00112 0.00103 0.00079
O13 -0.00007 0.00128 0.00004
O14 -0.00088 -0.00009 0.00000
O15 0.00053 -0.00007 0.00241
O16 0.00179 0.00144 0.00086
O17 -0.12446 0.00675 -0.08970
O18 0.00028 0.00000 0.00017
O19 0.00026 0.00088 -0.00063
O20 0.00048 0.00098 0.00105
O21 -0.00016 -0.00038 -0.00023
O22 0.00313 -0.00584 0.00044
O23 0.00048 -0.00162 -0.00263
O24 -0.02144 -0.01863 0.05944
O25 -0.00126 0.00243 -0.00086
O26 -0.00027 0.00123 0.00066
O27 0.00111 0.00101 -0.00050
O28 0.00062 -0.00038 0.00031
O29 0.00000 0.00013 -0.00034
O30 0.00110 0.00811 0.00257
O31 -0.00018 -0.00062 -0.00001
O32 -0.00147 0.00180 0.00089
Mg1 -0.00071 -0.00062 -0.00174
Mg2 -0.00192 -0.00153 -0.00067
Mg3 0.00052 -0.00024 -0.00126
Mg4 0.00064 0.00137 0.00029

O17 moved by -0.01500 0.00000 0.00001; energy -32249.290310
Li1 0.00057 0.00064 0.00007
Li2 -0.00035 -0.00080 -0.00052
Li3 -0.00092 0.00061 0.00057
Li4 0.00068 -0.00008 0.00194
Li5 0.00103 -0.00263 -0.00166
Li6 0.00073 -0.00003 0.00001
Li7 0.00028 0.00038 -0.00017
Li8 -0.00024 0.00112 0.00062
Li9 -0.00024 0.00208 -0.00112
Li10 -0.00024 0.00007 0.00033
Li11 -0.01010 -0.00396 0.00211
Li12 -0.00015 0.00064 0.00062
Li13 -0.00005 0.00000 -0.00283
Li14 -0.00033 0.00040 0.00032
Li15 -0.00768 0.00247 0.00007
Li16 -0.00159 0.00000 0.00156
N1 0.00142 -0.00405 -0.00333
N2 -0.00159 -0.00019 -0.00395
N3 0.00123 0.00267 -0.00506
N4 0.00102 0.00284 0.00431
N5 -0.15027 0.00922 -0.04843
N6 -0.00202 -0.00144 0.00373
N7 -0.00175 0.00282 -0.00221
N8 -0.00120 -0.00223 0.00432
O1 -0.00014 0.00080 0.00058
O2 0.00065 0.00156 -0.00138
O3 -0.00203 -0.00246 -0.00261
O4 0.00079 -0.00028 -0.00038
O5 -0.00023 -0.00009 -0.00176
O6 0.04178 -0.02550 0.02057
O7 0.00002 -0.00020 -0.00044
O8 -0.00146 0.00241 0.00374
O9 -0.01246 -0.00117 0.00312
O10 -0.00054 0.00017 0.00059
O11 -0.00156 0.00131 0.00447
O12 -0.00047 0.00098 -0.00039
O13 0.00236 0.00206 0.00245
O14 0.00076 -0.00100 0.00024
O15 -0.00222 -0.00091 -0.00418
O16 -0.00029 0.00039 0.00113
O17 0.12463 -0.00299 0.08775
O18 -0.00114 -0.00092 -0.00013
O19 0.00140 0.00281 -0.00268
O20 -0.00039 0.00100 -0.00131
O21 0.00037 -0.00051 -0.00189
O22 -0.00247 0.00671 0.00181
O23 -0.00144 -0.00066 0.00110
O24 0.02276 0.01912 -0.05936
O25 0.00026 -0.00233 0.00173
O26 0.00146 -0.00164 0.00040
O27 -0.00039 0.00142 -0.00159
O28 -0.00024 -0.00013 -0.00059
O29 0.00027 0.00012 -0.00106
O30 -0.00124 -0.00635 -0.00014
O31 0.00000 -0.00005 -0.00057
O32 0.00140 -0.00204 -0.00044
Mg1 0.00100 -0.00132 -0.00051
Mg2 0.00164 -0.00172 0.00118
Mg3 -0.00126 -0.00015 -0.00014
Mg4 0.00016 0.00105 -0.00060

O17 moved by -0.00001 0.01500 0.00000; energy -32249.287942
Li1 0.00054 0.00031 0.00074
Li2 -0.00321 -0.00152 0.00139
Li3 0.00004 -0.00450 -0.00761
Li4 0.00050 0.00023 0.00258
Li5 0.00533 -0.00432 0.00729
Li6 -0.00026 -0.00040 -0.00127
Li7 0.00014 0.00012 -0.00013
Li8 -0.00010 0.00113 0.00200
Li9 0.00023 0.00301 -0.00325
Li10 -0.00033 -0.00009 0.00110
Li11 0.00134 0.00000 0.00048
Li12 -0.00010 0.00063 0.00171
Li13 -0.00024 0.00016 -0.00339
Li14 -0.00022 0.00032 0.00106
Li15 -0.00034 -0.00163 0.00091
Li16 -0.00142 0.00027 0.00239
N1 0.00173 -0.01178 -0.00257
N2 0.00077 0.00803 0.00016
N3 -0.00268 0.01480 -0.01520
N4 0.00165 0.00976 -0.00010
N5 -0.00914 0.33093 -0.20219
N6 -0.00201 -0.00335 0.00590
N7 0.00846 -0.01720 -0.00283
N8 -0.00235 -0.00578 0.00890
O1 0.00138 0.00412 -0.00046
O2 0.00121 0.00233 -0.00624
O3 0.00091 -0.00285 0.00297
O4 0.00095 0.00022 -0.00200
O5 -0.00009 -0.00123 -0.00056
O6 0.01323 0.13205 -0.09820
O7 0.00003 0.00066 -0.00062
O8 -0.00133 0.00468 0.00516
O9 0.00076 -0.00753 0.00869
O10 -0.00117 0.00041 -0.00159
O11 -0.00231 -0.00101 0.00445
O12 -0.00065 0.00039 -0.00186
O13 0.00048 0.00034 -0.00032
O14 -0.00018 -0.00616 0.00159
O15 -0.00356 -0.00476 -0.00380
O16 0.00120 -0.00068 0.00536
O17 0.00665 -0.44388 0.32774
O18 -0.00117 -0.00146 -0.00057
O19 0.00185 0.00928 -0.00944
O20 -0.00021 0.00052 -0.00277
O21 0.00102 -0.00008 -0.00395
O22 -0.00539 0.01200 0.00238
O23 0.00020 -0.00542 -0.00349
O24 -0.01172 -0.04202 -0.02622
O25 -0.00290 0.00605 -0.00135
O26 0.00169 -0.00266 -0.00041
O27 0.00056 0.00335 -0.00336
O28 -0.00034 0.00034 -0.00211
O29 0.00036 0.00016 -0.00217
O30 0.00346 0.01728 0.00561
O31 -0.00048 0.00248 -0.00122
O32 -0.00452 0.00594 0.00437
Mg1 0.00101 -0.00115 0.00183
Mg2 0.00169 -0.00106 0.00286
Mg3 -0.00128 0.00005 0.00187
Mg4 0.00040 0.00024 -0.00021

O17 moved by 0.00001 -0.01500 0.00000; energy -32249.288064
Li1 0.00046 0.00060 -0.00142
Li2 0.00376 0.00066 -0.00138
Li3 0.00040 0.00492 0.00720
Li4 0.00022 -0.00002 0.00006
Li5 -0.00490 0.00332 -0.00656
Li6 -0.00016 0.00042 0.00086
Li7 0.00020 0.00046 0.00006
Li8 0.00027 0.00051 -0.00106
Li9 0.00005 -0.00305 0.00074
Li10 0.00013 0.00029 -0.00101
Li11 -0.00107 -0.00061 0.00036
Li12 -0.00004 0.00122 -0.00092
Li13 -0.00041 -0.00029 0.00005
Li14 -0.00074 0.00013 -0.00111
Li15 0.00139 0.00090 -0.00034
Li16 0.00089 -0.00085 -0.00277
N1 0.00014 0.01072 -0.00324
N2 -0.00160 -0.00711 -0.00235
N3 -0.00100 -0.01077 0.00801
N4 -0.00234 -0.00613 0.00006
N5 0.00549 -0.31408 0.17483
N6 -0.00083 0.00073 0.00012
N7 -0.00609 0.01467 0.00049
N8 0.00015 0.00208 -0.00202
O1 -0.00124 -0.00511 0.00233
O2 -0.00125 -0.00237 0.00511
O3 -0.00169 0.00028 -0.00231
O4 -0.00040 -0.00090 0.00235
O5 0.00107 0.00252 0.00167
O6 -0.01255 -0.12723 0.09373
O7 -0.00003 -0.00101 0.00011
O8 -0.00020 -0.00370 -0.00219
O9 0.00052 0.00523 -0.00564
O10 0.00106 -0.00093 0.00211
O11 0.00253 -0.00164 -0.00168
O12 -0.00094 0.00161 0.00222
O13 0.00176 0.00299 0.00274
O14 0.00006 0.00488 -0.00134
O15 0.00183 0.00379 0.00193
O16 0.00031 0.00245 -0.00324
O17 -0.00356 0.42291 -0.29873
O18 0.00030 0.00056 0.00059
O19 -0.00016 -0.00568 0.00624
O20 0.00030 0.00145 0.00249
O21 -0.00081 -0.00081 0.00181
O22 0.00613 -0.01110 -0.00013
O23 -0.00114 0.00314 0.00190
O24 0.01238 0.04151 0.02782
O25 0.00188 -0.00595 0.00230
O26 -0.00048 0.00226 0.00145
O27 0.00016 -0.00091 0.00128
O28 0.00071 -0.00083 0.00179
O29 -0.00009 0.00008 0.00076
O30 -0.00380 -0.01565 -0.00324
O31 0.00030 -0.00314 0.00064
O32 0.00445 -0.00611 -0.00397
Mg1 -0.00071 -0.00079 -0.00400
Mg2 -0.00196 -0.00218 -0.00235
Mg3 0.00053 -0.00043 -0.00320
Mg4 0.00040 0.00213 -0.00004

O17 moved by -0.00212 -0.00145 0.01478; energy -32249.287100
Li1 0.00041 0.00011 -0.00231
Li2 0.00204 0.00056 -0.00035
Li3 0.00028 0.00010 0.00740
Li4 0.00009 0.00045 -0.00125
Li5 -0.00158 0.00781 -0.00512
Li6 -0.00002 -0.00130 0.00252
Li7 0.00022 0.00037 -0.00075
Li8 0.00038 0.00110 -0.00259
Li9 -0.00085 -0.00727 -0.00229
Li10 -0.00001 0.00026 -0.00206
Li11 0.00230 0.00279 0.00100
Li12 -0.00009 0.00049 -0.00193
Li13 -0.00008 -0.00049 -0.00031
Li14 -0.00065 -0.00020 -0.00229
Li15 -0.00211 0.00150 -0.00050
Li16 0.00240 -0.00066 -0.00513
N1 -0.00114 0.00596 -0.00065
N2 -0.00438 -0.00496 -0.01310
N3 -0.00086 -0.01151 0.01573
N4 -0.00399 -0.00599 -0.00602
N5 0.02271 -0.20416 0.38716
N6 -0.00057 0.00040 -0.00034
N7 -0.00202 0.00686 0.00201
N8 0.00098 0.00179 -0.00285
O1 -0.00048 -0.00224 0.00003
O2 -0.00187 -0.00315 0.00477
O3 0.00205 0.00111 0.00159
O4 -0.00012 -0.00033 0.00449
O5 0.00107 0.00317 0.00461
O6 -0.00731 -0.08483 0.00455
O7 -0.00010 -0.00046 0.00012
O8 0.00016 -0.00190 -0.00176
O9 -0.00291 0.00654 -0.00925
O10 0.00304 -0.00332 0.00546
O11 -0.00337 0.00252 0.00863
O12 -0.00048 0.00106 0.00452
O13 0.00448 0.00366 0.00715
O14 0.00107 0.00459 -0.00310
O15 0.00431 0.00354 0.00474
O16 -0.00024 0.00104 -0.00623
O17 -0.06453 0.33104 -0.53319
O18 0.00152 0.00193 0.00293
O19 -0.00025 -0.00668 0.00713
O20 0.00000 0.00089 0.00599
O21 -0.00113 -0.00073 0.00291
O22 0.00163 -0.00295 -0.00013
O23 -0.00260 0.00364 0.00526
O24 0.05487 -0.03956 0.12990
O25 0.00101 -0.00269 -0.00122
O26 -0.00133 0.00358 0.00371
O27 -0.00031 -0.00130 0.00116
O28 0.00033 -0.00022 0.00377
O29 -0.00012 0.00026 0.00135
O30 0.00068 -0.00329 -0.00111
O31 0.00024 -0.00322 0.00099
O32 0.00280 -0.00402 -0.00297
Mg1 0.00037 0.00001 -0.00712
Mg2 -0.00586 -0.00263 -0.00825
Mg3 -0.00052 -0.00033 -0.00599
Mg4 0.00043 0.00131 -0.00145

O17 moved by 0.00212 0.00145 -0.01478; energy -32249.286839
Li1 0.00059 0.00079 0.00164
Li2 -0.00142 -0.00145 0.00029
Li3 0.00016 0.00025 -0.00775
Li4 0.00063 -0.00022 0.00390
Li5 0.00191 -0.00904 0.00577
Li6 -0.00040 0.00126 -0.00289
Li7 0.00011 0.00022 0.00065
Li8 -0.00022 0.00055 0.00354
Li9 0.00111 0.00743 -0.00031
Li10 -0.00019 -0.00006 0.00217
Li11 -0.00228 -0.00378 -0.00012
Li12 -0.00006 0.00134 0.00274
Li13 -0.00056 0.00039 -0.00309
Li14 -0.00031 0.00067 0.00226
Li15 0.00296 -0.00224 0.00086
Li16 -0.00302 0.00009 0.00484
N1 0.00298 -0.00708 -0.00518
N2 0.00348 0.00604 0.01083
N3 -0.00275 0.01567 -0.02305
N4 0.00328 0.00963 0.00592
N5 -0.03092 0.23839 -0.42973
N6 -0.00229 -0.00304 0.00643
N7 0.00458 -0.00964 -0.00432
N8 -0.00321 -0.00555 0.00991
O1 0.00061 0.00128 0.00181
O2 0.00186 0.00319 -0.00582
O3 -0.00280 -0.00368 -0.00091
O4 0.00066 -0.00035 -0.00415
O5 -0.00011 -0.00187 -0.00349
O6 0.00690 0.08537 -0.00324
O7 0.00011 0.00012 -0.00064
O8 -0.00170 0.00293 0.00482
O9 0.00426 -0.00891 0.01233
O10 -0.00322 0.00293 -0.00500
O11 0.00354 -0.00517 -0.00579
O12 -0.00111 0.00093 -0.00418
O13 -0.00220 -0.00035 -0.00470
O14 -0.00128 -0.00591 0.00338
O15 -0.00596 -0.00455 -0.00649
O16 0.00166 0.00075 0.00842
O17 0.07690 -0.36893 0.57823
O18 -0.00244 -0.00293 -0.00293
O19 0.00197 0.01034 -0.01049
O20 0.00009 0.00108 -0.00636
O21 0.00136 -0.00016 -0.00509
O22 -0.00109 0.00410 0.00243
O23 0.00161 -0.00598 -0.00678
O24 -0.05746 0.04256 -0.13519
O25 -0.00207 0.00291 0.00206
O26 0.00258 -0.00408 -0.00267
O27 0.00103 0.00377 -0.00329
O28 0.00005 -0.00027 -0.00409
O29 0.00041 -0.00002 -0.00279
O30 -0.00079 0.00541 0.00364
O31 -0.00042 0.00259 -0.00160
O32 -0.00295 0.00390 0.00351
Mg1 -0.00009 -0.00198 0.00497
Mg2 0.00578 -0.00058 0.00900
Mg3 -0.00022 -0.00006 0.00465
Mg4 0.00038 0.00108 0.00112

O18 moved by 0.01500 0.00000 -0.00001; energy -32249.290050
Li1 0.00284 0.00060 -0.00020
Li2 0.00013 -0.00023 -0.00035
Li3 -0.00040 0.00000 -0.00043
Li4 0.00328 0.00004 0.00138
Li5 0.00030 -0.00069 0.00038
Li6 0.00042 0.00032 0.00025
Li7 0.01323 0.00073 -0.00002
Li8 -0.00285 0.00090 0.00048
Li9 0.02794 0.00014 0.00968
Li10 0.01229 -0.00066 0.00027
Li11 0.00090 -0.00056 0.00011
Li12 -0.00208 0.00088 0.00040
Li13 0.02072 -0.00100 -0.00640
Li14 0.01241 0.00093 -0.00050
Li15 -0.00023 -0.00022 0.00050
Li16 -0.00701 -0.00040 -0.00017
N1 -0.00006 -0.00078 0.00108
N2 0.00037 -0.00009 -0.00095
N3 0.00324 0.00335 0.00212
N4 -0.00087 0.00234 0.00012
N5 -0.00264 -0.00015 -0.00667
N6 -0.00208 -0.00157 0.00383
N7 0.00237 0.00026 -0.00545
N8 -0.00065 -0.00158 0.00294
O1 0.00013 0.00046 -0.00131
O2 0.00251 0.00000 -0.00052
O3 0.00017 -0.00165 0.00032
O4 0.00321 0.00738 0.00509
O5 -0.00064 0.00067 0.00048
O6 0.00126 0.00173 0.00162
O7 -0.00008 -0.00013 -0.00041
O8 0.00135 0.00190 -0.00129
O9 -0.00044 0.00036 -0.00117
O10 -0.00284 -0.00017 0.00046
O11 -0.00053 -0.00080 0.00115
O12 0.00285 -0.00950 0.00800
O13 0.00245 0.00162 0.00112
O14 -0.00235 -0.00339 -0.00096
O15 -0.00090 -0.00058 -0.00088
O16 0.00080 -0.00271 -0.00564
O17 0.00165 -0.00158 0.00357
O18 -0.16012 0.00115 -0.00581
O19 0.00081 0.00153 -0.00142
O20 0.00357 0.01182 -0.00830
O21 0.00064 -0.00039 -0.00070
O22 0.00140 0.00093 -0.00034
O23 -0.00046 -0.00114 -0.00093
O24 0.00248 0.00233 0.00505
O25 -0.00116 -0.00147 0.00253
O26 0.04684 -0.00021 0.00041
O27 0.00044 0.00166 -0.00145
O28 0.00345 -0.00776 -0.00487
O29 -0.00030 0.00003 -0.00137
O30 -0.00065 0.00027 0.00345
O31 0.00002 -0.00038 -0.00021
O32 0.00081 -0.00166 0.00334
Mg1 0.00017 -0.00167 -0.00200
Mg2 0.02071 -0.00258 0.00067
Mg3 -0.00019 0.00044 0.00024
Mg4 -0.00860 0.00102 -0.00029

O18 moved by -0.01500 0.00000 0.00001; energy -32249.290064
Li1 -0.00184 0.00026 -0.00050
Li2 0.00048 -0.00064 0.00031
Li3 0.00085 0.00037 0.00012
Li4 -0.00256 0.00021 0.00123
Li5 0.00007 -0.00040 0.00025
Li6 -0.00085 -0.00035 -0.00063
Li7 -0.01290 -0.00013 -0.00006
Li8 0.00301 0.00074 0.00046
Li9 -0.02550 -0.00020 -0.01043
Li10 -0.01396 0.00075 -0.00132
Li11 -0.00024 0.00006 0.00046
Li12 0.00194 0.00097 0.00041
Li13 -0.02333 0.00085 0.00455
Li14 -0.01193 -0.00059 -0.00066
Li15 0.00087 -0.00032 -0.00020
Li16 0.00645 -0.00028 -0.00014
N1 0.00188 -0.00018 -0.00691
N2 -0.00118 0.00110 -0.00136
N3 -0.00689 0.00059 -0.00919
N4 0.00014 0.00130 -0.00025
N5 0.00129 0.00132 0.00215
N6 -0.00075 -0.00108 0.00220
N7 0.00011 -0.00287 0.00312
N8 -0.00156 -0.00210 0.00398
O1 -0.00001 -0.00149 0.00319
O2 -0.00255 -0.00002 -0.00053
O3 -0.00094 -0.00091 0.00038
O4 -0.00259 -0.00810 -0.00478
O5 0.00162 0.00062 0.00065
O6 -0.00143 -0.00247 -0.00122
O7 0.00008 -0.00019 -0.00010
O8 -0.00287 -0.00093 0.00432
O9 0.00176 -0.00264 0.00416
O10 0.00271 -0.00033 0.00006
O11 0.00077 -0.00189 0.00164
O12 -0.00435 0.01153 -0.00770
O13 -0.00020 0.00170 0.00132
O14 0.00221 0.00218 0.00122
O15 -0.00080 -0.00041 -0.00093
O16 0.00069 0.00448 0.00773
O17 0.00023 -0.00011 -0.00050
O18 0.15905 -0.00110 0.00472
O19 0.00088 0.00222 -0.00194
O20 -0.00357 -0.00981 0.00793
O21 -0.00041 -0.00050 -0.00147
O22 -0.00079 0.00009 0.00265
O23 -0.00047 -0.00119 -0.00066
O24 -0.00218 -0.00161 -0.00460
O25 0.00014 0.00161 -0.00164
O26 -0.04564 -0.00029 0.00063
O27 0.00028 0.00079 -0.00065
O28 -0.00315 0.00723 0.00451
O29 0.00057 0.00023 -0.00003
O30 0.00046 0.00162 -0.00101
O31 -0.00020 -0.00026 -0.00039
O32 -0.00094 0.00146 -0.00283
Mg1 0.00013 -0.00027 -0.00019
Mg2 -0.02093 -0.00128 0.00006
Mg3 -0.00056 -0.00081 -0.00159
Mg4 0.00941 0.00154 0.00003

O18 moved by -0.00001 0.01500 0.00000; energy -32249.289735
Li1 0.00061 -0.00123 -0.00511
Li2 0.00081 -0.00388 0.00009
Li3 0.00030 -0.00147 -0.00001
Li4 0.00027 0.00027 0.00566
Li5 -0.00028 -0.00381 0.00017
Li6 -0.00037 -0.00187 -0.00028
Li7 0.00018 0.01111 0.00254
Li8 -0.00002 0.00213 0.00290
Li9 -0.00110 0.01481 -0.00181
Li10 0.00001 0.01566 -0.00032
Li11 0.00007 0.00160 0.00025
Li12 -0.00028 0.00120 -0.00201
Li13 0.00044 0.01402 -0.00181
Li14 -0.00034 0.01582 -0.00066
Li15 0.00051 0.00146 0.00007
Li16 -0.00029 0.00031 -0.00122
N1 -0.00139 0.00301 0.00551
N2 -0.00117 -0.00142 -0.00155
N3 -0.00906 -0.00139 -0.01425
N4 -0.00105 -0.00011 -0.00063
N5 -0.00191 -0.00093 -0.00832
N6 -0.00194 -0.00021 0.00339
N7 -0.00110 -0.00222 0.00826
N8 -0.00185 -0.00034 0.00421
O1 0.00005 0.00080 -0.00285
O2 -0.00001 0.00650 -0.00086
O3 -0.00051 -0.00065 0.00030
O4 0.00817 0.01147 0.00891
O5 0.00062 0.00177 0.00105
O6 0.00044 0.00249 0.00210
O7 0.00070 -0.00122 -0.00024
O8 0.00425 0.00123 -0.00491
O9 0.00221 -0.00376 0.00542
O10 -0.00004 0.01302 0.00004
O11 0.00010 -0.00082 0.00144
O12 -0.00973 0.01117 -0.01016
O13 0.00127 0.00306 0.00154
O14 0.00232 0.00362 0.00173
O15 -0.00004 0.00115 -0.00086
O16 -0.00075 0.00603 0.01258
O17 0.00140 -0.00185 0.00397
O18 0.00082 -0.20321 0.01996
O19 0.00071 0.00133 -0.00176
O20 0.00882 0.01106 -0.01057
O21 0.00036 -0.00140 -0.00165
O22 0.00085 -0.00157 -0.00022
O23 0.00055 0.00079 -0.00077
O24 0.00422 0.00204 0.00651
O25 0.00127 0.00269 -0.00311
O26 0.00058 -0.01311 0.00103
O27 0.00018 0.00058 -0.00087
O28 -0.00749 0.01054 0.00772
O29 0.00028 -0.00065 -0.00077
O30 -0.00133 0.00006 -0.00189
O31 0.00064 -0.00150 -0.00033
O32 -0.00176 0.00109 -0.00642
Mg1 -0.00063 -0.01066 -0.00115
Mg2 0.00020 0.09739 -0.02030
Mg3 0.00038 -0.01015 -0.00063
Mg4 -0.00012 -0.00175 0.00097

O18 moved by 0.00001 -0.01500 0.00000; energy -32249.289784
Li1 0.00038 0.00210 0.00446
Li2 -0.00018 0.00301 -0.00015
Li3 0.00015 0.00183 -0.00030
Li4 0.00044 -0.00002 -0.00303
Li5 0.00062 0.00272 0.00044
Li6 -0.00006 0.00183 -0.00010
Li7 0.00020 -0.01339 -0.00328
Li8 0.00018 -0.00046 -0.00198
Li9 0.00120 -0.01477 -0.00081
Li10 -0.00020 -0.01547 0.00040
Li11 0.00059 -0.00210 0.00032
Li12 0.00014 0.00063 0.00281
Li13 -0.00097 -0.01413 -0.00158
Li14 -0.00062 -0.01538 0.00058
Li15 0.00014 -0.00200 0.00022
Li16 -0.00027 -0.00084 0.00088
N1 0.00323 -0.00411 -0.01136
N2 0.00037 0.00243 -0.00076
N3 0.00535 0.00532 0.00713
N4 0.00033 0.00374 0.00050
N5 0.00062 0.00211 0.00382
N6 -0.00088 -0.00245 0.00262
N7 0.00361 -0.00045 -0.01064
N8 -0.00035 -0.00335 0.00268
O1 0.00009 -0.00180 0.00474
O2 -0.00003 -0.00652 -0.00018
O3 -0.00025 -0.00190 0.00039
O4 -0.00771 -0.01217 -0.00867
O5 0.00036 -0.00048 0.00009
O6 -0.00064 -0.00324 -0.00170
O7 -0.00069 0.00090 -0.00027
O8 -0.00585 -0.00022 0.00798
O9 -0.00087 0.00145 -0.00241
O10 -0.00009 -0.01345 0.00046
O11 0.00014 -0.00186 0.00134
O12 0.00808 -0.00921 0.01043
O13 0.00098 0.00027 0.00091
O14 -0.00246 -0.00482 -0.00148
O15 -0.00166 -0.00216 -0.00094
O16 0.00218 -0.00422 -0.01040
O17 0.00047 0.00017 -0.00090
O18 -0.00168 0.19528 -0.01672
O19 0.00097 0.00241 -0.00159
O20 -0.00867 -0.00912 0.01018
O21 -0.00015 0.00052 -0.00049
O22 -0.00026 0.00266 0.00250
O23 -0.00149 -0.00313 -0.00083
O24 -0.00388 -0.00134 -0.00606
O25 -0.00231 -0.00255 0.00400
O26 0.00064 0.01274 0.00000
O27 0.00054 0.00187 -0.00122
O28 0.00794 -0.01103 -0.00813
O29 -0.00002 0.00092 -0.00061
O30 0.00115 0.00189 0.00432
O31 -0.00082 0.00087 -0.00026
O32 0.00169 -0.00126 0.00699
Mg1 0.00090 0.00873 -0.00101
Mg2 -0.00043 -0.09078 0.01865
Mg3 -0.00109 0.00978 -0.00069
Mg4 0.00093 0.00407 -0.00127

O18 moved by -0.00212 -0.00145 0.01478; energy -32249.290316
Li1 0.00026 -0.00310 -0.00373
Li2 0.00067 -0.00039 0.00334
Li3 -0.00002 0.00126 -0.00360
Li4 -0.00004 0.00334 -0.00372
Li5 -0.00028 0.00000 0.00356
Li6 0.00004 0.00068 -0.00419
Li7 -0.00155 -0.00124 0.01486
Li8 0.00059 0.00023 -0.00182
Li9 0.00873 -0.00148 0.02068
Li10 -0.00120 -0.00170 0.01469
Li11 0.00014 0.00015 -0.00415
Li12 0.00019 0.00104 -0.00090
Li13 -0.01256 -0.00051 0.01855
Li14 -0.00221 -0.00188 0.01402
Li15 0.00048 0.00048 -0.00368
Li16 0.00068 -0.00120 0.00490
N1 0.00178 0.00219 -0.01046
N2 -0.00212 0.00128 -0.00788
N3 -0.00810 -0.00214 -0.01402
N4 -0.00158 0.00274 -0.00621
N5 -0.00129 0.00006 -0.00787
N6 0.00375 -0.00291 -0.00705
N7 -0.00070 0.01243 -0.00538
N8 0.00100 -0.00143 -0.00331
O1 0.00083 -0.00221 0.00526
O2 -0.00036 -0.00101 -0.00749
O3 -0.00015 -0.00320 0.00437
O4 0.00479 0.00644 -0.00128
O5 0.00155 0.00095 0.00381
O6 0.00045 0.00127 0.00204
O7 -0.00134 0.00171 0.00241
O8 -0.00545 -0.00243 0.00503
O9 0.00105 -0.00273 0.00556
O10 0.00021 -0.00191 -0.00675
O11 0.00063 -0.00360 0.00585
O12 0.00670 -0.01036 0.00147
O13 0.00196 0.00181 0.00514
O14 0.00308 0.00318 0.00172
O15 -0.00073 -0.00051 0.00083
O16 -0.00145 0.00741 0.01013
O17 0.00094 -0.00120 0.00389
O18 0.01680 0.03651 -0.12117
O19 0.00046 0.00007 0.00220
O20 -0.00834 -0.01332 0.00340
O21 -0.00137 0.00032 0.00266
O22 -0.00048 -0.00151 0.00313
O23 -0.00026 -0.00083 0.00108
O24 0.00383 0.00233 0.00430
O25 -0.00167 -0.00556 0.00521
O26 -0.00596 0.00111 -0.01287
O27 -0.00116 -0.00152 0.00509
O28 -0.00493 0.00780 -0.00052
O29 -0.00271 0.00269 0.00695
O30 0.00589 -0.00705 0.00773
O31 -0.00046 0.00019 0.00158
O32 0.00256 -0.00366 0.00069
Mg1 -0.00066 0.00107 0.00195
Mg2 -0.00292 -0.02449 0.02947
Mg3 0.00053 0.00152 0.00209
Mg4 0.00148 0.00290 0.00844

O18 moved by 0.00212 0.00145 -0.01478; energy -32249.290315
Li1 0.00073 0.00405 0.00306
Li2 -0.00006 -0.00047 -0.00336
Li3 0.00047 -0.00088 0.00329
Li4 0.00076 -0.00318 0.00639
Li5 0.00065 -0.00108 -0.00293
Li6 -0.00046 -0.00070 0.00380
Li7 0.00189 0.00179 -0.01496
Li8 -0.00044 0.00141 0.00275
Li9 -0.00758 0.00148 -0.02279
Li10 0.00035 0.00183 -0.01505
Li11 0.00050 -0.00067 0.00470
Li12 -0.00034 0.00081 0.00168
Li13 0.01027 0.00040 -0.02091
Li14 0.00251 0.00223 -0.01501
Li15 0.00017 -0.00104 0.00397
Li16 -0.00124 0.00066 -0.00527
N1 0.00004 -0.00316 0.00463
N2 0.00131 -0.00028 0.00555
N3 0.00441 0.00603 0.00693
N4 0.00084 0.00089 0.00605
N5 0.00000 0.00112 0.00339
N6 -0.00664 0.00031 0.01314
N7 0.00311 -0.01483 0.00314
N8 -0.00319 -0.00225 0.01022
O1 -0.00069 0.00120 -0.00338
O2 0.00033 0.00100 0.00645
O3 -0.00061 0.00063 -0.00366
O4 -0.00424 -0.00711 0.00172
O5 -0.00057 0.00035 -0.00266
O6 -0.00066 -0.00203 -0.00165
O7 0.00136 -0.00208 -0.00293
O8 0.00388 0.00337 -0.00202
O9 0.00026 0.00045 -0.00258
O10 -0.00034 0.00141 0.00726
O11 -0.00039 0.00090 -0.00306
O12 -0.00834 0.01241 -0.00102
O13 0.00030 0.00151 -0.00269
O14 -0.00320 -0.00437 -0.00148
O15 -0.00097 -0.00047 -0.00263
O16 0.00286 -0.00556 -0.00802
O17 0.00093 -0.00047 -0.00085
O18 -0.01757 -0.03773 0.12064
O19 0.00122 0.00367 -0.00555
O20 0.00853 0.01544 -0.00367
O21 0.00159 -0.00120 -0.00481
O22 0.00107 0.00254 -0.00085
O23 -0.00067 -0.00149 -0.00267
O24 -0.00350 -0.00163 -0.00391
O25 0.00063 0.00562 -0.00431
O26 0.00717 -0.00151 0.01390
O27 0.00189 0.00399 -0.00724
O28 0.00532 -0.00832 0.00027
O29 0.00301 -0.00248 -0.00845
O30 -0.00593 0.00881 -0.00516
O31 0.00028 -0.00083 -0.00217
O32 -0.00263 0.00344 -0.00028
Mg1 0.00096 -0.00302 -0.00415
Mg2 0.00264 0.02161 -0.02863
Mg3 -0.00129 -0.00189 -0.00345
Mg4 -0.00067 -0.00056 -0.00874

O19 moved by 0.01500 0.00000 -0.00001; energy -32249.290300
Li1 0.00124 0.00018 -0.00088
Li2 0.00023 -0.00026 0.00047
Li3 0.00137 0.00057 0.00045
Li4 -0.00009 0.00001 0.00000
Li5 0.00025 -0.00079 0.00052
Li6 -0.00115 0.00005 0.00002
Li7 0.00037 0.00037 0.00023
Li8 0.00050 0.00307 0.00074
Li9 0.00022 0.00027 -0.00114
Li10 0.00139 0.00035 0.00200
Li11 0.01111 -0.00387 0.00231
Li12 -0.00112 -0.00151 -0.00145
Li13 -0.00040 -0.00023 -0.00099
Li14 -0.00137 0.00021 0.00045
Li15 0.00917 0.00298 -0.00047
Li16 -0.00040 -0.00007 0.00023
N1 -0.00073 0.00058 0.00146
N2 0.00237 0.00445 -0.00252
N3 -0.00124 0.00181 -0.00280
N4 -0.00076 -0.00210 -0.00062
N5 -0.00053 0.00020 -0.00125
N6 -0.00477 0.00011 0.00134
N7 0.00255 -0.00208 -0.00368
N8 0.15092 0.01407 -0.04959
O1 0.00170 -0.00169 -0.00196
O2 0.00016 0.00015 -0.00110
O3 -0.00024 0.00005 0.00003
O4 -0.00046 0.00160 -0.00110
O5 0.00111 0.00264 0.00291
O6 -0.00019 -0.00009 -0.00011
O7 -0.00068 -0.00094 -0.00021
O8 0.00000 -0.00028 -0.00083
O9 0.00141 -0.00091 0.00092
O10 -0.00027 -0.00008 -0.00025
O11 -0.00066 -0.00375 0.00274
O12 -0.00157 -0.00018 0.00019
O13 -0.00018 -0.00017 0.00064
O14 -0.00009 -0.00066 -0.00008
O15 0.00187 0.00584 -0.00029
O16 0.00059 0.00091 0.00067
O17 0.00035 0.00019 0.00039
O18 -0.00048 -0.00060 -0.00041
O19 -0.12825 -0.01112 0.09473
O20 0.00061 0.00054 -0.00024
O21 -0.02046 0.02050 -0.06108
O22 0.00168 0.00010 -0.00233
O23 0.00090 -0.00841 -0.00200
O24 -0.00012 0.00028 -0.00068
O25 0.00090 0.00245 0.00309
O26 0.00067 -0.00024 -0.00106
O27 0.01363 0.00097 0.00082
O28 0.00060 0.00014 0.00018
O29 0.00153 -0.00060 -0.00034
O30 0.00089 0.00148 0.00315
O31 -0.04272 -0.02443 0.01840
O32 -0.00128 0.00033 0.00134
Mg1 -0.00004 -0.00094 -0.00139
Mg2 0.00009 -0.00166 0.00073
Mg3 -0.00021 -0.00057 -0.00108
Mg4 0.00012 0.00087 0.00077

O19 moved by -0.01500 0.00000 0.00001; energy -32249.290284
Li1 -0.00021 0.00072 0.00020
Li2 0.00038 -0.00061 -0.00050
Li3 -0.00091 -0.00023 -0.00084
Li4 0.00080 0.00019 0.00260
Li5 0.00012 -0.00029 0.00012
Li6 0.00072 -0.00005 -0.00041
Li7 -0.00002 0.00023 -0.00030
Li8 -0.00035 -0.00137 0.00022
Li9 0.00006 -0.00025 -0.00139
Li10 -0.00157 -0.00014 -0.00186
Li11 -0.01102 0.00384 -0.00220
Li12 0.00091 0.00327 0.00233
Li13 -0.00025 0.00012 -0.00236
Li14 0.00039 0.00025 -0.00046
Li15 -0.00802 -0.00296 0.00039
Li16 -0.00016 -0.00052 -0.00056
N1 0.00254 -0.00156 -0.00721
N2 -0.00322 -0.00348 0.00019
N3 -0.00241 0.00208 -0.00427
N4 0.00002 0.00563 0.00047
N5 -0.00079 0.00095 -0.00322
N6 0.00196 -0.00237 0.00444
N7 -0.00015 -0.00041 0.00145
N8 -0.15195 -0.01443 0.05298
O1 -0.00156 0.00064 0.00377
O2 -0.00019 -0.00015 0.00002
O3 -0.00053 -0.00256 0.00066
O4 0.00098 -0.00225 0.00137
O5 -0.00012 -0.00129 -0.00173
O6 0.00001 -0.00063 0.00049
O7 0.00073 0.00046 -0.00029
O8 -0.00152 0.00126 0.00381
O9 -0.00010 -0.00134 0.00204
O10 0.00013 -0.00038 0.00073
O11 0.00092 0.00108 0.00007
O12 -0.00003 0.00216 0.00016
O13 0.00247 0.00354 0.00183
O14 -0.00006 -0.00056 0.00032
O15 -0.00350 -0.00666 -0.00149
O16 0.00088 0.00088 0.00143
O17 0.00150 -0.00182 0.00261
O18 -0.00040 -0.00034 0.00041
O19 0.12811 0.00947 -0.09339
O20 -0.00050 0.00143 -0.00007
O21 0.02168 -0.02121 0.05938
O22 -0.00107 0.00093 0.00457
O23 -0.00182 0.00620 0.00043
O24 0.00042 0.00043 0.00108
O25 -0.00194 -0.00238 -0.00229
O26 0.00055 -0.00021 0.00205
O27 -0.01292 0.00134 -0.00274
O28 -0.00020 -0.00061 -0.00053
O29 -0.00121 0.00080 -0.00097
O30 -0.00107 0.00033 -0.00076
O31 0.04215 0.02436 -0.01966
O32 0.00121 -0.00053 -0.00091
Mg1 0.00033 -0.00102 -0.00079
Mg2 -0.00030 -0.00159 -0.00014
Mg3 -0.00053 0.00017 -0.00026
Mg4 0.00067 0.00154 -0.00102

O19 moved by -0.00001 0.01500 0.00000; energy -32249.287995
Li1 0.00384 -0.00037 0.00116
Li2 0.00021 -0.00062 0.00114
Li3 0.00046 -0.00458 -0.00782
Li4 0.00002 0.00027 -0.00042
Li5 0.00027 -0.00077 0.00154
Li6 -0.00017 -0.00039 -0.00132
Li7 0.00084 0.00065 0.00125
Li8 0.00022 0.00415 -0.00147
Li9 0.00010 0.00025 0.00012
Li10 0.00128 0.00083 0.00299
Li11 -0.00135 0.00009 -0.00012
Li12 -0.00527 -0.00301 0.00730
Li13 -0.00024 0.00010 -0.00040
Li14 -0.00147 0.00051 0.00147
Li15 0.00142 -0.00148 0.00051
Li16 -0.00057 -0.00016 0.00092
N1 -0.00126 0.00751 -0.00314
N2 -0.00751 -0.01599 -0.00246
N3 -0.00123 -0.00009 -0.00056
N4 -0.00092 -0.01000 0.00016
N5 0.00050 -0.00318 0.00344
N6 -0.00077 0.01191 -0.00820
N7 0.00002 0.00653 -0.00042
N8 0.00809 0.31848 -0.17219
O1 -0.00114 -0.00223 0.00366
O2 0.00060 0.00079 -0.00253
O3 -0.00181 0.00331 -0.00108
O4 -0.00077 0.00229 -0.00566
O5 0.00088 0.00492 0.00426
O6 0.00031 0.00246 -0.00083
O7 0.00054 -0.00588 0.00112
O8 -0.00021 -0.00151 0.00038
O9 0.00042 0.00104 -0.00093
O10 -0.00070 0.00035 -0.00174
O11 0.00262 0.00484 -0.00063
O12 -0.00184 -0.00100 -0.00055
O13 0.00555 0.00767 0.00541
O14 -0.00011 0.00021 -0.00027
O15 0.00476 0.01123 0.00021
O16 0.00055 0.00097 -0.00045
O17 -0.00003 0.00671 -0.00659
O18 -0.00078 -0.00101 -0.00191
O19 -0.00840 -0.43275 0.29979
O20 0.00064 0.00012 -0.00054
O21 0.01343 -0.04040 -0.03290
O22 0.00303 -0.00371 -0.00176
O23 -0.00473 0.01599 0.00344
O24 -0.00081 0.00072 -0.00269
O25 0.00166 -0.00005 0.00369
O26 0.00107 -0.00081 -0.00228
O27 0.00029 -0.00525 0.00595
O28 0.00106 0.00096 -0.00163
O29 -0.00026 -0.00172 0.00357
O30 -0.00070 -0.00345 -0.00146
O31 -0.01169 0.13020 -0.09040
O32 0.00069 -0.00143 -0.00099
Mg1 0.00020 -0.00162 -0.00132
Mg2 0.00042 -0.00202 0.00205
Mg3 -0.00040 -0.00167 -0.00070
Mg4 -0.00079 0.00119 0.00284

O19 moved by 0.00001 -0.01500 0.00000; energy -32249.287833
Li1 -0.00291 0.00125 -0.00189
Li2 0.00041 -0.00026 -0.00119
Li3 -0.00002 0.00490 0.00763
Li4 0.00069 -0.00002 0.00304
Li5 0.00009 -0.00032 -0.00092
Li6 -0.00025 0.00031 0.00097
Li7 -0.00050 -0.00007 -0.00136
Li8 -0.00006 -0.00243 0.00238
Li9 0.00018 -0.00022 -0.00267
Li10 -0.00147 -0.00064 -0.00287
Li11 0.00160 -0.00049 0.00040
Li12 0.00520 0.00476 -0.00660
Li13 -0.00041 -0.00020 -0.00297
Li14 0.00050 -0.00006 -0.00148
Li15 -0.00036 0.00114 -0.00049
Li16 0.00001 -0.00042 -0.00127
N1 0.00314 -0.00852 -0.00278
N2 0.00661 0.01698 0.00018
N3 -0.00242 0.00399 -0.00651
N4 0.00023 0.01369 -0.00030
N5 -0.00182 0.00437 -0.00794
N6 -0.00210 -0.01469 0.01435
N7 0.00242 -0.00902 -0.00202
N8 -0.01310 -0.33961 0.20285
O1 0.00124 0.00124 -0.00176
O2 -0.00063 -0.00080 0.00150
O3 0.00106 -0.00588 0.00178
O4 0.00131 -0.00294 0.00609
O5 0.00010 -0.00361 -0.00309
O6 -0.00049 -0.00319 0.00121
O7 -0.00050 0.00561 -0.00163
O8 -0.00133 0.00251 0.00266
O9 0.00090 -0.00330 0.00388
O10 0.00056 -0.00082 0.00226
O11 -0.00238 -0.00752 0.00335
O12 0.00025 0.00296 0.00093
O13 -0.00327 -0.00436 -0.00289
O14 -0.00004 -0.00142 0.00051
O15 -0.00632 -0.01210 -0.00199
O16 0.00092 0.00083 0.00255
O17 0.00190 -0.00824 0.00950
O18 -0.00010 0.00007 0.00195
O19 0.01192 0.45769 -0.33001
O20 -0.00055 0.00182 0.00026
O21 -0.01289 0.04077 0.02968
O22 -0.00247 0.00473 0.00411
O23 0.00360 -0.01809 -0.00496
O24 0.00111 -0.00002 0.00311
O25 -0.00270 0.00014 -0.00277
O26 0.00014 0.00037 0.00332
O27 0.00039 0.00774 -0.00814
O28 -0.00068 -0.00141 0.00133
O29 0.00057 0.00199 -0.00501
O30 0.00054 0.00528 0.00393
O31 0.01229 -0.13663 0.09459
O32 -0.00080 0.00123 0.00149
Mg1 0.00010 -0.00032 -0.00091
Mg2 -0.00063 -0.00123 -0.00148
Mg3 -0.00035 0.00130 -0.00071
Mg4 0.00159 0.00121 -0.00317

O19 moved by -0.00212 -0.00145 0.01478; energy -32249.286570
Li1 -0.00141 0.00135 -0.00074
Li2 0.00051 -0.00091 -0.00220
Li3 -0.00018 -0.00001 0.00738
Li4 0.00028 -0.00032 0.00288
Li5 0.00009 -0.00097 -0.00209
Li6 -0.00017 -0.00138 0.00257
Li7 -0.00025 -0.00013 -0.00272
Li8 0.00094 -0.00747 -0.00091
Li9 0.00035 0.00032 -0.00422
Li10 -0.00356 -0.00040 -0.00591
Li11 -0.00436 0.00383 0.00059
Li12 0.00196 0.01036 -0.00447
Li13 -0.00055 0.00039 -0.00438
Li14 0.00268 -0.00024 -0.00468
Li15 0.00028 0.00073 -0.00012
Li16 0.00007 -0.00072 -0.00263
N1 0.00525 -0.00840 -0.00936
N2 0.00175 0.00786 0.00203
N3 -0.00282 0.00371 -0.00716
N4 0.00152 0.00959 0.00236
N5 -0.00268 0.00405 -0.00907
N6 -0.00127 -0.01576 0.02213
N7 0.00490 -0.00719 -0.01135
N8 -0.07698 -0.24296 0.43372
O1 -0.00279 0.00235 0.00248
O2 -0.00039 -0.00029 0.00366
O3 0.00020 -0.00337 -0.00047
O4 0.00233 -0.00433 0.00598
O5 -0.00046 -0.00235 -0.00333
O6 -0.00039 -0.00319 0.00165
O7 -0.00153 0.00547 -0.00350
O8 -0.00140 0.00328 0.00586
O9 0.00117 -0.00375 0.00394
O10 0.00050 -0.00029 0.00433
O11 -0.00122 -0.00359 -0.00046
O12 0.00137 0.00450 0.00319
O13 -0.00121 -0.00170 -0.00172
O14 0.00001 -0.00082 0.00059
O15 -0.00300 -0.00591 -0.00227
O16 0.00100 0.00094 0.00323
O17 0.00213 -0.00938 0.01066
O18 -0.00014 -0.00047 0.00418
O19 0.11652 0.37606 -0.58667
O20 -0.00163 0.00316 0.00228
O21 -0.05095 -0.05335 0.14707
O22 -0.00524 0.00438 0.00774
O23 -0.00141 -0.00353 -0.00267
O24 0.00152 0.00009 0.00440
O25 0.00208 0.00348 0.00576
O26 0.00017 -0.00021 0.00731
O27 0.00020 0.00893 -0.01197
O28 -0.00192 -0.00364 0.00372
O29 0.00105 0.00058 -0.00781
O30 0.00163 0.00577 0.00668
O31 0.01865 -0.07717 -0.00664
O32 -0.00329 0.00189 0.00518
Mg1 0.00010 -0.00032 -0.00219
Mg2 -0.00068 -0.00106 -0.00344
Mg3 -0.00037 0.00063 -0.00180
Mg4 0.00106 0.00196 -0.00659

O19 moved by 0.00212 0.00145 -0.01478; energy -32249.286869
Li1 0.00240 -0.00044 0.00008
Li2 0.00010 0.00005 0.00214
Li3 0.00063 0.00040 -0.00766
Li4 0.00045 0.00054 -0.00020
Li5 0.00027 -0.00011 0.00270
Li6 -0.00026 0.00136 -0.00296
Li7 0.00059 0.00072 0.00262
Li8 -0.00080 0.00895 0.00192
Li9 -0.00007 -0.00030 0.00165
Li10 0.00327 0.00060 0.00591
Li11 0.00474 -0.00409 -0.00027
Li12 -0.00213 -0.00834 0.00526
Li13 -0.00011 -0.00050 0.00100
Li14 -0.00354 0.00069 0.00454
Li15 0.00095 -0.00080 0.00026
Li16 -0.00063 0.00012 0.00225
N1 -0.00340 0.00738 0.00354
N2 -0.00245 -0.00661 -0.00435
N3 -0.00085 0.00021 0.00002
N4 -0.00224 -0.00585 -0.00248
N5 0.00134 -0.00281 0.00439
N6 -0.00152 0.01288 -0.01582
N7 -0.00252 0.00458 0.00896
N8 0.06887 0.20422 -0.38784
O1 0.00295 -0.00338 -0.00062
O2 0.00035 0.00027 -0.00468
O3 -0.00095 0.00076 0.00118
O4 -0.00174 0.00356 -0.00563
O5 0.00144 0.00361 0.00441
O6 0.00020 0.00244 -0.00124
O7 0.00148 -0.00572 0.00295
O8 -0.00015 -0.00228 -0.00285
O9 0.00016 0.00146 -0.00094
O10 -0.00063 -0.00018 -0.00379
O11 0.00142 0.00081 0.00329
O12 -0.00292 -0.00242 -0.00283
O13 0.00341 0.00495 0.00408
O14 -0.00015 -0.00040 -0.00033
O15 0.00124 0.00478 0.00045
O16 0.00048 0.00085 -0.00110
O17 -0.00024 0.00780 -0.00761
O18 -0.00074 -0.00045 -0.00412
O19 -0.10687 -0.33413 0.53935
O20 0.00169 -0.00112 -0.00258
O21 0.04860 0.04942 -0.14217
O22 0.00591 -0.00330 -0.00556
O23 0.00052 0.00096 0.00101
O24 -0.00119 0.00062 -0.00394
O25 -0.00315 -0.00336 -0.00488
O26 0.00104 -0.00023 -0.00618
O27 0.00061 -0.00637 0.00975
O28 0.00225 0.00306 -0.00400
O29 -0.00083 -0.00032 0.00628
O30 -0.00183 -0.00390 -0.00427
O31 -0.01863 0.07587 0.00486
O32 0.00320 -0.00207 -0.00469
Mg1 0.00019 -0.00162 0.00003
Mg2 0.00046 -0.00218 0.00399
Mg3 -0.00037 -0.00101 0.00047
Mg4 -0.00027 0.00049 0.00625

O20 moved by 0.01500 0.00000 -0.00001; energy -32249.289846
Li1 0.00045 0.00051 -0.00018
Li2 -0.00266 -0.00020 0.00012
Li3 -0.00035 0.00023 0.00010
Li4 0.01582 0.00074 0.00135
Li5 0.00325 -0.00076 0.00021
Li6 0.00038 -0.00019 -0.00021
Li7 0.00034 0.00042 -0.00077
Li8 0.02767 -0.00041 -0.01135
Li9 0.00271 0.00018 -0.00135
Li10 -0.00430 0.00005 -0.00017
Li11 0.00096 0.00011 0.00088
Li12 -0.00007 0.00073 0.00020
Li13 -0.00270 -0.00021 -0.00161
Li14 0.01057 0.00091 -0.00038
Li15 -0.00030 -0.00056 -0.00019
Li16 0.01132 -0.00086 -0.00013
N1 0.00173 -0.00014 -0.00325
N2 0.00132 -0.00095 0.00499
N3 -0.00128 0.00146 -0.00287
N4 -0.00160 0.00157 -0.00514
N5 -0.00112 0.00072 -0.00233
N6 0.00199 -0.00227 -0.00112
N7 0.00066 -0.00185 -0.00075
N8 -0.00276 -0.00131 0.00717
O1 -0.00021 -0.00106 0.00130
O2 0.00477 0.00977 0.00640
O3 -0.00027 -0.00246 0.00318
O4 0.00288 -0.00041 0.00019
O5 0.00329 -0.00125 0.00478
O6 -0.00006 -0.00039 0.00025
O7 -0.00160 0.00163 0.00058
O8 0.00025 0.00061 0.00181
O9 0.00018 -0.00055 0.00105
O10 0.00657 -0.01329 -0.01157
O11 -0.00091 0.00068 -0.00171
O12 0.04642 0.00064 0.00036
O13 0.00295 0.00426 -0.00418
O14 -0.00007 -0.00057 -0.00019
O15 0.00027 -0.00079 0.00067
O16 0.00145 0.00087 0.00046
O17 0.00137 -0.00109 0.00151
O18 0.00318 0.00827 -0.00715
O19 0.00140 0.00247 -0.00324
O20 -0.18753 0.00095 0.04202
O21 0.00171 -0.00195 -0.00430
O22 0.00035 0.00060 0.00118
O23 -0.00077 -0.00054 -0.00385
O24 -0.00064 0.00049 0.00057
O25 -0.00033 0.00057 0.00010
O26 0.00358 -0.00780 0.00623
O27 -0.00036 0.00034 0.00062
O28 -0.00245 -0.00013 -0.00013
O29 -0.00020 0.00274 0.00365
O30 -0.00024 0.00109 0.00110
O31 0.00099 -0.00183 -0.00143
O32 -0.00088 -0.00019 0.00018
Mg1 0.02102 -0.00097 -0.00154
Mg2 0.04279 0.00030 -0.02154
Mg3 -0.01128 0.00032 -0.00116
Mg4 0.00035 0.00082 0.00057

O20 moved by -0.01500 0.00000 0.00001; energy -32249.289838
Li1 0.00053 0.00039 -0.00050
Li2 0.00326 -0.00068 -0.00016
Li3 0.00080 0.00014 -0.00040
Li4 -0.01660 -0.00073 0.00014
Li5 -0.00289 -0.00030 0.00044
Li6 -0.00081 0.00016 -0.00017
Li7 -0.00001 0.00017 0.00068
Li8 -0.02533 0.00176 0.01050
Li9 -0.00242 -0.00018 -0.00118
Li10 0.00409 0.00021 0.00025
Li11 -0.00030 -0.00062 -0.00031
Li12 -0.00007 0.00112 0.00059
Li13 0.00204 0.00011 -0.00176
Li14 -0.01151 -0.00059 0.00035
Li15 0.00095 0.00001 0.00050
Li16 -0.01051 0.00001 0.00081
N1 0.00010 -0.00086 -0.00256
N2 -0.00212 0.00201 -0.00728
N3 -0.00239 0.00245 -0.00424
N4 0.00087 0.00201 0.00500
N5 -0.00018 0.00046 -0.00218
N6 -0.00485 -0.00038 0.00717
N7 0.00179 -0.00071 -0.00156
N8 0.00053 -0.00237 -0.00024
O1 0.00034 0.00005 0.00057
O2 -0.00488 -0.00973 -0.00737
O3 -0.00050 -0.00008 -0.00250
O4 -0.00233 -0.00028 0.00017
O5 -0.00228 0.00258 -0.00366
O6 -0.00014 -0.00037 0.00014
O7 0.00162 -0.00198 -0.00109
O8 -0.00178 0.00038 0.00120
O9 0.00114 -0.00173 0.00193
O10 -0.00656 0.01289 0.01222
O11 0.00115 -0.00339 0.00449
O12 -0.04811 0.00136 0.00002
O13 -0.00072 -0.00091 0.00656
O14 -0.00008 -0.00065 0.00045
O15 -0.00196 -0.00018 -0.00249
O16 0.00002 0.00093 0.00167
O17 0.00050 -0.00058 0.00153
O18 -0.00396 -0.00923 0.00723
O19 0.00029 0.00129 -0.00014
O20 0.18890 0.00263 -0.04364
O21 -0.00149 0.00105 0.00212
O22 0.00024 0.00045 0.00110
O23 -0.00021 -0.00182 0.00226
O24 0.00094 0.00021 -0.00016
O25 -0.00069 -0.00045 0.00078
O26 -0.00243 0.00734 -0.00516
O27 0.00109 0.00212 -0.00274
O28 0.00282 -0.00039 -0.00019
O29 0.00050 -0.00248 -0.00507
O30 0.00008 0.00078 0.00136
O31 -0.00116 0.00118 0.00082
O32 0.00077 0.00001 0.00030
Mg1 -0.02073 -0.00131 -0.00075
Mg2 -0.04632 -0.00394 0.02527
Mg3 0.01052 -0.00086 -0.00026
Mg4 0.00046 0.00159 -0.00087

O20 moved by -0.00001 0.01500 0.00000; energy -32249.290185
Li1 0.00051 -0.00295 0.00037
Li2 0.00091 -0.00022 -0.00301
Li3 0.00023 -0.00128 0.00000
Li4 0.00065 0.01368 0.00086
Li5 -0.00028 -0.00118 -0.00400
Li6 -0.00014 -0.00169 -0.00028
Li7 0.00038 -0.00522 -0.00063
Li8 -0.00137 0.01445 0.00112
Li9 0.00052 -0.00081 0.00275
Li10 -0.00029 -0.00106 -0.00121
Li11 0.00058 0.00133 0.00017
Li12 -0.00010 -0.00222 0.00096
Li13 -0.00046 0.00058 0.00065
Li14 -0.00013 -0.01604 0.00223
Li15 0.00014 0.00123 0.00003
Li16 0.00045 0.01472 0.00060
N1 0.00183 -0.00238 -0.00395
N2 0.00249 0.00291 0.00981
N3 -0.00076 0.00417 -0.00284
N4 0.00210 0.00714 0.00921
N5 0.00028 0.00231 -0.00146
N6 0.00528 -0.00512 -0.00688
N7 0.00207 -0.00345 -0.00224
N8 0.00050 -0.00349 -0.00227
O1 0.00018 0.00008 0.00098
O2 0.00804 0.00972 0.00809
O3 -0.00030 -0.00045 -0.00346
O4 0.00032 0.00607 -0.00029
O5 -0.00558 0.00102 -0.00766
O6 -0.00088 -0.00189 0.00020
O7 -0.00260 0.00412 0.00118
O8 -0.00100 0.00202 0.00248
O9 0.00076 -0.00177 0.00142
O10 -0.01471 0.01053 0.01606
O11 -0.00151 0.00019 -0.00206
O12 -0.00054 -0.01182 0.00021
O13 0.00397 0.00278 -0.00830
O14 -0.00119 -0.00246 0.00031
O15 -0.00152 -0.00335 -0.00196
O16 0.00038 -0.00027 0.00058
O17 0.00092 -0.00130 0.00138
O18 0.01032 0.00963 -0.01197
O19 0.00039 0.00103 0.00034
O20 -0.00082 -0.14467 -0.01709
O21 -0.00310 0.00097 0.00388
O22 -0.00064 0.00219 0.00134
O23 0.00002 -0.00357 -0.00345
O24 -0.00014 -0.00081 -0.00042
O25 -0.00046 0.00075 0.00046
O26 -0.00654 0.00992 -0.00806
O27 -0.00087 -0.00085 0.00219
O28 0.00036 0.01306 -0.00038
O29 0.00076 0.00476 0.00870
O30 -0.00099 0.00252 0.00133
O31 -0.00080 0.00261 0.00147
O32 -0.00029 0.00130 0.00133
Mg1 -0.00028 0.05674 0.01147
Mg2 0.00226 0.02546 -0.00121
Mg3 0.00061 -0.00128 0.00211
Mg4 0.00007 -0.00830 -0.00120

O20 moved by 0.00001 -0.01500 0.00000; energy -32249.290188
Li1 0.00050 0.00385 -0.00104
Li2 -0.00030 -0.00064 0.00298
Li3 0.00022 0.00165 -0.00030
Li4 0.00011 -0.01344 0.00173
Li5 0.00065 0.00012 0.00463
Li6 -0.00029 0.00167 -0.00009
Li7 -0.00003 0.00581 0.00052
Li8 0.00139 -0.01276 -0.00016
Li9 -0.00024 0.00082 -0.00531
Li10 0.00008 0.00122 0.00130
Li11 0.00007 -0.00185 0.00040
Li12 -0.00007 0.00407 -0.00015
Li13 -0.00020 -0.00070 -0.00400
Li14 -0.00082 0.01568 -0.00211
Li15 0.00050 -0.00178 0.00027
Li16 -0.00096 -0.01532 -0.00088
N1 0.00000 0.00138 -0.00187
N2 -0.00324 -0.00178 -0.01207
N3 -0.00290 -0.00025 -0.00424
N4 -0.00283 -0.00342 -0.00931
N5 -0.00158 -0.00112 -0.00302
N6 -0.00819 0.00247 0.01297
N7 0.00038 0.00089 -0.00007
N8 -0.00269 -0.00021 0.00917
O1 -0.00006 -0.00109 0.00090
O2 -0.00800 -0.00976 -0.00904
O3 -0.00045 -0.00213 0.00414
O4 0.00023 -0.00677 0.00065
O5 0.00650 0.00026 0.00872
O6 0.00069 0.00112 0.00019
O7 0.00263 -0.00448 -0.00170
O8 -0.00054 -0.00104 0.00052
O9 0.00056 -0.00051 0.00155
O10 0.01447 -0.01102 -0.01537
O11 0.00173 -0.00289 0.00483
O12 -0.00100 0.01381 0.00016
O13 -0.00167 0.00052 0.01065
O14 0.00104 0.00124 -0.00007
O15 -0.00019 0.00231 0.00016
O16 0.00108 0.00206 0.00151
O17 0.00094 -0.00037 0.00166
O18 -0.01130 -0.01056 0.01213
O19 0.00129 0.00273 -0.00371
O20 0.00062 0.14011 0.01492
O21 0.00334 -0.00185 -0.00604
O22 0.00124 -0.00113 0.00094
O23 -0.00099 0.00116 0.00190
O24 0.00044 0.00150 0.00082
O25 -0.00056 -0.00063 0.00043
O26 0.00783 -0.01035 0.00920
O27 0.00161 0.00335 -0.00433
O28 0.00002 -0.01352 0.00008
O29 -0.00051 -0.00453 -0.01018
O30 0.00084 -0.00065 0.00113
O31 0.00061 -0.00325 -0.00207
O32 0.00019 -0.00149 -0.00086
Mg1 0.00076 -0.05150 -0.01215
Mg2 -0.00225 -0.02864 0.00164
Mg3 -0.00135 0.00099 -0.00347
Mg4 0.00071 0.01072 0.00087

O20 moved by -0.00212 -0.00145 0.01478; energy -32249.290097
Li1 0.00008 0.00086 0.00269
Li2 0.00115 -0.00030 -0.00206
Li3 0.00064 0.00132 -0.00384
Li4 0.00163 -0.00064 0.01638
Li5 -0.00059 -0.00333 -0.00310
Li6 -0.00066 0.00118 -0.00388
Li7 -0.00056 0.00066 0.00203
Li8 -0.01455 0.00006 0.02402
Li9 -0.00046 0.00280 -0.00495
Li10 0.00076 -0.00041 0.00461
Li11 0.00065 -0.00024 -0.00413
Li12 0.00048 0.00187 0.00334
Li13 0.00020 -0.00026 -0.00367
Li14 -0.00230 0.00595 0.01162
Li15 -0.00001 0.00023 -0.00350
Li16 -0.00121 -0.00252 0.01429
N1 0.00255 0.00007 -0.00906
N2 0.00053 0.01499 -0.00924
N3 -0.00420 0.00277 -0.01078
N4 -0.00112 0.00403 -0.00829
N5 -0.00529 -0.00116 -0.01240
N6 0.00177 -0.00431 -0.00351
N7 0.00271 -0.00021 -0.00691
N8 0.00005 -0.00233 -0.00192
O1 -0.00025 -0.00241 0.00483
O2 0.00434 0.00766 -0.00229
O3 -0.00132 -0.00294 0.00461
O4 -0.00006 -0.00075 -0.00676
O5 0.00593 -0.00237 0.00485
O6 0.00092 0.00130 0.00279
O7 -0.00175 0.00159 0.00079
O8 -0.00192 0.00081 0.00505
O9 0.00141 -0.00338 0.00589
O10 -0.01328 0.01609 0.00402
O11 0.00186 -0.00781 0.00762
O12 -0.00755 0.00231 -0.01331
O13 -0.00303 -0.00334 0.00512
O14 0.00035 -0.00015 0.00224
O15 -0.00005 -0.00242 0.00087
O16 0.00187 0.00148 0.00508
O17 0.00205 -0.00335 0.00765
O18 -0.01004 -0.01297 0.00357
O19 0.00072 0.00148 0.00073
O20 0.06981 -0.00029 -0.14661
O21 -0.00286 0.00144 0.00234
O22 0.00000 0.00100 0.00285
O23 -0.00712 -0.00953 0.00754
O24 0.00312 0.00282 0.00754
O25 -0.00098 -0.00193 0.00425
O26 0.00554 -0.00826 0.00076
O27 0.00057 0.00081 0.00135
O28 0.00061 -0.00166 -0.00696
O29 0.00142 0.00427 0.00396
O30 -0.00025 0.00089 0.00292
O31 -0.00089 0.00094 0.00143
O32 -0.00090 0.00037 0.00326
Mg1 -0.00351 0.00050 0.02486
Mg2 -0.03046 -0.00634 0.04680
Mg3 0.00206 0.00129 0.00984
Mg4 0.00144 0.00184 0.00277

O20 moved by 0.00212 0.00145 -0.01478; energy -32249.290112
Li1 0.00090 0.00003 -0.00338
Li2 -0.00054 -0.00057 0.00203
Li3 -0.00019 -0.00097 0.00354
Li4 -0.00154 0.00076 -0.01418
Li5 0.00095 0.00219 0.00372
Li6 0.00024 -0.00122 0.00351
Li7 0.00089 -0.00007 -0.00212
Li8 0.01648 0.00133 -0.02413
Li9 0.00074 -0.00272 0.00238
Li10 -0.00096 0.00057 -0.00450
Li11 0.00001 -0.00025 0.00471
Li12 -0.00062 -0.00004 -0.00256
Li13 -0.00085 0.00016 0.00031
Li14 0.00134 -0.00568 -0.01156
Li15 0.00065 -0.00076 0.00380
Li16 0.00122 0.00180 -0.01420
N1 -0.00073 -0.00107 0.00326
N2 -0.00135 -0.01417 0.00690
N3 0.00054 0.00114 0.00369
N4 0.00037 -0.00043 0.00814
N5 0.00393 0.00228 0.00784
N6 -0.00460 0.00170 0.00952
N7 -0.00027 -0.00235 0.00462
N8 -0.00225 -0.00136 0.00882
O1 0.00037 0.00141 -0.00297
O2 -0.00437 -0.00770 0.00116
O3 0.00058 0.00038 -0.00392
O4 0.00061 0.00006 0.00712
O5 -0.00497 0.00369 -0.00368
O6 -0.00110 -0.00202 -0.00238
O7 0.00176 -0.00193 -0.00129
O8 0.00039 0.00017 -0.00206
O9 -0.00010 0.00111 -0.00292
O10 0.01304 -0.01640 -0.00358
O11 -0.00165 0.00520 -0.00488
O12 0.00601 -0.00031 0.01367
O13 0.00534 0.00673 -0.00265
O14 -0.00050 -0.00107 -0.00199
O15 -0.00165 0.00144 -0.00266
O16 -0.00040 0.00032 -0.00298
O17 -0.00016 0.00166 -0.00456
O18 0.00905 0.01190 -0.00357
O19 0.00096 0.00227 -0.00408
O20 -0.06777 0.00339 0.14509
O21 0.00310 -0.00234 -0.00448
O22 0.00060 0.00003 -0.00057
O23 0.00632 0.00731 -0.00931
O24 -0.00279 -0.00209 -0.00704
O25 -0.00005 0.00206 -0.00337
O26 -0.00429 0.00780 0.00022
O27 0.00014 0.00163 -0.00344
O28 -0.00024 0.00115 0.00666
O29 -0.00117 -0.00403 -0.00534
O30 0.00009 0.00097 -0.00046
O31 0.00071 -0.00158 -0.00202
O32 0.00081 -0.00056 -0.00280
Mg1 0.00381 -0.00266 -0.02717
Mg2 0.02660 0.00274 -0.04362
Mg3 -0.00281 -0.00159 -0.01121
Mg4 -0.00062 0.00058 -0.00308

O21 moved by 0.01500 0.00000 -0.00001; energy -32249.289794
Li1 -0.00229 -0.00040 -0.00088
Li2 0.00024 -0.00021 0.00049
Li3 -0.00068 0.00400 0.00412
Li4 -0.00142 0.00100 0.00111
Li5 0.00021 -0.00030 0.00117
Li6 0.00008 -0.00011 -0.00109
Li7 -0.00064 0.00033 0.00070
Li8 0.00358 0.00261 0.00084
Li9 0.00002 -0.00018 -0.00023
Li10 0.00132 -0.00071 -0.00004
Li11 0.00389 -0.00207 -0.00089
Li12 0.00724 -0.00405 -0.00076
Li13 -0.00019 -0.00024 -0.00102
Li14 -0.00245 0.00065 0.00397
Li15 -0.00267 -0.00128 0.00072
Li16 0.00016 0.00007 0.00099
N1 0.00040 -0.00043 -0.00104
N2 -0.00011 0.00466 -0.00359
N3 -0.00150 0.00211 -0.00281
N4 -0.00053 0.00267 -0.00253
N5 0.00010 0.00055 -0.00043
N6 -0.00169 0.00271 0.00034
N7 -0.00015 -0.00197 0.00328
N8 0.19581 -0.06162 -0.14192
O1 0.00121 0.00024 -0.00002
O2 -0.00089 -0.00019 -0.00172
O3 0.00064 -0.00230 0.00181
O4 0.00045 -0.00184 0.00254
O5 0.00122 0.00095 0.00194
O6 -0.00014 -0.00054 -0.00040
O7 0.00772 -0.00117 0.00293
O8 -0.00080 0.00020 0.00029
O9 0.00051 -0.00090 0.00122
O10 0.00080 -0.00055 -0.00101
O11 -0.00144 -0.00565 0.00398
O12 -0.00099 0.00171 0.00157
O13 0.00068 0.00069 0.00235
O14 -0.00021 -0.00099 -0.00004
O15 -0.00058 -0.00046 -0.00039
O16 0.00066 0.00079 0.00054
O17 0.00067 0.00007 0.00033
O18 0.00009 -0.00021 -0.00137
O19 -0.02076 0.01497 -0.05399
O20 0.00164 -0.00223 -0.00326
O21 -0.19437 0.11454 0.24738
O22 0.00097 0.00032 0.00057
O23 -0.00129 -0.00540 -0.00028
O24 -0.00030 0.00017 -0.00095
O25 -0.00210 0.00074 -0.00307
O26 0.00014 0.00011 -0.00236
O27 0.00172 0.00081 -0.00006
O28 0.00199 0.00427 -0.00396
O29 0.00387 0.00091 0.00154
O30 -0.00061 0.00076 0.00011
O31 -0.00132 -0.06539 -0.05664
O32 0.00127 -0.00044 -0.00190
Mg1 0.00028 -0.00107 -0.00093
Mg2 -0.00100 -0.00169 0.00163
Mg3 -0.00035 0.00048 -0.00080
Mg4 0.00191 0.00061 0.00189

O21 moved by -0.01500 0.00000 0.00001; energy -32249.289786
Li1 0.00331 0.00131 0.00021
Li2 0.00038 -0.00067 -0.00055
Li3 0.00111 -0.00368 -0.00445
Li4 0.00213 -0.00079 0.00153
Li5 0.00015 -0.00079 -0.00056
Li6 -0.00050 0.00009 0.00074
Li7 0.00097 0.00026 -0.00080
Li8 -0.00333 -0.00117 0.00011
Li9 0.00026 0.00020 -0.00233
Li10 -0.00152 0.00092 0.00015
Li11 -0.00327 0.00156 0.00146
Li12 -0.00744 0.00588 0.00158
Li13 -0.00047 0.00014 -0.00236
Li14 0.00153 -0.00020 -0.00401
Li15 0.00338 0.00078 -0.00044
Li16 -0.00070 -0.00067 -0.00136
N1 0.00145 -0.00057 -0.00483
N2 -0.00068 -0.00362 0.00129
N3 -0.00217 0.00180 -0.00430
N4 -0.00019 0.00094 0.00243
N5 -0.00143 0.00062 -0.00413
N6 -0.00133 -0.00548 0.00562
N7 0.00260 -0.00058 -0.00562
N8 -0.19661 0.05474 0.14017
O1 -0.00112 -0.00125 0.00192
O2 0.00084 0.00018 0.00070
O3 -0.00142 -0.00023 -0.00114
O4 0.00009 0.00113 -0.00219
O5 -0.00024 0.00034 -0.00083
O6 -0.00005 -0.00021 0.00080
O7 -0.00793 0.00078 -0.00356
O8 -0.00073 0.00080 0.00276
O9 0.00081 -0.00138 0.00176
O10 -0.00091 0.00009 0.00154
O11 0.00168 0.00296 -0.00120
O12 -0.00057 0.00035 -0.00117
O13 0.00157 0.00263 0.00007
O14 0.00006 -0.00023 0.00029
O15 -0.00112 -0.00053 -0.00143
O16 0.00082 0.00101 0.00158
O17 0.00120 -0.00176 0.00275
O18 -0.00096 -0.00072 0.00142
O19 0.02138 -0.01133 0.05053
O20 -0.00156 0.00421 0.00296
O21 0.19563 -0.11076 -0.23966
O22 -0.00039 0.00073 0.00174
O23 0.00037 0.00306 -0.00133
O24 0.00062 0.00054 0.00140
O25 0.00110 -0.00062 0.00398
O26 0.00108 -0.00056 0.00345
O27 -0.00109 0.00166 -0.00212
O28 -0.00162 -0.00480 0.00367
O29 -0.00359 -0.00071 -0.00304
O30 0.00046 0.00110 0.00235
O31 0.00015 0.06382 0.05514
O32 -0.00138 0.00026 0.00239
Mg1 0.00001 -0.00087 -0.00125
Mg2 0.00075 -0.00154 -0.00108
Mg3 -0.00039 -0.00089 -0.00054
Mg4 -0.00111 0.00180 -0.00221

O21 moved by -0.00001 0.01500 0.00000; energy -32249.289068
Li1 0.00195 0.00059 0.00123
Li2 0.00032 -0.00075 -0.00029
Li3 -0.00062 -0.00397 -0.00627
Li4 -0.00053 -0.00059 0.00159
Li5 0.00019 -0.00075 0.00008
Li6 0.00015 -0.00056 -0.00078
Li7 0.00032 0.00059 0.00023
Li8 0.00150 0.02007 0.00265
Li9 0.00032 0.00018 -0.00170
Li10 -0.00235 0.00221 -0.00251
Li11 0.00097 -0.00022 0.00135
Li12 -0.00311 0.00244 0.00494
Li13 -0.00053 0.00019 -0.00214
Li14 0.00168 0.00100 -0.00207
Li15 -0.00029 -0.00041 -0.00004
Li16 -0.00001 -0.00065 -0.00134
N1 0.00065 0.00245 -0.00505
N2 -0.00386 -0.01010 -0.00145
N3 -0.00219 0.00144 -0.00408
N4 -0.00070 -0.00395 0.00304
N5 -0.00107 -0.00049 -0.00238
N6 -0.00132 0.00807 0.00583
N7 0.00151 0.00076 -0.00281
N8 -0.06035 0.22307 0.08916
O1 -0.00065 -0.00258 0.00346
O2 -0.00003 0.00115 -0.00019
O3 -0.00220 0.00260 -0.00187
O4 -0.00120 0.00087 -0.00368
O5 0.00019 0.00169 -0.00023
O6 0.00015 0.00053 0.00048
O7 0.00337 -0.00362 0.00060
O8 -0.00091 0.00009 0.00273
O9 0.00067 -0.00112 0.00164
O10 0.00010 0.00114 0.00079
O11 0.00204 0.00436 -0.00163
O12 0.00196 0.00561 0.00517
O13 0.00220 0.00512 0.00220
O14 0.00001 -0.00017 0.00033
O15 0.00024 0.00218 -0.00130
O16 0.00092 0.00109 0.00149
O17 0.00100 -0.00049 0.00130
O18 -0.00039 -0.00143 0.00072
O19 0.02149 -0.03894 -0.05441
O20 -0.00148 0.00245 0.00171
O21 0.11087 -0.29073 -0.14657
O22 0.00093 -0.00059 0.00112
O23 -0.00098 0.01036 -0.00143
O24 0.00032 0.00068 0.00061
O25 -0.00011 -0.00125 0.00218
O26 0.00056 -0.00138 0.00302
O27 -0.00034 -0.00056 -0.00096
O28 0.00107 -0.00014 -0.00226
O29 0.00106 -0.00211 -0.00331
O30 -0.00009 -0.00010 0.00136
O31 -0.07237 0.06988 0.11080
O32 -0.00032 -0.00028 0.00103
Mg1 0.00031 -0.00273 -0.00106
Mg2 -0.00054 -0.00173 -0.00106
Mg3 -0.00054 -0.00268 -0.00044
Mg4 0.00007 0.00218 0.00051

O21 moved by 0.00001 -0.01500 0.00000; energy -32249.289078
Li1 -0.00094 0.00030 -0.00191
Li2 0.00029 -0.00013 0.00023
Li3 0.00108 0.00430 0.00595
Li4 0.00124 0.00080 0.00105
Li5 0.00018 -0.00034 0.00053
Li6 -0.00058 0.00052 0.00042
Li7 0.00002 0.00001 -0.00032
Li8 -0.00147 -0.01666 -0.00087
Li9 -0.00003 -0.00015 -0.00088
Li10 0.00206 -0.00193 0.00255
Li11 -0.00041 -0.00022 -0.00080
Li12 0.00297 -0.00144 -0.00397
Li13 -0.00013 -0.00029 -0.00125
Li14 -0.00252 -0.00047 0.00190
Li15 0.00104 -0.00005 0.00030
Li16 -0.00055 0.00003 0.00094
N1 0.00121 -0.00350 -0.00081
N2 0.00300 0.01103 -0.00086
N3 -0.00148 0.00248 -0.00305
N4 -0.00002 0.00757 -0.00316
N5 -0.00026 0.00168 -0.00220
N6 -0.00157 -0.01069 0.00041
N7 0.00095 -0.00335 0.00043
N8 0.05982 -0.22660 -0.08494
O1 0.00076 0.00158 -0.00159
O2 0.00000 -0.00115 -0.00083
O3 0.00143 -0.00516 0.00256
O4 0.00173 -0.00153 0.00399
O5 0.00078 -0.00040 0.00134
O6 -0.00034 -0.00130 -0.00007
O7 -0.00338 0.00327 -0.00116
O8 -0.00063 0.00091 0.00030
O9 0.00065 -0.00117 0.00135
O10 -0.00023 -0.00158 -0.00025
O11 -0.00177 -0.00698 0.00437
O12 -0.00349 -0.00350 -0.00472
O13 0.00005 -0.00179 0.00023
O14 -0.00016 -0.00105 -0.00007
O15 -0.00194 -0.00318 -0.00051
O16 0.00056 0.00071 0.00064
O17 0.00088 -0.00122 0.00180
O18 -0.00049 0.00049 -0.00065
O19 -0.02023 0.04221 0.05179
O20 0.00152 -0.00038 -0.00198
O21 -0.11457 0.29061 0.14934
O22 -0.00035 0.00165 0.00120
O23 -0.00003 -0.01241 -0.00024
O24 0.00000 0.00003 -0.00014
O25 -0.00090 0.00138 -0.00126
O26 0.00066 0.00090 -0.00187
O27 0.00105 0.00305 -0.00122
O28 -0.00067 -0.00035 0.00193
O29 -0.00078 0.00231 0.00180
O30 -0.00005 0.00199 0.00113
O31 0.07506 -0.07251 -0.11515
O32 0.00020 0.00011 -0.00051
Mg1 -0.00001 0.00076 -0.00114
Mg2 0.00032 -0.00152 0.00159
Mg3 -0.00021 0.00226 -0.00093
Mg4 0.00072 0.00026 -0.00081

O21 moved by -0.00212 -0.00145 0.01478; energy -32249.286745
Li1 0.00237 0.00170 0.00288
Li2 0.00048 -0.00099 -0.00191
Li3 0.00047 -0.00532 -0.00545
Li4 -0.00012 -0.00159 0.00336
Li5 0.00009 -0.00093 -0.00171
Li6 -0.00031 -0.00061 0.00038
Li7 0.00026 0.00016 -0.00203
Li8 0.00063 -0.00357 0.00303
Li9 0.00046 0.00029 -0.00380
Li10 -0.00573 0.00047 -0.00958
Li11 -0.00690 0.00468 -0.00149
Li12 -0.00264 0.01222 0.00656
Li13 -0.00072 0.00040 -0.00409
Li14 0.00331 0.00017 -0.00560
Li15 0.00847 0.00647 -0.00315
Li16 0.00010 -0.00115 -0.00309
N1 0.00348 -0.00204 -0.00979
N2 0.00187 -0.00163 0.00587
N3 -0.00318 0.00229 -0.00705
N4 0.00093 0.00066 0.00613
N5 -0.00252 0.00180 -0.00810
N6 -0.00085 -0.00300 0.02054
N7 0.00361 -0.00210 -0.00956
N8 -0.15050 0.06198 0.41510
O1 -0.00218 -0.00161 0.00481
O2 -0.00002 0.00051 0.00275
O3 -0.00238 0.00194 -0.00304
O4 0.00420 -0.00807 0.00208
O5 -0.00064 -0.00019 -0.00343
O6 -0.00001 -0.00065 0.00169
O7 -0.00202 -0.00129 -0.00381
O8 -0.00148 0.00181 0.00592
O9 0.00108 -0.00267 0.00351
O10 0.00022 0.00048 0.00395
O11 0.00107 0.00279 -0.00186
O12 0.00358 0.00959 0.00562
O13 0.00032 0.00190 -0.00321
O14 0.00023 -0.00002 0.00094
O15 -0.00129 -0.00145 -0.00231
O16 0.00124 0.00122 0.00329
O17 0.00178 -0.00382 0.00553
O18 -0.00014 -0.00097 0.00386
O19 -0.05587 -0.02653 0.14034
O20 -0.00320 0.00620 0.00354
O21 0.24258 -0.12503 -0.57765
O22 -0.00175 0.00195 0.00429
O23 0.00006 -0.00296 -0.00294
O24 0.00138 0.00071 0.00358
O25 0.00097 -0.00099 0.00556
O26 0.00010 -0.00092 0.00829
O27 0.00039 0.00570 -0.00782
O28 -0.00282 -0.00628 0.00327
O29 0.00202 -0.00229 -0.00924
O30 0.00042 0.00233 0.00371
O31 -0.03785 0.07839 0.01650
O32 -0.00220 0.00086 0.00440
Mg1 -0.00022 -0.00127 -0.00058
Mg2 -0.00064 -0.00142 -0.00348
Mg3 -0.00010 -0.00126 0.00001
Mg4 0.00014 0.00302 -0.00553

O21 moved by 0.00212 0.00145 -0.01478; energy -32249.286500
Li1 -0.00141 -0.00081 -0.00357
Li2 0.00013 0.00012 0.00188
Li3 -0.00002 0.00573 0.00516
Li4 0.00086 0.00184 -0.00073
Li5 0.00027 -0.00015 0.00236
Li6 -0.00012 0.00059 -0.00078
Li7 0.00008 0.00043 0.00196
Li8 -0.00054 0.00544 -0.00189
Li9 -0.00020 -0.00027 0.00128
Li10 0.00554 -0.00029 0.00973
Li11 0.00771 -0.00529 0.00202
Li12 0.00251 -0.01068 -0.00568
Li13 0.00008 -0.00051 0.00075
Li14 -0.00431 0.00027 0.00558
Li15 -0.00801 -0.00715 0.00351
Li16 -0.00066 0.00056 0.00274
N1 -0.00169 0.00112 0.00405
N2 -0.00264 0.00279 -0.00821
N3 -0.00047 0.00161 -0.00002
N4 -0.00166 0.00299 -0.00631
N5 0.00122 -0.00066 0.00366
N6 -0.00211 0.00047 -0.01459
N7 -0.00120 -0.00040 0.00736
N8 0.17312 -0.08318 -0.45590
O1 0.00232 0.00058 -0.00295
O2 -0.00001 -0.00055 -0.00383
O3 0.00164 -0.00453 0.00376
O4 -0.00362 0.00732 -0.00169
O5 0.00164 0.00150 0.00460
O6 -0.00018 -0.00008 -0.00132
O7 0.00213 0.00094 0.00337
O8 -0.00005 -0.00085 -0.00296
O9 0.00024 0.00042 -0.00055
O10 -0.00035 -0.00097 -0.00347
O11 -0.00086 -0.00558 0.00471
O12 -0.00515 -0.00757 -0.00533
O13 0.00193 0.00138 0.00567
O14 -0.00039 -0.00120 -0.00069
O15 -0.00041 0.00045 0.00051
O16 0.00023 0.00057 -0.00120
O17 0.00007 0.00219 -0.00253
O18 -0.00074 0.00006 -0.00386
O19 0.06089 0.03107 -0.15087
O20 0.00328 -0.00420 -0.00385
O21 -0.27104 0.14256 0.62926
O22 0.00239 -0.00095 -0.00207
O23 -0.00099 0.00048 0.00137
O24 -0.00108 -0.00001 -0.00320
O25 -0.00202 0.00110 -0.00472
O26 0.00111 0.00050 -0.00729
O27 0.00039 -0.00328 0.00579
O28 0.00317 0.00575 -0.00358
O29 -0.00183 0.00255 0.00786
O30 -0.00058 -0.00050 -0.00129
O31 0.03829 -0.08042 -0.01642
O32 0.00213 -0.00106 -0.00398
Mg1 0.00052 -0.00066 -0.00159
Mg2 0.00042 -0.00184 0.00410
Mg3 -0.00065 0.00091 -0.00135
Mg4 0.00067 -0.00061 0.00524

O22 moved by 0.01500 0.00000 -0.00001; energy -32249.290315
Li1 0.00048 0.00042 -0.00018
Li2 -0.00135 0.00388 0.00083
Li3 0.00234 0.00021 -0.00157
Li4 0.00041 0.00013 0.00145
Li5 0.00073 -0.00059 -0.00037
Li6 -0.00090 -0.00005 -0.00024
Li7 -0.00080 0.00002 0.00075
Li8 0.00000 0.00129 0.00068
Li9 -0.00345 0.00120 -0.00382
Li10 0.00066 -0.00006 0.00009
Li11 -0.00119 0.00037 0.00068
Li12 -0.00007 0.00050 0.00069
Li13 0.00621 -0.00019 -0.00528
Li14 -0.00122 0.00025 -0.00023
Li15 0.00289 0.00104 0.00119
Li16 -0.00023 0.00103 -0.00024
N1 0.16189 -0.11789 -0.02960
N2 -0.00020 0.00088 -0.00075
N3 -0.00118 0.00325 -0.00272
N4 -0.00017 0.00246 -0.00016
N5 -0.00049 0.00544 -0.00545
N6 -0.00085 -0.00072 0.00246
N7 -0.00025 -0.00449 0.00084
N8 -0.00086 -0.00610 0.00626
O1 -0.04211 -0.01356 0.01213
O2 -0.00218 -0.00179 -0.00354
O3 -0.00046 -0.00161 0.00061
O4 0.00011 0.00053 -0.00088
O5 0.00048 0.00045 0.00049
O6 -0.00174 -0.00374 0.00091
O7 0.00025 -0.00042 -0.00013
O8 -0.01429 -0.06235 -0.03727
O9 0.00194 0.00275 0.00277
O10 0.00071 -0.00076 -0.00033
O11 0.00011 -0.00131 0.00127
O12 -0.00090 0.00012 -0.00019
O13 0.00098 0.00153 0.00081
O14 0.00049 -0.00100 0.00004
O15 -0.00102 -0.00097 -0.00098
O16 -0.00009 0.00157 0.00066
O17 0.00373 -0.00657 0.00275
O18 0.00065 0.00009 -0.00057
O19 0.00222 0.00461 -0.00682
O20 0.00010 0.00006 -0.00054
O21 0.00078 0.00019 -0.00301
O22 -0.12487 0.18972 0.05675
O23 -0.00041 -0.00146 -0.00094
O24 0.00051 -0.00081 0.00058
O25 -0.00139 -0.00007 0.00017
O26 -0.00012 -0.00052 0.00664
O27 0.00139 0.00057 0.00085
O28 0.00031 0.00072 -0.00040
O29 -0.00039 0.00008 -0.00032
O30 0.00717 0.00366 0.00160
O31 -0.00058 0.00114 -0.00053
O32 0.00372 0.00123 -0.00050
Mg1 0.00096 -0.00112 -0.00007
Mg2 -0.00025 -0.00119 0.00034
Mg3 -0.00115 0.00014 0.00071
Mg4 0.00294 -0.00215 0.00167

O22 moved by -0.01500 0.00000 0.00001; energy -32249.290288
Li1 0.00051 0.00048 -0.00049
Li2 0.00197 -0.00483 -0.00092
Li3 -0.00197 0.00015 0.00128
Li4 0.00030 0.00009 0.00119
Li5 -0.00038 -0.00048 0.00101
Li6 0.00057 -0.00002 -0.00009
Li7 0.00115 0.00057 -0.00086
Li8 0.00016 0.00035 0.00026
Li9 0.00378 -0.00122 0.00133
Li10 -0.00087 0.00025 0.00002
Li11 0.00185 -0.00090 -0.00013
Li12 -0.00008 0.00135 0.00011
Li13 -0.00684 0.00015 0.00183
Li14 0.00028 0.00020 0.00020
Li15 -0.00220 -0.00166 -0.00109
Li16 -0.00032 -0.00164 -0.00011
N1 -0.16193 0.11577 0.02332
N2 -0.00062 0.00012 -0.00156
N3 -0.00252 0.00052 -0.00432
N4 -0.00055 0.00115 0.00005
N5 -0.00084 -0.00433 0.00091
N6 -0.00200 -0.00184 0.00359
N7 0.00258 0.00210 -0.00331
N8 -0.00136 0.00248 0.00063
O1 0.04170 0.01343 -0.01056
O2 0.00217 0.00178 0.00253
O3 -0.00031 -0.00094 0.00006
O4 0.00044 -0.00123 0.00124
O5 0.00050 0.00085 0.00063
O6 0.00158 0.00303 -0.00051
O7 -0.00024 0.00005 -0.00039
O8 0.01167 0.06270 0.03981
O9 -0.00057 -0.00485 0.00017
O10 -0.00085 0.00030 0.00087
O11 0.00013 -0.00138 0.00152
O12 -0.00069 0.00190 0.00055
O13 0.00127 0.00178 0.00163
O14 -0.00065 -0.00010 0.00022
O15 -0.00068 0.00000 -0.00083
O16 0.00158 0.00026 0.00146
O17 -0.00188 0.00494 0.00031
O18 -0.00154 -0.00103 0.00058
O19 -0.00054 -0.00090 0.00356
O20 -0.00001 0.00194 0.00024
O21 -0.00057 -0.00109 0.00087
O22 0.12896 -0.18780 -0.05310
O23 -0.00053 -0.00086 -0.00066
O24 -0.00019 0.00154 -0.00013
O25 0.00038 0.00014 0.00079
O26 0.00137 0.00008 -0.00567
O27 -0.00065 0.00184 -0.00288
O28 0.00006 -0.00123 0.00008
O29 0.00067 0.00015 -0.00109
O30 -0.00730 -0.00195 0.00086
O31 0.00042 -0.00180 -0.00007
O32 -0.00396 -0.00150 0.00098
Mg1 -0.00069 -0.00082 -0.00213
Mg2 0.00003 -0.00207 0.00023
Mg3 0.00042 -0.00052 -0.00208
Mg4 -0.00217 0.00460 -0.00197

O22 moved by -0.00001 0.01500 0.00000; energy -32249.285611
Li1 0.00068 0.00078 -0.00055
Li2 0.00110 -0.01043 -0.00209
Li3 -0.00692 -0.00401 0.00359
Li4 0.00033 -0.00019 0.00096
Li5 -0.00033 -0.00148 0.00169
Li6 0.00760 -0.00526 0.00408
Li7 0.00213 0.00172 -0.00240
Li8 0.00015 0.00042 0.00012
Li9 0.00384 -0.00013 0.00265
Li10 -0.00050 0.00046 0.00053
Li11 -0.00020 -0.00058 -0.00215
Li12 -0.00029 0.00130 0.00009
Li13 -0.00381 0.00496 0.00702
Li14 -0.00014 0.00011 0.00039
Li15 0.00142 -0.00118 -0.00191
Li16 0.00001 -0.00209 0.00094
N1 -0.10439 0.51631 0.02955
N2 -0.00101 -0.00106 -0.00200
N3 -0.00668 -0.01770 -0.00106
N4 -0.00086 -0.00193 0.00128
N5 -0.00161 -0.01197 0.00453
N6 -0.00116 0.00639 0.00069
N7 0.00107 0.01798 -0.00283
N8 -0.00215 0.00432 0.00092
O1 -0.02353 0.12705 -0.06720
O2 0.00295 0.00337 0.00351
O3 -0.00057 0.00112 -0.00201
O4 0.00035 -0.00178 0.00208
O5 0.00065 0.00148 0.00048
O6 0.00334 0.00729 -0.00076
O7 -0.00006 -0.00415 -0.00123
O8 -0.05436 0.07852 0.08114
O9 0.00804 0.01571 -0.00031
O10 -0.00146 0.00275 0.00158
O11 0.00019 -0.00073 0.00147
O12 -0.00080 0.00256 0.00042
O13 0.00148 0.00214 0.00209
O14 0.00086 0.01229 0.00101
O15 -0.00039 0.00264 -0.00046
O16 0.00525 0.01239 -0.00047
O17 -0.00537 0.01072 -0.00176
O18 -0.00002 -0.00257 -0.00218
O19 0.00046 -0.00230 0.00167
O20 0.00012 0.00264 0.00051
O21 -0.00009 -0.00155 0.00023
O22 0.17702 -0.74038 -0.05368
O23 -0.00023 -0.00015 -0.00028
O24 0.00002 0.00296 -0.00048
O25 -0.00090 -0.00518 0.00489
O26 0.00051 -0.00274 -0.00720
O27 0.00090 -0.00310 0.00341
O28 0.00020 -0.00182 0.00031
O29 -0.00007 -0.00087 0.00067
O30 0.00251 -0.00866 0.00090
O31 0.00138 -0.00302 -0.00100
O32 -0.00114 -0.00388 -0.00266
Mg1 -0.00074 -0.00072 -0.00283
Mg2 -0.00066 -0.00359 0.00225
Mg3 0.00045 -0.00100 -0.00298
Mg4 -0.00455 0.00586 -0.00520

O22 moved by 0.00001 -0.01500 0.00000; energy -32249.285209
Li1 0.00031 0.00011 -0.00012
Li2 -0.00048 0.00969 0.00207
Li3 0.00754 0.00444 -0.00399
Li4 0.00039 0.00043 0.00167
Li5 0.00069 0.00039 -0.00107
Li6 -0.00821 0.00534 -0.00454
Li7 -0.00184 -0.00117 0.00236
Li8 0.00001 0.00125 0.00082
Li9 -0.00360 0.00020 -0.00522
Li10 0.00031 -0.00028 -0.00043
Li11 0.00087 0.00010 0.00274
Li12 0.00015 0.00052 0.00071
Li13 0.00334 -0.00499 -0.01078
Li14 -0.00082 0.00034 -0.00044
Li15 -0.00081 0.00109 0.00300
Li16 -0.00056 0.00153 -0.00129
N1 0.12744 -0.58779 -0.04127
N2 0.00021 0.00211 -0.00033
N3 0.00311 0.02185 -0.00609
N4 0.00013 0.00562 -0.00147
N5 0.00025 0.01332 -0.00912
N6 -0.00169 -0.00921 0.00543
N7 0.00131 -0.02084 0.00067
N8 -0.00004 -0.00819 0.00609
O1 0.02526 -0.13380 0.07181
O2 -0.00304 -0.00345 -0.00461
O3 -0.00019 -0.00375 0.00278
O4 0.00019 0.00112 -0.00177
O5 0.00034 -0.00019 0.00068
O6 -0.00354 -0.00811 0.00116
O7 0.00008 0.00391 0.00074
O8 0.05500 -0.07978 -0.08090
O9 -0.00657 -0.01787 0.00346
O10 0.00136 -0.00328 -0.00110
O11 0.00005 -0.00199 0.00133
O12 -0.00079 -0.00059 -0.00006
O13 0.00077 0.00117 0.00034
O14 -0.00103 -0.01361 -0.00076
O15 -0.00132 -0.00369 -0.00134
O16 -0.00377 -0.01048 0.00248
O17 0.00718 -0.01238 0.00492
O18 -0.00086 0.00167 0.00222
O19 0.00129 0.00615 -0.00519
O20 -0.00003 -0.00069 -0.00082
O21 0.00032 0.00069 -0.00244
O22 -0.20171 0.81866 0.06151
O23 -0.00071 -0.00220 -0.00133
O24 0.00028 -0.00230 0.00090
O25 -0.00012 0.00541 -0.00411
O26 0.00072 0.00230 0.00836
O27 -0.00022 0.00566 -0.00567
O28 0.00018 0.00135 -0.00063
O29 0.00034 0.00113 -0.00212
O30 -0.00272 0.01066 0.00158
O31 -0.00159 0.00245 0.00042
O32 0.00114 0.00378 0.00315
Mg1 0.00103 -0.00122 0.00066
Mg2 0.00044 0.00038 -0.00168
Mg3 -0.00119 0.00064 0.00166
Mg4 0.00546 -0.00354 0.00497

O22 moved by -0.00212 -0.00145 0.01478; energy -32249.289424
Li1 0.00058 0.00074 -0.00164
Li2 -0.00029 -0.00554 -0.00052
Li3 0.00326 0.00173 -0.00079
Li4 0.00036 -0.00025 0.00029
Li5 0.00035 -0.00109 0.00086
Li6 -0.00340 0.00136 -0.00061
Li7 0.00131 0.00042 -0.00211
Li8 0.00017 0.00044 -0.00053
Li9 -0.00033 0.00083 -0.00082
Li10 0.00006 0.00029 -0.00157
Li11 0.00034 -0.00104 0.00114
Li12 -0.00015 0.00131 -0.00086
Li13 -0.00141 0.00246 0.00640
Li14 -0.00066 0.00022 -0.00125
Li15 0.00081 0.00206 0.01425
Li16 -0.00033 0.00007 -0.00049
N1 -0.03921 -0.00241 0.19263
N2 -0.00086 0.00027 -0.00244
N3 -0.00024 0.00193 0.00005
N4 -0.00115 0.00169 -0.00233
N5 0.00013 0.00090 -0.00064
N6 0.00022 0.00078 -0.00147
N7 0.00129 -0.00188 0.00613
N8 -0.00064 0.00142 -0.00099
O1 0.02765 -0.10698 -0.00457
O2 0.00131 0.00146 0.00150
O3 -0.00012 -0.00249 0.00206
O4 0.00008 -0.00037 0.00293
O5 0.00092 0.00094 0.00223
O6 -0.00074 -0.00135 -0.00039
O7 0.00015 -0.00086 0.00077
O8 -0.03927 0.11611 0.02059
O9 0.00121 0.00128 -0.00031
O10 -0.00111 0.00141 0.00203
O11 0.00029 -0.00188 0.00201
O12 -0.00077 0.00113 0.00188
O13 0.00132 0.00183 0.00217
O14 -0.00018 -0.00090 -0.00138
O15 -0.00078 -0.00014 -0.00016
O16 -0.00010 -0.00116 -0.00093
O17 0.00042 0.00017 0.00041
O18 -0.00210 -0.00169 0.00194
O19 -0.00277 -0.00103 0.00470
O20 0.00007 0.00116 0.00158
O21 -0.00054 -0.00047 0.00218
O22 0.05364 -0.00822 -0.24168
O23 -0.00040 -0.00065 -0.00053
O24 -0.00042 -0.00005 -0.00106
O25 -0.00015 0.00192 -0.00285
O26 0.00323 -0.00253 0.00769
O27 0.00219 -0.00103 0.00394
O28 0.00038 -0.00030 0.00177
O29 -0.00088 0.00030 0.00146
O30 -0.00097 0.00107 -0.00047
O31 -0.00042 -0.00100 0.00062
O32 0.00104 -0.00013 -0.00249
Mg1 0.00009 -0.00094 -0.00276
Mg2 -0.00006 -0.00143 -0.00024
Mg3 -0.00028 -0.00060 -0.00282
Mg4 -0.00214 0.00075 -0.00453

O22 moved by 0.00212 0.00145 -0.01478; energy -32249.289391
Li1 0.00041 0.00016 0.00096
Li2 0.00092 0.00456 0.00047
Li3 -0.00289 -0.00142 0.00052
Li4 0.00035 0.00047 0.00234
Li5 0.00001 -0.00001 -0.00022
Li6 0.00306 -0.00146 0.00027
Li7 -0.00096 0.00017 0.00199
Li8 -0.00001 0.00121 0.00146
Li9 0.00061 -0.00080 -0.00167
Li10 -0.00025 -0.00010 0.00167
Li11 0.00031 0.00054 -0.00061
Li12 0.00001 0.00054 0.00166
Li13 0.00127 -0.00215 -0.01096
Li14 -0.00030 0.00023 0.00120
Li15 -0.00010 -0.00191 -0.01330
Li16 -0.00022 -0.00065 0.00014
N1 0.04009 0.00591 -0.19790
N2 0.00003 0.00072 0.00011
N3 -0.00345 0.00175 -0.00701
N4 0.00041 0.00191 0.00220
N5 -0.00145 0.00005 -0.00374
N6 -0.00306 -0.00332 0.00749
N7 0.00115 -0.00049 -0.00845
N8 -0.00159 -0.00500 0.00786
O1 -0.02729 0.10436 0.00589
O2 -0.00131 -0.00144 -0.00250
O3 -0.00064 -0.00005 -0.00138
O4 0.00046 -0.00033 -0.00256
O5 0.00007 0.00036 -0.00109
O6 0.00060 0.00069 0.00077
O7 -0.00014 0.00047 -0.00129
O8 0.03857 -0.11743 -0.01761
O9 0.00020 -0.00339 0.00326
O10 0.00097 -0.00185 -0.00151
O11 -0.00005 -0.00081 0.00080
O12 -0.00082 0.00087 -0.00151
O13 0.00093 0.00149 0.00028
O14 0.00002 -0.00022 0.00162
O15 -0.00091 -0.00082 -0.00165
O16 0.00157 0.00296 0.00299
O17 0.00135 -0.00170 0.00262
O18 0.00123 0.00073 -0.00194
O19 0.00434 0.00472 -0.00787
O20 0.00002 0.00082 -0.00187
O21 0.00076 -0.00043 -0.00430
O22 -0.05372 0.00767 0.24414
O23 -0.00053 -0.00166 -0.00107
O24 0.00073 0.00077 0.00147
O25 -0.00086 -0.00184 0.00378
O26 -0.00202 0.00209 -0.00674
O27 -0.00140 0.00344 -0.00592
O28 0.00000 -0.00020 -0.00207
O29 0.00115 -0.00007 -0.00286
O30 0.00083 0.00069 0.00293
O31 0.00025 0.00032 -0.00122
O32 -0.00116 -0.00010 0.00294
Mg1 0.00019 -0.00101 0.00056
Mg2 -0.00017 -0.00182 0.00084
Mg3 -0.00045 0.00021 0.00145
Mg4 0.00290 0.00166 0.00416

O23 moved by 0.01500 0.00000 -0.00001; energy -32249.290394
Li1 0.00117 0.00044 0.00033
Li2 0.00013 -0.00023 -0.00034
Li3 -0.00026 0.00032 -0.00021
Li4 -0.00338 -0.00126 0.00364
Li5 0.00035 -0.00033 0.00021
Li6 0.00179 -0.00014 0.00123
Li7 0.00085 0.00026 -0.00061
Li8 0.00678 0.00012 0.00494
Li9 0.00019 -0.00021 -0.00134
Li10 -0.00021 0.00000 -0.00004
Li11 0.00311 -0.00156 -0.00073
Li12 -0.00191 -0.00305 -0.00030
Li13 -0.00040 -0.00027 -0.00193
Li14 -0.00040 -0.00123 0.00006
Li15 -0.00115 -0.00085 -0.00020
Li16 0.00036 -0.00029 -0.00015
N1 0.00108 -0.00078 -0.00317
N2 0.15364 0.10767 0.02202
N3 -0.00167 0.00579 -0.00639
N4 -0.00134 0.00539 -0.00124
N5 0.00003 0.00002 -0.00149
N6 -0.00123 -0.00605 0.00624
N7 0.00146 -0.00195 -0.00112
N8 -0.00050 -0.00272 0.00241
O1 0.00005 -0.00051 0.00096
O2 0.00008 -0.00079 0.00031
O3 -0.00141 -0.00099 0.00029
O4 0.00118 -0.00013 0.00055
O5 0.00312 0.00001 0.00131
O6 0.00006 -0.00015 0.00009
O7 -0.00165 0.00312 -0.00093
O8 -0.00083 0.00057 0.00175
O9 0.00194 -0.00385 0.00639
O10 0.00013 -0.00122 0.00048
O11 -0.04211 0.01092 -0.00921
O12 0.00054 0.00035 0.00107
O13 -0.01690 0.05858 0.03458
O14 -0.00044 -0.00188 0.00038
O15 0.00710 -0.00344 -0.00124
O16 0.00136 0.00040 0.00310
O17 0.00191 -0.00015 -0.00045
O18 -0.00043 0.00054 0.00032
O19 0.00223 -0.00238 -0.00286
O20 -0.00022 0.00149 -0.00692
O21 -0.00071 -0.00093 -0.00072
O22 0.00036 0.00076 0.00124
O23 -0.11359 -0.17347 -0.04820
O24 -0.00043 0.00032 -0.00039
O25 -0.00060 0.00035 0.00025
O26 0.00077 0.00062 0.00084
O27 0.00310 0.00691 -0.00230
O28 -0.00171 0.00176 0.00278
O29 0.00041 0.00121 -0.00108
O30 -0.00025 0.00141 0.00132
O31 0.00047 -0.00026 -0.00019
O32 -0.00012 0.00013 0.00041
Mg1 0.00234 0.00242 -0.00273
Mg2 -0.00122 -0.00172 0.00058
Mg3 -0.00225 0.00008 -0.00217
Mg4 -0.00074 0.00092 -0.00144

O23 moved by -0.01500 0.00000 0.00001; energy -32249.290390
Li1 -0.00018 0.00044 -0.00103
Li2 0.00049 -0.00065 0.00029
Li3 0.00080 0.00008 -0.00014
Li4 0.00415 0.00153 -0.00106
Li5 0.00001 -0.00077 0.00041
Li6 -0.00228 0.00011 -0.00162
Li7 -0.00053 0.00032 0.00053
Li8 -0.00662 0.00148 -0.00395
Li9 0.00010 0.00024 -0.00121
Li10 0.00000 0.00021 0.00014
Li11 -0.00241 0.00111 0.00148
Li12 0.00177 0.00498 0.00112
Li13 -0.00026 0.00017 -0.00143
Li14 -0.00054 0.00172 -0.00010
Li15 0.00179 0.00033 0.00053
Li16 -0.00093 -0.00030 -0.00021
N1 0.00074 -0.00021 -0.00264
N2 -0.15642 -0.10663 -0.02401
N3 -0.00200 -0.00194 -0.00068
N4 0.00050 -0.00199 0.00123
N5 -0.00135 0.00107 -0.00302
N6 -0.00163 0.00348 -0.00018
N7 0.00099 -0.00059 -0.00120
N8 -0.00174 -0.00082 0.00445
O1 0.00007 -0.00049 0.00091
O2 -0.00012 0.00080 -0.00136
O3 0.00066 -0.00151 0.00034
O4 -0.00066 -0.00057 -0.00023
O5 -0.00224 0.00136 -0.00017
O6 -0.00025 -0.00057 0.00032
O7 0.00169 -0.00350 0.00042
O8 -0.00070 0.00042 0.00126
O9 -0.00063 0.00161 -0.00351
O10 -0.00026 0.00077 0.00005
O11 0.04186 -0.01446 0.01229
O12 -0.00214 0.00166 -0.00069
O13 0.01807 -0.05484 -0.03180
O14 0.00031 0.00068 -0.00013
O15 -0.00878 0.00263 -0.00057
O16 0.00010 0.00141 -0.00101
O17 -0.00002 -0.00149 0.00342
O18 -0.00044 -0.00150 -0.00030
O19 -0.00049 0.00595 -0.00047
O20 0.00034 0.00048 0.00671
O21 0.00095 0.00001 -0.00145
O22 0.00024 0.00028 0.00104
O23 0.11619 0.17160 0.04555
O24 0.00074 0.00040 0.00081
O25 -0.00043 -0.00025 0.00065
O26 0.00044 -0.00109 0.00020
O27 -0.00240 -0.00452 0.00019
O28 0.00211 -0.00227 -0.00313
O29 -0.00012 -0.00100 -0.00035
O30 0.00010 0.00043 0.00114
O31 -0.00066 -0.00050 -0.00041
O32 0.00001 -0.00032 0.00008
Mg1 -0.00209 -0.00443 0.00054
Mg2 0.00100 -0.00151 -0.00002
Mg3 0.00155 -0.00049 0.00084
Mg4 0.00157 0.00149 0.00116

O23 moved by -0.00001 0.01500 0.00000; energy -32249.285169
Li1 0.00110 -0.00043 0.00152
Li2 0.00014 -0.00018 -0.00043
Li3 -0.00751 -0.00507 0.00397
Li4 -0.00366 -0.00043 0.00537
Li5 0.00039 -0.00004 0.00006
Li6 0.00697 -0.00426 0.00352
Li7 0.00074 0.00031 -0.00126
Li8 0.00298 0.00505 0.00847
Li9 0.00005 -0.00051 -0.00168
Li10 0.00022 -0.00117 0.00107
Li11 -0.00077 -0.00240 -0.00433
Li12 -0.00097 -0.00908 -0.00103
Li13 -0.00028 -0.00033 -0.00216
Li14 -0.00079 -0.00226 0.00118
Li15 0.00084 -0.00064 -0.00241
Li16 0.00029 -0.00019 0.00065
N1 0.00165 -0.00210 -0.00387
N2 0.11630 0.59082 0.02939
N3 -0.00092 0.00799 -0.00651
N4 0.00008 0.02227 -0.00113
N5 -0.00092 0.00821 -0.00476
N6 -0.00046 -0.01425 0.00994
N7 0.00181 -0.00504 -0.00007
N8 0.00385 -0.02181 0.00587
O1 -0.00003 0.00012 0.00104
O2 0.00007 -0.00172 0.00141
O3 -0.00008 -0.00643 0.00462
O4 0.00257 0.00270 0.00273
O5 0.00188 -0.00313 -0.00276
O6 -0.00001 -0.00436 -0.00059
O7 -0.00356 0.00754 -0.00116
O8 -0.00110 0.00100 0.00239
O9 0.00106 -0.00542 0.00515
O10 0.00015 -0.00236 0.00045
O11 0.02340 0.12926 -0.07146
O12 -0.00093 -0.00180 -0.00201
O13 0.05323 0.08598 0.08306
O14 -0.00142 -0.00318 -0.00051
O15 -0.00355 -0.01110 -0.00124
O16 0.00101 -0.00012 0.00266
O17 0.00044 -0.00518 0.00599
O18 -0.00041 0.00150 0.00055
O19 -0.00639 0.01886 -0.00341
O20 0.00070 -0.00137 -0.00890
O21 -0.00412 0.01089 -0.00226
O22 0.00000 0.00156 0.00171
O23 -0.18521 -0.82393 -0.04680
O24 0.00034 -0.00064 0.00157
O25 -0.00033 0.00246 -0.00172
O26 0.00072 0.00174 0.00087
O27 0.00655 0.01296 -0.00445
O28 -0.00259 0.00372 0.00380
O29 0.00011 0.00280 -0.00150
O30 -0.00056 0.00405 0.00179
O31 -0.00116 0.01267 0.00068
O32 -0.00031 0.00081 0.00037
Mg1 0.00497 0.00451 -0.00605
Mg2 -0.00106 -0.00202 0.00123
Mg3 -0.00484 0.00289 -0.00578
Mg4 -0.00060 0.00040 -0.00284

O23 moved by 0.00001 -0.01500 0.00000; energy -32249.285598
Li1 -0.00011 0.00133 -0.00220
Li2 0.00047 -0.00068 0.00037
Li3 0.00778 0.00532 -0.00419
Li4 0.00435 0.00061 -0.00271
Li5 -0.00002 -0.00104 0.00056
Li6 -0.00722 0.00415 -0.00380
Li7 -0.00042 0.00027 0.00117
Li8 -0.00263 -0.00351 -0.00708
Li9 0.00023 0.00052 -0.00086
Li10 -0.00042 0.00135 -0.00097
Li11 0.00140 0.00146 0.00419
Li12 0.00083 0.01078 0.00179
Li13 -0.00038 0.00022 -0.00121
Li14 -0.00016 0.00270 -0.00122
Li15 -0.00019 0.00007 0.00268
Li16 -0.00083 -0.00039 -0.00099
N1 0.00019 0.00106 -0.00194
N2 -0.09754 -0.51807 -0.02697
N3 -0.00272 -0.00391 -0.00068
N4 -0.00085 -0.01829 0.00087
N5 -0.00040 -0.00686 0.00018
N6 -0.00243 0.01145 -0.00383
N7 0.00063 0.00242 -0.00218
N8 -0.00597 0.01789 0.00108
O1 0.00016 -0.00110 0.00080
O2 -0.00011 0.00169 -0.00241
O3 -0.00067 0.00376 -0.00382
O4 -0.00197 -0.00333 -0.00232
O5 -0.00082 0.00436 0.00387
O6 -0.00018 0.00351 0.00096
O7 0.00355 -0.00781 0.00064
O8 -0.00044 0.00000 0.00063
O9 0.00031 0.00304 -0.00202
O10 -0.00027 0.00186 0.00007
O11 -0.02164 -0.12636 0.07141
O12 -0.00065 0.00376 0.00236
O13 -0.04884 -0.08003 -0.07766
O14 0.00124 0.00189 0.00074
O15 0.00178 0.00996 -0.00058
O16 0.00048 0.00189 -0.00050
O17 0.00139 0.00339 -0.00280
O18 -0.00046 -0.00241 -0.00052
O19 0.00822 -0.01522 -0.00011
O20 -0.00058 0.00335 0.00847
O21 0.00434 -0.01188 0.00020
O22 0.00060 -0.00050 0.00057
O23 0.16081 0.74283 0.04065
O24 -0.00003 0.00132 -0.00112
O25 -0.00069 -0.00227 0.00252
O26 0.00049 -0.00216 0.00017
O27 -0.00589 -0.01053 0.00224
O28 0.00292 -0.00415 -0.00406
O29 0.00015 -0.00251 0.00009
O30 0.00040 -0.00214 0.00067
O31 0.00096 -0.01321 -0.00127
O32 0.00022 -0.00099 0.00008
Mg1 -0.00457 -0.00639 0.00378
Mg2 0.00082 -0.00121 -0.00065
Mg3 0.00399 -0.00322 0.00430
Mg4 0.00141 0.00199 0.00252

O23 moved by -0.00212 -0.00145 0.01478; energy -32249.289512
Li1 0.00014 -0.00004 0.00004
Li2 0.00026 -0.00012 -0.00121
Li3 0.00385 0.00180 -0.00083
Li4 0.00182 0.00137 0.00122
Li5 0.00024 -0.00041 -0.00105
Li6 -0.00407 0.00176 -0.00141
Li7 -0.00016 0.00016 -0.00074
Li8 0.00113 0.00140 0.01210
Li9 0.00013 -0.00014 -0.00227
Li10 -0.00011 0.00015 -0.00025
Li11 -0.00078 0.00073 0.01244
Li12 0.00099 -0.00278 0.00020
Li13 -0.00041 -0.00038 -0.00251
Li14 -0.00040 0.00098 -0.00035
Li15 0.00069 -0.00086 0.00111
Li16 -0.00069 0.00002 -0.00181
N1 0.00140 -0.00057 -0.00411
N2 -0.00863 -0.04333 0.18784
N3 -0.00243 0.00363 -0.00727
N4 -0.00015 -0.00029 0.00765
N5 -0.00252 0.00233 -0.00708
N6 -0.00231 0.00074 0.00350
N7 0.00195 -0.00106 -0.00339
N8 -0.00297 -0.00094 0.00683
O1 -0.00014 -0.00107 0.00152
O2 0.00002 0.00032 0.00182
O3 -0.00048 0.00070 -0.00311
O4 0.00140 0.00135 0.00228
O5 -0.00099 0.00072 -0.00233
O6 -0.00027 -0.00087 0.00138
O7 0.00119 -0.00224 -0.00064
O8 -0.00086 0.00068 0.00238
O9 0.00356 -0.00326 0.00605
O10 -0.00023 0.00014 0.00233
O11 -0.01486 -0.11328 0.00341
O12 0.00071 0.00032 0.00209
O13 0.03959 0.10015 0.00696
O14 0.00046 -0.00071 0.00105
O15 -0.00204 0.00066 -0.00254
O16 0.00113 0.00108 0.00373
O17 -0.00095 -0.00315 0.00678
O18 -0.00057 -0.00077 0.00177
O19 0.00020 0.00488 -0.00295
O20 -0.00300 -0.00151 0.00948
O21 0.00116 -0.00208 -0.00312
O22 0.00018 0.00090 0.00137
O23 -0.01388 0.05680 -0.23155
O24 0.00142 0.00062 0.00265
O25 -0.00079 -0.00128 0.00221
O26 0.00054 -0.00034 0.00208
O27 -0.00008 0.00031 -0.00173
O28 -0.00040 0.00071 0.00078
O29 0.00063 -0.00066 -0.00191
O30 -0.00006 0.00096 0.00196
O31 -0.00013 -0.00097 -0.00184
O32 -0.00060 0.00014 0.00179
Mg1 0.00182 -0.00264 -0.00462
Mg2 0.00063 -0.00133 -0.00230
Mg3 -0.00220 -0.00014 -0.00405
Mg4 0.00093 0.00080 -0.00181

O23 moved by 0.00212 0.00145 -0.01478; energy -32249.289532
Li1 0.00084 0.00095 -0.00075
Li2 0.00036 -0.00075 0.00117
Li3 -0.00334 -0.00138 0.00050
Li4 -0.00109 -0.00113 0.00135
Li5 0.00012 -0.00068 0.00169
Li6 0.00359 -0.00174 0.00102
Li7 0.00048 0.00042 0.00066
Li8 -0.00047 -0.00021 -0.01009
Li9 0.00015 0.00017 -0.00027
Li10 -0.00009 0.00005 0.00034
Li11 0.00141 -0.00184 -0.01245
Li12 -0.00112 0.00475 0.00059
Li13 -0.00025 0.00028 -0.00084
Li14 -0.00054 -0.00051 0.00030
Li15 -0.00005 0.00030 -0.00078
Li16 0.00014 -0.00061 0.00146
N1 0.00043 -0.00042 -0.00168
N2 0.00680 0.03989 -0.19032
N3 -0.00124 0.00023 0.00019
N4 -0.00059 0.00372 -0.00776
N5 0.00123 -0.00125 0.00260
N6 -0.00054 -0.00318 0.00240
N7 0.00049 -0.00148 0.00109
N8 0.00073 -0.00252 -0.00001
O1 0.00026 0.00006 0.00033
O2 -0.00006 -0.00032 -0.00289
O3 -0.00027 -0.00323 0.00377
O4 -0.00088 -0.00207 -0.00195
O5 0.00193 0.00063 0.00350
O6 0.00008 0.00017 -0.00099
O7 -0.00114 0.00182 0.00014
O8 -0.00067 0.00031 0.00061
O9 -0.00231 0.00102 -0.00317
O10 0.00011 -0.00059 -0.00182
O11 0.01492 0.11294 -0.00021
O12 -0.00229 0.00172 -0.00171
O13 -0.03655 -0.09571 -0.00485
O14 -0.00060 -0.00050 -0.00080
O15 0.00036 -0.00154 0.00074
O16 0.00034 0.00072 -0.00164
O17 0.00291 0.00153 -0.00390
O18 -0.00030 -0.00017 -0.00175
O19 0.00156 -0.00128 -0.00040
O20 0.00306 0.00345 -0.00959
O21 -0.00093 0.00117 0.00102
O22 0.00042 0.00013 0.00091
O23 0.01288 -0.05714 0.22973
O24 -0.00112 0.00009 -0.00225
O25 -0.00024 0.00139 -0.00132
O26 0.00067 -0.00011 -0.00105
O27 0.00070 0.00200 -0.00036
O28 0.00081 -0.00126 -0.00115
O29 -0.00036 0.00090 0.00052
O30 -0.00009 0.00089 0.00050
O31 -0.00005 0.00024 0.00125
O32 0.00050 -0.00033 -0.00132
Mg1 -0.00158 0.00066 0.00250
Mg2 -0.00087 -0.00190 0.00288
Mg3 0.00151 -0.00026 0.00275
Mg4 -0.00011 0.00162 0.00154

O24 moved by 0.01500 0.00000 -0.00001; energy -32249.289860
Li1 0.00047 0.00028 -0.00110
Li2 -0.00261 0.00039 0.00090
Li3 -0.00066 -0.00365 -0.00456
Li4 0.00026 0.00022 0.00037
Li5 0.00720 0.00403 0.00208
Li6 0.00008 0.00007 0.00054
Li7 0.00027 0.00018 -0.00020
Li8 0.00021 0.00099 -0.00051
Li9 0.00378 -0.00224 -0.00132
Li10 -0.00082 0.00005 -0.00074
Li11 0.00386 0.00165 0.00125
Li12 -0.00008 0.00068 -0.00028
Li13 -0.00197 -0.00090 -0.00125
Li14 0.00020 -0.00014 -0.00101
Li15 -0.00270 0.00081 -0.00062
Li16 0.00097 0.00035 -0.00003
N1 0.00059 -0.00134 -0.00034
N2 -0.00167 0.00134 -0.00594
N3 -0.00201 -0.00090 0.00048
N4 -0.00099 0.00150 -0.00256
N5 0.19081 0.06038 0.13762
N6 -0.00094 -0.00152 0.00205
N7 0.00169 -0.00554 0.00113
N8 -0.00034 -0.00168 0.00155
O1 0.00113 0.00059 -0.00049
O2 0.00041 0.00118 -0.00291
O3 0.00078 -0.00212 0.00170
O4 0.00135 -0.00013 0.00147
O5 0.00063 0.00109 0.00224
O6 -0.00281 0.06499 0.05421
O7 -0.00019 0.00022 -0.00003
O8 -0.00004 0.00017 0.00004
O9 0.00170 -0.00070 0.00045
O10 0.00328 -0.00556 0.00623
O11 -0.00150 -0.00213 0.00512
O12 0.00016 0.00083 0.00176
O13 0.00229 0.00189 0.00347
O14 0.00637 0.00024 -0.00257
O15 -0.00014 -0.00015 -0.00023
O16 0.00502 -0.00019 -0.00191
O17 -0.02171 -0.01283 0.05410
O18 0.00188 0.00358 0.00446
O19 0.00058 0.00092 -0.00045
O20 -0.00074 0.00070 0.00268
O21 -0.00035 -0.00029 0.00010
O22 0.00064 0.00039 0.00060
O23 -0.00105 -0.00098 0.00042
O24 -0.18584 -0.11506 -0.24254
O25 -0.00209 0.00447 -0.00201
O26 0.00057 -0.00093 -0.00119
O27 0.00017 0.00093 -0.00065
O28 -0.00077 -0.00004 0.00098
O29 -0.00001 0.00035 -0.00001
O30 -0.00100 0.00535 0.00068
O31 -0.00012 -0.00020 0.00032
O32 -0.00047 0.00096 -0.00084
Mg1 0.00227 -0.00023 -0.00309
Mg2 -0.00395 -0.00272 -0.00730
Mg3 -0.00247 -0.00002 -0.00240
Mg4 0.00044 0.00050 0.00007

O24 moved by -0.01500 0.00000 0.00001; energy -32249.289848
Li1 0.00052 0.00061 0.00044
Li2 0.00326 -0.00128 -0.00095
Li3 0.00109 0.00407 0.00429
Li4 0.00046 0.00000 0.00228
Li5 -0.00690 -0.00509 -0.00148
Li6 -0.00050 -0.00011 -0.00093
Li7 0.00007 0.00039 0.00010
Li8 -0.00006 0.00066 0.00147
Li9 -0.00342 0.00248 -0.00124
Li10 0.00059 0.00014 0.00085
Li11 -0.00325 -0.00215 -0.00069
Li12 -0.00007 0.00117 0.00109
Li13 0.00130 0.00082 -0.00211
Li14 -0.00112 0.00060 0.00099
Li15 0.00342 -0.00141 0.00093
Li16 -0.00154 -0.00095 -0.00032
N1 0.00125 0.00035 -0.00552
N2 0.00086 -0.00034 0.00366
N3 -0.00182 0.00493 -0.00754
N4 0.00028 0.00213 0.00248
N5 -0.19101 -0.05603 -0.13416
N6 -0.00191 -0.00111 0.00402
N7 0.00078 0.00296 -0.00346
N8 -0.00188 -0.00201 0.00540
O1 -0.00103 -0.00162 0.00238
O2 -0.00045 -0.00117 0.00188
O3 -0.00156 -0.00044 -0.00105
O4 -0.00079 -0.00056 -0.00114
O5 0.00034 0.00020 -0.00115
O6 0.00161 -0.06487 -0.05297
O7 0.00020 -0.00056 -0.00049
O8 -0.00150 0.00083 0.00299
O9 -0.00045 -0.00159 0.00259
O10 -0.00342 0.00517 -0.00577
O11 0.00176 -0.00056 -0.00236
O12 -0.00174 0.00117 -0.00142
O13 -0.00005 0.00142 -0.00105
O14 -0.00672 -0.00143 0.00292
O15 -0.00158 -0.00085 -0.00161
O16 -0.00357 0.00203 0.00411
O17 0.02250 0.01128 -0.05106
O18 -0.00277 -0.00452 -0.00443
O19 0.00111 0.00284 -0.00293
O20 0.00083 0.00128 -0.00303
O21 0.00057 -0.00060 -0.00228
O22 -0.00005 0.00065 0.00169
O23 0.00012 -0.00134 -0.00203
O24 0.18748 0.11112 0.23406
O25 0.00107 -0.00435 0.00290
O26 0.00069 0.00042 0.00218
O27 0.00055 0.00153 -0.00147
O28 0.00113 -0.00046 -0.00131
O29 0.00029 -0.00010 -0.00143
O30 0.00086 -0.00347 0.00179
O31 -0.00006 -0.00043 -0.00093
O32 0.00036 -0.00115 0.00133
Mg1 -0.00199 -0.00173 0.00092
Mg2 0.00379 -0.00049 0.00787
Mg3 0.00173 -0.00036 0.00107
Mg4 0.00037 0.00194 -0.00038

O24 moved by -0.00001 0.01500 0.00000; energy -32249.289124
Li1 0.00045 0.00020 -0.00055
Li2 -0.00128 -0.00046 0.00150
Li3 0.00116 -0.00397 -0.00619
Li4 0.00016 0.00027 0.00088
Li5 0.00279 -0.00270 0.00549
Li6 -0.00063 -0.00054 -0.00073
Li7 0.00007 -0.00058 -0.00018
Li8 0.00031 0.00099 0.00004
Li9 -0.00138 0.01373 -0.00109
Li10 0.00004 -0.00004 -0.00060
Li11 -0.00026 -0.00024 0.00136
Li12 -0.00004 0.00067 0.00019
Li13 0.00033 -0.00074 -0.00150
Li14 -0.00066 -0.00017 -0.00097
Li15 0.00085 -0.00037 0.00000
Li16 0.00194 0.00113 -0.00304
N1 0.00130 -0.00628 0.00010
N2 -0.00064 0.00251 -0.00261
N3 -0.00194 0.01100 -0.00071
N4 -0.00008 0.00450 -0.00226
N5 0.06236 0.22601 0.09321
N6 -0.00107 -0.00183 0.00262
N7 0.00491 -0.01191 -0.00153
N8 -0.00076 -0.00291 0.00342
O1 0.00188 0.00347 -0.00123
O2 0.00128 0.00104 -0.00403
O3 0.00026 -0.00325 0.00286
O4 0.00022 0.00090 0.00045
O5 0.00075 0.00029 0.00183
O6 0.07381 0.07415 0.11324
O7 -0.00009 0.00024 -0.00010
O8 -0.00051 0.00154 0.00080
O9 0.00121 -0.00270 0.00149
O10 -0.00143 -0.00071 -0.00244
O11 -0.00019 -0.00264 0.00296
O12 -0.00081 -0.00012 0.00068
O13 0.00120 0.00143 0.00187
O14 -0.00265 -0.00417 0.00074
O15 -0.00136 -0.00152 -0.00090
O16 -0.00004 -0.00118 -0.00137
O17 -0.01818 -0.04243 -0.04742
O18 0.00150 0.00115 0.00244
O19 0.00077 0.00226 -0.00194
O20 0.00019 -0.00015 0.00220
O21 -0.00007 -0.00012 -0.00072
O22 -0.00088 0.00315 0.00082
O23 -0.00050 -0.00216 -0.00065
O24 -0.11511 -0.28457 -0.15735
O25 -0.00243 0.00582 -0.00255
O26 -0.00218 0.00435 0.00564
O27 0.00036 0.00129 -0.00099
O28 0.00020 0.00083 0.00016
O29 0.00002 0.00032 -0.00037
O30 0.00051 0.01261 0.00041
O31 -0.00032 0.00054 -0.00002
O32 -0.00121 0.00348 0.00133
Mg1 0.00036 -0.00012 -0.00033
Mg2 -0.00457 -0.00038 -0.00411
Mg3 -0.00055 0.00017 -0.00019
Mg4 0.00065 -0.00107 -0.00007

O24 moved by 0.00001 -0.01500 0.00000; energy -32249.289117
Li1 0.00054 0.00070 -0.00011
Li2 0.00191 -0.00041 -0.00154
Li3 -0.00070 0.00436 0.00588
Li4 0.00057 -0.00005 0.00178
Li5 -0.00242 0.00230 -0.00498
Li6 0.00020 0.00052 0.00033
Li7 0.00027 0.00118 0.00010
Li8 -0.00016 0.00066 0.00092
Li9 0.00158 -0.01533 -0.00220
Li10 -0.00023 0.00025 0.00072
Li11 0.00083 -0.00033 -0.00079
Li12 -0.00011 0.00117 0.00062
Li13 -0.00098 0.00065 -0.00187
Li14 -0.00029 0.00064 0.00096
Li15 -0.00011 -0.00026 0.00033
Li16 -0.00257 -0.00177 0.00275
N1 0.00054 0.00528 -0.00592
N2 -0.00017 -0.00147 0.00036
N3 -0.00175 -0.00709 -0.00657
N4 -0.00063 -0.00082 0.00216
N5 -0.06150 -0.22476 -0.09405
N6 -0.00179 -0.00081 0.00346
N7 -0.00251 0.00943 -0.00078
N8 -0.00146 -0.00080 0.00354
O1 -0.00175 -0.00448 0.00310
O2 -0.00133 -0.00108 0.00302
O3 -0.00103 0.00067 -0.00217
O4 0.00032 -0.00160 -0.00011
O5 0.00023 0.00099 -0.00072
O6 -0.07111 -0.07273 -0.10902
O7 0.00011 -0.00058 -0.00042
O8 -0.00104 -0.00055 0.00222
O9 0.00010 0.00040 0.00155
O10 0.00134 0.00023 0.00298
O11 0.00044 -0.00006 -0.00020
O12 -0.00079 0.00214 -0.00035
O13 0.00104 0.00188 0.00054
O14 0.00247 0.00296 -0.00045
O15 -0.00037 0.00050 -0.00094
O16 0.00151 0.00301 0.00357
O17 0.01960 0.04112 0.04964
O18 -0.00244 -0.00222 -0.00247
O19 0.00092 0.00152 -0.00145
O20 -0.00009 0.00216 -0.00259
O21 0.00030 -0.00077 -0.00146
O22 0.00147 -0.00210 0.00147
O23 -0.00042 -0.00019 -0.00098
O24 0.11086 0.28457 0.15152
O25 0.00144 -0.00576 0.00348
O26 0.00345 -0.00489 -0.00469
O27 0.00036 0.00118 -0.00113
O28 0.00018 -0.00134 -0.00049
O29 0.00026 -0.00008 -0.00107
O30 -0.00075 -0.01103 0.00213
O31 0.00013 -0.00116 -0.00058
O32 0.00111 -0.00368 -0.00085
Mg1 -0.00007 -0.00184 -0.00186
Mg2 0.00456 -0.00301 0.00495
Mg3 -0.00018 -0.00057 -0.00115
Mg4 0.00015 0.00350 -0.00022

O24 moved by -0.00212 -0.00145 0.01478; energy -32249.287504
Li1 0.00043 0.00010 -0.00198
Li2 -0.00125 0.00054 0.00337
Li3 0.00025 -0.00412 -0.00414
Li4 -0.00010 0.00035 -0.00095
Li5 0.00127 0.01083 0.00604
Li6 -0.00021 -0.00051 0.00009
Li7 0.00033 0.00005 0.00000
Li8 0.00061 0.00094 -0.00197
Li9 -0.00103 -0.00584 0.00085
Li10 0.00001 0.00001 -0.00173
Li11 0.00669 0.00426 -0.00185
Li12 -0.00007 0.00062 -0.00137
Li13 0.00039 -0.00150 0.00026
Li14 -0.00069 -0.00056 -0.00219
Li15 -0.00721 0.00630 -0.00306
Li16 0.00451 -0.00085 -0.00906
N1 -0.00050 -0.00145 0.00232
N2 -0.00235 -0.00038 -0.00886
N3 -0.00187 0.00179 0.01358
N4 -0.00267 -0.00031 -0.00706
N5 0.11268 0.06786 0.41062
N6 -0.00011 -0.00095 -0.00022
N7 -0.00122 -0.00236 0.00482
N8 0.00057 -0.00041 -0.00183
O1 0.00178 0.00233 -0.00180
O2 -0.00323 -0.00694 0.00102
O3 0.00145 -0.00213 0.00425
O4 -0.00003 -0.00008 0.00360
O5 0.00146 0.00197 0.00501
O6 0.03620 0.05980 -0.00297
O7 -0.00032 0.00026 0.00048
O8 0.00015 -0.00032 -0.00202
O9 0.00024 0.00328 -0.00532
O10 0.00456 -0.00608 0.00482
O11 -0.00093 -0.00242 0.00592
O12 -0.00075 0.00065 0.00377
O13 0.00261 0.00245 0.00509
O14 0.00003 -0.00241 -0.00255
O15 0.00119 0.00121 0.00215
O16 -0.00185 -0.00120 -0.00690
O17 0.06628 -0.02194 0.14009
O18 0.00378 0.00494 0.00453
O19 0.00002 -0.00091 0.00196
O20 0.00050 0.00052 0.00649
O21 -0.00097 -0.00013 0.00199
O22 0.00071 -0.00040 -0.00004
O23 -0.00097 0.00025 0.00152
O24 -0.20929 -0.11558 -0.55466
O25 -0.00096 0.00283 -0.00180
O26 -0.00376 0.00887 0.00669
O27 0.00001 -0.00020 0.00080
O28 0.00031 0.00015 0.00267
O29 -0.00034 0.00051 0.00134
O30 -0.00045 -0.00209 -0.00074
O31 -0.00013 -0.00079 0.00103
O32 0.00102 -0.00005 -0.00365
Mg1 0.00052 0.00098 -0.00577
Mg2 -0.00684 -0.00207 -0.00864
Mg3 -0.00070 0.00004 -0.00455
Mg4 0.00025 0.00046 0.00045

O24 moved by 0.00212 0.00145 -0.01478; energy -32249.287667
Li1 0.00057 0.00079 0.00129
Li2 0.00184 -0.00142 -0.00342
Li3 0.00020 0.00448 0.00387
Li4 0.00080 -0.00012 0.00357
Li5 -0.00089 -0.01173 -0.00552
Li6 -0.00022 0.00047 -0.00045
Li7 0.00001 0.00051 -0.00010
Li8 -0.00044 0.00071 0.00289
Li9 0.00123 0.00575 -0.00358
Li10 -0.00021 0.00020 0.00180
Li11 -0.00593 -0.00469 0.00244
Li12 -0.00008 0.00121 0.00215
Li13 -0.00104 0.00140 -0.00361
Li14 -0.00026 0.00101 0.00213
Li15 0.00771 -0.00672 0.00331
Li16 -0.00505 0.00030 0.00871
N1 0.00233 0.00043 -0.00812
N2 0.00151 0.00134 0.00649
N3 -0.00192 0.00203 -0.02063
N4 0.00190 0.00385 0.00687
N5 -0.09520 -0.05318 -0.38088
N6 -0.00273 -0.00167 0.00626
N7 0.00370 -0.00031 -0.00715
N8 -0.00277 -0.00324 0.00868
O1 -0.00165 -0.00333 0.00365
O2 0.00324 0.00704 -0.00212
O3 -0.00221 -0.00041 -0.00356
O4 0.00058 -0.00057 -0.00322
O5 -0.00047 -0.00065 -0.00384
O6 -0.03588 -0.06012 0.00209
O7 0.00033 -0.00060 -0.00099
O8 -0.00167 0.00130 0.00501
O9 0.00111 -0.00553 0.00827
O10 -0.00472 0.00569 -0.00432
O11 0.00117 -0.00026 -0.00311
O12 -0.00083 0.00134 -0.00339
O13 -0.00035 0.00089 -0.00262
O14 -0.00015 0.00124 0.00278
O15 -0.00285 -0.00216 -0.00391
O16 0.00334 0.00299 0.00902
O17 -0.06082 0.01971 -0.13110
O18 -0.00469 -0.00598 -0.00453
O19 0.00166 0.00461 -0.00527
O20 -0.00041 0.00143 -0.00680
O21 0.00118 -0.00076 -0.00412
O22 -0.00012 0.00143 0.00231
O23 0.00003 -0.00254 -0.00309
O24 0.18682 0.10266 0.51649
O25 -0.00008 -0.00265 0.00264
O26 0.00500 -0.00937 -0.00564
O27 0.00071 0.00264 -0.00290
O28 0.00007 -0.00062 -0.00296
O29 0.00062 -0.00026 -0.00275
O30 0.00031 0.00405 0.00318
O31 -0.00005 0.00012 -0.00162
O32 -0.00113 -0.00011 0.00414
Mg1 -0.00022 -0.00294 0.00359
Mg2 0.00660 -0.00116 0.00929
Mg3 -0.00006 -0.00043 0.00318
Mg4 0.00056 0.00187 -0.00076

O25 moved by 0.01500 0.00000 -0.00001; energy -32249.290380
Li1 0.00034 0.00025 0.00028
Li2 -0.00014 -0.00033 -0.00102
Li3 0.01057 -0.00343 0.00154
Li4 0.00025 0.00030 0.00172
Li5 0.00085 0.00122 0.00034
Li6 0.00843 0.00318 -0.00052
Li7 0.00144 0.00029 0.00158
Li8 0.00018 0.00061 0.00054
Li9 -0.00110 -0.00145 -0.00322
Li10 0.00021 0.00012 0.00018
Li11 0.00159 0.00021 0.00096
Li12 0.00010 0.00114 0.00047
Li13 0.00034 -0.00038 -0.00215
Li14 -0.00076 0.00007 0.00027
Li15 -0.00067 -0.00030 0.00033
Li16 -0.00034 -0.00015 -0.00029
N1 -0.00157 0.00002 -0.00448
N2 -0.00040 0.00029 -0.00020
N3 -0.00252 -0.00150 -0.00376
N4 0.00013 0.00177 0.00060
N5 0.00280 0.00501 -0.00290
N6 -0.00334 -0.00034 0.00707
N7 0.14661 0.00231 -0.03779
N8 0.00083 -0.00266 0.00041
O1 0.01383 -0.00052 0.00241
O2 0.00054 -0.00034 -0.00064
O3 0.00044 -0.00114 -0.00014
O4 0.00022 -0.00042 -0.00006
O5 0.00034 0.00064 0.00019
O6 0.00089 -0.00798 -0.00142
O7 0.00142 -0.00051 -0.00403
O8 -0.00045 0.00023 0.00140
O9 0.00086 0.00020 0.00108
O10 -0.00066 -0.00120 0.00027
O11 -0.00043 -0.00056 0.00041
O12 -0.00103 0.00113 -0.00015
O13 0.00101 0.00154 0.00047
O14 0.00270 0.00576 0.00071
O15 -0.00085 -0.00057 -0.00109
O16 0.00171 0.00269 0.00313
O17 0.00016 -0.00325 0.00274
O18 -0.00107 0.00131 -0.00103
O19 0.00227 0.00408 0.00143
O20 0.00022 0.00103 -0.00057
O21 -0.00151 -0.00005 0.00027
O22 -0.00059 0.00019 0.00133
O23 -0.00055 -0.00099 -0.00106
O24 -0.00144 -0.00161 -0.00066
O25 -0.11577 0.00488 0.07110
O26 0.00081 -0.00007 0.00126
O27 0.00199 -0.00001 -0.00383
O28 0.00034 -0.00031 -0.00157
O29 0.00131 -0.00052 -0.00279
O30 -0.04226 -0.02269 0.02072
O31 0.00102 0.00048 0.00217
O32 -0.02784 0.01438 -0.05146
Mg1 -0.00004 -0.00061 -0.00052
Mg2 0.00001 -0.00200 -0.00007
Mg3 -0.00020 -0.00017 -0.00033
Mg4 -0.00115 0.00082 0.00034

O25 moved by -0.01500 0.00000 0.00001; energy -32249.290388
Li1 0.00065 0.00064 -0.00098
Li2 0.00076 -0.00052 0.00100
Li3 -0.00957 0.00333 -0.00144
Li4 0.00047 -0.00007 0.00090
Li5 -0.00049 -0.00236 0.00027
Li6 -0.00936 -0.00378 0.00052
Li7 -0.00114 0.00028 -0.00171
Li8 -0.00002 0.00104 0.00038
Li9 0.00143 0.00156 0.00059
Li10 -0.00043 0.00006 -0.00010
Li11 -0.00094 -0.00069 -0.00031
Li12 -0.00024 0.00071 0.00030
Li13 -0.00102 0.00027 -0.00119
Li14 -0.00018 0.00038 -0.00035
Li15 0.00132 -0.00028 -0.00003
Li16 -0.00022 -0.00043 -0.00007
N1 0.00335 -0.00137 -0.00100
N2 -0.00041 0.00074 -0.00218
N3 -0.00112 0.00550 -0.00333
N4 -0.00086 0.00188 -0.00078
N5 -0.00407 -0.00379 -0.00159
N6 0.00052 -0.00230 -0.00108
N7 -0.14502 -0.00833 0.03953
N8 -0.00298 -0.00108 0.00641
O1 -0.01369 -0.00034 -0.00076
O2 -0.00060 0.00033 -0.00038
O3 -0.00119 -0.00145 0.00087
O4 0.00033 -0.00026 0.00044
O5 0.00064 0.00065 0.00096
O6 -0.00110 0.00711 0.00177
O7 -0.00141 0.00018 0.00356
O8 -0.00110 0.00078 0.00149
O9 0.00047 -0.00252 0.00191
O10 0.00055 0.00074 0.00026
O11 0.00069 -0.00219 0.00244
O12 -0.00055 0.00086 0.00056
O13 0.00125 0.00177 0.00201
O14 -0.00291 -0.00715 -0.00049
O15 -0.00085 -0.00042 -0.00071
O16 -0.00026 -0.00094 -0.00107
O17 0.00169 0.00154 0.00030
O18 0.00023 -0.00228 0.00114
O19 -0.00058 -0.00028 -0.00471
O20 -0.00014 0.00093 0.00031
O21 0.00169 -0.00083 -0.00238
O22 0.00118 0.00098 0.00094
O23 -0.00039 -0.00136 -0.00052
O24 0.00171 0.00226 0.00106
O25 0.11615 0.00086 -0.07586
O26 0.00036 -0.00040 -0.00017
O27 -0.00129 0.00250 0.00178
O28 0.00003 -0.00017 0.00131
O29 -0.00104 0.00077 0.00139
O30 0.04253 0.02403 -0.01761
O31 -0.00118 -0.00107 -0.00269
O32 0.02679 -0.01480 0.05189
Mg1 0.00034 -0.00134 -0.00170
Mg2 -0.00023 -0.00120 0.00064
Mg3 -0.00055 -0.00019 -0.00105
Mg4 0.00204 0.00156 -0.00071

O25 moved by -0.00001 0.01500 0.00000; energy -32249.288053
Li1 0.00054 0.00054 0.00104
Li2 0.00006 -0.00017 -0.00160
Li3 -0.00109 0.00047 0.00002
Li4 0.00026 0.00002 0.00241
Li5 0.00053 0.00208 -0.00228
Li6 0.00106 -0.00096 0.00033
Li7 0.00132 0.00106 0.00246
Li8 0.00015 0.00072 0.00162
Li9 -0.00433 -0.00365 0.00605
Li10 0.00050 0.00034 0.00144
Li11 0.00054 -0.00487 -0.00703
Li12 -0.00012 0.00107 0.00188
Li13 0.00227 -0.00098 -0.00106
Li14 -0.00103 0.00025 0.00156
Li15 0.00034 -0.00057 -0.00087
Li16 -0.00025 -0.00082 -0.00015
N1 0.00167 0.01203 -0.01460
N2 0.00046 -0.00270 0.00468
N3 -0.00286 -0.00912 -0.00273
N4 0.00008 0.00003 0.00315
N5 -0.00848 -0.01537 -0.00394
N6 -0.00386 0.00667 0.00283
N7 0.00433 0.31855 -0.19104
N8 -0.00250 0.00641 0.00406
O1 0.00013 -0.00685 0.00807
O2 0.00076 -0.00093 -0.00129
O3 -0.00053 0.00079 -0.00220
O4 0.00007 -0.00098 -0.00174
O5 0.00026 0.00065 -0.00102
O6 -0.00313 0.01613 0.00473
O7 0.00306 -0.00432 -0.00351
O8 -0.00090 -0.00070 0.00557
O9 -0.00061 0.00344 0.00001
O10 -0.00091 -0.00178 -0.00041
O11 -0.00058 0.00520 -0.00603
O12 -0.00140 0.00171 -0.00179
O13 0.00049 0.00185 -0.00176
O14 0.00582 0.01125 0.00114
O15 -0.00083 0.00017 -0.00137
O16 0.00173 0.00480 0.00448
O17 0.00331 0.00515 -0.00035
O18 -0.00198 0.00213 -0.00566
O19 0.00327 0.00181 0.00211
O20 0.00055 0.00167 -0.00204
O21 0.00079 -0.00175 -0.00218
O22 0.00018 -0.00480 0.00251
O23 -0.00017 0.00119 -0.00187
O24 0.00455 0.00616 0.00416
O25 0.00139 -0.42981 0.31599
O26 0.00178 0.00061 -0.00137
O27 -0.00085 -0.00051 0.00167
O28 0.00053 -0.00093 -0.00284
O29 0.00089 -0.00194 -0.00180
O30 -0.01319 0.13307 -0.09977
O31 -0.00068 -0.00480 -0.00329
O32 0.00852 -0.04584 -0.02143
Mg1 -0.00024 -0.00079 0.00086
Mg2 -0.00007 -0.00343 0.00042
Mg3 -0.00003 -0.00050 0.00101
Mg4 -0.00153 0.00193 0.00273

O25 moved by 0.00001 -0.01500 0.00000; energy -32249.288142
Li1 0.00045 0.00035 -0.00171
Li2 0.00056 -0.00072 0.00157
Li3 0.00192 -0.00019 -0.00006
Li4 0.00046 0.00022 0.00023
Li5 -0.00018 -0.00324 0.00295
Li6 -0.00189 0.00075 -0.00043
Li7 -0.00101 -0.00047 -0.00258
Li8 0.00001 0.00094 -0.00068
Li9 0.00455 0.00376 -0.00850
Li10 -0.00070 -0.00015 -0.00133
Li11 0.00013 0.00442 0.00749
Li12 -0.00002 0.00076 -0.00109
Li13 -0.00287 0.00089 -0.00226
Li14 0.00008 0.00020 -0.00159
Li15 0.00030 0.00007 0.00114
Li16 -0.00031 0.00024 -0.00018
N1 0.00018 -0.01291 0.00871
N2 -0.00128 0.00370 -0.00703
N3 -0.00084 0.01298 -0.00437
N4 -0.00082 0.00361 -0.00333
N5 0.00725 0.01658 -0.00062
N6 0.00097 -0.00931 0.00332
N7 -0.00029 -0.30662 0.16715
N8 0.00031 -0.01019 0.00297
O1 0.00004 0.00582 -0.00614
O2 -0.00081 0.00095 0.00026
O3 -0.00023 -0.00337 0.00293
O4 0.00048 0.00030 0.00209
O5 0.00073 0.00065 0.00217
O6 0.00313 -0.01713 -0.00442
O7 -0.00302 0.00402 0.00294
O8 -0.00067 0.00167 -0.00256
O9 0.00191 -0.00571 0.00297
O10 0.00079 0.00134 0.00092
O11 0.00082 -0.00804 0.00897
O12 -0.00018 0.00028 0.00215
O13 0.00177 0.00147 0.00422
O14 -0.00612 -0.01263 -0.00092
O15 -0.00086 -0.00117 -0.00042
O16 -0.00025 -0.00303 -0.00242
O17 -0.00145 -0.00686 0.00348
O18 0.00111 -0.00310 0.00561
O19 -0.00156 0.00199 -0.00549
O20 -0.00046 0.00030 0.00173
O21 -0.00058 0.00088 0.00001
O22 0.00039 0.00579 -0.00023
O23 -0.00077 -0.00354 0.00029
O24 -0.00427 -0.00544 -0.00380
O25 -0.00292 0.41177 -0.29046
O26 -0.00058 -0.00110 0.00241
O27 0.00159 0.00296 -0.00382
O28 -0.00016 0.00045 0.00255
O29 -0.00061 0.00218 0.00036
O30 0.01220 -0.12569 0.09726
O31 0.00050 0.00422 0.00270
O32 -0.00895 0.04457 0.02324
Mg1 0.00054 -0.00116 -0.00306
Mg2 -0.00015 0.00019 0.00019
Mg3 -0.00072 0.00013 -0.00237
Mg4 0.00241 0.00047 -0.00311

O25 moved by -0.00212 -0.00145 0.01478; energy -32249.286727
Li1 0.00027 0.00108 -0.00344
Li2 0.00042 -0.00089 0.00166
Li3 -0.00464 0.00452 -0.00004
Li4 0.00057 -0.00055 -0.00088
Li5 0.00053 -0.00853 -0.00023
Li6 -0.00060 0.00075 -0.00069
Li7 -0.00325 0.00004 -0.00544
Li8 0.00005 0.00022 -0.00202
Li9 0.00163 0.00833 -0.00614
Li10 -0.00033 -0.00022 -0.00292
Li11 -0.00001 -0.00094 0.00757
Li12 0.00020 0.00147 -0.00297
Li13 -0.00168 0.00080 -0.00116
Li14 -0.00035 0.00061 -0.00336
Li15 0.00037 -0.00186 0.00276
Li16 -0.00036 0.00043 -0.00092
N1 0.00052 -0.01337 0.01786
N2 -0.00213 0.00322 -0.00877
N3 0.00078 0.00930 -0.00148
N4 -0.00120 0.00335 -0.00440
N5 0.00235 0.00758 0.00128
N6 0.00356 -0.00900 -0.00329
N7 -0.05554 -0.19955 0.39775
N8 0.00377 -0.00742 -0.00640
O1 -0.00051 0.00717 -0.01074
O2 -0.00241 0.00251 0.00296
O3 0.00000 -0.00398 0.00330
O4 0.00020 -0.00023 0.00456
O5 0.00090 0.00078 0.00310
O6 -0.00143 -0.00293 -0.00204
O7 -0.00613 0.00337 0.00733
O8 -0.00071 0.00034 -0.00629
O9 0.00109 -0.00314 0.00069
O10 0.00182 0.00288 0.00310
O11 0.00113 -0.00941 0.01070
O12 -0.00022 0.00087 0.00440
O13 0.00207 0.00167 0.00594
O14 -0.00234 -0.00608 -0.00134
O15 -0.00086 -0.00050 -0.00027
O16 -0.00081 -0.00182 -0.00272
O17 -0.00045 -0.00284 -0.00048
O18 0.00184 -0.00444 0.00542
O19 0.00308 0.00476 0.00353
O20 -0.00037 0.00092 0.00385
O21 -0.00321 0.00131 0.00364
O22 0.00014 0.00548 -0.00193
O23 -0.00068 -0.00351 0.00087
O24 -0.00244 -0.00288 -0.00286
O25 0.08516 0.32084 -0.56097
O26 -0.00253 -0.00403 0.00530
O27 -0.00268 0.00432 0.00048
O28 -0.00008 0.00010 0.00692
O29 -0.00110 0.00290 0.00363
O30 0.01846 -0.07820 0.00060
O31 0.00158 0.00473 0.00588
O32 -0.04111 -0.03833 0.15069
Mg1 0.00050 -0.00193 -0.00573
Mg2 -0.00014 -0.00041 -0.00091
Mg3 -0.00061 0.00017 -0.00456
Mg4 0.00795 0.00022 -0.01038

O25 moved by 0.00212 0.00145 -0.01478; energy -32249.286453
Li1 0.00072 -0.00019 0.00279
Li2 0.00018 0.00002 -0.00176
Li3 0.00536 -0.00440 -0.00002
Li4 0.00015 0.00078 0.00352
Li5 -0.00015 0.00761 0.00075
Li6 -0.00044 -0.00128 0.00051
Li7 0.00368 0.00052 0.00544
Li8 0.00011 0.00143 0.00297
Li9 -0.00132 -0.00848 0.00361
Li10 0.00012 0.00041 0.00303
Li11 0.00067 0.00042 -0.00703
Li12 -0.00035 0.00037 0.00379
Li13 0.00102 -0.00093 -0.00222
Li14 -0.00059 -0.00018 0.00334
Li15 0.00028 0.00131 -0.00245
Li16 -0.00019 -0.00102 0.00056
N1 0.00128 0.01260 -0.02401
N2 0.00133 -0.00229 0.00661
N3 -0.00446 -0.00552 -0.00563
N4 0.00048 0.00028 0.00431
N5 -0.00381 -0.00666 -0.00581
N6 -0.00643 0.00640 0.00936
N7 0.06210 0.23162 -0.44244
N8 -0.00591 0.00381 0.01342
O1 0.00055 -0.00830 0.01274
O2 0.00243 -0.00261 -0.00404
O3 -0.00077 0.00144 -0.00263
O4 0.00035 -0.00046 -0.00424
O5 0.00008 0.00051 -0.00200
O6 0.00120 0.00244 0.00251
O7 0.00607 -0.00375 -0.00772
O8 -0.00078 0.00065 0.00944
O9 0.00022 0.00092 0.00227
O10 -0.00198 -0.00343 -0.00259
O11 -0.00090 0.00663 -0.00792
O12 -0.00136 0.00112 -0.00406
O13 0.00017 0.00164 -0.00352
O14 0.00227 0.00502 0.00160
O15 -0.00084 -0.00049 -0.00155
O16 0.00230 0.00366 0.00489
O17 0.00235 0.00125 0.00349
O18 -0.00275 0.00358 -0.00540
O19 -0.00135 -0.00101 -0.00689
O20 0.00045 0.00104 -0.00417
O21 0.00342 -0.00221 -0.00582
O22 0.00048 -0.00451 0.00424
O23 -0.00026 0.00118 -0.00248
O24 0.00281 0.00365 0.00338
O25 -0.09175 -0.35823 0.60994
O26 0.00380 0.00371 -0.00431
O27 0.00336 -0.00185 -0.00259
O28 0.00045 -0.00060 -0.00735
O29 0.00140 -0.00266 -0.00506
O30 -0.01885 0.08091 0.00293
O31 -0.00172 -0.00537 -0.00641
O32 0.04314 0.04071 -0.15795
Mg1 -0.00020 0.00002 0.00360
Mg2 -0.00008 -0.00281 0.00146
Mg3 -0.00014 -0.00054 0.00324
Mg4 -0.00736 0.00219 0.01031

O26 moved by 0.01500 0.00000 -0.00001; energy -32249.290048
Li1 -0.00235 0.00041 -0.00035
Li2 0.00036 -0.00016 0.00008
Li3 0.00100 0.00046 0.00021
Li4 -0.00169 0.00019 0.00132
Li5 0.00007 -0.00071 0.00001
Li6 -0.00098 -0.00016 -0.00042
Li7 -0.00648 0.00017 -0.00016
Li8 0.00248 0.00077 0.00052
Li9 0.02210 -0.00018 -0.00661
Li10 0.01306 -0.00087 -0.00059
Li11 -0.00009 -0.00013 0.00067
Li12 0.00273 0.00106 0.00051
Li13 0.02777 -0.00006 0.00957
Li14 0.01236 0.00122 0.00052
Li15 0.00075 -0.00061 -0.00011
Li16 0.01280 -0.00055 -0.00002
N1 0.00294 0.00005 -0.00897
N2 -0.00114 0.00075 -0.00117
N3 -0.00327 0.00138 -0.00715
N4 0.00062 0.00154 0.00025
N5 0.00319 0.00176 0.00236
N6 -0.00108 -0.00083 0.00255
N7 -0.00051 -0.00066 0.00435
N8 -0.00167 -0.00227 0.00418
O1 -0.00081 -0.00221 0.00379
O2 -0.00275 -0.00005 -0.00039
O3 -0.00094 -0.00079 0.00009
O4 0.00434 -0.01120 -0.00765
O5 0.00172 0.00054 0.00041
O6 -0.00186 -0.00241 -0.00064
O7 0.00024 -0.00034 -0.00012
O8 0.00045 -0.00195 0.00707
O9 0.00119 -0.00163 0.00297
O10 0.00245 -0.00021 0.00025
O11 0.00059 -0.00172 0.00145
O12 0.00211 0.00837 -0.00472
O13 0.00008 0.00173 0.00121
O14 0.00096 0.00085 0.00124
O15 -0.00107 -0.00068 -0.00094
O16 0.00235 0.00241 0.00435
O17 0.00008 0.00024 -0.00047
O18 0.04580 -0.00043 -0.00003
O19 0.00090 0.00234 -0.00206
O20 0.00308 -0.00617 0.00454
O21 -0.00037 -0.00049 -0.00166
O22 -0.00047 0.00043 0.00367
O23 -0.00030 -0.00105 -0.00083
O24 0.00011 -0.00248 -0.00453
O25 -0.00029 0.00123 -0.00262
O26 -0.16136 0.00097 -0.00551
O27 0.00034 0.00083 -0.00078
O28 0.00376 0.01093 0.00800
O29 0.00070 0.00010 -0.00038
O30 0.00124 0.00090 -0.00046
O31 -0.00030 -0.00020 -0.00048
O32 0.00287 0.00186 -0.00448
Mg1 0.00030 -0.00158 -0.00020
Mg2 -0.00928 -0.00179 0.00030
Mg3 -0.00032 0.00036 -0.00152
Mg4 0.02150 0.00079 -0.00042

O26 moved by -0.01500 0.00000 0.00001; energy -32249.290031
Li1 0.00334 0.00050 -0.00033
Li2 0.00026 -0.00071 -0.00012
Li3 -0.00056 -0.00009 -0.00051
Li4 0.00241 0.00003 0.00132
Li5 0.00028 -0.00038 0.00062
Li6 0.00056 0.00013 0.00004
Li7 0.00682 0.00051 0.00010
Li8 -0.00232 0.00090 0.00039
Li9 -0.02383 0.00035 0.00562
Li10 -0.01183 0.00110 -0.00044
Li11 0.00074 -0.00037 -0.00011
Li12 -0.00287 0.00076 0.00026
Li13 -0.02626 0.00011 -0.01113
Li14 -0.01478 -0.00074 -0.00174
Li15 -0.00011 0.00008 0.00041
Li16 -0.01336 -0.00005 -0.00032
N1 -0.00109 -0.00112 0.00314
N2 0.00033 0.00026 -0.00115
N3 -0.00042 0.00252 0.00003
N4 -0.00135 0.00209 -0.00038
N5 -0.00451 -0.00057 -0.00687
N6 -0.00179 -0.00179 0.00351
N7 0.00295 -0.00185 -0.00666
N8 -0.00052 -0.00143 0.00271
O1 0.00094 0.00122 -0.00193
O2 0.00271 0.00006 -0.00064
O3 0.00018 -0.00177 0.00060
O4 -0.00387 0.01047 0.00794
O5 -0.00074 0.00076 0.00072
O6 0.00168 0.00167 0.00104
O7 -0.00023 0.00000 -0.00039
O8 -0.00202 0.00292 -0.00403
O9 0.00013 -0.00065 0.00002
O10 -0.00257 -0.00025 0.00025
O11 -0.00035 -0.00097 0.00133
O12 -0.00376 -0.00634 0.00503
O13 0.00217 0.00159 0.00123
O14 -0.00110 -0.00206 -0.00099
O15 -0.00063 -0.00032 -0.00086
O16 -0.00089 -0.00060 -0.00223
O17 0.00180 -0.00193 0.00354
O18 -0.04668 -0.00044 0.00006
O19 0.00078 0.00140 -0.00128
O20 -0.00293 0.00818 -0.00489
O21 0.00057 -0.00039 -0.00048
O22 0.00102 0.00064 -0.00142
O23 -0.00063 -0.00128 -0.00077
O24 0.00023 0.00316 0.00495
O25 -0.00074 -0.00113 0.00352
O26 0.16249 -0.00230 0.00546
O27 0.00038 0.00163 -0.00133
O28 -0.00329 -0.01145 -0.00837
O29 -0.00042 0.00013 -0.00105
O30 -0.00139 0.00094 0.00294
O31 0.00012 -0.00043 -0.00011
O32 -0.00295 -0.00208 0.00498
Mg1 -0.00002 -0.00038 -0.00199
Mg2 0.00906 -0.00160 0.00031
Mg3 -0.00042 -0.00075 0.00017
Mg4 -0.02072 0.00217 0.00024

O26 moved by -0.00001 0.01500 0.00000; energy -32249.289832
Li1 0.00029 0.00124 -0.00278
Li2 0.00044 -0.00375 0.00045
Li3 0.00011 -0.00149 -0.00039
Li4 0.00022 0.00096 0.00380
Li5 0.00011 -0.00399 0.00101
Li6 -0.00019 -0.00150 -0.00023
Li7 -0.00011 0.00076 0.00093
Li8 0.00006 -0.00016 0.00542
Li9 -0.00101 0.01413 -0.00137
Li10 0.00018 0.01586 0.00040
Li11 0.00054 0.00135 -0.00001
Li12 -0.00001 0.00039 -0.00384
Li13 0.00086 0.01464 -0.00150
Li14 -0.00063 0.01586 0.00041
Li15 0.00002 0.00143 -0.00014
Li16 -0.00003 0.01336 -0.00365
N1 -0.00244 0.00165 0.00800
N2 -0.00137 -0.00156 -0.00252
N3 -0.00329 0.00024 -0.00985
N4 -0.00130 -0.00013 -0.00122
N5 -0.00776 -0.00330 -0.01281
N6 -0.00226 0.00047 0.00377
N7 -0.00175 0.00425 0.00777
N8 -0.00206 -0.00012 0.00429
O1 0.00186 0.00129 -0.00255
O2 -0.00011 0.01307 -0.00081
O3 -0.00035 -0.00095 0.00073
O4 -0.00892 0.01051 0.01021
O5 0.00076 0.00213 0.00143
O6 0.00259 0.00431 0.00166
O7 0.00080 -0.00149 -0.00021
O8 -0.00338 0.00173 -0.00812
O9 0.00108 -0.00214 0.00397
O10 -0.00008 0.00617 0.00029
O11 0.00006 -0.00103 0.00186
O12 0.00658 0.01114 -0.00813
O13 0.00139 0.00290 0.00212
O14 0.00058 0.00253 0.00212
O15 0.00014 0.00156 -0.00063
O16 0.00423 0.00242 0.00647
O17 0.00238 -0.00333 0.00540
O18 -0.00043 -0.01343 0.00008
O19 0.00082 0.00128 -0.00172
O20 -0.00757 0.01111 -0.00844
O21 0.00044 -0.00157 -0.00184
O22 -0.00002 -0.00195 -0.00152
O23 0.00039 0.00078 -0.00060
O24 -0.00053 0.00498 0.00986
O25 -0.00035 0.00092 -0.00337
O26 0.00229 -0.18823 -0.01533
O27 0.00027 0.00059 -0.00102
O28 0.00955 0.01191 0.01098
O29 0.00042 -0.00096 -0.00137
O30 0.00076 -0.00203 0.00007
O31 0.00074 -0.00176 -0.00036
O32 0.00607 0.00033 -0.00789
Mg1 -0.00026 -0.01095 -0.00145
Mg2 -0.00019 -0.00420 -0.00096
Mg3 0.00004 -0.00990 -0.00114
Mg4 -0.00063 0.08172 0.01430

O26 moved by 0.00001 -0.01500 0.00000; energy -32249.289805
Li1 0.00070 -0.00036 0.00209
Li2 0.00016 0.00287 -0.00051
Li3 0.00034 0.00184 0.00008
Li4 0.00049 -0.00072 -0.00117
Li5 0.00027 0.00289 -0.00039
Li6 -0.00024 0.00146 -0.00015
Li7 0.00045 -0.00023 -0.00102
Li8 0.00010 0.00184 -0.00447
Li9 0.00142 -0.01412 -0.00120
Li10 -0.00041 -0.01565 -0.00033
Li11 0.00012 -0.00184 0.00057
Li12 -0.00013 0.00142 0.00464
Li13 -0.00169 -0.01476 -0.00192
Li14 -0.00029 -0.01539 -0.00048
Li15 0.00062 -0.00196 0.00044
Li16 -0.00053 -0.01117 0.00259
N1 0.00433 -0.00278 -0.01387
N2 0.00056 0.00257 0.00020
N3 -0.00033 0.00368 0.00276
N4 0.00058 0.00376 0.00109
N5 0.00637 0.00448 0.00825
N6 -0.00059 -0.00311 0.00226
N7 0.00421 -0.00690 -0.01010
N8 -0.00012 -0.00359 0.00258
O1 -0.00176 -0.00228 0.00443
O2 0.00007 -0.01311 -0.00024
O3 -0.00041 -0.00160 -0.00005
O4 0.00954 -0.01116 -0.00996
O5 0.00022 -0.00082 -0.00028
O6 -0.00276 -0.00503 -0.00126
O7 -0.00079 0.00116 -0.00029
O8 0.00189 -0.00072 0.01123
O9 0.00024 -0.00014 -0.00098
O10 -0.00005 -0.00664 0.00023
O11 0.00018 -0.00166 0.00092
O12 -0.00809 -0.00915 0.00840
O13 0.00086 0.00042 0.00033
O14 -0.00074 -0.00375 -0.00186
O15 -0.00184 -0.00257 -0.00118
O16 -0.00273 -0.00063 -0.00435
O17 -0.00049 0.00159 -0.00230
O18 -0.00045 0.01242 -0.00006
O19 0.00086 0.00246 -0.00162
O20 0.00758 -0.00915 0.00805
O21 -0.00023 0.00070 -0.00027
O22 0.00058 0.00308 0.00376
O23 -0.00132 -0.00312 -0.00100
O24 0.00081 -0.00427 -0.00937
O25 -0.00067 -0.00078 0.00427
O26 -0.00122 0.19456 0.01920
O27 0.00045 0.00186 -0.00108
O28 -0.00925 -0.01239 -0.01141
O29 -0.00014 0.00121 -0.00004
O30 -0.00092 0.00395 0.00238
O31 -0.00092 0.00113 -0.00023
O32 -0.00624 -0.00050 0.00843
Mg1 0.00058 0.00899 -0.00071
Mg2 -0.00003 0.00106 0.00154
Mg3 -0.00081 0.00951 -0.00018
Mg4 0.00164 -0.08876 -0.01639

O26 moved by -0.00212 -0.00145 0.01478; energy -32249.290372
Li1 0.00087 0.00073 -0.00210
Li2 -0.00022 0.00063 0.00309
Li3 0.00045 0.00131 -0.00410
Li4 0.00075 -0.00027 -0.00051
Li5 0.00057 0.00006 0.00348
Li6 -0.00041 0.00144 -0.00368
Li7 0.00103 0.00116 0.00514
Li8 -0.00027 0.00439 -0.00414
Li9 -0.01258 -0.00100 0.01944
Li10 -0.00206 -0.00071 0.01417
Li11 0.00042 0.00009 -0.00348
Li12 -0.00040 -0.00238 -0.00342
Li13 0.00814 -0.00172 0.02028
Li14 -0.00117 -0.00085 0.01488
Li15 0.00023 -0.00028 -0.00419
Li16 -0.00210 -0.00094 0.01507
N1 -0.00044 0.01305 -0.00953
N2 -0.00161 0.00127 -0.00701
N3 -0.00213 0.00159 -0.00772
N4 -0.00214 0.00229 -0.00655
N5 -0.00504 -0.00272 -0.01024
N6 0.00067 -0.00072 -0.00383
N7 0.00314 0.00016 -0.01121
N8 0.00396 -0.00336 -0.00678
O1 -0.00150 -0.00666 0.00649
O2 0.00017 -0.00136 -0.00743
O3 0.00011 -0.00348 0.00464
O4 -0.00641 0.01132 0.00116
O5 0.00129 0.00102 0.00436
O6 0.00219 0.00197 0.00141
O7 -0.00031 0.00021 0.00168
O8 0.00259 -0.00392 0.00433
O9 0.00053 -0.00115 0.00328
O10 -0.00042 -0.00081 -0.00660
O11 0.00037 -0.00320 0.00521
O12 -0.00731 -0.00939 0.00188
O13 0.00214 0.00204 0.00431
O14 0.00033 0.00020 0.00150
O15 -0.00051 0.00015 0.00086
O16 0.00340 0.00242 0.00349
O17 0.00105 -0.00167 0.00456
O18 -0.00708 0.00127 -0.01334
O19 -0.00069 -0.00089 0.00462
O20 0.00594 -0.00746 0.00025
O21 -0.00271 0.00206 0.00666
O22 0.00657 -0.00693 0.00843
O23 -0.00026 -0.00102 0.00083
O24 -0.00145 0.00541 0.00638
O25 0.00015 -0.00206 0.00598
O26 0.01789 0.00056 -0.11725
O27 -0.00003 -0.00061 0.00294
O28 0.00602 0.00941 -0.00112
O29 -0.00138 0.00076 0.00302
O30 -0.00116 -0.00034 0.00351
O31 -0.00130 0.00146 0.00249
O32 -0.00642 -0.00371 0.00622
Mg1 0.00124 -0.00050 0.00171
Mg2 0.00120 -0.00269 0.00846
Mg3 -0.00138 0.00023 0.00234
Mg4 -0.00253 0.00419 0.02565

O26 moved by 0.00212 0.00145 -0.01478; energy -32249.290359
Li1 0.00011 0.00017 0.00140
Li2 0.00083 -0.00149 -0.00312
Li3 0.00000 -0.00093 0.00379
Li4 -0.00005 0.00049 0.00314
Li5 -0.00021 -0.00114 -0.00284
Li6 -0.00002 -0.00145 0.00330
Li7 -0.00070 -0.00061 -0.00523
Li8 0.00043 -0.00281 0.00511
Li9 0.01123 0.00116 -0.02102
Li10 0.00316 0.00093 -0.01507
Li11 0.00025 -0.00061 0.00404
Li12 0.00027 0.00428 0.00423
Li13 -0.00796 0.00170 -0.02322
Li14 -0.00046 0.00131 -0.01541
Li15 0.00041 -0.00027 0.00448
Li16 0.00154 0.00065 -0.01548
N1 0.00225 -0.01388 0.00377
N2 0.00079 -0.00027 0.00466
N3 -0.00151 0.00233 0.00066
N4 0.00141 0.00134 0.00639
N5 0.00371 0.00387 0.00573
N6 -0.00351 -0.00191 0.00987
N7 -0.00069 -0.00269 0.00886
N8 -0.00621 -0.00029 0.01373
O1 0.00160 0.00558 -0.00460
O2 -0.00021 0.00136 0.00638
O3 -0.00087 0.00091 -0.00394
O4 0.00700 -0.01207 -0.00074
O5 -0.00030 0.00028 -0.00321
O6 -0.00236 -0.00271 -0.00103
O7 0.00032 -0.00055 -0.00219
O8 -0.00409 0.00487 -0.00139
O9 0.00078 -0.00111 -0.00032
O10 0.00029 0.00034 0.00712
O11 -0.00012 0.00050 -0.00241
O12 0.00579 0.01148 -0.00149
O13 0.00012 0.00128 -0.00185
O14 -0.00049 -0.00144 -0.00125
O15 -0.00120 -0.00114 -0.00266
O16 -0.00192 -0.00063 -0.00142
O17 0.00082 -0.00001 -0.00151
O18 0.00620 -0.00223 0.01337
O19 0.00239 0.00465 -0.00801
O20 -0.00589 0.00947 -0.00049
O21 0.00295 -0.00298 -0.00889
O22 -0.00584 0.00787 -0.00603
O23 -0.00068 -0.00129 -0.00243
O24 0.00172 -0.00467 -0.00596
O25 -0.00116 0.00217 -0.00507
O26 -0.01660 -0.00197 0.11798
O27 0.00074 0.00306 -0.00504
O28 -0.00566 -0.00990 0.00092
O29 0.00166 -0.00051 -0.00444
O30 0.00100 0.00220 -0.00105
O31 0.00114 -0.00213 -0.00310
O32 0.00625 0.00347 -0.00572
Mg1 -0.00096 -0.00147 -0.00390
Mg2 -0.00143 -0.00047 -0.00792
Mg3 0.00065 -0.00063 -0.00370
Mg4 0.00332 -0.00137 -0.02580

O27 moved by 0.01500 0.00000 -0.00001; energy -32249.290294
Li1 -0.00040 -0.00203 -0.00214
Li2 0.00038 -0.00067 0.00019
Li3 -0.00070 0.00022 0.00005
Li4 0.00092 0.00243 0.00156
Li5 0.00010 -0.00035 0.00080
Li6 0.00093 0.00040 0.00051
Li7 0.00001 0.00009 0.00045
Li8 -0.00027 0.00080 -0.00077
Li9 0.00007 -0.00019 -0.00059
Li10 -0.00100 0.00008 0.00055
Li11 0.00872 0.00261 -0.00010
Li12 0.00065 0.00060 -0.00013
Li13 -0.00025 0.00018 -0.00154
Li14 0.00100 0.00046 0.00191
Li15 0.01074 -0.00366 0.00191
Li16 -0.00018 -0.00032 0.00004
N1 0.00220 -0.00127 -0.00546
N2 -0.00084 -0.00328 -0.00165
N3 -0.00162 0.00158 -0.00248
N4 0.00234 0.00567 -0.00123
N5 -0.00010 0.00046 -0.00151
N6 0.15056 0.01141 -0.04791
N7 -0.00035 -0.00039 0.00318
N8 -0.00455 -0.00063 0.00204
O1 0.00151 0.00190 0.00365
O2 -0.00026 0.00019 -0.00103
O3 -0.00118 -0.00362 0.00161
O4 0.00063 0.00007 0.00052
O5 -0.00080 -0.00124 0.00001
O6 -0.00010 -0.00043 -0.00002
O7 -0.04207 -0.02666 0.02003
O8 -0.00196 0.00088 0.00263
O9 0.00009 -0.00008 0.00031
O10 0.00008 -0.00015 -0.00027
O11 0.00032 -0.00011 0.00110
O12 -0.00023 0.00050 0.00008
O13 0.00177 0.00364 0.00353
O14 -0.00020 -0.00036 -0.00019
O15 0.00029 -0.00744 -0.00201
O16 0.00051 0.00083 0.00014
O17 0.00168 -0.00063 0.00096
O18 -0.00036 -0.00065 -0.00156
O19 0.01410 0.00176 0.00010
O20 -0.00069 -0.00027 -0.00016
O21 0.00153 -0.00116 -0.00088
O22 0.00131 0.00106 0.00313
O23 0.00232 0.00514 -0.00018
O24 -0.00003 0.00036 -0.00017
O25 0.00114 -0.00118 -0.00254
O26 0.00059 -0.00032 0.00010
O27 -0.12854 -0.00688 0.09161
O28 -0.00069 0.00164 -0.00131
O29 -0.02044 0.02162 -0.06142
O30 0.00115 0.00059 -0.00201
O31 -0.00073 -0.00095 -0.00025
O32 0.00086 -0.00084 -0.00204
Mg1 0.00029 -0.00128 -0.00154
Mg2 -0.00034 -0.00123 0.00102
Mg3 -0.00054 -0.00013 -0.00102
Mg4 0.00068 0.00130 0.00040

O27 moved by -0.01500 0.00000 0.00001; energy -32249.290292
Li1 0.00133 0.00284 0.00155
Li2 0.00024 -0.00019 -0.00022
Li3 0.00115 0.00017 -0.00036
Li4 -0.00021 -0.00215 0.00109
Li5 0.00026 -0.00073 -0.00016
Li6 -0.00135 -0.00047 -0.00098
Li7 0.00031 0.00049 -0.00051
Li8 0.00043 0.00083 0.00167
Li9 0.00021 0.00021 -0.00194
Li10 0.00077 0.00013 -0.00042
Li11 -0.00757 -0.00257 0.00030
Li12 -0.00075 0.00125 0.00092
Li13 -0.00041 -0.00029 -0.00180
Li14 -0.00193 0.00000 -0.00192
Li15 -0.01064 0.00358 -0.00205
Li16 -0.00037 -0.00027 -0.00038
N1 -0.00042 0.00033 -0.00027
N2 0.00001 0.00418 -0.00068
N3 -0.00203 0.00231 -0.00457
N4 -0.00309 -0.00209 0.00107
N5 -0.00122 0.00069 -0.00298
N6 -0.15232 -0.01069 0.05039
N7 0.00278 -0.00215 -0.00543
N8 0.00239 -0.00269 0.00460
O1 -0.00139 -0.00297 -0.00187
O2 0.00020 -0.00020 -0.00005
O3 0.00045 0.00109 -0.00090
O4 -0.00005 -0.00073 -0.00020
O5 0.00182 0.00258 0.00115
O6 -0.00009 -0.00032 0.00040
O7 0.04163 0.02684 -0.02117
O8 0.00045 0.00009 0.00033
O9 0.00121 -0.00213 0.00261
O10 -0.00020 -0.00031 0.00076
O11 -0.00009 -0.00254 0.00168
O12 -0.00134 0.00149 0.00027
O13 0.00049 -0.00027 -0.00104
O14 0.00005 -0.00082 0.00042
O15 -0.00198 0.00655 0.00023
O16 0.00096 0.00098 0.00194
O17 0.00019 -0.00103 0.00207
O18 -0.00051 -0.00029 0.00155
O19 -0.01245 0.00185 -0.00327
O20 0.00076 0.00222 -0.00015
O21 -0.00128 0.00023 -0.00116
O22 -0.00074 -0.00006 -0.00091
O23 -0.00318 -0.00730 -0.00139
O24 0.00034 0.00035 0.00059
O25 -0.00215 0.00126 0.00337
O26 0.00062 -0.00013 0.00091
O27 0.12758 0.00399 -0.08903
O28 0.00103 -0.00211 0.00091
O29 0.02171 -0.02119 0.06047
O30 -0.00130 0.00126 0.00444
O31 0.00058 0.00016 -0.00034
O32 -0.00096 0.00064 0.00249
Mg1 0.00000 -0.00069 -0.00064
Mg2 0.00010 -0.00200 -0.00041
Mg3 -0.00020 -0.00026 -0.00033
Mg4 0.00015 0.00113 -0.00065

O27 moved by -0.00001 0.01500 0.00000; energy -32249.288015
Li1 -0.00437 -0.00335 0.00638
Li2 0.00040 -0.00064 0.00119
Li3 0.00031 -0.00017 -0.00127
Li4 0.00077 0.00327 -0.00134
Li5 0.00008 -0.00072 0.00148
Li6 -0.00005 -0.00474 -0.00790
Li7 -0.00046 0.00037 0.00151
Li8 -0.00014 0.00100 -0.00117
Li9 0.00021 0.00015 0.00000
Li10 -0.00108 0.00040 0.00153
Li11 0.00088 -0.00167 0.00093
Li12 0.00374 -0.00003 0.00210
Li13 -0.00035 0.00016 -0.00029
Li14 0.00089 0.00098 0.00292
Li15 -0.00121 0.00005 -0.00011
Li16 0.00000 -0.00050 0.00068
N1 -0.00043 0.00733 -0.00195
N2 -0.00107 -0.01133 -0.00086
N3 -0.00059 -0.00183 0.00216
N4 -0.00748 -0.01458 -0.00162
N5 -0.00014 -0.00144 0.00072
N6 0.00507 0.31631 -0.17128
N7 -0.00085 0.00664 -0.00151
N8 -0.00032 0.01146 -0.00788
O1 0.00231 -0.00053 0.00417
O2 -0.00078 0.00074 -0.00262
O3 0.00224 0.00489 -0.00162
O4 0.00112 0.00079 -0.00128
O5 0.00487 0.00668 0.00481
O6 -0.00010 0.00047 -0.00021
O7 -0.01438 0.12920 -0.08991
O8 -0.00015 -0.00085 0.00017
O9 -0.00034 0.00626 -0.00640
O10 0.00048 0.00034 -0.00165
O11 -0.00123 0.00322 -0.00003
O12 -0.00024 0.00013 -0.00020
O13 0.00156 0.00601 0.00491
O14 0.00028 0.00213 -0.00087
O15 -0.00492 0.01665 0.00317
O16 -0.00004 0.00129 -0.00188
O17 0.00073 0.00129 -0.00088
O18 0.00000 -0.00111 -0.00279
O19 0.00063 -0.00461 0.00538
O20 -0.00085 -0.00113 -0.00089
O21 -0.00030 -0.00223 0.00324
O22 -0.00034 -0.00388 -0.00165
O23 0.00532 0.01065 0.00033
O24 -0.00014 0.00040 -0.00126
O25 -0.00178 -0.00166 0.00324
O26 0.00020 -0.00086 -0.00145
O27 -0.00420 -0.42954 0.29863
O28 -0.00136 0.00235 -0.00606
O29 0.01371 -0.03980 -0.03248
O30 0.00256 -0.00322 -0.00156
O31 0.00006 -0.00606 0.00105
O32 0.00058 -0.00209 -0.00076
Mg1 0.00013 -0.00239 -0.00109
Mg2 -0.00072 -0.00144 0.00240
Mg3 -0.00032 -0.00084 -0.00090
Mg4 0.00164 0.00171 0.00247

O27 moved by 0.00001 -0.01500 0.00000; energy -32249.287872
Li1 0.00543 0.00416 -0.00715
Li2 0.00021 -0.00024 -0.00124
Li3 0.00014 0.00049 0.00099
Li4 -0.00004 -0.00298 0.00395
Li5 0.00028 -0.00037 -0.00085
Li6 -0.00039 0.00465 0.00764
Li7 0.00079 0.00021 -0.00161
Li8 0.00030 0.00067 0.00209
Li9 0.00008 -0.00011 -0.00256
Li10 0.00086 -0.00021 -0.00140
Li11 0.00017 0.00137 -0.00064
Li12 -0.00396 0.00186 -0.00136
Li13 -0.00031 -0.00025 -0.00308
Li14 -0.00181 -0.00053 -0.00294
Li15 0.00145 -0.00048 0.00012
Li16 -0.00055 -0.00009 -0.00103
N1 0.00225 -0.00825 -0.00400
N2 0.00030 0.01240 -0.00146
N3 -0.00307 0.00576 -0.00924
N4 0.00666 0.01818 0.00152
N5 -0.00117 0.00259 -0.00521
N6 -0.01048 -0.33641 0.20099
N7 0.00334 -0.00921 -0.00091
N8 -0.00191 -0.01528 0.01489
O1 -0.00220 -0.00052 -0.00227
O2 0.00073 -0.00076 0.00158
O3 -0.00300 -0.00744 0.00224
O4 -0.00056 -0.00144 0.00164
O5 -0.00386 -0.00539 -0.00361
O6 -0.00009 -0.00121 0.00060
O7 0.01530 -0.13521 0.09418
O8 -0.00139 0.00183 0.00286
O9 0.00166 -0.00839 0.00923
O10 -0.00060 -0.00081 0.00218
O11 0.00149 -0.00593 0.00281
O12 -0.00134 0.00185 0.00057
O13 0.00068 -0.00268 -0.00244
O14 -0.00043 -0.00333 0.00110
O15 0.00302 -0.01742 -0.00491
O16 0.00150 0.00050 0.00397
O17 0.00115 -0.00296 0.00390
O18 -0.00088 0.00017 0.00280
O19 0.00102 0.00839 -0.00882
O20 0.00093 0.00307 0.00060
O21 0.00055 0.00137 -0.00541
O22 0.00093 0.00488 0.00393
O23 -0.00612 -0.01284 -0.00190
O24 0.00045 0.00030 0.00168
O25 0.00073 0.00181 -0.00232
O26 0.00101 0.00041 0.00250
O27 0.00640 0.45309 -0.32751
O28 0.00172 -0.00282 0.00582
O29 -0.01311 0.04132 0.03001
O30 -0.00275 0.00506 0.00408
O31 -0.00021 0.00549 -0.00165
O32 -0.00069 0.00191 0.00127
Mg1 0.00015 0.00046 -0.00115
Mg2 0.00049 -0.00179 -0.00182
Mg3 -0.00041 0.00047 -0.00050
Mg4 -0.00083 0.00071 -0.00279

O27 moved by -0.00212 -0.00145 0.01478; energy -32249.286608
Li1 0.00226 0.00982 -0.00546
Li2 0.00024 -0.00092 -0.00240
Li3 0.00026 -0.00120 0.00260
Li4 0.00110 -0.00825 0.00042
Li5 0.00036 -0.00104 -0.00185
Li6 -0.00058 -0.00034 0.00739
Li7 0.00048 0.00066 -0.00343
Li8 -0.00004 0.00040 0.00192
Li9 -0.00008 0.00052 -0.00397
Li10 0.00307 -0.00043 -0.00461
Li11 0.00074 0.00112 -0.00013
Li12 -0.00221 0.00194 -0.00013
Li13 -0.00012 0.00033 -0.00461
Li14 -0.00393 -0.00030 -0.00594
Li15 -0.00449 0.00395 0.00046
Li16 -0.00056 0.00004 -0.00203
N1 0.00482 -0.00615 -0.01336
N2 0.00155 0.00826 0.00122
N3 -0.00402 0.00546 -0.01039
N4 0.00190 0.00937 0.00320
N5 -0.00151 0.00228 -0.00582
N6 -0.07484 -0.23987 0.43103
N7 0.00529 -0.00892 -0.00743
N8 -0.00101 -0.01621 0.02265
O1 0.00271 0.00278 0.00653
O2 0.00057 -0.00028 0.00382
O3 -0.00184 -0.00361 -0.00149
O4 -0.00213 -0.00363 0.00408
O5 -0.00187 -0.00278 -0.00247
O6 -0.00006 -0.00061 0.00068
O7 0.02013 -0.07662 -0.00682
O8 -0.00364 0.00240 0.00661
O9 0.00192 -0.00953 0.01039
O10 -0.00047 -0.00021 0.00415
O11 0.00065 -0.00341 0.00058
O12 -0.00227 0.00322 0.00263
O13 0.00013 -0.00136 -0.00263
O14 -0.00028 -0.00325 0.00153
O15 -0.00162 -0.00317 -0.00280
O16 0.00180 0.00061 0.00528
O17 0.00139 -0.00337 0.00393
O18 -0.00089 -0.00020 0.00667
O19 0.00079 0.00950 -0.01258
O20 0.00191 0.00461 0.00287
O21 0.00094 -0.00003 -0.00822
O22 0.00203 0.00534 0.00673
O23 -0.00266 -0.00654 -0.00218
O24 0.00062 0.00042 0.00234
O25 -0.00337 0.00309 0.00199
O26 0.00092 -0.00012 0.00482
O27 0.11166 0.37243 -0.58329
O28 0.00276 -0.00411 0.00562
O29 -0.05098 -0.05309 0.14745
O30 -0.00526 0.00463 0.00747
O31 -0.00121 0.00528 -0.00350
O32 -0.00100 0.00267 0.00441
Mg1 0.00003 -0.00024 -0.00224
Mg2 0.00057 -0.00237 -0.00429
Mg3 -0.00030 0.00046 -0.00177
Mg4 -0.00034 0.00061 -0.00560

O27 moved by 0.00212 0.00145 -0.01478; energy -32249.286883
Li1 -0.00131 -0.00874 0.00478
Li2 0.00038 0.00005 0.00234
Li3 0.00018 0.00157 -0.00292
Li4 -0.00041 0.00831 0.00230
Li5 0.00000 -0.00005 0.00247
Li6 0.00016 0.00033 -0.00775
Li7 -0.00015 -0.00006 0.00331
Li8 0.00021 0.00124 -0.00093
Li9 0.00036 -0.00050 0.00140
Li10 -0.00320 0.00061 0.00462
Li11 0.00049 -0.00116 0.00054
Li12 0.00207 -0.00008 0.00094
Li13 -0.00053 -0.00043 0.00123
Li14 0.00289 0.00075 0.00580
Li15 0.00486 -0.00424 -0.00041
Li16 0.00001 -0.00063 0.00167
N1 -0.00305 0.00510 0.00747
N2 -0.00236 -0.00713 -0.00352
N3 0.00033 -0.00147 0.00314
N4 -0.00251 -0.00551 -0.00333
N5 0.00018 -0.00111 0.00126
N6 0.06651 0.20240 -0.38629
N7 -0.00283 0.00634 0.00511
N8 -0.00114 0.01228 -0.01548
O1 -0.00263 -0.00379 -0.00467
O2 -0.00061 0.00026 -0.00484
O3 0.00104 0.00096 0.00222
O4 0.00263 0.00286 -0.00369
O5 0.00280 0.00401 0.00352
O6 -0.00012 -0.00014 -0.00027
O7 -0.01992 0.07564 0.00512
O8 0.00212 -0.00140 -0.00359
O9 -0.00058 0.00735 -0.00742
O10 0.00034 -0.00026 -0.00361
O11 -0.00040 0.00067 0.00223
O12 0.00066 -0.00116 -0.00226
O13 0.00211 0.00464 0.00502
O14 0.00014 0.00203 -0.00127
O15 -0.00004 0.00193 0.00093
O16 -0.00032 0.00119 -0.00316
O17 0.00049 0.00167 -0.00085
O18 0.00001 -0.00072 -0.00656
O19 0.00099 -0.00565 0.00912
O20 -0.00178 -0.00257 -0.00317
O21 -0.00077 -0.00084 0.00595
O22 -0.00148 -0.00430 -0.00451
O23 0.00167 0.00408 0.00057
O24 -0.00030 0.00029 -0.00189
O25 0.00238 -0.00299 -0.00111
O26 0.00029 -0.00032 -0.00375
O27 -0.10338 -0.33200 0.53746
O28 -0.00235 0.00354 -0.00593
O29 0.04868 0.05029 -0.14181
O30 0.00517 -0.00274 -0.00510
O31 0.00098 -0.00583 0.00288
O32 0.00088 -0.00286 -0.00393
Mg1 0.00026 -0.00170 0.00008
Mg2 -0.00080 -0.00090 0.00482
Mg3 -0.00044 -0.00083 0.00044
Mg4 0.00116 0.00180 0.00528

O28 moved by 0.01500 0.00000 -0.00001; energy -32249.289878
Li1 0.02303 -0.00049 0.00799
Li2 -0.00268 -0.00019 -0.00019
Li3 -0.00034 0.00028 -0.00005
Li4 0.00034 0.00013 0.00150
Li5 0.00335 -0.00071 0.00042
Li6 0.00038 -0.00024 -0.00049
Li7 0.01048 -0.00008 0.00095
Li8 0.00006 0.00086 0.00025
Li9 0.00269 0.00029 -0.00109
Li10 -0.00451 -0.00009 0.00017
Li11 0.00098 0.00009 0.00057
Li12 0.01371 0.00068 0.00094
Li13 -0.00269 -0.00020 -0.00172
Li14 0.01152 0.00141 0.00024
Li15 -0.00033 -0.00047 -0.00033
Li16 -0.00011 -0.00016 0.00064
N1 0.00162 -0.00012 -0.00378
N2 0.00395 0.00210 0.00438
N3 -0.00114 0.00164 -0.00335
N4 -0.00103 0.00079 -0.00509
N5 -0.00105 0.00128 -0.00239
N6 0.00063 -0.00048 -0.00178
N7 0.00057 -0.00154 -0.00077
N8 -0.00259 -0.00161 0.00701
O1 -0.00010 -0.00108 0.00151
O2 0.00700 -0.01320 0.01072
O3 0.00000 -0.00196 0.00272
O4 0.04758 -0.00070 -0.00008
O5 0.00329 0.00303 0.00623
O6 -0.00016 -0.00054 0.00039
O7 -0.00097 -0.00032 0.00176
O8 -0.00007 0.00059 0.00213
O9 0.00013 -0.00062 0.00132
O10 0.00452 0.01003 -0.00675
O11 -0.00082 -0.00005 -0.00122
O12 0.00181 0.00095 0.00015
O13 0.00183 -0.00219 -0.00553
O14 -0.00018 -0.00078 0.00004
O15 -0.00005 0.00191 0.00086
O16 0.00184 0.00083 0.00070
O17 0.00137 -0.00137 0.00168
O18 0.00289 -0.00817 -0.00545
O19 0.00125 0.00275 -0.00366
O20 -0.00259 0.00117 -0.00007
O21 0.00191 0.00044 -0.00378
O22 0.00042 0.00053 0.00135
O23 -0.00238 -0.00393 -0.00196
O24 -0.00079 0.00036 0.00020
O25 -0.00035 0.00042 0.00022
O26 0.00408 0.00919 0.00790
O27 -0.00050 -0.00032 0.00126
O28 -0.18392 0.00100 -0.04288
O29 0.00052 -0.00148 0.00325
O30 -0.00022 0.00104 0.00118
O31 0.00117 -0.00033 -0.00162
O32 -0.00083 -0.00019 -0.00020
Mg1 0.02092 -0.00147 -0.00039
Mg2 -0.00016 -0.00212 -0.00058
Mg3 -0.01136 -0.00008 -0.00004
Mg4 0.04613 0.00352 0.02459

O28 moved by -0.01500 0.00000 0.00001; energy -32249.289878
Li1 -0.02404 0.00162 -0.01034
Li2 0.00330 -0.00067 0.00015
Li3 0.00079 0.00009 -0.00025
Li4 0.00037 0.00010 0.00113
Li5 -0.00299 -0.00040 0.00023
Li6 -0.00081 0.00021 0.00012
Li7 -0.01154 0.00093 -0.00001
Li8 0.00011 0.00078 0.00069
Li9 -0.00241 -0.00024 -0.00145
Li10 0.00431 0.00021 -0.00010
Li11 -0.00032 -0.00060 0.00000
Li12 -0.01252 0.00128 -0.00116
Li13 0.00205 0.00009 -0.00164
Li14 -0.01248 -0.00084 -0.00028
Li15 0.00097 -0.00007 0.00063
Li16 -0.00045 -0.00043 -0.00099
N1 0.00021 -0.00089 -0.00205
N2 -0.00478 -0.00111 -0.00674
N3 -0.00252 0.00227 -0.00375
N4 0.00032 0.00282 0.00495
N5 -0.00028 -0.00011 -0.00213
N6 -0.00351 -0.00210 0.00786
N7 0.00186 -0.00099 -0.00151
N8 0.00038 -0.00211 -0.00008
O1 0.00022 0.00007 0.00036
O2 -0.00715 0.01309 -0.01163
O3 -0.00077 -0.00059 -0.00204
O4 -0.04694 0.00001 0.00045
O5 -0.00231 -0.00175 -0.00513
O6 -0.00003 -0.00021 0.00001
O7 0.00102 -0.00005 -0.00225
O8 -0.00147 0.00040 0.00089
O9 0.00119 -0.00165 0.00166
O10 -0.00457 -0.01056 0.00735
O11 0.00106 -0.00264 0.00400
O12 -0.00340 0.00104 0.00022
O13 0.00040 0.00552 0.00797
O14 0.00003 -0.00044 0.00021
O15 -0.00166 -0.00292 -0.00268
O16 -0.00037 0.00096 0.00141
O17 0.00051 -0.00032 0.00138
O18 -0.00371 0.00726 0.00552
O19 0.00044 0.00101 0.00029
O20 0.00268 0.00083 -0.00023
O21 -0.00170 -0.00131 0.00161
O22 0.00017 0.00051 0.00093
O23 0.00144 0.00159 0.00035
O24 0.00111 0.00034 0.00023
O25 -0.00067 -0.00028 0.00064
O26 -0.00297 -0.00961 -0.00681
O27 0.00122 0.00276 -0.00338
O28 0.18307 -0.00292 0.04105
O29 -0.00022 0.00172 -0.00470
O30 0.00007 0.00081 0.00127
O31 -0.00135 -0.00029 0.00100
O32 0.00074 -0.00002 0.00065
Mg1 -0.02064 -0.00015 -0.00189
Mg2 -0.00007 -0.00112 0.00115
Mg3 0.01064 -0.00013 -0.00137
Mg4 -0.04204 -0.00074 -0.02175

O28 moved by -0.00001 0.01500 0.00000; energy -32249.290143
Li1 -0.00048 0.01427 -0.00100
Li2 0.00059 0.00033 0.00308
Li3 0.00035 0.00182 -0.00035
Li4 0.00028 -0.00300 0.00124
Li5 -0.00023 -0.00087 0.00471
Li6 -0.00041 0.00179 -0.00030
Li7 0.00122 0.01510 -0.00091
Li8 0.00024 -0.00252 0.00072
Li9 0.00052 -0.00150 -0.00541
Li10 -0.00057 -0.00100 0.00124
Li11 0.00016 -0.00194 0.00011
Li12 -0.00043 0.01446 0.00087
Li13 -0.00088 -0.00003 -0.00400
Li14 0.00060 -0.01035 -0.00075
Li15 0.00042 -0.00181 0.00014
Li16 -0.00010 -0.00602 0.00023
N1 0.00002 0.00159 -0.00192
N2 -0.00667 -0.00328 -0.01161
N3 -0.00282 0.00027 -0.00404
N4 -0.00051 -0.00024 -0.00677
N5 -0.00164 -0.00136 -0.00297
N6 -0.00465 -0.00172 0.01253
N7 0.00072 0.00014 -0.00075
N8 -0.00364 0.00140 0.01033
O1 -0.00012 -0.00119 0.00096
O2 -0.01473 0.01040 -0.01509
O3 -0.00026 -0.00226 0.00305
O4 0.00064 -0.01311 0.00058
O5 0.00458 0.00313 0.00795
O6 0.00093 0.00130 0.00004
O7 -0.00071 -0.00140 -0.00329
O8 -0.00052 -0.00079 0.00063
O9 0.00060 -0.00075 0.00167
O10 0.00811 0.01009 -0.00854
O11 0.00151 -0.00358 0.00536
O12 -0.00077 0.00743 0.00040
O13 -0.00132 0.00710 0.01278
O14 0.00104 0.00125 0.00006
O15 -0.00067 0.00232 0.00107
O16 0.00100 0.00210 0.00124
O17 0.00081 -0.00026 0.00159
O18 -0.00797 0.01032 0.00823
O19 0.00121 0.00305 -0.00491
O20 0.00017 0.01426 -0.00024
O21 0.00466 -0.00035 -0.00655
O22 0.00128 -0.00107 0.00107
O23 0.00154 0.00276 0.00088
O24 0.00037 0.00144 0.00074
O25 -0.00058 -0.00062 0.00071
O26 0.01185 0.01194 0.01319
O27 0.00225 0.00381 -0.00442
O28 0.00237 -0.14686 0.00923
O29 -0.00131 0.00131 -0.00841
O30 0.00055 -0.00033 0.00116
O31 0.00052 -0.00235 -0.00158
O32 0.00012 -0.00117 -0.00008
Mg1 -0.00074 0.05082 -0.01197
Mg2 -0.00045 -0.01141 0.00067
Mg3 -0.00009 -0.00085 -0.00381
Mg4 0.00207 0.02805 0.00120

O28 moved by 0.00001 -0.01500 0.00000; energy -32249.290120
Li1 0.00159 -0.01342 0.00034
Li2 0.00003 -0.00121 -0.00311
Li3 0.00010 -0.00146 0.00005
Li4 0.00045 0.00323 0.00141
Li5 0.00059 -0.00024 -0.00409
Li6 -0.00001 -0.00184 -0.00008
Li7 -0.00092 -0.01450 0.00088
Li8 -0.00010 0.00417 0.00023
Li9 -0.00024 0.00154 0.00285
Li10 0.00036 0.00124 -0.00114
Li11 0.00050 0.00144 0.00047
Li12 0.00026 -0.01262 -0.00014
Li13 0.00023 -0.00007 0.00065
Li14 -0.00156 0.01206 0.00094
Li15 0.00023 0.00127 0.00016
Li16 -0.00047 0.00543 -0.00060
N1 0.00181 -0.00258 -0.00387
N2 0.00591 0.00429 0.00931
N3 -0.00085 0.00364 -0.00306
N4 -0.00026 0.00387 0.00661
N5 0.00031 0.00252 -0.00155
N6 0.00174 -0.00081 -0.00642
N7 0.00170 -0.00267 -0.00151
N8 0.00142 -0.00501 -0.00340
O1 0.00024 0.00018 0.00090
O2 0.01482 -0.01040 0.01421
O3 -0.00050 -0.00029 -0.00238
O4 -0.00013 0.01244 -0.00022
O5 -0.00364 -0.00184 -0.00684
O6 -0.00112 -0.00204 0.00035
O7 0.00075 0.00099 0.00281
O8 -0.00101 0.00177 0.00236
O9 0.00072 -0.00154 0.00132
O10 -0.00832 -0.01056 0.00917
O11 -0.00129 0.00092 -0.00261
O12 -0.00081 -0.00542 -0.00003
O13 0.00363 -0.00380 -0.01042
O14 -0.00119 -0.00245 0.00019
O15 -0.00102 -0.00331 -0.00288
O16 0.00047 -0.00030 0.00086
O17 0.00106 -0.00143 0.00147
O18 0.00702 -0.01125 -0.00811
O19 0.00047 0.00068 0.00154
O20 -0.00009 -0.01233 -0.00004
O21 -0.00440 -0.00056 0.00435
O22 -0.00068 0.00210 0.00120
O23 -0.00249 -0.00511 -0.00247
O24 -0.00005 -0.00074 -0.00031
O25 -0.00044 0.00076 0.00015
O26 -0.01053 -0.01236 -0.01200
O27 -0.00151 -0.00136 0.00230
O28 -0.00185 0.15254 -0.01124
O29 0.00156 -0.00108 0.00691
O30 -0.00069 0.00218 0.00130
O31 -0.00069 0.00167 0.00099
O32 -0.00021 0.00096 0.00051
Mg1 0.00102 -0.06007 0.01108
Mg2 0.00026 0.00817 -0.00012
Mg3 -0.00064 0.00038 0.00244
Mg4 -0.00149 -0.02570 -0.00163

O28 moved by -0.00212 -0.00145 0.01478; energy -32249.290244
Li1 0.00727 -0.00161 0.01982
Li2 0.00037 -0.00072 -0.00261
Li3 0.00031 0.00102 -0.00393
Li4 -0.00022 0.00089 0.00433
Li5 0.00000 0.00235 -0.00390
Li6 -0.00030 0.00043 -0.00465
Li7 -0.00249 -0.00014 0.01442
Li8 0.00050 0.00110 0.00366
Li9 -0.00002 -0.00291 -0.00393
Li10 0.00023 0.00100 0.00456
Li11 0.00065 0.00039 -0.00367
Li12 -0.00305 0.00009 0.01344
Li13 -0.00028 -0.00001 -0.00313
Li14 -0.00194 -0.00220 0.01331
Li15 0.00001 0.00075 -0.00331
Li16 0.00038 0.00032 0.00168
N1 0.00280 -0.00026 -0.01012
N2 -0.00622 -0.00345 -0.01172
N3 -0.00404 0.00288 -0.00982
N4 0.00001 0.00082 -0.00608
N5 -0.00225 0.00181 -0.00792
N6 -0.00330 0.01174 -0.00233
N7 0.00590 -0.00393 -0.01218
N8 0.00042 -0.00005 -0.00370
O1 -0.00024 -0.00241 0.00508
O2 0.01346 -0.01368 0.00188
O3 -0.00054 -0.00152 0.00263
O4 -0.00632 0.00135 -0.01295
O5 0.00461 0.00317 0.00535
O6 0.00008 -0.00052 0.00196
O7 0.00547 -0.00756 0.00715
O8 -0.00191 0.00138 0.00549
O9 0.00129 -0.00332 0.00565
O10 -0.00726 -0.01305 0.00200
O11 0.00058 -0.00296 0.00549
O12 -0.00120 -0.00010 -0.00682
O13 -0.00234 0.00844 0.01035
O14 0.00030 -0.00032 0.00201
O15 -0.00062 0.00139 0.00109
O16 0.00181 0.00101 0.00477
O17 0.00133 -0.00274 0.00530
O18 -0.00481 0.00740 -0.00033
O19 0.00110 0.00018 0.00267
O20 0.00043 -0.00054 -0.00697
O21 -0.00432 -0.00262 0.00251
O22 -0.00005 0.00114 0.00305
O23 0.00251 0.00270 0.00097
O24 0.00140 0.00057 0.00317
O25 -0.00196 -0.00258 0.00713
O26 0.00710 0.00831 -0.00057
O27 -0.00079 -0.00462 0.00397
O28 -0.01602 0.02378 -0.13635
O29 0.00258 -0.00351 0.00119
O30 -0.00116 0.00294 0.00397
O31 -0.00070 -0.00164 0.00179
O32 -0.00257 0.00329 0.00901
Mg1 -0.00187 -0.01178 0.02530
Mg2 -0.00107 -0.00008 0.00350
Mg3 0.00048 -0.00180 0.00957
Mg4 0.01648 0.00011 0.03778

O28 moved by 0.00212 0.00145 -0.01478; energy -32249.290248
Li1 -0.00713 0.00259 -0.02094
Li2 0.00026 -0.00014 0.00258
Li3 0.00013 -0.00064 0.00363
Li4 0.00093 -0.00068 -0.00172
Li5 0.00035 -0.00338 0.00450
Li6 -0.00012 -0.00045 0.00429
Li7 0.00173 0.00097 -0.01370
Li8 -0.00034 0.00055 -0.00274
Li9 0.00029 0.00289 0.00138
Li10 -0.00043 -0.00077 -0.00446
Li11 0.00000 -0.00091 0.00424
Li12 0.00421 0.00187 -0.01361
Li13 -0.00036 -0.00010 -0.00022
Li14 0.00098 0.00279 -0.01331
Li15 0.00064 -0.00130 0.00362
Li16 -0.00093 -0.00090 -0.00203
N1 -0.00098 -0.00075 0.00432
N2 0.00544 0.00448 0.00941
N3 0.00039 0.00103 0.00275
N4 -0.00077 0.00279 0.00589
N5 0.00093 -0.00064 0.00342
N6 0.00049 -0.01453 0.00833
N7 -0.00340 0.00132 0.00983
N8 -0.00263 -0.00365 0.01064
O1 0.00036 0.00141 -0.00323
O2 -0.01338 0.01357 -0.00302
O3 -0.00021 -0.00105 -0.00191
O4 0.00684 -0.00204 0.01330
O5 -0.00366 -0.00187 -0.00418
O6 -0.00027 -0.00024 -0.00157
O7 -0.00557 0.00733 -0.00781
O8 0.00037 -0.00039 -0.00250
O9 0.00003 0.00105 -0.00267
O10 0.00705 0.01245 -0.00152
O11 -0.00034 0.00028 -0.00270
O12 -0.00038 0.00210 0.00718
O13 0.00467 -0.00517 -0.00792
O14 -0.00045 -0.00091 -0.00177
O15 -0.00106 -0.00238 -0.00289
O16 -0.00034 0.00079 -0.00268
O17 0.00054 0.00106 -0.00226
O18 0.00391 -0.00830 0.00029
O19 0.00058 0.00358 -0.00605
O20 -0.00034 0.00253 0.00669
O21 0.00458 0.00177 -0.00467
O22 0.00065 -0.00010 -0.00077
O23 -0.00347 -0.00506 -0.00256
O24 -0.00109 0.00013 -0.00275
O25 0.00091 0.00270 -0.00621
O26 -0.00587 -0.00876 0.00151
O27 0.00152 0.00715 -0.00611
O28 0.01534 -0.02463 0.13604
O29 -0.00234 0.00379 -0.00256
O30 0.00099 -0.00104 -0.00149
O31 0.00053 0.00100 -0.00238
O32 0.00246 -0.00343 -0.00843
Mg1 0.00218 0.00960 -0.02762
Mg2 0.00083 -0.00316 -0.00292
Mg3 -0.00122 0.00135 -0.01092
Mg4 -0.01397 0.00252 -0.03706

O29 moved by 0.01500 0.00000 -0.00001; energy -32249.289756
Li1 0.00785 -0.00449 -0.00113
Li2 0.00031 -0.00018 0.00084
Li3 0.00048 0.00007 -0.00105
Li4 0.00395 0.00174 0.00161
Li5 0.00013 -0.00031 0.00084
Li6 -0.00105 0.00388 0.00427
Li7 0.00100 -0.00006 0.00109
Li8 -0.00161 0.00170 0.00028
Li9 0.00029 -0.00021 -0.00059
Li10 -0.00213 0.00057 0.00406
Li11 -0.00268 -0.00129 0.00085
Li12 -0.00309 0.00003 -0.00027
Li13 -0.00045 -0.00027 -0.00063
Li14 0.00094 -0.00059 -0.00014
Li15 0.00386 -0.00207 -0.00101
Li16 -0.00076 -0.00036 0.00053
N1 -0.00048 -0.00123 0.00155
N2 -0.00057 0.00146 -0.00369
N3 -0.00099 0.00194 -0.00166
N4 -0.00018 0.00598 -0.00264
N5 -0.00036 0.00075 -0.00152
N6 0.19798 -0.06193 -0.14308
N7 0.00079 -0.00127 0.00075
N8 -0.00114 0.00189 0.00043
O1 -0.00151 0.00021 -0.00256
O2 0.00097 -0.00024 -0.00185
O3 -0.00198 -0.00555 0.00289
O4 0.00249 0.00413 -0.00367
O5 0.00004 -0.00030 0.00176
O6 -0.00022 -0.00075 0.00002
O7 0.00155 -0.06677 -0.05826
O8 0.00039 0.00019 -0.00066
O9 0.00037 -0.00020 0.00026
O10 -0.00081 -0.00055 -0.00092
O11 0.00118 -0.00247 0.00290
O12 0.00055 -0.00235 -0.00296
O13 0.00187 0.00194 0.00263
O14 -0.00015 -0.00084 -0.00048
O15 -0.00165 -0.00442 -0.00043
O16 0.00035 0.00071 -0.00016
O17 0.00080 -0.00062 0.00126
O18 -0.00087 -0.00032 -0.00291
O19 0.00217 0.00146 -0.00060
O20 -0.00029 0.00165 0.00119
O21 0.00383 0.00046 0.00146
O22 -0.00023 0.00031 0.00001
O23 -0.00020 -0.00118 -0.00026
O24 0.00001 0.00023 -0.00030
O25 0.00065 0.00081 -0.00057
O26 0.00117 0.00006 -0.00090
O27 -0.02125 0.01458 -0.05340
O28 0.00055 -0.00169 0.00225
O29 -0.19961 0.11699 0.25015
O30 0.00056 0.00079 0.00064
O31 0.00762 -0.00129 0.00282
O32 0.00003 -0.00040 -0.00100
Mg1 0.00022 -0.00028 -0.00125
Mg2 0.00070 -0.00097 0.00237
Mg3 -0.00028 -0.00027 -0.00055
Mg4 -0.00107 0.00124 0.00140

O29 moved by -0.01500 0.00000 0.00001; energy -32249.289748
Li1 -0.00691 0.00538 0.00048
Li2 0.00030 -0.00069 -0.00090
Li3 -0.00002 0.00031 0.00076
Li4 -0.00314 -0.00175 0.00105
Li5 0.00023 -0.00078 -0.00023
Li6 0.00061 -0.00396 -0.00468
Li7 -0.00067 0.00065 -0.00119
Li8 0.00176 -0.00007 0.00066
Li9 -0.00001 0.00023 -0.00197
Li10 0.00195 -0.00039 -0.00395
Li11 0.00341 0.00083 -0.00030
Li12 0.00298 0.00182 0.00107
Li13 -0.00020 0.00016 -0.00274
Li14 -0.00189 0.00105 0.00011
Li15 -0.00326 0.00152 0.00132
Li16 0.00019 -0.00022 -0.00089
N1 0.00231 0.00023 -0.00740
N2 -0.00024 -0.00046 0.00141
N3 -0.00268 0.00198 -0.00547
N4 -0.00053 -0.00232 0.00252
N5 -0.00097 0.00041 -0.00303
N6 -0.19910 0.05592 0.14006
N7 0.00168 -0.00130 -0.00310
N8 -0.00124 -0.00571 0.00638
O1 0.00165 -0.00122 0.00445
O2 -0.00100 0.00023 0.00083
O3 0.00122 0.00298 -0.00220
O4 -0.00195 -0.00486 0.00405
O5 0.00094 0.00160 -0.00064
O6 0.00003 0.00000 0.00038
O7 -0.00249 0.06541 0.05674
O8 -0.00193 0.00080 0.00368
O9 0.00095 -0.00208 0.00274
O10 0.00067 0.00008 0.00145
O11 -0.00095 -0.00020 -0.00013
O12 -0.00215 0.00435 0.00332
O13 0.00037 0.00137 -0.00021
O14 0.00000 -0.00038 0.00074
O15 -0.00004 0.00341 -0.00138
O16 0.00113 0.00109 0.00229
O17 0.00107 -0.00107 0.00180
O18 0.00000 -0.00062 0.00299
O19 -0.00057 0.00230 -0.00282
O20 0.00041 0.00038 -0.00145
O21 -0.00363 -0.00139 -0.00370
O22 0.00083 0.00073 0.00227
O23 -0.00073 -0.00114 -0.00134
O24 0.00031 0.00047 0.00074
O25 -0.00170 -0.00069 0.00149
O26 0.00004 -0.00050 0.00196
O27 0.02090 -0.01223 0.05119
O28 -0.00019 0.00117 -0.00257
O29 0.20059 -0.11178 -0.24118
O30 -0.00072 0.00108 0.00184
O31 -0.00803 0.00061 -0.00353
O32 -0.00014 0.00022 0.00151
Mg1 0.00008 -0.00170 -0.00093
Mg2 -0.00090 -0.00229 -0.00183
Mg3 -0.00046 -0.00010 -0.00079
Mg4 0.00188 0.00117 -0.00172

O29 moved by -0.00001 0.01500 0.00000; energy -32249.289073
Li1 -0.00230 0.00264 0.00402
Li2 0.00034 -0.00065 -0.00025
Li3 0.00063 -0.00034 -0.00076
Li4 0.00138 0.02323 0.00353
Li5 0.00016 -0.00087 0.00004
Li6 -0.00114 -0.00408 -0.00630
Li7 -0.00003 0.00091 0.00036
Li8 -0.00071 0.00018 0.00073
Li9 -0.00010 0.00029 -0.00173
Li10 0.00204 0.00087 -0.00197
Li11 -0.00029 -0.00037 0.00008
Li12 0.00161 0.00098 0.00211
Li13 -0.00011 0.00014 -0.00210
Li14 -0.00266 0.00237 -0.00248
Li15 0.00100 -0.00027 0.00125
Li16 -0.00050 -0.00028 -0.00088
N1 0.00118 0.00148 -0.00443
N2 -0.00078 -0.00525 0.00188
N3 -0.00230 0.00089 -0.00373
N4 -0.00356 -0.00853 -0.00025
N5 -0.00101 0.00005 -0.00281
N6 -0.06123 0.22218 0.08451
N7 0.00092 0.00165 -0.00325
N8 -0.00091 0.00778 0.00621
O1 0.00041 -0.00178 0.00254
O2 0.00001 0.00135 -0.00026
O3 0.00144 0.00422 -0.00252
O4 0.00117 -0.00029 -0.00191
O5 0.00155 0.00400 0.00149
O6 -0.00001 0.00006 0.00040
O7 -0.07448 0.06879 0.10980
O8 -0.00094 0.00030 0.00223
O9 0.00075 -0.00083 0.00131
O10 -0.00019 0.00103 0.00078
O11 -0.00163 0.00251 -0.00079
O12 -0.00232 0.00247 0.00215
O13 0.00084 0.00273 0.00044
O14 0.00019 0.00033 0.00042
O15 -0.00100 0.01006 -0.00116
O16 0.00087 0.00123 0.00148
O17 0.00094 -0.00081 0.00169
O18 -0.00054 -0.00127 0.00261
O19 0.00013 0.00003 -0.00154
O20 0.00268 0.00569 0.00493
O21 0.00091 -0.00267 -0.00368
O22 0.00027 -0.00046 0.00124
O23 0.00064 0.00149 -0.00118
O24 0.00039 0.00055 0.00067
O25 -0.00116 -0.00200 0.00297
O26 0.00059 -0.00132 0.00107
O27 0.02156 -0.03957 -0.05404
O28 -0.00142 0.00097 -0.00400
O29 0.11262 -0.29080 -0.14126
O30 0.00055 -0.00021 0.00123
O31 0.00305 -0.00398 0.00052
O32 -0.00029 -0.00048 0.00144
Mg1 -0.00003 -0.00349 -0.00083
Mg2 0.00036 -0.00233 -0.00176
Mg3 -0.00021 -0.00199 -0.00060
Mg4 0.00071 0.00161 0.00035

O29 moved by 0.00001 -0.01500 0.00000; energy -32249.289067
Li1 0.00331 -0.00260 -0.00447
Li2 0.00027 -0.00022 0.00019
Li3 -0.00018 0.00070 0.00047
Li4 -0.00082 -0.02087 -0.00006
Li5 0.00020 -0.00023 0.00057
Li6 0.00072 0.00401 0.00591
Li7 0.00035 -0.00031 -0.00045
Li8 0.00087 0.00145 0.00022
Li9 0.00037 -0.00027 -0.00085
Li10 -0.00213 -0.00060 0.00193
Li11 0.00105 -0.00005 0.00045
Li12 -0.00173 0.00087 -0.00132
Li13 -0.00054 -0.00024 -0.00129
Li14 0.00164 -0.00184 0.00239
Li15 -0.00044 -0.00021 -0.00096
Li16 -0.00005 -0.00031 0.00051
N1 0.00067 -0.00252 -0.00146
N2 -0.00003 0.00625 -0.00419
N3 -0.00138 0.00304 -0.00343
N4 0.00280 0.01207 0.00012
N5 -0.00032 0.00112 -0.00175
N6 0.06002 -0.22464 -0.08100
N7 0.00155 -0.00425 0.00091
N8 -0.00133 -0.01145 0.00090
O1 -0.00027 0.00078 -0.00064
O2 -0.00005 -0.00134 -0.00076
O3 -0.00217 -0.00670 0.00317
O4 -0.00061 -0.00039 0.00225
O5 -0.00057 -0.00268 -0.00037
O6 -0.00017 -0.00082 0.00000
O7 0.07742 -0.07104 -0.11398
O8 -0.00061 0.00070 0.00082
O9 0.00058 -0.00148 0.00172
O10 0.00007 -0.00148 -0.00023
O11 0.00187 -0.00520 0.00357
O12 0.00069 -0.00038 -0.00175
O13 0.00141 0.00059 0.00198
O14 -0.00034 -0.00156 -0.00016
O15 -0.00075 -0.01081 -0.00069
O16 0.00061 0.00057 0.00067
O17 0.00093 -0.00089 0.00139
O18 -0.00033 0.00031 -0.00246
O19 0.00154 0.00375 -0.00189
O20 -0.00254 -0.00360 -0.00514
O21 -0.00069 0.00175 0.00143
O22 0.00034 0.00153 0.00107
O23 -0.00157 -0.00382 -0.00043
O24 -0.00007 0.00016 -0.00022
O25 0.00013 0.00213 -0.00208
O26 0.00062 0.00086 0.00000
O27 -0.02127 0.04154 0.05264
O28 0.00178 -0.00143 0.00365
O29 -0.11629 0.29136 0.14450
O30 -0.00073 0.00209 0.00126
O31 -0.00326 0.00332 -0.00116
O32 0.00018 0.00031 -0.00094
Mg1 0.00031 0.00151 -0.00137
Mg2 -0.00059 -0.00096 0.00225
Mg3 -0.00053 0.00159 -0.00076
Mg4 0.00011 0.00082 -0.00066

O29 moved by -0.00212 -0.00145 0.01478; energy -32249.286782
Li1 -0.00192 0.01147 0.00510
Li2 0.00027 -0.00085 -0.00203
Li3 0.00018 -0.00041 0.00039
Li4 0.00074 -0.00415 0.00468
Li5 0.00031 -0.00111 -0.00157
Li6 -0.00002 -0.00551 -0.00551
Li7 0.00002 0.00135 -0.00304
Li8 -0.00037 -0.00077 0.00243
Li9 -0.00027 0.00053 -0.00368
Li10 0.00372 -0.00007 -0.00550
Li11 0.00841 0.00646 -0.00304
Li12 0.00219 0.00212 0.00387
Li13 0.00001 0.00029 -0.00418
Li14 -0.00618 0.00048 -0.00961
Li15 -0.00676 0.00469 -0.00168
Li16 -0.00055 -0.00011 -0.00208
N1 0.00340 -0.00128 -0.01132
N2 0.00092 -0.00052 0.00490
N3 -0.00389 0.00317 -0.00946
N4 0.00189 -0.00021 0.00691
N5 -0.00188 0.00089 -0.00573
N6 -0.15181 0.05901 0.41066
N7 0.00358 -0.00275 -0.00789
N8 -0.00063 -0.00331 0.02104
O1 0.00147 -0.00161 0.00599
O2 0.00014 0.00043 0.00325
O3 0.00061 0.00278 -0.00281
O4 -0.00311 -0.00624 0.00362
O5 -0.00025 0.00093 -0.00387
O6 0.00017 0.00018 0.00103
O7 -0.03872 0.07735 0.01531
O8 -0.00254 0.00139 0.00569
O9 0.00157 -0.00421 0.00554
O10 -0.00024 0.00056 0.00345
O11 -0.00181 0.00179 -0.00193
O12 -0.00387 0.00640 0.00389
O13 -0.00003 0.00083 -0.00275
O14 0.00010 -0.00074 0.00161
O15 -0.00041 -0.00225 -0.00301
O16 0.00172 0.00125 0.00450
O17 0.00131 -0.00231 0.00352
O18 -0.00103 -0.00048 0.00776
O19 0.00106 0.00632 -0.00840
O20 0.00415 0.00976 0.00533
O21 0.00172 -0.00287 -0.00965
O22 0.00075 0.00200 0.00363
O23 -0.00097 -0.00220 -0.00218
O24 0.00086 0.00070 0.00242
O25 -0.00266 -0.00092 0.00428
O26 0.00086 -0.00080 0.00437
O27 -0.05708 -0.02715 0.14090
O28 0.00422 -0.00773 0.00158
O29 0.24516 -0.11983 -0.57219
O30 -0.00200 0.00223 0.00431
O31 -0.00221 -0.00153 -0.00378
O32 -0.00111 0.00126 0.00451
Mg1 0.00031 -0.00207 -0.00040
Mg2 0.00056 -0.00320 -0.00488
Mg3 -0.00062 -0.00049 -0.00011
Mg4 0.00060 0.00107 -0.00419

O29 moved by 0.00212 0.00145 -0.01478; energy -32249.286531
Li1 0.00293 -0.01090 -0.00567
Li2 0.00035 -0.00001 0.00200
Li3 0.00027 0.00079 -0.00072
Li4 -0.00009 0.00453 -0.00186
Li5 0.00005 0.00003 0.00221
Li6 -0.00041 0.00552 0.00514
Li7 0.00032 -0.00076 0.00295
Li8 0.00055 0.00244 -0.00149
Li9 0.00056 -0.00052 0.00115
Li10 -0.00397 0.00025 0.00562
Li11 -0.00794 -0.00710 0.00367
Li12 -0.00236 -0.00029 -0.00309
Li13 -0.00068 -0.00040 0.00085
Li14 0.00525 -0.00005 0.00961
Li15 0.00756 -0.00534 0.00195
Li16 0.00000 -0.00049 0.00175
N1 -0.00161 0.00034 0.00560
N2 -0.00174 0.00156 -0.00726
N3 0.00025 0.00071 0.00245
N4 -0.00258 0.00398 -0.00706
N5 0.00057 0.00026 0.00124
N6 0.17396 -0.07882 -0.45151
N7 -0.00117 0.00028 0.00565
N8 -0.00169 -0.00028 -0.01423
O1 -0.00137 0.00060 -0.00417
O2 -0.00018 -0.00047 -0.00432
O3 -0.00140 -0.00543 0.00356
O4 0.00364 0.00551 -0.00326
O5 0.00123 0.00033 0.00501
O6 -0.00036 -0.00094 -0.00064
O7 0.03938 -0.07902 -0.01514
O8 0.00104 -0.00042 -0.00274
O9 -0.00027 0.00199 -0.00262
O10 0.00012 -0.00105 -0.00297
O11 0.00207 -0.00452 0.00475
O12 0.00227 -0.00437 -0.00354
O13 0.00230 0.00250 0.00523
O14 -0.00025 -0.00046 -0.00138
O15 -0.00129 0.00111 0.00122
O16 -0.00025 0.00055 -0.00244
O17 0.00056 0.00065 -0.00049
O18 0.00014 -0.00044 -0.00777
O19 0.00069 -0.00261 0.00512
O20 -0.00404 -0.00777 -0.00569
O21 -0.00158 0.00200 0.00753
O22 -0.00016 -0.00101 -0.00138
O23 0.00004 -0.00012 0.00059
O24 -0.00055 0.00001 -0.00201
O25 0.00166 0.00102 -0.00340
O26 0.00035 0.00038 -0.00336
O27 0.06118 0.03044 -0.15018
O28 -0.00382 0.00718 -0.00186
O29 -0.27378 0.13813 0.62375
O30 0.00188 -0.00040 -0.00190
O31 0.00213 0.00088 0.00324
O32 0.00102 -0.00148 -0.00408
Mg1 -0.00002 0.00016 -0.00178
Mg2 -0.00080 -0.00004 0.00548
Mg3 -0.00012 0.00013 -0.00123
Mg4 0.00020 0.00135 0.00392

O30 moved by 0.01500 0.00000 -0.00001; energy -32249.290297
Li1 0.00052 0.00006 -0.00008
Li2 0.00079 -0.00048 -0.00052
Li3 -0.00048 0.00020 -0.00030
Li4 0.00028 0.00053 0.00147
Li5 -0.00134 0.00393 0.00140
Li6 0.00191 0.00006 -0.00165
Li7 0.00126 -0.00114 0.00063
Li8 0.00013 0.00082 0.00055
Li9 0.00699 -0.00002 -0.00523
Li10 -0.00086 0.00004 -0.00015
Li11 0.00302 0.00104 0.00127
Li12 -0.00008 0.00090 0.00055
Li13 -0.00399 0.00114 -0.00417
Li14 0.00029 -0.00001 0.00002
Li15 -0.00117 0.00033 0.00051
Li16 -0.00033 -0.00016 -0.00011
N1 -0.00071 -0.00344 -0.00076
N2 -0.00023 0.00115 -0.00133
N3 -0.00164 0.00678 -0.00657
N4 -0.00020 0.00216 0.00022
N5 0.00005 0.00198 -0.00140
N6 -0.00111 -0.00544 0.00566
N7 0.16387 -0.11813 -0.02787
N8 -0.00051 -0.00127 0.00280
O1 -0.00085 -0.00072 0.00072
O2 0.00116 -0.00044 -0.00129
O3 -0.00038 -0.00128 0.00030
O4 0.00051 0.00032 -0.00004
O5 0.00038 0.00055 0.00026
O6 0.00049 -0.00090 0.00009
O7 -0.00053 0.00126 -0.00045
O8 0.00353 0.00177 0.00058
O9 0.00327 -0.00660 0.00269
O10 -0.00143 -0.00218 -0.00164
O11 0.00005 -0.00169 0.00170
O12 -0.00067 0.00005 -0.00013
O13 0.00112 0.00147 0.00119
O14 -0.00172 -0.00402 0.00076
O15 -0.00079 -0.00078 -0.00101
O16 0.00100 -0.00025 0.00137
O17 0.00213 0.00287 0.00278
O18 -0.00098 -0.00170 0.00578
O19 0.00183 0.00124 0.00020
O20 -0.00012 0.00008 -0.00044
O21 -0.00043 -0.00047 -0.00064
O22 0.00755 0.00307 0.00152
O23 -0.00064 -0.00163 -0.00086
O24 -0.00076 0.00099 -0.00024
O25 -0.04316 -0.01217 0.01191
O26 0.00191 0.00062 -0.00031
O27 0.00158 0.00387 -0.00587
O28 0.00004 0.00037 -0.00120
O29 0.00077 0.00075 -0.00252
O30 -0.12683 0.19034 0.05609
O31 0.00014 -0.00055 -0.00015
O32 -0.01255 -0.06580 -0.03817
Mg1 -0.00035 -0.00061 0.00013
Mg2 0.00001 0.00073 0.00019
Mg3 0.00012 -0.00032 0.00013
Mg4 -0.00185 0.00078 0.00166

O30 moved by -0.01500 0.00000 0.00001; energy -32249.290282
Li1 0.00047 0.00084 -0.00060
Li2 -0.00017 -0.00038 0.00049
Li3 0.00103 0.00013 0.00004
Li4 0.00044 -0.00031 0.00117
Li5 0.00170 -0.00510 -0.00082
Li6 -0.00241 -0.00010 0.00130
Li7 -0.00095 0.00173 -0.00071
Li8 0.00003 0.00083 0.00039
Li9 -0.00669 0.00010 0.00260
Li10 0.00066 0.00015 0.00026
Li11 -0.00231 -0.00161 -0.00090
Li12 -0.00006 0.00095 0.00026
Li13 0.00339 -0.00129 0.00086
Li14 -0.00125 0.00047 -0.00006
Li15 0.00181 -0.00089 -0.00024
Li16 -0.00023 -0.00043 -0.00024
N1 0.00242 0.00261 -0.00521
N2 -0.00058 -0.00017 -0.00096
N3 -0.00203 -0.00292 -0.00054
N4 -0.00053 0.00146 -0.00035
N5 -0.00141 -0.00096 -0.00308
N6 -0.00175 0.00288 0.00037
N7 -0.16327 0.11440 0.02506
N8 -0.00169 -0.00234 0.00411
O1 0.00099 -0.00035 0.00122
O2 -0.00122 0.00043 0.00028
O3 -0.00039 -0.00128 0.00040
O4 0.00004 -0.00102 0.00038
O5 0.00061 0.00074 0.00087
O6 -0.00068 0.00026 0.00031
O7 0.00055 -0.00162 -0.00006
O8 -0.00521 -0.00087 0.00243
O9 -0.00198 0.00438 0.00030
O10 0.00132 0.00173 0.00218
O11 0.00019 -0.00099 0.00107
O12 -0.00091 0.00197 0.00050
O13 0.00113 0.00185 0.00124
O14 0.00160 0.00285 -0.00050
O15 -0.00091 -0.00021 -0.00080
O16 0.00048 0.00207 0.00076
O17 -0.00020 -0.00439 0.00024
O18 0.00013 0.00078 -0.00581
O19 -0.00013 0.00247 -0.00347
O20 0.00021 0.00191 0.00013
O21 0.00064 -0.00043 -0.00150
O22 -0.00692 -0.00217 0.00076
O23 -0.00029 -0.00067 -0.00075
O24 0.00109 -0.00026 0.00068
O25 0.04163 0.01320 -0.01133
O26 -0.00072 -0.00107 0.00134
O27 -0.00087 -0.00145 0.00385
O28 0.00034 -0.00087 0.00090
O29 -0.00051 -0.00052 0.00111
O30 0.13013 -0.18750 -0.05221
O31 -0.00032 -0.00012 -0.00046
O32 0.01137 0.06492 0.03819
Mg1 0.00064 -0.00134 -0.00233
Mg2 -0.00023 -0.00400 0.00039
Mg3 -0.00087 -0.00005 -0.00149
Mg4 0.00269 0.00164 -0.00199

O30 moved by -0.00001 0.01500 0.00000; energy -32249.285629
Li1 0.00025 0.00081 -0.00056
Li2 -0.00002 -0.00136 0.00115
Li3 0.00814 -0.00520 0.00411
Li4 0.00042 -0.00025 0.00106
Li5 0.00081 -0.01066 -0.00198
Li6 -0.00748 -0.00426 0.00367
Li7 -0.00201 0.00261 -0.00205
Li8 0.00004 0.00054 0.00017
Li9 -0.00329 0.00511 0.00686
Li10 0.00047 0.00004 0.00050
Li11 0.00144 -0.00140 -0.00257
Li12 0.00011 0.00124 0.00022
Li13 0.00355 -0.00027 0.00219
Li14 -0.00107 0.00066 0.00050
Li15 -0.00020 -0.00056 -0.00225
Li16 -0.00056 -0.00116 0.00074
N1 0.00076 0.01895 -0.00455
N2 -0.00092 -0.00319 0.00022
N3 -0.00273 -0.01059 0.00302
N4 -0.00089 0.00025 -0.00071
N5 -0.00582 -0.01911 -0.00003
N6 -0.00262 0.00480 0.00068
N7 -0.10477 0.51367 0.02632
N8 -0.00085 0.00605 0.00117
O1 -0.00032 -0.00585 0.00543
O2 -0.00244 0.00275 0.00231
O3 -0.00034 -0.00059 0.00029
O4 0.00000 -0.00174 0.00055
O5 0.00080 0.00108 0.00128
O6 0.00095 0.01263 0.00107
O7 0.00153 -0.00287 -0.00102
O8 -0.00229 -0.00322 -0.00129
O9 -0.00541 0.01013 -0.00177
O10 0.00171 0.00339 0.00235
O11 -0.00007 0.00105 -0.00095
O12 -0.00093 0.00267 0.00074
O13 0.00129 0.00250 0.00113
O14 0.00334 0.00709 -0.00072
O15 -0.00063 0.00051 -0.00042
O16 0.00074 0.00351 0.00040
O17 0.00824 0.01569 -0.00016
O18 -0.00111 -0.00139 -0.00817
O19 0.00140 -0.00244 0.00281
O20 0.00020 0.00256 -0.00001
O21 -0.00006 -0.00148 0.00022
O22 0.00306 -0.00907 0.00080
O23 0.00002 0.00191 -0.00039
O24 0.00458 0.01223 -0.00116
O25 -0.02310 0.12661 -0.06959
O26 0.00059 -0.00319 -0.00105
O27 0.00006 -0.00286 0.00216
O28 0.00030 -0.00149 0.00174
O29 -0.00001 -0.00101 0.00047
O30 0.17679 -0.73843 -0.04377
O31 -0.00025 -0.00439 -0.00141
O32 -0.05655 0.08008 0.07868
Mg1 0.00018 -0.00183 -0.00320
Mg2 0.00041 -0.00512 0.00246
Mg3 -0.00039 0.00005 -0.00219
Mg4 0.00495 0.00389 -0.00547

O30 moved by 0.00001 -0.01500 0.00000; energy -32249.285215
Li1 0.00075 0.00007 -0.00011
Li2 0.00064 0.00048 -0.00120
Li3 -0.00787 0.00567 -0.00450
Li4 0.00029 0.00049 0.00157
Li5 -0.00045 0.00972 0.00263
Li6 0.00723 0.00430 -0.00414
Li7 0.00239 -0.00208 0.00198
Li8 0.00011 0.00112 0.00077
Li9 0.00376 -0.00502 -0.00980
Li10 -0.00069 0.00015 -0.00040
Li11 -0.00081 0.00133 0.00389
Li12 -0.00026 0.00059 0.00058
Li13 -0.00424 0.00020 -0.00558
Li14 0.00014 -0.00021 -0.00054
Li15 0.00085 0.00005 0.00257
Li16 0.00000 0.00059 -0.00110
N1 0.00100 -0.02026 -0.00113
N2 0.00011 0.00426 -0.00259
N3 -0.00098 0.01467 -0.01018
N4 0.00017 0.00341 0.00057
N5 0.00458 0.02051 -0.00453
N6 -0.00020 -0.00762 0.00547
N7 0.12851 -0.58667 -0.03362
N8 -0.00136 -0.00993 0.00580
O1 0.00045 0.00496 -0.00367
O2 0.00246 -0.00283 -0.00341
O3 -0.00042 -0.00199 0.00043
O4 0.00056 0.00107 -0.00020
O5 0.00017 0.00020 -0.00015
O6 -0.00116 -0.01348 -0.00068
O7 -0.00155 0.00261 0.00052
O8 0.00086 0.00429 0.00430
O9 0.00666 -0.01238 0.00484
O10 -0.00187 -0.00391 -0.00187
O11 0.00031 -0.00380 0.00381
O12 -0.00064 -0.00070 -0.00038
O13 0.00097 0.00081 0.00133
O14 -0.00350 -0.00838 0.00097
O15 -0.00108 -0.00152 -0.00139
O16 0.00072 -0.00175 0.00170
O17 -0.00622 -0.01725 0.00337
O18 0.00025 0.00044 0.00831
O19 0.00025 0.00629 -0.00631
O20 -0.00012 -0.00061 -0.00029
O21 0.00028 0.00062 -0.00240
O22 -0.00253 0.01024 0.00150
O23 -0.00096 -0.00429 -0.00120
O24 -0.00425 -0.01141 0.00149
O25 0.02364 -0.13213 0.07329
O26 0.00063 0.00279 0.00211
O27 0.00072 0.00542 -0.00442
O28 0.00007 0.00102 -0.00209
O29 0.00029 0.00129 -0.00194
O30 -0.20229 0.81753 0.05081
O31 0.00007 0.00385 0.00084
O32 0.05874 -0.08262 -0.08094
Mg1 0.00012 -0.00010 0.00105
Mg2 -0.00064 0.00193 -0.00190
Mg3 -0.00036 -0.00043 0.00085
Mg4 -0.00425 -0.00154 0.00528

O30 moved by -0.00212 -0.00145 0.01478; energy -32249.289436
Li1 0.00043 0.00081 -0.00158
Li2 0.00051 -0.00098 0.00052
Li3 -0.00310 0.00163 -0.00059
Li4 0.00046 -0.00029 0.00033
Li5 -0.00052 -0.00546 -0.00026
Li6 0.00301 0.00162 -0.00091
Li7 -0.00092 0.00001 -0.00219
Li8 0.00008 0.00048 -0.00057
Li9 -0.00147 0.00187 0.00796
Li10 -0.00024 0.00007 -0.00121
Li11 0.00075 0.00146 0.01363
Li12 -0.00002 0.00123 -0.00092
Li13 -0.00084 0.00079 -0.00126
Li14 -0.00036 0.00039 -0.00166
Li15 0.00034 -0.00106 0.00103
Li16 -0.00026 -0.00015 -0.00053
N1 0.00104 -0.00126 0.00447
N2 -0.00121 0.00036 -0.00347
N3 -0.00096 0.00248 -0.00195
N4 -0.00079 0.00165 -0.00135
N5 0.00088 0.00067 0.00123
N6 -0.00093 0.00174 -0.00132
N7 -0.03824 -0.00832 0.19384
N8 0.00053 0.00007 -0.00106
O1 0.00037 0.00143 -0.00244
O2 -0.00157 0.00159 0.00202
O3 -0.00021 -0.00183 0.00097
O4 0.00019 -0.00042 0.00210
O5 0.00067 0.00080 0.00149
O6 -0.00018 -0.00066 -0.00129
O7 -0.00034 -0.00077 0.00068
O8 0.00022 0.00056 -0.00122
O9 0.00021 -0.00026 0.00036
O10 0.00080 0.00106 0.00164
O11 0.00040 -0.00259 0.00316
O12 -0.00062 0.00112 0.00193
O13 0.00157 0.00196 0.00291
O14 -0.00082 -0.00173 -0.00045
O15 -0.00079 -0.00002 -0.00064
O16 0.00021 0.00048 -0.00028
O17 0.00145 0.00149 -0.00025
O18 0.00189 -0.00325 0.00641
O19 0.00261 -0.00029 0.00318
O20 -0.00008 0.00107 0.00156
O21 -0.00091 -0.00023 0.00110
O22 -0.00062 0.00070 -0.00056
O23 -0.00040 -0.00083 -0.00003
O24 -0.00069 -0.00173 -0.00174
O25 0.02674 -0.10853 -0.00253
O26 -0.00125 -0.00120 0.00272
O27 -0.00301 -0.00155 0.00496
O28 0.00015 -0.00029 0.00253
O29 -0.00053 0.00012 0.00247
O30 0.05271 0.00214 -0.23927
O31 0.00006 -0.00091 0.00078
O32 -0.03883 0.11389 0.01560
Mg1 0.00001 -0.00135 -0.00320
Mg2 -0.00024 -0.00099 -0.00014
Mg3 -0.00019 -0.00014 -0.00235
Mg4 0.00289 0.00142 -0.00432

O30 moved by 0.00212 0.00145 -0.01478; energy -32249.289400
Li1 0.00056 0.00009 0.00090
Li2 0.00010 0.00010 -0.00055
Li3 0.00363 -0.00133 0.00032
Li4 0.00026 0.00052 0.00230
Li5 0.00089 0.00425 0.00087
Li6 -0.00350 -0.00171 0.00058
Li7 0.00123 0.00058 0.00207
Li8 0.00008 0.00117 0.00151
Li9 0.00231 -0.00139 -0.01178
Li10 0.00003 0.00013 0.00130
Li11 -0.00002 -0.00130 -0.01244
Li12 -0.00013 0.00061 0.00172
Li13 0.00021 -0.00089 -0.00204
Li14 -0.00058 0.00007 0.00162
Li15 0.00030 0.00052 -0.00076
Li16 -0.00030 -0.00044 0.00019
N1 0.00078 0.00045 -0.01031
N2 0.00039 0.00062 0.00116
N3 -0.00269 0.00123 -0.00501
N4 0.00005 0.00196 0.00120
N5 -0.00223 0.00026 -0.00562
N6 -0.00195 -0.00428 0.00734
N7 0.03971 0.01027 -0.19573
N8 -0.00273 -0.00366 0.00794
O1 -0.00023 -0.00249 0.00435
O2 0.00151 -0.00158 -0.00304
O3 -0.00055 -0.00073 -0.00026
O4 0.00036 -0.00027 -0.00175
O5 0.00032 0.00050 -0.00034
O6 -0.00001 0.00001 0.00167
O7 0.00037 0.00040 -0.00121
O8 -0.00178 0.00039 0.00420
O9 0.00101 -0.00187 0.00260
O10 -0.00091 -0.00149 -0.00110
O11 -0.00016 -0.00009 -0.00038
O12 -0.00096 0.00089 -0.00155
O13 0.00068 0.00136 -0.00047
O14 0.00071 0.00060 0.00069
O15 -0.00090 -0.00096 -0.00116
O16 0.00127 0.00134 0.00237
O17 0.00051 -0.00302 0.00328
O18 -0.00278 0.00233 -0.00647
O19 -0.00086 0.00399 -0.00641
O20 0.00016 0.00091 -0.00185
O21 0.00112 -0.00066 -0.00323
O22 0.00123 0.00024 0.00284
O23 -0.00053 -0.00147 -0.00156
O24 0.00101 0.00244 0.00212
O25 -0.02750 0.10693 0.00290
O26 0.00247 0.00073 -0.00168
O27 0.00362 0.00395 -0.00689
O28 0.00022 -0.00022 -0.00282
O29 0.00080 0.00011 -0.00385
O30 -0.05355 -0.00190 0.24199
O31 -0.00024 0.00021 -0.00138
O32 0.03952 -0.11624 -0.01504
Mg1 0.00028 -0.00060 0.00100
Mg2 0.00002 -0.00225 0.00073
Mg3 -0.00056 -0.00023 0.00098
Mg4 -0.00204 0.00100 0.00397

O31 moved by 0.01500 0.00000 -0.00001; energy -32249.290124
Li1 -0.00390 0.00176 -0.00422
Li2 0.00023 0.00000 0.00025
Li3 0.00234 0.00152 0.00119
Li4 0.00106 -0.00006 0.00065
Li5 0.00025 -0.00053 0.00044
Li6 -0.00178 0.00065 0.00026
Li7 -0.00049 0.00021 -0.00025
Li8 -0.00184 0.00585 0.00205
Li9 0.00010 -0.00001 -0.00113
Li10 0.00134 -0.00132 0.00134
Li11 -0.00069 -0.00009 -0.00004
Li12 0.00623 -0.00051 -0.00254
Li13 -0.00028 -0.00041 -0.00132
Li14 -0.00166 -0.00008 0.00084
Li15 0.00258 -0.00025 -0.00125
Li16 -0.00061 -0.00012 0.00067
N1 0.00138 -0.00490 0.00023
N2 0.00038 0.00268 -0.00070
N3 -0.00157 0.00231 -0.00318
N4 -0.00013 0.00710 -0.00299
N5 -0.00044 0.00137 -0.00240
N6 -0.00418 -0.00333 0.00781
N7 0.00180 -0.00104 -0.00152
N8 0.17214 -0.12682 -0.02752
O1 0.00159 0.00251 -0.00472
O2 -0.00038 -0.00101 -0.00081
O3 0.00243 -0.00717 0.00163
O4 -0.00106 -0.00102 0.00535
O5 0.00100 -0.00095 0.00090
O6 -0.00032 -0.00093 0.00011
O7 0.00621 0.00172 0.00018
O8 -0.00034 0.00103 -0.00074
O9 0.00065 -0.00110 0.00140
O10 -0.00011 -0.00125 -0.00027
O11 0.00114 0.00175 0.00298
O12 -0.00252 -0.00145 -0.00201
O13 0.00038 0.00251 0.00055
O14 -0.00002 -0.00092 -0.00003
O15 -0.00246 -0.00400 -0.00033
O16 0.00059 0.00081 0.00072
O17 0.00085 -0.00124 0.00183
O18 -0.00033 0.00027 -0.00027
O19 -0.04133 -0.01059 0.01013
O20 0.00112 0.00028 -0.00088
O21 -0.00013 -0.07359 -0.04667
O22 -0.00021 0.00202 0.00088
O23 0.00010 -0.00228 -0.00086
O24 0.00013 0.00013 0.00016
O25 0.00057 -0.00050 0.00217
O26 0.00040 0.00061 -0.00067
O27 -0.00030 0.00139 -0.00230
O28 0.00146 0.00036 -0.00054
O29 0.00808 0.00336 -0.00147
O30 0.00015 0.00079 0.00141
O31 -0.15096 0.20394 0.06542
O32 -0.00053 -0.00004 0.00063
Mg1 -0.00002 -0.00043 -0.00104
Mg2 0.00051 -0.00190 0.00127
Mg3 -0.00023 0.00227 -0.00084
Mg4 0.00166 0.00067 0.00008

O31 moved by -0.01500 0.00000 0.00001; energy -32249.290142
Li1 0.00483 -0.00083 0.00347
Li2 0.00038 -0.00086 -0.00030
Li3 -0.00195 -0.00108 -0.00127
Li4 -0.00034 0.00026 0.00197
Li5 0.00012 -0.00055 0.00018
Li6 0.00136 -0.00066 -0.00062
Li7 0.00082 0.00038 0.00015
Li8 0.00199 -0.00414 -0.00107
Li9 0.00018 0.00003 -0.00142
Li10 -0.00153 0.00151 -0.00124
Li11 0.00125 -0.00038 0.00056
Li12 -0.00646 0.00227 0.00352
Li13 -0.00037 0.00030 -0.00204
Li14 0.00069 0.00053 -0.00088
Li15 -0.00186 -0.00029 0.00154
Li16 0.00005 -0.00047 -0.00102
N1 0.00047 0.00384 -0.00603
N2 -0.00117 -0.00154 -0.00167
N3 -0.00209 0.00162 -0.00392
N4 -0.00059 -0.00341 0.00289
N5 -0.00089 -0.00017 -0.00215
N6 0.00145 0.00060 -0.00152
N7 0.00064 -0.00159 -0.00079
N8 -0.17293 0.12603 0.03523
O1 -0.00146 -0.00349 0.00649
O2 0.00034 0.00097 -0.00022
O3 -0.00316 0.00457 -0.00094
O4 0.00157 0.00032 -0.00497
O5 -0.00001 0.00220 0.00021
O6 0.00012 0.00016 0.00029
O7 -0.00624 -0.00194 -0.00069
O8 -0.00119 -0.00003 0.00373
O9 0.00067 -0.00118 0.00159
O10 -0.00003 0.00077 0.00079
O11 -0.00095 -0.00461 -0.00015
O12 0.00092 0.00344 0.00236
O13 0.00186 0.00078 0.00187
O14 -0.00013 -0.00031 0.00028
O15 0.00074 0.00297 -0.00149
O16 0.00088 0.00098 0.00140
O17 0.00103 -0.00046 0.00126
O18 -0.00055 -0.00119 0.00031
O19 0.04355 0.01337 -0.01321
O20 -0.00102 0.00168 0.00058
O21 0.00133 0.07390 0.04533
O22 0.00079 -0.00096 0.00141
O23 -0.00103 -0.00015 -0.00074
O24 0.00019 0.00057 0.00029
O25 -0.00162 0.00067 -0.00137
O26 0.00082 -0.00104 0.00171
O27 0.00101 0.00113 0.00009
O28 -0.00107 -0.00085 0.00023
O29 -0.00757 -0.00297 0.00007
O30 -0.00030 0.00111 0.00107
O31 0.14780 -0.20784 -0.06818
O32 0.00043 -0.00013 -0.00016
Mg1 0.00032 -0.00151 -0.00115
Mg2 -0.00072 -0.00135 -0.00069
Mg3 -0.00052 -0.00262 -0.00052
Mg4 -0.00085 0.00174 -0.00039

O31 moved by -0.00001 0.01500 0.00000; energy -32249.285420
Li1 0.00524 0.00059 0.00439
Li2 0.00037 -0.00080 -0.00030
Li3 0.00141 -0.00043 -0.00151
Li4 -0.00035 -0.00079 0.00215
Li5 0.00012 -0.00085 0.00003
Li6 -0.00081 -0.00028 -0.00250
Li7 0.00064 0.00041 0.00041
Li8 0.00130 -0.00891 -0.00257
Li9 0.00032 0.00027 -0.00139
Li10 -0.00248 0.00208 -0.00283
Li11 0.00857 -0.00588 0.00499
Li12 -0.00525 0.00757 0.00983
Li13 -0.00055 0.00023 -0.00190
Li14 0.00152 0.00124 -0.00244
Li15 -0.00705 -0.00472 0.00425
Li16 0.00000 -0.00066 -0.00138
N1 -0.00036 0.00565 -0.00528
N2 -0.00468 -0.01973 0.00189
N3 -0.00247 0.00030 -0.00396
N4 -0.00134 -0.01126 0.00648
N5 -0.00110 -0.00359 -0.00045
N6 -0.00056 0.01703 -0.00036
N7 0.00158 0.00674 -0.00367
N8 -0.13822 0.56153 0.04041
O1 -0.00035 -0.00472 0.00418
O2 0.00020 0.00143 -0.00058
O3 -0.00675 0.01032 -0.00327
O4 0.00054 -0.00168 -0.00744
O5 0.00003 0.00372 0.00005
O6 0.00047 0.00302 0.00065
O7 0.00271 -0.00877 -0.00069
O8 -0.00077 -0.00058 0.00269
O9 0.00070 -0.00030 0.00127
O10 0.00004 0.00144 0.00091
O11 0.00781 0.01545 -0.00124
O12 0.00123 0.00520 0.00268
O13 0.00599 0.01248 -0.00044
O14 0.00019 0.00045 0.00060
O15 0.00247 0.00732 -0.00169
O16 0.00109 0.00130 0.00158
O17 0.00065 0.00200 -0.00122
O18 -0.00050 -0.00166 0.00041
O19 -0.02439 0.13823 -0.07113
O20 -0.00148 0.00394 0.00122
O21 -0.06564 0.07162 0.07853
O22 0.00178 -0.00225 0.00041
O23 -0.00034 0.01182 -0.00013
O24 0.00027 0.00121 -0.00016
O25 0.00029 -0.00450 0.00531
O26 0.00072 -0.00168 0.00224
O27 -0.00020 -0.00461 0.00400
O28 0.00016 -0.00227 -0.00170
O29 -0.00090 -0.00358 -0.00242
O30 -0.00030 -0.00324 0.00022
O31 0.22007 -0.79011 -0.06229
O32 -0.00027 -0.00112 0.00166
Mg1 -0.00035 -0.00273 0.00069
Mg2 -0.00065 -0.00124 -0.00113
Mg3 0.00015 -0.00377 0.00145
Mg4 -0.00049 0.00219 0.00046

O31 moved by 0.00001 -0.01500 0.00000; energy -32249.285795
Li1 -0.00419 0.00026 -0.00503
Li2 0.00024 -0.00008 0.00025
Li3 -0.00092 0.00032 0.00036
Li4 0.00106 0.00103 0.00049
Li5 0.00024 -0.00025 0.00059
Li6 0.00038 0.00022 0.00210
Li7 -0.00029 0.00018 -0.00050
Li8 -0.00114 0.01043 0.00347
Li9 -0.00004 -0.00023 -0.00116
Li10 0.00223 -0.00185 0.00290
Li11 -0.00774 0.00527 -0.00434
Li12 0.00490 -0.00575 -0.00871
Li13 -0.00011 -0.00032 -0.00147
Li14 -0.00242 -0.00077 0.00235
Li15 0.00752 0.00412 -0.00386
Li16 -0.00056 0.00007 0.00101
N1 0.00216 -0.00647 -0.00064
N2 0.00379 0.02052 -0.00416
N3 -0.00120 0.00358 -0.00313
N4 0.00067 0.01472 -0.00654
N5 -0.00022 0.00469 -0.00401
N6 -0.00217 -0.01942 0.00620
N7 0.00087 -0.00910 0.00129
N8 0.11303 -0.49840 -0.02765
O1 0.00041 0.00361 -0.00215
O2 -0.00023 -0.00142 -0.00046
O3 0.00606 -0.01292 0.00386
O4 0.00000 0.00100 0.00769
O5 0.00097 -0.00239 0.00109
O6 -0.00065 -0.00372 -0.00027
O7 -0.00265 0.00833 0.00016
O8 -0.00077 0.00154 0.00038
O9 0.00062 -0.00195 0.00169
O10 -0.00017 -0.00189 -0.00039
O11 -0.00772 -0.01827 0.00387
O12 -0.00278 -0.00315 -0.00228
O13 -0.00378 -0.00926 0.00298
O14 -0.00034 -0.00165 -0.00035
O15 -0.00416 -0.00825 -0.00012
O16 0.00039 0.00050 0.00054
O17 0.00122 -0.00362 0.00420
O18 -0.00038 0.00071 -0.00038
O19 0.02441 -0.12858 0.06509
O20 0.00153 -0.00192 -0.00149
O21 0.06351 -0.07074 -0.07824
O22 -0.00115 0.00322 0.00187
O23 -0.00058 -0.01406 -0.00148
O24 0.00004 -0.00050 0.00057
O25 -0.00126 0.00451 -0.00428
O26 0.00050 0.00121 -0.00116
O27 0.00091 0.00695 -0.00599
O28 0.00021 0.00175 0.00138
O29 0.00102 0.00373 0.00102
O30 0.00014 0.00501 0.00223
O31 -0.19300 0.71630 0.05652
O32 0.00017 0.00091 -0.00115
Mg1 0.00064 0.00076 -0.00288
Mg2 0.00043 -0.00201 0.00169
Mg3 -0.00089 0.00336 -0.00281
Mg4 0.00127 0.00023 -0.00076

O31 moved by -0.00212 -0.00145 0.01478; energy -32249.289436
Li1 -0.00076 0.00145 -0.00025
Li2 0.00041 -0.00078 -0.00105
Li3 0.00078 0.00295 0.01440
Li4 0.00054 -0.00042 0.00176
Li5 0.00015 -0.00084 -0.00075
Li6 -0.00026 -0.00076 0.00078
Li7 -0.00010 0.00015 -0.00134
Li8 -0.00052 -0.00396 -0.00074
Li9 0.00018 0.00023 -0.00247
Li10 -0.00117 -0.00033 -0.00223
Li11 -0.00283 0.00092 0.00003
Li12 -0.00064 0.00426 0.00666
Li13 -0.00039 0.00023 -0.00282
Li14 0.00059 0.00027 -0.00202
Li15 0.00344 0.00121 -0.00048
Li16 -0.00028 -0.00045 -0.00129
N1 0.00110 0.00275 -0.00788
N2 0.00090 0.00057 0.00316
N3 -0.00235 0.00181 -0.00458
N4 0.00033 0.00257 0.00174
N5 -0.00159 0.00055 -0.00422
N6 -0.00116 -0.00200 0.01032
N7 0.00283 0.00070 -0.00590
N8 -0.04519 -0.00531 0.19536
O1 -0.00381 -0.00366 0.00783
O2 -0.00017 -0.00013 0.00139
O3 -0.00077 -0.00048 -0.00091
O4 0.00198 -0.00302 0.00742
O5 0.00007 0.00011 -0.00084
O6 -0.00002 -0.00005 0.00094
O7 -0.00069 0.00003 -0.00186
O8 -0.00105 0.00064 0.00507
O9 0.00087 -0.00161 0.00191
O10 0.00006 -0.00023 0.00203
O11 0.00100 0.00138 -0.00079
O12 0.00015 0.00233 0.00157
O13 0.00008 -0.00105 -0.00068
O14 0.00003 -0.00016 0.00035
O15 -0.00160 -0.00168 -0.00149
O16 0.00087 0.00102 0.00186
O17 0.00125 -0.00199 0.00301
O18 -0.00036 -0.00048 0.00189
O19 0.02785 -0.09970 -0.00841
O20 -0.00106 0.00253 0.00156
O21 -0.04914 0.11545 0.01731
O22 -0.00001 -0.00011 0.00207
O23 -0.00045 -0.00136 -0.00228
O24 0.00077 0.00057 0.00170
O25 0.00161 -0.00234 0.00585
O26 0.00044 -0.00026 0.00327
O27 0.00054 0.00312 -0.00445
O28 -0.00128 -0.00140 0.00183
O29 0.00226 0.00088 -0.00341
O30 0.00007 0.00027 0.00230
O31 0.06719 -0.01426 -0.23752
O32 -0.00115 0.00021 0.00266
Mg1 0.00014 -0.00083 -0.00155
Mg2 -0.00005 -0.00145 -0.00128
Mg3 -0.00044 0.00056 -0.00104
Mg4 0.00085 0.00140 -0.00349

O31 moved by 0.00212 0.00145 -0.01478; energy -32249.289444
Li1 0.00175 -0.00056 -0.00048
Li2 0.00021 -0.00008 0.00101
Li3 -0.00041 -0.00336 -0.01539
Li4 0.00019 0.00066 0.00086
Li5 0.00022 -0.00024 0.00137
Li6 -0.00016 0.00072 -0.00112
Li7 0.00044 0.00044 0.00125
Li8 0.00066 0.00572 0.00170
Li9 0.00009 -0.00021 -0.00008
Li10 0.00099 0.00051 0.00238
Li11 0.00340 -0.00136 0.00049
Li12 -0.00006 -0.00268 -0.00488
Li13 -0.00026 -0.00034 -0.00054
Li14 -0.00156 0.00018 0.00200
Li15 -0.00272 -0.00169 0.00073
Li16 -0.00028 -0.00014 0.00095
N1 0.00076 -0.00385 0.00210
N2 -0.00170 0.00065 -0.00566
N3 -0.00130 0.00212 -0.00251
N4 -0.00106 0.00128 -0.00203
N5 0.00027 0.00065 -0.00033
N6 -0.00169 -0.00081 -0.00421
N7 -0.00039 -0.00335 0.00363
N8 0.04407 -0.00259 -0.18908
O1 0.00406 0.00271 -0.00616
O2 0.00014 0.00011 -0.00243
O3 0.00012 -0.00224 0.00163
O4 -0.00142 0.00232 -0.00697
O5 0.00091 0.00117 0.00200
O6 -0.00017 -0.00074 -0.00055
O7 0.00070 -0.00028 0.00136
O8 -0.00049 0.00037 -0.00210
O9 0.00045 -0.00067 0.00107
O10 -0.00019 -0.00025 -0.00152
O11 -0.00085 -0.00424 0.00364
O12 -0.00176 -0.00038 -0.00123
O13 0.00218 0.00438 0.00317
O14 -0.00019 -0.00107 -0.00011
O15 -0.00014 0.00059 -0.00031
O16 0.00060 0.00077 0.00025
O17 0.00062 0.00028 0.00007
O18 -0.00052 -0.00044 -0.00187
O19 -0.02633 0.10488 0.00571
O20 0.00116 -0.00059 -0.00186
O21 0.04827 -0.11409 -0.01953
O22 0.00059 0.00118 0.00022
O23 -0.00048 -0.00108 0.00070
O24 -0.00045 0.00012 -0.00127
O25 -0.00271 0.00252 -0.00512
O26 0.00077 -0.00017 -0.00225
O27 0.00016 -0.00062 0.00228
O28 0.00165 0.00092 -0.00213
O29 -0.00196 -0.00059 0.00200
O30 -0.00022 0.00165 0.00017
O31 -0.06658 0.01508 0.23711
O32 0.00106 -0.00039 -0.00220
Mg1 0.00015 -0.00110 -0.00066
Mg2 -0.00017 -0.00180 0.00186
Mg3 -0.00030 -0.00093 -0.00034
Mg4 -0.00005 0.00100 0.00319

O32 moved by 0.01500 0.00000 -0.00001; energy -32249.290106
Li1 0.00065 0.00018 0.00038
Li2 -0.00162 0.00042 -0.00043
Li3 0.00332 -0.00172 -0.00112
Li4 0.00031 0.00039 0.00179
Li5 0.00383 0.00174 0.00013
Li6 -0.00278 -0.00091 0.00057
Li7 0.00065 -0.00051 -0.00143
Li8 0.00007 0.00106 0.00140
Li9 0.00651 -0.00317 -0.00318
Li10 -0.00121 0.00013 0.00090
Li11 -0.00069 0.00318 0.00425
Li12 -0.00020 0.00067 0.00156
Li13 -0.00283 -0.00084 -0.00236
Li14 0.00067 0.00000 0.00086
Li15 0.00063 -0.00021 -0.00043
Li16 -0.00013 -0.00064 -0.00005
N1 0.00100 0.00053 -0.00810
N2 0.00025 0.00063 0.00086
N3 -0.00230 0.00236 -0.00580
N4 -0.00006 0.00197 0.00097
N5 0.00002 0.00502 -0.00428
N6 -0.00200 -0.00134 0.00467
N7 0.17452 -0.05094 -0.11454
N8 -0.00274 -0.00262 0.00780
O1 0.00044 -0.00073 0.00159
O2 0.00256 -0.00416 -0.00593
O3 -0.00051 -0.00095 -0.00014
O4 0.00118 -0.00011 -0.00130
O5 0.00034 0.00052 -0.00010
O6 -0.00102 -0.00516 0.00088
O7 0.00061 -0.00027 -0.00075
O8 0.00573 0.00187 0.00523
O9 0.00151 -0.00186 0.00263
O10 0.00006 0.00060 0.00201
O11 -0.00008 -0.00048 0.00009
O12 0.00019 0.00069 -0.00097
O13 0.00079 0.00139 -0.00012
O14 0.00042 -0.00020 0.00061
O15 -0.00095 -0.00091 -0.00114
O16 0.00151 0.00124 0.00241
O17 -0.00050 -0.00534 0.00381
O18 0.00044 -0.00216 0.00260
O19 -0.00041 0.00262 -0.00510
O20 -0.00078 0.00075 -0.00117
O21 0.00144 -0.00070 -0.00313
O22 0.00420 -0.00061 0.00274
O23 -0.00053 -0.00143 -0.00140
O24 -0.00025 -0.00082 0.00114
O25 -0.02731 0.00883 -0.04553
O26 0.00352 0.00598 -0.00492
O27 0.00128 0.00187 -0.00184
O28 -0.00060 -0.00008 -0.00284
O29 0.00023 -0.00012 -0.00182
O30 -0.01152 -0.05646 -0.04566
O31 -0.00057 -0.00054 -0.00151
O32 -0.15332 0.10033 0.20525
Mg1 0.00140 -0.00033 0.00075
Mg2 -0.00010 -0.00107 -0.00002
Mg3 -0.00170 -0.00015 0.00068
Mg4 -0.00356 0.00266 0.00852

O32 moved by -0.01500 0.00000 0.00001; energy -32249.290120
Li1 0.00035 0.00071 -0.00104
Li2 0.00224 -0.00126 0.00039
Li3 -0.00282 0.00209 0.00081
Li4 0.00040 -0.00015 0.00086
Li5 -0.00353 -0.00258 0.00048
Li6 0.00227 0.00082 -0.00094
Li7 -0.00032 0.00109 0.00135
Li8 0.00009 0.00059 -0.00045
Li9 -0.00618 0.00322 0.00060
Li10 0.00100 0.00007 -0.00078
Li11 0.00136 -0.00362 -0.00364
Li12 0.00006 0.00117 -0.00075
Li13 0.00215 0.00071 -0.00100
Li14 -0.00161 0.00045 -0.00089
Li15 0.00001 -0.00034 0.00071
Li16 -0.00043 0.00004 -0.00031
N1 0.00100 -0.00146 0.00220
N2 -0.00105 0.00037 -0.00314
N3 -0.00137 0.00158 -0.00135
N4 -0.00066 0.00166 -0.00109
N5 -0.00136 -0.00386 -0.00026
N6 -0.00087 -0.00129 0.00144
N7 -0.17180 0.05056 0.11701
N8 0.00053 -0.00108 -0.00083
O1 -0.00027 -0.00030 0.00033
O2 -0.00258 0.00411 0.00488
O3 -0.00025 -0.00161 0.00083
O4 -0.00063 -0.00058 0.00163
O5 0.00064 0.00078 0.00121
O6 0.00081 0.00440 -0.00048
O7 -0.00058 -0.00007 0.00021
O8 -0.00725 -0.00082 -0.00209
O9 -0.00017 -0.00045 0.00038
O10 -0.00022 -0.00112 -0.00154
O11 0.00031 -0.00220 0.00267
O12 -0.00178 0.00131 0.00131
O13 0.00145 0.00193 0.00254
O14 -0.00057 -0.00103 -0.00035
O15 -0.00076 -0.00009 -0.00067
O16 -0.00003 0.00056 -0.00028
O17 0.00237 0.00364 -0.00073
O18 -0.00132 0.00127 -0.00257
O19 0.00208 0.00114 0.00170
O20 0.00087 0.00122 0.00085
O21 -0.00121 -0.00018 0.00095
O22 -0.00348 0.00166 -0.00038
O23 -0.00040 -0.00090 -0.00021
O24 0.00057 0.00151 -0.00070
O25 0.02732 -0.00860 0.04615
O26 -0.00230 -0.00634 0.00590
O27 -0.00054 0.00059 -0.00031
O28 0.00097 -0.00041 0.00246
O29 0.00006 0.00036 0.00036
O30 0.01241 0.05889 0.04862
O31 0.00039 -0.00010 0.00091
O32 0.15061 -0.10380 -0.20978
Mg1 -0.00114 -0.00160 -0.00290
Mg2 -0.00013 -0.00214 0.00058
Mg3 0.00099 -0.00023 -0.00202
Mg4 0.00432 -0.00021 -0.00883

O32 moved by -0.00001 0.01500 0.00000; energy -32249.289011
Li1 0.00022 0.00082 -0.00092
Li2 -0.00030 -0.00124 0.00036
Li3 0.00048 0.00058 0.00079
Li4 0.00036 -0.00025 0.00104
Li5 0.00140 0.01709 0.00101
Li6 -0.00036 0.00033 -0.00044
Li7 -0.00191 0.00297 -0.00191
Li8 0.00011 0.00053 0.00020
Li9 -0.00164 -0.00563 0.00476
Li10 0.00000 0.00034 0.00036
Li11 -0.00041 -0.00471 -0.00623
Li12 0.00016 0.00123 -0.00019
Li13 0.00093 -0.00004 -0.00057
Li14 -0.00062 0.00072 0.00039
Li15 0.00064 -0.00088 -0.00037
Li16 -0.00019 -0.00139 -0.00016
N1 0.00061 0.00828 0.00138
N2 -0.00089 -0.00054 -0.00171
N3 -0.00218 -0.00443 -0.00030
N4 -0.00068 0.00125 -0.00081
N5 -0.00427 -0.01038 -0.00162
N6 -0.00151 0.00154 0.00081
N7 -0.05424 0.23031 0.10034
N8 -0.00069 0.00031 0.00151
O1 -0.00030 -0.00171 0.00051
O2 -0.00243 0.00220 0.00282
O3 -0.00038 -0.00132 0.00061
O4 0.00019 -0.00158 0.00099
O5 0.00071 0.00090 0.00118
O6 -0.00064 0.01089 -0.00110
O7 0.00054 -0.00120 -0.00013
O8 0.00021 -0.00194 -0.00158
O9 -0.00131 0.00314 -0.00087
O10 0.00254 0.00398 0.00489
O11 0.00025 -0.00122 0.00148
O12 -0.00065 0.00259 0.00075
O13 0.00127 0.00205 0.00188
O14 0.00145 0.00245 -0.00039
O15 -0.00079 -0.00001 -0.00067
O16 0.00044 0.00195 0.00021
O17 0.00285 0.00516 -0.00160
O18 -0.00199 0.00069 -0.00368
O19 0.00127 0.00054 0.00025
O20 -0.00006 0.00237 0.00043
O21 -0.00023 -0.00064 -0.00018
O22 0.00166 -0.00330 0.00096
O23 -0.00024 -0.00026 -0.00044
O24 0.00121 0.00392 0.00075
O25 0.01432 -0.04499 -0.04246
O26 0.00256 0.00018 -0.00279
O27 -0.00037 -0.00078 0.00145
O28 0.00010 -0.00129 0.00309
O29 -0.00017 -0.00028 0.00058
O30 -0.06673 0.08354 0.11879
O31 -0.00005 -0.00135 -0.00010
O32 0.10445 -0.29892 -0.17301
Mg1 0.00048 -0.00187 -0.00341
Mg2 -0.00027 -0.00429 0.00051
Mg3 -0.00064 -0.00037 -0.00230
Mg4 0.00576 0.00396 -0.00515

O32 moved by 0.00001 -0.01500 0.00000; energy -32249.289018
Li1 0.00078 0.00006 0.00026
Li2 0.00091 0.00039 -0.00041
Li3 0.00006 -0.00029 -0.00109
Li4 0.00035 0.00048 0.00160
Li5 -0.00100 -0.02026 -0.00114
Li6 -0.00016 -0.00045 0.00010
Li7 0.00227 -0.00247 0.00182
Li8 0.00004 0.00113 0.00075
Li9 0.00191 0.00585 -0.00727
Li10 -0.00021 -0.00015 -0.00026
Li11 0.00106 0.00424 0.00678
Li12 -0.00031 0.00061 0.00102
Li13 -0.00159 -0.00007 -0.00278
Li14 -0.00033 -0.00027 -0.00044
Li15 0.00001 0.00035 0.00065
Li16 -0.00037 0.00083 -0.00019
N1 0.00125 -0.00930 -0.00736
N2 0.00009 0.00153 -0.00055
N3 -0.00148 0.00835 -0.00680
N4 -0.00004 0.00238 0.00070
N5 0.00299 0.01163 -0.00291
N6 -0.00137 -0.00413 0.00527
N7 0.05412 -0.23226 -0.09746
N8 -0.00154 -0.00395 0.00546
O1 0.00044 0.00067 0.00141
O2 0.00247 -0.00238 -0.00393
O3 -0.00038 -0.00123 0.00007
O4 0.00036 0.00091 -0.00067
O5 0.00027 0.00040 -0.00006
O6 0.00053 -0.01189 0.00157
O7 -0.00050 0.00084 -0.00041
O8 -0.00174 0.00297 0.00467
O9 0.00263 -0.00543 0.00386
O10 -0.00272 -0.00455 -0.00445
O11 -0.00002 -0.00144 0.00127
O12 -0.00093 -0.00062 -0.00041
O13 0.00098 0.00127 0.00053
O14 -0.00161 -0.00367 0.00065
O15 -0.00092 -0.00098 -0.00114
O16 0.00104 -0.00015 0.00191
O17 -0.00100 -0.00690 0.00471
O18 0.00113 -0.00166 0.00374
O19 0.00041 0.00320 -0.00363
O20 0.00014 -0.00042 -0.00075
O21 0.00047 -0.00025 -0.00200
O22 -0.00106 0.00436 0.00136
O23 -0.00070 -0.00205 -0.00116
O24 -0.00090 -0.00324 -0.00031
O25 -0.01490 0.04541 0.04239
O26 -0.00138 -0.00065 0.00385
O27 0.00110 0.00322 -0.00356
O28 0.00027 0.00084 -0.00350
O29 0.00045 0.00051 -0.00203
O30 0.06391 -0.07917 -0.11216
O31 -0.00014 0.00068 -0.00053
O32 -0.09979 0.29800 0.16560
Mg1 -0.00019 -0.00003 0.00129
Mg2 0.00006 0.00109 0.00008
Mg3 -0.00010 0.00000 0.00098
Mg4 -0.00513 -0.00180 0.00506

O32 moved by -0.00212 -0.00145 0.01478; energy -32249.286519
Li1 0.00001 0.00121 -0.00311
Li2 0.00021 -0.00227 0.00234
Li3 -0.00731 0.00566 -0.00205
Li4 0.00053 -0.00065 -0.00050
Li5 0.00006 -0.00673 0.00365
Li6 0.00823 0.00713 -0.00353
Li7 -0.00565 0.00169 -0.00854
Li8 0.00007 0.00027 -0.00167
Li9 -0.00315 0.01257 0.00486
Li10 0.00054 0.00005 -0.00213
Li11 0.00069 -0.00599 -0.00510
Li12 0.00037 0.00150 -0.00264
Li13 0.00182 0.00109 0.00139
Li14 -0.00119 0.00126 -0.00255
Li15 0.00013 -0.00102 0.00062
Li16 -0.00059 -0.00013 -0.00017
N1 0.00006 0.00047 0.01733
N2 -0.00217 0.00125 -0.00795
N3 0.00000 0.00044 0.00229
N4 -0.00149 0.00190 -0.00433
N5 0.00201 -0.00184 0.00424
N6 0.00166 -0.00278 -0.00358
N7 -0.14486 0.09106 0.45539
N8 0.00198 -0.00251 -0.00531
O1 -0.00001 0.00378 -0.00662
O2 -0.00577 0.00718 0.00699
O3 -0.00003 -0.00294 0.00283
O4 -0.00004 -0.00105 0.00428
O5 0.00110 0.00112 0.00326
O6 0.00068 -0.00210 -0.00200
O7 -0.00236 0.00112 0.00325
O8 0.00043 -0.00247 -0.00871
O9 -0.00146 0.00214 -0.00165
O10 0.00370 0.00725 0.00508
O11 0.00086 -0.00448 0.00601
O12 -0.00081 0.00201 0.00393
O13 0.00204 0.00228 0.00524
O14 -0.00060 -0.00146 -0.00128
O15 -0.00063 0.00033 0.00006
O16 -0.00059 0.00013 -0.00282
O17 0.00162 0.00337 -0.00126
O18 0.00261 -0.00691 0.00026
O19 0.00209 0.00068 0.00360
O20 0.00011 0.00197 0.00308
O21 -0.00217 0.00038 0.00311
O22 -0.00113 -0.00181 -0.00218
O23 -0.00032 -0.00108 0.00086
O24 -0.00096 0.00126 -0.00391
O25 -0.05033 -0.01900 0.15977
O26 -0.00463 -0.00912 0.00610
O27 -0.00193 0.00034 0.00257
O28 -0.00011 -0.00047 0.00852
O29 -0.00108 0.00138 0.00358
O30 -0.02988 0.08042 0.01398
O31 0.00037 0.00122 0.00250
O32 0.22771 -0.16354 -0.63406
Mg1 0.00020 -0.00285 -0.00637
Mg2 0.00017 -0.00305 0.00086
Mg3 -0.00028 -0.00025 -0.00480
Mg4 0.00951 0.00069 -0.01299

O32 moved by 0.00212 0.00145 -0.01478; energy -32249.286784
Li1 0.00097 -0.00031 0.00240
Li2 0.00040 0.00138 -0.00239
Li3 0.00760 -0.00517 0.00178
Li4 0.00019 0.00086 0.00311
Li5 0.00035 0.00554 -0.00322
Li6 -0.00847 -0.00701 0.00310
Li7 0.00600 -0.00109 0.00843
Li8 0.00009 0.00137 0.00258
Li9 0.00341 -0.01242 -0.00745
Li10 -0.00074 0.00014 0.00221
Li11 -0.00003 0.00543 0.00566
Li12 -0.00050 0.00035 0.00340
Li13 -0.00246 -0.00119 -0.00474
Li14 0.00024 -0.00081 0.00250
Li15 0.00051 0.00046 -0.00030
Li16 0.00003 -0.00046 -0.00019
N1 0.00183 -0.00151 -0.02297
N2 0.00134 -0.00021 0.00554
N3 -0.00366 0.00342 -0.00935
N4 0.00075 0.00174 0.00415
N5 -0.00338 0.00284 -0.00875
N6 -0.00446 0.00006 0.00956
N7 0.12709 -0.07326 -0.40991
N8 -0.00414 -0.00123 0.01212
O1 0.00009 -0.00475 0.00840
O2 0.00577 -0.00732 -0.00805
O3 -0.00073 0.00035 -0.00211
O4 0.00058 0.00034 -0.00389
O5 -0.00011 0.00018 -0.00210
O6 -0.00087 0.00152 0.00236
O7 0.00232 -0.00142 -0.00370
O8 -0.00186 0.00341 0.01166
O9 0.00276 -0.00438 0.00459
O10 -0.00385 -0.00776 -0.00451
O11 -0.00060 0.00173 -0.00315
O12 -0.00077 0.00001 -0.00352
O13 0.00022 0.00104 -0.00275
O14 0.00046 0.00025 0.00152
O15 -0.00107 -0.00132 -0.00186
O16 0.00204 0.00166 0.00490
O17 0.00028 -0.00495 0.00426
O18 -0.00352 0.00603 -0.00027
O19 -0.00039 0.00308 -0.00692
O20 -0.00002 0.00002 -0.00334
O21 0.00236 -0.00125 -0.00521
O22 0.00168 0.00286 0.00442
O23 -0.00062 -0.00126 -0.00244
O24 0.00128 -0.00052 0.00433
O25 0.04657 0.01878 -0.15112
O26 0.00589 0.00878 -0.00509
O27 0.00263 0.00214 -0.00467
O28 0.00049 -0.00005 -0.00884
O29 0.00135 -0.00111 -0.00495
O30 0.02931 -0.07728 -0.01227
O31 -0.00054 -0.00181 -0.00304
O32 -0.20474 0.14173 0.58027
Mg1 0.00008 0.00091 0.00414
Mg2 -0.00039 -0.00021 -0.00030
Mg3 -0.00044 -0.00011 0.00339
Mg4 -0.00856 0.00178 0.01259

Mg1 moved by 0.01500 0.00000 -0.00001; energy -32249.289926
Li1 0.00212 -0.00678 0.00274
Li2 0.00845 -0.00112 -0.00003
Li3 0.00144 0.00017 -0.00006
Li4 0.00176 0.00617 0.00341
Li5 -0.01216 -0.00097 0.00042
Li6 -0.00146 -0.00015 -0.00034
Li7 0.00280 -0.01011 -0.00180
Li8 0.00162 -0.00664 -0.00223
Li9 -0.00033 0.00010 -0.00141
Li10 -0.00029 0.00010 0.00010
Li11 0.00000 -0.00069 -0.00045
Li12 0.00151 0.00709 -0.00207
Li13 0.00015 0.00027 -0.00175
Li14 0.00002 0.00042 -0.00004
Li15 0.00064 0.00039 0.00081
Li16 0.00224 -0.01172 0.00171
N1 -0.00099 0.00019 -0.00141
N2 -0.00876 -0.00766 -0.01540
N3 -0.00211 0.00398 -0.00412
N4 0.00367 0.00976 0.01187
N5 -0.00106 -0.00183 -0.00319
N6 -0.00112 -0.00169 0.00313
N7 0.00261 -0.00163 -0.00189
N8 -0.00143 -0.00146 0.00369
O1 0.00040 0.00030 0.00008
O2 0.04203 0.00205 0.02097
O3 -0.00145 0.00038 -0.00673
O4 -0.01054 -0.00087 0.00090
O5 -0.00339 -0.00497 -0.00880
O6 0.00080 0.00081 -0.00038
O7 0.00022 0.00026 -0.00032
O8 -0.00189 -0.00003 0.00045
O9 0.00179 -0.00246 0.00210
O10 0.03876 0.00217 -0.01802
O11 0.00263 -0.00355 0.00862
O12 -0.01196 0.00124 -0.00038
O13 0.00320 0.00704 0.01336
O14 -0.00094 -0.00136 0.00095
O15 -0.00267 -0.00483 -0.00345
O16 -0.00106 0.00066 0.00179
O17 0.00008 0.00001 0.00174
O18 -0.00045 -0.00123 -0.00089
O19 0.00066 0.00192 -0.00174
O20 0.02092 0.00070 -0.00087
O21 0.00026 -0.00028 -0.00141
O22 0.00112 -0.00035 0.00112
O23 0.00175 0.00362 0.00172
O24 0.00229 0.00057 0.00092
O25 -0.00070 -0.00033 0.00074
O26 0.00079 -0.00064 0.00161
O27 0.00051 0.00123 -0.00115
O28 0.02098 -0.00133 0.00073
O29 0.00020 -0.00005 -0.00055
O30 -0.00057 0.00096 0.00103
O31 -0.00026 -0.00082 -0.00037
O32 0.00121 0.00024 0.00051
Mg1 -0.17728 -0.02315 -0.00622
Mg2 0.00755 0.02156 -0.00506
Mg3 0.05879 0.00011 -0.00058
Mg4 0.00691 0.02428 0.00588

Mg1 moved by -0.01500 0.00000 0.00001; energy -32249.289922
Li1 -0.00104 0.00775 -0.00347
Li2 -0.00784 0.00025 0.00003
Li3 -0.00099 0.00021 -0.00026
Li4 -0.00098 -0.00601 -0.00082
Li5 0.01252 -0.00012 -0.00007
Li6 0.00104 0.00013 -0.00005
Li7 -0.00240 0.01080 0.00177
Li8 -0.00154 0.00822 0.00312
Li9 0.00062 -0.00008 -0.00115
Li10 0.00008 0.00010 0.00003
Li11 0.00065 0.00018 0.00100
Li12 -0.00173 -0.00520 0.00282
Li13 -0.00081 -0.00038 -0.00160
Li14 -0.00097 0.00003 0.00000
Li15 0.00001 -0.00094 -0.00053
Li16 -0.00287 0.01101 -0.00200
N1 0.00284 -0.00119 -0.00444
N2 0.00792 0.00860 0.01310
N3 -0.00156 -0.00005 -0.00300
N4 -0.00448 -0.00618 -0.01208
N5 -0.00027 0.00300 -0.00135
N6 -0.00175 -0.00094 0.00293
N7 -0.00015 -0.00094 -0.00044
N8 -0.00076 -0.00221 0.00321
O1 -0.00028 -0.00133 0.00181
O2 -0.03873 -0.00173 -0.01900
O3 0.00072 -0.00296 0.00748
O4 0.01111 -0.00001 -0.00058
O5 0.00435 0.00631 0.01002
O6 -0.00099 -0.00157 0.00078
O7 -0.00021 -0.00060 -0.00019
O8 0.00035 0.00102 0.00256
O9 -0.00046 0.00016 0.00090
O10 -0.04217 -0.00306 0.02151
O11 -0.00239 0.00087 -0.00579
O12 0.01034 0.00096 0.00072
O13 -0.00079 -0.00367 -0.01093
O14 0.00078 0.00014 -0.00070
O15 0.00098 0.00385 0.00166
O16 0.00253 0.00113 0.00033
O17 0.00179 -0.00171 0.00134
O18 -0.00048 0.00030 0.00090
O19 0.00102 0.00182 -0.00161
O20 -0.02084 0.00172 0.00070
O21 -0.00002 -0.00061 -0.00074
O22 -0.00053 0.00142 0.00117
O23 -0.00268 -0.00593 -0.00331
O24 -0.00197 0.00014 -0.00048
O25 -0.00032 0.00045 0.00016
O26 0.00047 0.00020 -0.00058
O27 0.00022 0.00124 -0.00096
O28 -0.02058 0.00039 -0.00093
O29 0.00006 0.00029 -0.00087
O30 0.00042 0.00091 0.00144
O31 0.00008 0.00018 -0.00022
O32 -0.00132 -0.00043 -0.00003
Mg1 0.17746 0.02127 -0.00258
Mg2 -0.00766 -0.02502 0.00582
Mg3 -0.05953 -0.00048 -0.00054
Mg4 -0.00623 -0.02166 -0.00601

Mg1 moved by -0.00001 0.01500 0.00000; energy -32249.289605
Li1 -0.00731 0.00618 -0.00853
Li2 0.00067 -0.00027 -0.00005
Li3 0.00037 -0.00012 -0.00034
Li4 0.00677 0.00465 0.00879
Li5 -0.00012 -0.00908 -0.00040
Li6 -0.00039 -0.00029 -0.00044
Li7 -0.00987 0.00927 0.00791
Li8 -0.00755 0.00705 0.00888
Li9 0.00002 0.00228 -0.00145
Li10 0.00005 0.00453 0.00020
Li11 0.00039 0.00015 0.00039
Li12 0.00674 0.00526 -0.00747
Li13 -0.00020 0.00040 -0.00179
Li14 -0.00062 0.01258 0.00005
Li15 0.00023 0.00002 0.00008
Li16 -0.01113 0.00976 -0.00856
N1 0.00106 -0.00018 -0.00293
N2 -0.00434 -0.00642 -0.00200
N3 -0.00179 0.00201 -0.00380
N4 -0.00004 -0.00001 0.00023
N5 -0.00210 -0.00103 -0.00463
N6 -0.00381 0.00387 0.00419
N7 -0.00011 0.00022 0.00093
N8 -0.00160 -0.00009 0.00353
O1 0.00007 -0.00077 0.00122
O2 -0.00057 0.02557 -0.00049
O3 -0.00003 -0.00063 -0.00038
O4 -0.00003 -0.00103 -0.00146
O5 -0.00087 0.00311 0.00043
O6 0.00036 0.00048 0.00057
O7 0.00258 -0.00384 0.00056
O8 -0.00079 0.00025 0.00143
O9 0.00070 -0.00114 0.00148
O10 0.00025 0.02519 -0.00047
O11 -0.00015 -0.00028 0.00122
O12 -0.00076 -0.00008 0.00161
O13 0.00301 0.00662 0.00200
O14 -0.00021 -0.00077 0.00031
O15 -0.00057 0.00253 -0.00044
O16 0.00075 0.00127 0.00117
O17 0.00128 -0.00102 0.00256
O18 -0.00113 -0.01016 0.00103
O19 0.00088 0.00122 -0.00108
O20 0.00009 0.05153 0.00617
O21 0.00001 -0.00219 -0.00157
O22 0.00014 0.00078 0.00118
O23 0.00294 0.00425 -0.00144
O24 0.00090 0.00120 0.00238
O25 -0.00014 0.00025 -0.00049
O26 0.00000 -0.01019 -0.00006
O27 0.00007 -0.00019 -0.00051
O28 -0.00046 0.05882 -0.00622
O29 0.00085 -0.00237 -0.00197
O30 0.00029 0.00007 0.00081
O31 0.00045 -0.00207 -0.00025
O32 0.00059 -0.00102 -0.00168
Mg1 -0.02185 -0.21891 -0.00056
Mg2 0.02301 0.01707 -0.01741
Mg3 -0.00057 -0.01463 -0.00088
Mg4 0.02362 0.02040 0.01840

Mg1 moved by 0.00001 -0.01500 0.00000; energy -32249.289635
Li1 0.00822 -0.00521 0.00774
Li2 -0.00005 -0.00060 0.00000
Li3 0.00007 0.00047 0.00005
Li4 -0.00612 -0.00448 -0.00625
Li5 0.00047 0.00800 0.00080
Li6 -0.00003 0.00025 0.00008
Li7 0.01003 -0.00852 -0.00790
Li8 0.00779 -0.00548 -0.00806
Li9 0.00026 -0.00226 -0.00108
Li10 -0.00025 -0.00433 -0.00011
Li11 0.00026 -0.00065 0.00019
Li12 -0.00681 -0.00336 0.00816
Li13 -0.00045 -0.00050 -0.00155
Li14 -0.00033 -0.01212 -0.00013
Li15 0.00042 -0.00057 0.00023
Li16 0.01078 -0.01054 0.00832
N1 0.00078 -0.00083 -0.00287
N2 0.00359 0.00753 -0.00025
N3 -0.00187 0.00192 -0.00328
N4 -0.00070 0.00372 -0.00033
N5 0.00081 0.00223 0.00014
N6 0.00092 -0.00648 0.00185
N7 0.00255 -0.00278 -0.00320
N8 -0.00058 -0.00358 0.00336
O1 0.00006 -0.00023 0.00064
O2 0.00009 -0.02560 -0.00094
O3 -0.00072 -0.00193 0.00103
O4 0.00059 0.00038 0.00182
O5 0.00186 -0.00188 0.00074
O6 -0.00056 -0.00126 -0.00019
O7 -0.00254 0.00345 -0.00104
O8 -0.00074 0.00074 0.00157
O9 0.00062 -0.00114 0.00149
O10 0.00006 -0.02563 0.00060
O11 0.00036 -0.00239 0.00151
O12 -0.00083 0.00204 -0.00123
O13 -0.00078 -0.00335 0.00046
O14 0.00005 -0.00046 -0.00006
O15 -0.00113 -0.00355 -0.00137
O16 0.00071 0.00052 0.00093
O17 0.00058 -0.00066 0.00048
O18 0.00027 0.00923 -0.00101
O19 0.00080 0.00252 -0.00228
O20 -0.00023 -0.05671 -0.00773
O21 0.00021 0.00130 -0.00057
O22 0.00045 0.00028 0.00110
O23 -0.00391 -0.00665 -0.00014
O24 -0.00060 -0.00052 -0.00199
O25 -0.00088 -0.00012 0.00135
O26 0.00119 0.00975 0.00109
O27 0.00066 0.00267 -0.00163
O28 0.00090 -0.05208 0.00484
O29 -0.00057 0.00263 0.00058
O30 -0.00044 0.00180 0.00164
O31 -0.00064 0.00142 -0.00034
O32 -0.00068 0.00082 0.00213
Mg1 0.02230 0.21689 0.00130
Mg2 -0.02370 -0.02063 0.01824
Mg3 -0.00017 0.01425 -0.00049
Mg4 -0.02235 -0.01765 -0.01842

Mg1 moved by -0.00212 -0.00145 0.01478; energy -32249.290132
Li1 0.00478 -0.00610 -0.00093
Li2 -0.00099 -0.00044 0.00572
Li3 -0.00009 -0.00233 0.00419
Li4 0.00321 0.00519 -0.00101
Li5 0.00276 -0.00009 0.03881
Li6 0.00018 -0.00268 0.00419
Li7 -0.00144 0.00892 -0.00386
Li8 -0.00330 0.00884 -0.00131
Li9 0.00021 -0.00011 -0.00223
Li10 -0.00012 -0.00017 -0.00110
Li11 0.00030 0.00077 0.00445
Li12 -0.00462 -0.00695 0.00054
Li13 -0.00043 -0.00004 -0.00224
Li14 -0.00053 -0.00062 -0.00097
Li15 0.00046 0.00034 0.00377
Li16 0.00271 -0.00808 -0.00356
N1 -0.00126 0.00018 0.00362
N2 0.00932 0.00928 0.02925
N3 0.00013 -0.00072 0.00421
N4 0.00179 0.00910 0.01798
N5 0.00195 -0.00133 0.00735
N6 -0.00042 -0.00369 0.00292
N7 -0.00196 -0.00009 0.00734
N8 -0.00042 -0.00348 0.00368
O1 0.00044 0.00125 -0.00273
O2 0.01481 -0.00208 0.03672
O3 -0.00021 0.00070 -0.00760
O4 0.00114 -0.00331 0.01019
O5 -0.00693 -0.00386 -0.00999
O6 -0.00039 0.00032 -0.00299
O7 -0.00044 0.00220 -0.00047
O8 0.00040 -0.00091 -0.00240
O9 -0.00017 0.00158 -0.00367
O10 -0.02776 -0.00424 0.04423
O11 -0.00319 0.00321 -0.00957
O12 0.00169 0.00384 0.01079
O13 0.00348 -0.00460 -0.01788
O14 0.00037 0.00040 -0.00264
O15 -0.00208 -0.00507 -0.00467
O16 -0.00031 0.00141 -0.00330
O17 0.00041 0.00192 -0.00444
O18 -0.00127 0.00051 0.00298
O19 0.00057 0.00174 -0.00291
O20 -0.00331 0.00761 0.02647
O21 0.00027 -0.00026 -0.00047
O22 0.00120 -0.00108 -0.00054
O23 -0.00271 -0.00718 -0.00534
O24 -0.00219 0.00100 -0.00498
O25 0.00006 0.00202 -0.00389
O26 0.00154 0.00045 0.00334
O27 -0.00006 0.00141 -0.00233
O28 -0.00195 -0.01674 0.02578
O29 -0.00010 0.00065 0.00005
O30 0.00117 -0.00109 -0.00083
O31 -0.00006 0.00166 -0.00056
O32 0.00151 -0.00238 -0.00485
Mg1 0.02644 0.02222 -0.14569
Mg2 -0.00981 -0.02442 -0.00398
Mg3 -0.00890 0.00098 -0.02441
Mg4 0.00414 0.01452 -0.00823

Mg1 moved by 0.00212 0.00145 -0.01478; energy -32249.290185
Li1 -0.00380 0.00705 0.00034
Li2 0.00158 -0.00043 -0.00579
Li3 0.00055 0.00273 -0.00452
Li4 -0.00250 -0.00499 0.00373
Li5 -0.00231 -0.00096 -0.03714
Li6 -0.00062 0.00268 -0.00459
Li7 0.00180 -0.00834 0.00368
Li8 0.00347 -0.00727 0.00234
Li9 0.00007 0.00013 -0.00036
Li10 -0.00009 0.00036 0.00121
Li11 0.00035 -0.00130 -0.00391
Li12 0.00452 0.00891 0.00032
Li13 -0.00023 -0.00006 -0.00114
Li14 -0.00041 0.00106 0.00092
Li15 0.00019 -0.00090 -0.00349
Li16 -0.00327 0.00752 0.00312
N1 0.00312 -0.00118 -0.00950
N2 -0.01020 -0.00838 -0.03205
N3 -0.00383 0.00463 -0.01138
N4 -0.00253 -0.00553 -0.01830
N5 -0.00327 0.00250 -0.01188
N6 -0.00247 0.00108 0.00321
N7 0.00439 -0.00245 -0.00963
N8 -0.00181 -0.00018 0.00329
O1 -0.00033 -0.00229 0.00464
O2 -0.01343 0.00221 -0.03667
O3 -0.00056 -0.00327 0.00832
O4 -0.00060 0.00262 -0.00990
O5 0.00801 0.00517 0.01120
O6 0.00019 -0.00106 0.00338
O7 0.00047 -0.00258 -0.00006
O8 -0.00194 0.00190 0.00544
O9 0.00150 -0.00388 0.00670
O10 0.02437 0.00339 -0.04111
O11 0.00347 -0.00594 0.01246
O12 -0.00327 -0.00184 -0.01048
O13 -0.00124 0.00799 0.02043
O14 -0.00051 -0.00160 0.00291
O15 0.00038 0.00412 0.00289
O16 0.00180 0.00040 0.00545
O17 0.00145 -0.00361 0.00751
O18 0.00037 -0.00144 -0.00290
O19 0.00112 0.00203 -0.00047
O20 0.00338 -0.00530 -0.02661
O21 -0.00003 -0.00063 -0.00173
O22 -0.00062 0.00215 0.00283
O23 0.00180 0.00492 0.00379
O24 0.00251 -0.00028 0.00541
O25 -0.00108 -0.00192 0.00480
O26 -0.00030 -0.00087 -0.00225
O27 0.00080 0.00108 0.00019
O28 0.00228 0.01639 -0.02595
O29 0.00038 -0.00041 -0.00153
O30 -0.00132 0.00294 0.00330
O31 -0.00012 -0.00233 -0.00005
O32 -0.00161 0.00217 0.00531
Mg1 -0.02425 -0.02431 0.13894
Mg2 0.00950 0.02108 0.00438
Mg3 0.00818 -0.00136 0.02317
Mg4 -0.00343 -0.01224 0.00775

Mg2 moved by 0.01500 0.00000 -0.00001; energy -32249.289981
Li1 -0.00002 0.00032 -0.00039
Li2 0.00172 -0.00731 -0.00289
Li3 0.00050 0.00064 0.00045
Li4 -0.01202 0.00031 0.00156
Li5 0.00150 0.00611 0.00322
Li6 -0.00050 -0.00056 -0.00088
Li7 0.00052 0.00038 -0.00005
Li8 0.00879 0.00069 0.00048
Li9 0.00241 -0.00904 0.00373
Li10 0.00511 0.01557 0.00410
Li11 -0.00070 -0.00024 0.00013
Li12 0.00042 0.00105 0.00037
Li13 0.00232 0.00859 -0.00635
Li14 0.00461 -0.01527 -0.00415
Li15 0.00134 -0.00012 0.00018
Li16 0.02872 -0.00026 -0.00024
N1 0.00059 -0.00004 -0.00263
N2 -0.00083 0.00292 -0.00070
N3 -0.01123 -0.00430 -0.01556
N4 -0.00002 -0.00062 -0.00076
N5 0.00505 0.00663 0.00756
N6 0.00016 -0.00190 0.00182
N7 0.00158 -0.00174 -0.00123
N8 -0.00256 -0.00126 0.00448
O1 -0.00008 -0.00045 0.00085
O2 -0.00719 0.00034 -0.00030
O3 -0.00174 -0.00017 0.00021
O4 0.00034 -0.00004 0.00132
O5 0.00301 0.00092 0.00099
O6 -0.00243 -0.00434 -0.00198
O7 -0.00063 0.00037 -0.00032
O8 -0.00068 0.00066 0.00109
O9 0.00339 -0.00356 0.00771
O10 0.02220 -0.00001 0.00031
O11 0.00150 -0.00250 0.00165
O12 0.04130 -0.00124 0.02064
O13 -0.00132 0.00141 0.00095
O14 0.00262 0.00386 0.00232
O15 0.00027 0.00047 -0.00137
O16 0.00382 0.00553 0.01192
O17 -0.00086 0.00100 -0.00448
O18 0.02038 0.00024 0.00010
O19 0.00104 0.00240 -0.00219
O20 0.04629 0.00350 -0.02411
O21 -0.00076 -0.00087 -0.00178
O22 0.00016 -0.00003 0.00112
O23 -0.00157 -0.00211 -0.00029
O24 -0.00372 -0.00424 -0.00766
O25 -0.00039 0.00010 0.00043
O26 -0.00856 -0.00019 0.00053
O27 0.00014 0.00062 -0.00045
O28 0.00017 -0.00060 -0.00115
O29 0.00094 0.00060 0.00014
O30 0.00004 0.00146 0.00117
O31 0.00053 -0.00086 -0.00021
O32 -0.00002 -0.00026 0.00051
Mg1 0.00771 0.02251 -0.00760
Mg2 -0.16963 -0.00138 0.00173
Mg3 0.00612 -0.02473 0.00606
Mg4 0.00021 0.00111 -0.00011

Mg2 moved by -0.01500 0.00000 0.00001; energy -32249.289984
Li1 0.00101 0.00058 -0.00028
Li2 -0.00103 0.00650 0.00288
Li3 -0.00006 -0.00028 -0.00073
Li4 0.01274 -0.00009 0.00136
Li5 -0.00120 -0.00713 -0.00255
Li6 0.00008 0.00053 0.00052
Li7 -0.00019 0.00020 -0.00004
Li8 -0.00864 0.00098 0.00038
Li9 -0.00221 0.00896 -0.00619
Li10 -0.00525 -0.01557 -0.00412
Li11 0.00136 -0.00027 0.00045
Li12 -0.00057 0.00079 0.00042
Li13 -0.00289 -0.00879 0.00307
Li14 -0.00562 0.01552 0.00399
Li15 -0.00069 -0.00043 0.00014
Li16 -0.02928 -0.00033 -0.00027
N1 0.00123 -0.00098 -0.00318
N2 0.00002 -0.00193 -0.00159
N3 0.00759 0.00825 0.00842
N4 -0.00070 0.00424 0.00063
N5 -0.00627 -0.00542 -0.01200
N6 -0.00302 -0.00073 0.00425
N7 0.00088 -0.00080 -0.00107
N8 0.00035 -0.00243 0.00244
O1 0.00021 -0.00055 0.00100
O2 0.00716 -0.00050 -0.00071
O3 0.00098 -0.00238 0.00045
O4 0.00015 -0.00064 -0.00094
O5 -0.00203 0.00036 0.00015
O6 0.00222 0.00356 0.00235
O7 0.00064 -0.00072 -0.00020
O8 -0.00088 0.00033 0.00191
O9 -0.00207 0.00128 -0.00475
O10 -0.02234 -0.00093 0.00007
O11 -0.00126 -0.00016 0.00110
O12 -0.04628 0.00369 -0.02345
O13 0.00357 0.00192 0.00149
O14 -0.00278 -0.00510 -0.00208
O15 -0.00197 -0.00146 -0.00043
O16 -0.00249 -0.00377 -0.00980
O17 0.00270 -0.00265 0.00748
O18 -0.02126 -0.00043 -0.00027
O19 0.00065 0.00135 -0.00119
O20 -0.04282 -0.00108 0.02063
O21 0.00098 -0.00001 -0.00037
O22 0.00044 0.00108 0.00116
O23 0.00065 -0.00022 -0.00131
O24 0.00402 0.00490 0.00798
O25 -0.00064 0.00002 0.00045
O26 0.00978 -0.00001 0.00051
O27 0.00058 0.00184 -0.00167
O28 0.00026 0.00011 0.00086
O29 -0.00066 -0.00035 -0.00156
O30 -0.00019 0.00041 0.00129
O31 -0.00070 0.00021 -0.00040
O32 -0.00006 0.00007 -0.00004
Mg1 -0.00751 -0.02422 0.00522
Mg2 0.16947 -0.00311 0.00598
Mg3 -0.00675 0.02459 -0.00760
Mg4 0.00060 0.00127 -0.00022

Mg2 moved by -0.00001 0.01500 0.00000; energy -32249.289216
Li1 0.00050 0.00286 0.00000
Li2 -0.00689 0.00475 0.00872
Li3 0.00007 0.00061 -0.00043
Li4 0.00045 -0.00878 0.00283
Li5 0.00714 0.00383 0.00841
Li6 -0.00008 0.00050 -0.00030
Li7 0.00008 0.01278 0.00045
Li8 0.00004 0.00100 0.00033
Li9 -0.00840 0.00558 -0.01014
Li10 0.01463 0.01155 0.01045
Li11 0.00011 -0.00058 -0.00018
Li12 -0.00012 0.00129 0.00039
Li13 0.00771 0.00498 -0.01058
Li14 -0.01498 0.01157 0.01028
Li15 0.00052 -0.00062 -0.00025
Li16 -0.00028 -0.00692 0.00106
N1 0.00042 0.00168 -0.00319
N2 -0.00038 0.00072 -0.00160
N3 -0.00542 -0.00349 -0.00347
N4 -0.00140 0.00064 -0.00260
N5 -0.00050 0.00022 -0.00155
N6 -0.00272 -0.00015 0.00458
N7 -0.00053 0.00428 -0.00008
N8 -0.00065 -0.00161 0.00294
O1 0.00025 -0.00136 0.00182
O2 0.00012 -0.00351 0.00068
O3 -0.00010 -0.00165 0.00165
O4 0.00069 -0.01036 0.00054
O5 0.00103 0.00160 0.00286
O6 0.00045 0.00176 0.00039
O7 0.00036 -0.00090 -0.00056
O8 -0.00097 -0.00148 0.00101
O9 0.00019 -0.00023 0.00117
O10 0.00008 0.05498 0.00796
O11 0.00016 -0.00138 0.00146
O12 -0.00269 0.02829 -0.00133
O13 0.00119 0.00206 0.00148
O14 0.00339 0.00423 -0.00100
O15 -0.00072 -0.00002 -0.00034
O16 0.00237 0.00464 0.00086
O17 0.00103 -0.00029 0.00058
O18 -0.00111 0.08870 -0.01327
O19 0.00081 0.00148 -0.00115
O20 0.00189 0.02801 -0.00157
O21 0.00003 -0.00054 -0.00088
O22 0.00074 -0.00145 0.00120
O23 -0.00057 -0.00156 -0.00056
O24 -0.00096 0.00169 -0.00029
O25 -0.00092 -0.00176 0.00144
O26 0.00051 -0.00286 -0.00089
O27 0.00074 0.00140 -0.00171
O28 -0.00032 -0.01003 0.00038
O29 0.00079 -0.00056 -0.00227
O30 0.00228 -0.00256 0.00185
O31 -0.00036 0.00006 -0.00012
O32 0.00049 -0.00279 -0.00141
Mg1 0.02366 0.01804 -0.01913
Mg2 0.00084 -0.26972 0.02214
Mg3 -0.02517 0.02154 -0.02000
Mg4 0.00051 0.00991 0.00095

Mg2 moved by 0.00001 -0.01500 0.00000; energy -32249.289251
Li1 0.00049 -0.00198 -0.00070
Li2 0.00743 -0.00556 -0.00866
Li3 0.00037 -0.00024 0.00012
Li4 0.00027 0.00903 0.00004
Li5 -0.00671 -0.00487 -0.00770
Li6 -0.00034 -0.00054 -0.00009
Li7 0.00026 -0.01228 -0.00050
Li8 0.00012 0.00065 0.00060
Li9 0.00876 -0.00563 0.00771
Li10 -0.01513 -0.01155 -0.01049
Li11 0.00054 0.00009 0.00074
Li12 -0.00003 0.00055 0.00039
Li13 -0.00845 -0.00514 0.00733
Li14 0.01433 -0.01132 -0.01047
Li15 0.00013 0.00009 0.00054
Li16 -0.00027 0.00636 -0.00140
N1 0.00139 -0.00270 -0.00262
N2 -0.00044 0.00028 -0.00074
N3 0.00169 0.00732 -0.00368
N4 0.00065 0.00295 0.00242
N5 -0.00082 0.00089 -0.00299
N6 -0.00011 -0.00249 0.00144
N7 0.00302 -0.00686 -0.00222
N8 -0.00155 -0.00207 0.00395
O1 -0.00011 0.00036 0.00005
O2 -0.00015 0.00350 -0.00173
O3 -0.00066 -0.00091 -0.00094
O4 -0.00012 0.00969 -0.00019
O5 -0.00004 -0.00028 -0.00170
O6 -0.00065 -0.00249 0.00001
O7 -0.00035 0.00057 0.00006
O8 -0.00058 0.00246 0.00197
O9 0.00116 -0.00208 0.00187
O10 -0.00008 -0.04851 -0.00626
O11 0.00009 -0.00131 0.00134
O12 0.00155 -0.02636 0.00210
O13 0.00107 0.00127 0.00098
O14 -0.00351 -0.00537 0.00123
O15 -0.00098 -0.00096 -0.00147
O16 -0.00086 -0.00281 0.00121
O17 0.00084 -0.00140 0.00251
O18 0.00023 -0.09947 0.01533
O19 0.00088 0.00227 -0.00220
O20 -0.00227 -0.02610 0.00170
O21 0.00019 -0.00034 -0.00126
O22 -0.00014 0.00251 0.00107
O23 -0.00036 -0.00076 -0.00103
O24 0.00126 -0.00094 0.00068
O25 -0.00012 0.00186 -0.00053
O26 0.00070 0.00241 0.00190
O27 -0.00003 0.00105 -0.00037
O28 0.00068 0.00955 -0.00068
O29 -0.00053 0.00081 0.00088
O30 -0.00245 0.00448 0.00058
O31 0.00019 -0.00071 -0.00047
O32 -0.00058 0.00259 0.00185
Mg1 -0.02291 -0.01966 0.01667
Mg2 -0.00115 0.26919 -0.02533
Mg3 0.02392 -0.02152 0.01834
Mg4 0.00030 -0.00751 -0.00122

Mg2 moved by -0.00212 -0.00145 0.01478; energy -32249.290058
Li1 0.00058 0.00042 -0.00151
Li2 -0.00309 0.00777 -0.00186
Li3 0.00035 0.00070 0.00355
Li4 0.00247 0.00117 0.04037
Li5 0.00329 0.00486 -0.00244
Li6 -0.00022 0.00101 0.00417
Li7 0.00014 -0.00095 -0.00120
Li8 -0.00121 0.00150 0.00589
Li9 0.00596 -0.00802 -0.00076
Li10 0.00247 0.00765 -0.00594
Li11 0.00082 -0.00285 0.00476
Li12 -0.00019 0.00095 -0.00030
Li13 -0.00680 -0.01024 -0.00006
Li14 -0.00428 0.01193 -0.00484
Li15 -0.00008 -0.00279 0.00459
Li16 -0.00441 0.00146 -0.01240
N1 0.00173 -0.00241 -0.00263
N2 0.00110 -0.00207 0.00712
N3 0.01102 0.00977 0.02653
N4 0.00127 -0.00053 0.00966
N5 0.00302 0.00606 0.01333
N6 -0.00537 -0.00055 0.01131
N7 0.00193 -0.00378 -0.00100
N8 -0.00351 -0.00147 0.00964
O1 -0.00023 -0.00062 -0.00027
O2 0.00116 0.00313 0.00826
O3 -0.00053 0.00162 -0.00578
O4 0.00106 0.00107 0.00309
O5 -0.00128 0.00123 -0.00433
O6 -0.00152 -0.00483 -0.00346
O7 0.00158 -0.00220 -0.00225
O8 -0.00051 0.00072 0.00219
O9 -0.00306 0.00415 -0.00959
O10 -0.00281 0.00697 0.02697
O11 -0.00053 0.00146 -0.00416
O12 0.01447 -0.00266 0.03783
O13 0.00023 0.00220 -0.00335
O14 -0.00324 -0.00730 -0.00444
O15 -0.00095 0.00057 -0.00400
O16 0.00032 -0.00558 -0.01901
O17 0.00027 0.00141 -0.00606
O18 -0.00297 -0.02888 0.02843
O19 0.00125 0.00359 -0.00516
O20 -0.02777 -0.00318 0.04357
O21 0.00158 -0.00168 -0.00473
O22 0.00033 0.00275 0.00080
O23 -0.00001 -0.00008 -0.00336
O24 -0.00672 -0.00361 -0.00916
O25 -0.00085 0.00033 -0.00086
O26 0.00191 -0.00118 0.00875
O27 0.00106 0.00339 -0.00534
O28 -0.00060 0.00114 0.00303
O29 0.00203 -0.00184 -0.00574
O30 -0.00043 0.00337 0.00095
O31 0.00082 -0.00168 -0.00190
O32 -0.00041 0.00041 0.00094
Mg1 -0.00850 -0.02361 -0.00505
Mg2 0.02060 0.04768 -0.15372
Mg3 0.00695 -0.01765 -0.00642
Mg4 0.00038 -0.00015 -0.00265

Mg2 moved by 0.00212 0.00145 -0.01478; energy -32249.290018
Li1 0.00041 0.00048 0.00086
Li2 0.00368 -0.00855 0.00172
Li3 0.00010 -0.00032 -0.00384
Li4 -0.00184 -0.00100 -0.03886
Li5 -0.00293 -0.00592 0.00296
Li6 -0.00020 -0.00101 -0.00451
Li7 0.00019 0.00154 0.00110
Li8 0.00139 0.00016 -0.00495
Li9 -0.00563 0.00797 -0.00189
Li10 -0.00260 -0.00736 0.00616
Li11 -0.00014 0.00231 -0.00416
Li12 0.00005 0.00089 0.00112
Li13 0.00607 0.00997 -0.00337
Li14 0.00331 -0.01147 0.00492
Li15 0.00071 0.00221 -0.00426
Li16 0.00385 -0.00204 0.01201
N1 0.00013 0.00139 -0.00326
N2 -0.00188 0.00309 -0.00935
N3 -0.01453 -0.00574 -0.03313
N4 -0.00198 0.00417 -0.00976
N5 -0.00434 -0.00484 -0.01769
N6 0.00254 -0.00210 -0.00527
N7 0.00056 0.00119 -0.00138
N8 0.00128 -0.00222 -0.00267
O1 0.00035 -0.00041 0.00216
O2 -0.00120 -0.00315 -0.00925
O3 -0.00023 -0.00417 0.00643
O4 -0.00054 -0.00176 -0.00279
O5 0.00226 0.00004 0.00544
O6 0.00133 0.00403 0.00382
O7 -0.00158 0.00187 0.00174
O8 -0.00104 0.00028 0.00087
O9 0.00434 -0.00638 0.01245
O10 0.00272 -0.00776 -0.02662
O11 0.00076 -0.00412 0.00688
O12 -0.01762 0.00484 -0.03866
O13 0.00201 0.00111 0.00574
O14 0.00304 0.00599 0.00464
O15 -0.00074 -0.00160 0.00219
O16 0.00116 0.00728 0.02091
O17 0.00161 -0.00309 0.00907
O18 0.00216 0.02769 -0.02870
O19 0.00045 0.00018 0.00176
O20 0.03130 0.00554 -0.04660
O21 -0.00135 0.00080 0.00256
O22 0.00027 -0.00166 0.00150
O23 -0.00093 -0.00227 0.00174
O24 0.00692 0.00429 0.00949
O25 -0.00019 -0.00023 0.00178
O26 -0.00069 0.00075 -0.00765
O27 -0.00034 -0.00091 0.00321
O28 0.00099 -0.00164 -0.00339
O29 -0.00176 0.00212 0.00435
O30 0.00026 -0.00146 0.00153
O31 -0.00099 0.00102 0.00129
O32 0.00030 -0.00058 -0.00041
Mg1 0.00888 0.02176 0.00303
Mg2 -0.02280 -0.05088 0.15940
Mg3 -0.00770 0.01720 0.00526
Mg4 0.00043 0.00256 0.00232

Mg3 moved by 0.01500 0.00000 -0.00001; energy -32249.289924
Li1 0.00231 0.00753 -0.00325
Li2 -0.01193 0.00015 0.00013
Li3 -0.00104 0.00033 -0.00037
Li4 0.00174 -0.00639 -0.00093
Li5 0.00837 -0.00003 0.00036
Li6 0.00103 0.00025 -0.00017
Li7 0.00272 0.01100 0.00182
Li8 0.00175 0.00769 0.00287
Li9 0.00061 -0.00010 -0.00120
Li10 0.00041 0.00011 0.00002
Li11 0.00065 0.00013 0.00092
Li12 0.00139 -0.00555 0.00315
Li13 -0.00080 -0.00035 -0.00168
Li14 -0.00065 0.00006 0.00001
Li15 0.00001 -0.00099 -0.00061
Li16 0.00276 0.01023 -0.00173
N1 0.00284 -0.00117 -0.00457
N2 0.00371 0.00873 0.01095
N3 -0.00167 -0.00011 -0.00321
N4 -0.00864 -0.00615 -0.01422
N5 -0.00030 0.00302 -0.00148
N6 -0.00167 -0.00094 0.00304
N7 -0.00008 -0.00095 -0.00061
N8 -0.00069 -0.00225 0.00333
O1 -0.00027 -0.00132 0.00185
O2 0.04010 -0.00191 -0.01976
O3 0.00212 -0.00356 0.00756
O4 0.02101 0.00078 -0.00042
O5 0.00255 0.00607 0.01260
O6 -0.00099 -0.00156 0.00080
O7 -0.00023 -0.00060 -0.00026
O8 0.00030 0.00112 0.00273
O9 -0.00041 0.00009 0.00106
O10 0.04017 -0.00313 0.02022
O11 -0.00097 0.00025 -0.00578
O12 0.02013 0.00287 0.00101
O13 -0.00277 -0.00403 -0.00823
O14 0.00080 0.00020 -0.00067
O15 0.00130 0.00429 0.00161
O16 0.00257 0.00121 0.00047
O17 0.00183 -0.00175 0.00143
O18 -0.00022 0.00027 0.00103
O19 0.00101 0.00186 -0.00166
O20 -0.01085 0.00205 0.00083
O21 0.00012 -0.00061 -0.00081
O22 -0.00049 0.00134 0.00120
O23 -0.00237 -0.00557 -0.00338
O24 -0.00194 0.00016 -0.00042
O25 -0.00033 0.00040 0.00028
O26 0.00063 0.00020 -0.00047
O27 0.00019 0.00127 -0.00100
O28 -0.01083 -0.00008 -0.00086
O29 0.00024 0.00028 -0.00094
O30 0.00042 0.00093 0.00149
O31 0.00005 0.00020 -0.00030
O32 -0.00140 -0.00037 0.00010
Mg1 0.05931 -0.00113 -0.00118
Mg2 0.00625 -0.02626 0.00632
Mg3 -0.17696 0.02354 -0.00287
Mg4 0.00717 -0.02168 -0.00616

Mg3 moved by -0.01500 0.00000 0.00001; energy -32249.289935
Li1 -0.00140 -0.00657 0.00252
Li2 0.01254 -0.00102 -0.00045
Li3 0.00149 0.00004 0.00005
Li4 -0.00110 0.00656 0.00353
Li5 -0.00801 -0.00106 0.00030
Li6 -0.00146 -0.00027 -0.00023
Li7 -0.00246 -0.01031 -0.00185
Li8 -0.00151 -0.00612 -0.00198
Li9 -0.00033 0.00012 -0.00134
Li10 -0.00062 0.00008 0.00009
Li11 0.00002 -0.00064 -0.00037
Li12 -0.00146 0.00745 -0.00239
Li13 0.00015 0.00025 -0.00169
Li14 -0.00029 0.00040 -0.00003
Li15 0.00063 0.00045 0.00090
Li16 -0.00326 -0.01093 0.00145
N1 -0.00099 0.00017 -0.00127
N2 -0.00461 -0.00776 -0.01334
N3 -0.00200 0.00403 -0.00391
N4 0.00790 0.00971 0.01410
N5 -0.00102 -0.00184 -0.00307
N6 -0.00117 -0.00167 0.00301
N7 0.00254 -0.00160 -0.00172
N8 -0.00153 -0.00145 0.00358
O1 0.00039 0.00031 0.00004
O2 -0.04348 0.00222 0.02177
O3 -0.00289 0.00102 -0.00683
O4 -0.02048 -0.00192 0.00088
O5 -0.00141 -0.00472 -0.01148
O6 0.00080 0.00080 -0.00040
O7 0.00025 0.00026 -0.00025
O8 -0.00185 -0.00013 0.00028
O9 0.00173 -0.00238 0.00194
O10 -0.03707 0.00223 -0.01680
O11 0.00124 -0.00297 0.00863
O12 -0.02169 -0.00042 -0.00053
O13 0.00500 0.00739 0.01075
O14 -0.00095 -0.00142 0.00093
O15 -0.00299 -0.00526 -0.00341
O16 -0.00109 0.00060 0.00165
O17 0.00005 0.00005 0.00165
O18 -0.00060 -0.00120 -0.00101
O19 0.00068 0.00190 -0.00170
O20 0.01095 0.00011 -0.00117
O21 0.00008 -0.00028 -0.00134
O22 0.00108 -0.00029 0.00109
O23 0.00144 0.00326 0.00180
O24 0.00226 0.00054 0.00086
O25 -0.00069 -0.00029 0.00063
O26 0.00053 -0.00064 0.00149
O27 0.00053 0.00118 -0.00110
O28 0.01117 -0.00061 0.00052
O29 0.00006 -0.00004 -0.00048
O30 -0.00058 0.00095 0.00098
O31 -0.00023 -0.00084 -0.00030
O32 0.00129 0.00018 0.00038
Mg1 -0.05901 -0.00082 -0.00077
Mg2 -0.00661 0.02281 -0.00557
Mg3 0.17630 -0.02382 -0.00507
Mg4 -0.00624 0.02430 0.00604

Mg3 moved by -0.00001 0.01500 0.00000; energy -32249.289600
Li1 0.00812 0.00566 -0.00851
Li2 0.00064 -0.00891 -0.00040
Li3 0.00004 -0.00009 -0.00038
Li4 -0.00659 0.00548 0.00929
Li5 -0.00027 -0.00031 0.00012
Li6 -0.00005 -0.00034 -0.00040
Li7 0.01050 0.00953 0.00812
Li8 0.00728 0.00618 0.00822
Li9 -0.00004 0.00043 -0.00136
Li10 -0.00011 0.01252 0.00013
Li11 0.00017 0.00005 0.00020
Li12 -0.00739 0.00580 -0.00761
Li13 -0.00017 0.00225 -0.00188
Li14 -0.00051 0.00466 0.00013
Li15 0.00045 0.00015 0.00028
Li16 0.00991 0.00841 -0.00801
N1 -0.00030 0.00089 -0.00091
N2 -0.00001 -0.00120 -0.00061
N3 -0.00312 0.00080 -0.00572
N4 -0.00424 -0.00504 -0.00112
N5 -0.00068 0.00019 -0.00265
N6 -0.00198 0.00044 0.00308
N7 0.00140 -0.00092 -0.00116
N8 -0.00328 0.00329 0.00456
O1 0.00037 -0.00028 -0.00001
O2 0.00040 0.02548 -0.00035
O3 -0.00069 -0.00011 0.00009
O4 -0.00044 0.05930 -0.00590
O5 0.00238 0.00557 0.00167
O6 -0.00001 -0.00038 0.00023
O7 0.00062 -0.00192 -0.00022
O8 -0.00022 -0.00036 -0.00031
O9 0.00106 -0.00152 0.00261
O10 -0.00033 0.02548 -0.00045
O11 0.00048 -0.00073 0.00063
O12 -0.00081 0.05160 0.00634
O13 -0.00034 0.00409 0.00078
O14 0.00014 0.00002 0.00066
O15 0.00249 0.00476 -0.00143
O16 0.00138 0.00173 0.00303
O17 0.00089 -0.00060 0.00140
O18 0.00018 -0.01043 0.00085
O19 0.00048 0.00040 -0.00106
O20 0.00064 -0.00017 0.00128
O21 0.00079 -0.00290 -0.00231
O22 0.00062 -0.00030 0.00069
O23 -0.00018 0.00188 -0.00040
O24 0.00033 0.00072 0.00051
O25 -0.00050 -0.00025 0.00077
O26 0.00117 -0.00993 0.00008
O27 0.00042 0.00057 -0.00046
O28 0.00022 -0.00084 -0.00181
O29 0.00005 -0.00167 -0.00121
O30 -0.00021 0.00118 0.00128
O31 0.00237 -0.00391 0.00048
O32 -0.00001 -0.00028 0.00015
Mg1 0.00039 -0.01542 -0.00129
Mg2 -0.02453 0.01971 -0.01867
Mg3 0.02346 -0.22045 0.00048
Mg4 -0.02278 0.02013 0.01844

Mg3 moved by 0.00001 -0.01500 0.00000; energy -32249.289606
Li1 -0.00704 -0.00470 0.00773
Li2 -0.00003 0.00805 0.00013
Li3 0.00041 0.00044 0.00009
Li4 0.00737 -0.00532 -0.00676
Li5 0.00064 -0.00078 0.00050
Li6 -0.00037 0.00030 0.00004
Li7 -0.00998 -0.00878 -0.00811
Li8 -0.00719 -0.00459 -0.00738
Li9 0.00032 -0.00040 -0.00117
Li10 -0.00010 -0.01231 -0.00006
Li11 0.00049 -0.00055 0.00037
Li12 0.00717 -0.00389 0.00830
Li13 -0.00048 -0.00235 -0.00146
Li14 -0.00044 -0.00420 -0.00018
Li15 0.00019 -0.00069 0.00004
Li16 -0.01066 -0.00915 0.00775
N1 0.00212 -0.00189 -0.00488
N2 -0.00082 0.00229 -0.00168
N3 -0.00052 0.00315 -0.00134
N4 0.00358 0.00877 0.00106
N5 -0.00063 0.00099 -0.00186
N6 -0.00085 -0.00306 0.00296
N7 0.00105 -0.00165 -0.00114
N8 0.00103 -0.00696 0.00234
O1 -0.00024 -0.00072 0.00186
O2 0.00003 -0.02552 -0.00110
O3 -0.00010 -0.00243 0.00055
O4 0.00090 -0.05270 0.00518
O5 -0.00142 -0.00432 -0.00052
O6 -0.00018 -0.00039 0.00016
O7 -0.00062 0.00158 -0.00029
O8 -0.00130 0.00135 0.00330
O9 0.00026 -0.00075 0.00035
O10 -0.00021 -0.02592 0.00061
O11 -0.00023 -0.00196 0.00212
O12 -0.00082 -0.05677 -0.00722
O13 0.00260 -0.00084 0.00169
O14 -0.00030 -0.00126 -0.00041
O15 -0.00422 -0.00583 -0.00035
O16 0.00008 0.00004 -0.00095
O17 0.00098 -0.00108 0.00165
O18 -0.00107 0.00950 -0.00083
O19 0.00122 0.00337 -0.00232
O20 -0.00056 0.00210 -0.00157
O21 -0.00058 0.00203 0.00018
O22 -0.00003 0.00135 0.00158
O23 -0.00076 -0.00423 -0.00120
O24 -0.00002 -0.00002 -0.00010
O25 -0.00052 0.00038 0.00011
O26 0.00006 0.00948 0.00095
O27 0.00029 0.00188 -0.00166
O28 0.00015 0.00038 0.00150
O29 0.00023 0.00191 -0.00019
O30 0.00006 0.00070 0.00118
O31 -0.00253 0.00322 -0.00105
O32 -0.00009 0.00009 0.00032
Mg1 -0.00010 0.01347 -0.00092
Mg2 0.02482 -0.02335 0.01955
Mg3 -0.02415 0.21999 0.00103
Mg4 0.02313 -0.01739 -0.01846

Mg3 moved by -0.00212 -0.00145 0.01478; energy -32249.290146
Li1 -0.00430 -0.00784 -0.00033
Li2 0.00269 0.00002 0.03801
Li3 0.00063 -0.00251 0.00424
Li4 -0.00275 0.00773 -0.00035
Li5 -0.00099 -0.00079 0.00609
Li6 -0.00054 -0.00258 0.00416
Li7 0.00120 0.00609 -0.00440
Li8 0.00294 0.00596 -0.00214
Li9 0.00007 0.00009 -0.00183
Li10 -0.00019 -0.00074 -0.00088
Li11 0.00047 0.00038 0.00389
Li12 0.00408 -0.00555 0.00008
Li13 -0.00028 -0.00013 -0.00265
Li14 -0.00046 -0.00003 -0.00117
Li15 0.00029 0.00082 0.00434
Li16 -0.00379 -0.01049 -0.00301
N1 -0.00249 0.00069 0.00591
N2 0.00175 0.00804 0.01695
N3 0.00078 -0.00006 0.00591
N4 0.00939 0.01038 0.03034
N5 0.00106 -0.00209 0.00527
N6 -0.00068 -0.00304 0.00325
N7 -0.00068 -0.00057 0.00531
N8 -0.00020 -0.00415 0.00336
O1 0.00068 0.00168 -0.00357
O2 -0.02901 -0.00114 0.04409
O3 -0.00369 0.00335 -0.01065
O4 -0.00307 -0.01731 0.02637
O5 0.00270 -0.00567 -0.01860
O6 0.00034 0.00069 -0.00258
O7 0.00002 0.00183 -0.00049
O8 0.00056 -0.00164 -0.00369
O9 0.00007 0.00165 -0.00438
O10 0.01361 -0.00339 0.03680
O11 0.00026 0.00058 -0.00658
O12 -0.00291 0.00730 0.02652
O13 -0.00634 -0.00293 -0.00932
O14 -0.00034 0.00015 -0.00301
O15 -0.00308 -0.00661 -0.00551
O16 -0.00134 0.00152 -0.00405
O17 0.00027 0.00175 -0.00357
O18 0.00039 0.00043 0.00272
O19 0.00046 0.00204 -0.00295
O20 0.00108 0.00371 0.01028
O21 -0.00008 0.00005 -0.00034
O22 0.00175 -0.00180 -0.00098
O23 -0.00171 -0.00578 -0.00456
O24 -0.00126 0.00082 -0.00377
O25 -0.00019 0.00170 -0.00323
O26 -0.00030 0.00019 0.00358
O27 0.00004 0.00110 -0.00231
O28 0.00239 -0.00331 0.01011
O29 0.00026 0.00035 -0.00007
O30 0.00066 -0.00058 -0.00050
O31 -0.00050 0.00203 -0.00055
O32 0.00146 -0.00165 -0.00378
Mg1 -0.00823 0.00025 -0.02480
Mg2 0.00810 -0.01909 -0.00554
Mg3 0.02415 0.01714 -0.14500
Mg4 -0.00522 0.02102 -0.00650

Mg3 moved by 0.00212 0.00145 -0.01478; energy -32249.290187
Li1 0.00533 0.00886 -0.00028
Li2 -0.00199 -0.00085 -0.03703
Li3 -0.00020 0.00291 -0.00458
Li4 0.00348 -0.00759 0.00307
Li5 0.00133 -0.00029 -0.00549
Li6 0.00013 0.00259 -0.00456
Li7 -0.00091 -0.00557 0.00423
Li8 -0.00277 -0.00432 0.00318
Li9 0.00021 -0.00007 -0.00074
Li10 -0.00002 0.00093 0.00099
Li11 0.00019 -0.00090 -0.00334
Li12 -0.00425 0.00745 0.00080
Li13 -0.00038 0.00002 -0.00075
Li14 -0.00049 0.00048 0.00113
Li15 0.00035 -0.00139 -0.00407
Li16 0.00321 0.00986 0.00257
N1 0.00432 -0.00167 -0.01172
N2 -0.00257 -0.00709 -0.01946
N3 -0.00445 0.00398 -0.01301
N4 -0.01019 -0.00686 -0.03096
N5 -0.00241 0.00325 -0.00987
N6 -0.00220 0.00043 0.00286
N7 0.00315 -0.00199 -0.00768
N8 -0.00205 0.00048 0.00363
O1 -0.00056 -0.00271 0.00546
O2 0.02574 0.00144 -0.04257
O3 0.00296 -0.00595 0.01144
O4 0.00358 0.01674 -0.02587
O5 -0.00174 0.00703 0.01984
O6 -0.00052 -0.00142 0.00299
O7 -0.00001 -0.00221 -0.00004
O8 -0.00209 0.00261 0.00669
O9 0.00125 -0.00393 0.00738
O10 -0.01227 0.00275 -0.03513
O11 -0.00003 -0.00327 0.00939
O12 0.00129 -0.00497 -0.02601
O13 0.00869 0.00625 0.01182
O14 0.00017 -0.00136 0.00326
O15 0.00141 0.00568 0.00375
O16 0.00280 0.00030 0.00617
O17 0.00161 -0.00345 0.00668
O18 -0.00124 -0.00136 -0.00264
O19 0.00124 0.00173 -0.00043
O20 -0.00099 -0.00174 -0.01063
O21 0.00031 -0.00095 -0.00187
O22 -0.00115 0.00284 0.00327
O23 0.00078 0.00350 0.00299
O24 0.00160 -0.00011 0.00424
O25 -0.00084 -0.00160 0.00415
O26 0.00149 -0.00062 -0.00249
O27 0.00069 0.00138 0.00017
O28 -0.00203 0.00280 -0.01048
O29 0.00003 -0.00011 -0.00140
O30 -0.00083 0.00246 0.00298
O31 0.00033 -0.00271 -0.00007
O32 -0.00157 0.00147 0.00429
Mg1 0.00855 -0.00220 0.02272
Mg2 -0.00832 0.01592 0.00591
Mg3 -0.02319 -0.01818 0.13911
Mg4 0.00605 -0.01863 0.00601

Mg4 moved by 0.01500 0.00000 -0.00001; energy -32249.290007
Li1 0.00886 0.00047 -0.00036
Li2 0.00184 -0.00693 0.00268
Li3 -0.00149 0.00000 -0.00030
Li4 0.00086 -0.00002 0.00139
Li5 0.00131 0.00613 -0.00256
Li6 0.00149 0.00003 0.00008
Li7 0.02890 0.00027 -0.00010
Li8 -0.00044 0.00096 0.00045
Li9 0.00257 -0.00889 -0.00513
Li10 0.00505 0.01648 -0.00522
Li11 0.00024 -0.00065 -0.00022
Li12 -0.01179 0.00084 0.00034
Li13 0.00189 0.00941 0.00248
Li14 0.00537 -0.01499 0.00470
Li15 0.00041 0.00020 0.00076
Li16 0.00010 -0.00043 -0.00017
N1 -0.00823 0.00708 0.01157
N2 0.00205 0.00120 -0.00012
N3 -0.00210 0.00158 -0.00362
N4 -0.00271 0.00115 -0.00090
N5 -0.00031 0.00098 -0.00230
N6 -0.00146 -0.00373 0.00329
N7 0.00677 -0.00918 -0.01307
N8 -0.00105 0.00050 0.00330
O1 0.00267 0.00209 -0.00638
O2 0.02215 -0.00017 -0.00062
O3 0.00014 -0.00190 0.00077
O4 0.04398 -0.00195 -0.02193
O5 -0.00117 0.00101 0.00089
O6 0.00011 -0.00093 0.00027
O7 -0.00125 0.00074 -0.00086
O8 0.00159 -0.00435 -0.01062
O9 0.00039 -0.00117 0.00146
O10 -0.00698 -0.00019 0.00026
O11 -0.00041 -0.00062 0.00082
O12 -0.00064 0.00135 -0.00089
O13 0.00277 0.00126 0.00079
O14 -0.00032 -0.00009 0.00011
O15 0.00028 0.00045 -0.00120
O16 0.00081 0.00067 0.00128
O17 0.00118 -0.00085 0.00159
O18 -0.00945 -0.00112 -0.00024
O19 0.00057 0.00069 -0.00117
O20 -0.00004 0.00066 0.00087
O21 0.00162 -0.00077 -0.00116
O22 0.00286 -0.00449 -0.00155
O23 -0.00162 -0.00218 -0.00054
O24 0.00019 0.00060 0.00009
O25 -0.00209 -0.00190 0.00776
O26 0.02172 -0.00169 0.00037
O27 0.00063 0.00247 -0.00167
O28 0.04260 0.00137 0.02022
O29 -0.00134 0.00042 -0.00068
O30 -0.00234 0.00553 0.00385
O31 0.00116 -0.00120 0.00025
O32 -0.00400 0.00533 0.00935
Mg1 0.00677 0.02190 0.00586
Mg2 -0.00031 -0.00150 0.00023
Mg3 0.00628 -0.02326 -0.00778
Mg4 -0.16663 0.00139 0.00324

Mg4 moved by -0.01500 0.00000 0.00001; energy -32249.289995
Li1 -0.00786 0.00040 -0.00039
Li2 -0.00130 0.00599 -0.00269
Li3 0.00195 0.00035 0.00001
Li4 -0.00014 0.00025 0.00123
Li5 -0.00088 -0.00728 0.00322
Li6 -0.00192 -0.00008 -0.00043
Li7 -0.02856 0.00033 -0.00016
Li8 0.00060 0.00069 0.00049
Li9 -0.00221 0.00902 0.00265
Li10 -0.00533 -0.01608 0.00518
Li11 0.00042 0.00015 0.00080
Li12 0.01164 0.00100 0.00072
Li13 -0.00264 -0.00942 -0.00577
Li14 -0.00626 0.01565 -0.00488
Li15 0.00023 -0.00074 -0.00044
Li16 -0.00065 -0.00015 -0.00019
N1 0.01002 -0.00801 -0.01740
N2 -0.00286 -0.00019 -0.00218
N3 -0.00154 0.00232 -0.00346
N4 0.00200 0.00248 0.00080
N5 -0.00102 0.00019 -0.00222
N6 -0.00139 0.00107 0.00277
N7 -0.00441 0.00665 0.01083
N8 -0.00117 -0.00419 0.00362
O1 -0.00255 -0.00311 0.00820
O2 -0.02218 0.00055 -0.00053
O3 -0.00091 -0.00063 -0.00012
O4 -0.04011 0.00087 0.01920
O5 0.00214 0.00030 0.00025
O6 -0.00030 0.00018 0.00012
O7 0.00126 -0.00108 0.00035
O8 -0.00296 0.00530 0.01364
O9 0.00092 -0.00110 0.00151
O10 0.00685 -0.00014 0.00029
O11 0.00065 -0.00206 0.00195
O12 -0.00089 0.00064 0.00128
O13 -0.00053 0.00207 0.00167
O14 0.00017 -0.00113 0.00013
O15 -0.00200 -0.00149 -0.00062
O16 0.00068 0.00113 0.00082
O17 0.00070 -0.00085 0.00147
O18 0.00856 -0.00005 0.00027
O19 0.00112 0.00307 -0.00221
O20 0.00007 0.00130 -0.00114
O21 -0.00140 -0.00012 -0.00099
O22 -0.00225 0.00551 0.00381
O23 0.00068 -0.00016 -0.00107
O24 0.00011 0.00010 0.00034
O25 0.00110 0.00205 -0.00694
O26 -0.02049 0.00056 0.00051
O27 0.00009 0.00000 -0.00046
O28 -0.04558 -0.00227 -0.02369
O29 0.00161 -0.00018 -0.00073
O30 0.00220 -0.00368 -0.00141
O31 -0.00134 0.00056 -0.00085
O32 0.00388 -0.00556 -0.00895
Mg1 -0.00637 -0.02407 -0.00823
Mg2 0.00008 -0.00171 0.00031
Mg3 -0.00712 0.02265 0.00625
Mg4 0.16741 0.00216 0.00342

Mg4 moved by -0.00001 0.01500 0.00000; energy -32249.289379
Li1 0.00054 0.00071 -0.00009
Li2 -0.00669 0.00366 -0.00814
Li3 0.00012 -0.00014 -0.00020
Li4 0.00040 0.00042 0.00122
Li5 0.00746 0.00428 -0.00798
Li6 -0.00007 -0.00024 0.00000
Li7 0.00010 -0.00625 -0.00156
Li8 0.00005 0.00313 -0.00010
Li9 -0.00801 0.00573 0.00722
Li10 0.01588 0.01202 -0.01183
Li11 0.00020 -0.00003 0.00059
Li12 -0.00003 -0.00723 0.00001
Li13 0.00842 0.00676 0.00750
Li14 -0.01557 0.01057 -0.01099
Li15 0.00048 -0.00009 0.00046
Li16 -0.00027 0.01245 -0.00035
N1 0.00453 -0.00755 -0.00410
N2 0.00075 0.00203 0.00130
N3 -0.00124 0.00379 -0.00327
N4 -0.00038 0.00216 0.00049
N5 0.00205 0.00569 -0.00086
N6 -0.00160 -0.00191 0.00338
N7 0.00118 -0.00288 -0.00076
N8 0.00028 -0.00369 0.00172
O1 0.00054 0.00115 0.00019
O2 0.00053 0.03859 -0.00428
O3 -0.00037 -0.00153 0.00047
O4 -0.00170 0.02663 0.00173
O5 0.00040 0.00025 0.00008
O6 -0.00274 -0.00453 0.00106
O7 -0.00007 -0.00009 -0.00045
O8 -0.00270 0.00579 0.00301
O9 0.00051 -0.00158 0.00175
O10 0.00000 -0.00336 -0.00113
O11 -0.00016 -0.00112 0.00024
O12 -0.00031 -0.00881 -0.00035
O13 0.00050 0.00069 -0.00085
O14 -0.00071 -0.00267 0.00010
O15 -0.00075 -0.00017 -0.00103
O16 0.00072 -0.00076 0.00064
O17 0.00110 -0.00180 0.00160
O18 -0.00069 -0.00337 0.00143
O19 0.00050 0.00186 -0.00097
O20 -0.00034 -0.00853 -0.00049
O21 -0.00049 0.00053 0.00080
O22 -0.00310 0.00526 0.00064
O23 -0.00075 -0.00196 -0.00133
O24 -0.00057 -0.00195 -0.00085
O25 -0.00088 0.00079 -0.00052
O26 -0.00019 0.08975 0.01243
O27 0.00044 0.00173 -0.00159
O28 0.00251 0.02666 0.00175
O29 0.00017 0.00052 -0.00080
O30 -0.00050 0.00366 0.00165
O31 -0.00063 0.00067 -0.00007
O32 0.00139 0.00282 0.00015
Mg1 0.02289 0.01788 0.01749
Mg2 -0.00019 0.00710 -0.00023
Mg3 -0.02313 0.01841 0.01786
Mg4 0.00020 -0.25180 -0.02381

Mg4 moved by 0.00001 -0.01500 0.00000; energy -32249.289358
Li1 0.00046 0.00018 -0.00059
Li2 0.00738 -0.00458 0.00819
Li3 0.00033 0.00051 -0.00012
Li4 0.00032 -0.00019 0.00140
Li5 -0.00717 -0.00544 0.00871
Li6 -0.00035 0.00022 -0.00039
Li7 0.00023 0.00680 0.00148
Li8 0.00011 -0.00147 0.00101
Li9 0.00821 -0.00565 -0.00966
Li10 -0.01576 -0.01162 0.01174
Li11 0.00046 -0.00048 -0.00004
Li12 -0.00012 0.00907 0.00100
Li13 -0.00898 -0.00678 -0.01073
Li14 0.01433 -0.00995 0.01079
Li15 0.00016 -0.00046 -0.00017
Li16 -0.00029 -0.01296 0.00003
N1 -0.00263 0.00645 -0.00179
N2 -0.00158 -0.00102 -0.00365
N3 -0.00239 0.00012 -0.00380
N4 -0.00035 0.00148 -0.00064
N5 -0.00342 -0.00454 -0.00365
N6 -0.00123 -0.00073 0.00265
N7 0.00127 0.00024 -0.00158
N8 -0.00246 -0.00003 0.00514
O1 -0.00045 -0.00218 0.00173
O2 -0.00055 -0.04489 0.00407
O3 -0.00039 -0.00103 0.00023
O4 0.00180 -0.02726 -0.00097
O5 0.00058 0.00105 0.00106
O6 0.00258 0.00384 -0.00069
O7 0.00008 -0.00024 -0.00006
O8 0.00113 -0.00476 -0.00003
O9 0.00080 -0.00069 0.00123
O10 -0.00013 0.00288 0.00165
O11 0.00040 -0.00158 0.00257
O12 -0.00129 0.01080 0.00073
O13 0.00176 0.00264 0.00332
O14 0.00055 0.00146 0.00014
O15 -0.00096 -0.00083 -0.00077
O16 0.00075 0.00255 0.00144
O17 0.00079 0.00009 0.00149
O18 -0.00019 0.00245 -0.00143
O19 0.00118 0.00188 -0.00237
O20 0.00044 0.01049 0.00021
O21 0.00069 -0.00139 -0.00291
O22 0.00366 -0.00414 0.00161
O23 -0.00019 -0.00037 -0.00026
O24 0.00087 0.00263 0.00124
O25 -0.00014 -0.00067 0.00145
O26 0.00121 -0.08073 -0.00979
O27 0.00028 0.00073 -0.00051
O28 -0.00167 -0.02709 -0.00163
O29 0.00010 -0.00027 -0.00060
O30 0.00035 -0.00176 0.00081
O31 0.00044 -0.00129 -0.00051
O32 -0.00148 -0.00293 0.00029
Mg1 -0.02305 -0.02016 -0.01998
Mg2 -0.00003 -0.01033 0.00083
Mg3 0.02284 -0.01911 -0.01950
Mg4 0.00074 0.25114 0.02058

Mg4 moved by -0.00212 -0.00145 0.01478; energy -32249.290146
Li1 -0.00062 -0.00038 0.00514
Li2 0.00436 -0.00671 -0.00113
Li3 0.00016 -0.00274 0.00458
Li4 0.00029 0.00031 0.00068
Li5 -0.00419 -0.00909 0.00031
Li6 -0.00022 -0.00299 0.00426
Li7 -0.00387 -0.00054 -0.01220
Li8 0.00015 0.00069 -0.00053
Li9 -0.00431 0.00900 -0.00281
Li10 -0.00785 -0.01514 -0.00203
Li11 0.00038 0.00080 0.00439
Li12 0.00110 0.00206 0.03697
Li13 0.00341 0.00720 -0.00417
Li14 0.00533 -0.00958 -0.00360
Li15 0.00017 0.00084 0.00432
Li16 -0.00034 -0.00118 -0.00125
N1 -0.00690 0.00521 0.02459
N2 0.00206 0.00169 0.00719
N3 -0.00255 0.00046 -0.00340
N4 0.00235 0.00293 0.00732
N5 -0.00172 -0.00178 -0.00228
N6 -0.00332 -0.00352 0.01047
N7 -0.00397 0.00837 0.02100
N8 -0.00409 -0.00418 0.01303
O1 0.00274 0.00394 -0.00831
O2 -0.00326 -0.01396 0.02561
O3 -0.00096 0.00105 -0.00422
O4 -0.02455 -0.00193 0.04115
O5 -0.00041 -0.00086 -0.00367
O6 0.00028 0.00232 -0.00010
O7 -0.00016 0.00051 -0.00275
O8 -0.00292 -0.00373 -0.01482
O9 0.00104 -0.00144 0.00037
O10 0.00092 -0.00303 0.00884
O11 -0.00034 0.00081 -0.00323
O12 -0.00158 0.00099 0.00331
O13 -0.00050 -0.00009 -0.00323
O14 -0.00005 0.00139 -0.00012
O15 -0.00204 -0.00289 -0.00271
O16 0.00052 0.00099 0.00175
O17 0.00133 -0.00085 0.00030
O18 0.00070 0.00099 0.00861
O19 0.00179 0.00500 -0.00783
O20 0.00079 0.00092 0.00265
O21 0.00197 0.00015 -0.00627
O22 0.00206 -0.00425 -0.00302
O23 -0.00156 -0.00359 -0.00290
O24 0.00045 0.00061 0.00100
O25 0.00027 0.00316 -0.01055
O26 -0.00260 0.00650 0.02651
O27 0.00083 0.00361 -0.00606
O28 0.01585 -0.00177 0.03684
O29 0.00188 0.00053 -0.00451
O30 0.00210 -0.00532 -0.00362
O31 0.00001 0.00031 -0.00364
O32 0.00897 -0.00619 -0.01318
Mg1 0.00290 0.01215 -0.00919
Mg2 -0.00002 -0.00141 -0.00204
Mg3 -0.00512 0.01941 -0.00673
Mg4 0.02290 0.00429 -0.14508

Mg4 moved by 0.00212 0.00145 -0.01478; energy -32249.290133
Li1 0.00164 0.00125 -0.00581
Li2 -0.00372 0.00578 0.00101
Li3 0.00030 0.00306 -0.00486
Li4 0.00042 -0.00007 0.00197
Li5 0.00452 0.00787 0.00025
Li6 -0.00022 0.00292 -0.00461
Li7 0.00421 0.00111 0.01207
Li8 0.00001 0.00098 0.00150
Li9 0.00457 -0.00888 0.00016
Li10 0.00774 0.01545 0.00227
Li11 0.00028 -0.00128 -0.00380
Li12 -0.00128 -0.00030 -0.03723
Li13 -0.00407 -0.00728 0.00069
Li14 -0.00629 0.01000 0.00369
Li15 0.00048 -0.00135 -0.00400
Li16 -0.00021 0.00060 0.00090
N1 0.00875 -0.00619 -0.03008
N2 -0.00287 -0.00069 -0.00950
N3 -0.00114 0.00343 -0.00376
N4 -0.00305 0.00070 -0.00739
N5 0.00035 0.00292 -0.00232
N6 0.00044 0.00088 -0.00435
N7 0.00635 -0.01079 -0.02297
N8 0.00189 0.00049 -0.00614
O1 -0.00262 -0.00493 0.01014
O2 0.00326 0.01379 -0.02675
O3 0.00019 -0.00356 0.00485
O4 0.02828 0.00088 -0.04337
O5 0.00138 0.00217 0.00478
O6 -0.00046 -0.00302 0.00051
O7 0.00018 -0.00086 0.00222
O8 0.00134 0.00470 0.01780
O9 0.00029 -0.00086 0.00263
O10 -0.00105 0.00257 -0.00828
O11 0.00058 -0.00348 0.00599
O12 0.00002 0.00100 -0.00300
O13 0.00276 0.00343 0.00568
O14 -0.00009 -0.00258 0.00039
O15 0.00032 0.00185 0.00088
O16 0.00097 0.00081 0.00041
O17 0.00055 -0.00086 0.00279
O18 -0.00158 -0.00193 -0.00854
O19 -0.00011 -0.00125 0.00446
O20 -0.00072 0.00104 -0.00299
O21 -0.00175 -0.00106 0.00414
O22 -0.00146 0.00527 0.00528
O23 0.00062 0.00126 0.00130
O24 -0.00012 0.00009 -0.00052
O25 -0.00128 -0.00301 0.01132
O26 0.00385 -0.00752 -0.02568
O27 -0.00011 -0.00113 0.00390
O28 -0.01695 0.00110 -0.03829
O29 -0.00160 -0.00030 0.00305
O30 -0.00222 0.00709 0.00602
O31 -0.00020 -0.00096 0.00305
O32 -0.00894 0.00595 0.01351
Mg1 -0.00252 -0.01396 0.00717
Mg2 -0.00020 -0.00183 0.00259
Mg3 0.00434 -0.01978 0.00556
Mg4 -0.02404 -0.00068 0.14930
```

The force constants are Φ(iα, jβ) = −ΔF(jβ)/Δu(iα), with the forces at rest taken off. In the first cell the force on Li1 changes by -0.06679 eV/Å along its shift, so its spring that way is 0.06679/0.015 = 4.453 eV/Å² from this one sense. The two senses are averaged, and symmetry supplies the other atoms.

An exact Φ is symmetric, and each row sums to zero over the atoms, since moving the whole crystal costs nothing. The raw one is asymmetric by 0.0025 eV/Å² in root mean square and 0.043 at most, and its sums miss zero by up to 0.01. Both faults were taken out. That repair, weighted by the masses and applied to a mode's eigenvector, measures the mode's noise, which is taken as no less than the root-mean-square asymmetry divided by the mode's mean mass, weighted by the squared displacements. For the lowest mode its size is 0.000363 eV/Å²/amu, which is worth 521.47 × √0.000363 = 9.9 cm⁻¹. A mode whose frequency is under its own noise can't be told from zero.

Each site's own block of Φ gives the springs that hold it when all other atoms stand still, and the frequencies at which it would rattle alone:

| Site | Atoms | Principal springs (eV/Å²) | Lone frequencies (cm⁻¹) |
| --- | --- | --- | --- |
| Li1 | 1 | 3.70 4.50 5.43 | 381 420 461 |
| Li2 | 1 | 2.80 4.27 5.76 | 331 409 475 |
| Li3 | 1 | 2.76 3.26 3.49 | 329 358 370 |
| Li4 | 1 | 3.51 4.42 6.72 | 371 416 513 |
| Li5 | 1 | 3.33 3.80 5.89 | 361 386 481 |
| Li6 | 1 | 2.81 3.27 3.51 | 332 358 371 |
| Li7 | 1 | 3.19 4.62 4.91 | 353 426 439 |
| Li8 | 1 | 3.75 4.97 6.01 | 383 441 485 |
| Li9 | 1 | 3.79 5.11 5.94 | 385 447 483 |
| Li10 | 1 | 2.86 4.38 5.04 | 335 414 445 |
| Li11 | 1 | 2.43 3.32 3.48 | 309 361 369 |
| Li12 | 1 | 3.31 4.05 5.93 | 360 399 482 |
| Li13 | 1 | 3.49 5.34 5.84 | 370 457 478 |
| Li14 | 1 | 2.91 4.41 4.95 | 338 416 441 |
| Li15 | 1 | 2.56 3.39 3.46 | 317 365 368 |
| Li16 | 1 | 3.13 4.67 4.90 | 350 428 438 |
| N1 | 1 | 26.68 73.99 78.93 | 720 1199 1238 |
| N2 | 1 | 26.41 72.96 78.86 | 716 1190 1237 |
| N3 | 1 | 26.63 74.39 78.56 | 719 1202 1235 |
| N4 | 1 | 26.45 73.28 78.74 | 717 1193 1236 |
| N5 | 1 | 26.68 74.99 78.27 | 720 1207 1233 |
| N6 | 1 | 26.83 75.18 78.72 | 722 1208 1236 |
| N7 | 1 | 26.70 74.56 78.54 | 720 1203 1235 |
| N8 | 1 | 26.85 75.35 78.63 | 722 1209 1235 |
| O1 | 1 | 5.71 13.35 53.70 | 312 476 955 |
| O2 | 1 | 8.70 11.05 13.78 | 385 433 484 |
| O3 | 1 | 5.73 13.40 54.34 | 312 477 961 |
| O4 | 1 | 8.30 10.21 13.19 | 376 417 474 |
| O5 | 1 | 4.38 14.62 49.37 | 273 498 916 |
| O6 | 1 | 4.73 16.27 53.96 | 283 526 958 |
| O7 | 1 | 4.84 15.62 55.63 | 287 515 972 |
| O8 | 1 | 4.52 15.06 50.23 | 277 506 924 |
| O9 | 1 | 5.61 13.53 54.36 | 309 479 961 |
| O10 | 1 | 8.93 11.30 13.56 | 390 438 480 |
| O11 | 1 | 5.65 13.36 53.91 | 310 477 957 |
| O12 | 1 | 7.94 9.93 13.57 | 367 411 480 |
| O13 | 1 | 4.40 14.82 48.99 | 273 502 912 |
| O14 | 1 | 4.72 16.28 54.23 | 283 526 960 |
| O15 | 1 | 4.37 17.08 54.79 | 273 539 965 |
| O16 | 1 | 4.72 14.98 50.76 | 283 505 929 |
| O17 | 1 | 5.65 13.59 54.36 | 310 481 961 |
| O18 | 1 | 7.80 10.67 13.56 | 364 426 480 |
| O19 | 1 | 5.64 13.54 54.18 | 310 480 960 |
| O20 | 1 | 7.41 9.87 14.33 | 355 410 493 |
| O21 | 1 | 4.70 15.39 51.76 | 283 511 938 |
| O22 | 1 | 4.51 16.31 55.89 | 277 526 975 |
| O23 | 1 | 4.38 16.49 55.37 | 273 529 970 |
| O24 | 1 | 4.51 14.75 51.70 | 277 501 937 |
| O25 | 1 | 5.76 13.44 53.50 | 313 478 954 |
| O26 | 1 | 7.80 10.84 13.03 | 364 429 471 |
| O27 | 1 | 5.60 13.57 53.78 | 309 480 956 |
| O28 | 1 | 7.68 10.04 14.05 | 361 413 489 |
| O29 | 1 | 4.73 15.60 51.46 | 284 515 935 |
| O30 | 1 | 4.53 16.30 55.66 | 277 526 973 |
| O31 | 1 | 4.80 16.05 55.11 | 286 522 968 |
| O32 | 1 | 4.30 14.89 51.05 | 270 503 931 |
| Mg1 | 1 | 9.65 11.18 15.18 | 329 354 412 |
| Mg2 | 1 | 10.13 11.32 18.28 | 337 356 452 |
| Mg3 | 1 | 9.60 11.09 15.37 | 328 352 415 |
| Mg4 | 1 | 9.79 11.13 17.08 | 331 353 437 |

#### The modes

Dividing Φ by the square roots of the two masses gives the dynamical matrix, whose eigenvalues are the squared frequencies. Three are the crystal's rigid translations, which leaves 177 optical modes. The matrix was first split by the point group's representations, so that each mode has a label however close two frequencies lie. By symmetry the optical modes are 177A, allowed in both Raman and infrared spectra.

For the highest mode the eigenvalue is 8.7513 eV/Å²/amu, and 521.47 × √8.7513 = 1542.6 cm⁻¹. These are transverse frequencies, without the field of a long polar wave. The number of atoms that take part is the inverse of the sum of the squares of their shares of the kinetic energy.

| Mode | cm⁻¹ | THz | Symmetry | Allowed in | Atoms taking part | Kinetic energy and motion |
| --- | --- | --- | --- | --- | --- | --- |
| 1 | 51.8 | 1.55 | A | Raman and infrared | 45.2 | O 60%, Li 18%, Mg 17% |
| 2 | 93.5 | 2.80 | A | Raman and infrared | 25.2 | O 78%, N 19%; shifts NO₃ groups |
| 3 | 103.3 | 3.10 | A | Raman and infrared | 25.2 | O 81%; turns NO₃ groups |
| 4 | 104.3 | 3.13 | A | Raman and infrared | 25.6 | O 75%, N 15%; shifts NO₃ groups |
| 5 | 107.5 | 3.22 | A | Raman and infrared | 33.1 | O 66% |
| 6 | 108.5 | 3.25 | A | Raman and infrared | 22.4 | O 80%, N 17%; shifts NO₃ groups |
| 7 | 110.8 | 3.32 | A | Raman and infrared | 25.0 | O 80%, N 15%; shifts NO₃ groups |
| 8 | 113.4 | 3.40 | A | Raman and infrared | 33.2 | O 72% |
| 9 | 116.1 | 3.48 | A | Raman and infrared | 22.8 | O 78%, N 18%; shifts NO₃ groups |
| 10 | 121.2 | 3.63 | A | Raman and infrared | 33.6 | O 74%; shifts NO₃ groups |
| 11 | 121.5 | 3.64 | A | Raman and infrared | 31.6 | O 65%; shifts NO₃ groups |
| 12 | 125.8 | 3.77 | A | Raman and infrared | 25.5 | O 82%; shifts NO₃ groups |
| 13 | 130.0 | 3.90 | A | Raman and infrared | 24.1 | O 83%; shifts NO₃ groups |
| 14 | 132.0 | 3.96 | A | Raman and infrared | 23.6 | O 81% |
| 15 | 134.5 | 4.03 | A | Raman and infrared | 22.9 | O 79% |
| 16 | 135.4 | 4.06 | A | Raman and infrared | 21.5 | O 80% |
| 17 | 139.2 | 4.17 | A | Raman and infrared | 38.2 | O 65% |
| 18 | 143.9 | 4.31 | A | Raman and infrared | 26.5 | O 84%; shifts NO₃ groups |
| 19 | 145.3 | 4.36 | A | Raman and infrared | 23.5 | O 82%; turns NO₃ groups |
| 20 | 148.3 | 4.44 | A | Raman and infrared | 23.7 | O 86% |
| 21 | 150.1 | 4.50 | A | Raman and infrared | 24.7 | O 78%; shifts NO₃ groups |
| 22 | 156.2 | 4.68 | A | Raman and infrared | 25.1 | O 81%, N 16%; shifts NO₃ groups |
| 23 | 158.4 | 4.75 | A | Raman and infrared | 22.5 | O 82%; turns NO₃ groups |
| 24 | 158.7 | 4.76 | A | Raman and infrared | 25.6 | O 85%; turns NO₃ groups |
| 25 | 162.7 | 4.88 | A | Raman and infrared | 28.5 | O 77% |
| 26 | 169.3 | 5.08 | A | Raman and infrared | 19.9 | O 83%; turns NO₃ groups |
| 27 | 171.8 | 5.15 | A | Raman and infrared | 25.4 | O 81% |
| 28 | 172.8 | 5.18 | A | Raman and infrared | 19.3 | O 85%; turns NO₃ groups |
| 29 | 174.1 | 5.22 | A | Raman and infrared | 20.5 | O 87%; turns NO₃ groups |
| 30 | 177.8 | 5.33 | A | Raman and infrared | 26.3 | O 80% |
| 31 | 178.5 | 5.35 | A | Raman and infrared | 17.5 | O 81% |
| 32 | 179.6 | 5.39 | A | Raman and infrared | 12.9 | O 87%; turns NO₃ groups |
| 33 | 180.5 | 5.41 | A | Raman and infrared | 23.3 | O 80% |
| 34 | 183.4 | 5.50 | A | Raman and infrared | 15.1 | O 83% |
| 35 | 184.4 | 5.53 | A | Raman and infrared | 22.1 | O 72% |
| 36 | 186.0 | 5.58 | A | Raman and infrared | 24.1 | O 60%, Mg 22% |
| 37 | 189.3 | 5.67 | A | Raman and infrared | 26.8 | O 82% |
| 38 | 193.8 | 5.81 | A | Raman and infrared | 27.0 | O 77%; turns NO₃ groups |
| 39 | 195.1 | 5.85 | A | Raman and infrared | 17.2 | O 82%; turns NO₃ groups |
| 40 | 199.9 | 5.99 | A | Raman and infrared | 25.3 | O 72%, Li 19% |
| 41 | 201.3 | 6.03 | A | Raman and infrared | 20.8 | O 79% |
| 42 | 203.9 | 6.11 | A | Raman and infrared | 16.6 | O 44%, Mg 36%, Li 16% |
| 43 | 205.8 | 6.17 | A | Raman and infrared | 17.0 | O 79%; shifts NO₃ groups |
| 44 | 208.8 | 6.26 | A | Raman and infrared | 31.2 | O 57%, Li 28% |
| 45 | 209.5 | 6.28 | A | Raman and infrared | 23.2 | O 53%, Li 34% |
| 46 | 211.2 | 6.33 | A | Raman and infrared | 28.5 | O 68%, Li 19% |
| 47 | 214.9 | 6.44 | A | Raman and infrared | 20.7 | O 71% |
| 48 | 218.5 | 6.55 | A | Raman and infrared | 18.2 | O 79% |
| 49 | 220.6 | 6.61 | A | Raman and infrared | 22.4 | O 68%, Mg 15% |
| 50 | 223.1 | 6.69 | A | Raman and infrared | 30.1 | O 71% |
| 51 | 226.2 | 6.78 | A | Raman and infrared | 19.3 | O 88%; turns NO₃ groups |
| 52 | 230.1 | 6.90 | A | Raman and infrared | 23.1 | O 63%, Mg 20% |
| 53 | 246.6 | 7.39 | A | Raman and infrared | 15.8 | O 81%; turns NO₃ groups |
| 54 | 256.5 | 7.69 | A | Raman and infrared | 10.9 | O 82%; turns NO₃ groups |
| 55 | 257.2 | 7.71 | A | Raman and infrared | 9.8 | O 87%; turns NO₃ groups |
| 56 | 262.1 | 7.86 | A | Raman and infrared | 17.0 | O 53%, Li 27%, Mg 19% |
| 57 | 264.3 | 7.92 | A | Raman and infrared | 24.4 | O 56%, Li 34% |
| 58 | 268.1 | 8.04 | A | Raman and infrared | 22.1 | O 51%, Li 41% |
| 59 | 276.9 | 8.30 | A | Raman and infrared | 15.8 | Mg 35%, Li 34%, O 31% |
| 60 | 280.1 | 8.40 | A | Raman and infrared | 6.9 | Li 61%, Mg 25% |
| 61 | 286.4 | 8.59 | A | Raman and infrared | 8.2 | Li 55%, Mg 32% |
| 62 | 293.9 | 8.81 | A | Raman and infrared | 13.7 | O 41%, Li 29%, Mg 29% |
| 63 | 296.1 | 8.88 | A | Raman and infrared | 2.3 | Li 85% |
| 64 | 302.8 | 9.08 | A | Raman and infrared | 3.0 | Li 81% |
| 65 | 309.1 | 9.27 | A | Raman and infrared | 16.2 | Li 42%, Mg 40%, O 18% |
| 66 | 311.0 | 9.32 | A | Raman and infrared | 13.8 | Li 68%, Mg 17% |
| 67 | 313.1 | 9.39 | A | Raman and infrared | 4.3 | Li 82% |
| 68 | 315.8 | 9.47 | A | Raman and infrared | 9.1 | Mg 46%, Li 28%, O 25% |
| 69 | 323.2 | 9.69 | A | Raman and infrared | 14.5 | Li 63%, O 29% |
| 70 | 328.6 | 9.85 | A | Raman and infrared | 3.6 | Li 81%, O 16% |
| 71 | 331.1 | 9.93 | A | Raman and infrared | 6.8 | Li 80%, O 17% |
| 72 | 332.7 | 9.97 | A | Raman and infrared | 16.0 | Li 67%, O 25% |
| 73 | 334.6 | 10.03 | A | Raman and infrared | 10.6 | Li 79% |
| 74 | 338.0 | 10.13 | A | Raman and infrared | 3.9 | Li 79%, O 19% |
| 75 | 342.1 | 10.25 | A | Raman and infrared | 4.2 | Li 83% |
| 76 | 343.7 | 10.30 | A | Raman and infrared | 18.9 | Li 56%, O 38% |
| 77 | 351.3 | 10.53 | A | Raman and infrared | 21.3 | Li 65%, O 29% |
| 78 | 351.7 | 10.54 | A | Raman and infrared | 6.7 | Li 82% |
| 79 | 354.5 | 10.63 | A | Raman and infrared | 11.9 | Li 74%, O 21% |
| 80 | 359.3 | 10.77 | A | Raman and infrared | 14.3 | Li 59%, O 36% |
| 81 | 361.6 | 10.84 | A | Raman and infrared | 17.8 | Li 77%, O 17% |
| 82 | 371.7 | 11.14 | A | Raman and infrared | 7.9 | Li 76%, O 21% |
| 83 | 375.8 | 11.27 | A | Raman and infrared | 11.5 | Li 70%, O 23% |
| 84 | 377.7 | 11.32 | A | Raman and infrared | 9.0 | Li 67%, O 26% |
| 85 | 381.7 | 11.44 | A | Raman and infrared | 14.7 | Li 51%, O 43% |
| 86 | 382.0 | 11.45 | A | Raman and infrared | 14.1 | Li 60%, O 36% |
| 87 | 384.8 | 11.53 | A | Raman and infrared | 7.2 | Li 70%, O 23% |
| 88 | 388.9 | 11.66 | A | Raman and infrared | 18.9 | Li 55%, O 38% |
| 89 | 391.8 | 11.74 | A | Raman and infrared | 17.7 | Li 57%, O 38% |
| 90 | 394.1 | 11.81 | A | Raman and infrared | 19.3 | Li 58%, O 39% |
| 91 | 395.2 | 11.85 | A | Raman and infrared | 15.8 | Li 78% |
| 92 | 400.0 | 11.99 | A | Raman and infrared | 14.3 | Li 84% |
| 93 | 401.1 | 12.02 | A | Raman and infrared | 15.3 | Li 83% |
| 94 | 407.7 | 12.22 | A | Raman and infrared | 12.7 | Li 76%, O 21% |
| 95 | 411.2 | 12.33 | A | Raman and infrared | 18.8 | Li 62%, O 29% |
| 96 | 416.1 | 12.47 | A | Raman and infrared | 16.9 | Li 50%, O 40% |
| 97 | 418.5 | 12.55 | A | Raman and infrared | 14.1 | Li 60%, O 31% |
| 98 | 428.8 | 12.85 | A | Raman and infrared | 9.8 | Li 73%, O 21% |
| 99 | 432.4 | 12.96 | A | Raman and infrared | 9.6 | Li 80%, O 18% |
| 100 | 438.6 | 13.15 | A | Raman and infrared | 19.3 | O 48%, Li 46% |
| 101 | 443.7 | 13.30 | A | Raman and infrared | 10.2 | O 54%, Li 31%; stretches Mg–O |
| 102 | 445.2 | 13.35 | A | Raman and infrared | 14.4 | O 44%, Li 33%, Mg 23%; stretches Mg–O |
| 103 | 461.1 | 13.82 | A | Raman and infrared | 9.8 | Li 70%, O 26% |
| 104 | 468.1 | 14.03 | A | Raman and infrared | 11.3 | Li 41%, O 30%, Mg 28%; stretches Mg–O |
| 105 | 473.8 | 14.20 | A | Raman and infrared | 13.1 | Li 76% |
| 106 | 476.1 | 14.27 | A | Raman and infrared | 5.1 | Li 73%, O 16% |
| 107 | 480.9 | 14.42 | A | Raman and infrared | 10.8 | O 49%, Li 33%, Mg 18%; stretches Mg–O |
| 108 | 484.5 | 14.52 | A | Raman and infrared | 13.9 | Li 56%, O 29%, Mg 15% |
| 109 | 488.3 | 14.64 | A | Raman and infrared | 14.0 | Li 60%, O 26% |
| 110 | 495.9 | 14.87 | A | Raman and infrared | 8.0 | Li 53%, O 43% |
| 111 | 501.8 | 15.04 | A | Raman and infrared | 11.3 | O 54%, Li 34%; stretches Mg–O |
| 112 | 505.4 | 15.15 | A | Raman and infrared | 17.7 | Li 44%, O 40%, Mg 15% |
| 113 | 508.0 | 15.23 | A | Raman and infrared | 13.0 | Li 65%, O 23% |
| 114 | 511.4 | 15.33 | A | Raman and infrared | 13.0 | Li 69%, O 19% |
| 115 | 513.4 | 15.39 | A | Raman and infrared | 15.1 | Li 50%, O 45% |
| 116 | 519.9 | 15.59 | A | Raman and infrared | 10.3 | O 56%, Li 29%; stretches Mg–O |
| 117 | 526.5 | 15.79 | A | Raman and infrared | 8.0 | O 64%, Li 34% |
| 118 | 530.2 | 15.89 | A | Raman and infrared | 12.6 | Li 68%, O 23% |
| 119 | 531.3 | 15.93 | A | Raman and infrared | 8.1 | O 46%, Li 45% |
| 120 | 538.6 | 16.15 | A | Raman and infrared | 10.6 | O 64%, Li 24%; stretches Mg–O |
| 121 | 541.4 | 16.23 | A | Raman and infrared | 11.8 | Li 68%, O 28% |
| 122 | 553.9 | 16.61 | A | Raman and infrared | 13.3 | Li 63%, Mg 28% |
| 123 | 559.9 | 16.79 | A | Raman and infrared | 16.2 | O 35%, Li 35%, Mg 29%; stretches Mg–O |
| 124 | 571.2 | 17.12 | A | Raman and infrared | 5.2 | O 74%, Li 21%; stretches Mg–O |
| 125 | 581.4 | 17.43 | A | Raman and infrared | 19.5 | O 44%, Li 38%, Mg 16% |
| 126 | 588.0 | 17.63 | A | Raman and infrared | 13.0 | Li 43%, O 39%, Mg 18%; stretches Mg–O |
| 127 | 602.1 | 18.05 | A | Raman and infrared | 15.3 | Li 50%, O 44% |
| 128 | 606.9 | 18.19 | A | Raman and infrared | 14.7 | Li 45%, Mg 27%, O 27%; stretches Mg–O |
| 129 | 616.5 | 18.48 | A | Raman and infrared | 12.8 | O 43%, Li 41%, Mg 16% |
| 130 | 705.6 | 21.15 | A | Raman and infrared | 17.6 | O 92%; bends NO₃ groups |
| 131 | 707.9 | 21.22 | A | Raman and infrared | 17.5 | O 92%; bends NO₃ groups |
| 132 | 708.7 | 21.25 | A | Raman and infrared | 13.9 | O 92%; bends NO₃ groups |
| 133 | 710.5 | 21.30 | A | Raman and infrared | 13.5 | O 92%; bends NO₃ groups |
| 134 | 713.2 | 21.38 | A | Raman and infrared | 17.2 | O 92%; bends NO₃ groups |
| 135 | 715.0 | 21.43 | A | Raman and infrared | 19.7 | O 92%; bends NO₃ groups |
| 136 | 716.2 | 21.47 | A | Raman and infrared | 17.3 | O 92%; bends NO₃ groups |
| 137 | 718.9 | 21.55 | A | Raman and infrared | 22.4 | O 92%; bends NO₃ groups |
| 138 | 757.5 | 22.71 | A | Raman and infrared | 5.8 | O 93%; bends NO₃ groups |
| 139 | 758.6 | 22.74 | A | Raman and infrared | 12.8 | O 93%; bends NO₃ groups |
| 140 | 760.9 | 22.81 | A | Raman and infrared | 8.0 | O 93%; bends NO₃ groups |
| 141 | 761.2 | 22.82 | A | Raman and infrared | 10.0 | O 93%; bends NO₃ groups |
| 142 | 762.0 | 22.84 | A | Raman and infrared | 11.2 | O 93%; bends NO₃ groups |
| 143 | 763.3 | 22.88 | A | Raman and infrared | 10.7 | O 93%; bends NO₃ groups |
| 144 | 765.2 | 22.94 | A | Raman and infrared | 9.2 | O 92%; bends NO₃ groups |
| 145 | 767.4 | 23.00 | A | Raman and infrared | 11.9 | O 92%; bends NO₃ groups |
| 146 | 802.7 | 24.06 | A | Raman and infrared | 3.5 | N 76%, O 24%; bends NO₃ groups |
| 147 | 806.0 | 24.16 | A | Raman and infrared | 6.8 | N 76%, O 24%; bends NO₃ groups |
| 148 | 807.6 | 24.21 | A | Raman and infrared | 6.8 | N 76%, O 24%; bends NO₃ groups |
| 149 | 809.7 | 24.27 | A | Raman and infrared | 3.5 | N 76%, O 24%; bends NO₃ groups |
| 150 | 821.8 | 24.64 | A | Raman and infrared | 3.4 | N 76%, O 23%; bends NO₃ groups |
| 151 | 823.7 | 24.69 | A | Raman and infrared | 3.7 | N 76%, O 24%; bends NO₃ groups |
| 152 | 825.8 | 24.76 | A | Raman and infrared | 5.3 | N 76%, O 24%; bends NO₃ groups |
| 153 | 826.3 | 24.77 | A | Raman and infrared | 4.9 | N 76%, O 24%; bends NO₃ groups |
| 154 | 1087.0 | 32.59 | A | Raman and infrared | 4.0 | O 99%; stretches N–O symmetrically |
| 155 | 1089.3 | 32.66 | A | Raman and infrared | 4.3 | O 99%; stretches N–O symmetrically |
| 156 | 1092.2 | 32.74 | A | Raman and infrared | 4.1 | O 100%; stretches N–O symmetrically |
| 157 | 1092.9 | 32.76 | A | Raman and infrared | 4.6 | O 99%; stretches N–O symmetrically |
| 158 | 1095.5 | 32.84 | A | Raman and infrared | 6.4 | O 100%; stretches N–O symmetrically |
| 159 | 1096.6 | 32.88 | A | Raman and infrared | 7.1 | O 100%; stretches N–O symmetrically |
| 160 | 1098.0 | 32.92 | A | Raman and infrared | 3.8 | O 100%; stretches N–O symmetrically |
| 161 | 1099.1 | 32.95 | A | Raman and infrared | 4.1 | O 100%; stretches N–O symmetrically |
| 162 | 1367.1 | 40.98 | A | Raman and infrared | 4.5 | N 71%, O 29%; stretches N–O out of phase |
| 163 | 1379.6 | 41.36 | A | Raman and infrared | 4.9 | N 71%, O 29%; stretches N–O out of phase |
| 164 | 1391.6 | 41.72 | A | Raman and infrared | 7.4 | N 71%, O 29%; stretches N–O out of phase |
| 165 | 1398.4 | 41.92 | A | Raman and infrared | 7.8 | N 71%, O 29%; stretches N–O out of phase |
| 166 | 1403.7 | 42.08 | A | Raman and infrared | 7.2 | N 70%, O 29%; stretches N–O out of phase |
| 167 | 1408.5 | 42.22 | A | Raman and infrared | 7.3 | N 70%, O 29%; stretches N–O out of phase |
| 168 | 1410.5 | 42.29 | A | Raman and infrared | 8.8 | N 71%, O 29%; stretches N–O out of phase |
| 169 | 1413.0 | 42.36 | A | Raman and infrared | 10.2 | N 70%, O 29%; stretches N–O out of phase |
| 170 | 1419.9 | 42.57 | A | Raman and infrared | 11.5 | N 70%, O 30%; stretches N–O out of phase |
| 171 | 1430.0 | 42.87 | A | Raman and infrared | 8.2 | N 70%, O 30%; stretches N–O out of phase |
| 172 | 1433.1 | 42.96 | A | Raman and infrared | 9.5 | N 70%, O 29%; stretches N–O out of phase |
| 173 | 1435.5 | 43.03 | A | Raman and infrared | 11.2 | N 70%, O 29%; stretches N–O out of phase |
| 174 | 1450.6 | 43.49 | A | Raman and infrared | 14.0 | N 71%, O 28%; stretches N–O out of phase |
| 175 | 1487.9 | 44.61 | A | Raman and infrared | 12.1 | N 70%, O 29%; stretches N–O out of phase |
| 176 | 1493.9 | 44.79 | A | Raman and infrared | 12.4 | N 70%, O 29%; stretches N–O out of phase |
| 177 | 1542.6 | 46.25 | A | Raman and infrared | 15.1 | N 70%, O 30%; stretches N–O out of phase |

The eigenvectors of the lowest and highest modes follow, weighted by mass and of unit length, with one partner of any degenerate set:

| Atom | 52 cm⁻¹ (A) | 94 cm⁻¹ (A) | 103 cm⁻¹ (A) | 1494 cm⁻¹ (A) | 1543 cm⁻¹ (A) |
| --- | --- | --- | --- | --- | --- |
| Li1 | -0.096 0.041 0.028 | -0.035 0.009 -0.014 | -0.004 0.022 0.021 | -0.001 0.000 0.014 | 0.001 0.001 -0.015 |
| Li2 | -0.092 -0.052 -0.015 | 0.040 0.030 -0.004 | 0.000 -0.030 -0.028 | 0.001 -0.007 0.007 | 0.001 -0.002 0.016 |
| Li3 | 0.104 0.004 0.003 | 0.006 -0.010 0.003 | -0.132 0.003 0.002 | 0.001 0.010 -0.025 | -0.001 0.000 0.001 |
| Li4 | -0.086 -0.053 -0.011 | -0.042 -0.003 0.020 | 0.049 -0.069 -0.019 | 0.000 0.007 -0.006 | 0.000 -0.004 0.016 |
| Li5 | -0.088 -0.058 -0.014 | 0.045 0.002 -0.006 | -0.002 -0.022 -0.031 | 0.000 -0.007 0.007 | 0.001 -0.002 0.015 |
| Li6 | 0.106 0.000 -0.002 | 0.003 -0.016 0.000 | -0.127 0.004 -0.003 | 0.001 0.010 -0.025 | -0.001 0.000 0.001 |
| Li7 | -0.103 -0.011 0.042 | -0.009 0.008 -0.020 | 0.030 -0.005 0.036 | 0.000 -0.002 0.002 | 0.000 -0.004 0.000 |
| Li8 | -0.087 -0.045 -0.007 | -0.035 0.001 0.015 | 0.050 -0.062 -0.019 | 0.000 0.006 -0.007 | 0.001 -0.004 0.015 |
| Li9 | -0.083 0.053 0.009 | 0.034 0.012 0.008 | 0.045 0.058 0.022 | 0.001 0.002 -0.016 | 0.001 0.003 -0.015 |
| Li10 | -0.105 -0.028 0.028 | 0.003 0.014 0.014 | 0.035 -0.031 0.036 | 0.000 0.002 -0.002 | 0.000 -0.003 0.000 |
| Li11 | 0.111 -0.002 -0.001 | -0.002 0.004 -0.013 | 0.081 -0.001 -0.004 | -0.002 -0.008 0.026 | -0.001 0.000 -0.001 |
| Li12 | -0.093 0.044 0.024 | -0.044 0.005 -0.014 | -0.012 0.022 0.025 | 0.000 0.001 0.016 | 0.001 0.002 -0.017 |
| Li13 | -0.089 0.044 0.010 | 0.038 -0.020 0.011 | 0.037 0.049 0.026 | 0.001 0.002 -0.016 | 0.001 0.003 -0.015 |
| Li14 | -0.097 -0.027 0.027 | -0.002 0.036 0.013 | 0.044 -0.028 0.035 | 0.000 0.002 -0.002 | 0.000 -0.003 0.000 |
| Li15 | 0.109 0.000 0.000 | 0.000 0.011 0.002 | 0.078 0.008 0.010 | -0.001 -0.008 0.025 | -0.002 0.001 0.000 |
| Li16 | -0.101 0.021 -0.020 | -0.003 0.008 0.024 | 0.043 0.018 -0.030 | -0.001 0.002 0.000 | 0.000 0.002 0.001 |
| N1 | 0.072 -0.024 -0.010 | 0.164 -0.010 0.038 | -0.043 0.025 0.006 | 0.074 -0.201 -0.092 | 0.050 -0.290 0.069 |
| N2 | 0.065 0.021 0.014 | -0.146 -0.025 0.016 | 0.003 -0.021 0.031 | 0.000 -0.262 0.250 | 0.045 0.290 -0.082 |
| N3 | 0.082 0.020 0.009 | 0.135 0.000 -0.032 | -0.007 0.069 0.069 | -0.027 0.234 -0.266 | 0.039 0.264 -0.092 |
| N4 | 0.063 0.030 0.013 | -0.145 -0.026 0.036 | 0.000 -0.008 0.048 | 0.007 -0.249 0.259 | 0.041 0.284 -0.086 |
| N5 | 0.086 0.023 0.007 | 0.140 0.009 -0.032 | 0.006 0.078 0.070 | -0.034 0.220 -0.273 | 0.038 0.255 -0.090 |
| N6 | 0.098 -0.021 -0.005 | -0.146 -0.002 -0.029 | -0.049 -0.066 -0.057 | -0.084 0.164 0.097 | 0.052 -0.289 0.080 |
| N7 | 0.079 -0.023 -0.012 | 0.165 -0.016 0.028 | -0.038 0.021 -0.046 | 0.076 -0.196 -0.099 | 0.048 -0.281 0.066 |
| N8 | 0.093 -0.020 0.001 | -0.146 0.004 -0.032 | -0.058 -0.074 -0.066 | -0.079 0.155 0.102 | 0.043 -0.284 0.086 |
| O1 | 0.151 0.010 0.024 | 0.066 -0.032 0.017 | -0.197 0.065 0.020 | -0.007 0.025 0.005 | 0.001 0.091 -0.080 |
| O2 | -0.150 -0.050 -0.039 | 0.023 0.038 -0.017 | 0.029 -0.052 -0.052 | 0.000 0.002 -0.004 | 0.000 -0.002 -0.005 |
| O3 | 0.152 0.002 -0.015 | -0.057 -0.040 0.026 | -0.203 -0.007 0.071 | -0.010 0.115 -0.148 | 0.002 -0.093 0.087 |
| O4 | -0.151 0.033 0.049 | -0.037 0.034 -0.032 | 0.015 0.031 0.036 | 0.000 0.002 -0.005 | 0.000 0.002 0.004 |
| O5 | -0.098 0.081 0.050 | -0.220 -0.026 0.063 | -0.077 0.052 0.058 | -0.016 0.008 -0.069 | -0.009 -0.037 -0.005 |
| O6 | 0.118 0.015 0.005 | 0.204 -0.010 -0.012 | -0.074 0.110 0.051 | -0.017 -0.085 0.027 | -0.034 -0.123 -0.003 |
| O7 | 0.137 -0.009 -0.003 | -0.208 -0.022 -0.009 | -0.137 -0.099 -0.040 | 0.035 -0.100 -0.021 | -0.043 0.144 0.007 |
| O8 | -0.063 -0.075 -0.044 | 0.255 0.007 0.068 | -0.109 -0.063 0.014 | -0.029 0.045 0.067 | -0.011 0.039 0.009 |
| O9 | 0.156 -0.001 -0.018 | 0.065 0.010 -0.017 | 0.099 0.094 0.078 | 0.018 -0.117 0.144 | 0.005 -0.093 0.085 |
| O10 | -0.149 -0.021 -0.042 | 0.021 0.042 -0.017 | 0.032 -0.027 -0.054 | 0.000 0.002 -0.004 | 0.000 -0.003 -0.005 |
| O11 | 0.151 -0.010 -0.017 | -0.054 -0.036 0.003 | -0.208 -0.035 0.042 | -0.009 0.114 -0.146 | 0.001 -0.091 0.085 |
| O12 | -0.145 -0.015 -0.046 | -0.036 0.001 0.041 | 0.059 -0.030 -0.057 | 0.000 -0.001 0.004 | 0.000 -0.003 -0.006 |
| O13 | -0.097 0.077 0.050 | -0.222 -0.026 0.042 | -0.081 0.057 0.035 | -0.014 0.011 -0.064 | -0.009 -0.038 -0.006 |
| O14 | 0.116 0.012 -0.006 | 0.174 -0.010 -0.029 | -0.098 0.105 0.046 | -0.019 -0.092 0.026 | -0.035 -0.127 -0.004 |
| O15 | 0.138 0.015 0.001 | -0.185 -0.021 0.034 | 0.285 -0.077 0.032 | 0.019 0.106 -0.025 | -0.031 -0.142 -0.005 |
| O16 | -0.018 0.050 0.046 | 0.190 -0.003 -0.056 | -0.021 0.036 0.097 | 0.026 -0.006 0.078 | -0.008 -0.033 0.001 |
| O17 | 0.156 -0.007 -0.026 | 0.064 -0.003 -0.034 | 0.102 0.099 0.076 | 0.019 -0.114 0.143 | 0.005 -0.090 0.083 |
| O18 | -0.140 0.023 0.031 | 0.032 0.003 0.017 | 0.056 0.025 0.038 | 0.000 -0.003 0.005 | 0.000 0.001 0.005 |
| O19 | 0.157 -0.001 0.026 | -0.066 0.000 -0.024 | 0.082 -0.097 -0.065 | 0.009 -0.015 -0.015 | 0.006 0.097 -0.085 |
| O20 | -0.146 -0.014 -0.044 | -0.034 -0.014 0.030 | 0.060 -0.029 -0.059 | 0.000 -0.001 0.004 | 0.001 -0.003 -0.006 |
| O21 | 0.020 -0.041 -0.028 | -0.193 0.022 -0.060 | -0.086 -0.035 -0.099 | 0.035 -0.040 -0.069 | -0.009 0.037 0.002 |
| O22 | 0.135 -0.008 -0.006 | 0.200 -0.005 0.040 | 0.173 0.092 -0.017 | -0.034 0.120 0.022 | -0.037 0.148 0.009 |
| O23 | 0.145 0.004 0.006 | -0.189 -0.018 0.009 | 0.305 -0.098 0.029 | 0.022 0.116 -0.023 | -0.034 -0.148 -0.005 |
| O24 | -0.006 0.065 0.037 | 0.177 0.041 -0.061 | -0.009 0.051 0.096 | 0.030 -0.002 0.084 | -0.007 -0.033 0.001 |
| O25 | 0.150 0.013 0.023 | 0.059 -0.017 0.019 | -0.203 0.034 -0.059 | -0.008 0.022 0.008 | 0.002 0.086 -0.077 |
| O26 | -0.140 0.013 0.035 | 0.032 0.001 0.025 | 0.056 0.014 0.041 | 0.000 -0.001 0.005 | 0.000 0.003 0.005 |
| O27 | 0.154 0.008 0.027 | -0.065 -0.010 -0.025 | 0.088 -0.070 -0.039 | 0.009 -0.017 -0.012 | 0.005 0.096 -0.083 |
| O28 | -0.147 0.033 0.045 | -0.037 0.021 -0.022 | 0.020 0.036 0.041 | 0.000 0.002 -0.005 | 0.000 0.002 0.005 |
| O29 | 0.018 -0.058 -0.033 | -0.194 0.020 -0.059 | -0.106 -0.053 -0.094 | 0.035 -0.040 -0.067 | -0.010 0.038 0.004 |
| O30 | 0.134 -0.009 -0.014 | 0.209 -0.007 0.003 | 0.170 0.083 -0.045 | -0.033 0.116 0.021 | -0.036 0.144 0.007 |
| O31 | 0.115 -0.015 0.011 | -0.206 -0.014 -0.019 | -0.181 -0.117 -0.043 | 0.031 -0.095 -0.021 | -0.038 0.139 0.007 |
| O32 | -0.040 -0.077 -0.041 | 0.261 -0.031 0.072 | -0.085 -0.038 -0.046 | -0.031 0.047 0.072 | -0.011 0.039 0.010 |
| Mg1 | -0.194 0.009 -0.058 | 0.013 0.006 -0.022 | 0.055 -0.003 -0.093 | 0.000 -0.003 0.000 | 0.000 0.004 0.001 |
| Mg2 | -0.191 0.002 -0.069 | -0.031 0.026 0.056 | 0.078 -0.005 -0.090 | 0.000 0.003 0.000 | 0.000 0.003 0.001 |
| Mg3 | -0.195 0.008 -0.058 | 0.017 0.031 -0.021 | 0.050 -0.005 -0.086 | 0.001 -0.003 0.000 | 0.000 0.004 0.001 |
| Mg4 | -0.195 -0.019 0.081 | -0.036 0.024 -0.042 | 0.044 -0.017 0.079 | 0.000 -0.002 0.003 | 0.000 -0.004 0.000 |

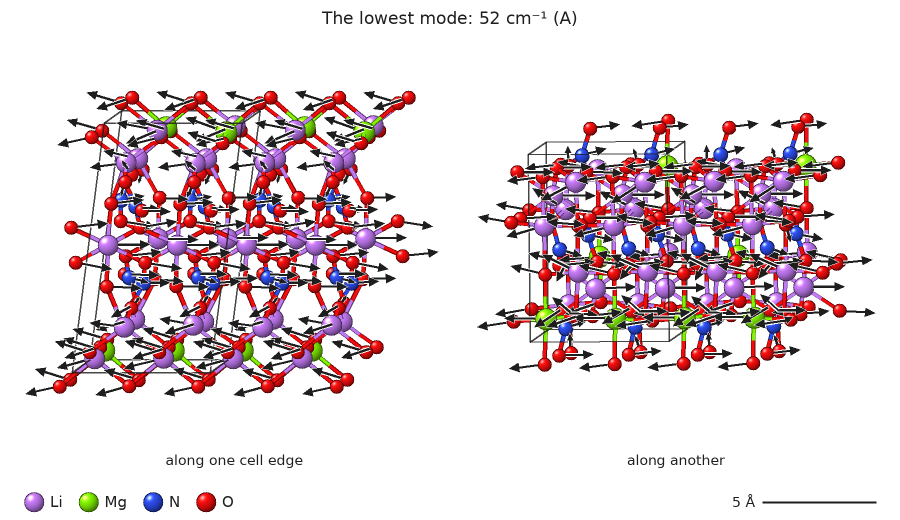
The lowest mode of ordering F1-4 (P1), at 52 cm⁻¹ (A). Its kinetic energy and motion: O 60%, Li 18%, Mg 17%. The arrows give the atoms' displacements, much enlarged and seen along two edges of the cell. Those under 15% of the largest are left out.

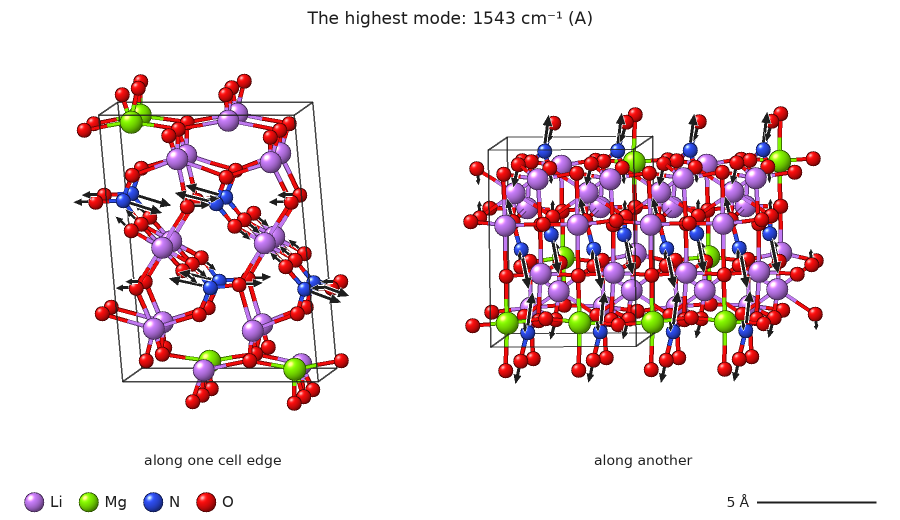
The highest mode of ordering F1-4 (P1), at 1543 cm⁻¹ (A). Its kinetic energy and motion: N 70%, O 30%; stretches N–O out of phase. The arrows give the atoms' displacements, much enlarged and seen along two edges of the cell. Those under 15% of the largest are left out.

#### Convergence and error bars

To test the settings, a mode was frozen in, by 0.03 Å for the atom that moves most, in both senses. The table has its normal coordinate Q in Å √amu, and the returned forces projected on it, in eV/(Å √amu). The frequency is 521.47 times the root of (F₋ − F₊)/2Q.

| Mode | k-mesh | Cutoff (eV) | Q | F₊ | F₋ | cm⁻¹ |
| --- | --- | --- | --- | --- | --- | --- |
| 392 cm⁻¹ (A) | 5×4×3 | 500 | 0.22657 | -0.128240 | 0.127640 | 391.86 |
| 392 cm⁻¹ (A) | 7×5×4 | 500 | 0.22657 | -0.128240 | 0.127640 | 391.86 |
| 392 cm⁻¹ (A) | 5×4×3 | 650 | 0.22657 | -0.128103 | 0.127513 | 391.66 |
| 1543 cm⁻¹ (A) | 5×4×3 | 500 | 0.36880 | -3.291201 | 3.221875 | 1549.57 |
| 1543 cm⁻¹ (A) | 7×5×4 | 500 | 0.36880 | -3.291207 | 3.221879 | 1549.57 |
| 1543 cm⁻¹ (A) | 5×4×3 | 650 | 0.36880 | -3.283360 | 3.214873 | 1547.80 |

So the mode at 392 cm⁻¹ (A) moves by 0.00 for the finer mesh, 0.20 for the higher cutoff, 0.09 for freezing the mode in place of single atoms and 0.09 for the noise in the force constants, which add in quadrature to ±0.3 cm⁻¹.

So the mode at 1543 cm⁻¹ (A) moves by 0.00 for the finer mesh, 1.77 for the higher cutoff, 6.92 for freezing the mode in place of single atoms and 0.20 for the noise in the force constants, which add in quadrature to ±7.2 cm⁻¹.

A frozen mode moves its atoms further than the force constants' step does, so in a stiff bond the change from freezing it is largely that longer step's anharmonicity, and overstates the error.

The error bars are numerical, and rounded up. They leave out the functional's own error, which is usually the larger, and all effects of temperature.

#### Against the learned potential

The search for structures calculated the same modes in its learned interatomic potential, which is neither PET-MAD nor PET-OMat, and returned the frequencies in the last column.

| Place | DFT (cm⁻¹) | Potential (cm⁻¹) |
| --- | --- | --- |
| 1 | 52 | 52 |
| 2 | 94 | 92 |
| 3 | 103 | 99 |
| 4 | 104 | 101 |
| 5 | 107 | 105 |
| 6 | 108 | 107 |
| 7 | 111 | 109 |
| 8 | 113 | 111 |
| 9 | 116 | 115 |
| 10 | 121 | 117 |
| 11 | 122 | 118 |
| 12 | 126 | 125 |
| 13 | 130 | 128 |
| 14 | 132 | 130 |
| 15 | 134 | 132 |
| 16 | 135 | 134 |
| 17 | 139 | 136 |
| 18 | 144 | 140 |
| 19 | 145 | 142 |
| 20 | 148 | 143 |
| 21 | 150 | 149 |
| 22 | 156 | 151 |
| 23 | 158 | 154 |
| 24 | 159 | 156 |
| 25 | 163 | 160 |
| 26 | 169 | 166 |
| 27 | 172 | 167 |
| 28 | 173 | 168 |
| 29 | 174 | 171 |
| 30 | 178 | 173 |
| 31 | 179 | 173 |
| 32 | 180 | 175 |
| 33 | 180 | 176 |
| 34 | 183 | 179 |
| 35 | 184 | 180 |
| 36 | 186 | 182 |
| 37 | 189 | 187 |
| 38 | 194 | 191 |
| 39 | 195 | 192 |
| 40 | 200 | 196 |
| 41 | 201 | 197 |
| 42 | 204 | 203 |
| 43 | 206 | 204 |
| 44 | 209 | 206 |
| 45 | 209 | 208 |
| 46 | 211 | 208 |
| 47 | 215 | 211 |
| 48 | 218 | 215 |
| 49 | 221 | 218 |
| 50 | 223 | 221 |
| 51 | 226 | 226 |
| 52 | 230 | 228 |
| 53 | 247 | 248 |
| 54 | 257 | 256 |
| 55 | 257 | 256 |
| 56 | 262 | 263 |
| 57 | 264 | 264 |
| 58 | 268 | 267 |
| 59 | 277 | 274 |
| 60 | 280 | 277 |
| 61 | 286 | 281 |
| 62 | 294 | 286 |
| 63 | 296 | 288 |
| 64 | 303 | 294 |
| 65 | 309 | 303 |
| 66 | 311 | 308 |
| 67 | 313 | 309 |
| 68 | 316 | 316 |
| 69 | 323 | 322 |
| 70 | 329 | 324 |
| 71 | 331 | 326 |
| 72 | 333 | 329 |
| 73 | 335 | 332 |
| 74 | 338 | 335 |
| 75 | 342 | 336 |
| 76 | 344 | 340 |
| 77 | 351 | 340 |
| 78 | 352 | 341 |
| 79 | 355 | 349 |
| 80 | 359 | 351 |
| 81 | 362 | 358 |
| 82 | 372 | 366 |
| 83 | 376 | 367 |
| 84 | 378 | 371 |
| 85 | 382 | 377 |
| 86 | 382 | 380 |
| 87 | 385 | 384 |
| 88 | 389 | 385 |
| 89 | 392 | 389 |
| 90 | 394 | 390 |
| 91 | 395 | 395 |
| 92 | 400 | 396 |
| 93 | 401 | 399 |
| 94 | 408 | 405 |
| 95 | 411 | 411 |
| 96 | 416 | 417 |
| 97 | 418 | 418 |
| 98 | 429 | 424 |
| 99 | 432 | 425 |
| 100 | 439 | 441 |
| 101 | 444 | 445 |
| 102 | 445 | 450 |
| 103 | 461 | 457 |
| 104 | 468 | 468 |
| 105 | 474 | 473 |
| 106 | 476 | 476 |
| 107 | 481 | 481 |
| 108 | 484 | 486 |
| 109 | 488 | 488 |
| 110 | 496 | 495 |
| 111 | 502 | 501 |
| 112 | 505 | 504 |
| 113 | 508 | 509 |
| 114 | 511 | 512 |
| 115 | 513 | 513 |
| 116 | 520 | 523 |
| 117 | 527 | 529 |
| 118 | 530 | 531 |
| 119 | 531 | 535 |
| 120 | 539 | 542 |
| 121 | 541 | 548 |
| 122 | 554 | 566 |
| 123 | 560 | 569 |
| 124 | 571 | 581 |
| 125 | 581 | 592 |
| 126 | 588 | 600 |
| 127 | 602 | 613 |
| 128 | 607 | 622 |
| 129 | 616 | 631 |
| 130 | 706 | 712 |
| 131 | 708 | 714 |
| 132 | 709 | 715 |
| 133 | 711 | 717 |
| 134 | 713 | 720 |
| 135 | 715 | 722 |
| 136 | 716 | 723 |
| 137 | 719 | 725 |
| 138 | 758 | 765 |
| 139 | 759 | 766 |
| 140 | 761 | 768 |
| 141 | 761 | 768 |
| 142 | 762 | 769 |
| 143 | 763 | 769 |
| 144 | 765 | 771 |
| 145 | 767 | 774 |
| 146 | 803 | 836 |
| 147 | 806 | 837 |
| 148 | 808 | 839 |
| 149 | 810 | 839 |
| 150 | 822 | 855 |
| 151 | 824 | 855 |
| 152 | 826 | 856 |
| 153 | 826 | 856 |
| 154 | 1087 | 1107 |
| 155 | 1089 | 1108 |
| 156 | 1092 | 1108 |
| 157 | 1093 | 1109 |
| 158 | 1096 | 1110 |
| 159 | 1097 | 1110 |
| 160 | 1098 | 1111 |
| 161 | 1099 | 1112 |
| 162 | 1367 | 1401 |
| 163 | 1380 | 1411 |
| 164 | 1392 | 1416 |
| 165 | 1398 | 1429 |
| 166 | 1404 | 1435 |
| 167 | 1408 | 1437 |
| 168 | 1410 | 1439 |
| 169 | 1413 | 1443 |
| 170 | 1420 | 1445 |
| 171 | 1430 | 1458 |
| 172 | 1433 | 1461 |
| 173 | 1435 | 1467 |
| 174 | 1451 | 1477 |
| 175 | 1488 | 1518 |
| 176 | 1494 | 1529 |
| 177 | 1543 | 1571 |

Paired in order of frequency, the learned potential's 177 optical modes differ from DFT's by 12 cm⁻¹ in root mean square, and by 35 at most. Above 100 cm⁻¹ the potential is 0.3% lower at the median. Its lowest is 52 cm⁻¹ and its highest 1571. Each method is on its own relaxed cell.

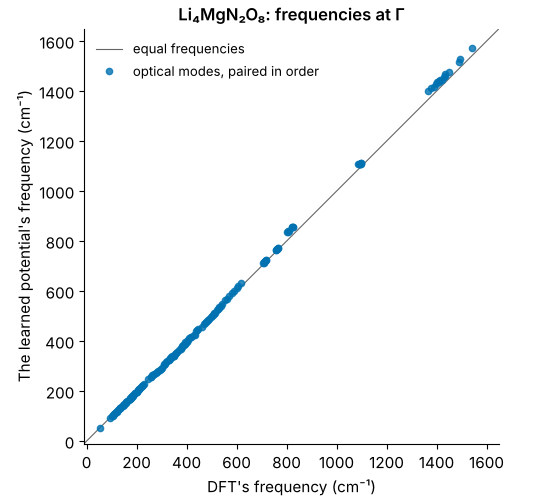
The optical frequencies at Γ of ordering F1-4 (P1), in the learned potential against DFT, paired in order of frequency and not by symmetry. An imaginary frequency is drawn as negative.

```
Our DFT code, r²SCAN+rVV10, a relaxation of the cell and the atoms: 60 atoms (P-1 at rest), 5×4×3 k-points, 500 eV, 7 s on one NVIDIA H100 GPU
Our DFT code, r²SCAN+rVV10, the forces and stress at rest: 60 atoms (P-1 at rest), 5×4×3 k-points, 500 eV, 4 s on one NVIDIA H100 GPU
Our DFT code, r²SCAN+rVV10, the forces of a displaced cell: 60 atoms (P-1 at rest), 5×4×3 k-points, 500 eV, 5 s (median of 180 runs) on one NVIDIA H100 GPU
Our DFT code, r²SCAN+rVV10, the forces of a frozen mode: 60 atoms (P-1 at rest), 5×4×3 k-points, 500 eV, 5 s (median of 4 runs) on one NVIDIA H100 GPU
Our DFT code, r²SCAN+rVV10, the forces of a frozen mode: 60 atoms (P-1 at rest), 7×5×4 k-points, 500 eV, 7 s (median of 4 runs) on one NVIDIA H100 GPU
Our DFT code, r²SCAN+rVV10, the forces of a frozen mode: 60 atoms (P-1 at rest), 5×4×3 k-points, 650 eV, 5 s (median of 4 runs) on one NVIDIA H100 GPU
Our DFT code, r²SCAN+rVV10, a relaxation of the cell and the atoms: 60 atoms (P1 at rest), 5×4×3 k-points, 500 eV, 9 s on one NVIDIA H100 GPU
Our DFT code, r²SCAN+rVV10, the forces and stress at rest: 60 atoms (P1 at rest), 5×4×3 k-points, 500 eV, 4 s on one NVIDIA H100 GPU
Our DFT code, r²SCAN+rVV10, the forces of a displaced cell: 60 atoms (P1 at rest), 5×4×3 k-points, 500 eV, 4 s (median of 360 runs) on one NVIDIA H100 GPU
Our DFT code, r²SCAN+rVV10, the forces of a frozen mode: 60 atoms (P1 at rest), 5×4×3 k-points, 500 eV, 5 s (median of 4 runs) on one NVIDIA H100 GPU
Our DFT code, r²SCAN+rVV10, the forces of a frozen mode: 60 atoms (P1 at rest), 7×5×4 k-points, 500 eV, 7 s (median of 4 runs) on one NVIDIA H100 GPU
Our DFT code, r²SCAN+rVV10, the forces of a frozen mode: 60 atoms (P1 at rest), 5×4×3 k-points, 650 eV, 5 s (median of 4 runs) on one NVIDIA H100 GPU
```

### Limits

Only Γ was calculated, so these modes say nothing of distortions that enlarge the cell. They are harmonic, at 0 K.
